# Simulated properties of SbWS4F, polymorph S2 (part 1 of 3)

The nominal charges in SbWS4F are Sb +3, W +6, S -2 and F -1. A structure search gave the polymorphs and their orderings their names. “The learned potential” is the interatomic potential of that search. PET-MAD and PET-OMat are open learned potentials, and are named wherever they're used. Our DFT code, like VASP, is a plane-wave DFT code. These logs supplement a report on the compound, whose other calculations supply the inputs that aren't derived here.

S2, an ordered state, as relaxed in r²SCAN+rVV10 with no U, in fractional coordinates:
P1; a 5.508, b 9.431, c 17.712, α 84.9, β 82.1, γ 89.8
Sb 0.913 0.842 0.541
Sb 0.517 0.135 0.383
Sb 0.835 0.313 0.610
Sb 0.300 0.075 0.717
Sb 0.052 0.373 0.276
Sb 0.442 0.607 0.453
W 0.098 0.135 0.996
W 0.597 0.635 0.997
W 0.098 0.801 0.997
W 0.597 0.301 0.997
W 0.096 0.468 0.997
W 0.597 0.968 0.997
S 0.713 0.651 0.725
S 0.398 0.241 0.606
S 0.604 0.010 0.261
S 0.342 0.696 0.716
S 0.855 0.115 0.711
S 0.498 0.333 0.282
S 0.745 0.436 0.732
S 0.997 0.580 0.359
S 0.969 0.982 0.907
S 0.470 0.150 0.907
S 0.389 0.120 0.086
S 0.890 0.285 0.087
S 0.969 0.649 0.907
S 0.390 0.787 0.086
S 0.008 0.752 0.278
S 0.357 0.867 0.634
S 0.956 0.206 0.387
S 0.635 0.796 0.270
S 0.470 0.816 0.907
S 0.969 0.317 0.907
S 0.892 0.953 0.086
S 0.391 0.454 0.087
S 0.468 0.483 0.908
S 0.890 0.620 0.087
F 0.190 0.854 0.458
F 0.922 0.048 0.536
F 0.707 0.862 0.458
F 0.164 0.594 0.535
F 0.433 0.401 0.457
F 0.647 0.587 0.536
Sb has 3 S/F at 1.94–2.54 Å; W has 6 S at 2.40–2.41 Å; S–S contacts of 2.03–2.11 Å.
By those neighbours, the Sb polyhedra share corners with one another and form isolated groups and chains; the W polyhedra share edges with one another and form sheets. All the bonds between cations and anions together form isolated groups, chains and sheets.

A calculation below may use another cell or other axes, or relax the structure again.

## Charges and bonding of SbWS4F in polymorph S2

It is one ordered structure, in space group P1.

Bader's analysis divides space at the surfaces across which the electron density has no gradient, so that each nucleus has a basin. The basins were found in the density of all electrons, rebuilt from the projector-augmented waves, with the weights of Yu and Trinkle in critic2. The smooth valence density was then added up in them, since a grid can't resolve the cusps at the nuclei.

The cell has 42 atoms, and these vectors in Å, which fix the axes x, y and z and all fractional coordinates: a₁ = (5.5084, 0.0058, 0.0057); a₂ = (0.0253, 9.4312, -0.0154); a₃ = (2.4056, 1.6040, 17.4742). The density is that of r²SCAN+rVV10 in VASP at 600 eV, on a 3×2×1 mesh of k-points, and is tabulated on a grid of 80×144×256 points.

```
       N       E                     dE             d eps       ncg     rms          rms(c)
DAV:   1    -0.713050078960E+03   -0.71305E+03   -0.10775E+01  3144   0.190E+01    0.736E+01
DAV:   2    -0.712927808252E+03    0.12227E+00   -0.16513E+00  3424   0.118E+01    0.487E+01
DAV:   3    -0.713043044356E+03   -0.11524E+00   -0.91654E-01  3288   0.903E+00    0.575E+00
DAV:   4    -0.712915252663E+03    0.12779E+00   -0.45990E-01  3384   0.466E+00    0.118E+00
DAV:   5    -0.712909882247E+03    0.53704E-02   -0.13264E-01  3512   0.221E+00    0.116E+00
DAV:   6    -0.712910303315E+03   -0.42107E-03   -0.28124E-02  3368   0.645E-01    0.441E-01
DAV:   7    -0.712910061396E+03    0.24192E-03   -0.38307E-03  3336   0.322E-01    0.238E-01
DAV:   8    -0.712910014109E+03    0.47287E-04   -0.17318E-03  3032   0.217E-01    0.937E-02
DAV:   9    -0.712909991746E+03    0.22363E-04   -0.41031E-04  2784   0.129E-01    0.443E-02
DAV:  10    -0.712909981636E+03    0.10111E-04   -0.11123E-04  2024   0.703E-02
   1 F= -.71290998E+03 E0= -.71290998E+03  d E =-.202498E-22
```

This is critic2's table, with the atoms in order of atomic number. Volumes are in bohr³, each of 0.14818 Å³. The last column has the valence electrons in each basin, and the columns cp, ncp and mult, which label the sites, aren't used. Nor are Pop and Lap, the sums of the whole density and its Laplacian, which the cusps spoil.

```
* Integrated atomic properties
# Integrable properties 1 to 4
# Id   cp   ncp   Name  Z   mult     Volume            Pop             Lap          electrons
  1    1    1      F    9   --   1.05091164E+02  9.74008809E+00 -1.27208290E-01  7.74903625E+00
  2    2    2      F    9   --   1.05849972E+02  9.80486185E+00 -9.31157195E-01  7.75943979E+00
  3    3    3      F    9   --   1.02882678E+02  9.74972793E+00 -1.81586237E-01  7.75816868E+00
  4    4    4      F    9   --   1.05307013E+02  9.78263892E+00  2.52877322E-01  7.74901429E+00
  5    5    5      F    9   --   1.06268650E+02  9.74240986E+00  2.24087124E-01  7.76002968E+00
  6    6    6      F    9   --   1.02875019E+02  9.71365337E+00 -2.57032369E-01  7.75791786E+00
  7    7    7      S    16  --   1.69869012E+02  1.58321405E+01  3.12697734E-02  6.04122245E+00
  8    8    8      S    16  --   2.03989558E+02  1.73065390E+01 -8.93955168E-02  6.77074753E+00
  9    9    9      S    16  --   2.01190358E+02  1.60848827E+01 -3.96830183E-01  6.32252314E+00
  10   10   10     S    16  --   1.84776270E+02  1.57304642E+01 -7.75965368E-01  6.01411632E+00
  11   11   11     S    16  --   1.99275412E+02  1.64863674E+01 -6.29615273E-02  6.82457156E+00
  12   12   12     S    16  --   1.99095286E+02  1.80441992E+01  7.84937305E-01  6.82393974E+00
  13   13   13     S    16  --   2.01839879E+02  1.59435265E+01 -3.67718565E-01  6.32397690E+00
  14   14   14     S    16  --   1.75746884E+02  1.62077786E+01 -1.79403500E-01  6.42684415E+00
  15   15   15     S    16  --   1.47445371E+02  1.62870007E+01  4.08761590E-01  6.73094956E+00
  16   16   16     S    16  --   1.46067936E+02  1.64026672E+01  1.00181570E+00  6.71879154E+00
  17   17   17     S    16  --   1.53326342E+02  1.70737482E+01  6.65297611E-01  6.70093380E+00
  18   18   18     S    16  --   1.46191081E+02  1.71236154E+01  3.88243918E-01  6.71840818E+00
  19   19   19     S    16  --   1.47541147E+02  1.62059515E+01  5.96010410E-01  6.70123299E+00
  20   20   20     S    16  --   1.47651877E+02  1.66654559E+01  5.71858129E-01  6.70059730E+00
  21   21   21     S    16  --   1.84097855E+02  1.59282256E+01  9.22475597E-02  6.01364717E+00
  22   22   22     S    16  --   1.75037993E+02  1.60609515E+01  2.12874373E-02  6.42742564E+00
  23   23   23     S    16  --   2.04307751E+02  1.64680279E+01  5.42344154E-02  6.77173655E+00
  24   24   24     S    16  --   1.69634956E+02  1.60397097E+01  5.21298342E-01  6.04342383E+00
  25   25   25     S    16  --   1.50410276E+02  1.63565326E+01  7.80639754E-01  6.71251972E+00
  26   26   26     S    16  --   1.54173437E+02  1.62716342E+01  5.92868515E-01  6.70372853E+00
  27   27   27     S    16  --   1.40935300E+02  1.66875075E+01  5.28144861E-01  6.69723986E+00
  28   28   28     S    16  --   1.46184844E+02  1.65951715E+01  1.04401119E-01  6.72994012E+00
  29   29   29     S    16  --   1.40842167E+02  1.61643898E+01  2.22444877E-02  6.69648589E+00
  30   30   30     S    16  --   1.50606724E+02  1.65850490E+01 -7.63306464E-02  6.71501788E+00
  31   31   31     Sb   51  --   1.23736549E+02  4.72442059E+01  9.34879035E-01  1.28774296E+01
  32   32   32     Sb   51  --   1.69092082E+02  4.79302585E+01 -3.19178486E-01  1.36621939E+01
  33   33   33     Sb   51  --   1.69371279E+02  5.08780269E+01  1.10483636E-01  1.36617457E+01
  34   34   34     Sb   51  --   1.77250528E+02  4.82540291E+01 -5.83535170E-01  1.37546783E+01
  35   35   35     Sb   51  --   1.76723852E+02  4.82273885E+01 -8.12314258E-01  1.37545412E+01
  36   36   36     Sb   51  --   1.23437584E+02  4.71577056E+01  1.98805396E-01  1.28759463E+01
  37   37   37     W    74  --   8.62564108E+01  7.19487223E+01 -9.22085508E-01  1.25906951E+01
  38   38   38     W    74  --   8.63073468E+01  6.91639073E+01 -1.50779419E-02  1.25909788E+01
  39   39   39     W    74  --   8.63596338E+01  7.40377352E+01 -1.72242421E+00  1.25926896E+01
  40   40   40     W    74  --   8.64013902E+01  6.96282937E+01 -4.89847395E-01  1.25916339E+01
  41   41   41     W    74  --   8.62902385E+01  6.76402934E+01 -1.15712226E-01  1.25920241E+01
  42   42   42     W    74  --   8.64600001E+01  6.97844076E+01 -4.60928843E-01  1.25918192E+01
------------------------------------------------------------------------------------------------
  Sum                            6.12619910E+03  1.16497989E+03 -1.27041599E-10  3.60000003E+02
```

critic2 took 11.3 s, reading the grids included, with 16 threads (AMD EPYC).

The basins hold 359.999 of the cell's 360 valence electrons, and fill 907.81 of its 907.81 Å³. An atom's charge is the valence count that the calculation gives it, less the electrons N in its basin. Its radius is that of a sphere of the basin's volume.

| Site | Atoms | Fractional position | Valence | N | Charge (e) | Volume (Å³) | Radius (Å) |
| --- | --- | --- | --- | --- | --- | --- | --- |
| Sb1 | 1 | 0.913 0.842 0.541 | 15 | 12.877 | +2.123 | 18.34 | 1.64 |
| Sb2 | 1 | 0.517 0.135 0.383 | 15 | 13.662 | +1.338 | 25.06 | 1.82 |
| Sb3 | 1 | 0.835 0.313 0.610 | 15 | 13.662 | +1.338 | 25.10 | 1.82 |
| Sb4 | 1 | 0.300 0.075 0.717 | 15 | 13.755 | +1.245 | 26.27 | 1.84 |
| Sb5 | 1 | 0.052 0.373 0.276 | 15 | 13.755 | +1.245 | 26.19 | 1.84 |
| Sb6 | 1 | 0.442 0.607 0.453 | 15 | 12.876 | +2.124 | 18.29 | 1.63 |
| W1 | 1 | 0.098 0.135 0.996 | 14 | 12.591 | +1.409 | 12.78 | 1.45 |
| W2 | 1 | 0.597 0.635 0.997 | 14 | 12.591 | +1.409 | 12.79 | 1.45 |
| W3 | 1 | 0.098 0.801 0.997 | 14 | 12.593 | +1.407 | 12.80 | 1.45 |
| W4 | 1 | 0.597 0.301 0.997 | 14 | 12.592 | +1.408 | 12.80 | 1.45 |
| W5 | 1 | 0.096 0.468 0.997 | 14 | 12.592 | +1.408 | 12.79 | 1.45 |
| W6 | 1 | 0.597 0.968 0.997 | 14 | 12.592 | +1.408 | 12.81 | 1.45 |
| S1 | 1 | 0.713 0.651 0.725 | 6 | 6.041 | -0.041 | 25.17 | 1.82 |
| S2 | 1 | 0.398 0.241 0.606 | 6 | 6.771 | -0.771 | 30.23 | 1.93 |
| S3 | 1 | 0.604 0.010 0.261 | 6 | 6.322 | -0.322 | 29.81 | 1.92 |
| S4 | 1 | 0.342 0.696 0.716 | 6 | 6.014 | -0.014 | 27.38 | 1.87 |
| S5 | 1 | 0.855 0.115 0.711 | 6 | 6.825 | -0.825 | 29.53 | 1.92 |
| S6 | 1 | 0.498 0.333 0.282 | 6 | 6.824 | -0.824 | 29.50 | 1.92 |
| S7 | 1 | 0.745 0.436 0.732 | 6 | 6.324 | -0.324 | 29.91 | 1.93 |
| S8 | 1 | 0.997 0.580 0.359 | 6 | 6.427 | -0.427 | 26.04 | 1.84 |
| S9 | 1 | 0.969 0.982 0.907 | 6 | 6.731 | -0.731 | 21.85 | 1.73 |
| S10 | 1 | 0.470 0.150 0.907 | 6 | 6.719 | -0.719 | 21.65 | 1.73 |
| S11 | 1 | 0.389 0.120 0.086 | 6 | 6.701 | -0.701 | 22.72 | 1.76 |
| S12 | 1 | 0.890 0.285 0.087 | 6 | 6.718 | -0.718 | 21.66 | 1.73 |
| S13 | 1 | 0.969 0.649 0.907 | 6 | 6.701 | -0.701 | 21.86 | 1.73 |
| S14 | 1 | 0.390 0.787 0.086 | 6 | 6.701 | -0.701 | 21.88 | 1.74 |
| S15 | 1 | 0.008 0.752 0.278 | 6 | 6.014 | -0.014 | 27.28 | 1.87 |
| S16 | 1 | 0.357 0.867 0.634 | 6 | 6.427 | -0.427 | 25.94 | 1.84 |
| S17 | 1 | 0.956 0.206 0.387 | 6 | 6.772 | -0.772 | 30.28 | 1.93 |
| S18 | 1 | 0.635 0.796 0.270 | 6 | 6.043 | -0.043 | 25.14 | 1.82 |
| S19 | 1 | 0.470 0.816 0.907 | 6 | 6.713 | -0.713 | 22.29 | 1.75 |
| S20 | 1 | 0.969 0.317 0.907 | 6 | 6.704 | -0.704 | 22.85 | 1.76 |
| S21 | 1 | 0.892 0.953 0.086 | 6 | 6.697 | -0.697 | 20.88 | 1.71 |
| S22 | 1 | 0.391 0.454 0.087 | 6 | 6.730 | -0.730 | 21.66 | 1.73 |
| S23 | 1 | 0.468 0.483 0.908 | 6 | 6.697 | -0.697 | 20.87 | 1.71 |
| S24 | 1 | 0.890 0.620 0.087 | 6 | 6.715 | -0.715 | 22.32 | 1.75 |
| F1 | 1 | 0.190 0.854 0.458 | 7 | 7.749 | -0.749 | 15.57 | 1.55 |
| F2 | 1 | 0.922 0.048 0.536 | 7 | 7.759 | -0.759 | 15.69 | 1.55 |
| F3 | 1 | 0.707 0.862 0.458 | 7 | 7.758 | -0.758 | 15.25 | 1.54 |
| F4 | 1 | 0.164 0.594 0.535 | 7 | 7.749 | -0.749 | 15.60 | 1.55 |
| F5 | 1 | 0.433 0.401 0.457 | 7 | 7.760 | -0.760 | 15.75 | 1.55 |
| F6 | 1 | 0.647 0.587 0.536 | 7 | 7.758 | -0.758 | 15.24 | 1.54 |

For an error bar the charges were found again in r²SCAN with lighter settings: 500 eV, a 2×2×1 mesh, a grid of 72×120×216 points and no rVV10.

```
* Integrated atomic properties
# Integrable properties 1 to 4
# Id   cp   ncp   Name  Z   mult     Volume            Pop             Lap          electrons
  1    1    1      F    9   --   1.05219781E+02  9.70524517E+00  1.59897705E-01  7.75015885E+00
  2    2    2      F    9   --   1.05479288E+02  9.74734738E+00  8.70967206E-01  7.75781033E+00
  3    3    3      F    9   --   1.02917118E+02  9.77579793E+00 -8.18232990E-01  7.75880804E+00
  4    4    4      F    9   --   1.05471935E+02  9.65931046E+00  2.95114172E-01  7.75050200E+00
  5    5    5      F    9   --   1.05452644E+02  9.80881976E+00 -3.65622923E-01  7.75697855E+00
  6    6    6      F    9   --   1.02905750E+02  9.65679132E+00  5.80524480E-01  7.75848507E+00
  7    7    7      S    16  --   1.69922088E+02  1.55614390E+01  1.19856875E-02  6.04141328E+00
  8    8    8      S    16  --   2.04602494E+02  1.67220198E+01  3.90631371E-01  6.76796214E+00
  9    9    9      S    16  --   2.00422900E+02  1.56456808E+01 -3.05375508E-01  6.31965616E+00
  10   10   10     S    16  --   1.84923709E+02  1.52569246E+01  3.45557463E-02  6.01340392E+00
  11   11   11     S    16  --   1.99852701E+02  1.62318224E+01  1.17462662E-03  6.83960211E+00
  12   12   12     S    16  --   1.99709066E+02  1.77465278E+01  9.44061977E-01  6.83870761E+00
  13   13   13     S    16  --   2.01119795E+02  1.59922375E+01  7.41287853E-01  6.32126072E+00
  14   14   14     S    16  --   1.75336019E+02  1.58231812E+01  1.18768126E-01  6.42783795E+00
  15   15   15     S    16  --   1.47262876E+02  1.77856861E+01 -1.47955962E+00  6.73113870E+00
  16   16   16     S    16  --   1.45946274E+02  1.92182185E+01 -2.54499925E+00  6.71895543E+00
  17   17   17     S    16  --   1.53304556E+02  1.63278614E+01  1.17917372E-01  6.70115662E+00
  18   18   18     S    16  --   1.46071303E+02  1.69688637E+01  2.19105021E-01  6.71865882E+00
  19   19   19     S    16  --   1.47520907E+02  1.76660171E+01 -6.19399359E-02  6.70163582E+00
  20   20   20     S    16  --   1.47658145E+02  1.62597350E+01 -4.90917786E-01  6.70109804E+00
  21   21   21     S    16  --   1.84245492E+02  1.59481862E+01  1.36774806E+00  6.01205756E+00
  22   22   22     S    16  --   1.74698738E+02  1.72424217E+01 -2.18694292E-01  6.42806497E+00
  23   23   23     S    16  --   2.05219994E+02  1.62445053E+01 -5.49879488E-02  6.77017663E+00
  24   24   24     S    16  --   1.69591943E+02  1.55720383E+01 -4.07174135E-02  6.04350989E+00
  25   25   25     S    16  --   1.50144411E+02  1.89165951E+01 -4.57785173E-01  6.71236678E+00
  26   26   26     S    16  --   1.54122580E+02  1.86750510E+01 -8.00697428E-01  6.70380804E+00
  27   27   27     S    16  --   1.40866833E+02  1.60910144E+01 -7.10871802E-01  6.69748141E+00
  28   28   28     S    16  --   1.46005507E+02  1.63668691E+01 -1.93324088E-02  6.72997849E+00
  29   29   29     S    16  --   1.40751523E+02  1.71365843E+01 -1.62850093E-01  6.69661800E+00
  30   30   30     S    16  --   1.50391141E+02  1.67101160E+01 -5.67282260E-01  6.71515044E+00
  31   31   31     Sb   51  --   1.23784249E+02  4.89861506E+01 -7.77022718E-01  1.28727810E+01
  32   32   32     Sb   51  --   1.69060262E+02  4.81480054E+01 -2.21434544E-01  1.36651986E+01
  33   33   33     Sb   51  --   1.69365913E+02  4.81129939E+01  6.61437177E-01  1.36654075E+01
  34   34   34     Sb   51  --   1.77123755E+02  4.86391946E+01  7.83452956E-01  1.37438766E+01
  35   35   35     Sb   51  --   1.76578456E+02  4.75153200E+01 -1.11325164E+00  1.37438658E+01
  36   36   36     Sb   51  --   1.23501761E+02  4.86974682E+01 -1.41520102E+00  1.28720524E+01
  37   37   37     W    74  --   8.64818148E+01  7.84038122E+01  2.08871938E+00  1.25916194E+01
  38   38   38     W    74  --   8.65163415E+01  7.00662109E+01  6.44388903E-02  1.25910032E+01
  39   39   39     W    74  --   8.65727821E+01  7.72745407E+01  1.34025072E+00  1.25929824E+01
  40   40   40     W    74  --   8.66174321E+01  7.15431986E+01  6.48701697E-01  1.25919563E+01
  41   41   41     W    74  --   8.65042245E+01  6.96224113E+01  9.73447428E-01  1.25926331E+01
  42   42   42     W    74  --   8.66614338E+01  7.35172135E+01  2.05401968E-01  1.25917033E+01
  43    --   --    ??   --  --   2.93170855E-01  4.84867283E-04  7.18712628E-03  4.84539556E-04
------------------------------------------------------------------------------------------------
  Sum                            6.12619910E+03  1.19098991E+03 -8.79728729E-11  3.60000006E+02
```

critic2 took 6.4 s, reading the grids included, with 16 threads (AMD EPYC).

Then they were found with those settings in the hybrid HSE06.

```
       N       E                     dE             d eps       ncg     rms          rms(c)
DAV:   1    -0.309254566332E+03   -0.30925E+03   -0.93960E+00  2844   0.126E+01    0.105E+02
DAV:   2    -0.309362621802E+03   -0.10806E+00   -0.10314E+00  3272   0.718E+00    0.110E+02
DAV:   3    -0.309345341364E+03    0.17280E-01   -0.12114E-01  3168   0.173E+00    0.960E+01
DAV:   4    -0.309338660249E+03    0.66811E-02   -0.29174E-02  2904   0.761E-01    0.757E+01
DAV:   5    -0.309335563408E+03    0.30968E-02   -0.57634E-03  1924   0.456E-01    0.572E+01
DAV:   6    -0.309333861607E+03    0.17018E-02   -0.24963E-03  1492   0.528E-01    0.429E+01
DAV:   7    -0.309333329702E+03    0.53190E-03   -0.41397E-03  1572   0.505E-01    0.323E+01
DAV:   8    -0.309333224404E+03    0.10530E-03   -0.25351E-03  1404   0.570E-01    0.241E+01
DAV:   9    -0.309333395548E+03   -0.17114E-03   -0.30675E-03  1408   0.512E-01    0.181E+01
DAV:  10    -0.309333548601E+03   -0.15305E-03   -0.17969E-03  1340   0.496E-01    0.137E+01
DAV:  11    -0.309333662269E+03   -0.11367E-03   -0.10912E-03  1296   0.468E-01    0.103E+01
DAV:  12    -0.309333759219E+03   -0.96950E-04   -0.92569E-04  1276   0.453E-01    0.769E+00
DAV:  13    -0.309333849579E+03   -0.90360E-04   -0.85985E-04  1276   0.427E-01    0.577E+00
DAV:  14    -0.309333928860E+03   -0.79282E-04   -0.75872E-04  1252   0.413E-01
   1 F= -.30933393E+03 E0= -.30933393E+03  d E =-.463325E-11
```

```
* Integrated atomic properties
# Integrable properties 1 to 4
# Id   cp   ncp   Name  Z   mult     Volume            Pop             Lap          electrons
  1    1    1      F    9   --   1.05600586E+02  9.71727962E+00  1.14687448E-01  7.76250661E+00
  2    2    2      F    9   --   1.05676962E+02  9.75882771E+00  9.18213920E-01  7.76942687E+00
  3    3    3      F    9   --   1.03269603E+02  9.78824299E+00 -8.06012154E-01  7.77153221E+00
  4    4    4      F    9   --   1.05857224E+02  9.67138602E+00  3.16513347E-01  7.76285898E+00
  5    5    5      F    9   --   1.05720946E+02  9.82063274E+00 -3.23001397E-01  7.76893096E+00
  6    6    6      F    9   --   1.03251816E+02  9.66922108E+00  5.79952126E-01  7.77113662E+00
  7    7    7      S    16  --   1.70082760E+02  1.55658818E+01 -5.71173672E-02  6.04635112E+00
  8    8    8      S    16  --   2.05335358E+02  1.67374892E+01  4.60250681E-01  6.78386037E+00
  9    9    9      S    16  --   2.01201791E+02  1.56587241E+01 -2.72476853E-01  6.33341931E+00
  10   10   10     S    16  --   1.84931721E+02  1.52579044E+01 -1.45673177E-02  6.01518321E+00
  11   11   11     S    16  --   2.00727364E+02  1.62518809E+01  8.01569330E-03  6.86026722E+00
  12   12   12     S    16  --   2.00569373E+02  1.77665282E+01  7.72443248E-01  6.85932692E+00
  13   13   13     S    16  --   2.01914002E+02  1.60051797E+01  7.73188559E-01  6.33488985E+00
  14   14   14     S    16  --   1.76031681E+02  1.58391954E+01  6.71586245E-02  6.44427055E+00
  15   15   15     S    16  --   1.46907674E+02  1.77838535E+01 -1.45204002E+00  6.72847553E+00
  16   16   16     S    16  --   1.45542626E+02  1.92157992E+01 -2.45316468E+00  6.71569324E+00
  17   17   17     S    16  --   1.52961593E+02  1.63244304E+01  9.07142377E-02  6.69704583E+00
  18   18   18     S    16  --   1.45675698E+02  1.69663879E+01  2.61789394E-01  6.71539365E+00
  19   19   19     S    16  --   1.47101899E+02  1.76630125E+01  6.07396806E-02  6.69785440E+00
  20   20   20     S    16  --   1.47243116E+02  1.62566124E+01 -4.61315698E-01  6.69724262E+00
  21   21   21     S    16  --   1.84264704E+02  1.59490099E+01  1.35665338E+00  6.01376365E+00
  22   22   22     S    16  --   1.75367069E+02  1.72582583E+01 -2.16329476E-01  6.44427022E+00
  23   23   23     S    16  --   2.05850949E+02  1.62596544E+01  5.38075922E-02  6.78583273E+00
  24   24   24     S    16  --   1.69772717E+02  1.55766601E+01 -9.29672012E-03  6.04871545E+00
  25   25   25     S    16  --   1.49712577E+02  1.89134156E+01 -5.38876670E-01  6.70840156E+00
  26   26   26     S    16  --   1.53780003E+02  1.86718503E+01 -7.83468250E-01  6.69983532E+00
  27   27   27     S    16  --   1.40444274E+02  1.60875456E+01 -7.08581345E-01  6.69321086E+00
  28   28   28     S    16  --   1.45645118E+02  1.63650403E+01 -4.99727083E-02  6.72737126E+00
  29   29   29     S    16  --   1.40335927E+02  1.71333305E+01 -1.10543500E-01  6.69258620E+00
  30   30   30     S    16  --   1.49957404E+02  1.67069085E+01 -6.09249217E-01  6.71119190E+00
  31   31   31     Sb   51  --   1.22629219E+02  4.89501071E+01 -7.82122947E-01  1.28376739E+01
  32   32   32     Sb   51  --   1.67843576E+02  4.81111451E+01 -4.44797114E-01  1.36288273E+01
  33   33   33     Sb   51  --   1.68129121E+02  4.80757083E+01  6.06835507E-01  1.36288186E+01
  34   34   34     Sb   51  --   1.76070472E+02  4.86091892E+01  7.71291923E-01  1.37148634E+01
  35   35   35     Sb   51  --   1.75515797E+02  4.74852838E+01 -9.05422044E-01  1.37147063E+01
  36   36   36     Sb   51  --   1.22345939E+02  4.86613019E+01 -1.47523214E+00  1.28368334E+01
  37   37   37     W    74  --   8.70344511E+01  7.84094436E+01  2.05125243E+00  1.25960704E+01
  38   38   38     W    74  --   8.70683299E+01  7.00719768E+01  3.55088340E-02  1.25955056E+01
  39   39   39     W    74  --   8.71159661E+01  7.72792641E+01  1.35214415E+00  1.25971027E+01
  40   40   40     W    74  --   8.71531769E+01  7.15472467E+01  6.36389330E-01  1.25957399E+01
  41   41   41     W    74  --   8.70454490E+01  6.96270611E+01  9.61172058E-01  1.25966500E+01
  42   42   42     W    74  --   8.72082242E+01  7.35222832E+01  2.05468847E-01  1.25958946E+01
  43    --   --    ??   --  --   3.04846079E-01  4.72487509E-04  1.93966154E-02  4.75173256E-04
------------------------------------------------------------------------------------------------
  Sum                            6.12619910E+03  1.19099063E+03 -8.58387840E-11  3.60000006E+02
```

The error bar is the root of the sum of the squares of the two changes in each element's mean. It covers the settings and the choice between these two functionals, and not the choice of how to divide space.

| Element | First run (e) | Lighter settings (e) | HSE06 (e) | ± |
| --- | --- | --- | --- | --- |
| Sb | +1.569 | +1.573 | +1.606 | 0.034 |
| W | +1.408 | +1.408 | +1.404 | 0.004 |
| S | -0.555 | -0.556 | -0.561 | 0.004 |
| F | -0.756 | -0.755 | -0.768 | 0.012 |

Hirshfeld's rule divides space otherwise. It shares the density at each point among the atoms in proportion to their free, neutral densities, and usually gives smaller charges. Here it was applied to the smooth valence density of the first run.

```
* Integrated atomic properties
# Integrable properties 1 to 4
# Id   cp   ncp   Name  Z   mult     Volume            Pop             Lap          electrons
  1    1    1      F    9   --   7.36302320E+01  9.22768422E+00 -2.01839530E+00  7.23285811E+00
  2    2    2      F    9   --   7.26837627E+01  9.28955310E+00 -2.01315712E+00  7.23998014E+00
  3    3    3      F    9   --   7.10696542E+01  9.23164444E+00 -2.03362538E+00  7.23647232E+00
  4    4    4      F    9   --   7.37707628E+01  9.27089524E+00 -2.01608967E+00  7.23350767E+00
  5    5    5      F    9   --   7.29040840E+01  9.22710434E+00 -2.00610963E+00  7.24068065E+00
  6    6    6      F    9   --   7.10646228E+01  9.19584387E+00 -2.03121423E+00  7.23646748E+00
  7    7    7      S    16  --   1.67529679E+02  1.57938654E+01 -7.88761071E-02  6.00312380E+00
  8    8    8      S    16  --   1.66227798E+02  1.67117817E+01 -5.63432707E-01  6.17673030E+00
  9    9    9      S    16  --   1.77516023E+02  1.58616013E+01 -2.67983124E-01  6.09962028E+00
  10   10   10     S    16  --   1.79796986E+02  1.57128628E+01 -4.69239802E-02  5.99671704E+00
  11   11   11     S    16  --   1.62220545E+02  1.58694151E+01 -6.92890023E-01  6.20846774E+00
  12   12   12     S    16  --   1.62041935E+02  1.74279265E+01 -7.09642718E-01  6.20851254E+00
  13   13   13     S    16  --   1.77877426E+02  1.57194354E+01 -2.69119727E-01  6.10027045E+00
  14   14   14     S    16  --   1.53359488E+02  1.58406023E+01 -4.54497920E-01  6.06040913E+00
  15   15   15     S    16  --   1.27936976E+02  1.56221941E+01 -4.18020004E-01  6.06659375E+00
  16   16   16     S    16  --   1.28026385E+02  1.57472512E+01 -3.97667610E-01  6.06379085E+00
  17   17   17     S    16  --   1.34633860E+02  1.64309863E+01 -3.84479203E-01  6.05854472E+00
  18   18   18     S    16  --   1.28064102E+02  1.64680836E+01 -4.20807259E-01  6.06331556E+00
  19   19   19     S    16  --   1.31255253E+02  1.55658686E+01 -3.46526820E-01  6.06149327E+00
  20   20   20     S    16  --   1.31347450E+02  1.60262811E+01 -3.61156135E-01  6.06176001E+00
  21   21   21     S    16  --   1.79327389E+02  1.59113382E+01 -4.49563218E-02  5.99696186E+00
  22   22   22     S    16  --   1.52793462E+02  1.56923120E+01 -4.52790355E-01  6.05953438E+00
  23   23   23     S    16  --   1.66408833E+02  1.58724878E+01 -5.53642370E-01  6.17692877E+00
  24   24   24     S    16  --   1.67104812E+02  1.59988776E+01 -8.49673239E-02  6.00277246E+00
  25   25   25     S    16  --   1.31710690E+02  1.57086262E+01 -3.76343361E-01  6.06500433E+00
  26   26   26     S    16  --   1.35177948E+02  1.56269054E+01 -3.64107515E-01  6.05938431E+00
  27   27   27     S    16  --   1.25282264E+02  1.60475067E+01 -3.61421413E-01  6.05756148E+00
  28   28   28     S    16  --   1.27005970E+02  1.59308788E+01 -4.29973111E-01  6.06610687E+00
  29   29   29     S    16  --   1.25269172E+02  1.55246423E+01 -3.45965770E-01  6.05705530E+00
  30   30   30     S    16  --   1.31671890E+02  1.59350962E+01 -3.91401769E-01  6.06548734E+00
  31   31   31     Sb   51  --   2.16044122E+02  4.87825160E+01  5.38829085E+00  1.44265300E+01
  32   32   32     Sb   51  --   2.39064934E+02  4.88921787E+01  1.68914600E+00  1.46230345E+01
  33   33   33     Sb   51  --   2.39380806E+02  5.18398998E+01  1.68938422E+00  1.46225342E+01
  34   34   34     Sb   51  --   2.41798186E+02  4.91788779E+01  1.16439956E+00  1.46781715E+01
  35   35   35     Sb   51  --   2.41198948E+02  4.91528659E+01  1.17185325E+00  1.46786581E+01
  36   36   36     Sb   51  --   2.15976800E+02  4.86971555E+01  5.39190960E+00  1.44261095E+01
  37   37   37     W    74  --   1.21669080E+02  7.32416603E+01  7.39045674E-01  1.38828939E+01
  38   38   38     W    74  --   1.21400454E+02  7.04545957E+01  7.38538883E-01  1.38809187E+01
  39   39   39     W    74  --   1.21295813E+02  7.53282431E+01  7.32463216E-01  1.38824713E+01
  40   40   40     W    74  --   1.20998852E+02  7.09170562E+01  7.45592893E-01  1.38796401E+01
  41   41   41     W    74  --   1.21410602E+02  6.89321371E+01  7.38830885E-01  1.38831168E+01
  42   42   42     W    74  --   1.21251052E+02  7.10731522E+01  7.46728930E-01  1.38798111E+01
------------------------------------------------------------------------------------------------
  Sum                            6.12619910E+03  1.16497989E+03  7.81051002E-10  3.60000003E+02
```

critic2 took 16.9 s, reading the grids included, with 16 threads (AMD EPYC).

| Element | Valence | Mean N | Hirshfeld charge (e) | Bader charge (e) |
| --- | --- | --- | --- | --- |
| Sb | 15 | 14.576 | +0.424 | +1.569 |
| W | 14 | 13.881 | +0.119 | +1.408 |
| S | 6 | 6.077 | -0.077 | -0.555 |
| F | 7 | 7.237 | -0.237 | -0.756 |

The nominal charges are oxidation states that were assumed with the composition, and not calculated, so they need not be this structure's. Against them the mean Bader charges are Sb +1.57 for +3 (52%), W +1.41 for +6 (23%), S -0.56 for -2 (28%) and F -0.76 for -1 (76%).

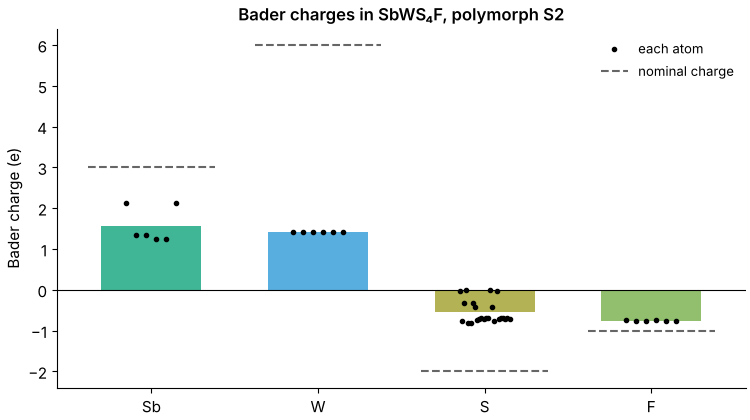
The Bader charge of each atom (dots) and each element's mean (bars), with the assumed nominal charges (dashed).

Neighbours are pairs with no third atom in the sphere that they span, and within 1.2 times either atom's nearest distance, with each distance scaled by the two covalent radii. A contact with under a fifth of the density of the densest one between the same elements is left out, as is one whose line dips twice. Along each pair's straight line the density of all electrons was interpolated, and its least value found. That lies close to the bond critical point of an unbent bond. It is low where closed shells touch, and higher where electrons are shared. Its place divides the distance into two radii.

| Pair | Distance (Å) | In the cell | Least density (e/Å³) | First radius (Å) | Second radius (Å) |
| --- | --- | --- | --- | --- | --- |
| S1–S7 | 2.027 | 1 | 1.063 | 1.03 | 0.99 |
| S18–S3 | 2.027 | 1 | 1.064 | 1.03 | 0.99 |
| S15–S8 | 2.057 | 1 | 1.016 | 1.03 | 1.03 |
| S16–S4 | 2.058 | 1 | 1.015 | 1.03 | 1.03 |
| S1–S4 | 2.113 | 1 | 0.938 | 1.06 | 1.06 |
| S15–S18 | 2.113 | 1 | 0.937 | 1.06 | 1.06 |
| Sb1–F2 | 1.941 | 1 | 0.822 | 0.99 | 0.95 |
| Sb6–F5 | 1.942 | 1 | 0.823 | 0.99 | 0.95 |
| Sb1–F1 | 1.963 | 1 | 0.785 | 1.00 | 0.96 |
| Sb6–F4 | 1.963 | 1 | 0.786 | 1.00 | 0.96 |
| Sb1–F3 | 1.972 | 1 | 0.768 | 1.01 | 0.97 |
| Sb6–F6 | 1.972 | 1 | 0.758 | 1.03 | 0.95 |
| W3–S21 | 2.396 | 1 | 0.655 | 1.17 | 1.22 |
| W1–S20 | 2.398 | 1 | 0.651 | 1.18 | 1.22 |
| W2–S14 | 2.399 | 1 | 0.648 | 1.18 | 1.22 |
| W4–S23 | 2.399 | 1 | 0.649 | 1.18 | 1.22 |
| W1–S21 | 2.400 | 1 | 0.649 | 1.18 | 1.22 |
| W2–S23 | 2.400 | 1 | 0.649 | 1.18 | 1.22 |
| W5–S13 | 2.400 | 1 | 0.648 | 1.18 | 1.22 |
| W1–S12 | 2.401 | 1 | 0.645 | 1.18 | 1.22 |
| W3–S9 | 2.401 | 1 | 0.646 | 1.18 | 1.22 |
| W4–S10 | 2.401 | 1 | 0.645 | 1.18 | 1.22 |
| W5–S24 | 2.401 | 1 | 0.647 | 1.18 | 1.22 |
| W6–S14 | 2.401 | 1 | 0.647 | 1.18 | 1.22 |
| W2–S19 | 2.402 | 1 | 0.643 | 1.18 | 1.23 |
| W4–S22 | 2.402 | 1 | 0.642 | 1.18 | 1.23 |
| W6–S11 | 2.402 | 1 | 0.644 | 1.18 | 1.23 |
| W2–S22 | 2.403 | 1 | 0.641 | 1.18 | 1.23 |
| W3–S13 | 2.403 | 1 | 0.644 | 1.18 | 1.23 |
| W4–S11 | 2.403 | 1 | 0.644 | 1.18 | 1.23 |
| W5–S12 | 2.403 | 1 | 0.642 | 1.18 | 1.23 |
| W6–S10 | 2.403 | 1 | 0.643 | 1.18 | 1.23 |
| W5–S23 | 2.405 | 1 | 0.642 | 1.18 | 1.23 |
| W6–S19 | 2.405 | 1 | 0.642 | 1.18 | 1.23 |
| W1–S9 | 2.406 | 1 | 0.637 | 1.18 | 1.23 |
| W5–S20 | 2.406 | 1 | 0.640 | 1.18 | 1.23 |
| W1–S11 | 2.408 | 1 | 0.639 | 1.18 | 1.23 |
| W2–S13 | 2.408 | 1 | 0.638 | 1.18 | 1.23 |
| W1–S10 | 2.409 | 1 | 0.636 | 1.18 | 1.23 |
| W3–S14 | 2.409 | 1 | 0.637 | 1.18 | 1.23 |
| W3–S24 | 2.409 | 1 | 0.635 | 1.18 | 1.23 |
| W4–S12 | 2.409 | 1 | 0.633 | 1.18 | 1.23 |
| W6–S21 | 2.409 | 1 | 0.635 | 1.18 | 1.23 |
| W5–S22 | 2.411 | 1 | 0.633 | 1.18 | 1.23 |
| W3–S19 | 2.412 | 1 | 0.631 | 1.18 | 1.23 |
| W6–S9 | 2.412 | 1 | 0.630 | 1.18 | 1.23 |
| W2–S24 | 2.413 | 1 | 0.630 | 1.18 | 1.23 |
| W4–S20 | 2.413 | 1 | 0.630 | 1.18 | 1.23 |
| Sb5–S17 | 2.404 | 1 | 0.627 | 1.15 | 1.25 |
| Sb4–S2 | 2.405 | 1 | 0.626 | 1.15 | 1.25 |
| Sb2–S6 | 2.480 | 1 | 0.549 | 1.17 | 1.31 |
| Sb3–S5 | 2.481 | 1 | 0.547 | 1.17 | 1.31 |
| Sb4–S5 | 2.494 | 1 | 0.527 | 1.20 | 1.30 |
| Sb5–S6 | 2.497 | 1 | 0.524 | 1.20 | 1.30 |
| Sb2–S17 | 2.522 | 1 | 0.506 | 1.21 | 1.31 |
| Sb3–S2 | 2.522 | 1 | 0.507 | 1.21 | 1.31 |
| Sb2–S3 | 2.530 | 1 | 0.510 | 1.21 | 1.32 |
| Sb3–S7 | 2.530 | 1 | 0.511 | 1.21 | 1.32 |
| Sb4–S16 | 2.538 | 1 | 0.508 | 1.22 | 1.32 |
| Sb5–S8 | 2.540 | 1 | 0.507 | 1.22 | 1.32 |
| W3–W5 | 3.139 | 1 | 0.265 | 1.57 | 1.57 |
| W2–W6 | 3.140 | 1 | 0.265 | 1.57 | 1.57 |
| W1–W5 | 3.142 | 1 | 0.264 | 1.57 | 1.57 |
| W4–W6 | 3.143 | 1 | 0.264 | 1.57 | 1.57 |
| W2–W4 | 3.148 | 1 | 0.263 | 1.57 | 1.57 |
| W1–W3 | 3.151 | 1 | 0.262 | 1.58 | 1.58 |
| W2–W3 | 3.158 | 1 | 0.260 | 1.58 | 1.58 |
| W1–W6 | 3.162 | 1 | 0.259 | 1.58 | 1.58 |
| W2–W5 | 3.164 | 1 | 0.258 | 1.58 | 1.58 |
| W1–W4 | 3.167 | 1 | 0.257 | 1.58 | 1.58 |
| W4–W5 | 3.170 | 2 | 0.256 | 1.58 | 1.58 |
| W2–W3 | 3.172 | 1 | 0.256 | 1.59 | 1.59 |
| W3–W6 | 3.175 | 1 | 0.255 | 1.59 | 1.59 |
| W1–W4 | 3.176 | 1 | 0.255 | 1.59 | 1.59 |
| W3–W6 | 3.176 | 1 | 0.255 | 1.59 | 1.59 |
| W1–W6 | 3.178 | 1 | 0.254 | 1.59 | 1.59 |
| W2–W5 | 3.185 | 1 | 0.253 | 1.59 | 1.59 |

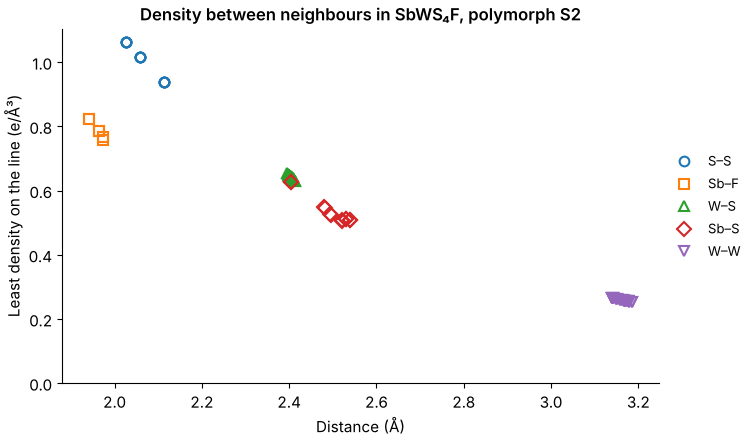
The least electron density on the straight line between each pair of neighbours, against their distance.

This is the density in e/Å³ along the densest contact of each pair of elements, against the share of the way from the first atom to the second.

| Share | S–S, 2.03 Å | Sb–F, 1.94 Å | W–S, 2.40 Å | Sb–S, 2.40 Å | W–W, 3.14 Å |
| --- | --- | --- | --- | --- | --- |
| 0.15 | 16.1 | 38.3 | 41.7 | 28.5 | 13.9 |
| 0.20 | 4.12 | 25.3 | 13 | 14.4 | 5.11 |
| 0.25 | 1.76 | 14 | 5.99 | 5.74 | 2 |
| 0.30 | 1.34 | 6.66 | 2.94 | 2.32 | 0.854 |
| 0.35 | 1.22 | 3.12 | 1.52 | 1.15 | 0.461 |
| 0.40 | 1.13 | 1.61 | 0.919 | 0.757 | 0.323 |
| 0.45 | 1.08 | 1.01 | 0.699 | 0.636 | 0.276 |
| 0.50 | 1.06 | 0.829 | 0.656 | 0.634 | 0.265 |
| 0.55 | 1.09 | 0.87 | 0.714 | 0.694 | 0.276 |
| 0.60 | 1.16 | 1.11 | 0.841 | 0.808 | 0.323 |
| 0.65 | 1.26 | 1.59 | 1.01 | 0.965 | 0.461 |
| 0.70 | 1.4 | 2.43 | 1.22 | 1.15 | 0.854 |
| 0.75 | 1.81 | 3.85 | 1.43 | 1.36 | 2 |
| 0.80 | 4.15 | 6.12 | 2.13 | 2.06 | 5.12 |
| 0.85 | 16.1 | 9.29 | 7.39 | 7.26 | 13.9 |

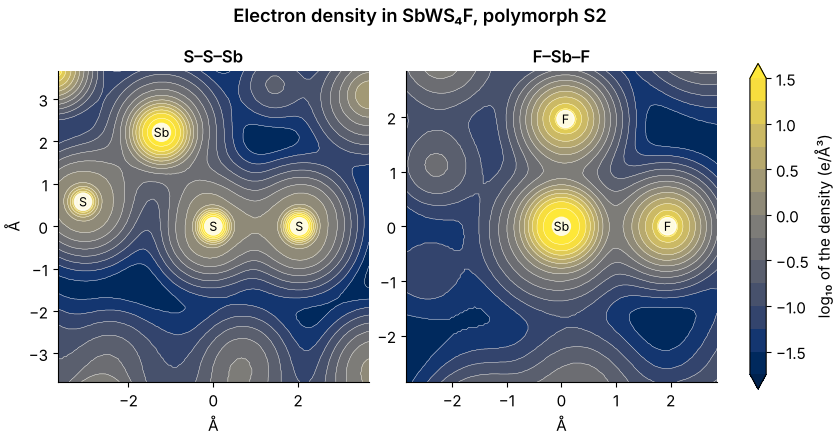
The density of all electrons in planes through S–S–Sb and F–Sb–F, with contours a quarter of a decade apart. Atoms within 0.35 Å of a plane are labelled.

The electron localisation function, ELF, is near 1 where electrons pair, 0.5 in a uniform gas, and near 0 between closed shells. It was found from the smooth valence orbitals on a grid of 36×60×108 points, so it is only qualitative near a nucleus, and means nothing inside the cores. These are its values along the same lines.

| Share | S–S | Sb–F | W–S | Sb–S | W–W |
| --- | --- | --- | --- | --- | --- |
| 0.25 | 0.52 | 0.04 | 0.79 | 0.14 | 0.58 |
| 0.30 | 0.68 | 0.10 | 0.64 | 0.28 | 0.31 |
| 0.35 | 0.76 | 0.18 | 0.43 | 0.39 | 0.21 |
| 0.40 | 0.79 | 0.24 | 0.30 | 0.43 | 0.23 |
| 0.45 | 0.81 | 0.27 | 0.34 | 0.51 | 0.31 |
| 0.50 | 0.81 | 0.29 | 0.51 | 0.65 | 0.35 |
| 0.55 | 0.82 | 0.40 | 0.71 | 0.77 | 0.31 |
| 0.60 | 0.82 | 0.57 | 0.82 | 0.82 | 0.23 |
| 0.65 | 0.80 | 0.72 | 0.85 | 0.83 | 0.21 |
| 0.70 | 0.73 | 0.79 | 0.84 | 0.81 | 0.31 |
| 0.75 | 0.59 | 0.78 | 0.77 | 0.73 | 0.58 |

| Pair | Mean ELF where the density is least |
| --- | --- |
| S–S | 0.81 |
| Sb–F | 0.30 |
| W–S | 0.46 |
| Sb–S | 0.56 |
| W–W | 0.35 |

Its maxima above 0.6 that lie over 0.45 Å from every nucleus mark bonding pairs, lone pairs, or the closed outer shell of an anion or a cation. One this close to a heavy atom can lie inside its core. In a void with almost no density the function is unreliable. Those over 0.5 Å beyond the nearest atom's covalent radius aren't listed. This is the highest beside each site.

| Nearest site | ELF | Fractional position | Distance (Å) | Next nearest | Its distance (Å) |
| --- | --- | --- | --- | --- | --- |
| S15 | 0.96 | 0.056 0.817 0.296 | 0.79 | S8 | 2.40 |
| S4 | 0.96 | 0.278 0.633 0.694 | 0.84 | S16 | 2.38 |
| S1 | 0.96 | 0.722 0.667 0.769 | 0.81 | S7 | 2.32 |
| S18 | 0.96 | 0.639 0.783 0.222 | 0.86 | S3 | 2.31 |
| S13 | 0.95 | 0.000 0.650 0.861 | 0.81 | W5 | 2.94 |
| S20 | 0.95 | 0.000 0.317 0.861 | 0.81 | W1 | 2.93 |
| S19 | 0.95 | 0.500 0.833 0.861 | 0.81 | W6 | 2.93 |
| S11 | 0.95 | 0.361 0.117 0.139 | 0.92 | S3 | 2.81 |
| S14 | 0.95 | 0.361 0.783 0.139 | 0.92 | S15 | 2.91 |
| S24 | 0.95 | 0.861 0.617 0.139 | 0.91 | W2 | 3.06 |
| S23 | 0.95 | 0.472 0.500 0.861 | 0.83 | S7 | 2.67 |
| S10 | 0.95 | 0.500 0.167 0.861 | 0.81 | W4 | 2.93 |
| S21 | 0.95 | 0.889 0.950 0.130 | 0.77 | S3 | 2.73 |
| S9 | 0.95 | 0.000 0.983 0.861 | 0.81 | Sb4 | 2.91 |
| S12 | 0.95 | 0.861 0.283 0.139 | 0.92 | Sb5 | 2.97 |
| S7 | 0.95 | 0.611 0.400 0.759 | 0.88 | S1 | 2.44 |
| S3 | 0.95 | 0.722 0.050 0.231 | 0.85 | S18 | 2.46 |
| S22 | 0.95 | 0.361 0.450 0.139 | 0.92 | Sb5 | 2.81 |
| S16 | 0.94 | 0.500 0.867 0.611 | 0.84 | S4 | 2.41 |
| S8 | 0.94 | 0.861 0.583 0.389 | 0.86 | Sb6 | 2.45 |
| S2 | 0.93 | 0.389 0.200 0.565 | 0.86 | F5 | 2.56 |
| S17 | 0.93 | 0.944 0.250 0.426 | 0.83 | F2 | 2.59 |
| S6 | 0.93 | 0.556 0.300 0.241 | 0.83 | S3 | 2.74 |
| S5 | 0.93 | 0.806 0.150 0.750 | 0.80 | S7 | 2.71 |
| Sb2 | 0.85 | 0.417 0.100 0.463 | 1.46 | F1 | 2.65 |
| F4 | 0.85 | 0.167 0.550 0.556 | 0.53 | Sb6 | 2.23 |
| F1 | 0.85 | 0.194 0.900 0.435 | 0.57 | Sb1 | 2.29 |
| W2 | 0.85 | 0.611 0.683 0.000 | 0.47 | S14 | 2.13 |
| F2 | 0.85 | 0.972 0.067 0.509 | 0.53 | Sb1 | 2.16 |
| W1 | 0.85 | 0.111 0.183 0.000 | 0.48 | S12 | 2.12 |
| W4 | 0.85 | 0.611 0.350 0.000 | 0.47 | S22 | 2.13 |
| W6 | 0.85 | 0.611 0.017 0.000 | 0.47 | S11 | 2.13 |
| F3 | 0.85 | 0.611 0.867 0.472 | 0.56 | Sb1 | 2.19 |
| F5 | 0.85 | 0.361 0.383 0.481 | 0.56 | Sb6 | 2.16 |
| F6 | 0.85 | 0.583 0.583 0.565 | 0.57 | Sb6 | 2.22 |
| Sb3 | 0.85 | 0.944 0.350 0.528 | 1.51 | F4 | 2.63 |
| Sb4 | 0.82 | 0.361 0.017 0.787 | 1.40 | S10 | 2.71 |
| Sb5 | 0.82 | 0.000 0.433 0.204 | 1.42 | S24 | 2.72 |
| Sb1 | 0.75 | 0.917 0.750 0.602 | 1.32 | F4 | 2.29 |
| Sb6 | 0.74 | 0.444 0.683 0.389 | 1.28 | S18 | 2.38 |

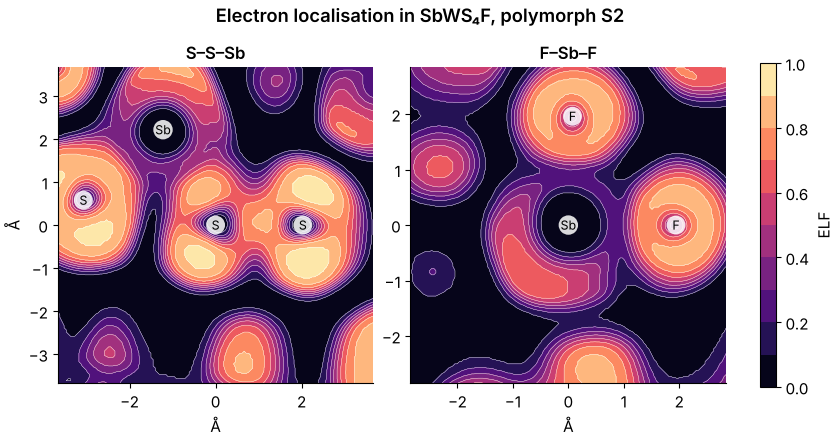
The electron localisation function of the valence electrons in planes through S–S–Sb and F–Sb–F. Atoms within 0.35 Å of a plane are labelled, and values inside their cores mean nothing. Any specks or ragged edges where the density is low are numerical noise.

VASP averages an electron's electrostatic energy in the smooth density over a small sphere round each nucleus. Between atoms of one element, a lower energy tends to bind the core electrons more tightly. It isn't a core level, which also feels exchange and correlation, and the true shape of the atom's own shells inside its sphere. So calculated core levels can split by more or less. These are VASP's values in eV, with the atoms in order of atomic number.

```
 average (electrostatic) potential at core
       1-118.3218       2-118.1805       3-118.3129       4-118.3111       5-118.1704
       6-118.3148       7-140.9857       8-139.8329       9-140.3245      10-141.0691
      11-139.8590      12-139.8517      13-140.3265      14-140.8557      15-140.5205
      16-140.4936      17-140.4631      18-140.4953      19-140.4621      20-140.4618
      21-141.0631      22-140.8672      23-139.8293      24-140.9840      25-140.4859
      26-140.4623      27-140.4598      28-140.5201      29-140.4615      30-140.4872
      31 -88.7714      32 -88.2474      33 -88.2518      34 -88.3818      35 -88.3758
      36 -88.7669      37 -99.9821      38 -99.9958      39 -99.9898      40-100.0059
      41 -99.9842      42-100.0085
```

| Site | Energy at the core (eV) | Below the element's mean (eV) | Madelung potential of the Bader charges (V) | Of the nominal charges (V) |
| --- | --- | --- | --- | --- |
| Sb1 | -88.771 | +0.31 | -20.16 | -64.55 |
| Sb2 | -88.247 | -0.22 | -13.64 | -55.62 |
| Sb3 | -88.252 | -0.21 | -13.62 | -55.63 |
| Sb4 | -88.382 | -0.08 | -11.28 | -38.87 |
| Sb5 | -88.376 | -0.09 | -11.30 | -38.74 |
| Sb6 | -88.767 | +0.30 | -20.17 | -64.60 |
| W1 | -99.982 | -0.01 | -5.81 | +21.24 |
| W2 | -99.996 | 0.00 | -5.81 | +19.08 |
| W3 | -99.990 | 0.00 | -5.75 | +19.19 |
| W4 | -100.006 | +0.01 | -5.89 | +20.98 |
| W5 | -99.984 | -0.01 | -5.75 | +20.39 |
| W6 | -100.008 | +0.01 | -5.84 | +19.99 |
| S1 | -140.986 | +0.50 | -2.52 | -19.29 |
| S2 | -139.833 | -0.65 | +4.23 | -11.83 |
| S3 | -140.325 | -0.16 | +0.15 | -8.67 |
| S4 | -141.069 | +0.58 | -2.81 | -20.48 |
| S5 | -139.859 | -0.63 | +5.89 | +2.83 |
| S6 | -139.852 | -0.63 | +5.86 | +2.96 |
| S7 | -140.327 | -0.16 | +0.18 | -8.64 |
| S8 | -140.856 | +0.37 | +2.58 | -21.22 |
| S9 | -140.520 | +0.04 | +11.28 | +74.47 |
| S10 | -140.494 | +0.01 | +11.05 | +74.85 |
| S11 | -140.463 | -0.02 | +10.51 | +72.31 |
| S12 | -140.495 | +0.01 | +11.03 | +74.75 |
| S13 | -140.462 | -0.02 | +10.61 | +69.34 |
| S14 | -140.462 | -0.02 | +10.63 | +69.39 |
| S15 | -141.063 | +0.58 | -2.83 | -20.48 |
| S16 | -140.867 | +0.38 | +2.61 | -21.19 |
| S17 | -139.829 | -0.65 | +4.22 | -11.76 |
| S18 | -140.984 | +0.50 | -2.50 | -19.45 |
| S19 | -140.486 | 0.00 | +10.98 | +71.28 |
| S20 | -140.462 | -0.02 | +10.55 | +72.50 |
| S21 | -140.460 | -0.02 | +10.40 | +69.44 |
| S22 | -140.520 | +0.04 | +11.27 | +74.59 |
| S23 | -140.462 | -0.02 | +10.40 | +69.62 |
| S24 | -140.487 | 0.00 | +11.02 | +71.46 |
| F1 | -118.322 | +0.05 | +6.83 | -26.62 |
| F2 | -118.180 | -0.09 | +5.79 | -23.32 |
| F3 | -118.313 | +0.04 | +6.81 | -26.95 |
| F4 | -118.311 | +0.04 | +6.82 | -26.63 |
| F5 | -118.170 | -0.10 | +5.79 | -23.35 |
| F6 | -118.315 | +0.05 | +6.81 | -26.96 |

The Madelung potentials are Ewald sums over point charges at the other nuclei. A higher one binds electrons more tightly, but it leaves out the atom's own charge and the shapes of its neighbours, so it need not follow small shifts. Their energy, E = ½ Σ qV, is -4.04 eV per atom with the Bader charges and -17.72 with the nominal ones.

## Elastic constants of SbWS4F, polymorph S2

The elastic tensor says how hard the crystal is to deform in each way, and so whether it is mechanically stable, how stiff a polycrystal or a film of it would be, and how fast sound travels in it. It is found here by straining the cell a little, relaxing the atoms and reading the stress.

### The set-up

The calculations are in VASP, with the projector augmented-wave method, plane waves up to 600 eV and r²SCAN+rVV10. The cell has 42 atoms, and its k-mesh is 4×2×1, centred on Γ. There is no spin polarisation or spin–orbit coupling. Every distorted cell keeps that mesh and the same Fourier grids, of which the finer is 80×144×256, so that the errors of the grids cancel between cells. VASP calculates one fixed geometry at a time, which is called a point, and a quasi-Newton optimiser outside it moves the atoms between points, with a first guess at the curvatures that it corrects as it goes. The first point of a run starts from rough orbitals in PBE.

These settings move the minimum a little, so the cell was relaxed again, from where an earlier relaxation had ended, and then the atoms alone. The points' volumes were 907.81, 922.14, 908.67, 908.67, 908.67, 908.67, 908.67, 908.67, 908.67, 908.67, 908.67, 908.67, 908.67, 908.67, 908.67, 908.67, 908.67, 908.67 and 908.67 Å³. A soft crystal's stress depends strongly on where its atoms sit, so the limit on forces is 3 meV/Å, or 6 after eight points. A relaxation that never meets its limits ends by calculating its best geometry again. VASP's input for the last of these points was:

```
ENCUT = 600
PREC = Normal
LASPH = True
GGA_COMPAT = False
LMAXMIX = 6
LREAL = False
ISIF = 2
ALGO = Normal
EDIFF = 2.1e-06
NELM = 100
NELMIN = 14
NBANDS = 218
ISMEAR = 0
SIGMA = 0.03
NGXF = 80
NGYF = 144
NGZF = 256
NGX = 36
NGY = 60
NGZ = 120
AMIX = 0.4
AMIX_MAG = 0.6
BMIX_MAG = 0.3
AMIN = 0.1
METAGGA = R2SCAN
LUSE_VDW = True
IVDW_NL = 2
BPARAM = 11.95
CPARAM = 0.0093
```

At the first point the electrons settled in these cycles, whose columns are the step, the energy in eV, its change, the change of the band energy, the number of evaluations, and the residuals of the orbitals and of the density:

```
DAV:   1    -0.713037911533E+03   -0.71304E+03   -0.11064E+01  4560   0.167E+01    0.788E+01
DAV:   2    -0.713004744241E+03    0.33167E-01   -0.93600E-01  5295   0.845E+00    0.490E+01
DAV:   3    -0.713033655393E+03   -0.28911E-01   -0.45940E-01  5325   0.584E+00    0.197E+00
DAV:   4    -0.713012931953E+03    0.20723E-01   -0.11787E-01  5220   0.291E+00    0.744E-01
DAV:   5    -0.713011604598E+03    0.13274E-02   -0.49557E-02  5190   0.144E+00    0.428E-01
DAV:   6    -0.713011469131E+03    0.13547E-03   -0.65927E-03  5220   0.462E-01    0.268E-01
DAV:   7    -0.713011525694E+03   -0.56563E-04   -0.16306E-03  5265   0.318E-01    0.136E-01
DAV:   8    -0.713011471614E+03    0.54079E-04   -0.39960E-04  5010   0.147E-01    0.479E-02
DAV:   9    -0.713011469589E+03    0.20256E-05   -0.10049E-04  4740   0.584E-02    0.362E-02
DAV:  10    -0.713011465353E+03    0.42361E-05   -0.40542E-05  4425   0.383E-02    0.230E-02
DAV:  11    -0.713011462148E+03    0.32047E-05   -0.57046E-06  2445   0.244E-02    0.115E-02
DAV:  12    -0.713011461818E+03    0.32954E-06   -0.21108E-06  2250   0.236E-02
```

For each point the next listing has VASP's last cycle, its energy in eV and its stress, and then the largest force. The stress is in kbar, in the order xx, yy, zz, xy, yz, zx, and is positive in compression. Below, stresses are multiplied by −0.1, to be in GPa and positive in tension, and are put in the order xx, yy, zz, yz, xz, xy.

```
point 1
DAV:  12    -0.713011461818E+03    0.32954E-06   -0.21108E-06  2250   0.236E-02
   1 F= -.71301146E+03 E0= -.71301146E+03  d E =-.792072E-32
  in kB      -1.53834    -1.29414    -1.45836    -0.03256     0.07279    -0.01554
  largest force 24.7 meV/Å
point 2
DAV:  12    -0.712998961503E+03    0.94242E-06   -0.79112E-06  2610   0.243E-02
   1 F= -.71299896E+03 E0= -.71299896E+03  d E =-.163400E-22
  in kB      -5.20291    -4.97115    -4.45546     0.01512     0.06468    -0.02598
  largest force 30.1 meV/Å
point 3
DAV:  14    -0.713012107705E+03   -0.10026E-05   -0.23726E-06  2160   0.272E-02
   1 F= -.71301211E+03 E0= -.71301211E+03  d E =-.106561E-26
  in kB      -1.59568    -1.60521    -1.60461     0.02912     0.00691    -0.00075
  largest force 12.2 meV/Å
point 4
DAV:   5    -0.713012108427E+03   -0.12024E-06   -0.99782E-07  1890   0.128E-02
   1 F= -.71301211E+03 E0= -.71301211E+03  d E =-.317499E-26
  in kB      -1.59120    -1.60053    -1.59171     0.02992     0.00846    -0.00088
  largest force 11.4 meV/Å
point 5
DAV:   8    -0.713012221761E+03   -0.12486E-07   -0.63223E-06  2790   0.228E-02
   1 F= -.71301222E+03 E0= -.71301222E+03  d E =-.139871E-25
  in kB      -1.63497    -1.64883    -1.68022    -0.07481    -0.01872     0.01937
  largest force 37.6 meV/Å
point 6
DAV: 107    -0.713000529972E+03   -0.79610E-05   -0.87576E-06  1755   0.415E-02
   1 F= -.71300053E+03 E0= -.71300053E+03  d E =-.315865E-31
  in kB      -1.84609    -2.18463    -2.09038    -0.57757    -0.17107     0.20473
  largest force 95.0 meV/Å
point 7
DAV:  22    -0.713011259450E+03   -0.11247E-05   -0.16729E-06  1845   0.120E-02
   1 F= -.71301126E+03 E0= -.71301126E+03  d E =-.221071E-31
  in kB      -1.72206    -1.68958    -1.81013    -0.23240    -0.01197     0.09523
  largest force 28.0 meV/Å
point 8
DAV:  14    -0.713012032665E+03   -0.99762E-06   -0.64861E-07  1710   0.209E-02
   1 F= -.71301203E+03 E0= -.71301203E+03  d E =-.232860E-30
  in kB      -1.59253    -1.63990    -1.60165    -0.10035    -0.02534     0.04055
  largest force 11.1 meV/Å
point 9
DAV:  22    -0.713012169898E+03    0.43157E-06   -0.11042E-05  3195   0.179E-02
   1 F= -.71301217E+03 E0= -.71301217E+03  d E =-.220835E-29
  in kB      -1.60933    -1.66143    -1.62015    -0.06601    -0.02505     0.02140
  largest force 5.2 meV/Å
point 10
DAV:  14    -0.713012212534E+03    0.50415E-07   -0.59696E-07  1620   0.119E-02
   1 F= -.71301221E+03 E0= -.71301221E+03  d E =-.376205E-29
  in kB      -1.57794    -1.63850    -1.60310    -0.07479    -0.02428     0.03782
  largest force 6.0 meV/Å
point 11
DAV:  14    -0.713012208686E+03   -0.66291E-07   -0.57216E-07  1620   0.109E-02
   1 F= -.71301221E+03 E0= -.71301221E+03  d E =-.881101E-29
  in kB      -1.56509    -1.62380    -1.58203    -0.08213    -0.02554     0.04476
  largest force 8.7 meV/Å
point 12
DAV:  14    -0.713012203020E+03   -0.40076E-07   -0.44526E-07  1620   0.116E-02
   1 F= -.71301220E+03 E0= -.71301220E+03  d E =-.361119E-28
  in kB      -1.57808    -1.61828    -1.56480    -0.07308    -0.02837     0.02918
  largest force 7.9 meV/Å
point 13
DAV:  14    -0.713012229276E+03   -0.52169E-07   -0.48055E-07  1620   0.119E-02
   1 F= -.71301223E+03 E0= -.71301223E+03  d E =-.436953E-28
  in kB      -1.57017    -1.61615    -1.57504    -0.07981    -0.02204     0.02560
  largest force 7.3 meV/Å
point 14
DAV:  14    -0.713012218231E+03   -0.58062E-07   -0.46440E-07  1620   0.115E-02
   1 F= -.71301222E+03 E0= -.71301222E+03  d E =-.132273E-27
  in kB      -1.56078    -1.62505    -1.56773    -0.07966    -0.03021     0.03801
  largest force 8.3 meV/Å
point 15
DAV:  14    -0.713012224585E+03   -0.58782E-07   -0.62929E-07  1620   0.132E-02
   1 F= -.71301222E+03 E0= -.71301222E+03  d E =-.206618E-27
  in kB      -1.56628    -1.59852    -1.57327    -0.07683    -0.02607     0.03639
  largest force 7.2 meV/Å
point 16
DAV:  14    -0.713012233635E+03   -0.68969E-07   -0.65245E-07  1620   0.117E-02
   1 F= -.71301223E+03 E0= -.71301223E+03  d E =-.756340E-27
  in kB      -1.57177    -1.63011    -1.56831    -0.07091    -0.02641     0.02769
  largest force 8.1 meV/Å
point 17
DAV:  14    -0.713012227562E+03   -0.16596E-07   -0.46056E-07  1620   0.108E-02
   1 F= -.71301223E+03 E0= -.71301223E+03  d E =-.458458E-27
  in kB      -1.54474    -1.60504    -1.55994    -0.08152    -0.02056     0.03101
  largest force 6.4 meV/Å
point 18
DAV:  14    -0.713012234536E+03   -0.61969E-07   -0.87627E-07  1620   0.149E-02
   1 F= -.71301223E+03 E0= -.71301223E+03  d E =-.106912E-26
  in kB      -1.55036    -1.60206    -1.55416    -0.07147    -0.03228     0.04198
  largest force 5.9 meV/Å
point 19
DAV:  14    -0.713012235110E+03   -0.19034E-07   -0.19156E-07  1575   0.738E-03
   1 F= -.71301224E+03 E0= -.71301224E+03  d E =-.195217E-26
  in kB      -1.55523    -1.60575    -1.55881    -0.07185    -0.03161     0.04081
  largest force 6.7 meV/Å
```

The last point's cell, and its atoms' positions in Å and forces in eV/Å, follow. The atoms are in the order 6 F, 24 S, 6 Sb and 6 W.

```
  volume of cell :      908.67
      direct lattice vectors                 reciprocal lattice vectors
     5.508322767  0.000244620 -0.003203302     0.181528947 -0.000682435 -0.025015837
     0.035579433  9.434634407  0.000806279    -0.000010260  0.105993303 -0.009547957
     2.415269820  1.575168035 17.483581744     0.000033260 -0.000005013  0.057192375

 POSITION                                       TOTAL-FORCE (eV/Angst)
 -----------------------------------------------------------------------------------
      2.16499      8.77732      8.01689        -0.001011      0.000737     -0.001347
      6.36238      1.30300      9.37020        -0.002901     -0.001939     -0.000111
      5.01433      8.85050      8.01385        -0.002477     -0.001713     -0.000555
      2.22584      6.45906      9.37300        -0.001952     -0.001315     -0.002650
      3.50039      4.50990      7.98614         0.002119      0.000504     -0.001955
      4.88704      6.38597      9.36472        -0.002285      0.000002     -0.000166
      5.70330      7.28782     12.67326        -0.000230     -0.000123      0.000909
      3.66289      3.23686     10.58045         0.000293      0.000468      0.000741
      3.96274      0.51112      4.56394        -0.000978      0.000177      0.000758
      3.63883      7.70634     12.51815         0.000086     -0.000427     -0.000377
      6.43653      2.20921     12.42235         0.001042      0.001524      0.001018
      3.41901      3.58152      4.92305        -0.000622     -0.000652     -0.000721
      5.88715      5.27255     12.79521         0.000170     -0.000174     -0.000565
      6.37223      6.04471      6.27561         0.000779      0.000627      0.000263
      7.56722     10.68991     15.85851         0.000132      0.000067     -0.000021
      4.78897      2.84377     15.85964         0.000013     -0.000071     -0.000016
      2.36369      1.26207      1.50648        -0.000123      0.000157      0.000106
      5.13037      2.82201      1.50978         0.000171      0.000048     -0.000039
      7.55410      7.54535     15.86336        -0.000053      0.000124     -0.000056
      2.39385      7.55589      1.50839         0.000002      0.000156      0.000068
      0.74191      7.52879      4.86019        -0.000224      0.001259      0.000839
      3.52590      9.18562     11.09119         0.000266     -0.000179     -0.000202
      6.19498      2.55448      6.76028         0.000352      0.000812     -0.000010
      4.18169      7.93351      4.70935        -0.000423     -0.000163     -0.000110
      4.81229      9.12624     15.85691        -0.000022      0.000151     -0.000133
      7.54521      4.41098     15.85946        -0.000014     -0.000096     -0.000228
      5.16205      9.11988      1.49461         0.000180      0.000136      0.000025
      2.38479      4.40990      1.51141        -0.000015      0.000029      0.000188
      4.78889      5.98574     15.87661         0.000079     -0.000002     -0.000115
      5.14233      5.97929      1.51668         0.000118     -0.000079      0.000272
      6.35139      8.79871      9.46425         0.000688     -0.001142      0.000920
      3.76833      1.87652      6.68675        -0.000444     -0.002014     -0.001587
      6.08840      3.92261     10.66371        -0.000988      0.003768      0.005459
      3.39280      1.84487     12.52197         0.001365      0.000175      0.000094
      0.95437      3.96043      4.83183         0.000366      0.000232     -0.000850
      3.54430      6.45040      7.91927         0.001934     -0.000933     -0.001362
      2.95370      2.83431     17.41987         0.000616     -0.000215      0.000239
      5.72575      7.55711     17.43013         0.000738      0.000040     -0.000995
      2.97988      9.11755     17.42499         0.001270      0.000542     -0.000250
      5.71320      4.40794     17.42942         0.001020     -0.000483      0.001037
      2.95935      5.97780     17.43822         0.000620      0.000073      0.001233
      5.73445     10.69860     17.42591         0.000342     -0.000086      0.000253
 -----------------------------------------------------------------------------------
    total drift:                               -0.005020      0.018233      0.031901
```

This is the unstrained structure of polymorph S2. Reduced by its symmetry, with the conventional cell in Å and degrees and one atom of each site, it is:

```
P1; a 5.508, b 9.435, c 17.720, α 84.9, β 82.2, γ 89.8
Sb 0.910 0.842 0.541
Sb 0.516 0.135 0.383
Sb 0.836 0.314 0.610
Sb 0.301 0.076 0.716
Sb 0.050 0.374 0.276
Sb 0.441 0.608 0.453
W 0.098 0.134 0.996
W 0.598 0.635 0.997
W 0.099 0.800 0.997
W 0.598 0.301 0.997
W 0.097 0.467 0.997
W 0.598 0.968 0.997
S 0.713 0.651 0.725
S 0.398 0.242 0.605
S 0.605 0.011 0.261
S 0.342 0.697 0.716
S 0.856 0.115 0.711
S 0.495 0.333 0.282
S 0.745 0.437 0.732
S 0.996 0.581 0.359
S 0.970 0.982 0.907
S 0.471 0.150 0.907
S 0.391 0.119 0.086
S 0.892 0.285 0.087
S 0.969 0.648 0.907
S 0.392 0.786 0.086
S 0.008 0.752 0.278
S 0.356 0.868 0.634
S 0.954 0.206 0.387
S 0.636 0.796 0.269
S 0.471 0.816 0.907
S 0.970 0.316 0.907
S 0.893 0.952 0.086
S 0.392 0.453 0.086
S 0.468 0.483 0.908
S 0.891 0.619 0.087
F 0.186 0.854 0.459
F 0.920 0.049 0.536
F 0.704 0.862 0.458
F 0.165 0.595 0.536
F 0.433 0.402 0.457
F 0.649 0.587 0.536
Sb has 3 S/F at 1.94–2.54 Å; W has 6 S at 2.40–2.41 Å; S–S contacts of 2.03–2.11 Å.
```

Tensors and directions refer to the frame that has x along a and y along b. In it the conventional cell's vectors, in Å, are:

```
a = 5.5083 0.0002 -0.0032
b = 0.0356 9.4346 0.0008
c = 2.4153 1.5752 17.4836
```

### The strained cells

Hooke's law in Voigt's notation is σ = C ε, where the indices 1 to 6 stand for xx, yy, zz, yz, xz and xy, and a shear is the engineering strain, twice the tensor's entry. The symmetry of this cell leaves 21 independent constants. Each strain gives six stresses, and 6 strains fix them all. Each is taken with both signs, and half the difference of the two stresses is used, which cancels the stress at rest and the term of second order. In each run the first point has the atoms carried along by the strain, and the later ones relax them at a fixed cell. Where a strain needed many points, the run of its opposite may take the atoms' whole moves in it, reversed, as its first step. The last geometry is calculated again, from its own orbitals, since the stress settles later than the energy. The forces' change between such repeats is their noise, and can take them a little over the limit.

Strain 1 is ε₁ = 1%.

```
point 1
DAV:  14    -0.712960777817E+03    0.10561E-05   -0.11980E-05  2496   0.305E-02
   1 F= -.71296078E+03 E0= -.71296078E+03  d E =-.111449E-53
  in kB     -19.69361    -6.10757    -7.37515     0.26139     0.10858    -0.15762
  largest force 215.8 meV/Å
point 2
DAV:  10    -0.712979702279E+03   -0.62071E-07   -0.34841E-06  2256   0.240E-02
   1 F= -.71297970E+03 E0= -.71297970E+03  d E =-.345351E-18
  in kB     -12.84555    -4.31962    -1.81955     0.19464     0.01557    -0.05845
  largest force 17.3 meV/Å
point 3
DAV:  10    -0.712979957943E+03   -0.54290E-06   -0.70322E-06  2440   0.230E-02
   1 F= -.71297996E+03 E0= -.71297996E+03  d E =-.872469E-53
  in kB     -13.01960    -4.09701    -1.92179     0.11441    -0.03916    -0.03792
  largest force 9.3 meV/Å
point 4
DAV:  12    -0.712979640900E+03    0.12314E-06   -0.47619E-06  2064   0.138E-02
   1 F= -.71297964E+03 E0= -.71297964E+03  d E =-.155065E-24
  in kB     -13.16846    -4.12037    -2.07493     0.04126    -0.05734    -0.00426
  largest force 11.3 meV/Å
point 5
DAV:  14    -0.712980004483E+03   -0.93765E-07   -0.37141E-06  2104   0.226E-02
   1 F= -.71298000E+03 E0= -.71298000E+03  d E =-.312605E-16
  in kB     -13.07488    -4.16851    -1.98942     0.10650    -0.03181    -0.01610
  largest force 15.0 meV/Å
point 6
DAV:  14    -0.712980018844E+03   -0.66095E-07   -0.10114E-06  1656   0.201E-02
   1 F= -.71298002E+03 E0= -.71298002E+03  d E =-.578480E-14
  in kB     -13.13302    -4.25633    -2.05496     0.15496    -0.03011    -0.02764
  largest force 11.0 meV/Å
point 7
DAV:  14    -0.712980041407E+03   -0.86606E-07   -0.10804E-06  1608   0.152E-02
   1 F= -.71298004E+03 E0= -.71298004E+03  d E =-.637823E-13
  in kB     -13.01651    -4.17961    -1.97982     0.13289    -0.02355    -0.03893
  largest force 7.1 meV/Å
point 8
DAV:  14    -0.712980056524E+03   -0.63825E-07   -0.12820E-06  1560   0.217E-02
   1 F= -.71298006E+03 E0= -.71298006E+03  d E =-.724165E-13
  in kB     -13.03248    -4.14448    -1.97609     0.11055    -0.03036    -0.03489
  largest force 6.8 meV/Å
point 9
DAV:  14    -0.712980027289E+03   -0.10261E-06   -0.88581E-07  1608   0.154E-02
   1 F= -.71298003E+03 E0= -.71298003E+03  d E =-.114851E-12
  in kB     -13.07286    -4.22139    -1.97125     0.16280    -0.03556    -0.03749
  largest force 11.3 meV/Å
point 10
DAV:  14    -0.712980055400E+03   -0.10167E-06   -0.10847E-06  1584   0.168E-02
   1 F= -.71298006E+03 E0= -.71298006E+03  d E =-.601390E-13
  in kB     -13.04475    -4.19325    -1.99604     0.13499    -0.02495    -0.02973
  largest force 11.3 meV/Å
point 11
DAV:  14    -0.712980027115E+03   -0.68700E-07   -0.70953E-07  1584   0.149E-02
   1 F= -.71298003E+03 E0= -.71298003E+03  d E =-.227045E-12
  in kB     -13.04532    -4.15399    -1.98629     0.12883    -0.05172    -0.03201
  largest force 5.3 meV/Å
point 12
DAV:  14    -0.712980043485E+03   -0.12426E-06   -0.91109E-07  1560   0.154E-02
   1 F= -.71298004E+03 E0= -.71298004E+03  d E =-.241324E-12
  in kB     -13.07160    -4.18989    -1.99207     0.13159    -0.04556    -0.02980
  largest force 7.5 meV/Å
point 13
DAV:  14    -0.712980061174E+03   -0.10635E-06   -0.10704E-06  1536   0.178E-02
   1 F= -.71298006E+03 E0= -.71298006E+03  d E =-.146838E-12
  in kB     -13.06918    -4.19793    -2.00126     0.12701    -0.02709    -0.02918
  largest force 11.1 meV/Å
point 14
DAV:  14    -0.712980048127E+03   -0.33585E-06   -0.32429E-06  1656   0.173E-02
   1 F= -.71298005E+03 E0= -.71298005E+03  d E =-.251525E-12
  in kB     -13.04206    -4.16510    -1.98569     0.13621    -0.04101    -0.03431
  largest force 10.5 meV/Å
point 15
DAV:  14    -0.712980041125E+03   -0.88963E-07   -0.99213E-07  1584   0.178E-02
   1 F= -.71298004E+03 E0= -.71298004E+03  d E =-.309135E-12
  in kB     -13.07461    -4.18800    -1.97856     0.14365    -0.04731    -0.04195
  largest force 6.7 meV/Å
point 16
DAV:  14    -0.712980053099E+03   -0.93954E-07   -0.98271E-07  1584   0.153E-02
   1 F= -.71298005E+03 E0= -.71298005E+03  d E =-.139737E-12
  in kB     -13.06547    -4.17940    -1.99287     0.12884    -0.02384    -0.04001
  largest force 11.1 meV/Å
point 17
DAV:  14    -0.712980054553E+03   -0.96064E-07   -0.77536E-07  1560   0.139E-02
   1 F= -.71298005E+03 E0= -.71298005E+03  d E =-.380582E-12
  in kB     -13.06606    -4.18800    -1.98475     0.14341    -0.03906    -0.03967
  largest force 6.6 meV/Å
point 18
DAV:  14    -0.712980058193E+03   -0.25238E-06   -0.19925E-06  1640   0.121E-02
   1 F= -.71298006E+03 E0= -.71298006E+03  d E =-.240427E-12
  in kB     -13.04810    -4.18019    -1.98201     0.13227    -0.04329    -0.03381
  largest force 6.5 meV/Å
point 19
DAV:  14    -0.712980026895E+03   -0.68212E-07   -0.82805E-07  1560   0.169E-02
   1 F= -.71298003E+03 E0= -.71298003E+03  d E =-.282580E-12
  in kB     -13.04201    -4.15338    -1.98484     0.12734    -0.05189    -0.03225
  largest force 8.8 meV/Å
point 20
DAV:  14    -0.712980027459E+03   -0.24840E-07   -0.21206E-07  1488   0.901E-03
   1 F= -.71298003E+03 E0= -.71298003E+03  d E =-.284534E-12
  in kB     -13.04327    -4.15354    -1.98570     0.12898    -0.05155    -0.03244
  largest force 6.0 meV/Å
```

The last point's cell, positions and forces are:

```
  volume of cell :      917.76
      direct lattice vectors                 reciprocal lattice vectors
     5.563406000  0.000244600 -0.003203300     0.179731631 -0.000682435 -0.025015837
     0.035935200  9.434634400  0.000806300    -0.000010158  0.105993303 -0.009547957
     2.439422500  1.575168000 17.483581700     0.000032930 -0.000005013  0.057192375

 POSITION                                       TOTAL-FORCE (eV/Angst)
 -----------------------------------------------------------------------------------
      2.17532      8.78196      8.01210         0.000846     -0.000688      0.000486
      6.42581      1.29947      9.37764        -0.000183     -0.000848      0.002495
      5.07058      8.85284      8.01718        -0.000452      0.000070     -0.001924
      2.25840      6.45909      9.36656        -0.002463     -0.001662     -0.000921
      3.53406      4.51426      7.97259         0.001177     -0.002686     -0.000912
      4.92830      6.37888      9.36136        -0.001099     -0.000634     -0.000263
      5.73548      7.28051     12.67284         0.001552      0.000116     -0.000194
      3.71924      3.22928     10.56955        -0.001068      0.002184      0.002548
      4.02192      0.51478      4.55624        -0.000194      0.000147     -0.000571
      3.67048      7.70180     12.52069        -0.000712     -0.000759     -0.000506
      6.52210      2.20078     12.43069         0.000359      0.000624      0.002038
      3.43465      3.58724      4.91290        -0.000069     -0.000855      0.000014
      5.92423      5.26620     12.80345         0.000678      0.000504     -0.000311
      6.44453      6.05565      6.27801        -0.000283     -0.000330      0.000829
      7.64184     10.69055     15.86562         0.000270      0.000107     -0.000582
      4.83519      2.84440     15.86684         0.000273      0.000077     -0.000564
      2.38566      1.26256      1.50326         0.000189     -0.000116      0.000542
      5.17991      2.82278      1.50651         0.000205     -0.000141      0.000370
      7.62752      7.54623     15.87052         0.000066      0.000005     -0.000322
      2.41647      7.55671      1.50524         0.000250      0.000057      0.000542
      0.75496      7.53419      4.85682         0.000733     -0.000425     -0.000383
      3.55691      9.17364     11.08548         0.000146     -0.000421     -0.000942
      6.23940      2.56068      6.76812         0.000376     -0.000976     -0.000301
      4.24840      7.93832      4.70927        -0.001091     -0.000158     -0.000331
      4.85891      9.12689     15.86437         0.000161      0.000077     -0.000415
      7.61855      4.41153     15.86685         0.000055     -0.000155     -0.000745
      5.21231      9.12048      1.49048         0.000066      0.000075      0.000676
      2.40608      4.41065      1.50804         0.000068     -0.000128      0.000471
      4.83484      5.98638     15.88466         0.000267     -0.000196     -0.000401
      5.19202      5.97995      1.51311         0.000165      0.000020      0.000515
      6.41732      8.79582      9.45708        -0.002330     -0.004953      0.002538
      3.81840      1.88662      6.67437        -0.003062     -0.001274     -0.003455
      6.13836      3.91115     10.67598         0.000989      0.000816      0.002130
      3.42083      1.83854     12.50935        -0.001023     -0.002344      0.001435
      0.97349      3.96466      4.84121        -0.001127      0.000274      0.003418
      3.58314      6.45371      7.92061        -0.002630     -0.003127     -0.000003
      2.98452      2.83509     17.42174         0.001413      0.003142     -0.001182
      5.78385      7.55779     17.43232         0.001592      0.002839     -0.001523
      3.01103      9.11802     17.42690         0.001294      0.003121     -0.001495
      5.77113      4.40842     17.43177         0.001475      0.003440     -0.000911
      2.98950      5.97840     17.43997         0.001469      0.002082      0.000093
      5.79296     10.69925     17.42770         0.001653      0.003100     -0.001983
 -----------------------------------------------------------------------------------
    total drift:                               -0.000295      0.021698      0.020230
```

Strain 1 reversed is ε₁ = −1%.

```
point 1
DAV:  11    -0.712956559743E+03   -0.13235E-05   -0.70687E-06  2400   0.252E-02
   1 F= -.71295656E+03 E0= -.71295656E+03  d E =-.448251E-20
  in kB      18.17218     3.16929     4.60014    -0.44948    -0.17103     0.26819
  largest force 234.2 meV/Å
point 2
DAV:   9    -0.712976505731E+03    0.20688E-06   -0.20575E-05  3704   0.335E-02
   1 F= -.71297651E+03 E0= -.71297651E+03  d E =-.130241E-60
  in kB      11.34883     1.29845    -1.06695    -0.21238    -0.10139     0.08563
  largest force 25.6 meV/Å
point 3
DAV:  10    -0.712976927676E+03    0.62188E-07   -0.87704E-06  2672   0.246E-02
   1 F= -.71297693E+03 E0= -.71297693E+03  d E =-.742025E-39
  in kB      10.82081     0.89852    -1.28240    -0.11243     0.04110     0.05090
  largest force 14.0 meV/Å
point 4
DAV:  10    -0.712977182933E+03    0.86625E-06   -0.56988E-06  2368   0.268E-02
   1 F= -.71297718E+03 E0= -.71297718E+03  d E =-.232189E-25
  in kB      10.80932     1.04451    -1.11388    -0.10304     0.01041     0.04499
  largest force 10.7 meV/Å
point 5
DAV:  14    -0.712977019998E+03    0.13204E-05   -0.31749E-06  2136   0.202E-02
   1 F= -.71297702E+03 E0= -.71297702E+03  d E =-.301888E-21
  in kB      10.74578     1.11206    -0.96094    -0.02013    -0.04551     0.00651
  largest force 10.6 meV/Å
point 6
DAV:  14    -0.712977221291E+03    0.11356E-05   -0.31953E-06  1968   0.230E-02
   1 F= -.71297722E+03 E0= -.71297722E+03  d E =-.164409E-20
  in kB      10.72883     1.04742    -1.04711    -0.06094    -0.04430     0.03271
  largest force 9.8 meV/Å
point 7
DAV:  15    -0.712977228669E+03    0.18523E-05   -0.15859E-05  2480   0.214E-02
   1 F= -.71297723E+03 E0= -.71297723E+03  d E =-.315537E-20
  in kB      10.81466     1.16150    -0.98840    -0.09315    -0.04668     0.07513
  largest force 15.4 meV/Å
point 8
DAV:  14    -0.712977186986E+03   -0.88839E-08   -0.12546E-06  1704   0.217E-02
   1 F= -.71297719E+03 E0= -.71297719E+03  d E =-.851611E-21
  in kB      10.74709     1.02153    -1.13553    -0.10031     0.02475     0.05229
  largest force 8.6 meV/Å
point 9
DAV:  14    -0.712977266183E+03   -0.83412E-07   -0.93212E-07  1584   0.188E-02
   1 F= -.71297727E+03 E0= -.71297727E+03  d E =-.426118E-20
  in kB      10.73784     1.05127    -1.08403    -0.08208    -0.01282     0.05310
  largest force 9.8 meV/Å
point 10
DAV:  14    -0.712977243686E+03   -0.12341E-06   -0.12606E-06  1584   0.177E-02
   1 F= -.71297724E+03 E0= -.71297724E+03  d E =-.496351E-20
  in kB      10.79297     1.08719    -1.05206    -0.10382    -0.01599     0.04762
  largest force 10.9 meV/Å
point 11
DAV:  14    -0.712977231551E+03   -0.13111E-06   -0.11784E-06  1584   0.206E-02
   1 F= -.71297723E+03 E0= -.71297723E+03  d E =-.583126E-20
  in kB      10.77384     1.06429    -1.07136    -0.08600    -0.00459     0.03895
  largest force 13.7 meV/Å
point 12
DAV:  14    -0.712977256109E+03   -0.54599E-07   -0.71471E-07  1608   0.155E-02
   1 F= -.71297726E+03 E0= -.71297726E+03  d E =-.771770E-20
  in kB      10.75433     1.06210    -1.09343    -0.07589    -0.00794     0.05076
  largest force 7.1 meV/Å
point 13
DAV:  14    -0.712977232503E+03    0.26463E-06   -0.31884E-06  1824   0.182E-02
   1 F= -.71297723E+03 E0= -.71297723E+03  d E =-.173241E-19
  in kB      10.76302     1.10169    -1.06399    -0.09414    -0.02587     0.04183
  largest force 7.4 meV/Å
point 14
DAV:  14    -0.712977234357E+03   -0.47752E-07   -0.60889E-07  1560   0.129E-02
   1 F= -.71297723E+03 E0= -.71297723E+03  d E =-.191744E-19
  in kB      10.76326     1.07311    -1.08093    -0.11061    -0.02771     0.04258
  largest force 6.6 meV/Å
point 15
DAV:  14    -0.712977267251E+03   -0.11487E-06   -0.10982E-06  1512   0.183E-02
   1 F= -.71297727E+03 E0= -.71297727E+03  d E =-.185091E-19
  in kB      10.74959     1.06490    -1.10026    -0.09804    -0.01743     0.04825
  largest force 11.4 meV/Å
point 16
DAV:  14    -0.712977207196E+03   -0.98597E-07   -0.13458E-06  1680   0.216E-02
   1 F= -.71297721E+03 E0= -.71297721E+03  d E =-.337661E-19
  in kB      10.71599     1.06422    -1.09601    -0.08913    -0.02239     0.05061
  largest force 7.6 meV/Å
point 17
DAV:  14    -0.712977246465E+03   -0.10077E-06   -0.10422E-06  1656   0.230E-02
   1 F= -.71297725E+03 E0= -.71297725E+03  d E =-.333240E-19
  in kB      10.76059     1.06972    -1.08210    -0.10500    -0.01930     0.04952
  largest force 7.0 meV/Å
point 18
DAV:  14    -0.712977270479E+03   -0.10352E-06   -0.95621E-07  1512   0.141E-02
   1 F= -.71297727E+03 E0= -.71297727E+03  d E =-.366904E-19
  in kB      10.75852     1.08055    -1.08136    -0.07940    -0.01688     0.04852
  largest force 9.2 meV/Å
point 19
DAV:  14    -0.712977234332E+03   -0.68161E-07   -0.76318E-07  1512   0.131E-02
   1 F= -.71297723E+03 E0= -.71297723E+03  d E =-.517119E-19
  in kB      10.77995     1.08037    -1.07002    -0.11302    -0.02731     0.04323
  largest force 6.3 meV/Å
point 20
DAV:  14    -0.712977234593E+03   -0.20613E-07   -0.18504E-07  1440   0.776E-03
   1 F= -.71297723E+03 E0= -.71297723E+03  d E =-.660615E-19
  in kB      10.78074     1.08625    -1.06696    -0.11267    -0.02806     0.04310
  largest force 4.3 meV/Å
```

The last point's cell, positions and forces are:

```
  volume of cell :      899.58
      direct lattice vectors                 reciprocal lattice vectors
     5.453239600  0.000244600 -0.003203300     0.183362571 -0.000682434 -0.025015837
     0.035223600  9.434634400  0.000806300    -0.000010363  0.105993303 -0.009547957
     2.391117100  1.575168000 17.483581700     0.000033596 -0.000005013  0.057192375

 POSITION                                       TOTAL-FORCE (eV/Angst)
 -----------------------------------------------------------------------------------
      2.15518      8.78296      8.01915        -0.001205     -0.000740      0.001507
      6.27598      1.30781      9.35463        -0.000429     -0.001043     -0.000165
      4.95844      8.83760      8.00313        -0.001289     -0.000607     -0.000057
      2.17929      6.45615      9.35814        -0.001328     -0.000587      0.001617
      3.48410      4.50635      8.00035        -0.001751      0.001601     -0.001104
      4.83138      6.40388      9.37549         0.000177     -0.000283      0.000986
      5.66767      7.29538     12.67279        -0.000744      0.000012      0.001259
      3.59762      3.24781     10.59580        -0.001505     -0.000567     -0.002520
      3.90742      0.51116      4.57389        -0.001238      0.000092      0.000858
      3.60361      7.71097     12.51250        -0.000983      0.002658      0.001668
      6.34444      2.21776     12.40967        -0.002586     -0.000648     -0.001659
      3.40826      3.57644      4.93470         0.000515      0.001846      0.000269
      5.84613      5.27913     12.78564        -0.001291     -0.000220      0.001080
      6.30274      6.03315      6.26692        -0.000211      0.000586     -0.000034
      7.49446     10.68682     15.85483        -0.000503      0.000568     -0.000247
      4.74485      2.84046     15.85571        -0.000483      0.000558     -0.000433
      2.34369      1.25925      1.51312        -0.000313      0.000626     -0.000484
      5.08295      2.81882      1.51605        -0.000487      0.000523     -0.000362
      7.48284      7.54214     15.85929        -0.000340      0.000715     -0.000671
      2.37336      7.55243      1.51487        -0.000621      0.000644     -0.000299
      0.73358      7.52920      4.86449        -0.000201     -0.000103     -0.000020
      3.49349      9.20100     11.09745        -0.000446      0.000873      0.001416
      6.15677      2.55421      6.74918         0.000627     -0.001844     -0.001336
      4.11938      7.93239      4.70856        -0.000978     -0.000016      0.001804
      4.76768      9.12325     15.85272        -0.000477      0.000472     -0.000806
      7.47393      4.40792     15.85501        -0.000233      0.000809     -0.000262
      5.11395      9.11692      1.50209        -0.000143      0.000833     -0.000434
      2.36578      4.40672      1.51763        -0.000492      0.000557     -0.000057
      4.74520      5.98263     15.87153        -0.000261      0.000765     -0.000478
      5.09480      5.97609      1.52352        -0.000251      0.000467     -0.000176
      6.28323      8.80257      9.46614        -0.002239     -0.003616     -0.000697
      3.72303      1.86935      6.70230         0.002218      0.001373     -0.000428
      6.03190      3.93519     10.64909        -0.001723      0.000844      0.000407
      3.36116      1.85284     12.53769        -0.000797     -0.001007     -0.000122
      0.93780      3.95637      4.81502         0.003282      0.000872     -0.000179
      3.50781      6.44793      7.91109         0.000557      0.000554      0.002029
      2.92478      2.83114     17.42117         0.003007     -0.001138     -0.000352
      5.66960      7.55404     17.43100         0.002856     -0.001478     -0.000409
      2.95062      9.11467     17.42639         0.003317     -0.001342     -0.000558
      5.65718      4.40495     17.43014         0.002729     -0.001369     -0.000719
      2.93117      5.97479     17.43944         0.003262     -0.001236     -0.000509
      5.67773     10.69551     17.42766         0.003001     -0.001007      0.000679
 -----------------------------------------------------------------------------------
    total drift:                                0.008254      0.025504      0.020265
```

Strain 2 is ε₂ = 1%.

```
point 1
DAV:  13    -0.712956618571E+03   -0.12138E-06   -0.54582E-06  2256   0.276E-02
   1 F= -.71295662E+03 E0= -.71295662E+03  d E =-.712385E-72
  in kB      -6.07780   -20.95488    -7.80886     0.57582     1.11767    -0.06249
  largest force 348.2 meV/Å
point 2
DAV:  10    -0.712979902658E+03   -0.12741E-06   -0.81900E-06  2456   0.249E-02
   1 F= -.71297990E+03 E0= -.71297990E+03  d E =-.102423E-38
  in kB      -4.35939   -12.30920    -2.41515     0.35625     0.04518    -0.02565
  largest force 27.5 meV/Å
point 3
DAV:  11    -0.712979859826E+03   -0.33636E-06   -0.87013E-06  2448   0.262E-02
   1 F= -.71297986E+03 E0= -.71297986E+03  d E =-.337194E-20
  in kB      -4.07043   -12.63282    -2.07503     0.47717    -0.08106    -0.03157
  largest force 50.3 meV/Å
point 4
DAV:  10    -0.712980471851E+03    0.79774E-06   -0.66447E-06  2456   0.270E-02
   1 F= -.71298047E+03 E0= -.71298047E+03  d E =-.115002E-17
  in kB      -4.15339   -12.86067    -2.40870     0.44654     0.06017    -0.05232
  largest force 6.5 meV/Å
point 5
DAV:  14    -0.712980298573E+03   -0.81018E-07   -0.88500E-07  1800   0.173E-02
   1 F= -.71298030E+03 E0= -.71298030E+03  d E =-.283152E-14
  in kB      -4.20701   -12.79031    -2.47872     0.41215     0.07713    -0.04419
  largest force 9.6 meV/Å
point 6
DAV:  14    -0.712980480460E+03   -0.81942E-07   -0.88727E-07  1632   0.168E-02
   1 F= -.71298048E+03 E0= -.71298048E+03  d E =-.572507E-12
  in kB      -4.18974   -12.77390    -2.41686     0.42278     0.04665    -0.04155
  largest force 4.9 meV/Å
point 7
DAV:  14    -0.712980379576E+03   -0.50924E-07   -0.86085E-07  1584   0.167E-02
   1 F= -.71298038E+03 E0= -.71298038E+03  d E =-.756420E-11
  in kB      -4.22022   -12.61245    -2.41140     0.39929     0.02366    -0.02675
  largest force 16.1 meV/Å
point 8
DAV:  14    -0.712980474486E+03   -0.16743E-06   -0.16306E-06  1680   0.112E-02
   1 F= -.71298047E+03 E0= -.71298047E+03  d E =-.879062E-76
  in kB      -4.19175   -12.72284    -2.40859     0.41619     0.03680    -0.03830
  largest force 6.4 meV/Å
point 9
DAV:  14    -0.712980457266E+03   -0.10481E-06   -0.10164E-06  1656   0.187E-02
   1 F= -.71298046E+03 E0= -.71298046E+03  d E =-.104600E-74
  in kB      -4.18338   -12.81942    -2.41787     0.42961     0.02912    -0.04474
  largest force 11.4 meV/Å
point 10
DAV:  14    -0.712980475018E+03   -0.10583E-06   -0.11412E-06  1512   0.155E-02
   1 F= -.71298048E+03 E0= -.71298048E+03  d E =-.722997E-74
  in kB      -4.20031   -12.77382    -2.42682     0.42580     0.03605    -0.04128
  largest force 9.0 meV/Å
point 11
DAV:  14    -0.712980476429E+03   -0.98007E-07   -0.98015E-07  1560   0.202E-02
   1 F= -.71298048E+03 E0= -.71298048E+03  d E =-.859241E-74
  in kB      -4.20821   -12.73671    -2.42209     0.42397     0.01510    -0.04041
  largest force 7.8 meV/Å
point 12
DAV:  14    -0.712980473929E+03   -0.69944E-07   -0.76555E-07  1560   0.155E-02
   1 F= -.71298047E+03 E0= -.71298047E+03  d E =-.715985E-74
  in kB      -4.16227   -12.76300    -2.37331     0.42859     0.02093    -0.04113
  largest force 5.7 meV/Å
point 13
DAV:  14    -0.712980485423E+03   -0.10414E-06   -0.84320E-07  1536   0.140E-02
   1 F= -.71298049E+03 E0= -.71298049E+03  d E =-.816710E-74
  in kB      -4.17591   -12.76949    -2.40610     0.42281     0.01997    -0.04133
  largest force 6.8 meV/Å
point 14
DAV:  14    -0.712980488397E+03   -0.51012E-07   -0.63010E-07  1560   0.149E-02
   1 F= -.71298049E+03 E0= -.71298049E+03  d E =-.134244E-73
  in kB      -4.20080   -12.75731    -2.40045     0.45153     0.02519    -0.05127
  largest force 7.2 meV/Å
point 15
DAV:  14    -0.712980475245E+03   -0.12576E-06   -0.11926E-06  1536   0.195E-02
   1 F= -.71298048E+03 E0= -.71298048E+03  d E =-.934274E-74
  in kB      -4.18864   -12.75909    -2.39757     0.42520     0.01850    -0.04680
  largest force 6.9 meV/Å
point 16
DAV:  14    -0.712980493990E+03   -0.73640E-07   -0.87578E-07  1512   0.206E-02
   1 F= -.71298049E+03 E0= -.71298049E+03  d E =-.178641E-73
  in kB      -4.18354   -12.79338    -2.40292     0.42868     0.02385    -0.04205
  largest force 4.1 meV/Å
point 17
DAV:  14    -0.712980494369E+03   -0.83746E-08   -0.19604E-07  1440   0.824E-03
   1 F= -.71298049E+03 E0= -.71298049E+03  d E =-.192242E-73
  in kB      -4.17987   -12.78959    -2.39927     0.42965     0.02351    -0.04274
  largest force 5.0 meV/Å
```

The last point's cell, positions and forces are:

```
  volume of cell :      917.76
      direct lattice vectors                 reciprocal lattice vectors
     5.508322800  0.000247000 -0.003203300     0.181528946 -0.000675678 -0.025015837
     0.035579400  9.528980700  0.000806300    -0.000010258  0.104943865 -0.009547957
     2.415269800  1.590919700 17.483581700     0.000033260 -0.000004964  0.057192375

 POSITION                                       TOTAL-FORCE (eV/Angst)
 -----------------------------------------------------------------------------------
      2.16337      8.86270      8.01307         0.000632     -0.000379      0.000514
      6.36082      1.29891      9.37019        -0.000482     -0.002386      0.000745
      5.01098      8.93697      8.01395         0.000169     -0.000948     -0.001051
      2.21667      6.53103      9.36769         0.000670     -0.000545     -0.000757
      3.49534      4.57595      7.98253         0.000652     -0.001629     -0.000749
      4.87904      6.45261      9.36838         0.000784      0.000482      0.000028
      5.68797      7.35111     12.66577         0.000608     -0.000767      0.000206
      3.67039      3.25562     10.56150         0.000591     -0.000405     -0.000108
      3.99695      0.51329      4.57274         0.001227     -0.000256      0.000802
      3.62973      7.80850     12.52105         0.000496      0.000219     -0.000022
      6.44536      2.26053     12.42149         0.000745      0.001499      0.000456
      3.40958      3.59385      4.92121         0.000706     -0.001032      0.000894
      5.85093      5.33386     12.78562         0.000285      0.000828     -0.000083
      6.37445      6.10003      6.27180         0.000657      0.000478      0.000366
      7.57106     10.79355     15.86407        -0.000327     -0.000138      0.000083
      4.79228      2.86873     15.86599        -0.000012     -0.000013      0.000106
      2.36737      1.27040      1.50271        -0.000553      0.000386      0.000348
      5.13388      2.84657      1.50603        -0.000084      0.000091     -0.000156
      7.55731      7.61696     15.87010        -0.000184      0.000030      0.000053
      2.39737      7.62821      1.50421        -0.000337     -0.000190      0.000056
      0.74898      7.58577      4.85632         0.000576      0.000050      0.000691
      3.52277      9.28788     11.09190         0.000081     -0.000067      0.000007
      6.18598      2.60236      6.77864         0.001022     -0.000360      0.000418
      4.19412      8.02830      4.71815         0.000438      0.000758      0.000606
      4.81586      9.21360     15.86340        -0.000162     -0.000019     -0.000044
      7.54812      4.45207     15.86603        -0.000232     -0.000077     -0.000384
      5.16545      9.20750      1.48990        -0.000120      0.000124     -0.000136
      2.38804      4.45027      1.50836        -0.000382     -0.000046     -0.000272
      4.79240      6.04201     15.88402        -0.000151      0.000119     -0.000016
      5.14571      6.03586      1.51278        -0.000076     -0.000158     -0.000074
      6.35111      8.88996      9.45850        -0.002823     -0.000042     -0.002563
      3.77047      1.89485      6.68755         0.002220     -0.004251      0.001416
      6.08487      3.96942     10.66145         0.000863      0.002991     -0.001554
      3.39947      1.86913     12.50811        -0.001464     -0.000134     -0.001408
      0.94756      3.99953      4.84254        -0.000375      0.002453      0.000299
      3.54103      6.51550      7.92197        -0.000224     -0.001553      0.000012
      2.95417      2.85930     17.42087        -0.000741      0.000652      0.000667
      5.72613      7.62910     17.43190        -0.001307      0.000661     -0.000353
      2.98036      9.20531     17.42580        -0.000993      0.000026     -0.000570
      5.71355      4.44830     17.43120        -0.001096      0.000996      0.001161
      2.95970      6.03413     17.43997        -0.000304      0.001171      0.001300
      5.73511     10.80200     17.42654        -0.000995      0.001378     -0.000934
 -----------------------------------------------------------------------------------
    total drift:                               -0.012606      0.028666      0.014453
```

Strain 2 reversed is ε₂ = −1%.

```
point 1
DAV:  12    -0.712953159261E+03   -0.11153E-05   -0.64753E-06  2256   0.294E-02
   1 F= -.71295316E+03 E0= -.71295316E+03  d E =-.236828E-16
  in kB       3.14188    19.40964     5.08125    -0.77407    -1.24910     0.14654
  largest force 384.4 meV/Å
point 2
DAV:  10    -0.712978179964E+03    0.73386E-06   -0.39461E-06  2168   0.287E-02
   1 F= -.71297818E+03 E0= -.71297818E+03  d E =-.319542E-59
  in kB       0.99753    10.50120    -0.62800    -0.56359    -0.11414     0.11985
  largest force 12.2 meV/Å
point 3
DAV:  12    -0.712978307478E+03   -0.18589E-05   -0.16124E-05  3256   0.232E-02
   1 F= -.71297831E+03 E0= -.71297831E+03  d E =-.416883E-49
  in kB       1.10106    10.44126    -0.59553    -0.44990    -0.08211     0.04153
  largest force 10.7 meV/Å
point 4
DAV:   8    -0.712978389717E+03    0.20992E-05   -0.10559E-05  2720   0.224E-02
   1 F= -.71297839E+03 E0= -.71297839E+03  d E =-.683943E-43
  in kB       1.01629    10.24550    -0.65030    -0.40315    -0.09818     0.02630
  largest force 8.6 meV/Å
point 5
DAV:  14    -0.712977064383E+03   -0.12558E-06   -0.10715E-06  2040   0.163E-02
   1 F= -.71297706E+03 E0= -.71297706E+03  d E =-.343163E-34
  in kB       1.03664    10.10848    -0.56168    -0.32461    -0.12094     0.00308
  largest force 36.9 meV/Å
point 6
DAV:  14    -0.712978465322E+03    0.13702E-06   -0.22898E-06  2064   0.165E-02
   1 F= -.71297847E+03 E0= -.71297847E+03  d E =-.516884E-31
  in kB       1.06874    10.31861    -0.56323    -0.39905    -0.11318     0.04031
  largest force 6.1 meV/Å
point 7
DAV:  14    -0.712978295106E+03   -0.15450E-06   -0.11690E-06  1728   0.185E-02
   1 F= -.71297830E+03 E0= -.71297830E+03  d E =-.280992E-29
  in kB       1.03458    10.37991    -0.58078    -0.44371    -0.09172     0.04331
  largest force 11.5 meV/Å
point 8
DAV:  14    -0.712978486769E+03   -0.36489E-07   -0.95840E-07  1656   0.163E-02
   1 F= -.71297849E+03 E0= -.71297849E+03  d E =-.121697E-26
  in kB       1.04168    10.33974    -0.58540    -0.41995    -0.10287     0.03390
  largest force 9.4 meV/Å
point 9
DAV:  14    -0.712978384639E+03   -0.72767E-07   -0.97006E-07  1560   0.151E-02
   1 F= -.71297838E+03 E0= -.71297838E+03  d E =-.285193E-26
  in kB       1.01662    10.37942    -0.60480    -0.44513    -0.07908     0.02653
  largest force 13.2 meV/Å
point 10
DAV:  14    -0.712978502151E+03   -0.15557E-06   -0.14606E-06  1512   0.220E-02
   1 F= -.71297850E+03 E0= -.71297850E+03  d E =-.208891E-25
  in kB       1.04939    10.35019    -0.59091    -0.43912    -0.07732     0.03194
  largest force 9.0 meV/Å
point 11
DAV:  14    -0.712978413138E+03   -0.59517E-07   -0.75500E-07  1704   0.161E-02
   1 F= -.71297841E+03 E0= -.71297841E+03  d E =-.134639E-23
  in kB       1.05419    10.32591    -0.58869    -0.43842    -0.12108     0.06210
  largest force 11.7 meV/Å
point 12
DAV:  14    -0.712978470498E+03   -0.97454E-07   -0.92576E-07  1656   0.165E-02
   1 F= -.71297847E+03 E0= -.71297847E+03  d E =-.194416E-24
  in kB       1.05739    10.35343    -0.60544    -0.44596    -0.08151     0.04993
  largest force 7.5 meV/Å
point 13
DAV:  14    -0.712978482244E+03   -0.11367E-06   -0.92887E-07  1680   0.228E-02
   1 F= -.71297848E+03 E0= -.71297848E+03  d E =-.175446E-24
  in kB       1.06959    10.36472    -0.58195    -0.45291    -0.07150     0.03412
  largest force 8.4 meV/Å
point 14
DAV:  14    -0.712978512422E+03   -0.69849E-07   -0.69099E-07  1608   0.149E-02
   1 F= -.71297851E+03 E0= -.71297851E+03  d E =-.830284E-24
  in kB       1.03806    10.34010    -0.60703    -0.46964    -0.10190     0.06094
  largest force 9.7 meV/Å
point 15
DAV:  14    -0.712978512915E+03   -0.14934E-06   -0.14574E-06  1568   0.147E-02
   1 F= -.71297851E+03 E0= -.71297851E+03  d E =-.943898E-24
  in kB       1.05511    10.34257    -0.61005    -0.44898    -0.09656     0.06050
  largest force 7.5 meV/Å
point 16
DAV:  14    -0.712978500304E+03   -0.90178E-07   -0.10172E-06  1536   0.179E-02
   1 F= -.71297850E+03 E0= -.71297850E+03  d E =-.686185E-24
  in kB       1.06413    10.31577    -0.60695    -0.45377    -0.06590     0.05516
  largest force 11.4 meV/Å
point 17
DAV:  14    -0.712978521483E+03   -0.14230E-06   -0.12688E-06  1584   0.162E-02
   1 F= -.71297852E+03 E0= -.71297852E+03  d E =-.524583E-24
  in kB       1.03113    10.34798    -0.63230    -0.47244    -0.08977     0.05878
  largest force 10.9 meV/Å
point 18
DAV:  14    -0.712978497985E+03   -0.21929E-06   -0.15891E-06  1632   0.229E-02
   1 F= -.71297850E+03 E0= -.71297850E+03  d E =-.198822E-23
  in kB       1.02343    10.32997    -0.61693    -0.43715    -0.11237     0.05274
  largest force 10.4 meV/Å
point 19
DAV:  14    -0.712978461458E+03   -0.88417E-07   -0.71650E-07  1632   0.136E-02
   1 F= -.71297846E+03 E0= -.71297846E+03  d E =-.917551E-23
  in kB       1.05880    10.29227    -0.62450    -0.47118    -0.10518     0.07551
  largest force 11.2 meV/Å
point 20
DAV:  14    -0.712978465292E+03   -0.62100E-07   -0.99144E-07  1656   0.201E-02
   1 F= -.71297847E+03 E0= -.71297847E+03  d E =-.224322E-23
  in kB       1.05206    10.30398    -0.57638    -0.40013    -0.11153     0.03827
  largest force 9.5 meV/Å
point 21
DAV:  14    -0.712978465847E+03   -0.19820E-07   -0.17825E-07  1464   0.766E-03
   1 F= -.71297847E+03 E0= -.71297847E+03  d E =-.228818E-23
  in kB       1.05407    10.30525    -0.57576    -0.40016    -0.11206     0.03783
  largest force 5.6 meV/Å
```

The last point's cell, positions and forces are:

```
  volume of cell :      899.58
      direct lattice vectors                 reciprocal lattice vectors
     5.508322800  0.000242200 -0.003203300     0.181528946 -0.000689328 -0.025015837
     0.035579400  9.340288100  0.000806300    -0.000010260  0.107063942 -0.009547956
     2.415269800  1.559416300 17.483581700     0.000033260 -0.000005064  0.057192375

 POSITION                                       TOTAL-FORCE (eV/Angst)
 -----------------------------------------------------------------------------------
      2.16850      8.70065      8.02756         0.001202     -0.000928     -0.003771
      6.33637      1.30647      9.36689        -0.000288      0.001632      0.000014
      5.01860      8.75050      8.00814        -0.001574      0.000987     -0.000821
      2.20889      6.37593      9.35374        -0.001127     -0.000256      0.002453
      3.51896      4.44210      7.98368        -0.001510      0.000023     -0.000972
      4.86864      6.32661      9.37420         0.002997     -0.001369     -0.000228
      5.71098      7.23396     12.68586         0.000775     -0.001538      0.000545
      3.64309      3.23389     10.60269        -0.001868     -0.001195     -0.000588
      3.93755      0.51028      4.55280        -0.000627     -0.000266      0.000479
      3.64193      7.61629     12.51714        -0.001921     -0.000405     -0.000912
      6.41778      2.16576     12.42157        -0.000040      0.000814      0.000168
      3.43669      3.57075      4.92079        -0.001430     -0.000768     -0.000545
      5.91486      5.22011     12.80552        -0.001228      0.000163     -0.000847
      6.37190      5.98629      6.27584        -0.000170     -0.000267      0.000008
      7.56784     10.58150     15.85499        -0.001099      0.000323      0.000615
      4.79028      2.81397     15.85540        -0.000586      0.000659      0.000158
      2.36437      1.24911      1.51248        -0.000360      0.000089     -0.000586
      5.13148      2.79263      1.51560        -0.000757      0.000237     -0.000379
      7.55550      7.46903     15.85878        -0.000875      0.000406      0.000141
      2.39497      7.47884      1.51496        -0.000728      0.000760     -0.000116
      0.74206      7.47499      4.86695         0.000042      0.000073     -0.000307
      3.52503      9.09511     11.09137        -0.001553     -0.000521     -0.000270
      6.21336      2.50806      6.73645        -0.000456      0.000410      0.000306
      4.17694      7.84032      4.69899        -0.001521     -0.000064     -0.000055
      4.81326      9.03435     15.85273        -0.000394      0.000424     -0.000122
      7.54680      4.36526     15.85478        -0.000667      0.000319     -0.000675
      5.16343      9.02759      1.50138        -0.000884      0.000448     -0.000204
      2.38625      4.36484      1.51642        -0.000590      0.000498      0.000033
      4.79001      5.92492     15.87158        -0.000852      0.000331      0.000146
      5.14367      5.91795      1.52301        -0.000783      0.000659     -0.000365
      6.34600      8.70681      9.46998         0.005541      0.000048      0.000554
      3.77572      1.86091      6.68281        -0.000524      0.000082      0.000544
      6.08056      3.88532     10.66609         0.002500     -0.000298     -0.000052
      3.37742      1.83395     12.53655         0.001480     -0.003772      0.000322
      0.96881      3.92095      4.81390         0.000651     -0.001314      0.004430
      3.54230      6.38437      7.91059         0.001772      0.001537      0.000464
      2.95777      2.80463     17.42083         0.000894      0.000855      0.000351
      5.72999      7.48057     17.43058         0.001427      0.000457      0.000690
      2.98400      9.02508     17.42639         0.001361      0.000088     -0.000732
      5.71741      4.36283     17.42973         0.001140      0.000719      0.000209
      2.96351      5.91674     17.43861         0.001555     -0.000150     -0.000580
      5.73832     10.59057     17.42763         0.001075      0.000070      0.000502
 -----------------------------------------------------------------------------------
    total drift:                                0.001579      0.026144      0.024563
```

Strain 3 is ε₃ = 1%.

```
point 1
DAV:  13    -0.712963981295E+03    0.55640E-06   -0.59906E-06  2368   0.205E-02
   1 F= -.71296398E+03 E0= -.71296398E+03  d E =-.118813E-30
  in kB      -7.30722    -7.81647   -18.57123    -0.04707     0.79862     0.06129
  largest force 316.6 meV/Å
point 2
DAV:  10    -0.713005286227E+03    0.18039E-05   -0.42514E-06  2320   0.262E-02
   1 F= -.71300529E+03 E0= -.71300529E+03  d E =-.893342E-12
  in kB      -1.85956    -2.39505    -3.58572     0.06615    -0.07861     0.03735
  largest force 24.0 meV/Å
point 3
DAV:  10    -0.713005177704E+03    0.70567E-06   -0.39363E-06  2336   0.208E-02
   1 F= -.71300518E+03 E0= -.71300518E+03  d E =-.286763E-31
  in kB      -1.91387    -2.21712    -3.84130     0.07300     0.07884    -0.02928
  largest force 32.9 meV/Å
point 4
DAV:   8    -0.713005697505E+03   -0.11727E-05   -0.10175E-05  2976   0.286E-02
   1 F= -.71300570E+03 E0= -.71300570E+03  d E =-.977607E-21
  in kB      -2.10554    -2.54336    -4.17349     0.10870     0.04296    -0.02384
  largest force 13.1 meV/Å
point 5
DAV:  14    -0.712980602404E+03   -0.89668E-06   -0.13084E-05  3200   0.219E-02
   1 F= -.71298060E+03 E0= -.71298060E+03  d E =-.229664E-74
  in kB      -2.78781    -4.56487    -5.72375     0.52923    -0.32235     0.06054
  largest force 105.8 meV/Å
point 6
DAV:  15    -0.713005140247E+03    0.39460E-06   -0.19679E-06  2112   0.235E-02
   1 F= -.71300514E+03 E0= -.71300514E+03  d E =-.360636E-14
  in kB      -1.99841    -2.57843    -4.00416     0.20634    -0.01977    -0.05418
  largest force 35.8 meV/Å
point 7
DAV:  14    -0.713005752434E+03    0.15534E-07   -0.10534E-06  1992   0.155E-02
   1 F= -.71300575E+03 E0= -.71300575E+03  d E =-.234480E-14
  in kB      -1.96266    -2.46039    -4.00029     0.12234     0.00005    -0.03072
  largest force 7.6 meV/Å
point 8
DAV:  14    -0.713005554151E+03   -0.14937E-06   -0.10834E-06  1896   0.151E-02
   1 F= -.71300555E+03 E0= -.71300555E+03  d E =-.794462E-14
  in kB      -1.98863    -2.46729    -3.97923     0.13392    -0.01616    -0.02426
  largest force 17.6 meV/Å
point 9
DAV:  14    -0.713005782504E+03    0.25256E-06   -0.13756E-06  1824   0.181E-02
   1 F= -.71300578E+03 E0= -.71300578E+03  d E =-.626551E-14
  in kB      -1.99979    -2.45700    -4.00531     0.11786     0.00913    -0.01857
  largest force 8.4 meV/Å
point 10
DAV:  14    -0.713005798638E+03   -0.46130E-08   -0.53251E-07  1560   0.110E-02
   1 F= -.71300580E+03 E0= -.71300580E+03  d E =-.571677E-14
  in kB      -2.02355    -2.48220    -4.03906     0.12535     0.01778    -0.01975
  largest force 8.3 meV/Å
point 11
DAV:  14    -0.713005817352E+03   -0.15698E-06   -0.11695E-06  1560   0.133E-02
   1 F= -.71300582E+03 E0= -.71300582E+03  d E =-.566087E-14
  in kB      -2.00168    -2.45599    -4.03075     0.11750     0.01013    -0.02557
  largest force 8.8 meV/Å
point 12
DAV:  14    -0.713005814052E+03   -0.25814E-06   -0.92022E-07  1512   0.174E-02
   1 F= -.71300581E+03 E0= -.71300581E+03  d E =-.531615E-14
  in kB      -1.99591    -2.45362    -4.01382     0.11234     0.00557    -0.02730
  largest force 9.7 meV/Å
point 13
DAV:  14    -0.713005811030E+03   -0.88978E-07   -0.85810E-07  1512   0.146E-02
   1 F= -.71300581E+03 E0= -.71300581E+03  d E =-.918388E-14
  in kB      -1.99490    -2.46771    -4.02155     0.11091     0.00952    -0.01584
  largest force 9.9 meV/Å
point 14
DAV:  14    -0.713005824352E+03   -0.49215E-07   -0.13072E-06  1528   0.164E-02
   1 F= -.71300582E+03 E0= -.71300582E+03  d E =-.645135E-14
  in kB      -2.01252    -2.46539    -4.05675     0.10170     0.00897    -0.00814
  largest force 12.5 meV/Å
point 15
DAV:  14    -0.713005810643E+03   -0.22205E-06   -0.74606E-07  1512   0.152E-02
   1 F= -.71300581E+03 E0= -.71300581E+03  d E =-.577366E-14
  in kB      -2.01589    -2.46359    -4.02954     0.11397     0.00323    -0.02499
  largest force 3.5 meV/Å
point 16
DAV:  14    -0.713005603713E+03   -0.39263E-06   -0.53536E-06  2392   0.200E-02
   1 F= -.71300560E+03 E0= -.71300560E+03  d E =-.609874E-14
  in kB      -2.04370    -2.47835    -4.02023     0.16080     0.01296    -0.02758
  largest force 14.7 meV/Å
point 17
DAV:  16    -0.713005806809E+03   -0.20679E-06   -0.94140E-07  1536   0.149E-02
   1 F= -.71300581E+03 E0= -.71300581E+03  d E =-.913085E-14
  in kB      -1.99306    -2.47866    -4.00233     0.13049     0.00700    -0.06383
  largest force 7.1 meV/Å
point 18
DAV:  14    -0.713005715654E+03   -0.93518E-07   -0.58518E-07  1536   0.113E-02
   1 F= -.71300572E+03 E0= -.71300572E+03  d E =-.137894E-13
  in kB      -1.97970    -2.47242    -4.00598     0.14319     0.01611    -0.04319
  largest force 10.1 meV/Å
point 19
DAV:  14    -0.713005815502E+03    0.12845E-05   -0.38387E-06  1920   0.199E-02
   1 F= -.71300582E+03 E0= -.71300582E+03  d E =-.585046E-14
  in kB      -1.96639    -2.44118    -3.97642     0.10970     0.00623    -0.04676
  largest force 11.5 meV/Å
point 20
DAV:  14    -0.713005811313E+03   -0.24214E-07   -0.23183E-07  1392   0.833E-03
   1 F= -.71300581E+03 E0= -.71300581E+03  d E =-.595626E-14
  in kB      -1.99506    -2.44552    -4.00851     0.11342     0.00508    -0.02416
  largest force 3.4 meV/Å
```

The last point's cell, positions and forces are:

```
  volume of cell :      917.76
      direct lattice vectors                 reciprocal lattice vectors
     5.508322800  0.000244600 -0.003235300     0.181528946 -0.000682434 -0.024768156
     0.035579400  9.434634400  0.000814400    -0.000010259  0.105993303 -0.009453422
     2.415269800  1.575168000 17.658417500     0.000033259 -0.000005013  0.056626114

 POSITION                                       TOTAL-FORCE (eV/Angst)
 -----------------------------------------------------------------------------------
      2.17694      8.79227      8.12291        -0.001732     -0.001040      0.000339
      6.33847      1.30736      9.46078        -0.000178     -0.002360      0.000872
      5.02468      8.84067      8.09350        -0.001235      0.000266      0.000263
      2.19687      6.44871      9.42638         0.000877      0.000074      0.000581
      3.51242      4.50828      8.06358        -0.000759      0.000937     -0.000012
      4.85946      6.39729      9.45918         0.000149      0.000071     -0.000447
      5.69135      7.29552     12.80706        -0.000510     -0.000535     -0.001394
      3.64737      3.25035     10.69845        -0.000559      0.001104      0.000884
      3.97947      0.51563      4.60283        -0.000178     -0.000806     -0.000125
      3.62878      7.72366     12.64841        -0.000004     -0.000658     -0.000631
      6.42126      2.21018     12.53681        -0.000203      0.000179     -0.000295
      3.42961      3.58971      4.97873         0.000546      0.000507      0.000533
      5.86762      5.27873     12.92951        -0.000713     -0.000264     -0.001008
      6.37445      6.04551      6.32678        -0.000418     -0.000628     -0.000712
      7.57210     10.68529     16.03396        -0.000111     -0.000353     -0.000174
      4.79323      2.83714     16.03524         0.000007     -0.000280     -0.000113
      2.36916      1.25607      1.50809        -0.000141      0.000101      0.000458
      5.13531      2.81739      1.51121        -0.000043      0.000001      0.000139
      7.55907      7.54029     16.03879        -0.000074     -0.000015      0.000129
      2.39864      7.54978      1.51011        -0.000116     -0.000164      0.000090
      0.74993      7.52484      4.90560        -0.000729     -0.000022      0.000595
      3.51932      9.19446     11.21174        -0.000560     -0.000667      0.000631
      6.20526      2.55542      6.81656        -0.000058     -0.001063     -0.001040
      4.19081      7.93700      4.75145         0.000443     -0.000143      0.000721
      4.81664      9.12034     16.03323        -0.000021      0.000016      0.000030
      7.54975      4.40530     16.03508        -0.000006     -0.000228     -0.000113
      5.16606      9.11445      1.49724         0.000124      0.000103      0.000043
      2.38945      4.40348      1.51316        -0.000070     -0.000312      0.000273
      4.79460      5.97984     16.05118        -0.000107     -0.000024      0.000250
      5.14738      5.97366      1.51746        -0.000053     -0.000421      0.000187
      6.34746      8.80357      9.55453         0.001589     -0.002926      0.000692
      3.78123      1.87496      6.73095         0.000547     -0.000187      0.000763
      6.07085      3.93535     10.79208         0.000864      0.000384     -0.001496
      3.37970      1.85529     12.63902        -0.000443     -0.000125     -0.000541
      0.96312      3.96077      4.88610         0.000776     -0.001793      0.000396
      3.53898      6.44845      7.99552         0.000128     -0.000311      0.002627
      2.95832      2.82871     17.59657         0.000389      0.002420      0.000598
      5.73044      7.55091     17.60615         0.000724      0.001690     -0.001196
      2.98427      9.11257     17.60124         0.000297      0.002231     -0.000988
      5.71791      4.40205     17.60515         0.000815      0.002087      0.000496
      2.96469      5.97224     17.61346         0.000800      0.001684     -0.001598
      5.73936     10.69268     17.60199        -0.000056      0.001470     -0.000708
 -----------------------------------------------------------------------------------
    total drift:                               -0.003405      0.021826      0.017382
```

Strain 3 reversed is ε₃ = −1%.

```
point 1
DAV:  13    -0.712961329099E+03    0.21690E-06   -0.61123E-06  2280   0.217E-02
   1 F= -.71296133E+03 E0= -.71296133E+03  d E =-.587206E-28
  in kB       4.65060     5.12678    16.33448    -0.09543    -0.92762     0.00186
  largest force 332.0 meV/Å
point 2
DAV:  10    -0.713002411999E+03    0.93154E-07   -0.97200E-06  2936   0.317E-02
   1 F= -.71300241E+03 E0= -.71300241E+03  d E =-.118641E-61
  in kB      -1.04022    -0.43667     1.27191    -0.09799     0.02987    -0.00901
  largest force 31.6 meV/Å
point 3
DAV:  11    -0.713001265141E+03    0.27077E-06   -0.28419E-06  2232   0.194E-02
   1 F= -.71300127E+03 E0= -.71300127E+03  d E =-.109184E-40
  in kB      -1.32445    -1.23568     0.80977    -0.01047    -0.15507     0.05802
  largest force 47.7 meV/Å
point 4
DAV:  11    -0.713003368224E+03    0.13557E-05   -0.40942E-06  2264   0.198E-02
   1 F= -.71300337E+03 E0= -.71300337E+03  d E =-.748658E-42
  in kB      -0.95021    -0.53444     1.45176    -0.10449    -0.07786     0.03744
  largest force 9.2 meV/Å
point 5
DAV:  14    -0.713002923040E+03   -0.12077E-06   -0.97045E-07  1968   0.152E-02
   1 F= -.71300292E+03 E0= -.71300292E+03  d E =-.310411E-31
  in kB      -1.11728    -0.78416     1.33280    -0.06924    -0.09517     0.03819
  largest force 18.8 meV/Å
point 6
DAV:  14    -0.713003443354E+03   -0.72694E-07   -0.99508E-07  1800   0.152E-02
   1 F= -.71300344E+03 E0= -.71300344E+03  d E =-.761633E-28
  in kB      -1.05683    -0.64338     1.35288    -0.09331    -0.07844     0.03563
  largest force 7.4 meV/Å
point 7
DAV:  14    -0.713003436909E+03   -0.39436E-07   -0.54986E-07  1584   0.109E-02
   1 F= -.71300344E+03 E0= -.71300344E+03  d E =-.172757E-23
  in kB      -1.07006    -0.65437     1.33008    -0.10193    -0.07376     0.03643
  largest force 6.1 meV/Å
point 8
DAV:  14    -0.713003430076E+03   -0.84663E-07   -0.97795E-07  1536   0.166E-02
   1 F= -.71300343E+03 E0= -.71300343E+03  d E =-.182968E-20
  in kB      -1.06440    -0.67204     1.33144    -0.07446    -0.06560     0.03022
  largest force 10.1 meV/Å
point 9
DAV:  14    -0.713003452169E+03   -0.12492E-06   -0.83538E-07  1512   0.158E-02
   1 F= -.71300345E+03 E0= -.71300345E+03  d E =-.222970E-18
  in kB      -1.04892    -0.66237     1.35025    -0.09139    -0.06199     0.03058
  largest force 6.7 meV/Å
point 10
DAV:  14    -0.713003411237E+03   -0.67041E-07   -0.84547E-07  1560   0.169E-02
   1 F= -.71300341E+03 E0= -.71300341E+03  d E =-.380386E-17
  in kB      -1.08459    -0.64089     1.33648    -0.11980    -0.07649     0.03898
  largest force 7.1 meV/Å
point 11
DAV:  14    -0.713003432154E+03   -0.49920E-07   -0.13311E-06  1560   0.235E-02
   1 F= -.71300343E+03 E0= -.71300343E+03  d E =-.106055E-16
  in kB      -1.06439    -0.65826     1.35258    -0.09587    -0.06841     0.03273
  largest force 9.8 meV/Å
point 12
DAV:  13    -0.713003432657E+03   -0.52118E-06   -0.46093E-06  2184   0.250E-02
   1 F= -.71300343E+03 E0= -.71300343E+03  d E =-.486590E-23
  in kB      -1.06679    -0.65513     1.35707    -0.09723    -0.06910     0.03095
  largest force 7.2 meV/Å
point 13
DAV:   7    -0.713003422922E+03   -0.14836E-07   -0.12540E-05  3040   0.222E-02
   1 F= -.71300342E+03 E0= -.71300342E+03  d E =-.546399E-70
  in kB      -1.07303    -0.69747     1.33613    -0.08372    -0.04545     0.02705
  largest force 10.8 meV/Å
point 14
DAV:  16    -0.713003095352E+03   -0.15750E-05   -0.19901E-05  3032   0.169E-02
   1 F= -.71300310E+03 E0= -.71300310E+03  d E =-.651758E-38
  in kB      -1.08589    -0.71330     1.32826    -0.06901    -0.04925     0.02411
  largest force 11.8 meV/Å
point 15
DAV:  14    -0.713003423782E+03    0.14374E-06   -0.24591E-06  1968   0.168E-02
   1 F= -.71300342E+03 E0= -.71300342E+03  d E =-.221131E-23
  in kB      -1.05691    -0.67518     1.36377    -0.08513    -0.06155     0.03550
  largest force 3.6 meV/Å
point 16
DAV:  14    -0.713003426318E+03   -0.87981E-07   -0.11958E-06  1728   0.145E-02
   1 F= -.71300343E+03 E0= -.71300343E+03  d E =-.119038E-17
  in kB      -1.07846    -0.68033     1.33410    -0.09206    -0.06852     0.03208
  largest force 7.6 meV/Å
point 17
DAV:  14    -0.713003439282E+03   -0.10846E-06   -0.89648E-07  1608   0.144E-02
   1 F= -.71300344E+03 E0= -.71300344E+03  d E =-.425735E-16
  in kB      -1.08377    -0.66967     1.34142    -0.08715    -0.06992     0.02889
  largest force 7.2 meV/Å
point 18
DAV:  14    -0.713003436638E+03   -0.91793E-07   -0.12094E-06  1584   0.200E-02
   1 F= -.71300344E+03 E0= -.71300344E+03  d E =-.740915E-16
  in kB      -1.06900    -0.69674     1.33908    -0.07812    -0.05687     0.03106
  largest force 9.1 meV/Å
point 19
DAV:  14    -0.713003439673E+03   -0.72978E-07   -0.68883E-07  1536   0.145E-02
   1 F= -.71300344E+03 E0= -.71300344E+03  d E =-.912014E-16
  in kB      -1.07689    -0.66525     1.33720    -0.10176    -0.06736     0.03904
  largest force 8.1 meV/Å
point 20
DAV:  14    -0.713003441925E+03   -0.56913E-07   -0.60488E-07  1536   0.126E-02
   1 F= -.71300344E+03 E0= -.71300344E+03  d E =-.907894E-16
  in kB      -1.07077    -0.66180     1.34564    -0.08583    -0.06876     0.02893
  largest force 6.9 meV/Å
point 21
DAV:  14    -0.713003447736E+03    0.92419E-07   -0.98290E-07  1512   0.198E-02
   1 F= -.71300345E+03 E0= -.71300345E+03  d E =-.126006E-15
  in kB      -1.07190    -0.68443     1.33836    -0.08395    -0.05394     0.03599
  largest force 9.1 meV/Å
point 22
DAV:  14    -0.713003444619E+03   -0.12962E-06   -0.14253E-06  1528   0.189E-02
   1 F= -.71300344E+03 E0= -.71300344E+03  d E =-.141551E-15
  in kB      -1.08396    -0.68319     1.32981    -0.10590    -0.06809     0.04369
  largest force 7.5 meV/Å
point 23
DAV:  14    -0.713003445607E+03   -0.18302E-06   -0.10076E-06  1560   0.177E-02
   1 F= -.71300345E+03 E0= -.71300345E+03  d E =-.132701E-15
  in kB      -1.06629    -0.66890     1.34986    -0.08492    -0.07268     0.02718
  largest force 8.8 meV/Å
point 24
DAV:  14    -0.713003447412E+03   -0.77656E-07   -0.81759E-07  1560   0.144E-02
   1 F= -.71300345E+03 E0= -.71300345E+03  d E =-.167271E-15
  in kB      -1.07051    -0.67160     1.32795    -0.09634    -0.05048     0.03169
  largest force 13.9 meV/Å
point 25
DAV:  14    -0.713003441826E+03   -0.91786E-07   -0.91990E-07  1560   0.133E-02
   1 F= -.71300344E+03 E0= -.71300344E+03  d E =-.180096E-15
  in kB      -1.07575    -0.66969     1.35233    -0.08730    -0.07015     0.03647
  largest force 7.0 meV/Å
point 26
DAV:  14    -0.713003447150E+03   -0.52038E-07   -0.99841E-07  1512   0.172E-02
   1 F= -.71300345E+03 E0= -.71300345E+03  d E =-.177722E-15
  in kB      -1.07353    -0.66340     1.32820    -0.10550    -0.06866     0.04259
  largest force 6.8 meV/Å
point 27
DAV:  14    -0.713003425826E+03   -0.56667E-06   -0.65060E-06  2160   0.156E-02
   1 F= -.71300343E+03 E0= -.71300343E+03  d E =-.246924E-15
  in kB      -1.03689    -0.64048     1.36303    -0.09285    -0.04943     0.02658
  largest force 6.2 meV/Å
point 28
DAV:  16    -0.713002103187E+03   -0.80203E-06   -0.15074E-06  1928   0.150E-02
   1 F= -.71300210E+03 E0= -.71300210E+03  d E =-.367249E-15
  in kB      -1.09286    -0.70640     1.32403     0.03760     0.01540    -0.01792
  largest force 35.8 meV/Å
point 29
DAV:  14    -0.713003378392E+03   -0.48112E-06   -0.55606E-06  2360   0.213E-02
   1 F= -.71300338E+03 E0= -.71300338E+03  d E =-.365805E-15
  in kB      -1.14842    -0.73719     1.29201    -0.02947    -0.03422     0.02029
  largest force 9.9 meV/Å
point 30
DAV:  14    -0.713003423702E+03   -0.36210E-06   -0.91736E-06  2712   0.268E-02
   1 F= -.71300342E+03 E0= -.71300342E+03  d E =-.285968E-15
  in kB      -1.09931    -0.71322     1.31738    -0.08347    -0.06401     0.02749
  largest force 4.4 meV/Å
point 31
DAV:  14    -0.713003424406E+03   -0.23778E-07   -0.20151E-07  1488   0.810E-03
   1 F= -.71300342E+03 E0= -.71300342E+03  d E =-.298448E-15
  in kB      -1.07160    -0.68175     1.34627    -0.08306    -0.06350     0.03111
  largest force 3.9 meV/Å
```

The last point's cell, positions and forces are:

```
  volume of cell :      899.58
      direct lattice vectors                 reciprocal lattice vectors
     5.508322800  0.000244600 -0.003171300     0.181528946 -0.000682435 -0.025268522
     0.035579400  9.434634400  0.000798200    -0.000010259  0.105993303 -0.009644401
     2.415269800  1.575168000 17.308745900     0.000033260 -0.000005013  0.057770076

 POSITION                                       TOTAL-FORCE (eV/Angst)
 -----------------------------------------------------------------------------------
      2.16005      8.77771      7.91544        -0.001685     -0.001914     -0.002177
      6.35800      1.29969      9.27833         0.002815     -0.000628     -0.000642
      5.00963      8.85062      7.91988        -0.002146      0.000356      0.000931
      2.23101      6.46473      9.29326        -0.000049     -0.001957     -0.001247
      3.50052      4.51304      7.90436         0.000117     -0.000676     -0.002169
      4.89196      6.38627      9.27856         0.000178     -0.001037      0.000399
      5.70881      7.28833     12.54244         0.000376     -0.000166     -0.000389
      3.66636      3.23663     10.47005         0.000090      0.000005     -0.001411
      3.95121      0.50963      4.52353        -0.000349      0.000606      0.000558
      3.64260      7.69760     12.38868         0.000230     -0.000013     -0.000392
      6.44219      2.21457     12.30918         0.000079      0.000244     -0.000392
      3.41317      3.57465      4.86437         0.000785      0.000387      0.000162
      5.90091      5.27454     12.66336        -0.000135      0.000528     -0.000528
      6.37165      6.04414      6.21935        -0.000268      0.000565      0.000773
      7.56683     10.68852     15.68607        -0.000241      0.000234      0.000170
      4.78946      2.84478     15.68691        -0.000353      0.000127      0.000015
      2.36262      1.26249      1.50754        -0.000353      0.000242      0.000026
      5.13014      2.82054      1.51090        -0.000053      0.000198     -0.000020
      7.55381      7.54458     15.69085        -0.000112      0.000487     -0.000107
      2.39378      7.55628      1.50949        -0.000186      0.000201     -0.000119
      0.73927      7.53735      4.81442        -0.000137      0.000644     -0.000255
      3.52749      9.18504     10.97102         0.000262      0.000276     -0.000452
      6.19072      2.55674      6.70012         0.000726      0.000975      0.000828
      4.17780      7.93323      4.66451         0.000107      0.000618     -0.000277
      4.81263      9.12656     15.68357        -0.000095      0.000433     -0.000099
      7.54533      4.41099     15.68642         0.000104      0.000117     -0.000048
      5.16293      9.11962      1.49447         0.000020      0.000253     -0.000096
      2.38494      4.41069      1.51210        -0.000258      0.000482     -0.000031
      4.78781      5.98613     15.70517        -0.000308      0.000411     -0.000255
      5.14203      5.97908      1.51891        -0.000159      0.000393     -0.000108
      6.35089      8.79423      9.36846         0.001599      0.001138     -0.002388
      3.76130      1.88102      6.64071        -0.000248     -0.001776      0.000776
      6.09553      3.91714     10.53843        -0.000121      0.002169      0.001119
      3.39721      1.84138     12.40797         0.000296      0.000808     -0.000235
      0.94968      3.96066      4.77162         0.001679      0.000373      0.000884
      3.54583      6.45399      7.83451        -0.000503     -0.002135      0.003178
      2.95375      2.83415     17.24566        -0.000417     -0.000522      0.000029
      5.72582      7.55771     17.25696        -0.000248      0.000272      0.001118
      2.98024      9.11663     17.25162        -0.000414     -0.000687      0.000702
      5.71319      4.40809     17.25642        -0.000404     -0.000752      0.000880
      2.95860      5.97753     17.26583         0.000073     -0.000366      0.001212
      5.73411     10.69885     17.25279        -0.000294     -0.000910      0.000076
 -----------------------------------------------------------------------------------
    total drift:                               -0.005941      0.018593      0.022400
```

Strain 4 is ε₄ = 1.5%.

```
point 1
DAV:  13    -0.712960401152E+03   -0.31550E-06   -0.77438E-06  2488   0.212E-02
   1 F= -.71296040E+03 E0= -.71296040E+03  d E =-.214890E-76
  in kB      -1.23931     0.46211     0.05204    -0.26659   -12.16527     0.17711
  largest force 249.0 meV/Å
point 2
DAV:  11    -0.713008029341E+03   -0.91102E-06   -0.10430E-05  2744   0.235E-02
   1 F= -.71300803E+03 E0= -.71300803E+03  d E =-.107054E-62
  in kB      -1.46742    -1.44770    -1.23475     0.09607    -0.31446    -0.05000
  largest force 42.9 meV/Å
point 3
DAV:  13    -0.713007837665E+03    0.21895E-06   -0.16156E-05  3424   0.258E-02
   1 F= -.71300784E+03 E0= -.71300784E+03  d E =-.215516E-37
  in kB      -1.66518    -1.65752    -1.37319    -0.07085    -0.44575    -0.00172
  largest force 37.6 meV/Å
point 4
DAV:  10    -0.713009154570E+03   -0.76208E-06   -0.17908E-05  3424   0.286E-02
   1 F= -.71300915E+03 E0= -.71300915E+03  d E =-.259987E-39
  in kB      -1.56526    -1.48566    -1.43955     0.00095    -0.75465    -0.04155
  largest force 12.6 meV/Å
point 5
DAV:  14    -0.713009164898E+03   -0.61620E-07   -0.11206E-06  1968   0.163E-02
   1 F= -.71300916E+03 E0= -.71300916E+03  d E =-.187295E-28
  in kB      -1.59713    -1.59482    -1.47545    -0.00059    -0.79759    -0.01298
  largest force 32.4 meV/Å
point 6
DAV:  14    -0.713009410978E+03   -0.86133E-07   -0.80195E-07  1728   0.134E-02
   1 F= -.71300941E+03 E0= -.71300941E+03  d E =-.863191E-25
  in kB      -1.63393    -1.53898    -1.42137    -0.01781    -0.65181    -0.02047
  largest force 7.4 meV/Å
point 7
DAV:  14    -0.713008772514E+03   -0.57473E-07   -0.83219E-07  1992   0.134E-02
   1 F= -.71300877E+03 E0= -.71300877E+03  d E =-.252016E-23
  in kB      -1.60192    -1.33971    -1.40865    -0.08450    -0.48214    -0.01299
  largest force 15.5 meV/Å
point 8
DAV:  14    -0.713009438515E+03   -0.74760E-07   -0.76638E-07  1896   0.138E-02
   1 F= -.71300944E+03 E0= -.71300944E+03  d E =-.134878E-20
  in kB      -1.60855    -1.49699    -1.43829    -0.02208    -0.63561    -0.00918
  largest force 9.2 meV/Å
point 9
DAV:  14    -0.713009365546E+03   -0.10933E-06   -0.13061E-06  1608   0.198E-02
   1 F= -.71300937E+03 E0= -.71300937E+03  d E =-.151705E-18
  in kB      -1.59575    -1.49208    -1.45664    -0.04722    -0.60765     0.00738
  largest force 7.0 meV/Å
point 10
DAV:  14    -0.713009431401E+03   -0.70155E-07   -0.94385E-07  1560   0.135E-02
   1 F= -.71300943E+03 E0= -.71300943E+03  d E =-.206607E-17
  in kB      -1.61137    -1.52594    -1.45174    -0.03067    -0.62481    -0.00632
  largest force 8.9 meV/Å
point 11
DAV:  14    -0.713009424454E+03   -0.11236E-06   -0.10360E-06  1656   0.183E-02
   1 F= -.71300942E+03 E0= -.71300942E+03  d E =-.136368E-16
  in kB      -1.60910    -1.53018    -1.43273    -0.01192    -0.61591    -0.01669
  largest force 10.8 meV/Å
point 12
DAV:  14    -0.713009411751E+03   -0.52503E-07   -0.10640E-06  1584   0.181E-02
   1 F= -.71300941E+03 E0= -.71300941E+03  d E =-.484574E-16
  in kB      -1.61711    -1.52553    -1.45615    -0.03673    -0.61013    -0.00636
  largest force 10.0 meV/Å
point 13
DAV:  14    -0.713009440210E+03   -0.13345E-06   -0.12373E-06  1536   0.178E-02
   1 F= -.71300944E+03 E0= -.71300944E+03  d E =-.735152E-16
  in kB      -1.62104    -1.54853    -1.44379    -0.01182    -0.63239    -0.00755
  largest force 13.0 meV/Å
point 14
DAV:  14    -0.713009389917E+03   -0.15097E-06   -0.11744E-06  1680   0.194E-02
   1 F= -.71300939E+03 E0= -.71300939E+03  d E =-.326991E-15
  in kB      -1.60680    -1.54927    -1.42550    -0.01421    -0.61961    -0.01655
  largest force 9.0 meV/Å
point 15
DAV:  14    -0.713009449707E+03   -0.94769E-07   -0.12083E-06  1608   0.203E-02
   1 F= -.71300945E+03 E0= -.71300945E+03  d E =-.307340E-15
  in kB      -1.61707    -1.52264    -1.43230    -0.02385    -0.61724    -0.01218
  largest force 7.8 meV/Å
point 16
DAV:  14    -0.713009443967E+03   -0.32943E-06   -0.27407E-06  1744   0.154E-02
   1 F= -.71300944E+03 E0= -.71300944E+03  d E =-.171938E-15
  in kB      -1.63413    -1.52643    -1.45487    -0.00423    -0.62853     0.00243
  largest force 7.6 meV/Å
point 17
DAV:  14    -0.713009436555E+03   -0.77758E-07   -0.76614E-07  1536   0.145E-02
   1 F= -.71300944E+03 E0= -.71300944E+03  d E =-.515312E-15
  in kB      -1.61148    -1.53147    -1.42360    -0.02080    -0.62258     0.00355
  largest force 9.3 meV/Å
point 18
DAV:  14    -0.713009451784E+03   -0.68409E-07   -0.65139E-07  1560   0.135E-02
   1 F= -.71300945E+03 E0= -.71300945E+03  d E =-.703047E-15
  in kB      -1.62812    -1.52991    -1.44758    -0.01404    -0.62170    -0.01473
  largest force 13.3 meV/Å
point 19
DAV:  14    -0.713009365977E+03   -0.34503E-07   -0.59646E-07  1680   0.114E-02
   1 F= -.71300937E+03 E0= -.71300937E+03  d E =-.110540E-14
  in kB      -1.59031    -1.49174    -1.45270    -0.04770    -0.60679     0.00967
  largest force 7.4 meV/Å
point 20
DAV:  14    -0.713009366270E+03    0.10259E-08   -0.14139E-07  1488   0.792E-03
   1 F= -.71300937E+03 E0= -.71300937E+03  d E =-.149227E-14
  in kB      -1.59690    -1.49650    -1.45796    -0.04713    -0.60697     0.00915
  largest force 5.6 meV/Å
```

The last point's cell, positions and forces are:

```
  volume of cell :      908.62
      direct lattice vectors                 reciprocal lattice vectors
     5.508322800  0.000220600 -0.003201500     0.181528946 -0.000494844 -0.025012126
     0.035579400  9.434640400  0.071566100    -0.000010260  0.106070880 -0.010343488
     2.415269800  1.706294900 17.495395500     0.000033260 -0.000433981  0.057195630

 POSITION                                       TOTAL-FORCE (eV/Angst)
 -----------------------------------------------------------------------------------
      2.17323      8.85261      8.08274        -0.001964      0.001243      0.001109
      6.35714      1.36664      9.38000        -0.002152      0.001193     -0.001418
      5.02174      8.92036      8.06661        -0.002508     -0.000457      0.004955
      2.20713      6.51289      9.40698         0.003375      0.001936      0.000472
      3.50272      4.57573      8.02155         0.002542      0.001713     -0.001360
      4.87025      6.45241      9.41983         0.003912     -0.002069      0.000260
      5.71476      7.34042     12.71424         0.001186      0.000618      0.000939
      3.66189      3.30145     10.60918        -0.000966      0.002864      0.001487
      3.95744      0.60045      4.57252        -0.000067     -0.000099      0.000376
      3.64820      7.75630     12.57522         0.000425      0.002388      0.002019
      6.43691      2.25953     12.44318        -0.000905      0.000667      0.000525
      3.42211      3.67008      4.95289         0.000603     -0.000154     -0.000912
      5.89318      5.32524     12.83349         0.000166      0.000987      0.001924
      6.37044      6.12103      6.31082         0.000484     -0.000195      0.000387
      7.56894     10.82971     15.94289         0.000193      0.000246      0.000626
      4.79045      2.98228     15.88260         0.000237      0.000186      0.000292
      2.36522      1.24617      1.51784        -0.000031      0.000648      0.000378
      5.13307      2.80802      1.53410        -0.000013      0.000256      0.000608
      7.55624      7.68554     15.92175         0.000291      0.000171      0.000330
      2.39616      7.53899      1.56688        -0.000021      0.000402      0.000492
      0.72399      7.61070      4.90242         0.000522     -0.000366      0.000617
      3.52471      9.24480     11.15930         0.000960      0.001893      0.002080
      6.19855      2.63103      6.78083         0.000864     -0.002474     -0.001967
      4.16324      8.02170      4.78009         0.000474     -0.000589      0.000577
      4.81398      9.26498     15.92663         0.000301      0.000370      0.000312
      7.54733      4.55021     15.89526         0.000324      0.000099      0.000363
      5.16368      9.10575      1.56607         0.000266      0.000343      0.000516
      2.38666      4.39426      1.54446         0.000111      0.000559      0.000419
      4.79114      6.12308     15.92245         0.000404      0.000190      0.000139
      5.14371      5.96452      1.56341         0.000103      0.000480      0.000492
      6.35107      8.86148      9.52307         0.001634     -0.003755     -0.000758
      3.77210      1.95294      6.70455         0.001510     -0.001989     -0.003082
      6.08832      3.98288     10.69567        -0.002595      0.001830     -0.002284
      3.39351      1.89233     12.53734        -0.000131     -0.001671      0.000062
      0.95581      4.04391      4.85767         0.000423      0.001232     -0.002454
      3.53896      6.51640      7.96501        -0.002198     -0.000029      0.003099
      2.95573      2.96265     17.44392        -0.001459     -0.001717     -0.001376
      5.72759      7.68402     17.48761        -0.000971     -0.000990     -0.002301
      2.98190      9.24550     17.49619        -0.001316     -0.001490     -0.001166
      5.71552      4.53459     17.46469        -0.001061     -0.001578     -0.003088
      2.96119      6.10574     17.48454        -0.001431     -0.001519     -0.002778
      5.73592     10.82563     17.50848        -0.001524     -0.001372     -0.000911
 -----------------------------------------------------------------------------------
    total drift:                               -0.018004      0.002274      0.019213
```

Strain 4 reversed is ε₄ = −1.5%.

```
point 1
DAV:  13    -0.712961149989E+03   -0.47881E-06   -0.60450E-06  2232   0.253E-02
   1 F= -.71296115E+03 E0= -.71296115E+03  d E =-.326086E-22
  in kB      -1.65326    -3.06895    -2.53435     0.10571    12.02821    -0.09049
  largest force 249.3 meV/Å
point 2
DAV:  10    -0.713008853102E+03   -0.32441E-06   -0.11404E-05  2872   0.313E-02
   1 F= -.71300885E+03 E0= -.71300885E+03  d E =-.107643E-46
  in kB      -1.66614    -1.43219    -1.12902    -0.04745     0.29026     0.10486
  largest force 37.7 meV/Å
point 3
DAV:  11    -0.713009030841E+03    0.11803E-05   -0.27855E-06  2272   0.196E-02
   1 F= -.71300903E+03 E0= -.71300903E+03  d E =-.265070E-34
  in kB      -1.46078    -1.65097    -1.55280    -0.00532     0.66672     0.05337
  largest force 49.0 meV/Å
point 4
DAV:  11    -0.713009560570E+03   -0.14188E-07   -0.22614E-06  2104   0.217E-02
   1 F= -.71300956E+03 E0= -.71300956E+03  d E =-.598519E-26
  in kB      -1.52859    -1.81248    -1.64515     0.01084     0.82631     0.06886
  largest force 17.9 meV/Å
point 5
DAV:  14    -0.713009526012E+03   -0.12638E-06   -0.12037E-06  1776   0.179E-02
   1 F= -.71300953E+03 E0= -.71300953E+03  d E =-.224073E-20
  in kB      -1.60072    -1.72263    -1.51846    -0.00737     0.70171     0.08268
  largest force 12.7 meV/Å
point 6
DAV:  14    -0.713009623169E+03   -0.32378E-08   -0.89092E-07  1632   0.186E-02
   1 F= -.71300962E+03 E0= -.71300962E+03  d E =-.107581E-17
  in kB      -1.57613    -1.69686    -1.54339    -0.00418     0.66837     0.06692
  largest force 8.9 meV/Å
point 7
DAV:  14    -0.713009604711E+03   -0.11153E-06   -0.11301E-06  1672   0.136E-02
   1 F= -.71300960E+03 E0= -.71300960E+03  d E =-.681453E-17
  in kB      -1.54540    -1.73978    -1.57163     0.01805     0.67870     0.06718
  largest force 12.8 meV/Å
point 8
DAV:  14    -0.713009623203E+03   -0.15745E-06   -0.11135E-06  1736   0.126E-02
   1 F= -.71300962E+03 E0= -.71300962E+03  d E =-.204522E-16
  in kB      -1.56484    -1.74112    -1.55731     0.01350     0.68835     0.07511
  largest force 9.5 meV/Å
point 9
DAV:  14    -0.713009641545E+03   -0.63628E-07   -0.88972E-07  1560   0.130E-02
   1 F= -.71300964E+03 E0= -.71300964E+03  d E =-.803879E-17
  in kB      -1.57513    -1.69082    -1.55290    -0.00615     0.69007     0.07617
  largest force 8.2 meV/Å
point 10
DAV:  14    -0.713009638165E+03   -0.11938E-06   -0.10693E-06  1536   0.179E-02
   1 F= -.71300964E+03 E0= -.71300964E+03  d E =-.261031E-16
  in kB      -1.55145    -1.71766    -1.53969     0.01581     0.68811     0.06511
  largest force 9.6 meV/Å
point 11
DAV:  14    -0.713009649730E+03   -0.10400E-06   -0.11413E-06  1512   0.183E-02
   1 F= -.71300965E+03 E0= -.71300965E+03  d E =-.608955E-16
  in kB      -1.57242    -1.74329    -1.55188     0.01209     0.67842     0.06886
  largest force 7.6 meV/Å
point 12
DAV:  14    -0.713009631238E+03   -0.10627E-06   -0.11133E-06  1536   0.176E-02
   1 F= -.71300963E+03 E0= -.71300963E+03  d E =-.326557E-16
  in kB      -1.58062    -1.70215    -1.55861     0.00553     0.67596     0.07109
  largest force 12.2 meV/Å
point 13
DAV:  14    -0.713009645960E+03   -0.11340E-06   -0.92897E-07  1536   0.175E-02
   1 F= -.71300965E+03 E0= -.71300965E+03  d E =-.658598E-16
  in kB      -1.56754    -1.72756    -1.55034     0.02529     0.68304     0.06507
  largest force 7.8 meV/Å
point 14
DAV:  14    -0.713009643880E+03   -0.80108E-07   -0.85130E-07  1536   0.163E-02
   1 F= -.71300964E+03 E0= -.71300964E+03  d E =-.107588E-15
  in kB      -1.55812    -1.72132    -1.55879    -0.00252     0.68615     0.07619
  largest force 7.8 meV/Å
point 15
DAV:  14    -0.713009651770E+03   -0.66124E-07   -0.72489E-07  1536   0.144E-02
   1 F= -.71300965E+03 E0= -.71300965E+03  d E =-.103572E-15
  in kB      -1.59098    -1.69903    -1.55749     0.02427     0.67900     0.06613
  largest force 7.5 meV/Å
point 16
DAV:  14    -0.713009653507E+03   -0.10006E-06   -0.10050E-06  1512   0.138E-02
   1 F= -.71300965E+03 E0= -.71300965E+03  d E =-.150753E-15
  in kB      -1.56921    -1.71505    -1.54738     0.00974     0.69387     0.07025
  largest force 11.4 meV/Å
point 17
DAV:  14    -0.713009648339E+03   -0.72774E-07   -0.72151E-07  1536   0.152E-02
   1 F= -.71300965E+03 E0= -.71300965E+03  d E =-.183707E-15
  in kB      -1.55434    -1.72052    -1.55454     0.00524     0.68503     0.07733
  largest force 5.8 meV/Å
point 18
DAV:  14    -0.713009643091E+03   -0.63905E-07   -0.88213E-07  1536   0.165E-02
   1 F= -.71300964E+03 E0= -.71300964E+03  d E =-.388322E-15
  in kB      -1.54451    -1.71282    -1.52572     0.02513     0.66396     0.07791
  largest force 9.3 meV/Å
point 19
DAV:  14    -0.713009648074E+03   -0.76099E-07   -0.10219E-06  1536   0.176E-02
   1 F= -.71300965E+03 E0= -.71300965E+03  d E =-.281541E-15
  in kB      -1.54749    -1.71512    -1.54838     0.00431     0.68543     0.07705
  largest force 14.3 meV/Å
point 20
DAV:  14    -0.713009648731E+03   -0.20482E-07   -0.16098E-07  1464   0.640E-03
   1 F= -.71300965E+03 E0= -.71300965E+03  d E =-.361003E-15
  in kB      -1.55259    -1.72048    -1.55381     0.00469     0.68467     0.07695
  largest force 5.1 meV/Å
```

The last point's cell, positions and forces are:

```
  volume of cell :      908.62
      direct lattice vectors                 reciprocal lattice vectors
     5.508322800  0.000268600 -0.003205100     0.181528946 -0.000870102 -0.025022363
     0.035579400  9.434628400 -0.069953500    -0.000010259  0.105927651 -0.008753499
     2.415269800  1.444041100 17.471767900     0.000033259  0.000423954  0.057195555

 POSITION                                       TOTAL-FORCE (eV/Angst)
 -----------------------------------------------------------------------------------
      2.16254      8.70876      7.95136        -0.000842     -0.000486      0.001469
      6.35090      1.23686      9.35340        -0.001260      0.000924      0.000062
      5.01117      8.77129      7.94724        -0.000923     -0.000721     -0.000233
      2.21673      6.39873      9.31597         0.000819     -0.001305      0.000159
      3.50221      4.44502      7.95140         0.002087     -0.000057      0.001363
      4.87745      6.32901      9.32244         0.001402      0.001854     -0.000780
      5.69446      7.23048     12.62595         0.000135      0.000157      0.000783
      3.65661      3.17016     10.55058        -0.000563      0.000535      0.000052
      3.96681      0.43851      4.55969         0.000884      0.000446     -0.000289
      3.63179      7.65213     12.45938        -0.000960      0.001175      0.000679
      6.42974      2.15217     12.39623        -0.000112      0.001032      0.000254
      3.41924      3.50852      4.89717         0.000455      0.001267      0.000925
      5.88220      5.21498     12.75160        -0.001303      0.000293      0.000489
      6.37222      5.98296      6.23650        -0.000187     -0.000090     -0.000378
      7.57046     10.54561     15.77778         0.000031     -0.000005     -0.000286
      4.79249      2.70017     15.84013         0.000014      0.000005     -0.000454
      2.36706      1.27304      1.49835        -0.000056     -0.000227     -0.000444
      5.13274      2.83175      1.48851         0.000050     -0.000348     -0.000434
      7.55703      7.40080     15.80821         0.000141     -0.000048     -0.000303
      2.39660      7.56757      1.45337         0.000143      0.000008     -0.000442
      0.75380      7.46138      4.81443         0.000020      0.000337     -0.000209
      3.52478      9.12115     11.02069        -0.000638      0.000434      0.000449
      6.19490      2.49606      6.74268         0.000121      0.000148     -0.000108
      4.19425      7.86187      4.64347         0.000489      0.000517      0.000021
      4.81551      8.98289     15.79103         0.000144     -0.000115     -0.000439
      7.54801      4.26729     15.82690         0.000150     -0.000044     -0.000338
      5.16550      9.12959      1.42658         0.000007     -0.000154     -0.000456
      2.38785      4.42057      1.48126         0.000026     -0.000298     -0.000324
      4.79177      5.84354     15.83390         0.000021     -0.000051     -0.000537
      5.14587      5.98932      1.47291         0.000022     -0.000110     -0.000364
      6.34806      8.73298      9.39815        -0.002198      0.001840      0.002911
      3.76761      1.81613      6.67335         0.001561      0.001749      0.003009
      6.08353      3.85558     10.62720        -0.000697      0.001565     -0.002105
      3.38659      1.79285     12.50315         0.000892      0.000555     -0.001010
      0.95508      3.89101      4.80541         0.000283      0.000274      0.001032
      3.54342      6.38601      7.86885        -0.001999     -0.002861      0.003738
      2.95667      2.70150     17.39917         0.000383     -0.001038     -0.000809
      5.72887      7.42540     17.37586         0.000497     -0.000906     -0.001241
      2.98286      8.98510     17.35736         0.000072     -0.001424     -0.001664
      5.71586      4.27647     17.39742         0.000203     -0.001745     -0.001313
      2.96257      5.84537     17.39493         0.000146     -0.001477     -0.001431
      5.73798     10.56679     17.34700         0.000538     -0.001603     -0.001003
 -----------------------------------------------------------------------------------
    total drift:                               -0.007903      0.028102      0.027129
```

Strain 5 is ε₅ = 1.5%.

```
point 1
DAV:  12    -0.712963935999E+03   -0.29369E-06   -0.41165E-06  2192   0.214E-02
   1 F= -.71296394E+03 E0= -.71296394E+03  d E =-.200994E-61
  in kB      -1.60025    -1.64026    -1.22356     0.12472     0.10017   -11.35631
  largest force 341.7 meV/Å
point 2
DAV:   9    -0.713007624504E+03   -0.81768E-06   -0.16131E-05  2832   0.294E-02
   1 F= -.71300762E+03 E0= -.71300762E+03  d E =-.202538E-43
  in kB      -1.53525    -1.58487    -1.18041    -0.26215    -0.10715    -0.72094
  largest force 27.2 meV/Å
point 3
DAV:   9    -0.713007884135E+03   -0.16198E-05   -0.20527E-05  3384   0.274E-02
   1 F= -.71300788E+03 E0= -.71300788E+03  d E =-.330773E-34
  in kB      -1.62811    -1.67244    -1.49328    -0.18106    -0.06048    -1.02118
  largest force 15.7 meV/Å
point 4
DAV:   8    -0.713007965545E+03   -0.10766E-06   -0.98476E-06  2576   0.276E-02
   1 F= -.71300797E+03 E0= -.71300797E+03  d E =-.118633E-27
  in kB      -1.78184    -1.78347    -1.66881    -0.16408    -0.07464    -1.10564
  largest force 15.7 meV/Å
point 5
DAV:  14    -0.713006138114E+03   -0.10829E-06   -0.10365E-06  2088   0.148E-02
   1 F= -.71300614E+03 E0= -.71300614E+03  d E =-.228133E-20
  in kB      -1.73726    -1.75172    -1.68474    -0.11329    -0.05575    -1.09479
  largest force 25.8 meV/Å
point 6
DAV:  14    -0.713007925476E+03    0.48371E-07   -0.10035E-06  2040   0.170E-02
   1 F= -.71300793E+03 E0= -.71300793E+03  d E =-.618095E-17
  in kB      -1.65711    -1.66315    -1.48532    -0.19948    -0.08208    -0.94314
  largest force 9.8 meV/Å
point 7
DAV:  14    -0.713007647818E+03   -0.18874E-07   -0.10388E-06  1896   0.163E-02
   1 F= -.71300765E+03 E0= -.71300765E+03  d E =-.173470E-16
  in kB      -1.63476    -1.66984    -1.43361    -0.18715    -0.06063    -0.84506
  largest force 17.5 meV/Å
point 8
DAV:  14    -0.713007988052E+03    0.49957E-07   -0.92846E-07  1824   0.165E-02
   1 F= -.71300799E+03 E0= -.71300799E+03  d E =-.159051E-16
  in kB      -1.64167    -1.66588    -1.48448    -0.19015    -0.06601    -0.93741
  largest force 14.1 meV/Å
point 9
DAV:  14    -0.713007984195E+03   -0.82277E-07   -0.72415E-07  1680   0.125E-02
   1 F= -.71300798E+03 E0= -.71300798E+03  d E =-.162311E-16
  in kB      -1.62987    -1.70893    -1.49813    -0.17180    -0.05114    -0.94233
  largest force 9.9 meV/Å
point 10
DAV:  14    -0.713008027585E+03   -0.23944E-06   -0.11640E-06  1576   0.162E-02
   1 F= -.71300803E+03 E0= -.71300803E+03  d E =-.284380E-16
  in kB      -1.63811    -1.71726    -1.50200    -0.18292    -0.06498    -0.96272
  largest force 9.7 meV/Å
point 11
DAV:  14    -0.713007899218E+03   -0.94631E-07   -0.10277E-06  1776   0.170E-02
   1 F= -.71300790E+03 E0= -.71300790E+03  d E =-.115170E-16
  in kB      -1.64504    -1.68123    -1.47167    -0.21504    -0.07132    -0.97292
  largest force 11.9 meV/Å
point 12
DAV:  14    -0.713008033320E+03   -0.51579E-07   -0.57869E-07  1632   0.142E-02
   1 F= -.71300803E+03 E0= -.71300803E+03  d E =-.181293E-16
  in kB      -1.65008    -1.69169    -1.48218    -0.19163    -0.06701    -0.96279
  largest force 8.5 meV/Å
point 13
DAV:  14    -0.713007929423E+03   -0.91633E-07   -0.12357E-06  1560   0.189E-02
   1 F= -.71300793E+03 E0= -.71300793E+03  d E =-.109287E-16
  in kB      -1.68545    -1.67118    -1.48523    -0.21107    -0.07493    -0.95971
  largest force 17.5 meV/Å
point 14
DAV:  14    -0.713008022177E+03   -0.85798E-07   -0.82191E-07  1536   0.136E-02
   1 F= -.71300802E+03 E0= -.71300802E+03  d E =-.198328E-16
  in kB      -1.64553    -1.68649    -1.47803    -0.18930    -0.07152    -0.96572
  largest force 8.2 meV/Å
point 15
DAV:  14    -0.713008016090E+03   -0.85638E-07   -0.80162E-07  1584   0.172E-02
   1 F= -.71300802E+03 E0= -.71300802E+03  d E =-.223349E-16
  in kB      -1.61608    -1.68721    -1.47751    -0.17042    -0.04933    -0.96951
  largest force 16.8 meV/Å
point 16
DAV:  14    -0.713008033734E+03   -0.49688E-07   -0.65658E-07  1536   0.158E-02
   1 F= -.71300803E+03 E0= -.71300803E+03  d E =-.198644E-16
  in kB      -1.63655    -1.68939    -1.48279    -0.19921    -0.07505    -0.96150
  largest force 7.6 meV/Å
point 17
DAV:  14    -0.713008032291E+03   -0.84445E-07   -0.78111E-07  1560   0.158E-02
   1 F= -.71300803E+03 E0= -.71300803E+03  d E =-.228384E-16
  in kB      -1.65527    -1.66850    -1.47959    -0.17811    -0.07370    -0.96603
  largest force 9.2 meV/Å
point 18
DAV:  14    -0.713008051251E+03   -0.12672E-06   -0.12599E-06  1560   0.177E-02
   1 F= -.71300805E+03 E0= -.71300805E+03  d E =-.256871E-16
  in kB      -1.64776    -1.67738    -1.49007    -0.19531    -0.05674    -0.96425
  largest force 10.3 meV/Å
point 19
DAV:  14    -0.713008033539E+03   -0.96516E-07   -0.73121E-07  1488   0.137E-02
   1 F= -.71300803E+03 E0= -.71300803E+03  d E =-.207613E-16
  in kB      -1.64092    -1.68493    -1.48119    -0.19794    -0.07550    -0.96198
  largest force 7.1 meV/Å
point 20
DAV:  14    -0.713008033977E+03   -0.19412E-07   -0.22735E-07  1440   0.889E-03
   1 F= -.71300803E+03 E0= -.71300803E+03  d E =-.210271E-16
  in kB      -1.63778    -1.68688    -1.48070    -0.19845    -0.07537    -0.96175
  largest force 6.7 meV/Å
```

The last point's cell, positions and forces are:

```
  volume of cell :      908.62
      direct lattice vectors                 reciprocal lattice vectors
     5.508298800  0.000244600  0.038109100     0.181726786 -0.000682434 -0.026378788
     0.035585400  9.434634400  0.001073100     0.000061354  0.105993303 -0.009548417
     2.546396700  1.575168000 17.501696200    -0.000395705 -0.000005013  0.057195343

 POSITION                                       TOTAL-FORCE (eV/Angst)
 -----------------------------------------------------------------------------------
      2.21263      8.77444      8.01428        -0.000711     -0.000129      0.000233
      6.43237      1.30523      9.41310        -0.003140     -0.001682     -0.001610
      5.06029      8.85731      8.06378        -0.000661     -0.001483      0.000147
      2.28654      6.46954      9.40027         0.000828     -0.002395      0.000073
      3.53968      4.51246      8.01036         0.002177      0.001956     -0.001204
      4.94833      6.38062      9.38883         0.000618      0.000258     -0.001239
      5.80085      7.29038     12.71038         0.000578      0.000588     -0.000396
      3.75519      3.24327     10.60471         0.000301     -0.001597     -0.001070
      3.99400      0.51877      4.59588         0.001194      0.000940     -0.000716
      3.73735      7.71687     12.56759         0.000317      0.000561     -0.000610
      6.51800      2.20922     12.46487         0.000499      0.000332      0.000904
      3.45327      3.59038      4.94729         0.002040      0.000481     -0.000217
      5.97604      5.27328     12.83295         0.000482      0.000032     -0.000155
      6.41665      6.06072      6.31889         0.001448      0.000636     -0.000761
      7.71847     10.68370     15.91763         0.000500      0.000396     -0.000408
      4.94061      2.83688     15.89685         0.000431      0.000372     -0.000478
      2.36136      1.25559      1.52675         0.000086      0.000087     -0.000170
      5.12870      2.81589      1.54988         0.000215      0.000179     -0.000212
      7.70545      7.53898     15.92188         0.000552      0.000202     -0.000383
      2.39203      7.54974      1.52829         0.000179      0.000245     -0.000110
      0.76835      7.53541      4.85363         0.000167      0.001957     -0.000715
      3.59821      9.17965     11.12467         0.000216     -0.000011     -0.000682
      6.21751      2.56293      6.80613         0.002620      0.000439      0.000950
      4.20750      7.94068      4.74847         0.001406      0.001535     -0.001855
      4.96451      9.12006     15.89468         0.000455      0.000185     -0.000265
      7.69695      4.40493     15.91633         0.000566      0.000301     -0.000345
      5.15999      9.11374      1.53392         0.000198      0.000238     -0.000196
      2.38304      4.40325      1.53022         0.000096      0.000301     -0.000453
      4.94148      5.97959     15.91568         0.000463      0.000426     -0.000401
      5.14056      5.97292      1.55722         0.000248      0.000238     -0.000067
      6.40306      8.80178      9.50731         0.001323     -0.002882      0.001740
      3.79069      1.88693      6.71506         0.000106      0.000402      0.001278
      6.18217      3.92263     10.70368         0.002208      0.001311      0.000699
      3.47407      1.84900     12.54209         0.001743     -0.000527      0.000100
      0.98984      3.97168      4.84035         0.001391     -0.000807      0.002295
      3.60502      6.45249      7.94557        -0.000166     -0.001647      0.006537
      3.09441      2.82843     17.44342        -0.003429     -0.000397      0.000018
      5.86652      7.55111     17.47529        -0.003729     -0.000545     -0.000147
      3.12065      9.11105     17.44887        -0.002975     -0.000368      0.000473
      5.85407      4.40088     17.47390        -0.003730      0.000168     -0.000655
      3.09975      5.97136     17.46185        -0.003783     -0.000549     -0.000535
      5.87448     10.69240     17.47082        -0.003325      0.000253      0.000608
 -----------------------------------------------------------------------------------
    total drift:                               -0.027380     -0.000439      0.027458
```

Strain 5 reversed is ε₅ = −1.5%.

```
point 1
DAV:  13    -0.712963480234E+03   -0.12625E-05   -0.87750E-06  2400   0.289E-02
   1 F= -.71296348E+03 E0= -.71296348E+03  d E =-.143749E-13
  in kB      -0.94607    -1.30393    -1.26463    -0.26862    -0.17489    11.44107
  largest force 336.8 meV/Å
point 2
DAV:  12    -0.713007625321E+03   -0.24270E-06   -0.23505E-06  2240   0.209E-02
   1 F= -.71300763E+03 E0= -.71300763E+03  d E =-.592985E-39
  in kB      -1.34451    -1.56985    -1.26441     0.26454     0.07077     0.75781
  largest force 21.9 meV/Å
point 3
DAV:   9    -0.713008064165E+03    0.35201E-06   -0.77592E-06  2520   0.222E-02
   1 F= -.71300806E+03 E0= -.71300806E+03  d E =-.928132E-19
  in kB      -1.52023    -1.48343    -1.43922     0.13699    -0.03469     0.96633
  largest force 13.9 meV/Å
point 4
DAV:   8    -0.713008212766E+03   -0.75479E-06   -0.31435E-06  2288   0.236E-02
   1 F= -.71300821E+03 E0= -.71300821E+03  d E =-.618248E-15
  in kB      -1.54165    -1.53574    -1.49512     0.19496     0.00241     1.03972
  largest force 6.0 meV/Å
point 5
DAV:  14    -0.713007415652E+03   -0.22983E-06   -0.24590E-06  2200   0.171E-02
   1 F= -.71300742E+03 E0= -.71300742E+03  d E =-.101305E-13
  in kB      -1.56088    -1.67896    -1.50013     0.46641     0.05828     1.00914
  largest force 29.3 meV/Å
point 6
DAV:  14    -0.713008238510E+03    0.10741E-06   -0.99471E-07  1848   0.166E-02
   1 F= -.71300824E+03 E0= -.71300824E+03  d E =-.748340E-13
  in kB      -1.48410    -1.52088    -1.40547     0.29997     0.01843     0.93634
  largest force 6.2 meV/Å
point 7
DAV:  14    -0.713008033876E+03   -0.25754E-06   -0.15970E-06  1848   0.191E-02
   1 F= -.71300803E+03 E0= -.71300803E+03  d E =-.268260E-12
  in kB      -1.52595    -1.56109    -1.35024     0.42486    -0.00838     0.82236
  largest force 21.0 meV/Å
point 8
DAV:  14    -0.713008258889E+03   -0.11881E-06   -0.10286E-06  1752   0.151E-02
   1 F= -.71300826E+03 E0= -.71300826E+03  d E =-.209191E-12
  in kB      -1.51425    -1.54445    -1.42146     0.31411     0.00579     0.91992
  largest force 6.2 meV/Å
point 9
DAV:  14    -0.713008247914E+03    0.36147E-07   -0.93697E-07  1560   0.173E-02
   1 F= -.71300825E+03 E0= -.71300825E+03  d E =-.196216E-12
  in kB      -1.49960    -1.50261    -1.39656     0.27640    -0.00289     0.91593
  largest force 10.5 meV/Å
point 10
DAV:  14    -0.713008258357E+03   -0.90251E-07   -0.15363E-06  1600   0.191E-02
   1 F= -.71300826E+03 E0= -.71300826E+03  d E =-.194317E-12
  in kB      -1.52799    -1.54864    -1.42542     0.27979     0.00174     0.93602
  largest force 6.9 meV/Å
point 11
DAV:  14    -0.713008258468E+03   -0.10722E-06   -0.95796E-07  1560   0.171E-02
   1 F= -.71300826E+03 E0= -.71300826E+03  d E =-.148612E-12
  in kB      -1.52242    -1.52193    -1.42080     0.28858     0.02879     0.95613
  largest force 15.6 meV/Å
point 12
DAV:  14    -0.713008270249E+03   -0.49746E-07   -0.73851E-07  1512   0.138E-02
   1 F= -.71300827E+03 E0= -.71300827E+03  d E =-.238332E-12
  in kB      -1.53074    -1.51058    -1.40072     0.28622     0.00770     0.93915
  largest force 8.4 meV/Å
point 13
DAV:  14    -0.713008281929E+03   -0.41771E-07   -0.69734E-07  1512   0.149E-02
   1 F= -.71300828E+03 E0= -.71300828E+03  d E =-.246330E-12
  in kB      -1.51546    -1.52760    -1.41191     0.28293     0.01009     0.93687
  largest force 4.8 meV/Å
point 14
DAV:  14    -0.713008282338E+03   -0.19645E-07   -0.21881E-07  1488   0.871E-03
   1 F= -.71300828E+03 E0= -.71300828E+03  d E =-.247825E-12
  in kB      -1.51523    -1.52568    -1.41106     0.28378     0.00965     0.93746
  largest force 5.3 meV/Å
```

The last point's cell, positions and forces are:

```
  volume of cell :      908.62
      direct lattice vectors                 reciprocal lattice vectors
     5.508346800  0.000244600 -0.044515700     0.181351529 -0.000682435 -0.023655700
     0.035573400  9.434634400  0.000539500    -0.000081873  0.105993303 -0.009548571
     2.284142900  1.575168000 17.465467200     0.000462228 -0.000005013  0.057195842

 POSITION                                       TOTAL-FORCE (eV/Angst)
 -----------------------------------------------------------------------------------
      2.10584      8.79076      8.01926         0.000664      0.000699      0.000003
      6.25344      1.30169      9.32223         0.000473     -0.000591     -0.000629
      4.95673      8.83467      7.95446         0.000112     -0.000835      0.000462
      2.13689      6.44181      9.32014         0.001619      0.000361     -0.000021
      3.47456      4.50957      7.95593         0.000116      0.000489     -0.000871
      4.79691      6.40462      9.35030         0.000686     -0.000630     -0.002076
      5.59226      7.29509     12.63828        -0.000106     -0.000255      0.000291
      3.54826      3.24655     10.55626        -0.000567      0.001582      0.000742
      3.93771      0.50965      4.53188        -0.000254     -0.000570     -0.000392
      3.52803      7.71060     12.47283        -0.000267      0.001093      0.000829
      6.33555      2.21791     12.37478        -0.000218     -0.001114      0.000268
      3.39194      3.57847      4.89602         0.000071     -0.000959     -0.000338
      5.78282      5.28086     12.75524        -0.001253     -0.000055      0.000291
      6.32667      6.02994      6.22832         0.000101     -0.000490     -0.000424
      7.42772     10.68748     15.80352         0.000082     -0.000133     -0.000077
      4.64940      2.84186     15.82642         0.000197     -0.000319     -0.000236
      2.37806      1.26014      1.48984         0.000074     -0.000207      0.000036
      5.14453      2.81936      1.47313         0.000047     -0.000168      0.000141
      7.41486      7.54317     15.80916         0.000170     -0.000122     -0.000074
      2.40791      7.55341      1.49245         0.000063     -0.000391     -0.000317
      0.72073      7.52959      4.86952        -0.000124      0.000042     -0.000273
      3.43927      9.20293     11.05838         0.000127     -0.000062      0.000312
      6.18127      2.55272      6.71029         0.000161      0.000142      0.000307
      4.16088      7.93290      4.67114        -0.000220     -0.000226      0.000056
      4.67213      9.12403     15.82340         0.000114     -0.000111      0.000063
      7.40551      4.40859     15.80607         0.000135     -0.000395     -0.000508
      5.17649      9.11762      1.45919         0.000162     -0.000269      0.000034
      2.39912      4.40792      1.49615         0.000118     -0.000099     -0.000181
      4.64879      5.98356     15.84195         0.000197     -0.000145     -0.000490
      5.15670      5.97705      1.48018         0.000028     -0.000229     -0.000161
      6.28325      8.79655      9.41622        -0.002738      0.001823      0.001333
      3.75526      1.87378      6.65743        -0.000234      0.000443      0.002518
      5.97366      3.93285     10.62044        -0.001537     -0.001683     -0.002967
      3.29329      1.85472     12.49980         0.000299     -0.001897      0.004903
      0.92538      3.95317      4.81674        -0.001628     -0.002836      0.001703
      3.47413      6.45075      7.88443        -0.000767      0.003136      0.002199
      2.82530      2.83159     17.39993         0.000742      0.000446     -0.001675
      5.59742      7.55464     17.38912         0.000774      0.001161     -0.000719
      2.85148      9.11551     17.40516         0.000914      0.000968     -0.000988
      5.58475      4.40626     17.38874         0.000688      0.000309     -0.000999
      2.83145      5.97558     17.41843         0.000379      0.001598     -0.000098
      5.60663     10.69622     17.38522         0.000601      0.000496     -0.001978
 -----------------------------------------------------------------------------------
    total drift:                                0.008027      0.030652      0.020884
```

Strain 6 is ε₆ = 1.5%.

```
point 1
DAV:  12    -0.712979841113E+03   -0.10831E-05   -0.14610E-05  2656   0.354E-02
   1 F= -.71297984E+03 E0= -.71297984E+03  d E =-.126026E-12
  in kB      -0.76045    -0.42763    -1.44531    -7.59902    -0.21934     0.24012
  largest force 107.5 meV/Å
point 2
DAV:  33    -0.712986707159E+03    0.11288E-05   -0.54472E-06  2568   0.162E-02
   1 F= -.71298671E+03 E0= -.71298671E+03  d E =-.184526E-29
  in kB      -1.21435    -1.20245    -1.57267    -5.81802     0.03682    -0.27567
  largest force 33.8 meV/Å
point 3
DAV:  15    -0.712987303364E+03    0.89574E-06   -0.14255E-06  1920   0.190E-02
   1 F= -.71298730E+03 E0= -.71298730E+03  d E =-.610592E-24
  in kB      -1.31718    -0.96776    -1.51162    -5.68862    -0.03571    -0.27649
  largest force 20.7 meV/Å
point 4
DAV:  12    -0.712986337371E+03    0.72584E-06   -0.34749E-06  2360   0.226E-02
   1 F= -.71298634E+03 E0= -.71298634E+03  d E =-.615806E-20
  in kB      -1.36902    -0.55881    -1.22629    -5.70942    -0.16498    -0.21956
  largest force 61.2 meV/Å
point 5
DAV:  14    -0.712987696027E+03   -0.13653E-06   -0.15570E-06  2040   0.240E-02
   1 F= -.71298770E+03 E0= -.71298770E+03  d E =-.632058E-17
  in kB      -1.18562    -0.80494    -1.31041    -5.80419    -0.07223    -0.24587
  largest force 9.6 meV/Å
point 6
DAV:  14    -0.712987383993E+03   -0.67259E-07   -0.82596E-07  1848   0.155E-02
   1 F= -.71298738E+03 E0= -.71298738E+03  d E =-.110782E-15
  in kB      -1.15651    -0.81426    -1.23297    -5.90498    -0.05721    -0.25179
  largest force 27.0 meV/Å
point 7
DAV:  14    -0.712987691284E+03   -0.46712E-07   -0.53217E-07  1728   0.111E-02
   1 F= -.71298769E+03 E0= -.71298769E+03  d E =-.184163E-16
  in kB      -1.20349    -0.85665    -1.33688    -5.81390    -0.03955    -0.26831
  largest force 11.3 meV/Å
point 8
DAV:  14    -0.712987661535E+03   -0.12016E-06   -0.12608E-06  1728   0.190E-02
   1 F= -.71298766E+03 E0= -.71298766E+03  d E =-.817692E-16
  in kB      -1.22840    -0.92089    -1.34304    -5.80503    -0.02810    -0.29545
  largest force 13.0 meV/Å
point 9
DAV:  14    -0.712987735713E+03   -0.10555E-06   -0.10764E-06  1560   0.166E-02
   1 F= -.71298774E+03 E0= -.71298774E+03  d E =-.554643E-16
  in kB      -1.21957    -0.86730    -1.35471    -5.83221    -0.05226    -0.26788
  largest force 10.6 meV/Å
point 10
DAV:  14    -0.712987737891E+03   -0.63839E-07   -0.10998E-06  1488   0.154E-02
   1 F= -.71298774E+03 E0= -.71298774E+03  d E =-.384534E-16
  in kB      -1.21288    -0.87407    -1.34853    -5.84367    -0.04781    -0.26448
  largest force 8.7 meV/Å
point 11
DAV:  14    -0.712987710813E+03   -0.55195E-07   -0.50058E-07  1536   0.134E-02
   1 F= -.71298771E+03 E0= -.71298771E+03  d E =-.928884E-16
  in kB      -1.20172    -0.88034    -1.32174    -5.84148    -0.05620    -0.26160
  largest force 9.1 meV/Å
point 12
DAV:  14    -0.712987759511E+03   -0.22889E-06   -0.20663E-06  1664   0.119E-02
   1 F= -.71298776E+03 E0= -.71298776E+03  d E =-.363996E-16
  in kB      -1.20200    -0.84598    -1.33966    -5.83551    -0.05253    -0.26123
  largest force 6.6 meV/Å
point 13
DAV:  14    -0.712987727924E+03    0.90746E-07   -0.17874E-06  1656   0.190E-02
   1 F= -.71298773E+03 E0= -.71298773E+03  d E =-.364192E-16
  in kB      -1.23305    -0.85028    -1.37198    -5.81068    -0.07102    -0.26714
  largest force 9.7 meV/Å
point 14
DAV:  14    -0.712987601740E+03   -0.57320E-07   -0.95355E-07  1728   0.140E-02
   1 F= -.71298760E+03 E0= -.71298760E+03  d E =-.265844E-16
  in kB      -1.19074    -0.88658    -1.33011    -5.78572    -0.08343    -0.26996
  largest force 9.9 meV/Å
point 15
DAV:  14    -0.712987734265E+03   -0.10386E-06   -0.11832E-06  1560   0.188E-02
   1 F= -.71298773E+03 E0= -.71298773E+03  d E =-.315462E-16
  in kB      -1.20785    -0.87415    -1.35221    -5.81984    -0.06827    -0.26108
  largest force 6.0 meV/Å
point 16
DAV:  14    -0.712987688191E+03   -0.78457E-07   -0.81381E-07  1536   0.134E-02
   1 F= -.71298769E+03 E0= -.71298769E+03  d E =-.202000E-16
  in kB      -1.18282    -0.89657    -1.31432    -5.83332    -0.06122    -0.25677
  largest force 33.9 meV/Å
point 17
DAV:  14    -0.712987735687E+03   -0.37697E-07   -0.55336E-07  1536   0.140E-02
   1 F= -.71298774E+03 E0= -.71298774E+03  d E =-.230011E-16
  in kB      -1.17078    -0.85316    -1.28874    -5.83941    -0.05855    -0.26656
  largest force 17.9 meV/Å
point 18
DAV:  14    -0.712987281770E+03   -0.47097E-07   -0.82232E-07  1824   0.145E-02
   1 F= -.71298728E+03 E0= -.71298728E+03  d E =-.633519E-16
  in kB      -1.23084    -0.84295    -1.41926    -5.76207    -0.09285    -0.27454
  largest force 54.3 meV/Å
point 19
DAV:  14    -0.712987734697E+03   -0.47417E-07   -0.49968E-07  1776   0.110E-02
   1 F= -.71298773E+03 E0= -.71298773E+03  d E =-.409659E-16
  in kB      -1.20453    -0.86998    -1.34692    -5.81971    -0.06814    -0.26165
  largest force 6.1 meV/Å
point 20
DAV:  14    -0.712987734934E+03   -0.13039E-07   -0.11658E-07  1464   0.622E-03
   1 F= -.71298773E+03 E0= -.71298773E+03  d E =-.445189E-16
  in kB      -1.20393    -0.87168    -1.34865    -5.81953    -0.06833    -0.26131
  largest force 5.1 meV/Å
```

The last point's cell, positions and forces are:

```
  volume of cell :      908.62
      direct lattice vectors                 reciprocal lattice vectors
     5.508324600  0.041557000 -0.003203300     0.181544278 -0.002044017 -0.025015838
     0.106339200  9.434901200  0.000806300    -0.000805254  0.105999343 -0.009547957
     2.427083600  1.593282500 17.483581700     0.000033299 -0.000005263  0.057192375

 POSITION                                       TOTAL-FORCE (eV/Angst)
 -----------------------------------------------------------------------------------
      2.26119      8.81718      8.04606        -0.001969      0.000156     -0.002075
      6.28755      1.35069      9.35520         0.000387      0.000500      0.000317
      5.11019      8.85560      7.98163        -0.001962     -0.000206      0.001529
      2.24641      6.45843      9.33011        -0.000005      0.000682     -0.002549
      3.62062      4.53850      7.99480        -0.000580      0.000410     -0.000492
      4.90680      6.45631      9.39133        -0.001503     -0.000274      0.000204
      5.74298      7.33404     12.67757        -0.000512     -0.000416     -0.000732
      3.63308      3.30194     10.60368        -0.000226     -0.000127     -0.000955
      3.98125      0.55367      4.56499         0.000353      0.000042     -0.000097
      3.68240      7.76319     12.52251        -0.000604     -0.000117     -0.000878
      6.41428      2.25522     12.41199        -0.000356     -0.000008     -0.000190
      3.48510      3.62149      4.93101        -0.000007      0.000176      0.000118
      5.91083      5.31687     12.79444        -0.000911      0.000164     -0.000565
      6.43154      6.08097      6.27553         0.001198      0.000131     -0.000034
      7.64617     10.74159     15.86116         0.000601      0.000201     -0.000617
      4.80948      2.87438     15.86234         0.000823      0.000206     -0.000645
      2.37247      1.27482      1.50918         0.000623      0.000329     -0.000527
      5.15119      2.85537      1.51219         0.000826      0.000329     -0.000626
      7.61015      7.59678     15.86574         0.000671      0.000254     -0.000491
      2.44978      7.56868      1.51074         0.000763      0.000411     -0.000576
      0.81055      7.51965      4.85490         0.000641      0.000064     -0.000406
      3.58325      9.23664     11.08816         0.000455      0.000171     -0.000454
      6.26832      2.57862      6.73589        -0.000023      0.000975      0.000603
      4.25340      7.97460      4.70776         0.000875     -0.000058     -0.000240
      4.88013      9.15745     15.85961         0.000810      0.000360     -0.000559
      7.57751      4.46221     15.86160         0.000707      0.000223     -0.000805
      5.22986      9.15339      1.49687         0.000687      0.000279     -0.000923
      2.41770      4.42269      1.51323         0.000586      0.000171     -0.000492
      4.83337      6.01688     15.87935         0.000663      0.000171     -0.000567
      5.18664      6.01255      1.51913         0.000808      0.000196     -0.000538
      6.41271      8.84620      9.46302        -0.000118      0.001174      0.002583
      3.83317      1.91304      6.69097         0.002494     -0.000762     -0.000574
      6.06740      3.97343     10.65908         0.000377      0.000875     -0.000240
      3.37589      1.88734     12.52841        -0.001803     -0.002087      0.000460
      1.01548      3.96386      4.82253        -0.003689      0.000455      0.001021
      3.60378      6.47981      7.91014        -0.000871      0.000517      0.004985
      2.97446      2.84658     17.42242        -0.000072     -0.000878      0.001299
      5.78219      7.59041     17.43248        -0.000096     -0.000677      0.000624
      3.04769      9.13001     17.42723        -0.000207     -0.000933      0.000513
      5.74597      4.44085     17.43175        -0.000304     -0.001173      0.001329
      3.00383      5.99002     17.44053         0.000149     -0.000873      0.001465
      5.81408     10.73183     17.42872         0.000321     -0.001032      0.000794
 -----------------------------------------------------------------------------------
    total drift:                               -0.004267      0.010593      0.014004
```

Strain 6 reversed is ε₆ = −1.5%.

```
point 1
DAV:  12    -0.712980989226E+03   -0.84865E-06   -0.97271E-06  2352   0.302E-02
   1 F= -.71298099E+03 E0= -.71298099E+03  d E =-.458801E-33
  in kB      -1.81795    -2.45903    -1.52252     7.46517     0.15611    -0.15179
  largest force 106.7 meV/Å
point 2
DAV:  16    -0.712986720229E+03   -0.47517E-06   -0.47957E-06  2544   0.214E-02
   1 F= -.71298672E+03 E0= -.71298672E+03  d E =-.240111E-47
  in kB      -1.61141    -2.11834    -1.69668     5.78774    -0.04918     0.23788
  largest force 28.5 meV/Å
point 3
DAV:  11    -0.712987137555E+03    0.44517E-06   -0.80153E-06  2968   0.196E-02
   1 F= -.71298714E+03 E0= -.71298714E+03  d E =-.941617E-38
  in kB      -1.50688    -2.25632    -1.61483     5.83193    -0.02315     0.24065
  largest force 15.1 meV/Å
point 4
DAV:  18    -0.712986256893E+03    0.14619E-06   -0.27216E-06  2112   0.166E-02
   1 F= -.71298626E+03 E0= -.71298626E+03  d E =-.548731E-28
  in kB      -1.49934    -2.28719    -1.70895     5.88937     0.03091     0.25268
  largest force 42.6 meV/Å
point 5
DAV:  15    -0.712987348299E+03    0.20026E-05   -0.45828E-06  2432   0.228E-02
   1 F= -.71298735E+03 E0= -.71298735E+03  d E =-.366755E-22
  in kB      -1.49456    -2.18398    -1.66623     5.90362    -0.00350     0.23541
  largest force 25.4 meV/Å
point 6
DAV:  14    -0.712986482435E+03    0.14504E-06   -0.93073E-07  1992   0.154E-02
   1 F= -.71298648E+03 E0= -.71298648E+03  d E =-.818052E-20
  in kB      -1.52666    -1.95030    -1.71875     6.13428     0.03845     0.18536
  largest force 45.7 meV/Å
point 7
DAV:  14    -0.712987424304E+03   -0.11465E-06   -0.10369E-06  1944   0.169E-02
   1 F= -.71298742E+03 E0= -.71298742E+03  d E =-.573078E-17
  in kB      -1.55635    -2.18003    -1.67019     5.87510    -0.01327     0.25749
  largest force 10.6 meV/Å
point 8
DAV:  14    -0.712987425057E+03   -0.14088E-06   -0.10780E-06  1752   0.144E-02
   1 F= -.71298743E+03 E0= -.71298743E+03  d E =-.609523E-16
  in kB      -1.57260    -2.14539    -1.70668     5.86454    -0.00991     0.25562
  largest force 11.6 meV/Å
point 9
DAV:  14    -0.712987232795E+03   -0.47658E-07   -0.88114E-07  1800   0.148E-02
   1 F= -.71298723E+03 E0= -.71298723E+03  d E =-.270255E-15
  in kB      -1.54749    -2.13731    -1.72486     5.84077    -0.00683     0.25014
  largest force 18.8 meV/Å
point 10
DAV:  14    -0.712987485006E+03   -0.14823E-06   -0.12939E-06  1776   0.162E-02
   1 F= -.71298749E+03 E0= -.71298749E+03  d E =-.947270E-15
  in kB      -1.53968    -2.19519    -1.69673     5.88063    -0.01591     0.24545
  largest force 8.9 meV/Å
point 11
DAV:  14    -0.712987474787E+03   -0.86453E-07   -0.77688E-07  1608   0.128E-02
   1 F= -.71298747E+03 E0= -.71298747E+03  d E =-.217979E-14
  in kB      -1.51313    -2.26261    -1.68659     5.86752    -0.01478     0.24843
  largest force 16.2 meV/Å
point 12
DAV:  14    -0.712987521154E+03   -0.48814E-07   -0.60601E-07  1536   0.133E-02
   1 F= -.71298752E+03 E0= -.71298752E+03  d E =-.311593E-14
  in kB      -1.53084    -2.19112    -1.68054     5.84335    -0.01272     0.26023
  largest force 7.2 meV/Å
point 13
DAV:  14    -0.712987435908E+03   -0.58899E-07   -0.10995E-06  1728   0.173E-02
   1 F= -.71298744E+03 E0= -.71298744E+03  d E =-.117336E-14
  in kB      -1.58024    -2.09171    -1.71127     5.79930     0.00591     0.26579
  largest force 17.1 meV/Å
point 14
DAV:  14    -0.712987523897E+03   -0.10484E-06   -0.10543E-06  1560   0.180E-02
   1 F= -.71298752E+03 E0= -.71298752E+03  d E =-.172861E-14
  in kB      -1.55137    -2.15604    -1.68726     5.86215     0.00076     0.24937
  largest force 10.2 meV/Å
point 15
DAV:  14    -0.712987446363E+03   -0.86584E-07   -0.75654E-07  1728   0.148E-02
   1 F= -.71298745E+03 E0= -.71298745E+03  d E =-.430027E-14
  in kB      -1.53650    -2.24193    -1.69878     5.81051    -0.02029     0.29186
  largest force 9.7 meV/Å
point 16
DAV:  14    -0.712987280396E+03   -0.93125E-07   -0.86309E-07  1728   0.176E-02
   1 F= -.71298728E+03 E0= -.71298728E+03  d E =-.101199E-14
  in kB      -1.57805    -2.19531    -1.73742     5.76880     0.00459     0.28865
  largest force 15.8 meV/Å
point 17
DAV:  14    -0.712987496943E+03   -0.12240E-06   -0.91914E-07  1656   0.182E-02
   1 F= -.71298750E+03 E0= -.71298750E+03  d E =-.321945E-14
  in kB      -1.58391    -2.17336    -1.70910     5.79615    -0.01514     0.28313
  largest force 8.1 meV/Å
point 18
DAV:  14    -0.712987456221E+03   -0.94209E-07   -0.74026E-07  1632   0.110E-02
   1 F= -.71298746E+03 E0= -.71298746E+03  d E =-.314626E-14
  in kB      -1.60381    -2.08255    -1.71809     5.80008    -0.00728     0.26522
  largest force 16.7 meV/Å
point 19
DAV:  14    -0.712987520775E+03   -0.98480E-07   -0.88365E-07  1656   0.155E-02
   1 F= -.71298752E+03 E0= -.71298752E+03  d E =-.584349E-14
  in kB      -1.54056    -2.20404    -1.68900     5.84564    -0.01253     0.26031
  largest force 10.1 meV/Å
point 20
DAV:  14    -0.712987521202E+03   -0.49185E-08   -0.15978E-07  1440   0.712E-03
   1 F= -.71298752E+03 E0= -.71298752E+03  d E =-.585340E-14
  in kB      -1.51890    -2.18149    -1.66814     5.84546    -0.01290     0.26051
  largest force 7.6 meV/Å
```

The last point's cell, positions and forces are:

```
  volume of cell :      908.62
      direct lattice vectors                 reciprocal lattice vectors
     5.508321000 -0.041067800 -0.003203300     0.181534038  0.000679072 -0.025015837
    -0.035180400  9.434367600  0.000806300     0.000784734  0.105999188 -0.009547957
     2.403456000  1.557053500 17.483581700     0.000033224 -0.000004764  0.057192375

 POSITION                                       TOTAL-FORCE (eV/Angst)
 -----------------------------------------------------------------------------------
      2.06931      8.74516      7.98735         0.001497     -0.000782     -0.000556
      6.41091      1.25191      9.37705         0.002399     -0.003421      0.001194
      4.91990      8.83153      8.03772         0.001110      0.000021      0.002343
      2.19852      6.45484      9.39280        -0.001006      0.000555      0.000126
      3.40036      4.48264      7.97446        -0.002054     -0.000633     -0.000565
      4.85945      6.32438      9.33632        -0.000927     -0.001082      0.001706
      5.65920      7.24768     12.67466         0.000063      0.001246     -0.001318
      3.69055      3.18300     10.55569         0.001761     -0.001417     -0.000665
      3.95435      0.47494      4.56245        -0.000678     -0.000795      0.001085
      3.59237      7.66062     12.51700        -0.000596      0.000602     -0.001029
      6.45929      2.17024     12.42946         0.000982      0.000350     -0.000385
      3.35825      3.54437      4.91418        -0.001229     -0.000512     -0.000155
      5.85705      5.23373     12.79660         0.002287     -0.000394      0.000080
      6.31623      6.00745      6.26740        -0.001902      0.000753      0.000272
      7.48727     10.63340     15.86007        -0.000030      0.000928      0.000066
      4.76750      2.80823     15.86156        -0.000357      0.000896      0.000095
      2.35368      1.24434      1.50830        -0.000078      0.000993      0.000287
      5.10852      2.78365      1.51168        -0.000052      0.000899     -0.000284
      7.49706      7.48905     15.86556        -0.000167      0.000942      0.000216
      2.33695      7.53820      1.51040         0.000090      0.001098      0.000339
      0.67903      7.54167      4.86250         0.000218     -0.001375     -0.000809
      3.46873      9.14261     11.09367         0.000376     -0.000229     -0.000446
      6.12773      2.53724      6.78650         0.000699      0.000381     -0.001223
      4.11605      7.89848      4.70818        -0.001993     -0.000411      0.000195
      4.74337      9.09027     15.85889        -0.000025      0.001044      0.000333
      7.51167      4.35495     15.86174        -0.000159      0.001038      0.000272
      5.09337      9.08165      1.49647        -0.000181      0.000660     -0.000070
      2.35089      4.39234      1.51381        -0.000115      0.000908      0.000043
      4.74342      5.94974     15.87853        -0.000143      0.001034      0.000339
      5.09701      5.94116      1.51880        -0.000155      0.000852      0.000252
      6.28692      8.74900      9.45984         0.001024      0.000512     -0.003087
      3.71146      1.84442      6.68251         0.000409     -0.000715      0.000515
      6.10685      3.88030     10.66763         0.000662      0.000164      0.001268
      3.41198      1.81214     12.51242         0.000293     -0.000724      0.002148
      0.89806      3.95401      4.83597        -0.005915      0.004480      0.001388
      3.48976      6.42099      7.91715        -0.001204      0.001160     -0.003233
      2.93212      2.81730     17.42158         0.000519     -0.001507     -0.000986
      5.66857      7.51908     17.43224         0.000988     -0.001352      0.000621
      2.91128      9.10035     17.42721         0.001092     -0.001271      0.000777
      5.67963      4.37016     17.43167         0.000803     -0.001527     -0.001266
      2.91403      5.96076     17.44037         0.000839     -0.001817      0.000372
      5.65412     10.66057     17.42762         0.000853     -0.001554     -0.000256
 -----------------------------------------------------------------------------------
    total drift:                                0.000673      0.024982      0.027474
```

### From the stresses to their changes

With a finite basis, VASP's normal stresses carry an offset, which its energies don't, and which falls as one over the volume. It can be read from any strain that changes the volume, provided that both its cells settled and stayed in the same state. Between the two signs, Simpson's rule gives the work per volume as (σ₊ + 4σ₀ + σ₋)·ε/3, and the excess of that over the rise in energy per volume, divided by the change in relative volume, is the offset.

| strain | work (MPa) | rise in energy (MPa) | change in relative volume | offset (GPa) |
| --- | --- | --- | --- | --- |
| 1 | 2.83 | -0.49 | 0.020 | 0.166 |
| 2 | 2.97 | -0.36 | 0.020 | 0.166 |
| 3 | 2.97 | -0.42 | 0.020 | 0.169 |

Their median, 0.166 GPa, times the unstrained volume over the cell's own, is taken off every normal stress from here on. The values span 0.003 GPa. That leaves the unstrained cell with a stress of -0.011 -0.006 -0.010 0.003 -0.004 0.007 GPa.

Strain 1. Less the offset, the relaxed stress is 1.140 0.251 0.034 0.005 0.003 -0.013 GPa, and the opposite strain's -1.246 -0.277 -0.061 0.003 -0.004 0.011. Half their difference is 1.193 0.264 0.048 0.001 0.004 -0.012 GPa. From the first points, with the atoms clamped, it is 1.895 0.466 0.600 -0.014 0.021 -0.036 GPa. The atoms relaxed away from where the strain put them. Taking half the difference between the two signs, the root mean square and the largest shift of each element are, in mÅ: F 15.3 and 17.9; S 15.5 and 29.0; Sb 15.1 and 19.6; W 1.9 and 2.0.

Strain 2. Less the offset, the relaxed stress is 0.253 1.114 0.075 -0.002 0.004 -0.043 GPa, and the opposite strain's -0.273 -1.199 -0.110 0.011 -0.004 0.040. Half their difference is 0.263 1.156 0.093 -0.007 0.004 -0.041 GPa. From the first points, with the atoms clamped, it is 0.463 2.020 0.646 -0.118 0.010 -0.067 GPa. The atoms relaxed away from where the strain put them. Taking half the difference between the two signs, the root mean square and the largest shift of each element are, in mÅ: F 15.6 and 24.8; S 18.2 and 33.7; Sb 11.3 and 18.0; W 2.3 and 2.5.

Strain 3. Less the offset, the relaxed stress is 0.035 0.080 0.236 -0.001 0.002 -0.011 GPa, and the opposite strain's -0.061 -0.100 -0.303 0.006 -0.003 0.008. Half their difference is 0.048 0.090 0.269 -0.003 0.003 -0.010 GPa. From the first points, with the atoms clamped, it is 0.600 0.649 1.747 -0.086 -0.003 -0.002 GPa. The atoms relaxed away from where the strain put them. Taking half the difference between the two signs, the root mean square and the largest shift of each element are, in mÅ: F 19.8 and 33.1; S 14.3 and 17.5; Sb 16.4 and 25.4; W 3.8 and 4.1.

Strain 4. Less the offset, the relaxed stress is -0.007 -0.017 -0.021 0.061 -0.001 0.005 GPa, and the opposite strain's -0.011 0.006 -0.011 -0.068 -0.008 0.000. Half their difference is 0.002 -0.011 -0.005 0.065 0.003 0.003 GPa. From the first points, with the atoms clamped, it is -0.021 -0.177 -0.129 1.210 -0.013 0.019 GPa. The atoms relaxed away from where the strain put them. Taking half the difference between the two signs, the root mean square and the largest shift of each element are, in mÅ: F 11.7 and 16.8; S 31.1 and 48.0; Sb 26.9 and 44.4; W 1.5 and 1.8.

Strain 5. Less the offset, the relaxed stress is -0.003 0.002 -0.018 0.008 0.096 0.020 GPa, and the opposite strain's -0.015 -0.014 -0.025 -0.001 -0.094 -0.028. Half their difference is 0.006 0.008 0.003 0.004 0.095 0.024 GPa. From the first points, with the atoms clamped, it is 0.033 0.017 -0.002 -0.014 1.140 -0.020 GPa. The atoms relaxed away from where the strain put them. Taking half the difference between the two signs, the root mean square and the largest shift of each element are, in mÅ: F 23.5 and 27.5; S 20.6 and 33.0; Sb 18.6 and 33.1; W 4.3 and 4.8.

Strain 6. Less the offset, the relaxed stress is -0.046 -0.079 -0.031 0.007 0.026 0.582 GPa, and the opposite strain's -0.014 0.052 0.000 0.001 -0.026 -0.585. Half their difference is -0.016 -0.065 -0.016 0.003 0.026 0.583 GPa. From the first points, with the atoms clamped, it is -0.053 -0.102 -0.004 0.019 -0.020 0.753 GPa. The atoms relaxed away from where the strain put them. Taking half the difference between the two signs, the root mean square and the largest shift of each element are, in mÅ: F 57.1 and 77.0; S 24.4 and 66.4; Sb 33.9 and 49.3; W 7.5 and 7.6.

### Checks

The energies give a second estimate of each strain's stiffness, ε·Cε/|ε|², which owes nothing to the stresses. It can be much noisier, since the number of plane waves changes in steps with the cell, and so is only a check against gross errors. The sag is the work done on a cell, by the trapezoid rule, less its rise in energy, as a mean over the two signs. It is near zero if the response is linear, and large if the atoms or electrons fell into another state.

| strain | stiffness from the stresses (GPa) | from the energies (GPa) | mean sag (meV/atom) | largest shift of an atom (mÅ) | largest stress that the fit misses (GPa) |
| --- | --- | --- | --- | --- | --- |
| 1 | 119.3 | 118.5 | 0.005 | 34.3 | 0.001 |
| 2 | 115.6 | 115.5 | 0.001 | 41.8 | 0.002 |
| 3 | 26.9 | 26.9 | 0.001 | 50.7 | 0.001 |
| 4 | 4.3 | 4.3 | 0.000 | 57.1 | 0.000 |
| 5 | 6.3 | 6.4 | -0.001 | 44.2 | 0.001 |
| 6 | 38.9 | 38.6 | 0.005 | 86.9 | 0.001 |

To test the k-mesh, strain 1's relaxed cells were calculated again on a 5×3×2 mesh, without relaxing further. Less the offset, the stress came out, in GPa, as:

```
strain 1          1.0965 0.2533 0.0237 0.0130 0.0074 -0.0049
strain 1 reversed -1.2875 -0.2790 -0.0783 0.0166 0.0017 0.0232
```

Divided by the strain's smallest component, 1%, the change in half their difference moves a constant by at most 0.34 GPa.

To test the strain's size, strain 6 was repeated at half of it.

For ε₆ = 0.75%, the points were:

```
point 1
DAV:  13    -0.713003988504E+03   -0.62471E-06   -0.51501E-06  2208   0.260E-02
   1 F= -.71300399E+03 E0= -.71300399E+03  d E =-.505010E-19
  in kB      -1.23784    -1.07386    -1.54144    -3.83602    -0.12655     0.13936
  largest force 54.0 meV/Å
point 2
DAV:  13    -0.713005733800E+03    0.58075E-06   -0.11382E-06  2112   0.174E-02
   1 F= -.71300573E+03 E0= -.71300573E+03  d E =-.891878E-45
  in kB      -1.43494    -1.35422    -1.58627    -2.91959     0.02728    -0.12440
  largest force 21.6 meV/Å
point 3
DAV:  15    -0.713005500856E+03   -0.12169E-05   -0.52219E-06  2424   0.204E-02
   1 F= -.71300550E+03 E0= -.71300550E+03  d E =-.532069E-28
  in kB      -1.52051    -1.51256    -1.46245    -2.62267    -0.06061    -0.19245
  largest force 21.9 meV/Å
point 4
DAV:  18    -0.713005971865E+03   -0.14607E-06   -0.23777E-06  1840   0.195E-02
   1 F= -.71300597E+03 E0= -.71300597E+03  d E =-.562561E-20
  in kB      -1.29710    -1.14270    -1.35364    -2.93867    -0.04852    -0.09473
  largest force 5.7 meV/Å
point 5
DAV:  14    -0.713005973254E+03   -0.12248E-06   -0.82859E-07  1728   0.168E-02
   1 F= -.71300597E+03 E0= -.71300597E+03  d E =-.118151E-18
  in kB      -1.45824    -1.19524    -1.47258    -2.97647    -0.10886    -0.09818
  largest force 15.0 meV/Å
point 6
DAV:  14    -0.713006077409E+03   -0.12104E-06   -0.10663E-06  1584   0.188E-02
   1 F= -.71300608E+03 E0= -.71300608E+03  d E =-.503862E-18
  in kB      -1.45373    -1.28873    -1.48416    -2.95221    -0.05787    -0.10606
  largest force 9.0 meV/Å
point 7
DAV:  14    -0.713006045505E+03   -0.85653E-07   -0.11887E-06  1584   0.217E-02
   1 F= -.71300605E+03 E0= -.71300605E+03  d E =-.612989E-18
  in kB      -1.43834    -1.31767    -1.49141    -2.92453    -0.00601    -0.11686
  largest force 10.9 meV/Å
point 8
DAV:  14    -0.713006075756E+03   -0.11228E-06   -0.12275E-06  1560   0.200E-02
   1 F= -.71300608E+03 E0= -.71300608E+03  d E =-.535695E-18
  in kB      -1.44916    -1.26538    -1.47258    -2.94979    -0.04154    -0.11155
  largest force 5.9 meV/Å
point 9
DAV:  14    -0.713006090083E+03   -0.74891E-07   -0.84922E-07  1536   0.177E-02
   1 F= -.71300609E+03 E0= -.71300609E+03  d E =-.115261E-17
  in kB      -1.46148    -1.25448    -1.46428    -2.96565    -0.08629    -0.10485
  largest force 14.9 meV/Å
point 10
DAV:  14    -0.713006093050E+03   -0.95613E-07   -0.94937E-07  1608   0.165E-02
   1 F= -.71300609E+03 E0= -.71300609E+03  d E =-.655928E-18
  in kB      -1.44852    -1.29842    -1.48137    -2.92178    -0.02354    -0.12556
  largest force 18.9 meV/Å
point 11
DAV:  14    -0.713006083399E+03   -0.99084E-07   -0.74895E-07  1632   0.157E-02
   1 F= -.71300608E+03 E0= -.71300608E+03  d E =-.102250E-17
  in kB      -1.45690    -1.28607    -1.47425    -2.94210    -0.03568    -0.11539
  largest force 5.8 meV/Å
point 12
DAV:  14    -0.713006025678E+03   -0.10497E-06   -0.10260E-06  1632   0.174E-02
   1 F= -.71300603E+03 E0= -.71300603E+03  d E =-.161154E-17
  in kB      -1.46953    -1.21018    -1.46136    -2.97517    -0.09493    -0.10722
  largest force 11.3 meV/Å
point 13
DAV:  14    -0.713006105487E+03   -0.22819E-06   -0.20351E-06  1632   0.123E-02
   1 F= -.71300611E+03 E0= -.71300611E+03  d E =-.321928E-17
  in kB      -1.47822    -1.26400    -1.47949    -2.94124    -0.07445    -0.12668
  largest force 9.0 meV/Å
point 14
DAV:  14    -0.713005960114E+03   -0.13604E-05   -0.19388E-06  1912   0.375E-02
   1 F= -.71300596E+03 E0= -.71300596E+03  d E =-.735244E-17
  in kB      -1.52399    -1.47343    -1.60160    -2.88031    -0.02414    -0.14553
  largest force 14.1 meV/Å
point 15
DAV:  14    -0.713006124190E+03   -0.75270E-07   -0.66258E-07  1680   0.137E-02
   1 F= -.71300612E+03 E0= -.71300612E+03  d E =-.246238E-17
  in kB      -1.43122    -1.26946    -1.48214    -2.93230    -0.05812    -0.12552
  largest force 5.8 meV/Å
point 16
DAV:  14    -0.713006095502E+03   -0.10918E-06   -0.11079E-06  1536   0.185E-02
   1 F= -.71300610E+03 E0= -.71300610E+03  d E =-.136058E-17
  in kB      -1.41065    -1.25849    -1.46638    -2.92207    -0.03609    -0.12503
  largest force 12.8 meV/Å
point 17
DAV:  14    -0.713006129800E+03   -0.94893E-07   -0.10063E-06  1464   0.182E-02
   1 F= -.71300613E+03 E0= -.71300613E+03  d E =-.234321E-17
  in kB      -1.43934    -1.27141    -1.46524    -2.92952    -0.05419    -0.11804
  largest force 10.9 meV/Å
point 18
DAV:  14    -0.713006107617E+03   -0.13333E-06   -0.98283E-07  1512   0.144E-02
   1 F= -.71300611E+03 E0= -.71300611E+03  d E =-.128161E-17
  in kB      -1.42243    -1.28171    -1.47603    -2.92513    -0.03607    -0.12145
  largest force 13.6 meV/Å
point 19
DAV:  14    -0.713006124085E+03   -0.82488E-07   -0.84949E-07  1464   0.160E-02
   1 F= -.71300612E+03 E0= -.71300612E+03  d E =-.397039E-17
  in kB      -1.43153    -1.27031    -1.47966    -2.93370    -0.05720    -0.12556
  largest force 6.9 meV/Å
point 20
DAV:  14    -0.713006124558E+03   -0.24687E-07   -0.18941E-07  1392   0.867E-03
   1 F= -.71300612E+03 E0= -.71300612E+03  d E =-.470990E-17
  in kB      -1.42577    -1.26815    -1.47586    -2.93317    -0.05801    -0.12538
  largest force 3.4 meV/Å
```

For ε₆ = −0.75%, the points were:

```
point 1
DAV:  14    -0.713004394124E+03   -0.66034E-06   -0.91710E-06  2432   0.282E-02
   1 F= -.71300439E+03 E0= -.71300439E+03  d E =-.605327E-43
  in kB      -1.80680    -2.11489    -1.61569     3.69563     0.06106    -0.05718
  largest force 53.6 meV/Å
point 2
DAV:  12    -0.713005708479E+03   -0.67135E-07   -0.96430E-06  3072   0.169E-02
   1 F= -.71300571E+03 E0= -.71300571E+03  d E =-.793265E-17
  in kB      -1.65220    -1.92080    -1.60973     2.91331    -0.03572     0.12144
  largest force 10.2 meV/Å
point 3
DAV:   8    -0.713005744354E+03    0.12315E-05   -0.14275E-05  3368   0.329E-02
   1 F= -.71300574E+03 E0= -.71300574E+03  d E =-.376062E-58
  in kB      -1.67417    -2.00876    -1.60463     2.97835    -0.04921     0.10900
  largest force 11.1 meV/Å
point 4
DAV:   8    -0.713005586437E+03    0.20973E-05   -0.19355E-05  3032   0.318E-02
   1 F= -.71300559E+03 E0= -.71300559E+03  d E =-.123229E-52
  in kB      -1.69063    -1.99918    -1.67051     3.08286    -0.01388     0.06995
  largest force 10.8 meV/Å
point 5
DAV:  14    -0.713005807283E+03   -0.10989E-06   -0.86761E-07  1776   0.157E-02
   1 F= -.71300581E+03 E0= -.71300581E+03  d E =-.173353E-41
  in kB      -1.65243    -1.96754    -1.61164     3.04001    -0.02494     0.08396
  largest force 6.0 meV/Å
point 6
DAV:  14    -0.713005820602E+03   -0.95999E-07   -0.98674E-07  1704   0.194E-02
   1 F= -.71300582E+03 E0= -.71300582E+03  d E =-.710047E-32
  in kB      -1.68037    -1.97510    -1.67068     3.04867    -0.01895     0.07264
  largest force 11.6 meV/Å
point 7
DAV:  14    -0.713005833614E+03   -0.51223E-07   -0.76127E-07  1592   0.139E-02
   1 F= -.71300583E+03 E0= -.71300583E+03  d E =-.271939E-24
  in kB      -1.63976    -1.95486    -1.61801     2.99843    -0.03120     0.08930
  largest force 6.2 meV/Å
point 8
DAV:  14    -0.713005838466E+03   -0.13790E-06   -0.16477E-06  1624   0.142E-02
   1 F= -.71300584E+03 E0= -.71300584E+03  d E =-.582945E-19
  in kB      -1.62014    -1.95066    -1.58239     3.00312    -0.03507     0.09962
  largest force 8.0 meV/Å
point 9
DAV:  14    -0.713005843868E+03   -0.96654E-07   -0.86526E-07  1560   0.185E-02
   1 F= -.71300584E+03 E0= -.71300584E+03  d E =-.776291E-16
  in kB      -1.62580    -1.92994    -1.61823     2.98556    -0.02561     0.10310
  largest force 9.1 meV/Å
point 10
DAV:  14    -0.713005840169E+03   -0.58717E-07   -0.58346E-07  1536   0.118E-02
   1 F= -.71300584E+03 E0= -.71300584E+03  d E =-.228184E-14
  in kB      -1.63654    -1.93718    -1.62397     3.00016    -0.02541     0.09678
  largest force 5.5 meV/Å
point 11
DAV:  14    -0.713005852173E+03   -0.83011E-07   -0.74002E-07  1536   0.154E-02
   1 F= -.71300585E+03 E0= -.71300585E+03  d E =-.412002E-14
  in kB      -1.61742    -1.94024    -1.59259     3.00981    -0.02638     0.09647
  largest force 5.9 meV/Å
point 12
DAV:  14    -0.713005838704E+03   -0.12918E-06   -0.10303E-06  1488   0.170E-02
   1 F= -.71300584E+03 E0= -.71300584E+03  d E =-.818289E-14
  in kB      -1.59924    -1.91962    -1.58860     2.96214    -0.02973     0.11687
  largest force 5.5 meV/Å
point 13
DAV:  16    -0.713005119096E+03    0.83094E-06   -0.24851E-06  1992   0.225E-02
   1 F= -.71300512E+03 E0= -.71300512E+03  d E =-.623620E-14
  in kB      -1.58482    -1.96026    -1.62817     2.75733    -0.03272     0.20682
  largest force 29.6 meV/Å
point 14
DAV:  18    -0.713005748570E+03   -0.12928E-05   -0.15046E-06  1704   0.166E-02
   1 F= -.71300575E+03 E0= -.71300575E+03  d E =-.117105E-13
  in kB      -1.64660    -1.95085    -1.66868     2.91165     0.00183     0.11526
  largest force 45.4 meV/Å
point 15
DAV:  14    -0.713005809915E+03    0.55566E-07   -0.10865E-06  1608   0.167E-02
   1 F= -.71300581E+03 E0= -.71300581E+03  d E =-.794850E-14
  in kB      -1.61943    -1.91912    -1.63265     2.99896    -0.00893     0.09815
  largest force 10.2 meV/Å
point 16
DAV:  14    -0.713005624797E+03   -0.94042E-07   -0.13719E-06  1824   0.200E-02
   1 F= -.71300562E+03 E0= -.71300562E+03  d E =-.834718E-13
  in kB      -1.62885    -1.94646    -1.57222     2.89763    -0.06562     0.13379
  largest force 16.4 meV/Å
point 17
DAV:  14    -0.713005852122E+03   -0.13959E-06   -0.14522E-06  1680   0.229E-02
   1 F= -.71300585E+03 E0= -.71300585E+03  d E =-.200595E-13
  in kB      -1.62665    -1.91940    -1.61642     2.96883    -0.01836     0.10422
  largest force 13.5 meV/Å
point 18
DAV:  14    -0.713005835849E+03    0.22410E-08   -0.11980E-06  1512   0.165E-02
   1 F= -.71300584E+03 E0= -.71300584E+03  d E =-.239655E-13
  in kB      -1.62666    -1.94137    -1.61762     2.94849    -0.01439     0.10091
  largest force 13.9 meV/Å
point 19
DAV:  14    -0.713005839889E+03   -0.90949E-07   -0.80613E-07  1536   0.160E-02
   1 F= -.71300584E+03 E0= -.71300584E+03  d E =-.218166E-13
  in kB      -1.64165    -1.93696    -1.62531     2.99904    -0.02494     0.09828
  largest force 6.0 meV/Å
point 20
DAV:  14    -0.713005840488E+03   -0.20918E-07   -0.21135E-07  1464   0.813E-03
   1 F= -.71300584E+03 E0= -.71300584E+03  d E =-.219268E-13
  in kB      -1.64270    -1.94115    -1.62792     2.99947    -0.02556     0.09784
  largest force 3.9 meV/Å
```

Less the offset, the relaxed stress is -0.024 -0.040 -0.019 0.006 0.013 0.293 GPa, and the opposite strain's -0.002 0.028 -0.004 0.003 -0.010 -0.300. Half their difference is -0.011 -0.034 -0.008 0.002 0.011 0.297 GPa. Doubled, that is -0.022 -0.067 -0.015 0.003 0.022 0.593 GPa, against the whole strain's -0.016 -0.065 -0.016 0.003 0.026 0.583. The difference has a part of 0.0023 GPa that is common to the three normal stresses, and at most 0.0100 GPa besides. The first is read as noise in the pressure, which any strain would have, and over a normal strain of 1% it is 0.23 GPa in a constant. The second holds noise as well as any curvature, and over the whole strain's smallest component, 1.5%, it is 0.67 GPa.

### The tensor

A least-squares fit of a tensor with the crystal's symmetry to all these stresses has 15 to spare. It leaves at most 0.15 GPa unexplained in a constant, and a standard deviation of 0.09 GPa. With the atoms relaxed it is, in GPa:

```
   119.3     26.4      4.8      0.1      0.4     -1.1
    26.4    115.6      9.1     -0.7      0.5     -4.3
     4.8      9.1     26.9     -0.3      0.2     -1.0
     0.1     -0.7     -0.3      4.3      0.3      0.2
     0.4      0.5      0.2      0.3      6.3      1.7
    -1.1     -4.3     -1.0      0.2      1.7     38.9
```

With the atoms clamped it is:

```
   189.5     46.4     60.0     -1.4      2.2     -3.5
    46.4    202.0     64.7    -11.8      1.1     -6.8
    60.0     64.7    174.7     -8.6     -0.2     -0.3
    -1.4    -11.8     -8.6     80.6     -0.9      1.2
     2.2      1.1     -0.2     -0.9     76.0     -1.3
    -3.5     -6.8     -0.3      1.2     -1.3     50.2
```

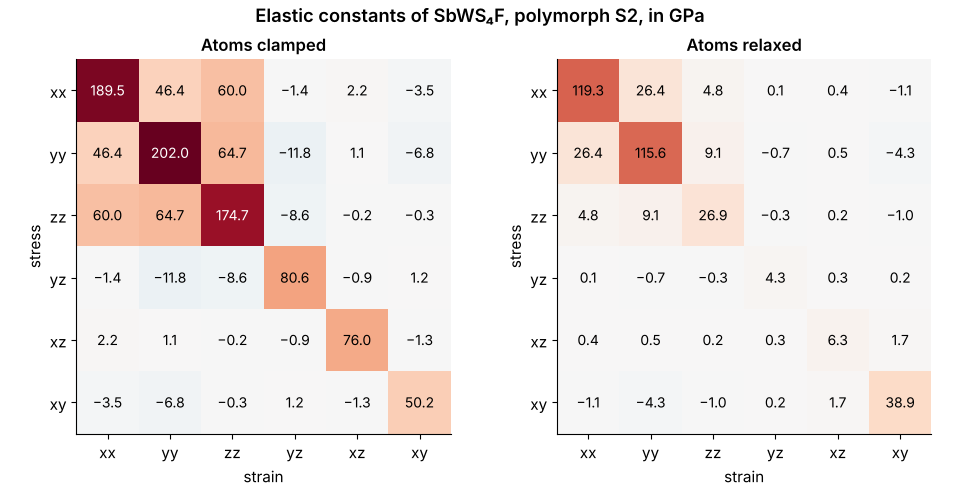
The elastic constants of polymorph S2 in GPa, with the atoms carried along by the strain (left) and after they relax (right). The atoms' own relaxation lowers the six diagonal constants by 23 to 95%.

The error bar of a constant is taken as the root of the summed squares of the fit's scatter, the change with the mesh and the change with the size of the strain, which is √(0.09² + 0.34² + 0.67²) = 0.75 GPa. A constant with an index of 1, 2 or 3 also has the noise in the pressure, which makes √(0.75² + 0.23²) = 0.79 GPa. It covers those alone, as far as the runs here test them. It leaves out the cutoff, the Fourier grids, the limit on forces, the stress left in the unstrained cell, the functional's error and the effect of temperature.

A crystal is mechanically stable if every strain costs energy, which needs all six eigenvalues to be positive in Kelvin's form, where each shear's row and column is multiplied by √2. They are 8.5, 12.5, 26.0, 76.7, 92.0 and 145.1 GPa. It is mechanically stable, since the tensor's least eigenvalue is 8.5 GPa, for a strain in the proportions ε₄ = 1, ε₅ = −0.13. This tests uniform strains only. The atoms relax within each strained cell's own size and symmetry, so an unstable vibration need not show.

In 2 of the 15 cells the relaxation stopped above the limit on forces, at up to 8 meV/Å.

### A polycrystal's moduli

The compliance is the tensor's inverse. In 1/TPa it is:

```
    8.85    -1.95    -0.91    -0.66    -0.35     0.03
   -1.95     9.36    -2.77     1.44    -0.81     0.93
   -0.91    -2.77    38.29     2.53    -1.51     0.75
   -0.66     1.44     2.53   233.30    -9.43    -0.46
   -0.35    -0.81    -1.51    -9.43   160.33    -7.00
    0.03     0.93     0.75    -0.46    -7.00    26.15
```

Voigt's bound gives every grain the same strain. With A = C₁₁ + C₂₂ + C₃₃ = 261.9, B = C₁₂ + C₁₃ + C₂₃ = 40.3 and D = C₄₄ + C₅₅ + C₆₆ = 49.5 GPa, the bulk modulus is (A + 2B)/9 = 38.0 GPa and the shear modulus (A − B + 3D)/15 = 24.7 GPa. Reuss's bound gives every grain the same stress. The same sums of the compliance are A′ = 56.50, B′ = -5.63 and D′ = 419.77 per TPa, so the bulk modulus is 1/(A′ + 2B′) = 22.1 GPa and the shear modulus 15/(4A′ − 4B′ + 3D′) = 9.9 GPa.

Hill's means of the two bounds are K = 30.1 GPa and G = 17.3 GPa. Young's modulus is then 9KG/(3K + G) = 43.6 GPa, and Poisson's ratio (3K − 2G)/(6K + 2G) = 0.258. The universal index of anisotropy comes from the ratios of the bounds, as 5 × 24.678/9.948 + 38.042/22.099 − 6 = 8.12, where an isotropic solid has 0. The bounds are so far apart that the means are only a rough guide.

Pugh's ratio K/G is 1.74. The larger it is, the more easily the crystal shears for its resistance to compression.

### How it depends on direction

Written with four indices, C_ijkl is the entry of Voigt's matrix, and S_ijkl is that of the compliance above, halved for each of its two pairs of indices that is a shear. Along a unit vector n, Young's modulus is 1/(S_ijkl n_i n_j n_k n_l), and the linear compressibility, by which a pressure shortens that direction, is S_ijkk n_i n_j. The shear modulus and Poisson's ratio also depend on a second direction at right angles, so the table has their ranges. The squares of the three sound speeds are the eigenvalues of C_ijkl n_j n_l over the density. The directions are those of the conventional cell.

| direction | Young's modulus (GPa) | linear compressibility (1/TPa) | shear modulus (GPa) | Poisson's ratio | sound speeds (km/s) |
| --- | --- | --- | --- | --- | --- |
| [1 0 0] | 113.0 | 6.00 | 6.2 to 38.8 | 0.09 to 0.23 | 1.12, 2.80, 4.90 |
| [0 1 0] | 106.8 | 4.65 | 4.3 to 38.3 | 0.19 to 0.31 | 0.93, 2.79, 4.83 |
| [0 0 1] | 24.6 | 33.80 | 4.4 to 6.8 | 0.04 to 0.13 | 1.02, 1.37, 2.31 |
| [1 1 0] | 94.2 | 5.74 | 4.8 to 45.0 | 0.06 to 0.40 | 1.01, 3.02, 4.61 |
| [1 −1 0] | 106.6 | 4.24 | 4.5 to 42.0 | 0.14 to 0.41 | 0.96, 2.93, 4.87 |
| [1 0 1] | 20.7 | 28.87 | 5.0 to 10.6 | 0.04 to 0.36 | 1.43, 2.02, 2.45 |
| [1 0 −1] | 23.3 | 34.23 | 4.5 to 6.9 | 0.02 to 0.18 | 1.09, 1.43, 2.30 |
| [0 1 1] | 14.9 | 27.14 | 8.2 to 12.6 | 0.02 to 0.58 | 1.89, 1.92, 2.74 |
| [0 1 −1] | 17.3 | 27.62 | 7.0 to 7.9 | 0.02 to 0.50 | 1.51, 1.93, 2.46 |
| [1 1 1] | 16.0 | 24.35 | 7.7 to 17.0 | 0.00 to 0.61 | 1.86, 2.04, 3.02 |
| [1 1 −1] | 17.5 | 28.26 | 6.3 to 9.0 | 0.02 to 0.48 | 1.56, 1.93, 2.41 |
| [1 −1 1] | 16.6 | 24.00 | 7.1 to 12.4 | 0.04 to 0.56 | 1.86, 1.96, 2.79 |
| [1 −1 −1] | 14.4 | 27.33 | 8.6 to 12.5 | 0.02 to 0.59 | 1.87, 1.91, 2.82 |

Over all directions, given as Cartesian unit vectors, Young's modulus runs from 13.8 GPa along (-0.08, 0.64, 0.76) to 113.0 GPa along (1.00, 0.00, 0.00), and the linear compressibility runs from 4.09 per TPa along (-0.45, 0.89, -0.07) to 34.76 per TPa along (-0.04, 0.05, 1.00). The shear modulus runs from 4.3 to 45.7 GPa, and Poisson's ratio from -0.07 to 0.76. For some directions of pull it widens sideways, with a negative Poisson's ratio.

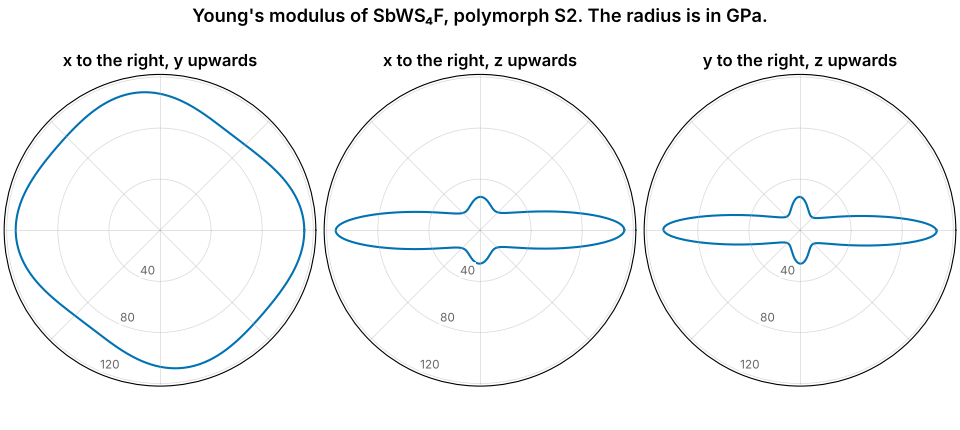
Young's modulus of polymorph S2 along each direction in the three Cartesian planes. An isotropic solid would give three equal circles. Over all directions, in these planes or not, it runs from 13.8 to 113.0 GPa.

### Sound and the Debye temperature

With the standard atomic masses, the cell's 2717.03 u in 908.67 Å³ make a density ρ of 4.965 g/cm³. In a polycrystal the longitudinal speed is √((K + 4G/3)/ρ) = 3.272 km/s and the transverse √(G/ρ) = 1.867 km/s. With these as v_l and v_t, Debye's mean speed is v = [(2/v_t³ + 1/v_l³)/3]^(−1/3) = 2.075 km/s. Averaging the single crystal's own 1/v³ over directions gives 1.725 km/s instead. With 42 atoms in the cell, Debye's wave number is k_D = (6π² N/V)^(1/3) = 1.3988 per Å, and the Debye temperature is ħ k_D v/k_B = 222 K. It governs the lattice's heat capacity at low temperatures, and ignores the optical branches.

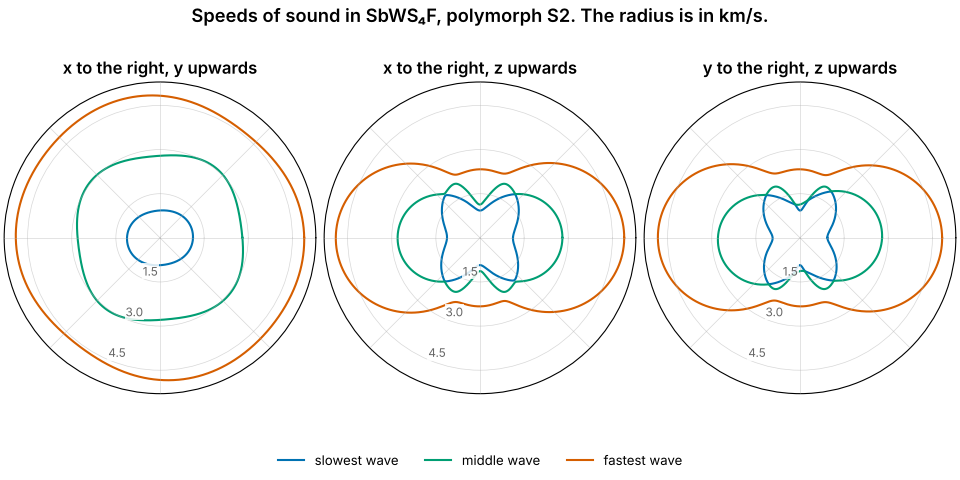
The phase speeds of the three sound waves of polymorph S2 along each direction in the three Cartesian planes. In these planes the slowest falls to 0.93 km/s, and the fastest reaches 4.90 km/s.

For error bars, the working above was repeated on 1,000 tensors. In each, every independent constant was shifted by a Gaussian draw with a standard deviation of 0.75 GPa. The noise in the pressure, 0.23 GPa, was drawn once for all the constants whose indices are both at most 3, and separately for each that has one such index. Half the range that holds the middle 68% of the results gives K = 30.1 ± 0.4 GPa, G = 17.3 ± 0.6 GPa, a Young's modulus of 43.6 ± 1.3 GPa, a Poisson's ratio of 0.258 ± 0.008, a longitudinal speed of 3.27 ± 0.03 km/s, a transverse speed of 1.87 ± 0.03 km/s and a Debye temperature of 222 ± 4 K. These leave out the uncertainty of Hill's mean itself, which the bounds put within ±8.0 GPa for K and ±7.4 GPa for G.

### Films

A film that is held to a substrate has an equal strain e in its plane and no stress on its faces. Its energy per volume is M e², where M is the plane's biaxial modulus, and its strain along the normal is proportional to e. The tensor gives these for the low-index planes:

| plane | biaxial modulus (GPa) | normal strain over e | energy at a misfit of 2% (meV/atom) |
| --- | --- | --- | --- |
| (1 0 0) | 75.6 | -0.31 | 4.1 |
| (0 1 0) | 72.0 | -0.34 | 3.9 |
| (0 0 1) | 140.1 | -0.51 | 7.6 |
| (1 1 0) | 72.4 | -0.47 | 3.9 |
| (1 0 1) | 73.7 | -0.38 | 4.0 |
| (1 0 −1) | 71.8 | -0.66 | 3.9 |
| (1 −1 0) | 66.4 | -0.33 | 3.6 |
| (0 1 1) | 67.0 | -0.77 | 3.6 |
| (0 1 −1) | 66.5 | -0.83 | 3.6 |
| (1 1 1) | 75.6 | -0.33 | 4.1 |
| (1 1 −1) | 67.5 | -0.81 | 3.6 |
| (1 −1 1) | 61.9 | -0.54 | 3.3 |
| (1 −1 −1) | 65.8 | -0.54 | 3.6 |

### How far to trust it

These are the constants of a perfect crystal at 0 K without vibrations. Warming usually softens a crystal, and pores soften a polycrystal much more. No error bar here covers the functional's own error. The cell has no centre of inversion, so a strain may polarise it. These constants are at zero electric field, and the sound speeds leave out the stiffening that such a polarisation would bring.

## Compression and biaxial strain of SbWS4F, polymorph S2

The elastic constants hold for small strains. These calculations go further, to see how the crystal stiffens under pressure, which of its bonds give way, and what it would cost to hold it to a substrate. They also follow its gap.

### The set-up

The settings and the unstrained structure are those of the elastic constants: VASP with plane waves up to 600 eV and r²SCAN+rVV10, in a cell of 42 atoms with a 4×2×1 k-mesh. There is no spin polarisation or spin–orbit coupling. Normal stresses first have the finite basis's offset taken off, which the strained cells put at 0.166 GPa, with tension positive, times the unstrained volume over the cell's own. The unstrained cell keeps a stress of -0.011 -0.006 -0.010 0.003 -0.004 0.007 GPa, with tension positive and in the order xx, yy, zz, yz, xz, xy. All pressures, stresses and energies here are counted from the unstrained cell's. A gap is the least over the k-mesh and the two k-points at which an earlier k-mesh had its band edges, so an edge that moved elsewhere, or to another k-point that was equivalent before the strain, would be missed. The k-points are in the calculated cell's reciprocal vectors. A relaxation starts from a guess in the open learned potential PET-OMat, as far as that stays near the start, and DFT takes it to forces under 10 meV/Å, or 20 after eight points. One that doesn't get there may end by repeating its best geometry. For each point the listings have VASP's last cycle, its energy in eV and its stress, and then the largest force. The stress is in kbar, in the order xx, yy, zz, xy, yz, zx, and is positive in compression, so a tenth of the mean of the first three is a pressure in GPa. The unstrained cell's last point was:

```
DAV:  14    -0.713012235110E+03   -0.19034E-07   -0.19156E-07  1575   0.738E-03
   1 F= -.71301224E+03 E0= -.71301224E+03  d E =-.195217E-26
  in kB      -1.55523    -1.60575    -1.55881    -0.07185    -0.03161     0.04081
```

The levels, in eV, are:

```
on the mesh  k = 0.0000 0.5000 0.0000  highest filled 4.1988  lowest empty 6.2372
on the mesh  k = 0.0000 0.0000 0.0000  highest filled 4.0976  lowest empty 5.9538
at an edge   k = 0.0000 0.3333 0.5000  highest filled 4.1791  lowest empty 6.2078
at an edge   k = 0.0000 0.0000 0.0000  highest filled 4.0976  lowest empty 5.9539
```

The gap is 5.9538 − 4.1988 = 1.7550 eV.

### Under pressure

At each pressure the cell and the atoms relax to the least enthalpy, E + PV. The cell keeps its atoms and whatever symmetry it has, so a transition that needs a larger or less symmetric one would not show. Space groups are those found within 0.01 Å.

At a target of 0.75 GPa the points were:

```
point 1
DAV:  14    -0.712789682088E+03   -0.95015E-06   -0.34727E-06  2152   0.222E-02
   1 F= -.71278968E+03 E0= -.71278968E+03  d E =-.183223E-73
  in kB       5.85917     6.07321     5.91345    -0.91684    -0.56597     0.45935
  largest force 213.9 meV/Å
point 2
DAV:  25    -0.712863283091E+03    0.51805E-08   -0.10045E-06  1984   0.180E-02
   1 F= -.71286328E+03 E0= -.71286328E+03  d E =-.731743E-37
  in kB       5.48990     5.18087     5.17973    -0.03043     0.11328     0.06111
  largest force 114.0 meV/Å
point 3
DAV:  33    -0.712900845054E+03    0.33280E-06   -0.16833E-05  3528   0.261E-02
   1 F= -.71290085E+03 E0= -.71290085E+03  d E =-.175625E-19
  in kB       4.67905     4.19019     4.48418     0.17259     0.13768    -0.08552
  largest force 240.0 meV/Å
point 4
DAV:  31    -0.712917177896E+03   -0.13288E-05   -0.11710E-05  2704   0.209E-02
   1 F= -.71291718E+03 E0= -.71291718E+03  d E =-.359140E-22
  in kB       4.25208     4.30463     4.15245     0.43507     0.06875    -0.23744
  largest force 326.7 meV/Å
point 5
DAV:  12    -0.712924860458E+03    0.23963E-06   -0.87530E-06  3056   0.301E-02
   1 F= -.71292486E+03 E0= -.71292486E+03  d E =-.962712E-19
  in kB       5.87386     6.03714     5.62189     0.28668     0.24822    -0.52130
  largest force 292.3 meV/Å
point 6
DAV:  15    -0.712930038311E+03    0.49100E-06   -0.59764E-06  2328   0.266E-02
   1 F= -.71293004E+03 E0= -.71293004E+03  d E =-.137719E-17
  in kB       6.79201     6.41848     6.95603     0.04374    -0.30153    -0.18299
  largest force 424.1 meV/Å
point 7
DAV:  43    -0.712940645593E+03    0.18854E-05   -0.91488E-06  2816   0.238E-02
   1 F= -.71294065E+03 E0= -.71294065E+03  d E =-.147444E-23
  in kB       5.60274     6.01875     6.41027     0.00648    -0.41479     0.47450
  largest force 146.8 meV/Å
point 8
DAV:  11    -0.712943987398E+03    0.56570E-06   -0.33349E-06  2240   0.202E-02
   1 F= -.71294399E+03 E0= -.71294399E+03  d E =-.164503E-18
  in kB       5.52894     5.47637     5.50938    -0.05604     0.04268    -0.23403
  largest force 128.6 meV/Å
point 9
DAV:  12    -0.712945761997E+03    0.15600E-05   -0.23585E-06  2264   0.249E-02
   1 F= -.71294576E+03 E0= -.71294576E+03  d E =-.184894E-18
  in kB       5.77727     5.50540     5.61078    -0.08543     0.20104    -0.16294
  largest force 94.6 meV/Å
point 10
DAV:   9    -0.712947916959E+03   -0.86523E-06   -0.18299E-05  3424   0.311E-02
   1 F= -.71294792E+03 E0= -.71294792E+03  d E =-.372980E-21
  in kB       6.28049     6.09511     6.41952    -0.03815    -0.10513     0.26540
  largest force 71.6 meV/Å
point 11
DAV:   9    -0.712949566273E+03    0.82856E-06   -0.62123E-06  2440   0.224E-02
   1 F= -.71294957E+03 E0= -.71294957E+03  d E =-.361640E-19
  in kB       5.70522     5.78326     5.75679    -0.10997    -0.08181     0.07253
  largest force 26.6 meV/Å
point 12
DAV:   8    -0.712949209604E+03   -0.14145E-05   -0.33823E-06  2312   0.252E-02
   1 F= -.71294921E+03 E0= -.71294921E+03  d E =-.114265E-18
  in kB       5.86040     5.79032     5.86365    -0.06495    -0.02055    -0.03776
  largest force 25.4 meV/Å
point 13
DAV:  13    -0.712949079218E+03    0.11840E-06   -0.46937E-06  2304   0.181E-02
   1 F= -.71294908E+03 E0= -.71294908E+03  d E =-.217905E-17
  in kB       5.92024     5.34867     5.86030     0.05249     0.11528    -0.22049
  largest force 77.8 meV/Å
point 14
DAV:  10    -0.712949831950E+03    0.13159E-05   -0.35779E-06  2280   0.231E-02
   1 F= -.71294983E+03 E0= -.71294983E+03  d E =-.120926E-18
  in kB       5.96791     5.88144     5.94570    -0.05840     0.01616     0.00569
  largest force 12.5 meV/Å
```

The last point's cell, positions and forces are:

```
  volume of cell :      881.91
      direct lattice vectors                 reciprocal lattice vectors
     5.484683497 -0.003048775  0.003158860     0.182340471 -0.000595912 -0.025828387
     0.029951383  9.403688535 -0.005514021     0.000064699  0.106335353 -0.009705894
     2.427229041  1.559303054 17.099514498    -0.000033664  0.000034400  0.058482834

 POSITION                                       TOTAL-FORCE (eV/Angst)
 -----------------------------------------------------------------------------------
      2.14986      8.71000      7.77491         0.008965      0.004703     -0.007320
      6.36721      1.26553      9.16754         0.006044      0.009372      0.001166
      4.98051      8.80117      7.81064        -0.000974     -0.000546      0.009617
      2.23926      6.42755      9.20635        -0.004106      0.000795      0.001655
      3.46764      4.46578      7.81196        -0.001519     -0.001178     -0.006596
      4.89300      6.32380      9.16999         0.007567      0.004307      0.001508
      5.73436      7.24847     12.38201         0.001609      0.000801      0.000411
      3.68715      3.20315     10.33899        -0.003352     -0.002263      0.001794
      3.89504      0.49342      4.48659         0.000691      0.001060      0.000259
      3.66455      7.63029     12.23007        -0.003432      0.000034      0.003386
      6.44927      2.18843     12.17328         0.001773     -0.002567     -0.004387
      3.38923      3.54405      4.80628         0.000856      0.000832      0.000075
      5.94247      5.23717     12.50020        -0.000703      0.001863      0.000146
      6.33824      6.01295      6.15788        -0.002668     -0.001417      0.001989
      7.54964     10.65818     15.47646         0.000035     -0.001544     -0.000854
      4.78984      2.84470     15.47809        -0.000570     -0.001448     -0.000351
      2.34604      1.28001      1.51485        -0.000243     -0.000850      0.000011
      5.10117      2.82868      1.51971         0.000563     -0.001092      0.000432
      7.53913      7.52542     15.48243         0.000053     -0.001579     -0.000298
      2.37428      7.55273      1.51226        -0.000411     -0.001656      0.000045
      0.71911      7.51790      4.75781         0.002609      0.001742     -0.003053
      3.53422      9.12399     10.82214         0.000580      0.001257     -0.006066
      6.15340      2.53155      6.63411        -0.002553      0.008922     -0.005225
      4.13233      7.88739      4.60907        -0.001484      0.000574      0.001542
      4.80930      9.10502     15.46971        -0.000716     -0.001589     -0.000303
      7.53324      4.40264     15.47974        -0.000362     -0.001364      0.000600
      5.13178      9.10842      1.49883         0.000491     -0.001241      0.000446
      2.36816      4.41802      1.51686        -0.000006     -0.001156     -0.000236
      4.78484      5.97477     15.49470        -0.000225     -0.001344     -0.000847
      5.11146      5.97794      1.52733        -0.000033     -0.000808     -0.000042
      6.33304      8.72840      9.25218        -0.006634     -0.003457     -0.003618
      3.71447      1.86323      6.60157        -0.001511     -0.003744     -0.001377
      6.12582      3.87406     10.38107         0.002581     -0.000830      0.001921
      3.42759      1.80470     12.27289        -0.000234      0.004567      0.002056
      0.92539      3.93764      4.69853        -0.000294     -0.007849      0.005827
      3.53967      6.40733      7.73006        -0.001522      0.006514      0.003836
      2.95966      2.83485     17.03743        -0.000359     -0.000603      0.000683
      5.71718      7.54225     17.04923         0.000183     -0.001635     -0.000158
      2.98265      9.09599     17.04000        -0.000365     -0.001060      0.000781
      5.70617      4.40271     17.05083         0.000278     -0.001575     -0.000060
      2.96210      5.96798     17.05708         0.000117     -0.000840     -0.000067
      5.72301     10.67291     17.04355        -0.000721     -0.002106      0.000672
 -----------------------------------------------------------------------------------
    total drift:                                0.003233     -0.023924      0.002323
```

The levels, in eV, are:

```
on the mesh  k = 0.0000 0.5000 0.0000  highest filled 4.5224  lowest empty 6.5257
on the mesh  k = 0.0000 0.0000 0.0000  highest filled 4.4210  lowest empty 6.3164
at an edge   k = 0.0000 0.3333 0.5000  highest filled 4.5065  lowest empty 6.5076
at an edge   k = 0.0000 0.0000 0.0000  highest filled 4.4210  lowest empty 6.3167
```

The gap is 6.3164 − 4.5224 = 1.7940 eV.

At a target of 2.00 GPa the points were:

```
point 1
DAV:  12    -0.712639920052E+03   -0.91350E-06   -0.53708E-06  2208   0.267E-02
   1 F= -.71263992E+03 E0= -.71263992E+03  d E =-.277784E-50
  in kB      18.27324    18.22243    17.69230    -0.63741    -0.21832     0.14949
  largest force 72.5 meV/Å
point 2
DAV:  45    -0.712668497654E+03   -0.10339E-05   -0.29898E-06  1992   0.177E-02
   1 F= -.71266850E+03 E0= -.71266850E+03  d E =-.118381E-48
  in kB      17.51717    17.43047    17.79854     0.29797    -0.02287    -0.01964
  largest force 109.5 meV/Å
point 3
DAV:  12    -0.712675881513E+03   -0.46224E-07   -0.26908E-06  2152   0.244E-02
   1 F= -.71267588E+03 E0= -.71267588E+03  d E =-.484827E-44
  in kB      17.94717    17.76754    18.21318     0.16067    -0.06580    -0.15008
  largest force 67.9 meV/Å
point 4
DAV:  15    -0.712671846563E+03    0.10704E-05   -0.35008E-06  2232   0.232E-02
   1 F= -.71267185E+03 E0= -.71267185E+03  d E =-.787910E-42
  in kB      18.34833    17.93281    18.35715    -0.05160    -0.05995    -0.20755
  largest force 78.5 meV/Å
point 5
DAV:  15    -0.712677561824E+03    0.21134E-06   -0.10262E-06  2016   0.178E-02
   1 F= -.71267756E+03 E0= -.71267756E+03  d E =-.229699E-39
  in kB      18.39065    18.56232    18.43597    -0.15556    -0.08623    -0.00086
  largest force 45.2 meV/Å
point 6
DAV:  10    -0.712680269103E+03    0.60346E-06   -0.75331E-06  2440   0.258E-02
   1 F= -.71268027E+03 E0= -.71268027E+03  d E =-.269657E-37
  in kB      18.28499    18.16235    18.21970    -0.02628    -0.03925     0.14144
  largest force 22.8 meV/Å
point 7
DAV:  10    -0.712679854755E+03    0.17041E-05   -0.44599E-06  2184   0.287E-02
   1 F= -.71267985E+03 E0= -.71267985E+03  d E =-.193826E-35
  in kB      18.31381    18.25347    18.33096    -0.07790     0.01371     0.06339
  largest force 8.9 meV/Å
point 8
DAV:  11    -0.712682222345E+03   -0.15162E-06   -0.52514E-06  2312   0.277E-02
   1 F= -.71268222E+03 E0= -.71268222E+03  d E =-.124761E-32
  in kB      18.06593    17.72368    18.04055     0.02403     0.02101     0.09162
  largest force 66.6 meV/Å
point 9
DAV:  11    -0.712680372891E+03   -0.13709E-06   -0.18159E-05  3312   0.280E-02
   1 F= -.71268037E+03 E0= -.71268037E+03  d E =-.426088E-31
  in kB      18.23486    18.13037    18.22619    -0.06283    -0.01402     0.05762
  largest force 16.1 meV/Å
point 10
DAV:  11    -0.712679792477E+03    0.36570E-06   -0.14219E-05  2920   0.233E-02
   1 F= -.71267979E+03 E0= -.71267979E+03  d E =-.612443E-29
  in kB      18.25071    18.13222    18.21542    -0.03820    -0.01694     0.05283
  largest force 24.6 meV/Å
point 11
DAV:   8    -0.712679920600E+03   -0.13317E-06   -0.18218E-06  2088   0.249E-02
   1 F= -.71267992E+03 E0= -.71267992E+03  d E =-.965937E-28
  in kB      18.23803    18.15168    18.24845    -0.05956    -0.02515     0.04707
  largest force 11.8 meV/Å
```

The last point's cell, positions and forces are:

```
  volume of cell :      849.87
      direct lattice vectors                 reciprocal lattice vectors
     5.450213530 -0.006759860  0.009607701     0.183525510 -0.000505190 -0.026711040
     0.023390213  9.354084093 -0.016206455     0.000149899  0.106887771 -0.009828922
     2.430656456  1.529633371 16.671559922    -0.000105619  0.000104197  0.059988228

 POSITION                                       TOTAL-FORCE (eV/Angst)
 -----------------------------------------------------------------------------------
      2.14191      8.65695      7.52445        -0.004306      0.000911      0.002461
      6.36664      1.25898      8.94878        -0.000205     -0.011737     -0.001518
      4.94343      8.76291      7.58509         0.003097      0.002364     -0.000895
      2.23244      6.40033      9.01646        -0.001380     -0.000505      0.002119
      3.43324      4.43973      7.60908        -0.002493      0.002233      0.003448
      4.88073      6.28403      8.96578        -0.002381      0.000629     -0.002091
      5.74342      7.21859     12.06784         0.000501      0.000375     -0.001538
      3.69009      3.19116     10.06781         0.001249      0.000760      0.004268
      3.81340      0.47313      4.39653         0.000267      0.000465      0.000999
      3.67060      7.55838     11.90663        -0.000228      0.002311     -0.000000
      6.43349      2.18207     11.88268        -0.001296      0.001589     -0.000608
      3.35736      3.50291      4.67484         0.001462      0.000384     -0.000893
      5.98301      5.21172     12.16917         0.000357      0.001111      0.000152
      6.29260      5.97533      6.03047         0.000179      0.001231      0.000417
      7.51313     10.56024     15.04264         0.000378     -0.000195      0.000664
      4.77972      2.79770     15.04956         0.000145     -0.000682      0.000308
      2.32390      1.26552      1.52176         0.000334     -0.000156      0.000202
      5.06336      2.79710      1.52752         0.001195     -0.000130      0.000583
      7.50671      7.44658     15.05150         0.000563      0.000055      0.000428
      2.35042      7.50335      1.51211         0.000646     -0.000205      0.000147
      6.14568      7.49040      4.65120         0.000336      0.000955      0.000397
      3.53018      9.06785     10.51831         0.000630     -0.000072      0.000018
      6.10310      2.50044      6.48398         0.003117     -0.000159      0.000079
      4.07207      7.82160      4.49174         0.000496      0.002392      0.000519
      4.79371      9.02372     15.03171         0.000404     -0.000171      0.000218
      7.50432      4.34168     15.05028         0.000781     -0.000277      0.000424
      5.09296      9.04783      1.49828         0.000857     -0.000485      0.000409
      2.34834      4.38730      1.51811         0.000637     -0.000045     -0.000646
      4.76772      5.90942     15.06339         0.000422     -0.000273     -0.000110
      5.07121      5.93298      1.53527         0.000776      0.000007      0.000735
      6.30128      8.66966      9.02767        -0.001809      0.008996     -0.006677
      3.65015      1.84629      6.50123        -0.000546      0.003108      0.000060
      6.14611      3.84563     10.05987         0.001577      0.002940      0.000242
      3.44416      1.78808     11.99376         0.000034      0.005483     -0.002589
      0.89471      3.91367      4.55054         0.001000      0.002158     -0.000185
      3.52323      6.38317      7.52260         0.002260     -0.005681     -0.000435
      2.95722      2.78712     16.60743        -0.001163     -0.002977     -0.000460
      5.69458      7.47068     16.61902        -0.002046     -0.003285     -0.000236
      2.97659      9.01377     16.60575        -0.001371     -0.003521     -0.000544
      5.68574      4.34700     16.62472        -0.001485     -0.003240      0.000864
      2.95600      5.90376     16.62794        -0.002072     -0.003415      0.000298
      5.69705     10.58401     16.61206        -0.000920     -0.003245     -0.001036
 -----------------------------------------------------------------------------------
    total drift:                               -0.020194     -0.014317     -0.017147
```

The levels, in eV, are:

```
on the mesh  k = 0.0000 0.5000 0.0000  highest filled 4.9318  lowest empty 6.8984
on the mesh  k = 0.5000 0.5000 0.0000  highest filled 4.7267  lowest empty 6.6880
at an edge   k = 0.0000 0.3333 0.5000  highest filled 4.9197  lowest empty 6.8929
at an edge   k = 0.0000 0.0000 0.0000  highest filled 4.8310  lowest empty 6.7018
```

The gap is 6.6880 − 4.9318 = 1.7562 eV.

At a target of 4.00 GPa the points were:

```
point 1
DAV:  13    -0.711943890754E+03   -0.58873E-06   -0.95033E-06  2640   0.247E-02
   1 F= -.71194389E+03 E0= -.71194389E+03  d E =-.486153E-13
  in kB      38.86839    38.75450    37.53601    -0.79373    -0.07206    -0.00776
  largest force 79.3 meV/Å
point 2
DAV:  17    -0.711996186158E+03   -0.68998E-07   -0.18418E-06  2088   0.222E-02
   1 F= -.71199619E+03 E0= -.71199619E+03  d E =-.206194E-13
  in kB      37.57589    37.22488    37.91766     0.13137     0.09128    -0.01998
  largest force 123.9 meV/Å
point 3
DAV:  27    -0.712004527694E+03    0.62303E-06   -0.86736E-07  1760   0.169E-02
   1 F= -.71200453E+03 E0= -.71200453E+03  d E =-.110454E-56
  in kB      38.51023    38.88281    38.99138     0.01927    -0.04812     0.03705
  largest force 177.8 meV/Å
point 4
DAV:  27    -0.711998852696E+03   -0.56538E-06   -0.24016E-06  1864   0.227E-02
   1 F= -.71199885E+03 E0= -.71199885E+03  d E =-.528855E-54
  in kB      37.92317    37.98635    37.98774    -0.04080    -0.09793    -0.01817
  largest force 40.7 meV/Å
point 5
DAV:  11    -0.711991568739E+03    0.10980E-05   -0.47842E-06  2376   0.248E-02
   1 F= -.71199157E+03 E0= -.71199157E+03  d E =-.173193E-49
  in kB      38.36628    38.23869    38.31320    -0.06014    -0.11595    -0.03835
  largest force 27.8 meV/Å
point 6
DAV:  12    -0.711989805943E+03    0.92656E-06   -0.40279E-06  2368   0.206E-02
   1 F= -.71198981E+03 E0= -.71198981E+03  d E =-.527919E-47
  in kB      38.18282    38.07568    38.20782    -0.09869    -0.04834    -0.04666
  largest force 30.2 meV/Å
point 7
DAV:  12    -0.711986402822E+03    0.68267E-06   -0.20945E-05  3360   0.279E-02
   1 F= -.71198640E+03 E0= -.71198640E+03  d E =-.226942E-46
  in kB      38.08648    38.05454    38.14272    -0.09328     0.01895     0.07391
  largest force 36.6 meV/Å
point 8
DAV:  28    -0.711984272443E+03    0.17181E-05   -0.15035E-06  1640   0.140E-02
   1 F= -.71198427E+03 E0= -.71198427E+03  d E =-.172169E-46
  in kB      37.93858    37.94433    37.97125    -0.04152     0.15845     0.25896
  largest force 210.9 meV/Å
point 9
DAV:  16    -0.711989652266E+03   -0.78435E-07   -0.94546E-07  1824   0.137E-02
   1 F= -.71198965E+03 E0= -.71198965E+03  d E =-.546905E-44
  in kB      38.17185    38.18618    38.17058    -0.06350    -0.04370     0.06020
  largest force 15.7 meV/Å
```

The last point's cell, positions and forces are:

```
  volume of cell :      812.46
      direct lattice vectors                 reciprocal lattice vectors
     5.403080342 -0.009711392  0.015802668     0.185159823 -0.000451169 -0.027702922
     0.018019213  9.281566606 -0.030723274     0.000222636  0.107707128 -0.009930781
     2.427851208  1.488920142 16.202938535    -0.000180164  0.000204669  0.061725388

 POSITION                                       TOTAL-FORCE (eV/Angst)
 -----------------------------------------------------------------------------------
      2.12729      8.55113      7.24741        -0.004703      0.011477      0.006066
      6.37450      1.22880      8.70367        -0.013755     -0.005232      0.004279
      4.89251      8.70198      7.32867         0.010678     -0.004023      0.007993
      2.20754      6.32029      8.80371         0.005617      0.003519      0.005263
      3.41729      4.38244      7.38514        -0.009680     -0.009532     -0.001548
      4.84613      6.21822      8.76115         0.012372     -0.007738     -0.005669
      5.74706      7.16932     11.72115         0.001847      0.000922     -0.001647
      3.67377      3.18035      9.78705         0.002696      0.002963      0.000032
      3.70414      0.42607      4.29989        -0.000277      0.001286     -0.000540
      3.67302      7.45765     11.55431         0.001285      0.000790      0.000201
      6.38948      2.15873     11.55359         0.002522      0.000954      0.002520
      3.32458      3.43878      4.53581         0.001068      0.000601     -0.000092
      6.02542      5.16930     11.80044        -0.001439      0.002406     -0.000955
      6.23889      5.91255      5.90609         0.000191     -0.000119      0.000475
      7.45783     10.44473     14.56436        -0.000042      0.002409     -0.000378
      4.75773      2.75407     14.57792        -0.000112      0.002570     -0.000010
      2.29598      1.26803      1.52965        -0.000281      0.001898     -0.001070
      5.01391      2.77587      1.53399         0.000042      0.001957     -0.000348
      7.45723      7.35909     14.57532         0.000381      0.001774      0.000108
      2.32148      7.45369      1.50975         0.000263      0.002052     -0.001181
      6.07587      7.43284      4.53611        -0.003305      0.002144     -0.001517
      3.51068      8.97078     10.17441        -0.001413     -0.000862      0.000806
      6.04689      2.41716      6.29144         0.002019      0.000789      0.004751
      4.00194      7.70947      4.35867         0.001867      0.002400     -0.001736
      4.76745      8.93137     14.54767         0.000442      0.002184     -0.000487
      7.45890      4.27858     14.57622         0.000026      0.002473      0.000044
      5.04440      8.98302      1.49627         0.000359      0.001963     -0.000754
      2.32467      4.36506      1.51712         0.000078      0.002296     -0.000891
      4.73858      5.83924     14.58591         0.000065      0.001775     -0.000342
      5.01958      5.89030      1.54162        -0.000101      0.002062     -0.001291
      6.25030      8.56812      8.77859         0.002410      0.004522     -0.010918
      3.56924      1.80297      6.39092        -0.002084      0.000294     -0.001322
      6.15472      3.80302      9.70221        -0.002323      0.001409      0.000085
      3.44491      1.74872     11.68258         0.000978      0.003200     -0.001309
      0.86358      3.87588      4.39220        -0.000489     -0.000488     -0.002720
      3.50051      6.32799      7.29863        -0.004834      0.012853     -0.003869
      2.94748      2.74170     16.13586        -0.000865     -0.007857      0.000489
      5.65886      7.39175     16.14397        -0.000044     -0.008460      0.001796
      2.96383      8.91881     16.12766        -0.000631     -0.007920      0.001302
      5.65183      4.29169     16.15505         0.000327     -0.008714      0.000753
      2.94305      5.83452     16.15533        -0.000765     -0.007783      0.000747
      5.65794     10.48039     16.13714        -0.000392     -0.009214      0.002882
 -----------------------------------------------------------------------------------
    total drift:                               -0.028035     -0.002269     -0.004032
```

The levels, in eV, are:

```
on the mesh  k = 0.0000 0.5000 0.0000  highest filled 5.4433  lowest empty 7.3796
on the mesh  k = 0.5000 0.0000 0.0000  highest filled 5.2944  lowest empty 7.1332
at an edge   k = 0.0000 0.3333 0.5000  highest filled 5.4374  lowest empty 7.3857
at an edge   k = 0.0000 0.0000 0.0000  highest filled 5.3526  lowest empty 7.1757
```

The gap is 7.1332 − 5.4433 = 1.6899 eV.

Together, the points are:

| pressure (GPa) | volume (Å³/atom) | energy (meV/atom) | a, b, c (Å) | space group | gap (eV) | Sb–F (Å) | Sb–S (Å) | W–S (Å) |
| --- | --- | --- | --- | --- | --- | --- | --- | --- |
| 0.000 | 21.635 | 0.00 | 5.5083, 9.4347, 17.7198 | P1 | 1.755 | 1.9594 | 2.4947 | 2.4046 |
| 0.756 | 20.998 | 1.49 | 5.4847, 9.4037, 17.3412 | P1 | 1.794 | 1.9631 | 2.4954 | 2.4010 |
| 1.990 | 20.235 | 7.91 | 5.4502, 9.3541, 16.9171 | P1 | 1.756 | 1.9685 | 2.4956 | 2.3957 |
| 3.995 | 19.344 | 24.35 | 5.4031, 9.2816, 16.4513 | P1 | 1.690 | 1.9748 | 2.4956 | 2.3881 |

By 3.99 GPa the crystal's lengths have changed by -3.66% on average, and its mean bond lengths by +0.79% for Sb–F, +0.03% for Sb–S and -0.68% for W–S. The columns of bonds follow the same pairs of atoms at every pressure, those that at rest are within 1.2 times an atom's nearest distance and under 1 Å longer than the sum of the covalent radii, or else under 1.1 times that sum, counting only a cation's distances to anions, and leaving out any over 1.4 times the shortest of its kind. No kind of bond shortens nearly as much as the cell, so the volume is lost largely by bending or from the spaces between the polyhedra.

The Birch–Murnaghan equation of third order is P = (3K/2)(x⁷ − x⁵)[1 + (3/4)(K′ − 4)(x² − 1)], with x = (V₀/V)^(1/3). With V₀ held at 21.635 Å³/atom, a fit to 4 points gives K = 22.3 ± 0.1 GPa and K′ = 8.79 ± 0.15, where the error bars are the standard errors of the fit. It returns the pressures 0.000 0.760 1.987 3.995 GPa, and misses none by more than 0.004. A single crystal under pressure has the same stress everywhere, so K should equal Reuss's bound from the elastic tensor, which is 22.1 GPa.

The parabola through the three points nearest to zero pressure gives the gap a slope of +82.8 ± 60.5 meV/GPa. Against the logarithm of the volume the slope, which is the gap's deformation potential, is -2.34 ± 1.14 eV. The error bar is the largest change as further points join the fit.

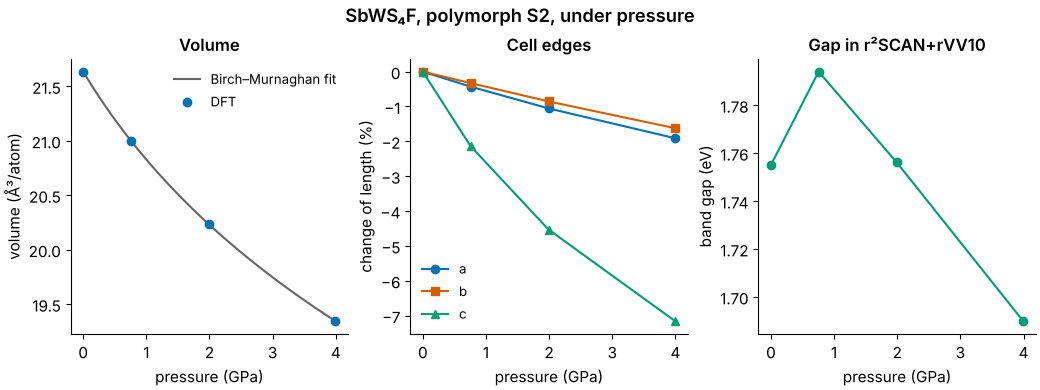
The volume of polymorph S2 against pressure (left), and the change in its cell's edges (middle) and its gap in DFT (right). That is the conventional P1 cell of these runs, whose a, b and c at rest are 5.51, 9.43 and 17.72 Å. At 3.99 GPa the volume is 10.6% smaller than at rest.

### As a strained film

The (0 0 1) planes are the lattice's most widely spaced, with the normal (0.00, 0.00, 1.00), and are the one orientation tried for a film. That plane is stretched or squeezed equally in all directions, as a substrate would hold it, with a positive misfit for a stretch, while the atoms, the thickness and the tilt of the cell's third axis relax. The cell is bulk crystal, with no surface or interface.

At a misfit of -2.0% the points were:

```
point 1
DAV:  12    -0.712430229608E+03   -0.24754E-06   -0.15199E-05  2656   0.358E-02
   1 F= -.71243023E+03 E0= -.71243023E+03  d E =-.725142E-13
  in kB      50.75560    53.29676    26.10759    -2.37661    -2.85064     0.74844
  largest force 1038.8 meV/Å
point 2
DAV:  15    -0.712663209577E+03    0.91749E-06   -0.24092E-06  2272   0.232E-02
   1 F= -.71266321E+03 E0= -.71266321E+03  d E =-.188145E-45
  in kB      30.43573    27.03977    -1.05722    -1.36797    -0.10690    -0.27180
  largest force 119.0 meV/Å
point 3
DAV:  12    -0.712671627107E+03   -0.15086E-06   -0.12703E-05  3144   0.271E-02
   1 F= -.71267163E+03 E0= -.71267163E+03  d E =-.590468E-55
  in kB      29.32249    26.75705    -4.27903    -1.20573     0.12504     0.37781
  largest force 81.9 meV/Å
point 4
DAV:  12    -0.712680119378E+03    0.17144E-05   -0.17537E-06  2112   0.208E-02
   1 F= -.71268012E+03 E0= -.71268012E+03  d E =-.374760E-44
  in kB      29.65376    27.68988    -1.79065    -1.20765    -0.21159     0.04865
  largest force 45.2 meV/Å
point 5
DAV:  10    -0.712680261890E+03    0.13077E-05   -0.44425E-06  2544   0.300E-02
   1 F= -.71268026E+03 E0= -.71268026E+03  d E =-.167097E-35
  in kB      29.52997    27.32177    -1.30329    -1.15292    -0.05665    -0.04380
  largest force 30.2 meV/Å
point 6
DAV:   8    -0.712680895351E+03    0.12164E-05   -0.16038E-05  3264   0.361E-02
   1 F= -.71268090E+03 E0= -.71268090E+03  d E =-.162953E-35
  in kB      29.20145    27.22360    -1.58331    -1.17298    -0.03638     0.02945
  largest force 15.3 meV/Å
point 7
DAV:  12    -0.712680961165E+03   -0.11195E-05   -0.24490E-06  2032   0.201E-02
   1 F= -.71268096E+03 E0= -.71268096E+03  d E =-.747621E-38
  in kB      29.11621    27.36715    -1.75765    -1.04140    -0.08808     0.02040
  largest force 35.7 meV/Å
point 8
DAV:  22    -0.712661639438E+03    0.15273E-05   -0.12798E-06  2048   0.146E-02
   1 F= -.71266164E+03 E0= -.71266164E+03  d E =-.234091E-50
  in kB      27.65129    26.73113    -2.86858    -0.13904    -0.18999    -0.09058
  largest force 241.0 meV/Å
point 9
DAV:  23    -0.712681154786E+03   -0.97432E-06   -0.44631E-06  1992   0.184E-02
   1 F= -.71268115E+03 E0= -.71268115E+03  d E =-.111142E-36
  in kB      29.07881    27.37947    -1.81803    -0.95103    -0.11562     0.01228
  largest force 19.6 meV/Å
point 10
DAV:  15    -0.712680242016E+03   -0.16068E-05   -0.16226E-05  2856   0.250E-02
   1 F= -.71268024E+03 E0= -.71268024E+03  d E =-.823149E-33
  in kB      28.79362    27.36738    -1.66363    -0.58741    -0.09031     0.07545
  largest force 62.4 meV/Å
point 11
DAV:  10    -0.712681091290E+03    0.15009E-05   -0.29663E-06  2312   0.262E-02
   1 F= -.71268109E+03 E0= -.71268109E+03  d E =-.502910E-33
  in kB      29.03224    27.36697    -1.48471    -0.69269    -0.10632     0.05004
  largest force 17.6 meV/Å
```

The last point's cell, positions and forces are:

```
  volume of cell :      882.56
      direct lattice vectors                 reciprocal lattice vectors
     5.398157927  0.000239455 -0.000342278     0.185246838 -0.000775319 -0.024836369
     0.034850655  9.245944284 -0.028691010    -0.000005373  0.108127313 -0.009099602
     2.376342646  1.487831358 17.677963404     0.000003578  0.000175474  0.056552353

 POSITION                                       TOTAL-FORCE (eV/Angst)
 -----------------------------------------------------------------------------------
      2.18860      8.62417      8.14120        -0.000330     -0.001612      0.005111
      6.14350      1.31804      9.41458         0.008089     -0.000876      0.001801
      4.94862      8.59543      8.04611        -0.003799      0.003341     -0.004267
      2.09872      6.26820      9.38408         0.002508      0.000084      0.003793
      3.50650      4.33213      8.11415        -0.006133     -0.010219      0.002664
      4.73755      6.28405      9.49179         0.006768     -0.004287      0.005359
      5.65093      7.15549     12.82703         0.002815      0.005644     -0.003931
      3.49569      3.20525     10.77351         0.002985      0.003568     -0.000660
      3.81224      0.48279      4.60639        -0.002300      0.004036      0.000262
      3.58057      7.51044     12.63509        -0.006053      0.001335      0.004080
      6.21259      2.09080     12.50160         0.005723      0.002104      0.001833
      3.44164      3.53600      5.01389        -0.005105      0.002679      0.000296
      5.84695      5.13911     12.93553        -0.004937     -0.002223      0.000695
      6.23650      5.88342      6.30532        -0.002866     -0.000774      0.005438
      7.43195     10.40728     16.00746        -0.000543      0.000472      0.000547
      4.71166      2.71610     16.03050        -0.000713      0.000390      0.000666
      2.32399      1.23538      1.52643        -0.000272      0.000652     -0.000038
      5.03499      2.76316      1.52497        -0.000375      0.000557     -0.000002
      7.42298      7.32608     16.01975        -0.000448      0.000061      0.001230
      2.35249      7.40023      1.50979        -0.000311      0.000840     -0.000712
      0.72220      7.38390      4.90983         0.006039      0.005974     -0.000659
      3.46466      8.99883     11.22330        -0.000375      0.000830     -0.001191
      6.16071      2.43237      6.74709        -0.004621     -0.001419     -0.000624
      4.04580      7.71697      4.71837        -0.007189     -0.003005     -0.001672
      4.73337      8.87560     16.00858        -0.000547     -0.000106      0.000429
      7.41417      4.25271     16.02486        -0.000661      0.000784      0.000994
      5.06522      8.93438      1.49578        -0.000151      0.000723      0.000348
      2.34688      4.31795      1.52000         0.000034      0.000822     -0.000395
      4.71316      5.79756     16.03288        -0.000577      0.000660     -0.000064
      5.04771      5.85549      1.52325        -0.000151      0.001138      0.000542
      6.21899      8.62501      9.55742        -0.010223      0.014138     -0.002470
      3.69576      1.79646      6.75806         0.002904      0.002047      0.001841
      5.96104      3.84668     10.77092        -0.003852      0.000888      0.002505
      3.30266      1.80838     12.71450        -0.003204      0.001655     -0.000484
      0.95343      3.84648      4.81827         0.001919      0.001098     -0.000717
      3.47411      6.27391      7.97402         0.001970     -0.001704     -0.011731
      2.91185      2.71272     17.61240         0.003946     -0.004885     -0.002275
      5.62973      7.34172     17.60708         0.003857     -0.004898     -0.001687
      2.93714      8.87183     17.59807         0.003845     -0.005544     -0.001110
      5.61729      4.25616     17.61489         0.004689     -0.005098     -0.002624
      2.91992      5.79404     17.61823         0.003782     -0.004831     -0.002267
      5.63721     10.42039     17.59670         0.003864     -0.005038     -0.000853
 -----------------------------------------------------------------------------------
    total drift:                                0.014834     -0.030275     -0.011614
```

The levels, in eV, are:

```
on the mesh  k = 0.0000 0.5000 0.0000  highest filled 4.5118  lowest empty 6.5002
on the mesh  k = 0.0000 0.0000 0.0000  highest filled 4.3806  lowest empty 6.2469
at an edge   k = 0.0000 0.3333 0.5000  highest filled 4.4820  lowest empty 6.4629
at an edge   k = 0.0000 0.0000 0.0000  highest filled 4.3805  lowest empty 6.2470
```

The gap is 6.2469 − 4.5118 = 1.7351 eV.

At a misfit of +2.0% the points were:

```
point 1
DAV:  13    -0.712492745318E+03    0.41562E-06   -0.61037E-06  2232   0.233E-02
   1 F= -.71249275E+03 E0= -.71249275E+03  d E =-.842257E-15
  in kB     -44.06800   -46.60228   -24.05358     1.77619     2.45370    -0.50034
  largest force 883.4 meV/Å
point 2
DAV:  15    -0.712702031131E+03   -0.29314E-06   -0.22952E-06  2112   0.228E-02
   1 F= -.71270203E+03 E0= -.71270203E+03  d E =-.354279E-11
  in kB     -26.78256   -25.69646    -0.66271     1.04662    -0.17487     0.22529
  largest force 128.8 meV/Å
point 3
DAV:  10    -0.712706153585E+03    0.11843E-05   -0.12692E-05  2720   0.310E-02
   1 F= -.71270615E+03 E0= -.71270615E+03  d E =-.854262E-70
  in kB     -27.97029   -27.09312    -0.90081     1.26562    -0.08837    -0.02083
  largest force 61.6 meV/Å
point 4
DAV:  10    -0.712708019257E+03   -0.11358E-06   -0.64336E-06  2440   0.296E-02
   1 F= -.71270802E+03 E0= -.71270802E+03  d E =-.361190E-17
  in kB     -28.39074   -27.35936    -1.59069     1.17848    -0.04240     0.07409
  largest force 40.4 meV/Å
point 5
DAV:   9    -0.712708287249E+03    0.64497E-06   -0.49505E-06  2464   0.271E-02
   1 F= -.71270829E+03 E0= -.71270829E+03  d E =-.199518E-15
  in kB     -28.01977   -27.29250    -1.70831     1.19434    -0.07284     0.13429
  largest force 15.3 meV/Å
point 6
DAV:  11    -0.712708144653E+03    0.18946E-05   -0.19817E-06  2064   0.217E-02
   1 F= -.71270814E+03 E0= -.71270814E+03  d E =-.160650E-13
  in kB     -27.86156   -27.01743    -1.29320     1.20394    -0.02036     0.07027
  largest force 19.1 meV/Å
point 7
DAV:   9    -0.712708340717E+03    0.29104E-06   -0.58485E-06  2368   0.213E-02
   1 F= -.71270834E+03 E0= -.71270834E+03  d E =-.282493E-12
  in kB     -28.11443   -27.16194    -1.42513     1.21424    -0.04495     0.07533
  largest force 13.2 meV/Å
point 8
DAV:  13    -0.712705765257E+03    0.10999E-05   -0.56788E-06  2664   0.227E-02
   1 F= -.71270577E+03 E0= -.71270577E+03  d E =-.267603E-62
  in kB     -28.52681   -27.28931    -1.45273     1.15082    -0.09304     0.00283
  largest force 65.1 meV/Å
point 9
DAV:  10    -0.712708573521E+03    0.70557E-06   -0.99535E-06  2704   0.258E-02
   1 F= -.71270857E+03 E0= -.71270857E+03  d E =-.314520E-59
  in kB     -28.14166   -27.22604    -1.52101     1.17122    -0.05191     0.08423
  largest force 14.8 meV/Å
```

The last point's cell, positions and forces are:

```
  volume of cell :      935.85
      direct lattice vectors                 reciprocal lattice vectors
     5.618483371  0.000250394 -0.013462503     0.177924243 -0.000628443 -0.024940046
     0.036300104  9.623325728  0.016477832    -0.000028154  0.103931095 -0.009816955
     2.431539676  1.635281973 17.305588853     0.000138439 -0.000099449  0.057774746

 POSITION                                       TOTAL-FORCE (eV/Angst)
 -----------------------------------------------------------------------------------
      2.17958      8.93812      7.91470        -0.001570     -0.001742     -0.002295
      6.49548      1.26439      9.28786         0.000325     -0.005129     -0.000001
      5.11825      9.02664      7.92078        -0.000796      0.002242      0.003813
      2.27491      6.60263      9.28866        -0.003874      0.000566      0.001995
      3.53287      4.64987      7.88033        -0.004510      0.006610     -0.000163
      4.95255      6.50018      9.27468        -0.009302      0.000510     -0.005322
      5.73402      7.39980     12.52201        -0.001935     -0.004403      0.000110
      3.77953      3.25407     10.41424         0.002114     -0.000459      0.000531
      4.12923      0.54169      4.51611        -0.001937     -0.006514      0.000067
      3.67687      7.88550     12.40124         0.003092     -0.001731     -0.002248
      6.61565      2.29925     12.31862         0.003343     -0.002752     -0.001331
      3.40591      3.62860      4.85130        -0.006132     -0.000915     -0.000093
      5.89110      5.38441     12.66036         0.001906      0.001794     -0.003597
      6.50078      6.18920      6.21902        -0.001200      0.000654     -0.001278
      7.68442     10.94629     15.71020        -0.000308     -0.000123      0.000000
      4.84877      2.94540     15.70400         0.000033     -0.000651     -0.000106
      2.41212      1.29556      1.48800        -0.000203     -0.000319     -0.001125
      5.23398      2.88707      1.48940        -0.000231      0.000205     -0.000408
      7.66735      7.73895     15.71168         0.000071     -0.000352      0.000107
      2.44401      7.71800      1.49974        -0.000329     -0.000270     -0.000166
      0.76081      7.67498      4.81245        -0.002446     -0.000355      0.000044
      3.56564      9.36354     10.97000         0.000925     -0.002067      0.000775
      6.24251      2.67837      6.75288        -0.008037     -0.002128     -0.001036
      4.31893      8.15146      4.68517         0.002235      0.003285     -0.001471
      4.87334      9.35147     15.71186         0.000177      0.000014     -0.000117
      7.65822      4.54339     15.70294        -0.000244      0.000224      0.000451
      5.26813      9.31174      1.47974        -0.000864     -0.000071      0.000172
      2.43149      4.50852      1.49953        -0.000668     -0.000119     -0.000792
      4.84673      6.14866     15.73105        -0.000164     -0.000425     -0.000078
      5.24569      6.10926      1.50114        -0.000248     -0.000247     -0.000261
      6.47603      8.95116      9.34421        -0.000223      0.003234     -0.002703
      3.84573      1.94333      6.61448         0.014743     -0.000643      0.000926
      6.17544      3.98834     10.55725        -0.002994     -0.001412      0.001887
      3.45005      1.87018     12.35707        -0.003415     -0.002016      0.000462
      0.95190      4.06252      4.82277         0.005509     -0.001959     -0.000971
      3.59945      6.58687      7.84722         0.003805     -0.005527      0.006421
      2.97965      2.93252     17.24610         0.002378      0.003826      0.001045
      5.80581      7.74948     17.26170         0.002114      0.003520      0.001268
      3.00674      9.33984     17.26202         0.002530      0.003971      0.001450
      5.79279      4.53656     17.25663         0.001818      0.003753      0.001836
      2.98274      6.13829     17.27255         0.002164      0.003962      0.000768
      5.81577     10.95357     17.25959         0.002350      0.003961      0.001431
 -----------------------------------------------------------------------------------
    total drift:                               -0.007175      0.008437      0.004396
```

The levels, in eV, are:

```
on the mesh  k = 0.0000 0.0000 0.0000  highest filled 3.9588  lowest empty 5.3420
at an edge   k = 0.0000 0.3333 0.5000  highest filled 3.9183  lowest empty 5.7668
at an edge   k = 0.0000 0.0000 0.0000  highest filled 3.9588  lowest empty 5.3420
```

The gap is 5.3420 − 3.9588 = 1.3832 eV.

The stress that the unstrained cell keeps does work on any strain, which would favour one sign. So the strain energy is the energy less V₀ σ₀:ε, where ε is the whole strain of the relaxed cell. Together, the points are:

| misfit (%) | energy (meV/atom) | strain energy (meV/atom) | from the elastic tensor (meV/atom) | mean tension in the plane (GPa) | strain along the normal (%) | space group | gap (eV) |
| --- | --- | --- | --- | --- | --- | --- | --- |
| -2.0 | 7.88 | 7.86 | 7.57 | -2.983 | 1.13 | P1 | 1.735 |
| 0.0 | 0.00 | 0.00 | 0.00 | 0.000 | 0.00 | P1 | 1.755 |
| 2.0 | 7.23 | 7.26 | 7.57 | 2.615 | -1.01 | P1 | 1.383 |

The elastic tensor gives this plane a biaxial modulus M of 140.1 GPa, an energy of M e² per volume, and a strain along the normal of -0.51 e. The strain energies depart from that as the response stops being linear.

A strain can split a band edge or change which band it is, so the gap's slope is given for each side, from the unstrained point and the nearest other. For each 1% by which the misfit rises it is +10 meV when squeezed and -186 meV when stretched.

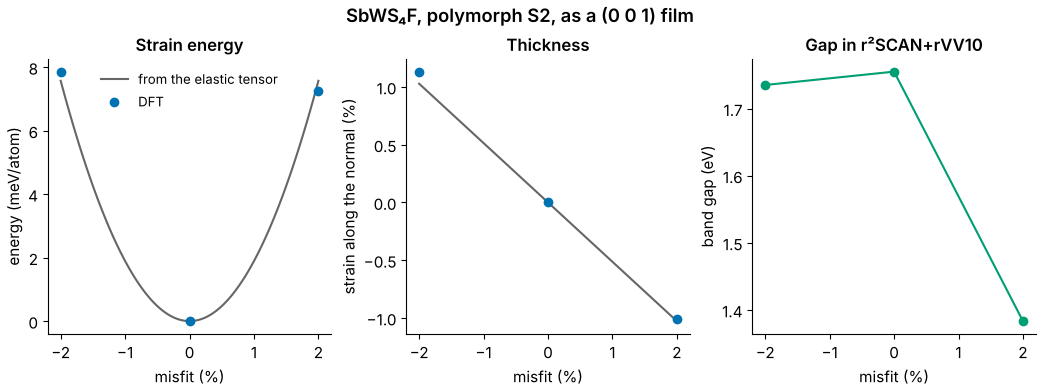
The strain energy of polymorph S2 when its (0 0 1) plane is stretched or squeezed equally in all directions (left), and its strain along the normal (middle) and its gap in DFT (right). The grey lines are what the elastic tensor predicts.

### How far to trust it

The error bars are those of the fits, and leave out the functional's error and the effect of temperature. These runs follow this polymorph alone, in its own cell and symmetry, so they would miss most transitions. These gaps are those of r²SCAN+rVV10, which are usually too small, so their changes mean more than their sizes.

## Ideal strength of SbWS4F, polymorph S2

The ideal strength is the highest stress that a perfect crystal bears before it gives way. A real one fails at its flaws far sooner, but the ideal strength sets the limit, and shows which bonds go first and whether shear or tension is the easier way to fail.

The settings and the unstrained structure are those of the elastic constants: VASP with plane waves up to 600 eV and r²SCAN+rVV10, in a cell of 42 atoms with a 4×2×1 k-mesh. There is no spin polarisation or spin–orbit coupling. A load is applied in steps, each to the last one's relaxed cell. One strain is imposed, and the other five and the atoms relax until those stresses match the unstrained cell's, to forces under 10 meV/Å, or 20 after eight points. A relaxation starts from a guess in the open learned potential PET-OMat, where that stays near the start. That guess could break a bond too soon, so where the stress falls by over 3% straight after its highest, the step is done again without it. A load ends once its stress has fallen by about 2% from its highest, or after twelve steps, or at a step that doesn't settle. So only the first peak is found, which may be a slip or a change of structure rather than a fracture. The first pull is across the most widely spaced planes. The shear slides the most widely spaced planes along their shortest repeat, in one sense only. The cell keeps whatever symmetry the load leaves it, so a weaker way of failing that breaks that symmetry, or needs a larger cell, would be missed. The numbers of k-points and of points in the Fourier grids stay as they were, so along a stretch the k-mesh gets finer and the grids coarser.

For each point the listings have VASP's last cycle, its energy in eV and its stress, and then the largest force. The stress is in kbar, in the order xx, yy, zz, xy, yz, zx, and is positive in compression. In the tables it is multiplied by −0.1 and resolved on the load. It is the true stress, and the strain is the engineering one. Normal stresses first have the finite basis's offset taken off, which is 0.166 GPa, with tension positive, times the unstrained volume over the cell's own. The unstrained cell keeps a stress of -0.011 -0.006 -0.010 0.003 -0.004 0.007 GPa, with tension positive and in the order xx, yy, zz, yz, xz, xy. Indices are the conventional cell's, and Cartesian directions refer to the frame that has x along a and y along b. The unstrained cell's last point was:

```
DAV:  14    -0.713012235110E+03   -0.19034E-07   -0.19156E-07  1575   0.738E-03
   1 F= -.71301224E+03 E0= -.71301224E+03  d E =-.195217E-26
  in kB      -1.55523    -1.60575    -1.55881    -0.07185    -0.03161     0.04081
```

Gaps are followed on the k-mesh alone, whose points are in the calculated cell's reciprocal vectors, so the true one may be smaller.

The levels, in eV, are:

```
on the mesh  k = 0.0000 0.5000 0.0000  highest filled 4.1988  lowest empty 6.2372
on the mesh  k = 0.0000 0.0000 0.0000  highest filled 4.0976  lowest empty 5.9538
```

The gap is 5.9538 − 4.1988 = 1.7550 eV.

### The pull across (0 0 1)

In Cartesian axes the pull is along (0.00, 0.00, 1.00). Each step adds a strain of 4% to the last cell.

Step 1:

```
point 1
DAV:  13    -0.712271562727E+03   -0.30130E-06   -0.87449E-06  2416   0.212E-02
   1 F= -.71227156E+03 E0= -.71227156E+03  d E =-.610631E-44
  in kB     -22.41703   -23.98326   -64.77110     0.00740     2.95135     0.00344
  largest force 1193.6 meV/Å
point 2
DAV:  13    -0.712904694249E+03    0.20305E-05   -0.11402E-05  2904   0.364E-02
   1 F= -.71290469E+03 E0= -.71290469E+03  d E =-.463763E-50
  in kB       0.88296     0.92063    -2.89253     0.11637    -0.52591     0.12770
  largest force 173.1 meV/Å
point 3
DAV:  11    -0.712916632622E+03    0.68171E-06   -0.30306E-06  2208   0.213E-02
   1 F= -.71291663E+03 E0= -.71291663E+03  d E =-.153098E-49
  in kB      -1.68104    -1.67639    -9.88817    -0.10880     0.09554     0.00582
  largest force 35.7 meV/Å
point 4
DAV:   9    -0.712917459664E+03    0.58683E-06   -0.19364E-05  3488   0.332E-02
   1 F= -.71291746E+03 E0= -.71291746E+03  d E =-.148784E-46
  in kB      -1.70482    -1.75559    -9.73338    -0.02071    -0.00380     0.02701
  largest force 20.9 meV/Å
point 5
DAV:  16    -0.712917037641E+03    0.46949E-06   -0.42390E-06  2264   0.212E-02
   1 F= -.71291704E+03 E0= -.71291704E+03  d E =-.645123E-42
  in kB      -1.64021    -1.83149    -9.07974     0.11991    -0.16894     0.10116
  largest force 58.6 meV/Å
point 6
DAV:  37    -0.712911657375E+03    0.55157E-05   -0.19265E-05  2240   0.519E-02
   1 F= -.71291166E+03 E0= -.71291166E+03  d E =-.357491E-14
  in kB      -1.98281    -2.02272    -7.32925     0.24718    -0.33270     0.23275
  largest force 153.9 meV/Å
point 7
DAV:  19    -0.712918209993E+03   -0.44492E-07   -0.42235E-06  2680   0.225E-02
   1 F= -.71291821E+03 E0= -.71291821E+03  d E =-.268171E-12
  in kB      -1.21628    -1.33267    -8.20948    -0.01632    -0.15442     0.03372
  largest force 37.1 meV/Å
point 8
DAV:  28    -0.712918366048E+03   -0.58777E-06   -0.11297E-06  1760   0.139E-02
   1 F= -.71291837E+03 E0= -.71291837E+03  d E =-.200676E-18
  in kB      -0.95099    -0.65929    -7.81407    -0.26417    -0.02837    -0.07991
  largest force 85.0 meV/Å
point 9
DAV:  17    -0.712918581751E+03   -0.13446E-05   -0.83836E-06  2472   0.204E-02
   1 F= -.71291858E+03 E0= -.71291858E+03  d E =-.461503E-14
  in kB      -1.47557    -1.40855    -9.13919    -0.14985     0.08145    -0.04792
  largest force 31.5 meV/Å
point 10
DAV:  10    -0.712919184585E+03    0.27905E-06   -0.86498E-06  2296   0.248E-02
   1 F= -.71291918E+03 E0= -.71291918E+03  d E =-.313035E-11
  in kB      -1.59009    -1.55135    -9.06195    -0.08661    -0.06587     0.11968
  largest force 15.4 meV/Å
```

The last point's cell, positions and forces are:

```
  volume of cell :      941.96
      direct lattice vectors                 reciprocal lattice vectors
     5.504398539  0.005397328 -0.020267640     0.181587180 -0.000809149 -0.023493535
     0.044388734  9.411015467  0.018963112    -0.000138773  0.106278027 -0.009386535
     2.359095522  1.608625717 18.178612993     0.000202599 -0.000111767  0.054993296

 POSITION                                       TOTAL-FORCE (eV/Angst)
 -----------------------------------------------------------------------------------
      2.25597      8.82344      8.50065        -0.002811     -0.004907      0.007896
      6.24371      1.32439      9.71278         0.006627      0.007475     -0.000316
      5.09840      8.78222      8.29674         0.004535     -0.002714     -0.004366
      2.07982      6.38398      9.57311         0.003184      0.002106     -0.005109
      3.55066      4.47473      8.31768        -0.006376     -0.004307     -0.000123
      4.74042      6.42523      9.75990        -0.005413      0.002555      0.003247
      5.63866      7.29982     13.20049         0.000175     -0.000085      0.002039
      3.55212      3.28791     11.07722         0.000400      0.000971     -0.004124
      3.99947      0.52575      4.70499         0.002061      0.000775     -0.003609
      3.57696      7.73970     13.04547         0.000623     -0.002526      0.002036
      6.32757      2.19164     12.86670         0.003263     -0.001544      0.002806
      3.46836      3.61654      5.16219        -0.000589      0.000990     -0.002523
      5.79347      5.28113     13.33649         0.000833      0.001292     -0.001160
      6.36922      6.02619      6.46510        -0.000473     -0.005952     -0.001801
      7.51448     10.72567     16.55239         0.000558     -0.000625      0.001173
      4.72864      2.88983     16.54644         0.001603     -0.000328      0.000867
      2.37408      1.27110      1.50445        -0.000071     -0.000083     -0.004048
      5.13782      2.83462      1.50128        -0.000968     -0.000600     -0.003297
      7.49906      7.58782     16.54948         0.000818     -0.000423      0.000532
      2.40730      7.54803      1.51821        -0.000514     -0.000624     -0.003303
      0.75896      7.48508      5.04468         0.000917      0.000859     -0.004878
      3.47359      9.19367     11.59284         0.000393      0.008316     -0.000724
      6.24519      2.52727      6.95355        -0.001144      0.000426      0.001228
      4.19873      7.92029      4.87391         0.000451     -0.000352     -0.004538
      4.75830      9.15901     16.55734         0.001357     -0.000321      0.000585
      7.48625      4.45794     16.54109        -0.000626      0.002020      0.005084
      5.17207      9.11313      1.50347        -0.000967     -0.000597     -0.003530
      2.39504      4.40958      1.51495        -0.000421     -0.000660     -0.003569
      4.73664      6.02564     16.56412         0.001620     -0.000204      0.000667
      5.15301      5.97964      1.51152        -0.000659     -0.000389     -0.003802
      6.33381      8.80034      9.82416         0.006022     -0.006762     -0.003747
      3.82369      1.85101      6.85735         0.001071     -0.000210     -0.001880
      5.97381      3.96372     11.17906        -0.000735      0.005461     -0.002386
      3.29672      1.86959     13.00493         0.005743     -0.011408     -0.008519
      0.99459      3.94078      5.04565        -0.002139      0.006443     -0.001337
      3.50718      6.41088      8.22984        -0.002511      0.006095      0.004033
      2.90161      2.87841     18.11833        -0.002523     -0.000386      0.006506
      5.67630      7.58989     18.12493        -0.002130     -0.000092      0.006567
      2.93275      9.14805     18.13314        -0.002762      0.000280      0.007324
      5.66100      4.44995     18.11777        -0.003136     -0.000255      0.006522
      2.91281      6.01435     18.13614        -0.003191      0.000052      0.007514
      5.68853     10.72456     18.12809        -0.002095      0.000235      0.006063
 -----------------------------------------------------------------------------------
    total drift:                               -0.006837     -0.020214      0.016124
```

The levels, in eV, are:

```
on the mesh  k = 0.0000 0.5000 0.0000  highest filled 3.8244  lowest empty 5.9067
on the mesh  k = 0.0000 0.0000 0.0000  highest filled 3.7004  lowest empty 5.6293
```

The gap is 5.6293 − 3.8244 = 1.8049 eV.

Step 2:

```
point 1
DAV:  13    -0.712023787341E+03    0.21564E-06   -0.12914E-05  2544   0.234E-02
   1 F= -.71202379E+03 E0= -.71202379E+03  d E =-.450126E-40
  in kB     -21.46795   -22.72234   -68.14480    -0.23671     2.61915    -0.41616
  largest force 1207.1 meV/Å
point 2
DAV:  18    -0.712681939997E+03   -0.12789E-05   -0.10480E-06  2112   0.165E-02
   1 F= -.71268194E+03 E0= -.71268194E+03  d E =-.423037E-14
  in kB       0.25624     0.66463    -6.88639     0.07854    -0.44427     0.49140
  largest force 171.9 meV/Å
point 3
DAV:  12    -0.712697884381E+03    0.97743E-06   -0.46551E-06  2456   0.261E-02
   1 F= -.71269788E+03 E0= -.71269788E+03  d E =-.190555E-12
  in kB      -1.78453    -1.72415   -13.50768     0.01548     0.25776    -0.21075
  largest force 119.1 meV/Å
point 4
DAV:  14    -0.712703622945E+03   -0.38056E-06   -0.16128E-05  3304   0.260E-02
   1 F= -.71270362E+03 E0= -.71270362E+03  d E =-.407010E-56
  in kB      -2.19918    -2.20501   -14.09529    -0.06459     0.12614     0.02354
  largest force 72.6 meV/Å
point 5
DAV:  21    -0.712711574995E+03   -0.61924E-06   -0.18108E-06  2120   0.135E-02
   1 F= -.71271157E+03 E0= -.71271157E+03  d E =-.129802E-46
  in kB      -2.83789    -2.65553   -13.94289    -0.15243    -0.17969     0.42455
  largest force 116.8 meV/Å
point 6
DAV:  11    -0.712712503697E+03    0.97237E-06   -0.88794E-06  2872   0.259E-02
   1 F= -.71271250E+03 E0= -.71271250E+03  d E =-.409176E-47
  in kB      -0.86873    -1.22390   -11.46687    -0.04277    -0.23795     0.19576
  largest force 148.2 meV/Å
point 7
DAV:  13    -0.712715388444E+03   -0.68412E-06   -0.69612E-06  2776   0.223E-02
   1 F= -.71271539E+03 E0= -.71271539E+03  d E =-.145165E-40
  in kB      -1.60789    -1.46850   -11.65199    -0.18976    -0.10837     0.15993
  largest force 50.6 meV/Å
point 8
DAV:  10    -0.712716055500E+03   -0.31840E-07   -0.54758E-06  2400   0.217E-02
   1 F= -.71271606E+03 E0= -.71271606E+03  d E =-.133911E-38
  in kB      -1.60887    -1.64817   -11.79394    -0.06094    -0.05785     0.07946
  largest force 29.6 meV/Å
point 9
DAV:  12    -0.712713576544E+03    0.43515E-06   -0.46033E-06  2408   0.234E-02
   1 F= -.71271358E+03 E0= -.71271358E+03  d E =-.225022E-37
  in kB      -1.00345    -1.52741   -11.86285     0.21889     0.04794    -0.10043
  largest force 144.6 meV/Å
point 10
DAV:  12    -0.712716635901E+03   -0.90851E-06   -0.20061E-05  3520   0.273E-02
   1 F= -.71271664E+03 E0= -.71271664E+03  d E =-.943018E-36
  in kB      -1.32078    -1.45230   -11.77633    -0.04984    -0.03639     0.03420
  largest force 29.4 meV/Å
point 11
DAV:  11    -0.712715842158E+03    0.18929E-05   -0.56514E-06  2808   0.281E-02
   1 F= -.71271584E+03 E0= -.71271584E+03  d E =-.605901E-37
  in kB      -1.04929    -1.18777   -11.70600    -0.08669    -0.02290    -0.01149
  largest force 42.9 meV/Å
point 12
DAV:  11    -0.712716742029E+03    0.71116E-06   -0.47451E-06  2336   0.239E-02
   1 F= -.71271674E+03 E0= -.71271674E+03  d E =-.108010E-34
  in kB      -1.36769    -1.42662   -11.76441    -0.06837    -0.03084     0.05113
  largest force 11.0 meV/Å
```

The last point's cell, positions and forces are:

```
  volume of cell :      976.46
      direct lattice vectors                 reciprocal lattice vectors
     5.495215448  0.011556389 -0.036962380     0.181829953 -0.000872413 -0.022057992
     0.055039144  9.396893916  0.082046887    -0.000289446  0.106504821 -0.009733115
     2.302277212  1.734349803 18.909693962     0.000356675 -0.000463817  0.052882043

 POSITION                                       TOTAL-FORCE (eV/Angst)
 -----------------------------------------------------------------------------------
      2.49065      8.90118      9.21104         0.006126      0.001242      0.001575
      6.12535      1.32806     10.02566        -0.000223      0.004887      0.000288
      5.37830      8.66342      8.57526        -0.002032     -0.000172     -0.004603
      1.80221      6.41198      9.67503        -0.010249     -0.002429      0.000203
      3.60609      4.59901      8.73635         0.000346     -0.005571     -0.001819
      4.40870      6.65689     10.27806         0.000983      0.001129      0.006236
      5.56659      7.36578     13.84747        -0.000389     -0.001331     -0.000616
      3.39639      3.39282     11.58518         0.001686     -0.000340     -0.001023
      4.07236      0.62076      4.84136        -0.002256      0.000495      0.000811
      3.52643      7.89017     13.79264        -0.000181     -0.001677     -0.001804
      6.16676      2.23086     13.28045         0.001315      0.000160      0.000420
      3.56432      3.72600      5.48073        -0.002232      0.001249      0.000078
      5.64872      5.33497     13.93509        -0.000180      0.000596     -0.000414
      0.91459      6.07013      6.60881        -0.002368      0.002302      0.000163
      7.45661     10.84692     17.32600        -0.000153      0.000219     -0.000030
      4.66574      3.01549     17.27560        -0.000443      0.000300     -0.000095
      2.37973      1.25122      1.50685        -0.000495     -0.000197     -0.000094
      5.13932      2.81888      1.50484        -0.000399     -0.000231     -0.000131
      7.43792      7.71329     17.30122        -0.000200      0.000340      0.000017
      2.41873      7.51781      1.56146        -0.000569     -0.000333     -0.000082
      0.75490      7.45951      5.09944        -0.003067      0.000735      0.000635
      3.37759      9.26981     12.27174         0.000587     -0.001471     -0.002439
      6.33608      2.56929      7.17623        -0.003303      0.001883      0.000940
      4.20659      7.98862      5.02618        -0.001397      0.001141      0.000001
      4.70261      9.27752     17.32951        -0.000462      0.000215     -0.000099
      7.42070      4.58646     17.27241        -0.000315      0.000252     -0.000033
      5.17914      9.08671      1.55230        -0.000221     -0.000259     -0.000085
      2.40238      4.38458      1.53679        -0.000472     -0.000268      0.000020
      4.67944      6.14691     17.31063        -0.000389      0.000085     -0.000100
      5.15734      5.95649      1.53399        -0.000353     -0.000140     -0.000118
      6.35053      8.80704     10.26517         0.001592     -0.005225      0.003174
      3.93732      1.86297      7.04529        -0.001691      0.000547      0.001001
      5.79396      4.10194     11.72610        -0.000789      0.000423     -0.000891
      3.15651      1.99481     13.53838        -0.005278     -0.001331      0.001078
      1.07896      3.95188      5.25604         0.003021     -0.000100     -0.000867
      3.43852      6.51854      8.58578         0.002233      0.001765     -0.010671
      2.84711      2.99347     18.85646         0.003768      0.000217      0.001772
      5.62207      7.69910     18.88330         0.003601      0.000036      0.001243
      2.88456      9.25473     18.91235         0.003775      0.000235      0.001739
      5.60365      4.56452     18.85585         0.003634      0.000204      0.001549
      2.86273      6.12459     18.89164         0.003802      0.000377      0.001660
      5.63873     10.82992     18.90941         0.003636      0.000039      0.001412
 -----------------------------------------------------------------------------------
    total drift:                                0.020651     -0.007943      0.036152
```

The levels, in eV, are:

```
on the mesh  k = 0.0000 0.5000 0.0000  highest filled 3.4308  lowest empty 5.5980
on the mesh  k = 0.0000 0.0000 0.0000  highest filled 3.3184  lowest empty 5.3111
```

The gap is 5.3111 − 3.4308 = 1.8803 eV.

Step 3:

```
point 1
DAV:  15    -0.711753384288E+03   -0.64343E-06   -0.32142E-06  2160   0.233E-02
   1 F= -.71175338E+03 E0= -.71175338E+03  d E =-.414538E-54
  in kB     -19.99379   -21.54745   -68.20613    -0.60615     2.14713    -1.25111
  largest force 1209.2 meV/Å
point 2
DAV:  19    -0.712420321185E+03    0.14573E-05   -0.68612E-06  2936   0.272E-02
   1 F= -.71242032E+03 E0= -.71242032E+03  d E =-.274649E-17
  in kB      -0.15162     0.33315    -7.04400    -0.09106    -0.42157     0.78546
  largest force 267.7 meV/Å
point 3
DAV:  12    -0.712436066145E+03    0.20679E-06   -0.17110E-05  3560   0.286E-02
   1 F= -.71243607E+03 E0= -.71243607E+03  d E =-.141412E-71
  in kB      -0.84673    -1.18144   -14.30299     0.05730     0.22139    -0.42448
  largest force 127.0 meV/Å
point 4
DAV:  10    -0.712438616090E+03   -0.17876E-06   -0.66098E-06  2664   0.265E-02
   1 F= -.71243862E+03 E0= -.71243862E+03  d E =-.105092E-14
  in kB      -1.68358    -1.82566   -14.66931    -0.18916     0.10735     0.01536
  largest force 27.6 meV/Å
point 5
DAV:   8    -0.712439252289E+03    0.13745E-05   -0.11062E-05  3104   0.367E-02
   1 F= -.71243925E+03 E0= -.71243925E+03  d E =-.417091E-14
  in kB      -1.38017    -1.45521   -13.58793    -0.06590     0.00073     0.10535
  largest force 21.8 meV/Å
point 6
DAV:  11    -0.712437884828E+03    0.21253E-06   -0.75581E-06  2688   0.238E-02
   1 F= -.71243788E+03 E0= -.71243788E+03  d E =-.832471E-15
  in kB      -0.98352    -0.87132   -12.35754     0.04109    -0.12765     0.10883
  largest force 46.2 meV/Å
point 7
DAV:  10    -0.712439190906E+03    0.50323E-06   -0.17100E-05  3664   0.326E-02
   1 F= -.71243919E+03 E0= -.71243919E+03  d E =-.601737E-12
  in kB      -1.22915    -1.28851   -13.45530    -0.06190     0.03360     0.04250
  largest force 8.0 meV/Å
point 8
DAV:  11    -0.712439215310E+03   -0.76128E-06   -0.19918E-05  3488   0.253E-02
   1 F= -.71243922E+03 E0= -.71243922E+03  d E =-.124232E-11
  in kB      -1.27971    -1.32941   -13.52893    -0.05984    -0.00624    -0.00753
  largest force 14.9 meV/Å
point 9
DAV:   8    -0.712439352128E+03   -0.16646E-05   -0.13621E-05  3160   0.410E-02
   1 F= -.71243935E+03 E0= -.71243935E+03  d E =-.151754E-62
  in kB      -1.31754    -1.35851   -13.59955    -0.06032     0.00517     0.03744
  largest force 10.1 meV/Å
```

The last point's cell, positions and forces are:

```
  volume of cell :     1013.97
      direct lattice vectors                 reciprocal lattice vectors
     5.493694222  0.010175040 -0.036202166     0.181888058 -0.000761058 -0.021279710
     0.052940081  9.385500170  0.116837012    -0.000261593  0.106669760 -0.009716092
     2.309112095  1.797575504 19.672817415     0.000336266 -0.000634913  0.050850105

 POSITION                                       TOTAL-FORCE (eV/Angst)
 -----------------------------------------------------------------------------------
      2.54482      8.91894      9.70802         0.000872      0.001577     -0.000627
      6.14413      1.34530     10.43394         0.000891      0.002915     -0.000965
      5.43982      8.67560      8.97812         0.000433      0.000597      0.000288
      1.75506      6.43219      9.98846        -0.000565      0.001044     -0.001125
      3.60133      4.63528      9.11175        -0.000387      0.001163     -0.000366
      4.35237      6.69607     10.67998        -0.001759      0.002321     -0.001021
      5.55911      7.39518     14.46377        -0.000681     -0.001045      0.000470
      3.39872      3.45877     12.09290        -0.000973     -0.000274      0.000380
      4.10579      0.66358      5.02384        -0.000656      0.001020      0.001295
      3.53504      7.95941     14.41567        -0.000059     -0.000892      0.000725
      6.16030      2.24640     13.73864        -0.001132     -0.003023      0.000192
      3.57047      3.78067      5.80876        -0.000504      0.001698      0.001173
      5.61113      5.35898     14.53148        -0.000747     -0.000865     -0.000130
      0.92777      6.12502      6.85782         0.000099     -0.002233      0.001805
      7.46246     10.90091     18.11898         0.000389      0.001366     -0.000088
      4.67274      3.07682     18.03924         0.000170      0.001269     -0.000124
      2.38190      1.23884      1.50878        -0.000280     -0.001908      0.001387
      5.13903      2.80633      1.51179        -0.000045     -0.001889      0.001343
      7.44452      7.77129     18.08092         0.000204      0.001295     -0.000257
      2.41820      7.49692      1.58652        -0.000063     -0.002063      0.001395
      0.73861      7.44313      5.28484        -0.000418      0.000611     -0.000324
      3.36037      9.26997     12.83341        -0.000871      0.000411     -0.000176
      6.33333      2.56813      7.44823        -0.000479     -0.000833      0.000872
      4.20580      8.01407      5.22256        -0.001489      0.000259      0.000964
      4.70819      9.33256     18.11656         0.000373      0.001022     -0.000343
      7.42737      4.64600     18.04163         0.000357      0.001142     -0.000228
      5.17608      9.06490      1.58608        -0.000162     -0.001809      0.001315
      2.40160      4.36799      1.54898        -0.000131     -0.001948      0.001243
      4.68793      6.20491     18.08192         0.000416      0.001237     -0.000164
      5.15627      5.93770      1.55125        -0.000241     -0.001909      0.001432
      6.36091      8.81728     10.69108         0.001983      0.008095     -0.001923
      3.95122      1.83849      7.26113        -0.001968      0.001773      0.000367
      5.77896      4.19083     12.29002         0.002211     -0.005162     -0.003823
      3.15006      2.02795     14.02577         0.003630      0.003340      0.002137
      1.08663      3.98374      5.54676        -0.001752     -0.007581     -0.006422
      3.43095      6.54886      8.96705         0.000067      0.007559     -0.003315
      2.85540      3.05100     19.62164         0.000636     -0.001365      0.000435
      5.62842      7.74932     19.66362         0.000615     -0.001396      0.000258
      2.89102      9.30592     19.69982         0.000646     -0.001388      0.000544
      5.61085      4.61938     19.62487         0.000507     -0.001332      0.000510
      2.87133      6.17869     19.66437         0.000468     -0.001377      0.000399
      5.64514     10.87689     19.70263         0.000398     -0.001421      0.000494
 -----------------------------------------------------------------------------------
    total drift:                                0.012238      0.003688     -0.056153
```

The levels, in eV, are:

```
on the mesh  k = 0.0000 0.5000 0.0000  highest filled 3.0261  lowest empty 5.2803
on the mesh  k = 0.0000 0.0000 0.0000  highest filled 2.9408  lowest empty 4.9852
```

The gap is 4.9852 − 3.0261 = 1.9591 eV.

Step 4:

```
point 1
DAV:  12    -0.711429940675E+03    0.27000E-06   -0.83682E-06  2352   0.247E-02
   1 F= -.71142994E+03 E0= -.71142994E+03  d E =-.189180E-17
  in kB     -19.01632   -20.37449   -66.97619    -0.56152     1.90498    -1.36773
  largest force 1212.8 meV/Å
point 2
DAV:  12    -0.712105272572E+03    0.40454E-06   -0.82042E-06  2528   0.251E-02
   1 F= -.71210527E+03 E0= -.71210527E+03  d E =-.520713E-23
  in kB      -0.13945     0.38228    -7.50599    -0.05241    -0.44757     0.66094
  largest force 269.3 meV/Å
point 3
DAV:  12    -0.712120394451E+03    0.18864E-05   -0.11957E-05  3120   0.213E-02
   1 F= -.71212039E+03 E0= -.71212039E+03  d E =-.117071E-22
  in kB      -0.75459    -1.06785   -14.26919     0.03183     0.23514    -0.39888
  largest force 123.7 meV/Å
point 4
DAV:  11    -0.712123956600E+03   -0.10177E-05   -0.15173E-05  3264   0.190E-02
   1 F= -.71212396E+03 E0= -.71212396E+03  d E =-.296602E-13
  in kB      -1.60956    -1.84062   -14.91958    -0.15553     0.13063    -0.04144
  largest force 55.3 meV/Å
point 5
DAV:  11    -0.712125313564E+03   -0.87878E-06   -0.12961E-05  3192   0.221E-02
   1 F= -.71212531E+03 E0= -.71212531E+03  d E =-.832515E-11
  in kB      -1.28059    -1.31841   -13.53333    -0.06687     0.03722     0.07932
  largest force 33.1 meV/Å
point 6
DAV:  12    -0.712125659028E+03   -0.44733E-06   -0.36721E-06  2472   0.192E-02
   1 F= -.71212566E+03 E0= -.71212566E+03  d E =-.646041E-72
  in kB      -1.15134    -1.16842   -13.23755    -0.03417     0.01131     0.02223
  largest force 20.7 meV/Å
point 7
DAV:  10    -0.712126077890E+03    0.13502E-05   -0.55103E-06  2824   0.348E-02
   1 F= -.71212608E+03 E0= -.71212608E+03  d E =-.104729E-18
  in kB      -1.20587    -1.24613   -13.46801    -0.05818     0.00781    -0.01494
  largest force 10.6 meV/Å
point 8
DAV:  13    -0.712126666057E+03    0.46922E-06   -0.58726E-06  2776   0.241E-02
   1 F= -.71212667E+03 E0= -.71212667E+03  d E =-.224198E-17
  in kB      -1.28018    -1.42883   -13.77762    -0.12104    -0.08011    -0.03686
  largest force 37.5 meV/Å
point 9
DAV:  12    -0.712128351897E+03    0.81083E-06   -0.40158E-06  2256   0.228E-02
   1 F= -.71212835E+03 E0= -.71212835E+03  d E =-.161908E-15
  in kB      -1.34548    -1.52099   -13.83847    -0.13021    -0.09642    -0.03086
  largest force 32.6 meV/Å
point 10
DAV:  12    -0.712133333831E+03   -0.49098E-06   -0.93797E-06  2376   0.261E-02
   1 F= -.71213333E+03 E0= -.71213333E+03  d E =-.148350E-13
  in kB      -1.31883    -1.57599   -13.46897    -0.07454    -0.04402     0.02817
  largest force 27.5 meV/Å
point 11
DAV:  12    -0.712140927403E+03    0.65852E-06   -0.13376E-05  2904   0.335E-02
   1 F= -.71214093E+03 E0= -.71214093E+03  d E =-.439503E-13
  in kB      -1.26138    -1.45983   -12.73261     0.01882    -0.10734     0.08854
  largest force 43.6 meV/Å
point 12
DAV:  12    -0.712150685508E+03    0.12990E-05   -0.12196E-05  2904   0.305E-02
   1 F= -.71215069E+03 E0= -.71215069E+03  d E =-.105892E-13
  in kB      -1.11931    -1.19008   -12.05477     0.03549    -0.12667     0.14622
  largest force 69.8 meV/Å
point 13
DAV:  12    -0.712163257175E+03    0.41915E-06   -0.99555E-06  2328   0.252E-02
   1 F= -.71216326E+03 E0= -.71216326E+03  d E =-.401734E-15
  in kB      -1.16726    -1.19378   -11.84600     0.07313    -0.16345     0.20211
  largest force 64.2 meV/Å
point 14
DAV:  12    -0.712178748639E+03    0.18709E-06   -0.10182E-05  2304   0.249E-02
   1 F= -.71217875E+03 E0= -.71217875E+03  d E =-.658948E-16
  in kB      -1.06520    -1.10997   -11.80037     0.03017    -0.13376     0.19862
  largest force 67.2 meV/Å
point 15
DAV:  12    -0.712196431907E+03    0.89884E-06   -0.13754E-05  2656   0.284E-02
   1 F= -.71219643E+03 E0= -.71219643E+03  d E =-.858455E-17
  in kB      -1.09420    -1.12430   -11.91176    -0.01224    -0.21562     0.16496
  largest force 56.7 meV/Å
point 16
DAV:  12    -0.712211851168E+03    0.29384E-06   -0.13202E-05  2576   0.266E-02
   1 F= -.71221185E+03 E0= -.71221185E+03  d E =-.169511E-16
  in kB      -1.08841    -1.18504   -11.92486    -0.01810    -0.24805     0.11128
  largest force 31.0 meV/Å
point 17
DAV:  12    -0.712229079631E+03   -0.39626E-06   -0.13840E-05  2648   0.276E-02
   1 F= -.71222908E+03 E0= -.71222908E+03  d E =-.436004E-16
  in kB      -1.15554    -1.36549   -12.21624    -0.09723    -0.28882     0.20935
  largest force 40.7 meV/Å
point 18
DAV:  12    -0.712244288237E+03    0.39679E-06   -0.14710E-05  2632   0.253E-02
   1 F= -.71224429E+03 E0= -.71224429E+03  d E =-.511186E-15
  in kB      -1.25617    -1.67543   -11.86290    -0.06294    -0.32183     0.27435
  largest force 75.8 meV/Å
```

The last point's cell, positions and forces are:

```
  volume of cell :     1031.50
      direct lattice vectors                 reciprocal lattice vectors
     5.486446185  0.026036490 -0.286634555     0.181631617 -0.000121916 -0.012179560
     0.081377434  9.334614929  1.120129124    -0.001623477  0.109675734 -0.021112413
     1.380528715  3.975852330 20.547781891     0.002622200 -0.005980496  0.049648062

 POSITION                                       TOTAL-FORCE (eV/Angst)
 -----------------------------------------------------------------------------------
      2.11197      9.99388     10.91548         0.005432     -0.001001     -0.003356
      5.64272      2.31396     10.66452         0.001113     -0.032754     -0.002299
      5.01251      9.77599      9.98914        -0.004402      0.005328     -0.004890
      1.31658      7.48857     10.88132         0.005932      0.001188     -0.003079
      3.18171      5.84112      9.73983        -0.006868      0.060443     -0.008848
      3.90180      7.72318     11.52384        -0.001136     -0.000127     -0.003857
      5.10860      8.24594     15.38783         0.005928      0.000042      0.004373
      2.86316      4.59346     12.65369        -0.001312     -0.007517      0.008939
      3.64840      1.93872      5.23144        -0.008014      0.040298     -0.013420
      3.09562      8.83204     15.45292        -0.007672     -0.006483     -0.000716
      5.68931      3.20326     14.04096         0.009523     -0.010250      0.006848
      3.13844      4.95866      6.38460        -0.011514      0.008913     -0.019446
      5.16003      6.21621     15.21177         0.004269     -0.019168      0.007527
      6.01232      7.22222      7.54700        -0.004942     -0.000152     -0.022915
      6.39665      3.87977     18.69616         0.000168      0.007179     -0.003467
      3.66757      5.42357     19.02641        -0.002274      0.009291     -0.011518
      2.44954      1.07373      1.59164        -0.001564     -0.005070      0.001804
      5.20869      2.64014      1.63628         0.001234     -0.005998      0.004625
      6.45138     10.10210     19.44453        -0.002160      0.008585     -0.009419
      2.50523      7.29649      2.34141        -0.001128     -0.005647      0.001486
      5.78508      8.65477      6.07608         0.033417     -0.009395      0.026934
      2.89567     10.27729     13.99458         0.000053     -0.004486      0.001507
      5.96442      3.56586      7.77401         0.002718      0.008940     -0.007787
      3.77884      9.24419      6.16943        -0.011559     -0.021082      0.006871
      3.72114     11.64488     19.77641        -0.002115      0.009549     -0.008982
      6.42416      6.99120     19.06975        -0.001252      0.006998     -0.007154
      5.26022      8.86786      2.38012         0.001966     -0.009671      0.008161
      2.47817      4.18337      1.96690        -0.001287     -0.003935      0.002233
      3.69475      8.53221     19.40124        -0.001624      0.008895     -0.008841
      5.23372      5.75289      2.00704         0.000565     -0.006341      0.003200
      5.97349      9.74489     11.69878        -0.004603      0.020198      0.024538
      3.57366      2.86773      7.59326         0.003302      0.001674      0.007185
      5.24868      5.30072     12.84662         0.004267     -0.004525      0.000688
      2.68836      2.94430     14.40774        -0.002205     -0.011745     -0.009099
      0.65113      5.18623      6.30559         0.005403      0.029032      0.010368
      2.94539      7.74820      9.81017        -0.001002     -0.064401      0.040000
      0.54363      1.24970      0.12915        -0.001357     -0.000709     -0.002797
      3.32622      5.92799      0.54798        -0.001446      0.002889     -0.002090
      0.59715      7.47268      0.87880        -0.001221      0.000754     -0.003880
      3.30097      2.81732      0.17508        -0.000609      0.000089     -0.003253
      0.57122      4.35887      0.50408        -0.000354      0.000521     -0.002150
      3.35396      9.04216      0.92110        -0.001668     -0.000354     -0.004023
 -----------------------------------------------------------------------------------
    total drift:                                0.005194     -0.020003      0.018419
```

The levels, in eV, are:

```
on the mesh  k = 0.0000 0.5000 0.0000  highest filled 2.8544  lowest empty 5.1895
on the mesh  k = 0.0000 0.0000 0.0000  highest filled 2.7737  lowest empty 4.8220
```

The gap is 4.8220 − 2.8544 = 1.9676 eV.

The table follows the longest of each kind of bond that the unstrained crystal has, which are the contacts within 1.2 times an atom's nearest distance and under 1 Å longer than the sum of the covalent radii, or else under 1.1 times that sum, counting only a cation's distances to anions, and leaving out any over 1.4 times the shortest of its kind. Together, the steps are:

| strain (%) | stress (GPa) | energy (meV/atom) | volume (Å³/atom) | space group | gap on the mesh (eV) | longest Sb–F (Å) | longest Sb–S (Å) | longest W–S (Å) |
| --- | --- | --- | --- | --- | --- | --- | --- | --- |
| 0.00 | -0.010 | 0.00 | 21.635 | P1 | 1.755 | 1.974 | 2.539 | 2.413 |
| 4.00 | 0.746 | 2.22 | 22.428 | P1 | 1.805 | 1.965 | 2.534 | 2.412 |
| 8.16 | 1.022 | 7.04 | 23.249 | P1 | 1.880 | 1.969 | 2.534 | 2.411 |
| 12.49 | 1.211 | 13.64 | 24.142 | P1 | 1.959 | 1.966 | 2.533 | 2.411 |
| 17.16 | 1.040 | 18.28 | 24.559 | P1 | 1.968 | 1.967 | 2.539 | 2.411 |

At step 4 the atoms were still moving when the relaxation stopped, with a force of 76 meV/Å, so that row is no relaxed state. In the relaxed steps the other five stresses stay within 0.009 GPa of the unstrained cell's. The first step's rise in stress over its strain is 18.9 GPa, where the elastic tensor, calculated separately, gives 26.1 for a very small one. The work of a step is the mean of stress times volume at its two ends, times its logarithmic strain, summed over the components. Up to step 3 that comes to 13.5 meV per atom, against a rise in energy of 13.6.

The stress was at its highest in the last relaxed step, and the next step did not settle, so that stress, 1.21 GPa at a strain of 12.5%, is only a lower bound on this path's strength.

### The shear on (0 0 −1) along [1 0 0]

In Cartesian axes the plane's normal is (0.00, 0.00, -1.00), and the side that it faces slides along (1.00, 0.00, 0.00). Each step adds a strain of 5.3% to the last cell.

Step 1:

```
point 1
DAV:  13    -0.712398185233E+03    0.13026E-05   -0.44121E-06  2240   0.224E-02
   1 F= -.71239819E+03 E0= -.71239819E+03  d E =-.398590E-59
  in kB       0.90051    -0.02835     2.53282    -0.78063    -0.51447    40.54071
  largest force 1206.8 meV/Å
point 2
DAV:  13    -0.712945110390E+03    0.81029E-06   -0.16186E-05  2992   0.346E-02
   1 F= -.71294511E+03 E0= -.71294511E+03  d E =-.147783E-43
  in kB      -0.12734    -0.88929     2.15492     0.65986    -0.02792     1.48129
  largest force 225.8 meV/Å
point 3
DAV:  12    -0.712957483740E+03    0.93233E-06   -0.46744E-06  2392   0.251E-02
   1 F= -.71295748E+03 E0= -.71295748E+03  d E =-.818387E-19
  in kB      -1.51803    -1.35102    -1.72845    -0.51476     0.05241     3.53264
  largest force 73.8 meV/Å
point 4
DAV:  10    -0.712960403670E+03    0.91436E-06   -0.10883E-05  2640   0.312E-02
   1 F= -.71296040E+03 E0= -.71296040E+03  d E =-.266851E-17
  in kB      -1.54504    -1.86637    -2.22003     0.01127    -0.08540     3.80791
  largest force 84.4 meV/Å
point 5
DAV:  12    -0.712961190280E+03   -0.48429E-07   -0.47889E-06  2568   0.239E-02
   1 F= -.71296119E+03 E0= -.71296119E+03  d E =-.374987E-15
  in kB      -1.55870    -1.93487    -1.57185     0.15535    -0.07277     3.26123
  largest force 78.1 meV/Å
point 6
DAV:  10    -0.712962281566E+03    0.19810E-06   -0.71353E-06  2384   0.263E-02
   1 F= -.71296228E+03 E0= -.71296228E+03  d E =-.158646E-12
  in kB      -1.50194    -1.50168    -1.33470    -0.10051    -0.01278     3.06522
  largest force 29.0 meV/Å
point 7
DAV:  11    -0.712961788730E+03   -0.62404E-06   -0.46738E-06  2472   0.203E-02
   1 F= -.71296179E+03 E0= -.71296179E+03  d E =-.250132E-11
  in kB      -1.56186    -1.41253    -1.63288    -0.18475     0.03258     3.26541
  largest force 39.4 meV/Å
point 8
DAV:  12    -0.712959109694E+03   -0.13221E-05   -0.10240E-05  3208   0.216E-02
   1 F= -.71295911E+03 E0= -.71295911E+03  d E =-.852567E-11
  in kB      -1.60600    -1.58000    -1.98560    -0.09348     0.01105     3.43805
  largest force 86.8 meV/Å
point 9
DAV:  14    -0.712961766577E+03   -0.15462E-05   -0.23429E-06  2112   0.205E-02
   1 F= -.71296177E+03 E0= -.71296177E+03  d E =-.139668E-74
  in kB      -1.55815    -1.67217    -1.63753    -0.05289     0.00751     3.33616
  largest force 40.4 meV/Å
point 10
DAV:   8    -0.712961973172E+03    0.87079E-06   -0.28624E-06  2200   0.220E-02
   1 F= -.71296197E+03 E0= -.71296197E+03  d E =-.320853E-74
  in kB      -1.55096    -1.68263    -1.59532    -0.07799    -0.00366     3.29839
  largest force 15.6 meV/Å
```

The last point's cell, positions and forces are:

```
  volume of cell :      912.66
      direct lattice vectors                 reciprocal lattice vectors
     5.508945725  0.005651757 -0.003203188     0.181514907 -0.000830011 -0.015272171
     0.044855911  9.437940282  0.020195151    -0.000114380  0.105976680 -0.009727463
     1.484499311  1.613054778 17.556109084     0.000033250 -0.000122059  0.056968633

 POSITION                                       TOTAL-FORCE (eV/Angst)
 -----------------------------------------------------------------------------------
      1.78427      8.83917      8.14135        -0.003935      0.003325     -0.012721
      5.80072      1.32358      9.40873        -0.006792     -0.003158     -0.002479
      4.64676      8.84054      7.98667        -0.011685     -0.004115      0.009517
      1.72928      6.45091      9.33561        -0.003697     -0.004043      0.001365
      3.15781      4.53532      8.02859         0.011387      0.002632     -0.000064
      4.38153      6.45296      9.45591        -0.003322      0.001515      0.002193
      5.01068      7.32589     12.75609        -0.000484     -0.000540     -0.001261
      3.02259      3.28064     10.63741        -0.001151     -0.000359      0.000017
      3.74011      0.53217      4.58031         0.000693     -0.000743     -0.000213
      2.95336      7.73997     12.52145         0.001300     -0.000691     -0.000237
      5.79242      2.25193     12.47672        -0.001031      0.001245      0.000914
      3.17622      3.59807      4.96090        -0.000630     -0.001198     -0.000934
      5.20761      5.31459     12.87144         0.000036      0.000518     -0.000032
      6.04787      6.02185      6.30969         0.000776     -0.000648     -0.000395
      6.63563     10.73466     15.95256         0.000522      0.001147      0.000136
      3.84795      2.88430     15.94096         0.000460      0.000890     -0.000310
      2.35200      1.25771      1.50957         0.003476      0.000274     -0.003141
      5.11924      2.81985      1.51943         0.003672      0.000040     -0.003196
      6.62068      7.58959     15.95348         0.000534      0.001234     -0.000168
      2.38680      7.55178      1.52655         0.003316     -0.000020     -0.003179
      0.52196      7.54148      4.93455        -0.000025     -0.001363      0.000607
      2.95902      9.26088     11.13692         0.001930      0.002607      0.002476
      5.94770      2.57094      6.79050         0.000392     -0.000968      0.001947
      3.96994      7.95940      4.72630         0.001202      0.000528     -0.000309
      3.87585      9.16754     15.94987         0.000928      0.001076     -0.000142
      6.60652      4.45253     15.94683         0.002093      0.001008     -0.001746
      5.15703      9.12028      1.52254         0.003229      0.000116     -0.003147
      2.37541      4.40687      1.52582         0.003229      0.000055     -0.003241
      3.85024      6.02542     15.95675         0.000562      0.001048      0.000078
      5.13413      5.97883      1.53220         0.003571      0.000169     -0.003481
      5.89836      8.82134      9.51582        -0.002261      0.006033      0.007753
      3.52807      1.88216      6.71394         0.001892      0.000564     -0.000276
      5.44026      3.97629     10.73131         0.000561      0.000238      0.000248
      2.74981      1.88854     12.57989        -0.003403     -0.000633      0.002388
      0.70788      3.95227      4.84688         0.001349      0.001240     -0.001677
      3.10873      6.47529      7.94340         0.009857     -0.002896     -0.006627
      2.01077      2.86640     17.50038        -0.002739     -0.000453      0.002657
      4.78798      7.59392     17.51697        -0.003046     -0.001203      0.002382
      2.04301      9.15470     17.51843        -0.002662     -0.001098      0.003254
      4.77220      4.44702     17.51173        -0.004474     -0.001292      0.005004
      2.02168      6.01286     17.52426        -0.002914     -0.000867      0.003021
      4.80171     10.73714     17.52103        -0.002718     -0.001216      0.003020
 -----------------------------------------------------------------------------------
    total drift:                               -0.010375      0.021455      0.008075
```

The levels, in eV, are:

```
on the mesh  k = 0.0000 0.5000 0.0000  highest filled 4.1729  lowest empty 6.1971
on the mesh  k = 0.0000 0.0000 0.0000  highest filled 4.0535  lowest empty 5.9017
```

The gap is 5.9017 − 4.1729 = 1.7288 eV.

Step 2:

```
point 1
DAV:  13    -0.712254349356E+03    0.64325E-06   -0.10130E-05  2400   0.260E-02
   1 F= -.71225435E+03 E0= -.71225435E+03  d E =-.304105E-16
  in kB       0.58473     0.11889     3.79061    -0.85698    -0.29822    43.22998
  largest force 1169.6 meV/Å
point 2
DAV:  14    -0.712812497538E+03   -0.89844E-06   -0.10689E-05  2784   0.298E-02
   1 F= -.71281250E+03 E0= -.71281250E+03  d E =-.230627E-39
  in kB      -0.34245    -0.66417     2.57144     0.50531     0.10362     3.61244
  largest force 205.4 meV/Å
point 3
DAV:  16    -0.712821964504E+03    0.16454E-05   -0.29673E-06  2304   0.251E-02
   1 F= -.71282196E+03 E0= -.71282196E+03  d E =-.357286E-16
  in kB      -1.10624    -1.32225    -1.69041     0.02221     0.30303     5.58536
  largest force 120.3 meV/Å
point 4
DAV:  36    -0.712826615421E+03   -0.13941E-06   -0.46248E-06  2520   0.165E-02
   1 F= -.71282662E+03 E0= -.71282662E+03  d E =-.405722E-14
  in kB      -1.80620    -1.89639    -2.27964    -0.16938    -0.05395     5.98351
  largest force 103.1 meV/Å
point 5
DAV:  12    -0.712827799080E+03    0.19303E-06   -0.14382E-06  2160   0.190E-02
   1 F= -.71282780E+03 E0= -.71282780E+03  d E =-.571183E-16
  in kB      -1.53442    -1.69347    -1.29891     0.06235    -0.03556     5.21459
  largest force 61.9 meV/Å
point 6
DAV:  12    -0.712828244317E+03   -0.10729E-05   -0.86052E-06  3064   0.217E-02
   1 F= -.71282824E+03 E0= -.71282824E+03  d E =-.723917E-17
  in kB      -1.34463    -1.42569    -1.32459     0.03060     0.10555     5.05372
  largest force 21.5 meV/Å
point 7
DAV:  12    -0.712828616280E+03    0.85198E-06   -0.14335E-06  2032   0.189E-02
   1 F= -.71282862E+03 E0= -.71282862E+03  d E =-.656490E-15
  in kB      -1.49178    -1.57251    -1.62173    -0.09077     0.01186     5.23859
  largest force 34.8 meV/Å
point 8
DAV:  13    -0.712827667321E+03   -0.12470E-05   -0.45335E-06  2328   0.208E-02
   1 F= -.71282767E+03 E0= -.71282767E+03  d E =-.470987E-12
  in kB      -1.89254    -1.95462    -2.04075    -0.13827    -0.08095     5.32109
  largest force 60.8 meV/Å
point 9
DAV:  13    -0.712828749368E+03   -0.11623E-06   -0.24874E-06  2168   0.244E-02
   1 F= -.71282875E+03 E0= -.71282875E+03  d E =-.321661E-14
  in kB      -1.58085    -1.62917    -1.58584    -0.05579     0.01335     5.22687
  largest force 10.7 meV/Å
```

The last point's cell, positions and forces are:

```
  volume of cell :      922.37
      direct lattice vectors                 reciprocal lattice vectors
     5.507275233  0.009897242 -0.003169476     0.181576500 -0.000937789 -0.005528331
     0.051109945  9.442592384  0.076914537    -0.000196377  0.105987755 -0.010259808
     0.549323406  1.719320151 17.750722003     0.000033272 -0.000459416  0.056379206

 POSITION                                       TOTAL-FORCE (eV/Angst)
 -----------------------------------------------------------------------------------
      1.36773      8.92316      8.33677         0.001898      0.000649     -0.000318
      5.25623      1.37086      9.49631        -0.000617     -0.002343      0.001977
      4.24356      8.85824      8.09181         0.003663      0.004815      0.004071
      1.19728      6.47384      9.37484         0.003560      0.001460      0.003995
      2.79678      4.60398      8.16712        -0.001631      0.005033     -0.003061
      3.82910      6.56925      9.65152        -0.001140     -0.003439     -0.006854
      4.38319      7.39046     12.92529         0.000714     -0.000674      0.002177
      2.44396      3.35641     10.76101        -0.002080     -0.000271     -0.000954
      3.45756      0.61480      4.65796         0.000019      0.001794      0.001086
      2.33513      7.81752     12.64563         0.000628     -0.000538      0.000097
      5.21202      2.32266     12.59388        -0.000426      0.001410      0.000875
      2.85894      3.66762      5.08117         0.001420      0.000174     -0.000711
      4.58197      5.38170     13.02838         0.000820     -0.001305      0.000201
      5.67913      6.04920      6.39021         0.000234     -0.000532     -0.000172
      5.70120     10.84897     16.20242        -0.003366      0.000962      0.002926
      2.90673      2.99142     16.14509        -0.003488      0.001150      0.003444
      2.34840      1.23921      1.51429         0.000555     -0.000309     -0.001349
      5.11504      2.80583      1.53746         0.000487     -0.000477     -0.001669
      5.68764      7.70254     16.18667        -0.003513      0.000978      0.002887
      2.38558      7.53448      1.56988         0.000636     -0.000187     -0.001254
      0.22556      7.58962      5.04471         0.000821      0.001047     -0.000285
      2.42677      9.37017     11.30107        -0.000488      0.002469      0.001646
      5.62542      2.63934      6.90413         0.002188      0.000455      0.001795
      3.68111      8.04558      4.82623        -0.000184      0.002518     -0.002069
      2.93887      9.27733     16.19048        -0.003231      0.000866      0.003180
      5.66867      4.56122     16.16401        -0.003792      0.000915      0.003025
      5.15290      9.10855      1.58470         0.000201     -0.000289     -0.001674
      2.37370      4.39067      1.55341         0.000398     -0.000466     -0.001152
      2.91535      6.13210     16.17139        -0.002641      0.000845      0.002979
      5.13106      5.96563      1.56690         0.000365     -0.000132     -0.001598
      5.43844      8.87696      9.66714        -0.005433      0.001061     -0.007626
      3.21711      1.93129      6.81206         0.003481      0.001824     -0.000366
      4.84946      4.06856     10.87316        -0.000958     -0.000461      0.000550
      2.17283      1.97014     12.70856         0.001395      0.000090      0.001447
      0.38817      3.98046      4.93341        -0.001266      0.001825     -0.003196
      2.65190      6.53861      8.06158         0.010477      0.001701      0.001212
      1.06998      2.96070     17.70610         0.000062     -0.003407     -0.000421
      3.85066      7.69230     17.74526         0.000176     -0.004449     -0.001489
      1.10636      9.25571     17.76098         0.000170     -0.003102     -0.000752
      3.83276      4.54680     17.72395         0.000358     -0.004172     -0.001044
      1.08721      6.11045     17.74563        -0.000316     -0.003390     -0.001094
      3.86698     10.83791     17.77032        -0.000155     -0.004096     -0.000464
 -----------------------------------------------------------------------------------
    total drift:                               -0.015809     -0.004842     -0.003470
```

The levels, in eV, are:

```
on the mesh  k = 0.0000 0.5000 0.0000  highest filled 4.0863  lowest empty 6.1095
on the mesh  k = 0.0000 0.0000 0.0000  highest filled 3.9521  lowest empty 5.7847
```

The gap is 5.7847 − 4.0863 = 1.6984 eV.

Step 3:

```
point 1
DAV:  13    -0.712073808003E+03   -0.12195E-05   -0.85810E-06  2312   0.244E-02
   1 F= -.71207381E+03 E0= -.71207381E+03  d E =-.849491E-12
  in kB       0.11686     0.12241     4.48670    -0.88781    -0.09854    43.85209
  largest force 1118.5 meV/Å
point 2
DAV:  14    -0.712654778006E+03   -0.13280E-05   -0.20061E-05  3264   0.241E-02
   1 F= -.71265478E+03 E0= -.71265478E+03  d E =-.354171E-56
  in kB      -0.18037    -0.63541     2.68420     0.70190     0.36599     3.55663
  largest force 187.2 meV/Å
point 3
DAV:  13    -0.712676987858E+03    0.12703E-05   -0.85834E-06  2824   0.317E-02
   1 F= -.71267699E+03 E0= -.71267699E+03  d E =-.128024E-29
  in kB      -1.44080    -1.25475    -1.25319     0.14308     0.40561     4.73817
  largest force 97.5 meV/Å
point 4
DAV:  14    -0.712685670111E+03    0.74018E-06   -0.66784E-06  2776   0.233E-02
   1 F= -.71268567E+03 E0= -.71268567E+03  d E =-.253956E-17
  in kB      -2.14077    -2.23598    -3.00727     0.01569     0.13205     4.80458
  largest force 163.8 meV/Å
point 5
DAV:  14    -0.712703582730E+03   -0.72228E-07   -0.12030E-05  2952   0.288E-02
   1 F= -.71270358E+03 E0= -.71270358E+03  d E =-.245669E-75
  in kB      -2.36868    -2.67531    -3.02182     0.11062     0.20750     3.33442
  largest force 112.8 meV/Å
point 6
DAV:  13    -0.712724547421E+03    0.12668E-06   -0.11887E-05  2912   0.323E-02
   1 F= -.71272455E+03 E0= -.71272455E+03  d E =-.305863E-12
  in kB      -1.60027    -2.32645    -1.53682     0.12995     0.56607     1.22663
  largest force 139.7 meV/Å
point 7
DAV:  14    -0.712741556627E+03    0.14437E-05   -0.74702E-06  2648   0.321E-02
   1 F= -.71274156E+03 E0= -.71274156E+03  d E =-.113461E-13
  in kB      -0.81879    -1.17953     0.00469    -0.25039     0.08648     0.26449
  largest force 113.2 meV/Å
point 8
DAV:  12    -0.712753234596E+03   -0.46319E-06   -0.20220E-05  2864   0.306E-02
   1 F= -.71275323E+03 E0= -.71275323E+03  d E =-.106771E-20
  in kB      -1.18405    -1.25790    -0.10090    -0.08629    -0.12880     0.31522
  largest force 92.7 meV/Å
point 9
DAV:  12    -0.712753557128E+03   -0.85308E-06   -0.41308E-06  2328   0.211E-02
   1 F= -.71275356E+03 E0= -.71275356E+03  d E =-.377121E-20
  in kB      -1.34480    -0.86893    -2.07636    -0.42171     0.26717     0.94183
  largest force 128.3 meV/Å
point 10
DAV:  12    -0.712758111630E+03    0.35193E-06   -0.30569E-06  2208   0.200E-02
   1 F= -.71275811E+03 E0= -.71275811E+03  d E =-.207980E-18
  in kB      -1.71516    -1.78069    -1.74043    -0.03724     0.02649     0.40981
  largest force 30.2 meV/Å
point 11
DAV:  10    -0.712761842872E+03   -0.85533E-06   -0.16598E-05  2864   0.296E-02
   1 F= -.71276184E+03 E0= -.71276184E+03  d E =-.522292E-21
  in kB      -1.51230    -1.53550    -1.83787    -0.05539     0.05129     0.33806
  largest force 48.6 meV/Å
point 12
DAV:  12    -0.712767023518E+03    0.43542E-06   -0.41243E-06  2336   0.213E-02
   1 F= -.71276702E+03 E0= -.71276702E+03  d E =-.549947E-24
  in kB      -1.52110    -1.56702    -1.68130    -0.09465    -0.03549     0.19211
  largest force 41.6 meV/Å
point 13
DAV:  13    -0.712778992493E+03   -0.30416E-06   -0.65540E-06  2632   0.212E-02
   1 F= -.71277899E+03 E0= -.71277899E+03  d E =-.587784E-28
  in kB      -1.41379    -1.34822    -1.50025    -0.17240    -0.15177     0.04811
  largest force 59.3 meV/Å
point 14
DAV:  14    -0.712803089935E+03    0.12300E-05   -0.71034E-06  2752   0.242E-02
   1 F= -.71280309E+03 E0= -.71280309E+03  d E =-.251192E-32
  in kB      -1.28146    -1.41125    -1.66254    -0.21759    -0.25878    -0.06103
  largest force 68.5 meV/Å
point 15
DAV:  15    -0.712848363097E+03    0.12486E-05   -0.15971E-05  3312   0.293E-02
   1 F= -.71284836E+03 E0= -.71284836E+03  d E =-.779865E-29
  in kB      -1.58395    -1.63163    -2.00013    -0.07611    -0.27900    -0.25482
  largest force 101.8 meV/Å
point 16
DAV:  14    -0.712902179615E+03    0.14544E-05   -0.13457E-05  3136   0.318E-02
   1 F= -.71290218E+03 E0= -.71290218E+03  d E =-.558683E-22
  in kB      -1.28129    -1.41533    -1.86641    -0.02671    -0.39028    -0.20843
  largest force 147.6 meV/Å
point 17
DAV:  14    -0.712946999009E+03    0.41877E-06   -0.13888E-05  3224   0.276E-02
   1 F= -.71294700E+03 E0= -.71294700E+03  d E =-.127118E-16
  in kB      -1.86571    -1.86638    -1.61387    -0.09233    -0.29718    -0.08312
  largest force 107.1 meV/Å
point 18
DAV:  14    -0.712973831151E+03    0.28262E-06   -0.20973E-05  3256   0.353E-02
   1 F= -.71297383E+03 E0= -.71297383E+03  d E =-.746994E-14
  in kB      -1.76139    -1.72538    -1.18612    -0.10815     0.07605    -0.11356
  largest force 132.8 meV/Å
```

The last point's cell, positions and forces are:

```
  volume of cell :      908.62
      direct lattice vectors                 reciprocal lattice vectors
     5.502021596  0.008585565 -0.002656425     0.181755193 -0.001130283  0.004250969
     0.045097380  9.416675325  0.575592731    -0.000175001  0.107177451 -0.016065823
    -0.397473958  2.652529953 17.699744454     0.000032969 -0.003485562  0.057021087

 POSITION                                       TOTAL-FORCE (eV/Angst)
 -----------------------------------------------------------------------------------
      1.36185      9.21256      8.60774        -0.009271     -0.006388      0.022765
     -0.07189      1.63202      9.50007         0.026821     -0.073026     -0.026462
      4.20231      9.24646      8.54268         0.027915     -0.024360      0.019185
      1.31978      6.77517      9.72392        -0.016312      0.012444      0.020501
      2.70016      4.91397      8.37363         0.032314     -0.094246     -0.016666
      3.98640      6.78801      9.81489         0.021850     -0.032061      0.014003
      4.86065      7.41013     13.15840        -0.059557     -0.028859      0.012236
      2.77112      3.51390     10.86263         0.004180     -0.026744      0.020793
      3.11777      1.18888      4.70337         0.004486     -0.028117     -0.048792
      2.78835      7.84278     13.04424         0.058285      0.006152     -0.024106
      0.04975      2.34252     12.60894        -0.004472      0.005735     -0.007361
      2.69774      4.24370      5.27999        -0.028464      0.001359     -0.003599
      5.03745      5.38824     13.16533         0.003412      0.046583      0.003728
      0.03358      6.56418      6.59940         0.023915      0.039687     -0.048829
      3.98831      2.64938     16.07766         0.002284      0.006995      0.002492
      1.24831      4.21008     16.17080        -0.001168     -0.002739      0.013663
      1.63548      1.35656      1.59956        -0.004227      0.014771      0.016136
      4.40493      2.93924      1.70454        -0.010938     -0.002296     -0.016288
      4.01784      8.92378     16.46006        -0.006858     -0.002419     -0.005798
      1.67154      7.63897      1.98292         0.002843      0.011913     -0.001689
      5.31512      8.09555      5.21776        -0.106368     -0.045355      0.065375
      2.67377      9.40938     11.71394         0.004305     -0.021077     -0.003008
     -0.03231      3.06247      6.97901        -0.019101     -0.017999      0.023766
      3.25195      8.58044      5.27779         0.086958      0.002633      0.014678
      1.27066     10.48248     16.55811         0.002895     -0.011438     -0.000055
      3.99301      5.79155     16.28321        -0.004386      0.000736     -0.018717
      4.43558      9.22364      2.07306         0.000087      0.011905     -0.022139
      1.65635      4.50568      1.79203         0.009137      0.010524     -0.016284
      1.25288      7.34111     16.36998         0.015791     -0.012605      0.006785
      4.41021      6.08519      1.89207         0.009038      0.005637     -0.003959
      0.00242      9.09957     10.02182        -0.016514      0.094621     -0.023074
      3.03319      2.40738      6.91382        -0.005602      0.001956      0.001070
      5.20723      4.16872     10.95776         0.004521     -0.008033      0.000973
      2.52095      1.98713     12.70194        -0.009671     -0.004307     -0.008135
      0.21113      4.52973      5.09142         0.007763      0.003519      0.046989
      2.69601      6.84937      8.32657        -0.015924      0.116463     -0.014396
      4.91728      4.12232     17.73115        -0.001733      0.006913      0.001387
      2.18605      8.81887     18.02158        -0.003864      0.011605      0.009294
      4.94383     10.39672     18.11962        -0.005183      0.000170     -0.005503
      2.16947      5.67797     17.84337        -0.003736      0.010864     -0.007246
      4.92706      7.26030     17.93336        -0.008398      0.011117     -0.001139
      2.20199     11.95861     18.21622        -0.007056      0.007770      0.007423
 -----------------------------------------------------------------------------------
    total drift:                                0.050177     -0.018445     -0.002175
```

The levels, in eV, are:

```
on the mesh  k = 0.0000 0.5000 0.0000  highest filled 4.2001  lowest empty 6.2743
on the mesh  k = 0.0000 0.0000 0.0000  highest filled 4.0897  lowest empty 5.9469
```

The gap is 5.9469 − 4.2001 = 1.7468 eV.

The table follows the longest of each kind of bond that the unstrained crystal has, which are the contacts within 1.2 times an atom's nearest distance and under 1 Å longer than the sum of the covalent radii, or else under 1.1 times that sum, counting only a cation's distances to anions, and leaving out any over 1.4 times the shortest of its kind. Together, the steps are:

| strain (%) | stress (GPa) | energy (meV/atom) | volume (Å³/atom) | space group | gap on the mesh (eV) | longest Sb–F (Å) | longest Sb–S (Å) | longest W–S (Å) |
| --- | --- | --- | --- | --- | --- | --- | --- | --- |
| 0.00 | 0.004 | 0.00 | 21.635 | P1 | 1.755 | 1.974 | 2.539 | 2.413 |
| 5.33 | 0.330 | 1.20 | 21.730 | P1 | 1.729 | 1.977 | 2.537 | 2.413 |
| 10.68 | 0.523 | 4.37 | 21.961 | P1 | 1.698 | 1.979 | 2.538 | 2.414 |
| 16.08 | -0.011 | 0.91 | 21.634 | P1 | 1.747 | 1.973 | 2.539 | 2.413 |

At step 3 the atoms were still moving when the relaxation stopped, with a force of 133 meV/Å, so that row is no relaxed state. In the relaxed steps the other five stresses stay within 0.008 GPa of the unstrained cell's. The first step's rise in stress over its strain is 6.1 GPa, where the elastic tensor, calculated separately, gives 6.2 for a very small one. The work of a step is the mean of stress times volume at its two ends, times its logarithmic strain, summed over the components. Up to step 2 that comes to 4.3 meV per atom, against a rise in energy of 4.4.

The stress was at its highest in the last relaxed step, and the next step did not settle, so that stress, 0.52 GPa at a strain of 10.7%, is only a lower bound on this path's strength.

### All the loads

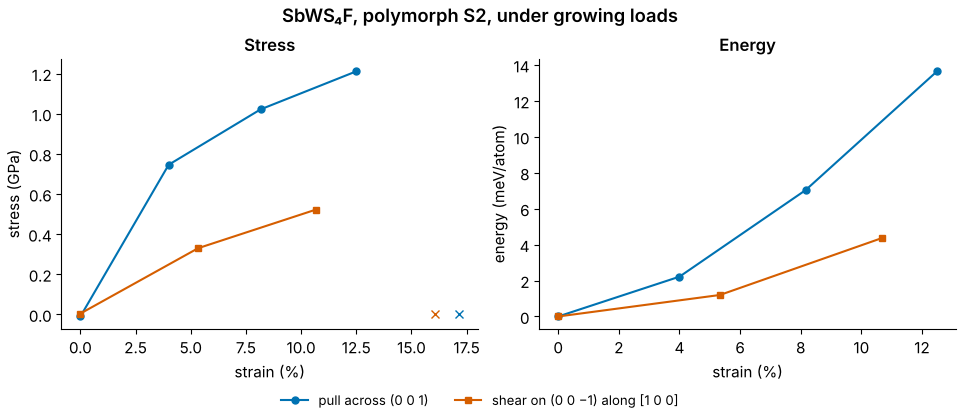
The stress (left) and the energy (right) of polymorph S2 along each load, with the other strains and the atoms relaxed at every step. A curve that ends without a peak gives only a lower bound on its strength. A cross at zero stress marks the strain of a further step, which isn't drawn since its atoms didn't settle.

In the pull across (0 0 1), the atoms were still moving when the last step stopped, with a force of 76 meV/Å. In the shear on (0 0 −1) along [1 0 0], the atoms were still moving when the last step stopped, with a force of 133 meV/Å. These strengths are for a perfect crystal at 0 K, with its symmetry kept, and along these loads alone. The weakest direction may be another, and vibrations and flaws would lower them all. Their ranges come from the steps' size alone, and leave out the k-mesh and the functional's error.

## Vibrations at the zone centre, in DFT: polymorph S2 of SbWS4F

### The relaxed cell

Frequencies are curvatures of the energy at its minimum, and a low one moves a lot with a small error in the structure. So the cell and the atoms were relaxed again with the settings that give the forces: r²SCAN+rVV10 in our DFT code, with projector-augmented waves up to 500 eV and a mesh of 6×3×2 k-points through Γ. All the runs here are without spin polarisation or spin–orbit coupling. Our DFT code's steps follow, between which the energy can also shift slightly as the basis follows the cell. The aim was forces under 0.004 eV/Å and stresses under 0.01 GPa.

| Step | Energy above the lowest (meV/atom) | Largest force component (eV/Å) | Pressure (GPa) |
| --- | --- | --- | --- |
| 1 | 0.126 | 0.1055 | 0.002 |
| 2 | 0.080 | 0.0679 | -0.038 |
| 3 | 0.044 | 0.0285 | -0.033 |
| 4 | 0.028 | 0.0191 | -0.018 |
| 5 | 0.022 | 0.0097 | -0.007 |
| 6 | 0.019 | 0.0057 | 0.000 |
| 7 | 0.017 | 0.0107 | 0.008 |
| 8 | 0.017 | 0.0106 | 0.005 |
| 9 | 0.016 | 0.0045 | 0.002 |
| 10 | 0.016 | 0.0017 | 0.000 |
| 11 | 0.000 | 0.0016 | 0.000 |

The volume went from 21.614 to 21.680 Å³ per atom. The total energy at rest is -3046.4800 eV per atom, which compares only with runs of the same build and settings. The space group is P1 and the point group 1. The gap on this mesh is 1.79 eV. The primitive cell that it returned, averaged over that symmetry, has these vectors, as rows in Å. They fix the Cartesian axes x, y and z of every tensor below:

```
 5.5130  -0.0019  -0.0035
 0.0320   9.4336   0.0018
 2.4159   1.5758  17.5071
```

| Atom | Fractional coordinates in the primitive cell |
| --- | --- |
| F1 | 0.18488 0.85304 0.45829 |
| F2 | 0.92026 0.04633 0.53727 |
| F3 | 0.70314 0.86160 0.45863 |
| F4 | 0.16658 0.59349 0.53509 |
| F5 | 0.43121 0.40067 0.45536 |
| F6 | 0.64822 0.58440 0.53484 |
| S1 | 0.70885 0.65117 0.72524 |
| S2 | 0.40201 0.24024 0.60383 |
| S3 | 0.60987 0.01007 0.26075 |
| S4 | 0.33849 0.69730 0.71603 |
| S5 | 0.85859 0.11637 0.71187 |
| S6 | 0.49260 0.33029 0.28061 |
| S7 | 0.74024 0.43618 0.73247 |
| S8 | 0.99709 0.57978 0.35923 |
| S9 | 0.96977 0.98279 0.90741 |
| S10 | 0.47056 0.15115 0.90744 |
| S11 | 0.39067 0.12044 0.08631 |
| S12 | 0.89170 0.28578 0.08659 |
| S13 | 0.96918 0.64937 0.90776 |
| S14 | 0.39180 0.78766 0.08637 |
| S15 | 0.01199 0.75059 0.27795 |
| S16 | 0.35479 0.86709 0.63394 |
| S17 | 0.94950 0.20716 0.38849 |
| S18 | 0.64086 0.79519 0.26898 |
| S19 | 0.47064 0.81699 0.90727 |
| S20 | 0.96979 0.31725 0.90756 |
| S21 | 0.89359 0.95348 0.08561 |
| S22 | 0.39206 0.45408 0.08663 |
| S23 | 0.46799 0.48398 0.90847 |
| S24 | 0.89157 0.62039 0.08697 |
| Sb1 | 0.91021 0.84070 0.54094 |
| Sb2 | 0.51638 0.13370 0.38199 |
| Sb3 | 0.83488 0.31376 0.61084 |
| Sb4 | 0.30229 0.07552 0.71536 |
| Sb5 | 0.04896 0.37233 0.27709 |
| Sb6 | 0.44138 0.60627 0.45246 |
| W1 | 0.09859 0.13528 0.99653 |
| W2 | 0.59825 0.63570 0.99723 |
| W3 | 0.09892 0.80119 0.99678 |
| W4 | 0.59812 0.30191 0.99720 |
| W5 | 0.09694 0.46826 0.99760 |
| W6 | 0.59790 0.96875 0.99689 |

### Displaced cells and force constants

Each atom that symmetry doesn't relate to an earlier one was moved by 0.015 Å, in as many directions as its site's symmetry needs, and in both senses unless symmetry turns one into the other. That takes 252 cells, where there would be 252 without symmetry. Our DFT code returned these energies in eV (at zero smearing) and forces along x, y and z in eV/Å, with the shifts in Å:

```
at rest; energy -127952.160439
F1 0.00007 -0.00012 -0.00019
F2 0.00055 0.00008 -0.00015
F3 -0.00047 0.00007 0.00003
F4 0.00000 -0.00014 0.00006
F5 -0.00039 -0.00020 -0.00006
F6 0.00069 0.00025 0.00009
S1 0.00012 0.00131 -0.00054
S2 -0.00049 -0.00031 -0.00049
S3 0.00016 0.00060 0.00049
S4 0.00028 0.00020 0.00054
S5 0.00057 0.00023 -0.00043
S6 -0.00033 -0.00049 0.00017
S7 -0.00029 -0.00007 -0.00124
S8 0.00021 0.00009 -0.00009
S9 0.00018 -0.00005 0.00044
S10 0.00010 -0.00010 0.00035
S11 -0.00003 0.00034 -0.00056
S12 -0.00017 0.00022 -0.00066
S13 0.00011 -0.00008 0.00049
S14 -0.00017 0.00034 -0.00042
S15 -0.00029 0.00125 -0.00032
S16 -0.00017 -0.00107 -0.00055
S17 0.00022 -0.00098 0.00016
S18 0.00041 -0.00134 0.00041
S19 0.00005 -0.00007 0.00047
S20 0.00010 -0.00012 0.00063
S21 0.00006 0.00012 -0.00042
S22 -0.00003 0.00033 -0.00048
S23 0.00003 -0.00016 0.00036
S24 0.00000 0.00016 -0.00065
Sb1 -0.00057 -0.00007 0.00163
Sb2 -0.00043 0.00028 0.00014
Sb3 0.00011 -0.00037 0.00135
Sb4 0.00051 -0.00015 0.00039
Sb5 -0.00013 0.00055 0.00056
Sb6 -0.00024 -0.00016 -0.00129
W1 -0.00016 0.00001 -0.00013
W2 -0.00001 -0.00010 0.00006
W3 -0.00005 -0.00023 -0.00008
W4 -0.00001 -0.00016 -0.00001
W5 -0.00011 0.00003 0.00000
W6 0.00002 0.00004 -0.00008

F1 moved by 0.01500 -0.00001 -0.00001; energy -127952.159499
F1 -0.12442 0.00272 0.10140
F2 0.00123 -0.00903 -0.00182
F3 0.03121 0.00090 0.00035
F4 -0.00292 -0.00207 0.00273
F5 -0.00165 -0.00870 0.00319
F6 0.00459 0.00283 0.00652
S1 0.00052 0.00244 -0.00273
S2 -0.00048 -0.00047 -0.00051
S3 0.00036 0.00063 0.00047
S4 0.00000 -0.00061 0.00154
S5 0.00062 -0.00078 -0.00040
S6 -0.00019 -0.00008 -0.00116
S7 0.00012 0.00016 -0.00122
S8 0.00192 0.00037 -0.00131
S9 0.00018 -0.00006 0.00049
S10 0.00006 -0.00013 0.00041
S11 0.00002 0.00033 -0.00043
S12 -0.00021 0.00021 -0.00057
S13 0.00015 -0.00009 0.00065
S14 -0.00013 0.00035 -0.00031
S15 -0.00016 0.00105 0.00047
S16 0.00261 -0.00253 -0.00201
S17 0.00149 -0.00079 -0.00026
S18 -0.00018 -0.00123 0.00032
S19 0.00003 0.00000 0.00058
S20 0.00015 -0.00015 0.00075
S21 0.00001 0.00011 -0.00027
S22 -0.00002 0.00032 -0.00048
S23 -0.00002 -0.00014 0.00054
S24 0.00001 0.00021 -0.00053
Sb1 0.09200 0.00004 -0.09766
Sb2 -0.00359 0.00001 0.00096
Sb3 -0.00030 0.00137 -0.00026
Sb4 0.00128 0.00172 0.00205
Sb5 0.00078 0.00105 0.00186
Sb6 -0.00476 0.01037 -0.01211
W1 -0.00020 0.00004 -0.00032
W2 -0.00003 -0.00007 -0.00009
W3 -0.00006 -0.00021 -0.00027
W4 0.00002 -0.00014 -0.00016
W5 -0.00012 0.00002 -0.00022
W6 0.00007 0.00002 -0.00020

F1 moved by -0.01500 0.00001 0.00001; energy -127952.159471
F1 0.12989 -0.00337 -0.10888
F2 -0.00011 0.00929 0.00159
F3 -0.03279 -0.00073 -0.00005
F4 0.00284 0.00190 -0.00262
F5 0.00085 0.00814 -0.00325
F6 -0.00317 -0.00227 -0.00628
S1 -0.00028 0.00018 0.00162
S2 -0.00050 -0.00014 -0.00047
S3 -0.00003 0.00056 0.00051
S4 0.00056 0.00102 -0.00047
S5 0.00052 0.00124 -0.00045
S6 -0.00048 -0.00089 0.00146
S7 -0.00070 -0.00029 -0.00126
S8 -0.00151 -0.00019 0.00110
S9 0.00018 -0.00004 0.00039
S10 0.00014 -0.00007 0.00030
S11 -0.00008 0.00035 -0.00069
S12 -0.00012 0.00023 -0.00075
S13 0.00007 -0.00008 0.00033
S14 -0.00020 0.00033 -0.00054
S15 -0.00042 0.00145 -0.00110
S16 -0.00287 0.00037 0.00087
S17 -0.00104 -0.00118 0.00059
S18 0.00099 -0.00144 0.00049
S19 0.00006 -0.00014 0.00036
S20 0.00006 -0.00010 0.00051
S21 0.00010 0.00013 -0.00057
S22 -0.00003 0.00033 -0.00048
S23 0.00009 -0.00017 0.00017
S24 -0.00002 0.00012 -0.00077
Sb1 -0.09800 -0.00014 0.10789
Sb2 0.00272 0.00051 -0.00063
Sb3 0.00050 -0.00211 0.00294
Sb4 -0.00026 -0.00201 -0.00126
Sb5 -0.00103 0.00005 -0.00074
Sb6 0.00439 -0.01042 0.00933
W1 -0.00011 -0.00001 0.00005
W2 0.00001 -0.00012 0.00020
W3 -0.00004 -0.00024 0.00011
W4 -0.00005 -0.00017 0.00015
W5 -0.00009 0.00005 0.00022
W6 -0.00003 0.00007 0.00004

F1 moved by 0.00005 0.01500 0.00000; energy -127952.160122
F1 0.00223 -0.04215 0.00935
F2 -0.01176 0.00469 0.01504
F3 -0.00317 -0.00399 0.00017
F4 -0.00198 0.01123 -0.00557
F5 0.00072 0.00868 -0.00189
F6 -0.00256 -0.00138 -0.00419
S1 0.00030 0.00157 -0.00041
S2 -0.00025 -0.00004 -0.00032
S3 0.00001 0.00032 0.00024
S4 0.00023 0.00018 0.00087
S5 0.00067 0.00052 -0.00051
S6 -0.00064 0.00152 -0.00180
S7 -0.00020 -0.00003 -0.00099
S8 -0.00190 0.00204 0.00307
S9 0.00018 -0.00005 0.00043
S10 0.00010 -0.00010 0.00035
S11 -0.00005 0.00035 -0.00057
S12 -0.00012 0.00024 -0.00060
S13 0.00010 -0.00008 0.00050
S14 -0.00017 0.00034 -0.00042
S15 -0.00032 0.00264 -0.00116
S16 0.00078 -0.00197 -0.00079
S17 0.00229 0.00033 -0.00169
S18 0.00083 -0.00150 0.00064
S19 0.00005 -0.00007 0.00047
S20 0.00010 -0.00012 0.00063
S21 0.00006 0.00010 -0.00044
S22 -0.00004 0.00033 -0.00057
S23 0.00004 -0.00016 0.00034
S24 -0.00001 0.00016 -0.00067
Sb1 0.01234 0.02471 -0.01742
Sb2 -0.00234 -0.00155 0.00354
Sb3 -0.00024 -0.00290 0.00155
Sb4 0.00060 0.00012 0.00027
Sb5 0.00050 -0.00235 0.00127
Sb6 0.00392 -0.00126 0.00151
W1 -0.00014 0.00000 -0.00013
W2 0.00000 -0.00013 0.00006
W3 -0.00007 -0.00024 -0.00012
W4 -0.00005 -0.00013 0.00003
W5 -0.00007 0.00006 -0.00002
W6 0.00002 0.00007 -0.00007

F1 moved by -0.00005 -0.01500 0.00000; energy -127952.160124
F1 -0.00302 0.04226 -0.00930
F2 0.01253 -0.00426 -0.01498
F3 0.00240 0.00413 -0.00004
F4 0.00206 -0.01207 0.00606
F5 -0.00154 -0.00923 0.00183
F6 0.00403 0.00196 0.00453
S1 -0.00005 0.00106 -0.00071
S2 -0.00074 -0.00058 -0.00064
S3 0.00032 0.00088 0.00073
S4 0.00033 0.00021 0.00022
S5 0.00048 -0.00008 -0.00033
S6 -0.00003 -0.00249 0.00212
S7 -0.00038 -0.00010 -0.00149
S8 0.00236 -0.00193 -0.00333
S9 0.00018 -0.00005 0.00045
S10 0.00010 -0.00010 0.00036
S11 -0.00002 0.00033 -0.00055
S12 -0.00021 0.00021 -0.00072
S13 0.00012 -0.00008 0.00048
S14 -0.00016 0.00034 -0.00042
S15 -0.00026 -0.00015 0.00055
S16 -0.00106 -0.00023 -0.00042
S17 -0.00180 -0.00226 0.00199
S18 -0.00003 -0.00118 0.00016
S19 0.00004 -0.00007 0.00047
S20 0.00011 -0.00013 0.00063
S21 0.00005 0.00015 -0.00039
S22 -0.00001 0.00033 -0.00039
S23 0.00003 -0.00016 0.00038
S24 0.00000 0.00017 -0.00062
Sb1 -0.01272 -0.02464 0.01969
Sb2 0.00146 0.00218 -0.00326
Sb3 0.00046 0.00216 0.00108
Sb4 0.00041 -0.00037 0.00052
Sb5 -0.00076 0.00346 -0.00012
Sb6 -0.00434 0.00073 -0.00427
W1 -0.00017 0.00002 -0.00014
W2 -0.00002 -0.00006 0.00005
W3 -0.00004 -0.00021 -0.00004
W4 0.00002 -0.00019 -0.00005
W5 -0.00014 0.00001 0.00002
W6 0.00002 0.00002 -0.00009

F1 moved by 0.00204 0.00133 0.01480; energy -127952.159540
F1 0.08982 0.00549 -0.13488
F2 -0.00159 0.00660 -0.00128
F3 0.00368 0.00003 -0.01517
F4 0.00206 -0.00515 -0.00317
F5 0.00031 0.00421 -0.00295
F6 -0.00476 -0.00220 -0.00801
S1 0.00060 0.00061 0.00189
S2 -0.00035 0.00013 -0.00106
S3 0.00002 0.00059 -0.00027
S4 0.00050 0.00109 -0.00012
S5 0.00006 0.00131 -0.00087
S6 -0.00051 -0.00120 0.00098
S7 -0.00070 -0.00033 -0.00142
S8 -0.00131 0.00025 0.00206
S9 0.00013 -0.00003 0.00036
S10 0.00023 -0.00003 0.00028
S11 -0.00014 0.00037 -0.00078
S12 -0.00004 0.00025 -0.00077
S13 0.00003 -0.00006 0.00025
S14 -0.00023 0.00032 -0.00066
S15 0.00055 0.00248 -0.00023
S16 -0.00523 0.00165 0.00769
S17 -0.00065 -0.00178 0.00103
S18 0.00025 -0.00098 0.00006
S19 0.00008 -0.00017 0.00025
S20 0.00002 -0.00010 0.00040
S21 0.00014 0.00015 -0.00068
S22 -0.00008 0.00034 -0.00051
S23 0.00014 -0.00017 0.00001
S24 -0.00001 0.00009 -0.00084
Sb1 -0.09078 -0.00038 0.14007
Sb2 0.00232 0.00337 0.00044
Sb3 0.00023 -0.00190 0.00398
Sb4 0.00065 -0.00344 -0.00120
Sb5 -0.00003 -0.00064 -0.00160
Sb6 0.00486 -0.01036 0.01496
W1 -0.00005 -0.00005 0.00014
W2 0.00005 -0.00013 0.00043
W3 -0.00006 -0.00024 0.00022
W4 -0.00007 -0.00020 0.00039
W5 -0.00008 0.00008 0.00034
W6 -0.00004 0.00011 0.00021

F1 moved by -0.00204 -0.00133 -0.01480; energy -127952.159564
F1 -0.08341 -0.00559 0.12977
F2 0.00262 -0.00639 0.00100
F3 -0.00453 0.00015 0.01511
F4 -0.00212 0.00483 0.00329
F5 -0.00109 -0.00455 0.00282
F6 0.00615 0.00268 0.00821
S1 -0.00033 0.00201 -0.00299
S2 -0.00063 -0.00074 0.00007
S3 0.00032 0.00060 0.00127
S4 0.00008 -0.00068 0.00117
S5 0.00107 -0.00084 0.00001
S6 -0.00016 0.00022 -0.00063
S7 0.00012 0.00020 -0.00106
S8 0.00172 -0.00006 -0.00225
S9 0.00023 -0.00007 0.00051
S10 -0.00003 -0.00016 0.00042
S11 0.00007 0.00031 -0.00034
S12 -0.00029 0.00020 -0.00055
S13 0.00019 -0.00010 0.00073
S14 -0.00010 0.00036 -0.00018
S15 -0.00116 0.00000 -0.00044
S16 0.00494 -0.00377 -0.00857
S17 0.00109 -0.00017 -0.00069
S18 0.00058 -0.00171 0.00076
S19 0.00001 0.00003 0.00068
S20 0.00019 -0.00015 0.00086
S21 -0.00003 0.00010 -0.00015
S22 0.00003 0.00032 -0.00045
S23 -0.00008 -0.00015 0.00070
S24 0.00000 0.00024 -0.00045
Sb1 0.08334 0.00011 -0.13197
Sb2 -0.00321 -0.00288 -0.00018
Sb3 -0.00002 0.00115 -0.00128
Sb4 0.00038 0.00313 0.00200
Sb5 -0.00024 0.00173 0.00272
Sb6 -0.00532 0.00999 -0.01769
W1 -0.00026 0.00007 -0.00041
W2 -0.00007 -0.00006 -0.00032
W3 -0.00005 -0.00022 -0.00038
W4 0.00005 -0.00011 -0.00040
W5 -0.00013 -0.00002 -0.00034
W6 0.00008 -0.00002 -0.00036

F2 moved by 0.01500 -0.00001 -0.00001; energy -127952.160298
F1 0.00072 -0.01237 -0.00138
F2 -0.01941 -0.00765 0.00058
F3 0.00140 0.01201 0.00168
F4 -0.00126 0.00099 0.00084
F5 -0.00051 -0.00006 -0.00006
F6 0.00032 0.00001 -0.00016
S1 0.00076 0.00105 0.00022
S2 0.00297 -0.00140 -0.00195
S3 0.00015 0.00054 0.00038
S4 0.00167 0.00058 -0.00016
S5 0.00002 0.00049 -0.00007
S6 -0.00051 -0.00046 0.00022
S7 -0.00019 0.00006 -0.00102
S8 0.00038 0.00012 -0.00006
S9 0.00018 -0.00005 0.00043
S10 0.00010 -0.00010 0.00035
S11 -0.00004 0.00034 -0.00057
S12 -0.00016 0.00023 -0.00066
S13 0.00011 -0.00008 0.00049
S14 -0.00017 0.00034 -0.00043
S15 -0.00024 0.00125 -0.00033
S16 -0.00177 -0.00228 -0.00010
S17 0.00064 -0.00135 0.00050
S18 0.00037 -0.00132 0.00047
S19 0.00005 -0.00008 0.00045
S20 0.00010 -0.00012 0.00062
S21 0.00006 0.00012 -0.00043
S22 -0.00003 0.00033 -0.00049
S23 0.00004 -0.00015 0.00032
S24 0.00000 0.00016 -0.00065
Sb1 0.01828 0.00912 0.00076
Sb2 -0.00244 0.00058 -0.00041
Sb3 0.00028 -0.00019 0.00165
Sb4 -0.00068 -0.00073 0.00027
Sb5 -0.00023 0.00063 0.00053
Sb6 -0.00066 -0.00015 -0.00172
W1 -0.00015 0.00000 -0.00011
W2 0.00000 -0.00010 0.00007
W3 -0.00006 -0.00023 -0.00005
W4 -0.00003 -0.00017 0.00000
W5 -0.00011 0.00004 0.00003
W6 0.00002 0.00005 -0.00007

F2 moved by -0.01500 0.00001 0.00001; energy -127952.160282
F1 -0.00063 0.01194 0.00089
F2 0.02035 0.00637 -0.00061
F3 -0.00231 -0.01209 -0.00173
F4 0.00117 -0.00119 -0.00068
F5 -0.00027 -0.00030 -0.00005
F6 0.00112 0.00057 0.00038
S1 -0.00049 0.00157 -0.00133
S2 -0.00395 0.00086 0.00103
S3 0.00018 0.00066 0.00059
S4 -0.00112 -0.00015 0.00123
S5 0.00112 -0.00005 -0.00084
S6 -0.00016 -0.00052 0.00010
S7 -0.00038 -0.00020 -0.00146
S8 0.00004 0.00007 -0.00012
S9 0.00018 -0.00005 0.00044
S10 0.00011 -0.00010 0.00035
S11 -0.00003 0.00034 -0.00055
S12 -0.00017 0.00022 -0.00067
S13 0.00011 -0.00008 0.00049
S14 -0.00016 0.00034 -0.00041
S15 -0.00034 0.00126 -0.00031
S16 0.00141 0.00004 -0.00093
S17 -0.00020 -0.00064 -0.00011
S18 0.00044 -0.00137 0.00035
S19 0.00004 -0.00006 0.00049
S20 0.00011 -0.00013 0.00064
S21 0.00005 0.00012 -0.00041
S22 -0.00002 0.00033 -0.00047
S23 0.00003 -0.00017 0.00040
S24 0.00000 0.00017 -0.00064
Sb1 -0.01923 -0.00741 0.00238
Sb2 0.00157 -0.00001 0.00073
Sb3 -0.00008 -0.00065 0.00103
Sb4 0.00171 0.00044 0.00047
Sb5 -0.00001 0.00045 0.00059
Sb6 0.00018 -0.00020 -0.00096
W1 -0.00016 0.00002 -0.00016
W2 -0.00002 -0.00010 0.00005
W3 -0.00005 -0.00022 -0.00011
W4 0.00000 -0.00015 -0.00001
W5 -0.00011 0.00003 -0.00002
W6 0.00002 0.00004 -0.00009

F2 moved by 0.00005 0.01500 0.00000; energy -127952.158455
F1 -0.00902 0.00430 0.00718
F2 -0.00628 -0.26083 0.00602
F3 0.00858 0.00211 0.00773
F4 -0.00833 0.00877 0.00482
F5 -0.00027 0.00512 0.00004
F6 0.00649 0.00818 0.00309
S1 0.00133 0.00383 -0.00406
S2 -0.00099 0.00018 0.00246
S3 0.00004 0.00056 -0.00018
S4 -0.00104 -0.00076 0.00170
S5 0.00228 0.00130 0.00378
S6 -0.00067 -0.00056 0.00068
S7 -0.00030 -0.00169 0.00344
S8 0.00030 0.00074 0.00219
S9 0.00018 -0.00007 0.00049
S10 0.00006 -0.00007 0.00021
S11 -0.00006 0.00035 -0.00059
S12 -0.00013 0.00024 -0.00061
S13 0.00012 -0.00009 0.00046
S14 -0.00017 0.00032 -0.00047
S15 0.00004 0.00203 -0.00069
S16 -0.00128 -0.00285 -0.00610
S17 0.00101 0.00162 -0.00348
S18 0.00024 -0.00164 0.00072
S19 0.00003 -0.00006 0.00053
S20 0.00005 -0.00012 0.00054
S21 0.00007 0.00009 -0.00048
S22 0.00005 0.00033 -0.00059
S23 -0.00001 -0.00003 0.00036
S24 -0.00002 0.00015 -0.00074
Sb1 0.00839 0.24255 -0.01312
Sb2 0.00021 0.00320 0.00139
Sb3 0.00151 -0.01134 -0.00419
Sb4 -0.00160 0.00487 -0.00112
Sb5 -0.00084 -0.00202 -0.00125
Sb6 0.00031 -0.00848 -0.01016
W1 -0.00018 0.00001 -0.00004
W2 -0.00008 -0.00012 0.00018
W3 -0.00006 -0.00018 -0.00002
W4 -0.00002 -0.00004 -0.00018
W5 -0.00001 0.00002 0.00013
W6 0.00005 0.00009 -0.00013

F2 moved by -0.00005 -0.01500 0.00000; energy -127952.158333
F1 0.00929 -0.00463 -0.00770
F2 0.00808 0.28477 -0.00695
F3 -0.00963 -0.00198 -0.00779
F4 0.00836 -0.00906 -0.00471
F5 -0.00051 -0.00552 -0.00016
F6 -0.00516 -0.00769 -0.00293
S1 -0.00107 -0.00123 0.00294
S2 -0.00004 -0.00081 -0.00341
S3 0.00028 0.00064 0.00117
S4 0.00160 0.00113 -0.00062
S5 -0.00115 -0.00092 -0.00462
S6 0.00000 -0.00044 -0.00033
S7 -0.00032 0.00163 -0.00575
S8 0.00012 -0.00055 -0.00237
S9 0.00018 -0.00003 0.00038
S10 0.00014 -0.00013 0.00048
S11 -0.00001 0.00033 -0.00053
S12 -0.00021 0.00021 -0.00071
S13 0.00010 -0.00007 0.00052
S14 -0.00016 0.00036 -0.00038
S15 -0.00062 0.00047 0.00005
S16 0.00096 0.00073 0.00499
S17 -0.00057 -0.00359 0.00383
S18 0.00057 -0.00104 0.00009
S19 0.00006 -0.00007 0.00041
S20 0.00015 -0.00013 0.00071
S21 0.00004 0.00015 -0.00036
S22 -0.00010 0.00033 -0.00037
S23 0.00007 -0.00028 0.00036
S24 0.00002 0.00017 -0.00056
Sb1 -0.01028 -0.26615 0.01749
Sb2 -0.00107 -0.00260 -0.00117
Sb3 -0.00120 0.01040 0.00654
Sb4 0.00262 -0.00511 0.00192
Sb5 0.00058 0.00312 0.00231
Sb6 -0.00079 0.00813 0.00762
W1 -0.00013 0.00002 -0.00022
W2 0.00006 -0.00007 -0.00006
W3 -0.00004 -0.00027 -0.00013
W4 -0.00001 -0.00028 0.00016
W5 -0.00020 0.00005 -0.00013
W6 -0.00001 0.00000 -0.00002

F2 moved by 0.00204 0.00133 0.01480; energy -127952.160131
F1 -0.00227 0.01335 -0.00192
F2 -0.00223 -0.01947 -0.03944
F3 0.00293 0.01661 -0.00139
F4 0.00227 -0.00104 -0.00258
F5 -0.00040 0.00039 -0.00138
F6 -0.00164 -0.00041 -0.00267
S1 0.00029 0.00239 -0.00077
S2 -0.00021 0.00029 -0.00041
S3 0.00024 0.00056 0.00073
S4 0.00061 0.00045 -0.00006
S5 0.00234 0.00549 0.00875
S6 -0.00017 -0.00073 0.00036
S7 -0.00006 -0.00083 -0.00050
S8 0.00019 0.00008 -0.00001
S9 0.00017 -0.00006 0.00036
S10 0.00013 -0.00007 0.00025
S11 -0.00009 0.00034 -0.00069
S12 -0.00012 0.00023 -0.00076
S13 0.00009 -0.00007 0.00035
S14 -0.00019 0.00034 -0.00058
S15 -0.00027 0.00084 -0.00048
S16 -0.00088 -0.00321 -0.00034
S17 -0.00097 -0.00594 0.00852
S18 0.00030 -0.00108 0.00048
S19 0.00005 -0.00010 0.00036
S20 0.00004 -0.00010 0.00047
S21 0.00011 0.00014 -0.00058
S22 -0.00014 0.00034 -0.00038
S23 0.00007 -0.00014 0.00021
S24 0.00000 0.00011 -0.00077
Sb1 0.00190 -0.00563 0.02658
Sb2 -0.00102 0.00092 -0.00113
Sb3 0.00030 -0.00159 0.00420
Sb4 -0.00179 0.00023 -0.00055
Sb5 0.00081 0.00098 0.00001
Sb6 -0.00005 -0.00324 0.00464
W1 -0.00012 -0.00005 0.00006
W2 -0.00002 -0.00005 0.00039
W3 -0.00005 -0.00018 0.00023
W4 -0.00002 -0.00022 0.00019
W5 -0.00016 0.00004 0.00018
W6 0.00002 0.00010 0.00004

F2 moved by -0.00204 -0.00133 -0.01480; energy -127952.160133
F1 0.00253 -0.01378 0.00156
F2 0.00332 0.01808 0.03931
F3 -0.00406 -0.01679 0.00140
F4 -0.00238 0.00085 0.00277
F5 -0.00038 -0.00075 0.00128
F6 0.00309 0.00098 0.00291
S1 -0.00003 0.00024 -0.00035
S2 -0.00076 -0.00089 -0.00058
S3 0.00008 0.00065 0.00025
S4 -0.00005 -0.00005 0.00112
S5 -0.00116 -0.00486 -0.00926
S6 -0.00051 -0.00026 -0.00002
S7 -0.00052 0.00069 -0.00197
S8 0.00023 0.00011 -0.00017
S9 0.00019 -0.00004 0.00051
S10 0.00008 -0.00013 0.00045
S11 0.00002 0.00034 -0.00043
S12 -0.00022 0.00022 -0.00057
S13 0.00013 -0.00009 0.00062
S14 -0.00014 0.00034 -0.00027
S15 -0.00031 0.00168 -0.00016
S16 0.00055 0.00101 -0.00077
S17 0.00144 0.00415 -0.00846
S18 0.00051 -0.00161 0.00034
S19 0.00005 -0.00004 0.00058
S20 0.00016 -0.00015 0.00079
S21 0.00000 0.00011 -0.00025
S22 0.00009 0.00031 -0.00058
S23 -0.00001 -0.00017 0.00050
S24 0.00000 0.00022 -0.00053
Sb1 -0.00298 0.00707 -0.02346
Sb2 0.00017 -0.00035 0.00140
Sb3 -0.00009 0.00082 -0.00150
Sb4 0.00276 -0.00051 0.00135
Sb5 -0.00108 0.00013 0.00109
Sb6 -0.00042 0.00290 -0.00736
W1 -0.00019 0.00007 -0.00033
W2 -0.00001 -0.00014 -0.00027
W3 -0.00006 -0.00028 -0.00039
W4 -0.00001 -0.00009 -0.00021
W5 -0.00006 0.00003 -0.00017
W6 0.00002 -0.00001 -0.00020

F3 moved by 0.01500 -0.00001 -0.00001; energy -127952.159488
F1 0.03239 -0.00307 -0.00005
F2 0.00240 0.00924 0.00237
F3 -0.12733 0.00091 -0.10151
F4 0.00384 -0.00340 -0.00571
F5 -0.00079 0.00575 -0.00289
F6 -0.00119 0.00190 -0.00238
S1 -0.00022 0.00023 0.00169
S2 -0.00053 -0.00010 -0.00064
S3 0.00023 0.00091 0.00048
S4 0.00121 0.00095 -0.00132
S5 0.00055 0.00110 -0.00057
S6 0.00010 -0.00224 0.00273
S7 -0.00052 -0.00001 -0.00096
S8 0.00194 0.00013 0.00088
S9 0.00016 -0.00004 0.00039
S10 0.00016 -0.00006 0.00029
S11 -0.00008 0.00034 -0.00069
S12 -0.00012 0.00023 -0.00076
S13 0.00007 -0.00008 0.00032
S14 -0.00020 0.00033 -0.00055
S15 0.00000 0.00123 -0.00108
S16 0.00431 0.00082 0.00220
S17 0.00113 -0.00032 -0.00021
S18 0.00068 -0.00163 0.00100
S19 0.00006 -0.00014 0.00034
S20 0.00005 -0.00010 0.00049
S21 0.00009 0.00012 -0.00056
S22 0.00001 0.00034 -0.00047
S23 0.00009 -0.00017 0.00017
S24 -0.00003 0.00013 -0.00078
Sb1 0.08808 -0.00536 0.09975
Sb2 -0.00067 0.00368 -0.00261
Sb3 0.00057 -0.00207 0.00279
Sb4 0.00115 -0.00201 -0.00111
Sb5 -0.00084 0.00036 -0.00022
Sb6 -0.00646 -0.00746 0.00823
W1 -0.00012 -0.00002 0.00008
W2 0.00003 -0.00011 0.00022
W3 -0.00005 -0.00024 0.00015
W4 -0.00003 -0.00019 0.00016
W5 -0.00010 0.00005 0.00029
W6 -0.00002 0.00007 0.00005

F3 moved by -0.01500 0.00001 0.00001; energy -127952.159528
F1 -0.03160 0.00272 -0.00010
F2 -0.00131 -0.00895 -0.00256
F3 0.12115 -0.00061 0.09479
F4 -0.00390 0.00317 0.00588
F5 0.00002 -0.00628 0.00282
F6 0.00262 -0.00134 0.00258
S1 0.00048 0.00239 -0.00278
S2 -0.00045 -0.00051 -0.00034
S3 0.00010 0.00029 0.00049
S4 -0.00064 -0.00055 0.00240
S5 0.00059 -0.00064 -0.00028
S6 -0.00077 0.00128 -0.00244
S7 -0.00007 -0.00012 -0.00153
S8 -0.00150 0.00005 -0.00108
S9 0.00020 -0.00006 0.00048
S10 0.00004 -0.00013 0.00041
S11 0.00001 0.00034 -0.00043
S12 -0.00021 0.00022 -0.00056
S13 0.00016 -0.00009 0.00066
S14 -0.00013 0.00035 -0.00030
S15 -0.00059 0.00127 0.00045
S16 -0.00476 -0.00300 -0.00335
S17 -0.00067 -0.00164 0.00055
S18 0.00012 -0.00104 -0.00020
S19 0.00003 0.00000 0.00060
S20 0.00015 -0.00015 0.00077
S21 0.00002 0.00012 -0.00027
S22 -0.00006 0.00032 -0.00049
S23 -0.00003 -0.00014 0.00055
S24 0.00002 0.00020 -0.00052
Sb1 -0.08443 0.00487 -0.08993
Sb2 -0.00025 -0.00317 0.00296
Sb3 -0.00035 0.00133 -0.00011
Sb4 -0.00015 0.00173 0.00190
Sb5 0.00059 0.00073 0.00133
Sb6 0.00592 0.00739 -0.01097
W1 -0.00020 0.00004 -0.00034
W2 -0.00005 -0.00008 -0.00011
W3 -0.00006 -0.00022 -0.00031
W4 0.00001 -0.00013 -0.00018
W5 -0.00011 0.00002 -0.00028
W6 0.00006 0.00002 -0.00021

F3 moved by 0.00005 0.01500 0.00000; energy -127952.160190
F1 0.00091 -0.00418 0.00003
F2 0.01277 0.00222 0.01510
F3 0.00021 -0.03322 0.00764
F4 0.00257 -0.00183 -0.00269
F5 -0.00067 0.00783 -0.00142
F6 0.00227 0.00687 -0.00228
S1 0.00011 0.00169 -0.00093
S2 -0.00036 -0.00021 -0.00018
S3 0.00013 0.00067 0.00040
S4 -0.00022 -0.00001 0.00139
S5 0.00076 0.00037 -0.00039
S6 -0.00128 0.00280 -0.00333
S7 -0.00027 -0.00006 -0.00107
S8 0.00245 0.00177 0.00302
S9 0.00019 -0.00006 0.00045
S10 0.00008 -0.00011 0.00036
S11 -0.00003 0.00036 -0.00053
S12 -0.00014 0.00023 -0.00059
S13 0.00012 -0.00008 0.00055
S14 -0.00016 0.00033 -0.00038
S15 -0.00014 0.00251 -0.00110
S16 -0.00214 -0.00225 -0.00209
S17 -0.00065 -0.00022 -0.00140
S18 0.00064 -0.00119 0.00083
S19 0.00004 -0.00005 0.00051
S20 0.00011 -0.00013 0.00066
S21 0.00005 0.00009 -0.00040
S22 -0.00008 0.00032 -0.00057
S23 0.00002 -0.00016 0.00040
S24 0.00000 0.00017 -0.00064
Sb1 -0.01342 0.02603 -0.01893
Sb2 0.00069 -0.00299 0.00502
Sb3 0.00041 -0.00259 0.00116
Sb4 0.00004 0.00066 0.00047
Sb5 0.00092 -0.00240 0.00140
Sb6 -0.00559 -0.00286 0.00013
W1 -0.00016 0.00003 -0.00018
W2 -0.00004 -0.00014 0.00000
W3 -0.00007 -0.00024 -0.00019
W4 -0.00004 -0.00011 -0.00002
W5 -0.00006 0.00004 -0.00011
W6 0.00003 0.00006 -0.00012

F3 moved by -0.00005 -0.01500 0.00000; energy -127952.160188
F1 -0.00094 0.00398 -0.00034
F2 -0.01137 -0.00185 -0.01508
F3 -0.00040 0.03335 -0.00711
F4 -0.00269 0.00165 0.00296
F5 -0.00009 -0.00834 0.00137
F6 -0.00096 -0.00674 0.00268
S1 0.00014 0.00094 -0.00018
S2 -0.00061 -0.00041 -0.00079
S3 0.00019 0.00054 0.00057
S4 0.00078 0.00039 -0.00029
S5 0.00040 0.00007 -0.00044
S6 0.00060 -0.00374 0.00359
S7 -0.00031 -0.00008 -0.00142
S8 -0.00206 -0.00163 -0.00327
S9 0.00017 -0.00004 0.00042
S10 0.00012 -0.00009 0.00034
S11 -0.00004 0.00032 -0.00059
S12 -0.00020 0.00021 -0.00073
S13 0.00011 -0.00008 0.00043
S14 -0.00017 0.00035 -0.00046
S15 -0.00044 -0.00001 0.00048
S16 0.00167 0.00004 0.00086
S17 0.00107 -0.00171 0.00170
S18 0.00017 -0.00149 -0.00002
S19 0.00005 -0.00008 0.00043
S20 0.00010 -0.00012 0.00060
S21 0.00006 0.00015 -0.00044
S22 0.00003 0.00033 -0.00039
S23 0.00005 -0.00016 0.00032
S24 -0.00001 0.00015 -0.00066
Sb1 0.01171 -0.02591 0.02135
Sb2 -0.00153 0.00359 -0.00469
Sb3 -0.00020 0.00187 0.00147
Sb4 0.00095 -0.00090 0.00033
Sb5 -0.00117 0.00350 -0.00025
Sb6 0.00513 0.00238 -0.00289
W1 -0.00016 0.00000 -0.00009
W2 0.00001 -0.00005 0.00011
W3 -0.00004 -0.00022 0.00003
W4 0.00002 -0.00021 0.00000
W5 -0.00015 0.00002 0.00011
W6 0.00002 0.00002 -0.00004

F3 moved by 0.00204 0.00133 0.01480; energy -127952.159210
F1 0.00460 -0.00075 -0.01543
F2 0.00361 0.00922 -0.00077
F3 -0.11895 0.00522 -0.15171
F4 0.00703 -0.00499 -0.00957
F5 -0.00074 0.00442 -0.00357
F6 -0.00187 -0.00132 -0.00449
S1 -0.00017 0.00045 0.00138
S2 -0.00028 0.00022 -0.00123
S3 0.00059 0.00117 -0.00030
S4 0.00019 0.00175 -0.00116
S5 0.00004 0.00165 -0.00100
S6 0.00008 -0.00267 0.00253
S7 -0.00032 -0.00013 -0.00095
S8 0.00193 0.00014 0.00153
S9 0.00012 -0.00002 0.00034
S10 0.00026 -0.00002 0.00026
S11 -0.00013 0.00035 -0.00080
S12 -0.00005 0.00024 -0.00083
S13 0.00001 -0.00005 0.00018
S14 -0.00022 0.00031 -0.00069
S15 0.00069 0.00195 -0.00035
S16 0.00824 0.00279 0.01008
S17 0.00097 -0.00138 0.00104
S18 -0.00048 -0.00172 0.00126
S19 0.00008 -0.00018 0.00022
S20 0.00000 -0.00009 0.00034
S21 0.00012 0.00012 -0.00072
S22 -0.00004 0.00035 -0.00050
S23 0.00017 -0.00018 -0.00002
S24 -0.00002 0.00010 -0.00087
Sb1 0.10393 -0.00804 0.15795
Sb2 -0.00368 0.00819 -0.00142
Sb3 0.00018 -0.00242 0.00432
Sb4 0.00181 -0.00447 -0.00190
Sb5 -0.00066 -0.00039 -0.00185
Sb6 -0.00675 -0.00939 0.01648
W1 -0.00006 -0.00005 0.00025
W2 0.00006 -0.00012 0.00049
W3 -0.00005 -0.00024 0.00029
W4 -0.00005 -0.00021 0.00046
W5 -0.00009 0.00008 0.00048
W6 -0.00005 0.00011 0.00022

F3 moved by -0.00204 -0.00133 -0.01480; energy -127952.159258
F1 -0.00463 0.00055 0.01488
F2 -0.00242 -0.00892 0.00052
F3 0.10870 -0.00436 0.14353
F4 -0.00703 0.00468 0.00969
F5 -0.00003 -0.00478 0.00345
F6 0.00330 0.00187 0.00469
S1 0.00043 0.00216 -0.00249
S2 -0.00070 -0.00083 0.00025
S3 -0.00028 0.00002 0.00127
S4 0.00036 -0.00132 0.00223
S5 0.00110 -0.00119 0.00014
S6 -0.00076 0.00172 -0.00221
S7 -0.00026 0.00000 -0.00154
S8 -0.00150 0.00007 -0.00170
S9 0.00024 -0.00007 0.00053
S10 -0.00005 -0.00018 0.00044
S11 0.00007 0.00033 -0.00032
S12 -0.00028 0.00020 -0.00049
S13 0.00021 -0.00011 0.00079
S14 -0.00011 0.00037 -0.00015
S15 -0.00129 0.00055 -0.00032
S16 -0.00863 -0.00493 -0.01100
S17 -0.00053 -0.00058 -0.00070
S18 0.00130 -0.00095 -0.00051
S19 0.00001 0.00004 0.00072
S20 0.00021 -0.00016 0.00092
S21 -0.00001 0.00012 -0.00012
S22 -0.00001 0.00031 -0.00046
S23 -0.00010 -0.00014 0.00073
S24 0.00002 0.00023 -0.00042
Sb1 -0.09565 0.00716 -0.14618
Sb2 0.00288 -0.00780 0.00168
Sb3 0.00004 0.00166 -0.00162
Sb4 -0.00079 0.00416 0.00269
Sb5 0.00042 0.00148 0.00295
Sb6 0.00618 0.00898 -0.01923
W1 -0.00026 0.00007 -0.00052
W2 -0.00008 -0.00007 -0.00037
W3 -0.00006 -0.00022 -0.00045
W4 0.00002 -0.00010 -0.00047
W5 -0.00012 -0.00001 -0.00048
W6 0.00009 -0.00002 -0.00038

F4 moved by 0.01500 -0.00001 -0.00001; energy -127952.159473
F1 -0.00277 -0.00219 0.00252
F2 -0.00066 -0.00818 0.00310
F3 0.00339 0.00267 0.00637
F4 -0.12964 0.00264 0.10855
F5 0.00019 -0.00930 -0.00170
F6 0.03298 0.00099 0.00019
S1 -0.00044 0.00138 -0.00061
S2 0.00082 -0.00011 -0.00092
S3 0.00059 0.00080 0.00046
S4 0.00040 0.00000 0.00130
S5 0.00070 0.00065 -0.00176
S6 -0.00028 -0.00148 0.00019
S7 -0.00011 -0.00001 -0.00124
S8 0.00290 -0.00133 -0.00151
S9 0.00017 -0.00005 0.00045
S10 0.00007 -0.00012 0.00042
S11 0.00001 0.00031 -0.00044
S12 -0.00020 0.00020 -0.00059
S13 0.00015 -0.00009 0.00062
S14 -0.00013 0.00036 -0.00028
S15 -0.00058 0.00042 0.00067
S16 0.00154 -0.00076 -0.00174
S17 0.00023 -0.00114 0.00015
S18 0.00077 -0.00012 -0.00185
S19 0.00004 -0.00002 0.00057
S20 0.00015 -0.00014 0.00076
S21 0.00001 0.00016 -0.00023
S22 -0.00001 0.00032 -0.00044
S23 -0.00001 -0.00017 0.00050
S24 0.00001 0.00022 -0.00053
Sb1 -0.00525 0.01021 -0.00897
Sb2 -0.00082 0.00200 -0.00144
Sb3 -0.00312 -0.00061 0.00214
Sb4 0.00142 0.00034 0.00166
Sb5 0.00064 0.00238 0.00224
Sb6 0.09720 0.00013 -0.10740
W1 -0.00020 0.00005 -0.00035
W2 -0.00002 -0.00006 -0.00011
W3 -0.00006 -0.00022 -0.00026
W4 0.00002 -0.00017 -0.00015
W5 -0.00014 0.00002 -0.00022
W6 0.00006 0.00000 -0.00016

F4 moved by -0.01500 0.00001 0.00001; energy -127952.159500
F1 0.00299 0.00184 -0.00289
F2 0.00177 0.00852 -0.00346
F3 -0.00437 -0.00257 -0.00636
F4 0.12430 -0.00254 -0.10133
F5 -0.00099 0.00882 0.00152
F6 -0.03094 -0.00050 -0.00024
S1 0.00069 0.00122 -0.00046
S2 -0.00180 -0.00050 -0.00006
S3 -0.00026 0.00039 0.00051
S4 0.00016 0.00041 -0.00024
S5 0.00044 -0.00020 0.00094
S6 -0.00039 0.00050 0.00014
S7 -0.00048 -0.00012 -0.00125
S8 -0.00256 0.00154 0.00135
S9 0.00019 -0.00005 0.00042
S10 0.00014 -0.00008 0.00028
S11 -0.00008 0.00037 -0.00069
S12 -0.00013 0.00024 -0.00073
S13 0.00008 -0.00007 0.00035
S14 -0.00020 0.00032 -0.00056
S15 0.00000 0.00208 -0.00130
S16 -0.00188 -0.00137 0.00066
S17 0.00021 -0.00082 0.00018
S18 0.00004 -0.00257 0.00270
S19 0.00005 -0.00011 0.00037
S20 0.00006 -0.00011 0.00050
S21 0.00010 0.00008 -0.00061
S22 -0.00004 0.00034 -0.00052
S23 0.00007 -0.00015 0.00021
S24 -0.00001 0.00011 -0.00077
Sb1 0.00400 -0.01063 0.01244
Sb2 -0.00003 -0.00143 0.00175
Sb3 0.00334 -0.00008 0.00052
Sb4 -0.00042 -0.00065 -0.00089
Sb5 -0.00090 -0.00130 -0.00114
Sb6 -0.09283 -0.00048 0.09786
W1 -0.00011 -0.00003 0.00008
W2 0.00000 -0.00014 0.00022
W3 -0.00004 -0.00023 0.00010
W4 -0.00005 -0.00015 0.00014
W5 -0.00007 0.00005 0.00023
W6 -0.00002 0.00009 0.00000

F4 moved by 0.00005 0.01500 0.00000; energy -127952.160121
F1 -0.00197 0.01181 -0.00620
F2 0.00166 0.00905 -0.00207
F3 -0.00379 -0.00168 -0.00432
F4 0.00264 -0.04235 0.00959
F5 -0.01224 0.00388 0.01467
F6 -0.00221 -0.00376 0.00023
S1 0.00055 0.00117 -0.00030
S2 0.00158 0.00102 -0.00236
S3 0.00025 0.00063 0.00074
S4 0.00023 0.00158 -0.00036
S5 0.00025 0.00227 -0.00241
S6 -0.00024 -0.00018 0.00007
S7 -0.00045 -0.00035 -0.00150
S8 0.00111 -0.00074 -0.00026
S9 0.00018 -0.00004 0.00035
S10 0.00014 -0.00009 0.00041
S11 -0.00004 0.00034 -0.00056
S12 -0.00016 0.00023 -0.00067
S13 0.00010 -0.00008 0.00049
S14 -0.00018 0.00034 -0.00041
S15 -0.00033 0.00123 0.00001
S16 -0.00232 0.00097 0.00268
S17 0.00047 -0.00071 0.00032
S18 0.00057 -0.00109 0.00057
S19 0.00005 -0.00007 0.00045
S20 0.00010 -0.00012 0.00062
S21 0.00006 0.00013 -0.00044
S22 -0.00003 0.00033 -0.00049
S23 0.00005 -0.00017 0.00033
S24 0.00000 0.00016 -0.00066
Sb1 0.00363 -0.00106 0.00458
Sb2 -0.00078 -0.00223 0.00039
Sb3 -0.00180 -0.00225 0.00478
Sb4 0.00115 -0.00307 0.00114
Sb5 -0.00003 0.00078 0.00044
Sb6 0.01215 0.02451 -0.01964
W1 -0.00013 0.00002 -0.00017
W2 0.00002 -0.00011 0.00005
W3 -0.00006 -0.00026 -0.00011
W4 -0.00002 -0.00018 0.00004
W5 -0.00011 0.00005 0.00000
W6 -0.00001 0.00006 -0.00004

F4 moved by -0.00005 -0.01500 0.00000; energy -127952.160127
F1 0.00202 -0.01149 0.00546
F2 -0.00053 -0.00872 0.00172
F3 0.00276 0.00176 0.00423
F4 -0.00171 0.04172 -0.00990
F5 0.01178 -0.00453 -0.01514
F6 0.00344 0.00428 -0.00011
S1 -0.00029 0.00144 -0.00077
S2 -0.00259 -0.00166 0.00141
S3 0.00006 0.00056 0.00023
S4 0.00033 -0.00116 0.00142
S5 0.00089 -0.00181 0.00158
S6 -0.00044 -0.00078 0.00025
S7 -0.00014 0.00021 -0.00098
S8 -0.00076 0.00098 0.00017
S9 0.00018 -0.00006 0.00053
S10 0.00007 -0.00011 0.00029
S11 -0.00003 0.00034 -0.00056
S12 -0.00017 0.00022 -0.00066
S13 0.00012 -0.00008 0.00049
S14 -0.00016 0.00034 -0.00044
S15 -0.00025 0.00129 -0.00066
S16 0.00194 -0.00304 -0.00371
S17 -0.00001 -0.00125 0.00000
S18 0.00025 -0.00162 0.00030
S19 0.00004 -0.00006 0.00049
S20 0.00011 -0.00013 0.00064
S21 0.00005 0.00011 -0.00040
S22 -0.00002 0.00033 -0.00047
S23 0.00002 -0.00014 0.00038
S24 0.00000 0.00017 -0.00065
Sb1 -0.00483 0.00112 -0.00113
Sb2 -0.00008 0.00278 -0.00003
Sb3 0.00204 0.00143 -0.00207
Sb4 -0.00013 0.00275 -0.00040
Sb5 -0.00023 0.00025 0.00066
Sb6 -0.01339 -0.02506 0.01806
W1 -0.00019 0.00000 -0.00010
W2 -0.00004 -0.00008 0.00007
W3 -0.00005 -0.00019 -0.00004
W4 -0.00001 -0.00014 -0.00005
W5 -0.00010 0.00002 0.00001
W6 0.00005 0.00003 -0.00012

F4 moved by 0.00204 0.00133 0.01480; energy -127952.159565
F1 0.00216 -0.00509 -0.00342
F2 0.00123 0.00442 -0.00307
F3 -0.00595 -0.00248 -0.00808
F4 0.08327 0.00569 -0.12946
F5 -0.00241 0.00622 -0.00116
F6 0.00478 0.00024 -0.01502
S1 -0.00006 0.00167 -0.00093
S2 -0.00137 -0.00115 0.00040
S3 -0.00025 0.00036 0.00036
S4 0.00113 0.00141 0.00062
S5 0.00040 -0.00050 0.00040
S6 -0.00083 0.00056 -0.00027
S7 -0.00045 -0.00010 -0.00203
S8 -0.00484 0.00280 0.00786
S9 0.00014 -0.00004 0.00039
S10 0.00021 -0.00005 0.00023
S11 -0.00013 0.00038 -0.00079
S12 -0.00004 0.00026 -0.00074
S13 0.00006 -0.00006 0.00023
S14 -0.00024 0.00032 -0.00063
S15 -0.00006 0.00215 -0.00091
S16 -0.00171 -0.00089 0.00158
S17 0.00036 -0.00055 -0.00040
S18 0.00088 -0.00214 0.00295
S19 0.00008 -0.00014 0.00030
S20 0.00002 -0.00011 0.00041
S21 0.00015 0.00010 -0.00077
S22 -0.00009 0.00034 -0.00054
S23 0.00012 -0.00014 0.00009
S24 -0.00003 0.00007 -0.00090
Sb1 0.00453 -0.01014 0.01804
Sb2 -0.00032 -0.00121 0.00277
Sb3 0.00295 0.00282 0.00166
Sb4 0.00063 -0.00132 -0.00170
Sb5 -0.00001 -0.00271 -0.00114
Sb6 -0.08403 -0.00057 0.13191
W1 -0.00006 -0.00008 0.00020
W2 0.00003 -0.00014 0.00045
W3 -0.00006 -0.00023 0.00019
W4 -0.00009 -0.00017 0.00037
W5 -0.00007 0.00011 0.00032
W6 -0.00003 0.00013 0.00019

F4 moved by -0.00204 -0.00133 -0.01480; energy -127952.159545
F1 -0.00197 0.00488 0.00303
F2 -0.00013 -0.00430 0.00278
F3 0.00502 0.00265 0.00813
F4 -0.08953 -0.00613 0.13430
F5 0.00170 -0.00665 0.00102
F6 -0.00348 0.00023 0.01531
S1 0.00029 0.00094 -0.00015
S2 0.00039 0.00053 -0.00138
S3 0.00058 0.00083 0.00061
S4 -0.00054 -0.00098 0.00049
S5 0.00074 0.00096 -0.00126
S6 0.00016 -0.00155 0.00061
S7 -0.00014 -0.00003 -0.00047
S8 0.00521 -0.00263 -0.00827
S9 0.00022 -0.00005 0.00048
S10 -0.00001 -0.00014 0.00047
S11 0.00006 0.00031 -0.00034
S12 -0.00030 0.00019 -0.00058
S13 0.00016 -0.00010 0.00074
S14 -0.00009 0.00036 -0.00022
S15 -0.00053 0.00034 0.00030
S16 0.00138 -0.00125 -0.00268
S17 0.00008 -0.00142 0.00074
S18 -0.00009 -0.00055 -0.00211
S19 0.00001 0.00001 0.00064
S20 0.00019 -0.00014 0.00085
S21 -0.00004 0.00014 -0.00007
S22 0.00004 0.00032 -0.00042
S23 -0.00005 -0.00018 0.00062
S24 0.00002 0.00026 -0.00040
Sb1 -0.00570 0.01004 -0.01462
Sb2 -0.00054 0.00178 -0.00247
Sb3 -0.00270 -0.00349 0.00108
Sb4 0.00040 0.00101 0.00248
Sb5 -0.00027 0.00380 0.00223
Sb6 0.08982 0.00040 -0.13931
W1 -0.00025 0.00010 -0.00046
W2 -0.00005 -0.00006 -0.00033
W3 -0.00005 -0.00023 -0.00034
W4 0.00006 -0.00014 -0.00038
W5 -0.00015 -0.00004 -0.00031
W6 0.00007 -0.00004 -0.00034

F5 moved by 0.01500 -0.00001 -0.00001; energy -127952.160285
F1 -0.00114 0.00097 0.00056
F2 0.00043 0.00019 -0.00015
F3 -0.00091 -0.00025 -0.00026
F4 0.00061 -0.01207 -0.00097
F5 -0.02007 -0.00678 0.00032
F6 0.00250 0.01228 0.00187
S1 0.00009 0.00134 -0.00048
S2 -0.00009 -0.00066 -0.00019
S3 0.00026 0.00073 0.00071
S4 0.00034 0.00019 0.00052
S5 0.00040 0.00026 -0.00036
S6 -0.00086 -0.00021 0.00057
S7 -0.00031 -0.00013 -0.00135
S8 -0.00130 -0.00105 0.00030
S9 0.00017 -0.00005 0.00043
S10 0.00011 -0.00009 0.00036
S11 -0.00003 0.00034 -0.00057
S12 -0.00016 0.00023 -0.00067
S13 0.00011 -0.00008 0.00048
S14 -0.00017 0.00033 -0.00042
S15 0.00114 0.00161 -0.00101
S16 -0.00001 -0.00105 -0.00053
S17 0.00369 -0.00215 -0.00136
S18 0.00103 -0.00161 0.00119
S19 0.00005 -0.00007 0.00047
S20 0.00010 -0.00013 0.00062
S21 0.00006 0.00013 -0.00046
S22 -0.00003 0.00033 -0.00048
S23 0.00004 -0.00016 0.00034
S24 -0.00001 0.00016 -0.00067
Sb1 -0.00094 -0.00004 0.00129
Sb2 -0.00023 0.00055 0.00047
Sb3 -0.00190 -0.00006 0.00075
Sb4 0.00039 -0.00006 0.00036
Sb5 -0.00132 -0.00004 0.00048
Sb6 0.01833 0.00750 -0.00203
W1 -0.00015 0.00000 -0.00012
W2 0.00000 -0.00010 0.00007
W3 -0.00006 -0.00022 -0.00006
W4 -0.00002 -0.00017 0.00000
W5 -0.00011 0.00004 0.00003
W6 0.00002 0.00006 -0.00007

F5 moved by -0.01500 0.00001 0.00001; energy -127952.160296
F1 0.00136 -0.00129 -0.00099
F2 0.00066 -0.00006 -0.00015
F3 -0.00009 0.00033 0.00029
F4 -0.00057 0.01197 0.00119
F5 0.01946 0.00783 -0.00069
F6 -0.00115 -0.01154 -0.00157
S1 0.00016 0.00128 -0.00060
S2 -0.00089 0.00008 -0.00084
S3 0.00006 0.00047 0.00026
S4 0.00023 0.00021 0.00055
S5 0.00075 0.00019 -0.00048
S6 0.00020 -0.00075 -0.00019
S7 -0.00028 -0.00001 -0.00113
S8 0.00174 0.00134 -0.00056
S9 0.00019 -0.00005 0.00044
S10 0.00010 -0.00010 0.00034
S11 -0.00003 0.00034 -0.00055
S12 -0.00017 0.00022 -0.00066
S13 0.00011 -0.00008 0.00050
S14 -0.00016 0.00035 -0.00043
S15 -0.00170 0.00087 0.00038
S16 -0.00034 -0.00110 -0.00059
S17 -0.00324 0.00012 0.00163
S18 -0.00024 -0.00108 -0.00035
S19 0.00004 -0.00006 0.00047
S20 0.00010 -0.00012 0.00064
S21 0.00005 0.00012 -0.00038
S22 -0.00002 0.00033 -0.00048
S23 0.00003 -0.00016 0.00037
S24 0.00000 0.00017 -0.00062
Sb1 -0.00020 -0.00008 0.00207
Sb2 -0.00062 0.00011 -0.00015
Sb3 0.00212 -0.00069 0.00192
Sb4 0.00062 -0.00023 0.00042
Sb5 0.00105 0.00112 0.00067
Sb6 -0.01901 -0.00967 -0.00044
W1 -0.00016 0.00002 -0.00015
W2 -0.00002 -0.00009 0.00004
W3 -0.00004 -0.00023 -0.00010
W4 -0.00001 -0.00015 -0.00002
W5 -0.00011 0.00003 -0.00002
W6 0.00002 0.00002 -0.00009

F5 moved by 0.00005 0.01500 0.00000; energy -127952.158339
F1 -0.00837 0.00887 0.00461
F2 0.00067 0.00541 -0.00006
F3 0.00557 0.00815 0.00315
F4 -0.00912 0.00410 0.00752
F5 -0.00824 -0.28388 0.00528
F6 0.00977 0.00200 0.00791
S1 -0.00004 0.00103 -0.00024
S2 0.00031 0.00233 -0.00425
S3 0.00011 -0.00106 0.00518
S4 0.00060 0.00097 0.00016
S5 0.00024 0.00015 0.00010
S6 0.00134 0.00071 0.00430
S7 -0.00042 -0.00011 -0.00192
S8 -0.00095 -0.00160 -0.00565
S9 0.00030 -0.00005 0.00027
S10 0.00014 -0.00009 0.00039
S11 -0.00005 0.00030 -0.00062
S12 -0.00017 0.00024 -0.00080
S13 0.00009 -0.00008 0.00043
S14 -0.00017 0.00030 -0.00046
S15 -0.00163 0.00026 0.00083
S16 -0.00009 -0.00040 0.00172
S17 -0.00024 -0.00047 0.00307
S18 0.00160 0.00136 -0.00322
S19 0.00003 -0.00007 0.00039
S20 0.00009 -0.00010 0.00060
S21 0.00007 0.00029 -0.00049
S22 -0.00002 0.00032 -0.00041
S23 0.00005 -0.00017 0.00031
S24 -0.00001 0.00016 -0.00062
Sb1 -0.00006 -0.00831 -0.00737
Sb2 0.00089 -0.01054 -0.00511
Sb3 0.00074 0.00259 0.00261
Sb4 -0.00022 -0.00272 -0.00135
Sb5 -0.00223 0.00551 -0.00094
Sb6 0.00973 0.26504 -0.01531
W1 -0.00016 0.00010 -0.00017
W2 0.00004 -0.00007 0.00008
W3 -0.00002 -0.00027 0.00014
W4 0.00004 -0.00017 -0.00009
W5 -0.00015 0.00002 0.00009
W6 -0.00004 -0.00003 -0.00010

F5 moved by -0.00005 -0.01500 0.00000; energy -127952.158463
F1 0.00847 -0.00910 -0.00497
F2 0.00043 -0.00523 -0.00023
F3 -0.00646 -0.00797 -0.00306
F4 0.00898 -0.00430 -0.00726
F5 0.00672 0.25976 -0.00494
F6 -0.00827 -0.00148 -0.00760
S1 0.00029 0.00158 -0.00084
S2 -0.00128 -0.00294 0.00325
S3 0.00026 0.00218 -0.00439
S4 -0.00003 -0.00055 0.00091
S5 0.00090 0.00032 -0.00098
S6 -0.00200 -0.00161 -0.00399
S7 -0.00017 -0.00002 -0.00058
S8 0.00135 0.00177 0.00548
S9 0.00006 -0.00005 0.00060
S10 0.00007 -0.00011 0.00031
S11 -0.00002 0.00038 -0.00051
S12 -0.00016 0.00020 -0.00052
S13 0.00014 -0.00008 0.00055
S14 -0.00016 0.00038 -0.00038
S15 0.00105 0.00227 -0.00147
S16 -0.00026 -0.00174 -0.00284
S17 0.00073 -0.00147 -0.00277
S18 -0.00080 -0.00403 0.00408
S19 0.00006 -0.00007 0.00054
S20 0.00012 -0.00015 0.00066
S21 0.00004 -0.00005 -0.00034
S22 -0.00003 0.00033 -0.00055
S23 0.00002 -0.00015 0.00041
S24 0.00001 0.00017 -0.00068
Sb1 -0.00109 0.00819 0.01059
Sb2 -0.00186 0.01130 0.00575
Sb3 -0.00053 -0.00337 0.00016
Sb4 0.00123 0.00241 0.00219
Sb5 0.00196 -0.00448 0.00203
Sb6 -0.00943 -0.24196 0.01182
W1 -0.00016 -0.00008 -0.00010
W2 -0.00006 -0.00012 0.00003
W3 -0.00009 -0.00019 -0.00031
W4 -0.00007 -0.00015 0.00007
W5 -0.00006 0.00005 -0.00009
W6 0.00009 0.00012 -0.00005

F5 moved by 0.00204 0.00133 0.01480; energy -127952.160130
F1 0.00237 -0.00106 -0.00285
F2 0.00054 0.00065 -0.00149
F3 -0.00284 -0.00065 -0.00275
F4 -0.00237 0.01341 -0.00164
F5 -0.00326 -0.01951 -0.03948
F6 0.00425 0.01699 -0.00119
S1 0.00001 0.00156 -0.00049
S2 -0.00172 -0.00557 0.00837
S3 0.00037 -0.00014 0.00131
S4 0.00032 -0.00023 0.00038
S5 0.00074 0.00001 -0.00025
S6 0.00136 0.00458 0.00888
S7 -0.00021 -0.00013 -0.00103
S8 -0.00050 -0.00202 0.00014
S9 0.00002 -0.00003 0.00055
S10 0.00017 -0.00005 0.00027
S11 -0.00013 0.00034 -0.00073
S12 -0.00008 0.00024 -0.00078
S13 0.00008 -0.00005 0.00033
S14 -0.00020 0.00032 -0.00055
S15 0.00004 0.00151 -0.00090
S16 -0.00019 -0.00109 -0.00047
S17 0.00049 -0.00039 0.00026
S18 0.00057 -0.00022 0.00016
S19 0.00008 -0.00013 0.00036
S20 0.00006 -0.00013 0.00049
S21 0.00011 0.00014 -0.00058
S22 -0.00006 0.00033 -0.00053
S23 0.00008 -0.00015 0.00019
S24 -0.00002 0.00014 -0.00078
Sb1 -0.00037 -0.00311 0.00762
Sb2 -0.00023 -0.00100 0.00294
Sb3 -0.00048 0.00026 0.00011
Sb4 0.00148 0.00024 -0.00011
Sb5 -0.00237 0.00092 -0.00049
Sb6 0.00220 -0.00559 0.02359
W1 -0.00016 -0.00007 0.00005
W2 0.00002 -0.00006 0.00036
W3 -0.00007 -0.00016 0.00016
W4 -0.00004 -0.00020 0.00012
W5 -0.00012 0.00005 0.00026
W6 0.00006 0.00005 0.00015

F5 moved by -0.00204 -0.00133 -0.01480; energy -127952.160133
F1 -0.00214 0.00073 0.00240
F2 0.00056 -0.00051 0.00118
F3 0.00184 0.00073 0.00276
F4 0.00225 -0.01349 0.00174
F5 0.00249 0.02066 0.03922
F6 -0.00267 -0.01615 0.00143
S1 0.00023 0.00105 -0.00059
S2 0.00072 0.00478 -0.00906
S3 -0.00005 0.00136 -0.00035
S4 0.00025 0.00062 0.00070
S5 0.00040 0.00045 -0.00061
S6 -0.00207 -0.00573 -0.00889
S7 -0.00037 -0.00001 -0.00147
S8 0.00091 0.00226 -0.00032
S9 0.00034 -0.00006 0.00032
S10 0.00003 -0.00015 0.00043
S11 0.00006 0.00034 -0.00040
S12 -0.00026 0.00020 -0.00054
S13 0.00015 -0.00011 0.00065
S14 -0.00013 0.00036 -0.00029
S15 -0.00062 0.00099 0.00027
S16 -0.00015 -0.00105 -0.00064
S17 -0.00005 -0.00158 0.00008
S18 0.00023 -0.00249 0.00069
S19 0.00001 -0.00001 0.00058
S20 0.00015 -0.00012 0.00077
S21 0.00000 0.00011 -0.00026
S22 0.00001 0.00033 -0.00043
S23 -0.00002 -0.00017 0.00052
S24 0.00001 0.00019 -0.00052
Sb1 -0.00078 0.00297 -0.00422
Sb2 -0.00063 0.00159 -0.00265
Sb3 0.00069 -0.00102 0.00261
Sb4 -0.00045 -0.00057 0.00091
Sb5 0.00215 0.00015 0.00158
Sb6 -0.00275 0.00370 -0.02606
W1 -0.00015 0.00009 -0.00032
W2 -0.00004 -0.00013 -0.00024
W3 -0.00004 -0.00029 -0.00031
W4 0.00001 -0.00011 -0.00013
W5 -0.00010 0.00002 -0.00026
W6 -0.00002 0.00004 -0.00030

F6 moved by 0.01500 -0.00001 -0.00001; energy -127952.159535
F1 0.00397 -0.00345 -0.00597
F2 0.00015 0.00597 -0.00304
F3 -0.00240 0.00167 -0.00247
F4 0.03164 -0.00302 0.00000
F5 0.00144 0.00875 0.00233
F6 -0.12042 0.00157 -0.09422
S1 0.00041 0.00101 0.00001
S2 0.00044 0.00039 -0.00089
S3 -0.00007 0.00067 0.00081
S4 0.00056 0.00018 -0.00021
S5 0.00105 -0.00165 0.00232
S6 -0.00037 0.00035 0.00002
S7 -0.00022 0.00020 -0.00126
S8 0.00475 0.00200 0.00271
S9 0.00022 -0.00005 0.00042
S10 0.00014 -0.00008 0.00026
S11 -0.00009 0.00037 -0.00069
S12 -0.00011 0.00025 -0.00074
S13 0.00008 -0.00007 0.00034
S14 -0.00020 0.00032 -0.00057
S15 0.00063 0.00204 -0.00215
S16 0.00153 -0.00106 0.00039
S17 0.00018 -0.00078 0.00001
S18 0.00004 -0.00250 0.00272
S19 0.00005 -0.00011 0.00035
S20 0.00007 -0.00012 0.00050
S21 0.00011 0.00009 -0.00061
S22 -0.00006 0.00034 -0.00051
S23 0.00005 -0.00015 0.00022
S24 -0.00002 0.00011 -0.00079
Sb1 -0.00672 -0.00751 0.01124
Sb2 0.00002 -0.00139 0.00159
Sb3 -0.00008 0.00324 -0.00158
Sb4 -0.00026 -0.00031 -0.00034
Sb5 0.00054 -0.00131 -0.00100
Sb6 0.08326 -0.00556 0.08985
W1 -0.00011 -0.00004 0.00012
W2 0.00001 -0.00013 0.00024
W3 -0.00005 -0.00021 0.00016
W4 -0.00004 -0.00016 0.00016
W5 -0.00009 0.00005 0.00025
W6 0.00000 0.00009 0.00000

F6 moved by -0.01500 0.00001 0.00001; energy -127952.159488
F1 -0.00378 0.00315 0.00554
F2 0.00094 -0.00567 0.00270
F3 0.00141 -0.00158 0.00252
F4 -0.03229 0.00284 -0.00011
F5 -0.00221 -0.00926 -0.00254
F6 0.12702 -0.00126 0.10115
S1 -0.00015 0.00159 -0.00108
S2 -0.00144 -0.00100 -0.00010
S3 0.00040 0.00053 0.00017
S4 0.00001 0.00023 0.00127
S5 0.00010 0.00209 -0.00313
S6 -0.00030 -0.00133 0.00031
S7 -0.00037 -0.00034 -0.00122
S8 -0.00422 -0.00178 -0.00285
S9 0.00014 -0.00005 0.00046
S10 0.00007 -0.00012 0.00044
S11 0.00002 0.00031 -0.00043
S12 -0.00022 0.00020 -0.00058
S13 0.00015 -0.00010 0.00063
S14 -0.00013 0.00036 -0.00027
S15 -0.00121 0.00047 0.00150
S16 -0.00188 -0.00108 -0.00148
S17 0.00027 -0.00118 0.00032
S18 0.00076 -0.00019 -0.00189
S19 0.00004 -0.00003 0.00058
S20 0.00014 -0.00013 0.00076
S21 0.00000 0.00016 -0.00023
S22 0.00000 0.00031 -0.00045
S23 0.00001 -0.00017 0.00049
S24 0.00001 0.00022 -0.00051
Sb1 0.00563 0.00711 -0.00782
Sb2 -0.00088 0.00195 -0.00128
Sb3 0.00035 -0.00392 0.00422
Sb4 0.00126 0.00001 0.00112
Sb5 -0.00078 0.00238 0.00211
Sb6 -0.08850 0.00561 -0.09895
W1 -0.00020 0.00007 -0.00038
W2 -0.00003 -0.00006 -0.00012
W3 -0.00006 -0.00024 -0.00032
W4 0.00002 -0.00016 -0.00018
W5 -0.00013 0.00002 -0.00024
W6 0.00004 -0.00001 -0.00016

F6 moved by 0.00005 0.01500 0.00000; energy -127952.160194
F1 0.00268 -0.00186 -0.00296
F2 0.00026 0.00810 -0.00157
F3 0.00118 0.00706 -0.00254
F4 0.00094 -0.00419 0.00028
F5 0.01139 0.00143 0.01479
F6 0.00129 -0.03293 0.00787
S1 0.00035 0.00147 -0.00011
S2 -0.00137 0.00049 -0.00210
S3 0.00018 0.00061 0.00066
S4 0.00044 0.00144 -0.00030
S5 -0.00041 0.00359 -0.00399
S6 -0.00016 -0.00034 0.00019
S7 -0.00033 0.00002 -0.00133
S8 -0.00169 -0.00103 -0.00159
S9 0.00015 -0.00004 0.00036
S10 0.00013 -0.00010 0.00041
S11 -0.00002 0.00034 -0.00053
S12 -0.00018 0.00022 -0.00065
S13 0.00010 -0.00009 0.00053
S14 -0.00016 0.00035 -0.00037
S15 -0.00078 0.00103 0.00052
S16 0.00208 0.00067 0.00259
S17 0.00035 -0.00088 0.00047
S18 0.00039 -0.00094 0.00003
S19 0.00006 -0.00006 0.00049
S20 0.00011 -0.00011 0.00066
S21 0.00005 0.00013 -0.00038
S22 -0.00002 0.00032 -0.00047
S23 0.00005 -0.00017 0.00037
S24 0.00000 0.00018 -0.00060
Sb1 -0.00604 -0.00279 0.00304
Sb2 -0.00013 -0.00192 -0.00002
Sb3 0.00123 -0.00365 0.00626
Sb4 0.00157 -0.00312 0.00128
Sb5 -0.00059 0.00133 0.00066
Sb6 -0.01275 0.02587 -0.02139
W1 -0.00014 0.00005 -0.00024
W2 0.00001 -0.00011 -0.00003
W3 -0.00005 -0.00028 -0.00020
W4 -0.00001 -0.00016 -0.00002
W5 -0.00011 0.00005 -0.00006
W6 -0.00002 0.00003 -0.00005

F6 moved by -0.00005 -0.01500 0.00000; energy -127952.160186
F1 -0.00244 0.00152 0.00243
F2 0.00082 -0.00782 0.00122
F3 -0.00205 -0.00654 0.00239
F4 -0.00077 0.00387 -0.00023
F5 -0.01247 -0.00202 -0.01521
F6 -0.00063 0.03348 -0.00815
S1 -0.00010 0.00115 -0.00096
S2 0.00043 -0.00114 0.00115
S3 0.00014 0.00059 0.00032
S4 0.00012 -0.00103 0.00135
S5 0.00156 -0.00318 0.00321
S6 -0.00052 -0.00063 0.00013
S7 -0.00025 -0.00016 -0.00115
S8 0.00223 0.00129 0.00152
S9 0.00021 -0.00006 0.00051
S10 0.00008 -0.00010 0.00029
S11 -0.00005 0.00035 -0.00059
S12 -0.00015 0.00023 -0.00067
S13 0.00012 -0.00007 0.00045
S14 -0.00017 0.00033 -0.00048
S15 0.00020 0.00150 -0.00118
S16 -0.00239 -0.00276 -0.00364
S17 0.00010 -0.00107 -0.00015
S18 0.00042 -0.00176 0.00083
S19 0.00004 -0.00007 0.00045
S20 0.00010 -0.00014 0.00059
S21 0.00007 0.00011 -0.00046
S22 -0.00003 0.00034 -0.00049
S23 0.00002 -0.00014 0.00034
S24 -0.00001 0.00015 -0.00070
Sb1 0.00486 0.00280 0.00040
Sb2 -0.00072 0.00247 0.00038
Sb3 -0.00104 0.00287 -0.00360
Sb4 -0.00057 0.00280 -0.00054
Sb5 0.00035 -0.00031 0.00044
Sb6 0.01282 -0.02648 0.01964
W1 -0.00017 -0.00003 -0.00002
W2 -0.00003 -0.00008 0.00015
W3 -0.00005 -0.00017 0.00004
W4 -0.00002 -0.00016 0.00001
W5 -0.00010 0.00002 0.00007
W6 0.00006 0.00006 -0.00010

F6 moved by 0.00204 0.00133 0.01480; energy -127952.159266
F1 0.00713 -0.00503 -0.00980
F2 0.00020 0.00454 -0.00368
F3 -0.00306 -0.00156 -0.00456
F4 0.00470 -0.00075 -0.01503
F5 0.00256 0.00876 -0.00065
F6 -0.10790 0.00538 -0.14281
S1 -0.00077 0.00089 0.00027
S2 0.00028 -0.00076 0.00043
S3 0.00013 0.00056 0.00084
S4 0.00130 0.00084 0.00049
S5 0.00103 -0.00209 0.00207
S6 -0.00085 0.00089 -0.00040
S7 0.00018 0.00044 -0.00202
S8 0.00859 0.00393 0.01031
S9 0.00017 -0.00004 0.00038
S10 0.00022 -0.00004 0.00019
S11 -0.00015 0.00038 -0.00083
S12 0.00000 0.00026 -0.00077
S13 0.00004 -0.00005 0.00019
S14 -0.00025 0.00031 -0.00070
S15 -0.00034 0.00282 -0.00196
S16 0.00152 -0.00104 0.00100
S17 0.00043 -0.00045 -0.00058
S18 0.00006 -0.00229 0.00244
S19 0.00007 -0.00015 0.00026
S20 0.00003 -0.00012 0.00038
S21 0.00019 0.00009 -0.00080
S22 -0.00011 0.00035 -0.00055
S23 0.00009 -0.00015 0.00007
S24 -0.00003 0.00006 -0.00094
Sb1 -0.00696 -0.00902 0.01954
Sb2 -0.00038 -0.00172 0.00310
Sb3 -0.00330 0.00796 -0.00029
Sb4 -0.00007 -0.00105 -0.00194
Sb5 0.00117 -0.00375 -0.00186
Sb6 0.09438 -0.00802 0.14601
W1 -0.00006 -0.00010 0.00032
W2 0.00002 -0.00014 0.00048
W3 -0.00005 -0.00021 0.00031
W4 -0.00009 -0.00016 0.00042
W5 -0.00006 0.00010 0.00041
W6 -0.00003 0.00013 0.00024

F6 moved by -0.00204 -0.00133 -0.01480; energy -127952.159213
F1 -0.00699 0.00481 0.00942
F2 0.00089 -0.00440 0.00339
F3 0.00208 0.00167 0.00461
F4 -0.00454 0.00043 0.01533
F5 -0.00344 -0.00929 0.00048
F6 0.11857 -0.00564 0.15122
S1 0.00100 0.00171 -0.00129
S2 -0.00126 0.00014 -0.00141
S3 0.00019 0.00064 0.00014
S4 -0.00071 -0.00043 0.00062
S5 0.00013 0.00252 -0.00291
S6 0.00019 -0.00188 0.00074
S7 -0.00075 -0.00056 -0.00045
S8 -0.00812 -0.00374 -0.01068
S9 0.00019 -0.00006 0.00049
S10 -0.00002 -0.00015 0.00051
S11 0.00009 0.00030 -0.00029
S12 -0.00033 0.00018 -0.00055
S13 0.00018 -0.00011 0.00078
S14 -0.00008 0.00037 -0.00015
S15 -0.00022 -0.00034 0.00132
S16 -0.00187 -0.00111 -0.00212
S17 0.00001 -0.00151 0.00091
S18 0.00074 -0.00040 -0.00159
S19 0.00002 0.00001 0.00067
S20 0.00018 -0.00013 0.00088
S21 -0.00008 0.00015 -0.00004
S22 0.00006 0.00031 -0.00041
S23 -0.00002 -0.00016 0.00064
S24 0.00002 0.00027 -0.00036
Sb1 0.00591 0.00896 -0.01611
Sb2 -0.00049 0.00230 -0.00281
Sb3 0.00345 -0.00853 0.00302
Sb4 0.00107 0.00075 0.00273
Sb5 -0.00143 0.00484 0.00297
Sb6 -0.10425 0.00849 -0.15708
W1 -0.00025 0.00012 -0.00058
W2 -0.00004 -0.00005 -0.00037
W3 -0.00006 -0.00024 -0.00047
W4 0.00006 -0.00015 -0.00043
W5 -0.00015 -0.00003 -0.00041
W6 0.00007 -0.00004 -0.00039

S1 moved by 0.01500 -0.00001 -0.00001; energy -127952.159267
F1 0.00044 0.00004 0.00023
F2 0.00116 0.00127 -0.00019
F3 -0.00081 0.00005 -0.00023
F4 -0.00057 0.00028 -0.00007
F5 -0.00042 -0.00036 -0.00015
F6 0.00097 0.00048 -0.00085
S1 -0.15485 -0.00528 -0.01835
S2 0.00200 0.00321 -0.00003
S3 0.00015 0.00059 0.00059
S4 0.13476 0.00595 -0.01942
S5 -0.00319 -0.00146 -0.00140
S6 -0.00033 -0.00055 0.00024
S7 0.02138 0.01286 0.01525
S8 0.00015 0.00009 -0.00013
S9 0.00010 -0.00007 0.00025
S10 0.00006 -0.00009 0.00035
S11 -0.00005 0.00036 -0.00064
S12 -0.00018 0.00022 -0.00069
S13 0.00089 -0.00001 0.00212
S14 -0.00020 0.00035 -0.00036
S15 -0.00031 0.00124 -0.00032
S16 0.00019 -0.01395 0.02986
S17 0.00021 -0.00102 0.00026
S18 0.00043 -0.00131 0.00040
S19 0.00033 -0.00004 0.00068
S20 0.00017 -0.00006 0.00053
S21 0.00000 0.00013 -0.00043
S22 -0.00003 0.00032 -0.00053
S23 0.00010 0.00067 -0.00098
S24 0.00000 0.00019 -0.00054
Sb1 -0.00277 -0.00120 -0.00074
Sb2 -0.00038 0.00036 -0.00015
Sb3 0.00019 -0.00179 -0.00343
Sb4 -0.00040 -0.00161 -0.00131
Sb5 -0.00014 0.00064 0.00047
Sb6 0.00034 -0.00028 -0.00022
W1 -0.00018 0.00012 0.00001
W2 0.00042 0.00036 -0.00005
W3 0.00027 -0.00058 -0.00027
W4 0.00029 -0.00022 -0.00004
W5 -0.00021 0.00025 0.00014
W6 0.00003 -0.00016 0.00012

S1 moved by -0.01500 0.00001 0.00001; energy -127952.159214
F1 -0.00036 -0.00031 -0.00057
F2 -0.00010 -0.00113 -0.00012
F3 -0.00010 0.00008 0.00028
F4 0.00057 -0.00056 0.00020
F5 -0.00036 -0.00003 0.00004
F6 0.00041 0.00002 0.00106
S1 0.16498 0.00491 0.01942
S2 -0.00299 -0.00387 -0.00095
S3 0.00018 0.00061 0.00039
S4 -0.14371 -0.00309 0.02005
S5 0.00443 0.00173 0.00057
S6 -0.00034 -0.00044 0.00009
S7 -0.02174 -0.01270 -0.01882
S8 0.00027 0.00010 -0.00006
S9 0.00027 -0.00003 0.00062
S10 0.00014 -0.00011 0.00035
S11 -0.00001 0.00033 -0.00049
S12 -0.00015 0.00022 -0.00063
S13 -0.00063 -0.00014 -0.00111
S14 -0.00013 0.00033 -0.00049
S15 -0.00028 0.00127 -0.00031
S16 -0.00124 0.01219 -0.03220
S17 0.00023 -0.00094 0.00007
S18 0.00038 -0.00137 0.00042
S19 -0.00025 -0.00009 0.00023
S20 0.00004 -0.00019 0.00072
S21 0.00011 0.00012 -0.00041
S22 -0.00003 0.00034 -0.00043
S23 -0.00002 -0.00099 0.00170
S24 0.00000 0.00014 -0.00076
Sb1 0.00171 0.00119 0.00414
Sb2 -0.00048 0.00020 0.00044
Sb3 0.00006 0.00110 0.00648
Sb4 0.00135 0.00125 0.00216
Sb5 -0.00012 0.00045 0.00065
Sb6 -0.00082 -0.00004 -0.00240
W1 -0.00013 -0.00010 -0.00027
W2 -0.00044 -0.00056 0.00016
W3 -0.00038 0.00013 0.00013
W4 -0.00032 -0.00009 0.00002
W5 0.00000 -0.00018 -0.00013
W6 0.00001 0.00025 -0.00028

S1 moved by 0.00005 0.01500 0.00000; energy -127952.158749
F1 0.00122 0.00013 -0.00110
F2 0.00028 0.00259 0.00075
F3 -0.00157 0.00046 -0.00075
F4 0.00009 -0.00028 0.00043
F5 -0.00036 -0.00048 0.00022
F6 0.00040 0.00040 -0.00029
S1 -0.00606 -0.22392 0.02290
S2 -0.00196 -0.00396 -0.00111
S3 0.00019 0.00061 0.00059
S4 0.02135 0.01667 -0.00524
S5 -0.00595 0.00573 0.00166
S6 -0.00033 -0.00050 0.00021
S7 0.00739 0.17658 -0.02312
S8 0.00018 0.00004 -0.00013
S9 0.00023 -0.00016 0.00041
S10 -0.00004 -0.00013 0.00026
S11 -0.00002 0.00032 -0.00061
S12 -0.00022 0.00020 -0.00056
S13 0.00018 -0.00026 0.00077
S14 -0.00013 0.00033 -0.00048
S15 -0.00032 0.00128 -0.00032
S16 -0.01452 0.00838 -0.00524
S17 0.00027 -0.00103 0.00041
S18 0.00043 -0.00131 0.00045
S19 -0.00046 0.00034 0.00097
S20 0.00035 -0.00028 0.00096
S21 0.00007 0.00007 -0.00052
S22 -0.00007 0.00034 -0.00038
S23 0.00044 0.00074 -0.00057
S24 -0.00001 0.00016 -0.00064
Sb1 -0.00015 -0.00179 -0.00138
Sb2 -0.00055 0.00007 -0.00004
Sb3 -0.00191 0.01517 0.01404
Sb4 0.00207 0.00230 -0.00111
Sb5 -0.00010 0.00071 0.00035
Sb6 0.00014 0.00035 -0.00154
W1 -0.00028 0.00026 0.00013
W2 -0.00003 -0.00017 -0.00033
W3 -0.00022 -0.00018 0.00059
W4 0.00017 0.00029 -0.00058
W5 -0.00018 -0.00014 -0.00007
W6 0.00000 0.00008 -0.00005

S1 moved by -0.00005 -0.01500 0.00000; energy -127952.158628
F1 -0.00103 -0.00038 0.00067
F2 0.00080 -0.00248 -0.00105
F3 0.00059 -0.00030 0.00076
F4 -0.00008 -0.00002 -0.00031
F5 -0.00042 0.00008 -0.00034
F6 0.00098 0.00008 0.00050
S1 0.00537 0.24305 -0.02485
S2 0.00098 0.00342 0.00020
S3 0.00014 0.00059 0.00038
S4 -0.02111 -0.01608 0.00624
S5 0.00706 -0.00527 -0.00246
S6 -0.00034 -0.00048 0.00011
S7 -0.00663 -0.19308 0.02195
S8 0.00024 0.00015 -0.00007
S9 0.00014 0.00006 0.00046
S10 0.00025 -0.00007 0.00044
S11 -0.00004 0.00037 -0.00051
S12 -0.00012 0.00025 -0.00076
S13 0.00004 0.00010 0.00019
S14 -0.00020 0.00034 -0.00036
S15 -0.00026 0.00123 -0.00031
S16 0.01390 -0.01043 0.00406
S17 0.00018 -0.00092 -0.00010
S18 0.00038 -0.00137 0.00036
S19 0.00054 -0.00046 0.00001
S20 -0.00015 0.00005 0.00029
S21 0.00004 0.00018 -0.00031
S22 0.00002 0.00032 -0.00059
S23 -0.00038 -0.00106 0.00127
S24 0.00000 0.00017 -0.00066
Sb1 -0.00094 0.00166 0.00472
Sb2 -0.00030 0.00049 0.00034
Sb3 0.00228 -0.01631 -0.01175
Sb4 -0.00102 -0.00267 0.00186
Sb5 -0.00017 0.00037 0.00079
Sb6 -0.00064 -0.00066 -0.00104
W1 -0.00003 -0.00024 -0.00040
W2 0.00000 0.00000 0.00044
W3 0.00012 -0.00027 -0.00075
W4 -0.00019 -0.00062 0.00059
W5 -0.00004 0.00022 0.00008
W6 0.00004 0.00001 -0.00011

S1 moved by 0.00204 0.00133 0.01480; energy -127952.160095
F1 -0.00191 0.00008 0.00250
F2 0.00137 -0.00294 -0.00008
F3 0.00159 -0.00028 0.00160
F4 -0.00016 0.00014 -0.00033
F5 -0.00034 0.00005 -0.00003
F6 0.00122 0.00071 0.00053
S1 -0.04086 0.00274 -0.04081
S2 0.00101 0.00168 0.00080
S3 0.00016 0.00060 0.00065
S4 0.02820 -0.00021 0.00721
S5 -0.00319 0.00341 -0.00161
S6 -0.00032 -0.00062 0.00039
S7 0.00209 0.00125 0.02124
S8 0.00019 0.00013 0.00012
S9 0.00022 0.00008 0.00034
S10 0.00013 0.00015 0.00039
S11 -0.00007 0.00034 -0.00062
S12 -0.00011 0.00031 -0.00074
S13 0.00094 -0.00021 0.00207
S14 -0.00020 0.00032 -0.00046
S15 -0.00028 0.00131 -0.00038
S16 0.01047 -0.00457 0.00519
S17 0.00018 -0.00102 0.00026
S18 0.00040 -0.00129 0.00048
S19 -0.00006 0.00030 0.00104
S20 0.00010 -0.00022 0.00041
S21 0.00007 0.00006 -0.00059
S22 -0.00007 0.00036 -0.00032
S23 -0.00096 -0.00241 0.00301
S24 0.00008 0.00018 -0.00075
Sb1 -0.00436 -0.00116 0.00565
Sb2 -0.00039 0.00061 -0.00040
Sb3 0.00467 0.00193 -0.00739
Sb4 0.00065 -0.00015 0.00000
Sb5 -0.00012 0.00050 0.00015
Sb6 -0.00010 -0.00103 -0.00134
W1 0.00014 0.00003 0.00006
W2 -0.00020 -0.00066 -0.00075
W3 -0.00021 -0.00019 0.00050
W4 -0.00025 -0.00035 0.00079
W5 0.00021 -0.00018 0.00095
W6 0.00007 0.00019 0.00025

S1 moved by -0.00204 -0.00133 -0.01480; energy -127952.160113
F1 0.00207 -0.00032 -0.00290
F2 -0.00027 0.00319 -0.00022
F3 -0.00253 0.00041 -0.00152
F4 0.00014 -0.00042 0.00044
F5 -0.00045 -0.00044 -0.00009
F6 0.00012 -0.00022 -0.00047
S1 0.04081 -0.00164 0.03880
S2 -0.00198 -0.00228 -0.00181
S3 0.00017 0.00060 0.00033
S4 -0.02739 0.00064 -0.00573
S5 0.00431 -0.00293 0.00072
S6 -0.00035 -0.00036 -0.00005
S7 -0.00262 -0.00007 -0.02352
S8 0.00023 0.00006 -0.00031
S9 0.00014 -0.00017 0.00053
S10 0.00008 -0.00035 0.00030
S11 0.00000 0.00034 -0.00051
S12 -0.00023 0.00014 -0.00058
S13 -0.00069 0.00005 -0.00104
S14 -0.00013 0.00035 -0.00038
S15 -0.00030 0.00119 -0.00026
S16 -0.01075 0.00248 -0.00598
S17 0.00027 -0.00094 0.00008
S18 0.00041 -0.00139 0.00034
S19 0.00015 -0.00042 -0.00008
S20 0.00012 -0.00004 0.00084
S21 0.00004 0.00018 -0.00025
S22 0.00002 0.00030 -0.00063
S23 0.00098 0.00202 -0.00214
S24 -0.00008 0.00015 -0.00055
Sb1 0.00324 0.00110 -0.00255
Sb2 -0.00048 -0.00005 0.00068
Sb3 -0.00448 -0.00264 0.01025
Sb4 0.00035 -0.00018 0.00075
Sb5 -0.00014 0.00060 0.00097
Sb6 -0.00036 0.00071 -0.00123
W1 -0.00045 0.00000 -0.00032
W2 0.00015 0.00044 0.00087
W3 0.00010 -0.00026 -0.00065
W4 0.00021 0.00003 -0.00079
W5 -0.00041 0.00023 -0.00093
W6 -0.00001 -0.00010 -0.00040

S2 moved by 0.01500 -0.00001 -0.00001; energy -127952.159615
F1 0.00008 0.00012 -0.00006
F2 0.00400 -0.00046 -0.00032
F3 -0.00051 0.00020 0.00025
F4 0.00130 0.00195 -0.00120
F5 -0.00002 0.00063 -0.00145
F6 0.00163 -0.00059 0.00080
S1 0.00263 -0.00019 0.00079
S2 -0.11046 -0.02361 -0.00828
S3 0.00012 0.00061 0.00064
S4 -0.00138 0.00211 -0.00006
S5 0.03914 0.00097 -0.00498
S6 -0.00033 -0.00067 0.00027
S7 -0.00149 0.00621 0.00545
S8 0.00030 0.00010 -0.00018
S9 0.00048 -0.00010 0.00054
S10 0.00013 -0.00006 0.00016
S11 -0.00003 0.00033 -0.00057
S12 -0.00016 0.00022 -0.00066
S13 0.00005 -0.00012 0.00044
S14 -0.00017 0.00035 -0.00041
S15 -0.00030 0.00120 -0.00030
S16 -0.00142 -0.00069 -0.00258
S17 -0.00010 -0.00105 0.00010
S18 0.00040 -0.00130 0.00036
S19 0.00004 -0.00008 0.00050
S20 -0.00001 -0.00012 0.00070
S21 0.00007 0.00013 -0.00039
S22 -0.00003 0.00033 -0.00044
S23 0.00010 -0.00017 0.00039
S24 0.00000 0.00016 -0.00065
Sb1 -0.00038 -0.00104 0.00116
Sb2 -0.00012 0.00057 -0.00035
Sb3 0.06566 0.01563 0.00421
Sb4 0.00341 -0.00012 0.00650
Sb5 -0.00019 0.00065 0.00063
Sb6 -0.00219 -0.00174 -0.00058
W1 -0.00022 -0.00004 -0.00017
W2 -0.00007 -0.00014 0.00004
W3 -0.00002 -0.00018 -0.00009
W4 0.00006 0.00005 -0.00005
W5 -0.00005 0.00000 -0.00001
W6 0.00006 -0.00008 -0.00016

S2 moved by -0.01500 0.00001 0.00001; energy -127952.159660
F1 0.00006 -0.00036 -0.00029
F2 -0.00292 0.00051 -0.00002
F3 -0.00042 -0.00005 -0.00017
F4 -0.00132 -0.00221 0.00132
F5 -0.00082 -0.00096 0.00128
F6 -0.00026 0.00121 -0.00066
S1 -0.00236 0.00277 -0.00181
S2 0.10340 0.02112 0.00656
S3 0.00020 0.00059 0.00035
S4 0.00199 -0.00158 0.00110
S5 -0.03827 -0.00077 0.00460
S6 -0.00034 -0.00033 0.00007
S7 0.00098 -0.00622 -0.00772
S8 0.00012 0.00009 -0.00002
S9 -0.00011 0.00000 0.00032
S10 0.00007 -0.00015 0.00053
S11 -0.00003 0.00035 -0.00055
S12 -0.00017 0.00022 -0.00066
S13 0.00017 -0.00005 0.00054
S14 -0.00016 0.00033 -0.00044
S15 -0.00028 0.00130 -0.00033
S16 0.00106 -0.00138 0.00139
S17 0.00055 -0.00091 0.00022
S18 0.00042 -0.00139 0.00045
S19 0.00005 -0.00005 0.00044
S20 0.00021 -0.00013 0.00056
S21 0.00004 0.00011 -0.00044
S22 -0.00002 0.00032 -0.00052
S23 -0.00003 -0.00015 0.00032
S24 -0.00001 0.00017 -0.00065
Sb1 -0.00077 0.00090 0.00205
Sb2 -0.00073 0.00002 0.00063
Sb3 -0.05912 -0.01456 -0.00130
Sb4 -0.00245 -0.00013 -0.00568
Sb5 -0.00007 0.00045 0.00050
Sb6 0.00175 0.00129 -0.00196
W1 -0.00009 0.00006 -0.00009
W2 0.00004 -0.00006 0.00007
W3 -0.00009 -0.00027 -0.00007
W4 -0.00008 -0.00036 0.00003
W5 -0.00016 0.00007 0.00002
W6 -0.00002 0.00017 0.00000

S2 moved by 0.00005 0.01500 0.00000; energy -127952.159795
F1 -0.00009 0.00015 0.00025
F2 -0.00057 0.00057 0.00055
F3 -0.00027 0.00018 0.00053
F4 0.00018 0.00121 -0.00094
F5 -0.00077 0.00247 -0.00556
F6 0.00141 0.00108 -0.00054
S1 0.00366 -0.00239 0.00132
S2 -0.02294 -0.08526 0.07583
S3 0.00014 0.00068 0.00037
S4 -0.00075 0.00860 0.00020
S5 0.00171 -0.00138 -0.00143
S6 -0.00032 -0.00056 0.00027
S7 0.00346 0.00715 0.00410
S8 0.00022 0.00008 -0.00014
S9 0.00078 0.00002 0.00004
S10 -0.00015 -0.00023 0.00009
S11 -0.00002 0.00032 -0.00054
S12 -0.00019 0.00022 -0.00062
S13 0.00002 -0.00019 0.00041
S14 -0.00015 0.00037 -0.00038
S15 -0.00026 0.00122 -0.00030
S16 -0.00105 0.00259 -0.01082
S17 0.00015 -0.00085 -0.00018
S18 0.00037 -0.00140 0.00037
S19 0.00005 -0.00002 0.00053
S20 0.00006 -0.00009 0.00061
S21 0.00006 0.00012 -0.00041
S22 -0.00001 0.00031 -0.00043
S23 0.00007 -0.00013 0.00019
S24 -0.00001 0.00016 -0.00062
Sb1 -0.00062 -0.00153 0.00043
Sb2 -0.00024 0.00082 0.00067
Sb3 0.01296 0.01443 -0.00268
Sb4 0.00426 0.05128 -0.06032
Sb5 -0.00019 0.00043 0.00083
Sb6 -0.00064 -0.00006 -0.00094
W1 -0.00021 0.00010 -0.00001
W2 0.00003 -0.00015 -0.00003
W3 -0.00001 -0.00022 -0.00019
W4 0.00013 -0.00001 -0.00027
W5 -0.00010 -0.00003 -0.00006
W6 -0.00012 -0.00006 -0.00020

S2 moved by -0.00005 -0.01500 0.00000; energy -127952.159797
F1 0.00023 -0.00040 -0.00063
F2 0.00167 -0.00042 -0.00087
F3 -0.00067 -0.00003 -0.00047
F4 -0.00021 -0.00149 0.00107
F5 -0.00003 -0.00280 0.00531
F6 0.00001 -0.00054 0.00071
S1 -0.00343 0.00501 -0.00240
S2 0.02243 0.08605 -0.07954
S3 0.00019 0.00052 0.00062
S4 0.00131 -0.00832 0.00088
S5 -0.00067 0.00184 0.00066
S6 -0.00034 -0.00043 0.00007
S7 -0.00392 -0.00731 -0.00659
S8 0.00021 0.00011 -0.00005
S9 -0.00042 -0.00011 0.00083
S10 0.00035 0.00003 0.00061
S11 -0.00005 0.00036 -0.00058
S12 -0.00014 0.00022 -0.00070
S13 0.00021 0.00003 0.00057
S14 -0.00018 0.00031 -0.00046
S15 -0.00033 0.00129 -0.00034
S16 0.00070 -0.00494 0.00992
S17 0.00030 -0.00111 0.00051
S18 0.00045 -0.00128 0.00044
S19 0.00004 -0.00012 0.00041
S20 0.00014 -0.00016 0.00065
S21 0.00005 0.00013 -0.00043
S22 -0.00004 0.00034 -0.00053
S23 0.00000 -0.00018 0.00052
S24 0.00001 0.00017 -0.00068
Sb1 -0.00052 0.00139 0.00285
Sb2 -0.00062 -0.00026 -0.00039
Sb3 -0.01272 -0.01544 0.00547
Sb4 -0.00371 -0.05246 0.06368
Sb5 -0.00007 0.00066 0.00029
Sb6 0.00017 -0.00027 -0.00170
W1 -0.00010 -0.00008 -0.00026
W2 -0.00005 -0.00004 0.00015
W3 -0.00010 -0.00023 0.00003
W4 -0.00015 -0.00031 0.00026
W5 -0.00012 0.00010 0.00007
W6 0.00016 0.00014 0.00004

S2 moved by 0.00204 0.00133 0.01480; energy -127952.159531
F1 0.00004 0.00009 -0.00072
F2 -0.00056 0.00296 -0.00008
F3 -0.00061 0.00040 -0.00065
F4 -0.00024 -0.00161 0.00091
F5 -0.00006 -0.00351 0.00813
F6 0.00049 -0.00140 0.00125
S1 0.00123 0.00013 0.00111
S2 -0.02415 0.06757 -0.12524
S3 -0.00006 0.00061 0.00175
S4 0.00006 0.00180 -0.00142
S5 0.00717 0.00105 -0.00338
S6 -0.00025 -0.00107 0.00092
S7 0.00559 0.00511 -0.00332
S8 0.00025 0.00021 0.00009
S9 -0.00080 -0.00005 0.00138
S10 0.00030 0.00005 0.00042
S11 -0.00008 0.00039 -0.00068
S12 -0.00012 0.00023 -0.00073
S13 0.00012 0.00002 0.00038
S14 -0.00021 0.00030 -0.00053
S15 -0.00039 0.00129 -0.00038
S16 -0.00116 -0.00876 -0.00751
S17 0.00011 -0.00132 0.00005
S18 0.00049 -0.00108 0.00047
S19 0.00027 -0.00021 0.00055
S20 0.00018 -0.00027 0.00062
S21 0.00008 0.00016 -0.00047
S22 -0.00006 0.00033 -0.00056
S23 0.00008 -0.00020 0.00025
S24 0.00001 0.00013 -0.00075
Sb1 0.00008 -0.00272 0.00402
Sb2 -0.00009 0.00064 -0.00169
Sb3 0.01769 0.00193 0.01897
Sb4 -0.00448 -0.06255 0.10890
Sb5 -0.00021 0.00082 -0.00021
Sb6 -0.00038 -0.00094 -0.00272
W1 -0.00023 -0.00020 -0.00023
W2 -0.00009 0.00006 0.00034
W3 -0.00012 -0.00008 -0.00003
W4 -0.00003 -0.00031 0.00038
W5 -0.00014 0.00004 0.00011
W6 0.00024 -0.00002 0.00027

S2 moved by -0.00204 -0.00133 -0.01480; energy -127952.159561
F1 0.00011 -0.00034 0.00032
F2 0.00164 -0.00280 -0.00022
F3 -0.00034 -0.00026 0.00070
F4 0.00022 0.00130 -0.00080
F5 -0.00075 0.00320 -0.00854
F6 0.00089 0.00190 -0.00108
S1 -0.00099 0.00248 -0.00218
S2 0.02364 -0.06459 0.12139
S3 0.00040 0.00058 -0.00079
S4 0.00051 -0.00139 0.00250
S5 -0.00591 -0.00059 0.00253
S6 -0.00042 0.00010 -0.00059
S7 -0.00613 -0.00514 0.00083
S8 0.00017 -0.00002 -0.00027
S9 0.00116 -0.00004 -0.00050
S10 -0.00011 -0.00025 0.00027
S11 0.00001 0.00030 -0.00045
S12 -0.00022 0.00022 -0.00059
S13 0.00010 -0.00018 0.00060
S14 -0.00012 0.00038 -0.00031
S15 -0.00020 0.00122 -0.00026
S16 0.00083 0.00650 0.00625
S17 0.00034 -0.00064 0.00029
S18 0.00032 -0.00160 0.00035
S19 -0.00018 0.00008 0.00039
S20 0.00003 0.00002 0.00064
S21 0.00003 0.00009 -0.00036
S22 0.00001 0.00032 -0.00040
S23 -0.00002 -0.00011 0.00047
S24 -0.00002 0.00019 -0.00055
Sb1 -0.00122 0.00259 -0.00070
Sb2 -0.00078 -0.00012 0.00197
Sb3 -0.01730 -0.00282 -0.01656
Sb4 0.00470 0.05864 -0.10449
Sb5 -0.00005 0.00027 0.00132
Sb6 -0.00009 0.00077 0.00014
W1 -0.00009 0.00022 -0.00004
W2 0.00007 -0.00025 -0.00022
W3 0.00002 -0.00036 -0.00014
W4 0.00000 -0.00001 -0.00039
W5 -0.00007 0.00003 -0.00010
W6 -0.00019 0.00011 -0.00043

S3 moved by 0.01500 -0.00001 -0.00001; energy -127952.160165
F1 0.00026 -0.00028 -0.00035
F2 0.00053 -0.00003 -0.00006
F3 -0.00040 0.00004 0.00048
F4 0.00042 -0.00005 -0.00043
F5 -0.00029 -0.00031 0.00015
F6 0.00046 0.00027 0.00009
S1 0.00011 0.00133 -0.00055
S2 -0.00053 -0.00033 -0.00072
S3 -0.03664 0.01756 -0.00165
S4 0.00030 0.00019 0.00054
S5 0.00058 0.00020 -0.00039
S6 0.00254 -0.00099 0.00135
S7 -0.00032 -0.00008 -0.00120
S8 0.00486 -0.00458 -0.00194
S9 0.00020 -0.00005 0.00043
S10 0.00010 -0.00010 0.00041
S11 0.00076 -0.00035 0.00186
S12 -0.00023 0.00028 -0.00086
S13 0.00013 -0.00006 0.00050
S14 0.00004 0.00050 -0.00051
S15 -0.00282 -0.01492 0.00668
S16 -0.00013 -0.00105 -0.00054
S17 -0.00101 0.00273 0.00597
S18 0.02181 0.00557 -0.00095
S19 0.00004 -0.00007 0.00050
S20 0.00012 -0.00012 0.00062
S21 -0.00016 -0.00069 -0.00230
S22 0.00002 0.00029 -0.00051
S23 0.00000 -0.00015 0.00037
S24 -0.00001 0.00017 -0.00065
Sb1 -0.00092 -0.00009 0.00159
Sb2 0.00988 -0.00321 -0.01032
Sb3 0.00024 -0.00034 0.00114
Sb4 0.00046 -0.00023 0.00047
Sb5 0.00007 0.00087 0.00197
Sb6 -0.00020 -0.00127 -0.00083
W1 -0.00015 -0.00002 0.00040
W2 -0.00002 -0.00008 -0.00005
W3 0.00006 -0.00043 -0.00030
W4 -0.00001 -0.00013 -0.00003
W5 -0.00007 0.00004 0.00002
W6 -0.00010 -0.00003 -0.00042

S3 moved by -0.01500 0.00001 0.00001; energy -127952.160158
F1 -0.00012 0.00003 -0.00002
F2 0.00056 0.00021 -0.00024
F3 -0.00053 0.00010 -0.00039
F4 -0.00043 -0.00023 0.00055
F5 -0.00049 -0.00015 -0.00027
F6 0.00093 0.00023 0.00009
S1 0.00013 0.00128 -0.00053
S2 -0.00045 -0.00028 -0.00027
S3 0.03737 -0.01707 0.00352
S4 0.00027 0.00022 0.00053
S5 0.00056 0.00027 -0.00047
S6 -0.00343 0.00020 -0.00098
S7 -0.00026 -0.00005 -0.00130
S8 -0.00439 0.00473 0.00176
S9 0.00016 -0.00005 0.00044
S10 0.00011 -0.00009 0.00029
S11 -0.00083 0.00103 -0.00300
S12 -0.00010 0.00016 -0.00045
S13 0.00009 -0.00010 0.00048
S14 -0.00037 0.00018 -0.00033
S15 0.00203 0.01733 -0.00718
S16 -0.00022 -0.00109 -0.00056
S17 0.00142 -0.00468 -0.00559
S18 -0.02121 -0.00743 0.00139
S19 0.00005 -0.00007 0.00044
S20 0.00009 -0.00013 0.00065
S21 0.00026 0.00093 0.00147
S22 -0.00007 0.00037 -0.00045
S23 0.00007 -0.00016 0.00035
S24 0.00001 0.00016 -0.00065
Sb1 -0.00023 -0.00008 0.00167
Sb2 -0.01062 0.00353 0.00988
Sb3 -0.00003 -0.00040 0.00157
Sb4 0.00055 -0.00008 0.00032
Sb5 -0.00022 0.00033 -0.00087
Sb6 -0.00029 0.00098 -0.00179
W1 -0.00017 0.00004 -0.00067
W2 0.00000 -0.00011 0.00017
W3 -0.00016 -0.00002 0.00014
W4 -0.00001 -0.00019 0.00002
W5 -0.00014 0.00002 -0.00001
W6 0.00015 0.00013 0.00027

S3 moved by 0.00005 0.01500 0.00000; energy -127952.158803
F1 0.00010 -0.00040 -0.00017
F2 0.00048 0.00004 -0.00018
F3 -0.00016 0.00014 0.00057
F4 0.00019 -0.00010 -0.00020
F5 -0.00026 -0.00175 -0.00069
F6 0.00077 0.00026 0.00005
S1 0.00012 0.00132 -0.00054
S2 -0.00048 -0.00023 -0.00047
S3 0.01607 -0.21614 -0.00334
S4 0.00029 0.00017 0.00055
S5 0.00058 0.00022 -0.00041
S6 -0.00041 0.01210 -0.00107
S7 -0.00031 -0.00007 -0.00119
S8 0.00204 0.00085 0.00442
S9 0.00014 -0.00001 0.00036
S10 0.00012 -0.00011 0.00034
S11 -0.00079 0.00028 -0.00149
S12 0.00015 0.00059 -0.00097
S13 0.00011 -0.00009 0.00047
S14 -0.00041 0.00026 -0.00053
S15 -0.03164 0.01173 -0.00600
S16 -0.00017 -0.00102 -0.00052
S17 0.00659 0.00632 0.00379
S18 0.01319 0.17616 -0.01813
S19 0.00004 -0.00005 0.00044
S20 0.00009 -0.00007 0.00067
S21 -0.00030 0.00119 0.00069
S22 -0.00008 0.00029 -0.00058
S23 0.00006 -0.00014 0.00040
S24 0.00010 -0.00002 -0.00067
Sb1 -0.00074 0.00009 0.00167
Sb2 -0.00135 0.01036 0.02063
Sb3 0.00021 -0.00038 0.00129
Sb4 0.00047 -0.00020 0.00043
Sb5 -0.00372 -0.00264 0.00062
Sb6 -0.00060 0.00115 -0.00031
W1 -0.00016 -0.00009 -0.00056
W2 -0.00012 0.00001 0.00033
W3 -0.00024 0.00017 0.00050
W4 0.00007 -0.00027 -0.00023
W5 -0.00017 0.00004 -0.00009
W6 0.00011 0.00002 0.00011

S3 moved by -0.00005 -0.01500 0.00000; energy -127952.158701
F1 0.00003 0.00016 -0.00020
F2 0.00061 0.00012 -0.00011
F3 -0.00077 0.00001 -0.00051
F4 -0.00023 -0.00017 0.00034
F5 -0.00052 0.00149 0.00057
F6 0.00063 0.00024 0.00015
S1 0.00013 0.00130 -0.00053
S2 -0.00050 -0.00039 -0.00049
S3 -0.01822 0.23404 0.00132
S4 0.00027 0.00024 0.00052
S5 0.00056 0.00023 -0.00044
S6 0.00003 -0.01306 0.00124
S7 -0.00028 -0.00007 -0.00129
S8 -0.00149 -0.00084 -0.00466
S9 0.00022 -0.00009 0.00052
S10 0.00008 -0.00008 0.00037
S11 0.00074 0.00039 0.00038
S12 -0.00048 -0.00013 -0.00037
S13 0.00011 -0.00007 0.00050
S14 0.00009 0.00041 -0.00029
S15 0.03142 -0.00967 0.00545
S16 -0.00018 -0.00112 -0.00058
S17 -0.00595 -0.00818 -0.00342
S18 -0.01049 -0.19563 0.02035
S19 0.00005 -0.00009 0.00050
S20 0.00011 -0.00018 0.00058
S21 0.00041 -0.00094 -0.00150
S22 0.00003 0.00037 -0.00038
S23 0.00000 -0.00018 0.00031
S24 -0.00011 0.00036 -0.00063
Sb1 -0.00040 -0.00023 0.00159
Sb2 0.00032 -0.00935 -0.01873
Sb3 0.00000 -0.00037 0.00138
Sb4 0.00055 -0.00009 0.00033
Sb5 0.00321 0.00375 0.00059
Sb6 0.00012 -0.00151 -0.00233
W1 -0.00015 0.00011 0.00030
W2 0.00010 -0.00020 -0.00021
W3 0.00013 -0.00063 -0.00067
W4 -0.00009 -0.00004 0.00022
W5 -0.00004 0.00003 0.00010
W6 -0.00007 0.00007 -0.00029

S3 moved by 0.00204 0.00133 0.01480; energy -127952.159472
F1 0.00008 -0.00041 -0.00096
F2 0.00043 -0.00061 0.00018
F3 -0.00043 -0.00001 -0.00062
F4 0.00005 0.00013 -0.00018
F5 -0.00014 0.00441 0.00029
F6 0.00098 0.00042 0.00037
S1 0.00022 0.00142 -0.00040
S2 -0.00035 -0.00043 0.00074
S3 -0.00558 -0.02125 -0.12911
S4 0.00017 0.00028 0.00043
S5 0.00059 0.00003 -0.00008
S6 0.00471 -0.00607 -0.00176
S7 -0.00024 -0.00003 -0.00074
S8 0.00551 -0.00342 0.00249
S9 0.00015 -0.00005 0.00061
S10 0.00016 -0.00008 0.00051
S11 0.00197 -0.00065 0.00337
S12 -0.00027 -0.00029 -0.00072
S13 0.00009 -0.00005 0.00035
S14 -0.00016 0.00028 -0.00085
S15 -0.01777 -0.00346 -0.00004
S16 -0.00016 -0.00112 -0.00043
S17 0.00720 0.00545 -0.00232
S18 0.02063 -0.00678 0.02087
S19 0.00008 -0.00011 0.00050
S20 0.00007 0.00001 0.00050
S21 -0.00153 0.00283 0.00444
S22 0.00009 0.00018 -0.00086
S23 0.00000 -0.00007 0.00019
S24 -0.00019 0.00014 -0.00106
Sb1 -0.00054 0.00122 0.00174
Sb2 -0.01361 0.03575 0.09642
Sb3 -0.00020 -0.00072 0.00038
Sb4 0.00064 0.00043 -0.00062
Sb5 -0.00211 -0.00348 0.00522
Sb6 -0.00054 -0.00349 -0.00032
W1 0.00014 0.00025 -0.00032
W2 -0.00036 -0.00032 0.00001
W3 -0.00024 0.00008 0.00124
W4 0.00037 0.00003 0.00042
W5 -0.00011 -0.00019 0.00058
W6 0.00017 -0.00026 -0.00047

S3 moved by -0.00204 -0.00133 -0.01480; energy -127952.159473
F1 0.00006 0.00016 0.00057
F2 0.00066 0.00076 -0.00047
F3 -0.00049 0.00015 0.00072
F4 -0.00005 -0.00040 0.00028
F5 -0.00064 -0.00472 -0.00040
F6 0.00040 0.00009 -0.00020
S1 0.00002 0.00119 -0.00067
S2 -0.00063 -0.00018 -0.00172
S3 0.00667 0.01863 0.12681
S4 0.00039 0.00012 0.00065
S5 0.00055 0.00043 -0.00077
S6 -0.00546 0.00530 0.00203
S7 -0.00035 -0.00010 -0.00174
S8 -0.00510 0.00367 -0.00266
S9 0.00021 -0.00005 0.00026
S10 0.00004 -0.00012 0.00019
S11 -0.00210 0.00137 -0.00461
S12 -0.00006 0.00075 -0.00061
S13 0.00013 -0.00011 0.00062
S14 -0.00017 0.00039 0.00002
S15 0.01690 0.00602 -0.00066
S16 -0.00018 -0.00102 -0.00067
S17 -0.00665 -0.00728 0.00269
S18 -0.01970 0.00489 -0.02023
S19 0.00001 -0.00002 0.00043
S20 0.00014 -0.00027 0.00076
S21 0.00171 -0.00266 -0.00548
S22 -0.00014 0.00048 -0.00009
S23 0.00007 -0.00024 0.00052
S24 0.00018 0.00018 -0.00022
Sb1 -0.00061 -0.00135 0.00153
Sb2 0.01207 -0.03258 -0.09230
Sb3 0.00042 -0.00003 0.00232
Sb4 0.00037 -0.00073 0.00140
Sb5 0.00190 0.00453 -0.00408
Sb6 0.00006 0.00311 -0.00225
W1 -0.00048 -0.00024 0.00006
W2 0.00035 0.00013 0.00011
W3 0.00013 -0.00054 -0.00145
W4 -0.00040 -0.00034 -0.00045
W5 -0.00010 0.00026 -0.00058
W6 -0.00012 0.00036 0.00032

S4 moved by 0.01500 -0.00001 -0.00001; energy -127952.159237
F1 -0.00024 -0.00019 0.00007
F2 0.00193 -0.00124 0.00011
F3 0.00047 -0.00044 -0.00015
F4 0.00012 -0.00020 0.00088
F5 -0.00033 0.00011 -0.00006
F6 0.00097 0.00040 0.00108
S1 0.14416 0.02085 0.00717
S2 -0.00216 -0.00130 -0.00039
S3 0.00018 0.00061 0.00037
S4 -0.16226 0.01104 0.02389
S5 0.00153 -0.00179 0.00002
S6 -0.00034 -0.00042 0.00007
S7 -0.00239 -0.03240 -0.01670
S8 0.00024 0.00012 -0.00001
S9 0.00024 0.00000 0.00048
S10 0.00008 -0.00014 0.00040
S11 -0.00003 0.00034 -0.00052
S12 -0.00021 0.00020 -0.00060
S13 0.00076 0.00009 -0.00059
S14 -0.00016 0.00035 -0.00045
S15 -0.00028 0.00127 -0.00032
S16 0.01763 0.00201 -0.02319
S17 0.00021 -0.00094 0.00007
S18 0.00039 -0.00138 0.00042
S19 0.00032 0.00011 0.00083
S20 0.00014 -0.00024 0.00080
S21 0.00008 0.00013 -0.00039
S22 -0.00003 0.00030 -0.00050
S23 0.00006 -0.00009 0.00058
S24 -0.00003 0.00015 -0.00068
Sb1 -0.00349 0.00209 0.00184
Sb2 -0.00042 0.00017 0.00055
Sb3 0.00219 0.00017 0.00542
Sb4 0.00152 0.00011 0.00157
Sb5 -0.00011 0.00042 0.00065
Sb6 -0.00060 -0.00012 -0.00226
W1 -0.00017 0.00005 -0.00022
W2 0.00022 -0.00020 0.00046
W3 -0.00017 -0.00017 0.00015
W4 0.00011 -0.00009 -0.00025
W5 -0.00020 0.00007 -0.00043
W6 0.00006 0.00015 -0.00024

S4 moved by -0.01500 0.00001 0.00001; energy -127952.159277
F1 0.00032 -0.00009 -0.00045
F2 -0.00087 0.00140 -0.00042
F3 -0.00138 0.00057 0.00019
F4 -0.00012 -0.00010 -0.00079
F5 -0.00044 -0.00051 -0.00005
F6 0.00042 0.00009 -0.00086
S1 -0.13436 -0.02057 -0.00706
S2 0.00122 0.00075 -0.00059
S3 0.00015 0.00059 0.00060
S4 0.15303 -0.00725 -0.02286
S5 -0.00037 0.00212 -0.00088
S6 -0.00032 -0.00056 0.00026
S7 0.00229 0.03175 0.01351
S8 0.00019 0.00007 -0.00018
S9 0.00011 -0.00010 0.00039
S10 0.00013 -0.00006 0.00030
S11 -0.00004 0.00034 -0.00061
S12 -0.00012 0.00024 -0.00073
S13 -0.00053 -0.00025 0.00158
S14 -0.00018 0.00033 -0.00039
S15 -0.00031 0.00123 -0.00031
S16 -0.01840 -0.00435 0.02147
S17 0.00023 -0.00102 0.00026
S18 0.00042 -0.00131 0.00039
S19 -0.00024 -0.00024 0.00009
S20 0.00008 -0.00001 0.00046
S21 0.00003 0.00011 -0.00044
S22 -0.00002 0.00035 -0.00046
S23 0.00000 -0.00022 0.00015
S24 0.00002 0.00018 -0.00062
Sb1 0.00245 -0.00206 0.00149
Sb2 -0.00045 0.00037 -0.00024
Sb3 -0.00193 -0.00103 -0.00261
Sb4 -0.00047 -0.00070 -0.00079
Sb5 -0.00015 0.00067 0.00047
Sb6 0.00009 -0.00016 -0.00033
W1 -0.00014 -0.00003 -0.00005
W2 -0.00024 0.00000 -0.00033
W3 0.00006 -0.00029 -0.00032
W4 -0.00014 -0.00022 0.00023
W5 -0.00002 0.00000 0.00043
W6 -0.00001 -0.00005 0.00008

S4 moved by 0.00005 0.01500 0.00000; energy -127952.159371
F1 -0.00075 -0.00014 0.00082
F2 0.00090 -0.00085 0.00014
F3 0.00027 -0.00012 0.00149
F4 -0.00022 0.00123 0.00118
F5 -0.00040 0.00057 -0.00056
F6 0.00067 0.00149 0.00062
S1 0.00502 0.01776 -0.00306
S2 0.00138 0.00825 0.00009
S3 0.00015 0.00057 0.00058
S4 0.00921 -0.14345 0.10428
S5 0.00338 -0.00171 0.00084
S6 -0.00034 -0.00061 0.00035
S7 -0.01638 0.01046 -0.00441
S8 0.00023 0.00018 0.00017
S9 0.00011 -0.00012 0.00051
S10 0.00005 -0.00007 0.00018
S11 -0.00006 0.00032 -0.00062
S12 -0.00015 0.00022 -0.00074
S13 0.00044 -0.00019 -0.00032
S14 -0.00014 0.00034 -0.00036
S15 -0.00027 0.00132 -0.00039
S16 -0.00200 0.09850 -0.08912
S17 0.00017 -0.00102 0.00020
S18 0.00039 -0.00132 0.00047
S19 0.00050 -0.00009 0.00160
S20 0.00003 -0.00002 0.00062
S21 0.00005 0.00013 -0.00051
S22 -0.00002 0.00035 -0.00044
S23 0.00001 -0.00010 0.00047
S24 0.00000 0.00015 -0.00076
Sb1 0.00015 -0.00036 -0.00341
Sb2 -0.00041 0.00079 -0.00020
Sb3 -0.00317 0.00045 0.00054
Sb4 0.00150 0.00915 -0.00888
Sb5 -0.00011 0.00043 0.00023
Sb6 -0.00017 -0.00202 -0.00234
W1 -0.00024 -0.00001 0.00002
W2 -0.00028 -0.00015 0.00016
W3 0.00033 0.00007 -0.00008
W4 -0.00005 0.00000 0.00024
W5 0.00029 -0.00021 0.00021
W6 -0.00011 -0.00017 0.00018

S4 moved by -0.00005 -0.01500 0.00000; energy -127952.159390
F1 0.00087 -0.00011 -0.00120
F2 0.00017 0.00105 -0.00044
F3 -0.00123 0.00028 -0.00144
F4 0.00019 -0.00151 -0.00105
F5 -0.00038 -0.00096 0.00044
F6 0.00071 -0.00098 -0.00045
S1 -0.00504 -0.01509 0.00196
S2 -0.00231 -0.00865 -0.00111
S3 0.00018 0.00064 0.00040
S4 -0.00797 0.13895 -0.09733
S5 -0.00223 0.00214 -0.00167
S6 -0.00033 -0.00037 -0.00001
S7 0.01599 -0.01075 0.00216
S8 0.00020 0.00001 -0.00036
S9 0.00025 0.00002 0.00037
S10 0.00015 -0.00013 0.00052
S11 -0.00001 0.00036 -0.00050
S12 -0.00018 0.00023 -0.00058
S13 -0.00021 0.00004 0.00129
S14 -0.00019 0.00034 -0.00048
S15 -0.00031 0.00119 -0.00024
S16 0.00092 -0.09606 0.08232
S17 0.00028 -0.00095 0.00013
S18 0.00042 -0.00136 0.00034
S19 -0.00041 -0.00006 -0.00066
S20 0.00018 -0.00022 0.00063
S21 0.00006 0.00011 -0.00034
S22 -0.00004 0.00030 -0.00052
S23 0.00006 -0.00022 0.00025
S24 -0.00001 0.00018 -0.00053
Sb1 -0.00115 0.00021 0.00670
Sb2 -0.00045 -0.00022 0.00048
Sb3 0.00335 -0.00120 0.00208
Sb4 -0.00046 -0.00924 0.00938
Sb5 -0.00015 0.00066 0.00089
Sb6 -0.00030 0.00169 -0.00025
W1 -0.00008 0.00003 -0.00028
W2 0.00026 -0.00004 -0.00005
W3 -0.00044 -0.00053 -0.00006
W4 0.00002 -0.00032 -0.00025
W5 -0.00050 0.00029 -0.00022
W6 0.00015 0.00025 -0.00034

S4 moved by 0.00204 0.00133 0.01480; energy -127952.159836
F1 0.00095 0.00018 -0.00087
F2 0.00008 0.00095 -0.00069
F3 -0.00210 0.00081 -0.00137
F4 0.00074 -0.00091 0.00029
F5 -0.00040 -0.00045 -0.00023
F6 0.00001 -0.00043 0.00034
S1 -0.00033 -0.00006 0.00987
S2 -0.00110 -0.00004 -0.00230
S3 0.00017 0.00062 0.00037
S4 0.00316 0.08602 -0.08997
S5 0.00076 0.00128 -0.00012
S6 -0.00034 -0.00043 0.00003
S7 0.00467 -0.00904 -0.00350
S8 0.00019 0.00000 -0.00039
S9 0.00019 -0.00013 0.00006
S10 0.00005 -0.00022 0.00024
S11 -0.00003 0.00036 -0.00055
S12 -0.00021 0.00023 -0.00063
S13 -0.00049 -0.00033 0.00240
S14 -0.00014 0.00034 -0.00024
S15 -0.00029 0.00118 -0.00023
S16 -0.00657 -0.06723 0.08016
S17 0.00023 -0.00096 0.00009
S18 0.00040 -0.00135 0.00035
S19 0.00112 0.00096 0.00237
S20 0.00002 -0.00018 0.00064
S21 0.00001 0.00014 -0.00033
S22 -0.00002 0.00037 -0.00054
S23 -0.00013 -0.00012 0.00058
S24 -0.00001 0.00015 -0.00055
Sb1 0.00156 -0.00086 0.00778
Sb2 -0.00039 0.00010 0.00049
Sb3 -0.00199 -0.00068 0.00291
Sb4 0.00061 -0.01092 -0.00686
Sb5 -0.00016 0.00064 0.00091
Sb6 -0.00022 0.00054 -0.00014
W1 -0.00017 0.00009 -0.00007
W2 -0.00017 0.00024 0.00048
W3 0.00039 -0.00044 -0.00075
W4 0.00034 -0.00025 -0.00033
W5 -0.00036 0.00003 0.00007
W6 0.00000 -0.00022 0.00022

S4 moved by -0.00204 -0.00133 -0.01480; energy -127952.159808
F1 -0.00081 -0.00044 0.00049
F2 0.00100 -0.00081 0.00038
F3 0.00119 -0.00068 0.00145
F4 -0.00077 0.00062 -0.00021
F5 -0.00038 0.00007 0.00011
F6 0.00140 0.00093 -0.00023
S1 -0.00007 0.00257 -0.01094
S2 0.00018 -0.00061 0.00126
S3 0.00016 0.00059 0.00061
S4 -0.00164 -0.09015 0.09329
S5 0.00027 -0.00076 -0.00078
S6 -0.00033 -0.00055 0.00030
S7 -0.00524 0.00897 0.00116
S8 0.00023 0.00019 0.00020
S9 0.00017 0.00004 0.00080
S10 0.00016 0.00002 0.00046
S11 -0.00004 0.00032 -0.00057
S12 -0.00012 0.00022 -0.00070
S13 0.00071 0.00016 -0.00140
S14 -0.00019 0.00033 -0.00059
S15 -0.00029 0.00132 -0.00041
S16 0.00601 0.06947 -0.08381
S17 0.00021 -0.00100 0.00024
S18 0.00041 -0.00134 0.00046
S19 -0.00099 -0.00104 -0.00132
S20 0.00018 -0.00008 0.00062
S21 0.00010 0.00011 -0.00050
S22 -0.00003 0.00029 -0.00042
S23 0.00019 -0.00021 0.00014
S24 0.00001 0.00018 -0.00075
Sb1 -0.00274 0.00083 -0.00452
Sb2 -0.00048 0.00046 -0.00018
Sb3 0.00217 -0.00013 -0.00017
Sb4 0.00038 0.01076 0.00782
Sb5 -0.00010 0.00045 0.00021
Sb6 -0.00025 -0.00088 -0.00245
W1 -0.00014 -0.00007 -0.00021
W2 0.00012 -0.00042 -0.00037
W3 -0.00047 -0.00001 0.00058
W4 -0.00036 -0.00008 0.00032
W5 0.00015 0.00002 -0.00007
W6 0.00004 0.00031 -0.00036

S5 moved by 0.01500 -0.00001 -0.00001; energy -127952.159574
F1 0.00012 -0.00002 -0.00072
F2 0.00000 0.00183 0.00159
F3 -0.00049 0.00026 -0.00053
F4 0.00012 -0.00047 -0.00010
F5 -0.00057 -0.00053 0.00017
F6 0.00118 -0.00075 0.00059
S1 -0.00366 -0.00518 -0.00324
S2 0.03807 0.00089 0.00044
S3 0.00018 0.00061 0.00051
S4 0.00125 0.00302 0.00039
S5 -0.11726 0.01445 0.00331
S6 -0.00031 -0.00047 0.00015
S7 0.00266 -0.00040 0.00362
S8 0.00022 0.00008 -0.00011
S9 0.00074 -0.00041 0.00054
S10 0.00106 0.00033 0.00026
S11 -0.00003 0.00031 -0.00057
S12 -0.00014 0.00020 -0.00066
S13 0.00010 -0.00005 0.00053
S14 -0.00016 0.00036 -0.00039
S15 -0.00030 0.00124 -0.00032
S16 0.00353 -0.00935 -0.00678
S17 0.00023 -0.00097 0.00026
S18 0.00042 -0.00133 0.00042
S19 0.00006 -0.00043 0.00083
S20 0.00012 0.00014 0.00090
S21 0.00006 0.00014 -0.00041
S22 -0.00003 0.00033 -0.00050
S23 0.00004 -0.00009 0.00036
S24 0.00001 0.00017 -0.00067
Sb1 -0.00071 -0.00240 0.00191
Sb2 -0.00044 0.00009 0.00015
Sb3 0.00370 0.00201 -0.00695
Sb4 0.07096 -0.00466 0.00598
Sb5 -0.00012 0.00061 0.00053
Sb6 -0.00058 0.00073 -0.00114
W1 -0.00001 0.00021 -0.00059
W2 -0.00009 -0.00002 0.00030
W3 0.00025 -0.00036 -0.00011
W4 0.00004 -0.00011 0.00040
W5 -0.00016 0.00003 0.00006
W6 -0.00007 -0.00002 -0.00040

S5 moved by -0.01500 0.00001 0.00001; energy -127952.159596
F1 0.00002 -0.00022 0.00033
F2 0.00110 -0.00159 -0.00178
F3 -0.00044 -0.00010 0.00057
F4 -0.00015 0.00017 0.00023
F5 -0.00021 0.00014 -0.00028
F6 0.00024 0.00121 -0.00037
S1 0.00397 0.00781 0.00214
S2 -0.03935 -0.00123 -0.00195
S3 0.00015 0.00059 0.00047
S4 -0.00065 -0.00259 0.00066
S5 0.11053 -0.01285 -0.00372
S6 -0.00035 -0.00052 0.00019
S7 -0.00333 0.00019 -0.00604
S8 0.00020 0.00011 -0.00007
S9 -0.00038 0.00031 0.00037
S10 -0.00087 -0.00054 0.00045
S11 -0.00004 0.00037 -0.00055
S12 -0.00019 0.00025 -0.00066
S13 0.00012 -0.00011 0.00045
S14 -0.00017 0.00032 -0.00045
S15 -0.00028 0.00126 -0.00032
S16 -0.00382 0.00687 0.00539
S17 0.00022 -0.00099 0.00008
S18 0.00040 -0.00135 0.00039
S19 0.00003 0.00030 0.00011
S20 0.00009 -0.00039 0.00036
S21 0.00005 0.00011 -0.00042
S22 -0.00002 0.00032 -0.00046
S23 0.00003 -0.00023 0.00035
S24 -0.00002 0.00016 -0.00063
Sb1 -0.00044 0.00218 0.00139
Sb2 -0.00043 0.00047 0.00015
Sb3 -0.00361 -0.00257 0.00940
Sb4 -0.06173 0.00320 -0.00482
Sb5 -0.00014 0.00048 0.00058
Sb6 0.00008 -0.00103 -0.00146
W1 -0.00031 -0.00020 0.00034
W2 0.00007 -0.00017 -0.00018
W3 -0.00036 -0.00008 -0.00004
W4 -0.00007 -0.00020 -0.00041
W5 -0.00005 0.00003 -0.00006
W6 0.00012 0.00011 0.00025

S5 moved by 0.00005 0.01500 0.00000; energy -127952.159800
F1 -0.00094 0.00019 0.00101
F2 0.00081 0.00122 0.00496
F3 0.00040 0.00023 0.00133
F4 0.00042 0.00189 -0.00092
F5 -0.00036 -0.00028 -0.00028
F6 -0.00118 0.00364 -0.00229
S1 -0.00153 0.00691 0.00241
S2 0.00046 -0.00192 0.00032
S3 0.00013 0.00060 0.00030
S4 -0.00166 -0.00168 0.00200
S5 0.01432 -0.08595 0.05712
S6 -0.00031 -0.00060 0.00018
S7 -0.00090 0.01282 -0.00796
S8 0.00012 0.00004 -0.00032
S9 -0.00064 0.00050 -0.00043
S10 -0.00007 -0.00015 0.00040
S11 -0.00001 0.00033 -0.00060
S12 -0.00017 0.00021 -0.00059
S13 0.00008 -0.00018 0.00047
S14 -0.00018 0.00037 -0.00038
S15 -0.00022 0.00113 -0.00026
S16 -0.00469 0.00429 0.00133
S17 0.00005 -0.00104 -0.00038
S18 0.00035 -0.00135 0.00028
S19 0.00013 -0.00035 0.00071
S20 0.00015 0.00020 0.00074
S21 0.00004 0.00015 -0.00049
S22 -0.00003 0.00031 -0.00041
S23 0.00015 -0.00012 0.00021
S24 0.00001 0.00021 -0.00056
Sb1 -0.00015 -0.00387 -0.00277
Sb2 -0.00024 0.00089 0.00008
Sb3 -0.00333 0.05489 -0.05095
Sb4 -0.00076 0.00816 -0.00587
Sb5 -0.00021 0.00051 0.00101
Sb6 0.00058 -0.00177 0.00106
W1 -0.00032 0.00037 -0.00019
W2 0.00001 -0.00013 -0.00005
W3 -0.00003 -0.00054 -0.00053
W4 0.00012 0.00004 -0.00021
W5 -0.00011 0.00001 0.00004
W6 -0.00030 -0.00017 0.00050

S5 moved by -0.00005 -0.01500 0.00000; energy -127952.159806
F1 0.00109 -0.00043 -0.00139
F2 0.00028 -0.00100 -0.00527
F3 -0.00134 -0.00007 -0.00128
F4 -0.00043 -0.00218 0.00104
F5 -0.00042 -0.00010 0.00016
F6 0.00256 -0.00313 0.00246
S1 0.00168 -0.00406 -0.00344
S2 -0.00154 0.00130 -0.00139
S3 0.00020 0.00061 0.00068
S4 0.00224 0.00213 -0.00095
S5 -0.01220 0.08383 -0.05505
S6 -0.00036 -0.00039 0.00016
S7 0.00029 -0.01261 0.00535
S8 0.00030 0.00015 0.00013
S9 0.00101 -0.00059 0.00133
S10 0.00028 -0.00005 0.00029
S11 -0.00006 0.00036 -0.00053
S12 -0.00016 0.00024 -0.00073
S13 0.00014 0.00002 0.00051
S14 -0.00015 0.00031 -0.00046
S15 -0.00036 0.00137 -0.00037
S16 0.00445 -0.00647 -0.00240
S17 0.00039 -0.00092 0.00071
S18 0.00046 -0.00133 0.00054
S19 -0.00003 0.00022 0.00022
S20 0.00006 -0.00045 0.00052
S21 0.00007 0.00010 -0.00034
S22 -0.00002 0.00034 -0.00055
S23 -0.00008 -0.00020 0.00051
S24 -0.00002 0.00012 -0.00073
Sb1 -0.00101 0.00370 0.00608
Sb2 -0.00062 -0.00033 0.00021
Sb3 0.00290 -0.05380 0.05094
Sb4 0.00153 -0.00836 0.00657
Sb5 -0.00006 0.00058 0.00011
Sb6 -0.00106 0.00144 -0.00364
W1 0.00001 -0.00036 -0.00006
W2 -0.00003 -0.00006 0.00016
W3 -0.00008 0.00009 0.00038
W4 -0.00015 -0.00035 0.00020
W5 -0.00010 0.00006 -0.00004
W6 0.00035 0.00025 -0.00066

S5 moved by 0.00204 0.00133 0.01480; energy -127952.159890
F1 0.00000 -0.00018 -0.00058
F2 0.00088 0.00449 0.00894
F3 -0.00053 0.00014 -0.00048
F4 -0.00128 -0.00196 0.00113
F5 -0.00035 0.00028 0.00008
F6 0.00327 -0.00312 0.00238
S1 -0.00150 0.00295 -0.00185
S2 0.00009 -0.00128 -0.00252
S3 0.00020 0.00062 0.00081
S4 0.00068 0.00165 0.00080
S5 -0.00986 0.04860 -0.07653
S6 -0.00035 -0.00049 0.00036
S7 0.00121 0.00008 -0.00304
S8 0.00032 0.00020 0.00037
S9 0.00149 -0.00082 0.00164
S10 -0.00093 0.00001 0.00133
S11 -0.00008 0.00034 -0.00052
S12 -0.00015 0.00023 -0.00067
S13 0.00022 -0.00004 0.00048
S14 -0.00016 0.00033 -0.00048
S15 -0.00038 0.00143 -0.00045
S16 -0.00252 -0.00286 -0.00578
S17 0.00031 -0.00089 0.00085
S18 0.00047 -0.00130 0.00062
S19 -0.00008 0.00004 0.00031
S20 0.00029 0.00030 0.00076
S21 0.00009 0.00013 -0.00046
S22 0.00000 0.00032 -0.00053
S23 -0.00001 -0.00028 0.00034
S24 -0.00003 0.00012 -0.00078
Sb1 0.00000 -0.00181 0.00346
Sb2 -0.00071 -0.00011 -0.00028
Sb3 0.00269 -0.04573 0.06049
Sb4 0.00805 -0.00255 0.01435
Sb5 0.00002 0.00057 -0.00041
Sb6 -0.00113 0.00087 -0.00421
W1 -0.00011 -0.00001 -0.00003
W2 0.00005 -0.00001 0.00021
W3 0.00002 -0.00012 0.00046
W4 0.00003 -0.00036 0.00001
W5 -0.00034 -0.00002 0.00032
W6 0.00015 0.00023 -0.00091

S5 moved by -0.00204 -0.00133 -0.01480; energy -127952.159892
F1 0.00013 -0.00007 0.00022
F2 0.00021 -0.00447 -0.00959
F3 -0.00040 0.00001 0.00055
F4 0.00127 0.00170 -0.00102
F5 -0.00043 -0.00067 -0.00020
F6 -0.00190 0.00367 -0.00221
S1 0.00176 -0.00034 0.00079
S2 -0.00115 0.00075 0.00143
S3 0.00012 0.00059 0.00017
S4 -0.00012 -0.00126 0.00027
S5 0.01183 -0.05071 0.07751
S6 -0.00032 -0.00050 -0.00002
S7 -0.00181 -0.00019 0.00062
S8 0.00010 -0.00001 -0.00056
S9 -0.00110 0.00069 -0.00067
S10 0.00111 -0.00020 -0.00060
S11 0.00001 0.00034 -0.00060
S12 -0.00018 0.00021 -0.00065
S13 0.00001 -0.00013 0.00050
S14 -0.00017 0.00035 -0.00036
S15 -0.00021 0.00107 -0.00019
S16 0.00209 0.00073 0.00469
S17 0.00014 -0.00107 -0.00052
S18 0.00034 -0.00139 0.00019
S19 0.00017 -0.00018 0.00063
S20 -0.00007 -0.00053 0.00051
S21 0.00002 0.00011 -0.00037
S22 -0.00005 0.00034 -0.00043
S23 0.00007 -0.00004 0.00037
S24 0.00003 0.00021 -0.00052
Sb1 -0.00113 0.00162 -0.00026
Sb2 -0.00015 0.00067 0.00056
Sb3 -0.00297 0.04748 -0.05948
Sb4 -0.00720 0.00238 -0.01340
Sb5 -0.00028 0.00052 0.00152
Sb6 0.00065 -0.00121 0.00164
W1 -0.00022 0.00004 -0.00023
W2 -0.00007 -0.00018 -0.00009
W3 -0.00013 -0.00034 -0.00060
W4 -0.00005 0.00005 -0.00003
W5 0.00013 0.00009 -0.00031
W6 -0.00010 -0.00014 0.00074

S6 moved by 0.01500 -0.00001 -0.00001; energy -127952.159602
F1 0.00022 -0.00041 -0.00036
F2 0.00038 -0.00025 0.00008
F3 -0.00005 -0.00084 0.00047
F4 0.00005 -0.00004 -0.00045
F5 -0.00092 0.00143 0.00154
F6 0.00066 0.00043 -0.00044
S1 0.00013 0.00131 -0.00053
S2 -0.00049 -0.00030 -0.00040
S3 0.00320 0.00039 0.00522
S4 0.00027 0.00019 0.00054
S5 0.00059 0.00026 -0.00045
S6 -0.10999 0.01299 0.00315
S7 -0.00028 -0.00006 -0.00123
S8 0.00368 -0.00755 -0.00591
S9 0.00018 -0.00007 0.00045
S10 0.00009 -0.00013 0.00033
S11 -0.00004 0.00051 -0.00031
S12 0.00064 0.00047 -0.00081
S13 0.00009 -0.00005 0.00054
S14 -0.00020 0.00037 -0.00042
S15 0.00063 0.00394 -0.00035
S16 -0.00016 -0.00109 -0.00057
S17 0.03935 -0.00009 0.00168
S18 -0.00343 -0.00785 -0.00229
S19 0.00001 -0.00005 0.00045
S20 0.00009 -0.00013 0.00062
S21 0.00001 0.00019 -0.00038
S22 0.00072 0.00014 -0.00034
S23 0.00004 -0.00014 0.00031
S24 0.00004 -0.00015 -0.00025
Sb1 -0.00089 0.00078 0.00180
Sb2 0.00334 0.00224 -0.00775
Sb3 0.00010 -0.00056 0.00135
Sb4 0.00052 -0.00009 0.00037
Sb5 0.06139 -0.00309 0.00562
Sb6 -0.00036 -0.00235 -0.00106
W1 -0.00009 0.00008 -0.00010
W2 -0.00008 -0.00035 0.00007
W3 0.00009 -0.00009 0.00005
W4 0.00014 0.00015 0.00016
W5 0.00027 -0.00016 -0.00045
W6 0.00008 0.00002 0.00005

S6 moved by -0.01500 0.00001 0.00001; energy -127952.159573
F1 -0.00007 0.00020 -0.00002
F2 0.00072 0.00041 -0.00037
F3 -0.00092 0.00104 -0.00043
F4 -0.00005 -0.00024 0.00058
F5 0.00014 -0.00190 -0.00176
F6 0.00072 0.00007 0.00064
S1 0.00011 0.00130 -0.00055
S2 -0.00049 -0.00032 -0.00058
S3 -0.00278 0.00087 -0.00431
S4 0.00029 0.00021 0.00054
S5 0.00055 0.00020 -0.00040
S6 0.11713 -0.01512 -0.00326
S7 -0.00031 -0.00008 -0.00126
S8 -0.00332 0.00808 0.00601
S9 0.00018 -0.00003 0.00043
S10 0.00011 -0.00007 0.00038
S11 -0.00002 0.00017 -0.00081
S12 -0.00094 -0.00002 -0.00053
S13 0.00014 -0.00011 0.00044
S14 -0.00013 0.00031 -0.00042
S15 -0.00124 -0.00146 -0.00026
S16 -0.00018 -0.00105 -0.00053
S17 -0.03861 -0.00214 -0.00081
S18 0.00418 0.00517 0.00312
S19 0.00008 -0.00008 0.00049
S20 0.00012 -0.00012 0.00065
S21 0.00010 0.00006 -0.00046
S22 -0.00078 0.00053 -0.00067
S23 0.00002 -0.00018 0.00040
S24 -0.00004 0.00047 -0.00105
Sb1 -0.00024 -0.00094 0.00148
Sb2 -0.00409 -0.00186 0.00830
Sb3 0.00011 -0.00018 0.00134
Sb4 0.00050 -0.00022 0.00041
Sb5 -0.06980 0.00535 -0.00487
Sb6 -0.00012 0.00210 -0.00155
W1 -0.00023 -0.00006 -0.00017
W2 0.00005 0.00015 0.00004
W3 -0.00019 -0.00036 -0.00020
W4 -0.00017 -0.00046 -0.00018
W5 -0.00047 0.00023 0.00044
W6 -0.00004 0.00006 -0.00021

S6 moved by 0.00005 0.01500 0.00000; energy -127952.159800
F1 0.00047 0.00188 -0.00115
F2 0.00058 0.00002 -0.00038
F3 -0.00222 0.00334 -0.00224
F4 -0.00100 0.00016 0.00124
F5 -0.00012 0.00095 0.00504
F6 0.00153 0.00039 0.00137
S1 0.00007 0.00129 -0.00066
S2 -0.00066 -0.00037 -0.00105
S3 -0.00040 0.01302 -0.00625
S4 0.00035 0.00008 0.00060
S5 0.00059 0.00012 -0.00042
S6 0.01284 -0.08429 0.05535
S7 -0.00033 -0.00007 -0.00143
S8 -0.00441 0.00544 0.00181
S9 0.00020 -0.00007 0.00051
S10 0.00010 -0.00014 0.00042
S11 -0.00007 0.00070 -0.00038
S12 -0.00033 0.00025 -0.00060
S13 0.00013 -0.00007 0.00053
S14 -0.00024 0.00015 -0.00037
S15 -0.00217 -0.00067 0.00108
S16 -0.00026 -0.00111 -0.00077
S17 0.00131 -0.00259 0.00092
S18 -0.00118 0.00421 0.00333
S19 0.00006 -0.00004 0.00054
S20 0.00011 -0.00017 0.00062
S21 0.00013 0.00011 -0.00056
S22 -0.00090 0.00078 -0.00171
S23 -0.00001 -0.00014 0.00025
S24 0.00011 -0.00009 -0.00044
Sb1 0.00022 -0.00167 0.00392
Sb2 -0.00339 0.05370 -0.04958
Sb3 0.00029 0.00024 0.00129
Sb4 0.00043 -0.00020 0.00083
Sb5 -0.00144 0.00891 -0.00549
Sb6 0.00019 -0.00393 -0.00564
W1 -0.00034 0.00022 -0.00028
W2 -0.00026 -0.00047 0.00003
W3 -0.00010 -0.00027 -0.00013
W4 -0.00001 0.00035 0.00035
W5 0.00002 -0.00004 -0.00036
W6 0.00010 0.00009 -0.00017

S6 moved by -0.00005 -0.01500 0.00000; energy -127952.159802
F1 -0.00034 -0.00212 0.00077
F2 0.00052 0.00014 0.00010
F3 0.00129 -0.00320 0.00231
F4 0.00098 -0.00044 -0.00111
F5 -0.00066 -0.00139 -0.00514
F6 -0.00015 0.00011 -0.00118
S1 0.00018 0.00132 -0.00042
S2 -0.00032 -0.00024 0.00007
S3 0.00076 -0.01216 0.00735
S4 0.00021 0.00032 0.00048
S5 0.00054 0.00034 -0.00044
S6 -0.01448 0.08587 -0.05793
S7 -0.00026 -0.00006 -0.00106
S8 0.00473 -0.00521 -0.00203
S9 0.00016 -0.00002 0.00036
S10 0.00011 -0.00006 0.00028
S11 0.00000 -0.00003 -0.00075
S12 0.00000 0.00020 -0.00071
S13 0.00009 -0.00009 0.00044
S14 -0.00009 0.00053 -0.00047
S15 0.00156 0.00312 -0.00169
S16 -0.00009 -0.00103 -0.00033
S17 -0.00077 0.00064 -0.00050
S18 0.00208 -0.00713 -0.00256
S19 0.00003 -0.00009 0.00040
S20 0.00010 -0.00008 0.00064
S21 -0.00002 0.00013 -0.00028
S22 0.00084 -0.00013 0.00072
S23 0.00008 -0.00017 0.00046
S24 -0.00011 0.00042 -0.00085
Sb1 -0.00136 0.00153 -0.00066
Sb2 0.00318 -0.05494 0.05258
Sb3 -0.00008 -0.00098 0.00141
Sb4 0.00058 -0.00011 -0.00005
Sb5 0.00142 -0.00794 0.00669
Sb6 -0.00066 0.00363 0.00301
W1 0.00002 -0.00019 0.00001
W2 0.00023 0.00028 0.00010
W3 0.00000 -0.00018 -0.00003
W4 -0.00003 -0.00065 -0.00037
W5 -0.00023 0.00010 0.00036
W6 -0.00006 -0.00001 0.00001

S6 moved by 0.00204 0.00133 0.01480; energy -127952.159881
F1 -0.00117 -0.00192 0.00086
F2 0.00059 0.00053 0.00001
F3 0.00200 -0.00320 0.00223
F4 -0.00006 -0.00019 -0.00035
F5 -0.00006 0.00430 0.00926
F6 0.00062 0.00032 -0.00042
S1 0.00019 0.00135 -0.00034
S2 -0.00041 -0.00021 0.00021
S3 0.00167 0.00053 -0.00145
S4 0.00020 0.00037 0.00040
S5 0.00055 0.00024 -0.00024
S6 -0.01182 0.05106 -0.07874
S7 -0.00025 -0.00006 -0.00094
S8 -0.00211 -0.00157 -0.00526
S9 0.00014 -0.00007 0.00034
S10 0.00013 -0.00005 0.00030
S11 -0.00018 0.00046 -0.00072
S12 -0.00063 0.00033 -0.00011
S13 0.00007 -0.00004 0.00040
S14 -0.00012 0.00042 -0.00045
S15 0.00010 0.00264 0.00000
S16 -0.00007 -0.00098 -0.00010
S17 0.00085 -0.00212 -0.00160
S18 -0.00116 0.00025 -0.00096
S19 0.00005 -0.00012 0.00036
S20 0.00006 -0.00010 0.00057
S21 0.00004 -0.00009 -0.00047
S22 0.00117 -0.00037 0.00128
S23 0.00009 -0.00015 0.00034
S24 -0.00005 0.00033 -0.00072
Sb1 -0.00142 0.00097 -0.00121
Sb2 0.00285 -0.04778 0.06164
Sb3 -0.00017 -0.00076 0.00094
Sb4 0.00066 -0.00012 -0.00054
Sb5 0.00733 -0.00189 0.01423
Sb6 0.00032 -0.00186 0.00058
W1 -0.00018 -0.00006 0.00032
W2 0.00010 0.00009 0.00011
W3 -0.00003 -0.00013 -0.00005
W4 -0.00004 -0.00033 -0.00072
W5 0.00000 0.00000 0.00057
W6 0.00015 -0.00002 0.00041

S6 moved by -0.00204 -0.00133 -0.01480; energy -127952.159887
F1 0.00130 0.00166 -0.00123
F2 0.00051 -0.00037 -0.00029
F3 -0.00291 0.00331 -0.00215
F4 0.00006 -0.00009 0.00045
F5 -0.00072 -0.00454 -0.00902
F6 0.00076 0.00018 0.00060
S1 0.00005 0.00126 -0.00074
S2 -0.00057 -0.00040 -0.00119
S3 -0.00133 0.00065 0.00236
S4 0.00037 0.00003 0.00067
S5 0.00059 0.00022 -0.00062
S6 0.01033 -0.04943 0.07726
S7 -0.00034 -0.00008 -0.00155
S8 0.00261 0.00174 0.00506
S9 0.00022 -0.00003 0.00053
S10 0.00007 -0.00015 0.00040
S11 0.00011 0.00021 -0.00042
S12 0.00032 0.00011 -0.00123
S13 0.00016 -0.00012 0.00057
S14 -0.00021 0.00026 -0.00039
S15 -0.00068 -0.00012 -0.00064
S16 -0.00028 -0.00116 -0.00100
S17 -0.00031 0.00008 0.00204
S18 0.00196 -0.00293 0.00175
S19 0.00005 -0.00002 0.00058
S20 0.00015 -0.00014 0.00069
S21 0.00007 0.00034 -0.00037
S22 -0.00125 0.00105 -0.00236
S23 -0.00002 -0.00017 0.00037
S24 0.00004 0.00000 -0.00058
Sb1 0.00027 -0.00110 0.00446
Sb2 -0.00322 0.04583 -0.05963
Sb3 0.00038 0.00001 0.00176
Sb4 0.00036 -0.00019 0.00131
Sb5 -0.00744 0.00284 -0.01327
Sb6 -0.00082 0.00157 -0.00309
W1 -0.00012 0.00008 -0.00059
W2 -0.00012 -0.00028 0.00001
W3 -0.00008 -0.00033 -0.00011
W4 0.00000 0.00001 0.00071
W5 -0.00022 0.00007 -0.00057
W6 -0.00011 0.00011 -0.00057

S7 moved by 0.01500 -0.00001 -0.00001; energy -127952.160156
F1 0.00048 -0.00003 -0.00067
F2 0.00064 0.00012 0.00007
F3 -0.00069 0.00010 0.00003
F4 0.00018 -0.00030 -0.00012
F5 -0.00041 -0.00033 0.00004
F6 0.00076 0.00021 0.00054
S1 0.02178 0.00781 -0.00158
S2 -0.00171 0.00337 0.00526
S3 0.00014 0.00059 0.00055
S4 -0.00194 -0.01593 0.00727
S5 0.00368 -0.00047 0.00072
S6 -0.00032 -0.00053 0.00021
S7 -0.03747 0.01707 -0.00352
S8 0.00025 0.00011 -0.00008
S9 0.00019 -0.00007 0.00039
S10 0.00025 0.00003 0.00019
S11 -0.00004 0.00034 -0.00057
S12 -0.00017 0.00021 -0.00064
S13 0.00016 0.00000 0.00036
S14 -0.00017 0.00034 -0.00042
S15 -0.00028 0.00124 -0.00032
S16 0.00427 -0.00556 -0.00250
S17 0.00018 -0.00101 -0.00004
S18 0.00040 -0.00132 0.00040
S19 0.00004 -0.00014 0.00043
S20 0.00070 -0.00067 0.00267
S21 0.00006 0.00014 -0.00043
S22 -0.00005 0.00033 -0.00048
S23 -0.00012 -0.00097 -0.00176
S24 -0.00001 0.00016 -0.00064
Sb1 -0.00051 -0.00122 0.00217
Sb2 -0.00030 0.00030 -0.00009
Sb3 0.01043 -0.00361 -0.00850
Sb4 0.00059 0.00000 0.00180
Sb5 -0.00018 0.00048 0.00062
Sb6 -0.00059 -0.00015 -0.00134
W1 -0.00016 -0.00004 0.00001
W2 -0.00014 -0.00019 -0.00035
W3 0.00001 -0.00023 0.00002
W4 -0.00003 -0.00023 0.00020
W5 0.00006 0.00000 0.00014
W6 0.00003 0.00002 -0.00009

S7 moved by -0.01500 0.00001 0.00001; energy -127952.160167
F1 -0.00034 -0.00021 0.00029
F2 0.00045 0.00011 -0.00037
F3 -0.00024 0.00005 0.00003
F4 -0.00019 0.00002 0.00022
F5 -0.00037 -0.00008 -0.00015
F6 0.00061 0.00030 -0.00038
S1 -0.02133 -0.00602 0.00086
S2 0.00077 -0.00400 -0.00629
S3 0.00019 0.00062 0.00043
S4 0.00272 0.01643 -0.00633
S5 -0.00231 0.00074 -0.00162
S6 -0.00035 -0.00046 0.00013
S7 0.03651 -0.01648 0.00015
S8 0.00017 0.00007 -0.00011
S9 0.00017 -0.00003 0.00048
S10 -0.00004 -0.00022 0.00051
S11 -0.00003 0.00034 -0.00055
S12 -0.00016 0.00024 -0.00068
S13 0.00006 -0.00016 0.00061
S14 -0.00016 0.00034 -0.00043
S15 -0.00030 0.00127 -0.00032
S16 -0.00465 0.00346 0.00139
S17 0.00027 -0.00095 0.00039
S18 0.00042 -0.00136 0.00041
S19 0.00005 0.00000 0.00050
S20 -0.00050 0.00042 -0.00139
S21 0.00005 0.00011 -0.00041
S22 -0.00001 0.00032 -0.00047
S23 0.00019 0.00065 0.00247
S24 0.00000 0.00017 -0.00066
Sb1 -0.00063 0.00104 0.00113
Sb2 -0.00056 0.00025 0.00037
Sb3 -0.01035 0.00311 0.01193
Sb4 0.00031 -0.00042 -0.00101
Sb5 -0.00008 0.00062 0.00049
Sb6 0.00011 -0.00016 -0.00124
W1 -0.00015 0.00007 -0.00027
W2 0.00011 -0.00001 0.00046
W3 -0.00011 -0.00022 -0.00018
W4 0.00000 -0.00008 -0.00022
W5 -0.00027 0.00007 -0.00013
W6 0.00001 0.00006 -0.00007

S7 moved by 0.00005 0.01500 0.00000; energy -127952.158718
F1 0.00031 -0.00009 -0.00050
F2 0.00067 -0.00164 -0.00078
F3 -0.00042 0.00009 -0.00005
F4 0.00006 -0.00042 0.00003
F5 -0.00045 -0.00023 -0.00011
F6 0.00096 0.00034 0.00056
S1 0.01207 0.19447 -0.01890
S2 0.00563 0.00687 0.00320
S3 0.00015 0.00060 0.00052
S4 -0.03199 0.01108 -0.00515
S5 0.00015 0.01292 -0.00131
S6 -0.00033 -0.00050 0.00017
S7 0.01753 -0.23231 -0.00328
S8 0.00021 0.00014 -0.00009
S9 0.00024 -0.00016 0.00037
S10 0.00014 0.00016 0.00006
S11 -0.00003 0.00034 -0.00051
S12 -0.00019 0.00021 -0.00071
S13 0.00009 -0.00005 0.00043
S14 -0.00016 0.00031 -0.00041
S15 -0.00028 0.00121 -0.00029
S16 0.00164 -0.00019 0.00403
S17 0.00023 -0.00090 0.00014
S18 0.00040 -0.00133 0.00039
S19 0.00002 0.00002 0.00072
S20 -0.00050 -0.00001 -0.00051
S21 0.00002 0.00010 -0.00033
S22 0.00001 0.00032 -0.00049
S23 -0.00073 0.00041 0.00171
S24 0.00002 0.00013 -0.00067
Sb1 -0.00093 0.00126 0.00270
Sb2 -0.00031 0.00028 0.00014
Sb3 -0.00052 0.00910 0.01941
Sb4 -0.00280 -0.00333 0.00032
Sb5 -0.00017 0.00048 0.00065
Sb6 -0.00040 0.00000 -0.00118
W1 -0.00027 -0.00006 -0.00030
W2 -0.00004 0.00028 0.00095
W3 -0.00004 -0.00019 -0.00034
W4 0.00009 -0.00010 -0.00035
W5 -0.00018 0.00029 0.00001
W6 0.00010 0.00012 -0.00028

S7 moved by -0.00005 -0.01500 0.00000; energy -127952.158803
F1 -0.00015 -0.00016 0.00010
F2 0.00041 0.00168 0.00050
F3 -0.00053 0.00006 0.00010
F4 -0.00006 0.00014 0.00008
F5 -0.00033 -0.00015 -0.00001
F6 0.00042 0.00017 -0.00037
S1 -0.01368 -0.17514 0.01656
S2 -0.00680 -0.00758 -0.00422
S3 0.00018 0.00060 0.00045
S4 0.03218 -0.01024 0.00614
S5 0.00070 -0.01250 0.00062
S6 -0.00034 -0.00048 0.00016
S7 -0.01567 0.21554 0.00358
S8 0.00021 0.00005 -0.00011
S9 0.00012 0.00007 0.00051
S10 0.00006 -0.00037 0.00066
S11 -0.00004 0.00034 -0.00060
S12 -0.00015 0.00024 -0.00061
S13 0.00012 -0.00011 0.00054
S14 -0.00017 0.00037 -0.00043
S15 -0.00030 0.00129 -0.00034
S16 -0.00211 -0.00176 -0.00508
S17 0.00022 -0.00106 0.00017
S18 0.00042 -0.00135 0.00042
S19 0.00008 -0.00016 0.00023
S20 0.00070 -0.00021 0.00176
S21 0.00009 0.00015 -0.00050
S22 -0.00006 0.00034 -0.00047
S23 0.00078 -0.00075 -0.00101
S24 -0.00002 0.00020 -0.00063
Sb1 -0.00020 -0.00138 0.00062
Sb2 -0.00054 0.00028 0.00018
Sb3 0.00089 -0.01026 -0.01829
Sb4 0.00407 0.00301 0.00036
Sb5 -0.00009 0.00060 0.00049
Sb6 -0.00009 -0.00033 -0.00139
W1 -0.00005 0.00008 0.00002
W2 0.00002 -0.00046 -0.00082
W3 -0.00006 -0.00026 0.00017
W4 -0.00012 -0.00023 0.00035
W5 -0.00004 -0.00022 0.00000
W6 -0.00006 -0.00004 0.00012

S7 moved by 0.00204 0.00133 0.01480; energy -127952.159464
F1 0.00016 0.00014 -0.00048
F2 0.00079 0.00442 0.00012
F3 -0.00021 0.00024 0.00027
F4 0.00003 -0.00044 -0.00072
F5 -0.00050 -0.00087 0.00024
F6 0.00070 0.00017 -0.00060
S1 0.02095 -0.00402 0.01986
S2 0.00634 0.00602 -0.00284
S3 0.00021 0.00065 0.00099
S4 -0.01765 -0.00427 0.00100
S5 0.00575 -0.00541 -0.00222
S6 -0.00031 -0.00068 0.00049
S7 -0.00610 -0.01915 -0.12731
S8 0.00023 0.00006 0.00001
S9 0.00028 -0.00021 0.00001
S10 0.00007 -0.00027 0.00007
S11 -0.00006 0.00037 -0.00065
S12 -0.00009 0.00022 -0.00062
S13 0.00009 0.00022 -0.00002
S14 -0.00017 0.00031 -0.00048
S15 -0.00040 0.00133 -0.00041
S16 0.00521 -0.00474 0.00200
S17 0.00036 -0.00110 0.00134
S18 0.00050 -0.00123 0.00054
S19 -0.00026 -0.00005 0.00038
S20 0.00153 -0.00152 0.00364
S21 0.00008 0.00015 -0.00062
S22 -0.00011 0.00028 -0.00026
S23 -0.00151 0.00224 0.00615
S24 -0.00002 -0.00005 -0.00071
Sb1 -0.00088 -0.00326 0.00265
Sb2 -0.00073 -0.00007 -0.00078
Sb3 -0.01230 0.03202 0.09365
Sb4 -0.00164 -0.00413 0.00499
Sb5 0.00000 0.00110 -0.00042
Sb6 -0.00021 0.00111 -0.00112
W1 -0.00032 0.00025 0.00079
W2 0.00006 0.00022 0.00074
W3 0.00022 -0.00032 0.00023
W4 0.00018 0.00045 -0.00058
W5 -0.00031 -0.00002 0.00055
W6 0.00003 -0.00014 0.00012

S7 moved by -0.00204 -0.00133 -0.01480; energy -127952.159484
F1 -0.00003 -0.00039 0.00011
F2 0.00030 -0.00434 -0.00042
F3 -0.00072 -0.00010 -0.00020
F4 -0.00004 0.00016 0.00084
F5 -0.00027 0.00049 -0.00036
F6 0.00067 0.00035 0.00074
S1 -0.02082 0.00585 -0.02079
S2 -0.00743 -0.00677 0.00183
S3 0.00012 0.00055 -0.00001
S4 0.01849 0.00461 0.00013
S5 -0.00453 0.00565 0.00143
S6 -0.00036 -0.00030 -0.00016
S7 0.00477 0.02284 0.12817
S8 0.00020 0.00013 -0.00020
S9 0.00008 0.00010 0.00086
S10 0.00013 0.00007 0.00062
S11 -0.00001 0.00031 -0.00046
S12 -0.00024 0.00023 -0.00070
S13 0.00014 -0.00036 0.00100
S14 -0.00016 0.00037 -0.00036
S15 -0.00019 0.00117 -0.00023
S16 -0.00553 0.00254 -0.00312
S17 0.00009 -0.00086 -0.00101
S18 0.00031 -0.00145 0.00027
S19 0.00035 -0.00008 0.00055
S20 -0.00128 0.00122 -0.00228
S21 0.00002 0.00010 -0.00021
S22 0.00006 0.00037 -0.00069
S23 0.00151 -0.00250 -0.00521
S24 0.00002 0.00038 -0.00059
Sb1 -0.00027 0.00317 0.00060
Sb2 -0.00013 0.00064 0.00107
Sb3 0.01322 -0.03536 -0.09480
Sb4 0.00259 0.00387 -0.00424
Sb5 -0.00026 -0.00002 0.00155
Sb6 -0.00027 -0.00146 -0.00146
W1 0.00000 -0.00022 -0.00104
W2 -0.00010 -0.00041 -0.00061
W3 -0.00032 -0.00013 -0.00039
W4 -0.00022 -0.00074 0.00056
W5 0.00009 0.00008 -0.00053
W6 0.00002 0.00023 -0.00028

S8 moved by 0.01500 -0.00001 -0.00001; energy -127952.160041
F1 0.00177 -0.00223 -0.00176
F2 0.00072 0.00019 -0.00020
F3 0.00126 0.00235 0.00134
F4 0.00269 0.00078 -0.00543
F5 -0.00191 -0.00139 -0.00047
F6 0.00522 -0.00175 0.00818
S1 0.00006 0.00127 -0.00054
S2 -0.00040 -0.00030 -0.00046
S3 0.00477 0.00234 0.00505
S4 0.00031 0.00022 0.00051
S5 0.00058 0.00014 -0.00030
S6 0.00315 -0.00514 -0.00232
S7 -0.00025 -0.00007 -0.00123
S8 -0.05326 0.01692 -0.00943
S9 0.00018 -0.00005 0.00040
S10 0.00011 -0.00011 0.00036
S11 0.00001 0.00032 -0.00048
S12 -0.00002 0.00027 -0.00071
S13 0.00012 -0.00008 0.00046
S14 -0.00012 0.00019 -0.00026
S15 0.01801 -0.00100 -0.00814
S16 0.00005 -0.00104 -0.00048
S17 -0.00107 -0.00190 -0.00066
S18 0.00093 -0.01553 0.01221
S19 0.00006 -0.00008 0.00045
S20 0.00011 -0.00012 0.00062
S21 0.00001 0.00013 -0.00056
S22 -0.00018 0.00035 -0.00031
S23 0.00003 -0.00017 0.00038
S24 -0.00004 0.00021 -0.00077
Sb1 -0.00358 -0.00034 0.00181
Sb2 -0.00099 0.00036 -0.00107
Sb3 -0.00033 0.00014 0.00107
Sb4 0.00049 -0.00020 0.00029
Sb5 0.00953 0.00210 0.00369
Sb6 0.01230 0.00344 -0.00125
W1 -0.00026 -0.00004 -0.00011
W2 0.00006 0.00000 0.00006
W3 -0.00007 -0.00015 0.00015
W4 0.00006 -0.00017 0.00011
W5 -0.00019 0.00003 -0.00013
W6 0.00010 0.00009 -0.00012

S8 moved by -0.01500 0.00001 0.00001; energy -127952.160035
F1 -0.00166 0.00204 0.00140
F2 0.00038 0.00002 -0.00010
F3 -0.00218 -0.00214 -0.00126
F4 -0.00277 -0.00108 0.00569
F5 0.00114 0.00090 0.00032
F6 -0.00376 0.00220 -0.00786
S1 0.00018 0.00134 -0.00053
S2 -0.00058 -0.00031 -0.00051
S3 -0.00450 -0.00114 -0.00411
S4 0.00026 0.00019 0.00056
S5 0.00056 0.00032 -0.00054
S6 -0.00386 0.00402 0.00260
S7 -0.00034 -0.00007 -0.00125
S8 0.05359 -0.01677 0.00771
S9 0.00018 -0.00005 0.00047
S10 0.00010 -0.00009 0.00034
S11 -0.00008 0.00036 -0.00065
S12 -0.00030 0.00018 -0.00060
S13 0.00010 -0.00008 0.00051
S14 -0.00022 0.00049 -0.00057
S15 -0.01867 0.00270 0.00820
S16 -0.00040 -0.00110 -0.00061
S17 0.00145 -0.00013 0.00087
S18 0.00001 0.01319 -0.01138
S19 0.00004 -0.00006 0.00048
S20 0.00010 -0.00013 0.00064
S21 0.00011 0.00011 -0.00028
S22 0.00012 0.00030 -0.00065
S23 0.00004 -0.00015 0.00033
S24 0.00004 0.00013 -0.00053
Sb1 0.00244 0.00010 0.00140
Sb2 0.00013 0.00014 0.00138
Sb3 0.00055 -0.00085 0.00161
Sb4 0.00052 -0.00012 0.00047
Sb5 -0.00974 -0.00056 -0.00203
Sb6 -0.01263 -0.00336 -0.00111
W1 -0.00005 0.00006 -0.00016
W2 -0.00008 -0.00019 0.00007
W3 -0.00004 -0.00030 -0.00031
W4 -0.00009 -0.00014 -0.00012
W5 -0.00002 0.00004 0.00013
W6 -0.00006 0.00000 -0.00003

S8 moved by 0.00005 0.01500 0.00000; energy -127952.159182
F1 0.00040 0.00187 -0.00024
F2 0.00057 0.00071 -0.00022
F3 -0.00045 0.00178 -0.00008
F4 -0.00140 -0.00099 0.00300
F5 -0.00158 -0.00185 -0.00188
F6 0.00257 -0.00090 0.00378
S1 0.00012 0.00125 -0.00050
S2 -0.00048 -0.00032 -0.00037
S3 -0.00451 0.00155 -0.00251
S4 0.00031 0.00029 0.00043
S5 0.00056 0.00018 -0.00032
S6 -0.00804 0.00475 -0.00093
S7 -0.00027 -0.00003 -0.00129
S8 0.01713 -0.16803 0.04228
S9 0.00015 -0.00005 0.00039
S10 0.00012 -0.00006 0.00029
S11 -0.00019 0.00022 -0.00057
S12 0.00033 0.00028 0.00019
S13 0.00011 -0.00009 0.00046
S14 -0.00011 0.00039 -0.00034
S15 0.00183 0.10299 -0.08273
S16 -0.00014 -0.00100 -0.00028
S17 0.00053 0.00286 -0.00773
S18 -0.01244 0.00821 -0.00226
S19 0.00005 -0.00009 0.00040
S20 0.00011 -0.00010 0.00066
S21 -0.00010 0.00014 -0.00028
S22 -0.00021 0.00029 -0.00041
S23 0.00007 -0.00018 0.00034
S24 0.00011 0.00041 -0.00070
Sb1 -0.00069 -0.00214 0.00094
Sb2 0.00041 -0.00452 0.00095
Sb3 -0.00001 0.00000 0.00132
Sb4 0.00053 -0.00031 0.00011
Sb5 0.00411 0.04502 0.05133
Sb6 0.00087 0.00767 -0.00319
W1 0.00012 -0.00013 -0.00006
W2 -0.00005 -0.00007 0.00017
W3 -0.00009 -0.00018 -0.00023
W4 -0.00035 -0.00014 0.00007
W5 -0.00009 0.00027 -0.00013
W6 0.00011 0.00003 0.00012

S8 moved by -0.00005 -0.01500 0.00000; energy -127952.159189
F1 -0.00018 -0.00208 -0.00011
F2 0.00052 -0.00057 -0.00007
F3 -0.00055 -0.00163 0.00015
F4 0.00144 0.00072 -0.00302
F5 0.00082 0.00151 0.00183
F6 -0.00125 0.00145 -0.00374
S1 0.00013 0.00136 -0.00058
S2 -0.00049 -0.00029 -0.00061
S3 0.00477 -0.00019 0.00351
S4 0.00026 0.00011 0.00064
S5 0.00059 0.00029 -0.00055
S6 0.00757 -0.00592 0.00125
S7 -0.00031 -0.00011 -0.00120
S8 -0.01615 0.16632 -0.03408
S9 0.00021 -0.00005 0.00048
S10 0.00009 -0.00014 0.00041
S11 0.00013 0.00046 -0.00054
S12 -0.00067 0.00016 -0.00152
S13 0.00011 -0.00007 0.00052
S14 -0.00023 0.00029 -0.00049
S15 -0.00324 -0.09568 0.07624
S16 -0.00020 -0.00114 -0.00085
S17 -0.00009 -0.00504 0.00819
S18 0.01332 -0.01080 0.00287
S19 0.00004 -0.00004 0.00054
S20 0.00010 -0.00015 0.00060
S21 0.00021 0.00011 -0.00056
S22 0.00016 0.00036 -0.00055
S23 0.00000 -0.00013 0.00038
S24 -0.00011 -0.00008 -0.00060
Sb1 -0.00045 0.00204 0.00236
Sb2 -0.00131 0.00515 -0.00077
Sb3 0.00023 -0.00077 0.00141
Sb4 0.00048 0.00001 0.00069
Sb5 -0.00428 -0.04666 -0.05260
Sb6 -0.00134 -0.00822 0.00075
W1 -0.00044 0.00016 -0.00020
W2 0.00002 -0.00013 -0.00007
W3 -0.00001 -0.00027 0.00007
W4 0.00033 -0.00017 -0.00009
W5 -0.00012 -0.00021 0.00014
W6 -0.00007 0.00007 -0.00028

S8 moved by 0.00204 0.00133 0.01480; energy -127952.159313
F1 -0.00085 0.00296 0.00163
F2 0.00060 0.00241 -0.00029
F3 0.00074 0.00367 0.00141
F4 -0.00113 -0.00029 0.00795
F5 -0.00027 -0.00603 0.00040
F6 0.00421 -0.00167 0.01189
S1 0.00008 0.00127 -0.00031
S2 -0.00056 -0.00035 -0.00028
S3 -0.00147 0.00541 0.00322
S4 0.00037 0.00048 0.00019
S5 0.00055 -0.00001 0.00009
S6 -0.00643 0.00130 -0.00476
S7 -0.00027 -0.00005 -0.00114
S8 -0.01409 0.02414 -0.15166
S9 0.00013 -0.00004 0.00037
S10 0.00019 -0.00006 0.00022
S11 -0.00019 0.00025 -0.00070
S12 0.00069 0.00043 0.00015
S13 0.00006 -0.00009 0.00028
S14 -0.00056 0.00038 0.00014
S15 -0.01869 -0.07322 0.08255
S16 -0.00008 -0.00078 0.00055
S17 -0.00191 -0.01089 -0.00631
S18 0.02949 -0.00702 0.00335
S19 0.00007 -0.00013 0.00033
S20 0.00007 -0.00011 0.00061
S21 0.00022 0.00015 -0.00061
S22 -0.00036 0.00018 -0.00049
S23 0.00013 -0.00019 0.00020
S24 -0.00025 0.00027 -0.00128
Sb1 -0.00098 -0.00441 -0.00207
Sb2 -0.00042 -0.00357 0.00348
Sb3 -0.00023 0.00107 0.00025
Sb4 0.00061 -0.00066 -0.00081
Sb5 0.00878 0.05789 0.06475
Sb6 0.00218 0.00735 -0.01454
W1 0.00005 -0.00033 0.00001
W2 0.00029 -0.00010 0.00055
W3 -0.00032 -0.00025 0.00001
W4 -0.00043 -0.00021 0.00058
W5 -0.00013 0.00058 -0.00035
W6 0.00009 0.00030 0.00041

S8 moved by -0.00204 -0.00133 -0.01480; energy -127952.159294
F1 0.00100 -0.00314 -0.00199
F2 0.00049 -0.00222 -0.00001
F3 -0.00167 -0.00345 -0.00133
F4 0.00119 0.00003 -0.00763
F5 -0.00048 0.00557 -0.00049
F6 -0.00284 0.00217 -0.01146
S1 0.00016 0.00134 -0.00076
S2 -0.00042 -0.00026 -0.00070
S3 0.00174 -0.00419 -0.00233
S4 0.00019 -0.00007 0.00088
S5 0.00059 0.00047 -0.00094
S6 0.00578 -0.00224 0.00514
S7 -0.00031 -0.00008 -0.00134
S8 0.01455 -0.02619 0.15582
S9 0.00023 -0.00006 0.00051
S10 0.00002 -0.00014 0.00048
S11 0.00012 0.00043 -0.00042
S12 -0.00102 0.00002 -0.00147
S13 0.00017 -0.00007 0.00070
S14 0.00022 0.00030 -0.00098
S15 0.01763 0.08006 -0.08621
S16 -0.00027 -0.00136 -0.00164
S17 0.00234 0.00905 0.00667
S18 -0.02843 0.00446 -0.00257
S19 0.00002 0.00000 0.00061
S20 0.00013 -0.00014 0.00064
S21 -0.00011 0.00010 -0.00024
S22 0.00029 0.00048 -0.00046
S23 -0.00006 -0.00012 0.00051
S24 0.00026 0.00005 -0.00001
Sb1 -0.00018 0.00420 0.00531
Sb2 -0.00044 0.00416 -0.00316
Sb3 0.00043 -0.00180 0.00243
Sb4 0.00040 0.00035 0.00157
Sb5 -0.00892 -0.05929 -0.06522
Sb6 -0.00260 -0.00764 0.01175
W1 -0.00037 0.00036 -0.00027
W2 -0.00031 -0.00009 -0.00043
W3 0.00021 -0.00020 -0.00017
W4 0.00041 -0.00011 -0.00059
W5 -0.00008 -0.00052 0.00036
W6 -0.00005 -0.00020 -0.00056

S9 moved by 0.01500 -0.00001 -0.00001; energy -127952.158983
F1 0.00007 -0.00012 -0.00024
F2 0.00055 0.00008 -0.00016
F3 -0.00049 0.00008 -0.00003
F4 -0.00001 -0.00014 0.00002
F5 -0.00040 -0.00007 -0.00023
F6 0.00073 0.00023 0.00008
S1 0.00004 0.00135 -0.00049
S2 -0.00019 0.00029 -0.00158
S3 0.00018 0.00056 0.00046
S4 0.00035 0.00013 0.00055
S5 0.00113 -0.00060 0.00088
S6 -0.00033 -0.00048 0.00013
S7 -0.00028 -0.00001 -0.00115
S8 0.00021 0.00006 -0.00014
S9 -0.19372 0.00103 -0.00370
S10 0.01897 0.00144 0.00056
S11 0.00229 -0.00503 -0.00317
S12 -0.00399 0.00214 0.00198
S13 -0.00130 0.00114 -0.00011
S14 0.00208 0.00565 -0.00300
S15 -0.00028 0.00123 -0.00030
S16 -0.00033 -0.00133 -0.00078
S17 0.00022 -0.00097 0.00013
S18 0.00040 -0.00133 0.00041
S19 0.01970 -0.00231 0.00108
S20 -0.00117 -0.00124 -0.00004
S21 -0.00301 0.00014 -0.00035
S22 0.00019 0.00034 -0.00076
S23 -0.00016 -0.00017 0.00030
S24 -0.00378 -0.00164 0.00186
Sb1 -0.00053 -0.00005 0.00175
Sb2 -0.00044 0.00030 0.00028
Sb3 -0.00016 -0.00042 0.00146
Sb4 0.00150 0.00055 -0.00047
Sb5 -0.00018 0.00055 0.00070
Sb6 -0.00026 -0.00026 -0.00116
W1 0.04021 0.02762 0.02863
W2 -0.00272 0.00455 -0.00094
W3 0.04089 -0.02835 0.02930
W4 -0.00298 -0.00491 -0.00101
W5 0.00093 0.00003 -0.00050
W6 0.08606 -0.00007 -0.05028

S9 moved by -0.01500 0.00001 0.00001; energy -127952.158961
F1 0.00007 -0.00012 -0.00014
F2 0.00054 0.00008 -0.00014
F3 -0.00045 0.00007 0.00009
F4 0.00000 -0.00014 0.00010
F5 -0.00038 -0.00032 0.00012
F6 0.00065 0.00028 0.00010
S1 0.00021 0.00126 -0.00059
S2 -0.00078 -0.00091 0.00060
S3 0.00014 0.00064 0.00052
S4 0.00022 0.00027 0.00053
S5 0.00001 0.00106 -0.00174
S6 -0.00033 -0.00051 0.00021
S7 -0.00030 -0.00013 -0.00134
S8 0.00021 0.00013 -0.00005
S9 0.19741 -0.00115 -0.00092
S10 -0.01880 -0.00119 0.00024
S11 -0.00249 0.00591 0.00211
S12 0.00356 -0.00160 -0.00328
S13 0.00152 -0.00117 0.00107
S14 -0.00254 -0.00516 0.00221
S15 -0.00030 0.00127 -0.00034
S16 -0.00002 -0.00081 -0.00033
S17 0.00022 -0.00099 0.00020
S18 0.00041 -0.00135 0.00040
S19 -0.01963 0.00172 -0.00004
S20 0.00137 0.00086 0.00129
S21 0.00313 0.00010 -0.00065
S22 -0.00026 0.00031 -0.00017
S23 0.00021 -0.00015 0.00042
S24 0.00367 0.00188 -0.00315
Sb1 -0.00061 -0.00010 0.00151
Sb2 -0.00041 0.00027 0.00001
Sb3 0.00037 -0.00032 0.00124
Sb4 -0.00048 -0.00084 0.00120
Sb5 -0.00008 0.00054 0.00041
Sb6 -0.00023 -0.00006 -0.00143
W1 -0.04024 -0.02713 -0.02810
W2 0.00276 -0.00488 0.00106
W3 -0.04073 0.02743 -0.02866
W4 0.00301 0.00472 0.00100
W5 -0.00112 0.00003 0.00055
W6 -0.08952 0.00018 0.05384

S9 moved by 0.00005 0.01500 0.00000; energy -127952.158957
F1 0.00006 -0.00013 -0.00017
F2 0.00055 0.00006 -0.00016
F3 -0.00046 0.00007 0.00006
F4 -0.00001 -0.00013 0.00006
F5 -0.00039 -0.00019 -0.00004
F6 0.00069 0.00026 0.00010
S1 0.00011 0.00120 -0.00040
S2 -0.00054 -0.00024 -0.00050
S3 0.00016 0.00064 0.00049
S4 0.00033 0.00014 0.00045
S5 0.00021 0.00077 -0.00120
S6 -0.00036 -0.00052 0.00016
S7 -0.00032 -0.00018 -0.00139
S8 0.00021 0.00010 -0.00009
S9 -0.00119 -0.19759 0.00081
S10 -0.00171 0.00467 0.00300
S11 0.00551 -0.00360 0.00182
S12 -0.00201 0.00260 0.00187
S13 -0.00093 0.01398 -0.00256
S14 -0.00540 -0.00358 -0.00255
S15 -0.00031 0.00127 -0.00032
S16 -0.00016 -0.00115 -0.00056
S17 0.00023 -0.00098 0.00017
S18 0.00040 -0.00131 0.00045
S19 0.00192 0.00457 -0.00235
S20 0.00120 0.01415 0.00339
S21 -0.00001 -0.00315 -0.00027
S22 -0.00002 0.00078 -0.00049
S23 -0.00002 -0.00142 0.00039
S24 0.00181 0.00248 -0.00314
Sb1 -0.00057 -0.00007 0.00157
Sb2 -0.00043 0.00027 0.00013
Sb3 0.00011 -0.00049 0.00107
Sb4 0.00074 -0.00031 -0.00052
Sb5 -0.00013 0.00050 0.00051
Sb6 -0.00024 -0.00017 -0.00132
W1 0.02669 0.07276 0.05239
W2 0.00607 0.00153 -0.00320
W3 -0.02587 0.07178 -0.05101
W4 -0.00619 0.00154 0.00338
W5 -0.00004 0.00234 -0.00002
W6 0.00027 0.01676 -0.00007

S9 moved by -0.00005 -0.01500 0.00000; energy -127952.158958
F1 0.00008 -0.00012 -0.00021
F2 0.00055 0.00010 -0.00014
F3 -0.00048 0.00008 0.00001
F4 0.00000 -0.00015 0.00006
F5 -0.00039 -0.00020 -0.00007
F6 0.00069 0.00024 0.00008
S1 0.00014 0.00142 -0.00068
S2 -0.00044 -0.00037 -0.00048
S3 0.00016 0.00056 0.00049
S4 0.00023 0.00027 0.00062
S5 0.00093 -0.00031 0.00033
S6 -0.00031 -0.00047 0.00018
S7 -0.00027 0.00005 -0.00110
S8 0.00021 0.00009 -0.00010
S9 -0.00191 0.19752 -0.00557
S10 0.00192 -0.00490 -0.00231
S11 -0.00540 0.00418 -0.00291
S12 0.00171 -0.00215 -0.00317
S13 0.00117 -0.01468 0.00363
S14 0.00525 0.00436 0.00174
S15 -0.00028 0.00124 -0.00032
S16 -0.00019 -0.00100 -0.00054
S17 0.00022 -0.00098 0.00016
S18 0.00041 -0.00137 0.00036
S19 -0.00181 -0.00466 0.00327
S20 -0.00098 -0.01387 -0.00204
S21 0.00010 0.00339 -0.00076
S22 -0.00004 -0.00012 -0.00042
S23 0.00009 0.00110 0.00033
S24 -0.00178 -0.00215 0.00186
Sb1 -0.00057 -0.00007 0.00170
Sb2 -0.00043 0.00030 0.00015
Sb3 0.00010 -0.00026 0.00163
Sb4 0.00027 0.00000 0.00133
Sb5 -0.00013 0.00060 0.00060
Sb6 -0.00024 -0.00015 -0.00127
W1 -0.02565 -0.07039 -0.04986
W2 -0.00622 -0.00185 0.00336
W3 0.02711 -0.07458 0.05366
W4 0.00603 -0.00174 -0.00335
W5 -0.00014 -0.00227 0.00004
W6 0.00029 -0.01668 -0.00031

S9 moved by 0.00204 0.00133 0.01480; energy -127952.158592
F1 0.00012 -0.00013 -0.00028
F2 0.00054 0.00014 -0.00023
F3 -0.00052 0.00009 -0.00007
F4 0.00001 -0.00022 0.00001
F5 -0.00040 -0.00034 0.00004
F6 0.00067 0.00018 0.00003
S1 -0.00007 0.00127 -0.00058
S2 -0.00034 -0.00060 0.00030
S3 0.00017 0.00052 0.00067
S4 0.00034 0.00025 0.00015
S5 0.00069 -0.00068 0.00087
S6 -0.00033 -0.00042 0.00006
S7 -0.00034 -0.00014 -0.00165
S8 0.00018 0.00004 -0.00017
S9 -0.02874 -0.01480 -0.24603
S10 0.00276 -0.00225 -0.01135
S11 0.00349 0.00175 -0.00006
S12 -0.00326 0.00315 0.00027
S13 -0.00087 0.00437 -0.00748
S14 0.00225 -0.00166 -0.00027
S15 -0.00030 0.00132 -0.00037
S16 -0.00003 -0.00111 -0.00063
S17 0.00027 -0.00094 0.00009
S18 0.00031 -0.00124 0.00063
S19 0.00331 0.00307 -0.01177
S20 -0.00052 -0.00222 -0.00685
S21 -0.00007 -0.00026 0.03027
S22 0.00033 0.00037 -0.00295
S23 0.00000 -0.00029 0.00047
S24 -0.00284 -0.00227 -0.00017
Sb1 -0.00060 -0.00005 0.00189
Sb2 -0.00049 0.00006 0.00014
Sb3 -0.00003 -0.00009 0.00175
Sb4 -0.00089 -0.00117 0.00252
Sb5 -0.00015 0.00056 0.00082
Sb6 -0.00022 0.00004 -0.00120
W1 0.03702 0.06141 0.08723
W2 -0.00092 -0.00168 0.00530
W3 0.03299 -0.04980 0.07900
W4 -0.00203 0.00177 0.00608
W5 0.00000 0.00027 0.00234
W6 -0.04148 0.00170 0.07115

S9 moved by -0.00204 -0.00133 -0.01480; energy -127952.158617
F1 0.00002 -0.00012 -0.00011
F2 0.00055 0.00003 -0.00007
F3 -0.00043 0.00006 0.00012
F4 -0.00001 -0.00005 0.00009
F5 -0.00038 -0.00005 -0.00017
F6 0.00070 0.00033 0.00013
S1 0.00032 0.00134 -0.00049
S2 -0.00063 0.00001 -0.00132
S3 0.00016 0.00068 0.00031
S4 0.00022 0.00015 0.00092
S5 0.00044 0.00118 -0.00180
S6 -0.00034 -0.00057 0.00027
S7 -0.00024 0.00000 -0.00084
S8 0.00024 0.00014 -0.00003
S9 0.02746 0.01363 0.23950
S10 -0.00257 0.00199 0.01192
S11 -0.00357 -0.00113 -0.00105
S12 0.00294 -0.00272 -0.00154
S13 0.00110 -0.00445 0.00836
S14 -0.00263 0.00238 -0.00058
S15 -0.00028 0.00118 -0.00027
S16 -0.00032 -0.00104 -0.00047
S17 0.00018 -0.00102 0.00024
S18 0.00050 -0.00144 0.00018
S19 -0.00326 -0.00317 0.01259
S20 0.00074 0.00189 0.00799
S21 0.00018 0.00049 -0.03013
S22 -0.00039 0.00029 0.00197
S23 0.00006 -0.00002 0.00022
S24 0.00285 0.00263 -0.00109
Sb1 -0.00054 -0.00010 0.00141
Sb2 -0.00037 0.00050 0.00016
Sb3 0.00024 -0.00067 0.00095
Sb4 0.00194 0.00088 -0.00173
Sb5 -0.00011 0.00053 0.00032
Sb6 -0.00026 -0.00037 -0.00135
W1 -0.03524 -0.05772 -0.08421
W2 0.00103 0.00152 -0.00519
W3 -0.03161 0.04671 -0.07693
W4 0.00211 -0.00213 -0.00607
W5 -0.00026 -0.00019 -0.00230
W6 0.03947 -0.00162 -0.06994

S10 moved by 0.01500 -0.00001 -0.00001; energy -127952.158978
F1 0.00003 -0.00012 -0.00005
F2 0.00054 0.00004 -0.00012
F3 -0.00041 0.00005 0.00018
F4 -0.00004 -0.00010 0.00017
F5 -0.00039 -0.00016 0.00001
F6 0.00073 0.00028 0.00020
S1 0.00009 0.00116 -0.00050
S2 -0.00046 -0.00056 -0.00026
S3 0.00016 0.00062 0.00055
S4 0.00026 0.00016 0.00049
S5 0.00153 0.00005 -0.00159
S6 -0.00034 -0.00050 0.00020
S7 -0.00015 -0.00003 -0.00130
S8 0.00022 0.00011 -0.00001
S9 0.01905 -0.00215 0.00077
S10 -0.19432 -0.00061 -0.00533
S11 -0.00311 0.00035 -0.00044
S12 0.00221 -0.00510 -0.00335
S13 -0.00011 -0.00002 0.00060
S14 -0.00406 -0.00145 0.00198
S15 -0.00027 0.00126 -0.00029
S16 -0.00008 -0.00059 0.00012
S17 0.00020 -0.00100 0.00022
S18 0.00045 -0.00130 0.00034
S19 -0.00112 0.00137 -0.00015
S20 0.01950 0.00183 0.00135
S21 0.00232 0.00548 -0.00298
S22 -0.00391 0.00219 0.00202
S23 -0.00142 -0.00127 -0.00019
S24 0.00028 0.00016 -0.00096
Sb1 -0.00062 -0.00003 0.00132
Sb2 -0.00041 0.00029 0.00004
Sb3 0.00014 -0.00054 0.00114
Sb4 0.00022 0.00046 0.00134
Sb5 -0.00009 0.00053 0.00047
Sb6 -0.00025 -0.00024 -0.00158
W1 0.08789 -0.00015 -0.05117
W2 0.00111 -0.00006 -0.00049
W3 -0.00293 0.00432 -0.00095
W4 0.04048 0.02717 0.02955
W5 -0.00296 -0.00448 -0.00093
W6 0.04005 -0.02745 0.02954

S10 moved by -0.01500 0.00001 0.00001; energy -127952.158958
F1 0.00011 -0.00013 -0.00033
F2 0.00055 0.00012 -0.00018
F3 -0.00053 0.00010 -0.00012
F4 0.00003 -0.00017 -0.00006
F5 -0.00039 -0.00023 -0.00013
F6 0.00065 0.00023 -0.00002
S1 0.00016 0.00145 -0.00058
S2 -0.00052 -0.00005 -0.00072
S3 0.00017 0.00058 0.00043
S4 0.00031 0.00025 0.00058
S5 -0.00039 0.00041 0.00071
S6 -0.00032 -0.00049 0.00014
S7 -0.00043 -0.00011 -0.00119
S8 0.00021 0.00008 -0.00018
S9 -0.01872 0.00161 0.00022
S10 0.19793 0.00043 0.00046
S11 0.00306 0.00033 -0.00084
S12 -0.00268 0.00574 0.00210
S13 0.00031 -0.00014 0.00037
S14 0.00362 0.00204 -0.00282
S15 -0.00031 0.00124 -0.00034
S16 -0.00027 -0.00157 -0.00124
S17 0.00025 -0.00097 0.00011
S18 0.00037 -0.00138 0.00048
S19 0.00121 -0.00138 0.00106
S20 -0.01932 -0.00162 0.00002
S21 -0.00234 -0.00543 0.00220
S22 0.00376 -0.00144 -0.00296
S23 0.00148 0.00083 0.00089
S24 -0.00030 0.00017 -0.00031
Sb1 -0.00052 -0.00012 0.00195
Sb2 -0.00045 0.00027 0.00025
Sb3 0.00007 -0.00020 0.00156
Sb4 0.00082 -0.00078 -0.00056
Sb5 -0.00017 0.00056 0.00064
Sb6 -0.00023 -0.00009 -0.00100
W1 -0.09179 0.00014 0.05464
W2 -0.00112 -0.00013 0.00065
W3 0.00288 -0.00491 0.00079
W4 -0.04021 -0.02703 -0.02875
W5 0.00281 0.00468 0.00094
W6 -0.03972 0.02709 -0.02891

S10 moved by 0.00005 0.01500 0.00000; energy -127952.158947
F1 0.00004 -0.00012 -0.00012
F2 0.00055 0.00011 -0.00012
F3 -0.00043 0.00006 0.00011
F4 -0.00002 -0.00013 0.00011
F5 -0.00039 -0.00018 -0.00001
F6 0.00071 0.00025 0.00015
S1 0.00013 0.00127 -0.00028
S2 -0.00044 -0.00043 -0.00033
S3 0.00016 0.00059 0.00051
S4 0.00024 0.00023 0.00041
S5 0.00100 0.00018 -0.00038
S6 -0.00036 -0.00054 0.00023
S7 -0.00016 0.00020 -0.00146
S8 0.00020 0.00013 -0.00006
S9 0.00157 0.00475 -0.00234
S10 -0.00286 -0.19883 -0.00453
S11 -0.00002 -0.00286 -0.00073
S12 0.00538 -0.00381 0.00167
S13 0.00018 -0.00137 0.00046
S14 0.00176 0.00272 -0.00287
S15 -0.00030 0.00126 -0.00030
S16 -0.00011 -0.00095 -0.00022
S17 0.00019 -0.00100 0.00022
S18 0.00039 -0.00132 0.00042
S19 -0.00110 0.01367 -0.00233
S20 -0.00145 0.00443 0.00349
S21 -0.00514 -0.00368 -0.00276
S22 -0.00176 0.00267 0.00212
S23 0.00108 0.01470 0.00317
S24 0.00004 0.00064 -0.00068
Sb1 -0.00058 -0.00006 0.00149
Sb2 -0.00041 0.00033 0.00005
Sb3 0.00019 -0.00053 0.00144
Sb4 0.00066 -0.00002 0.00161
Sb5 -0.00010 0.00053 0.00025
Sb6 -0.00025 -0.00019 -0.00143
W1 0.00053 0.01738 0.00002
W2 -0.00001 0.00244 0.00020
W3 0.00597 0.00123 -0.00343
W4 0.02653 0.07294 0.05342
W5 -0.00643 0.00184 0.00359
W6 -0.02517 0.07143 -0.05078

S10 moved by -0.00005 -0.01500 0.00000; energy -127952.158950
F1 0.00010 -0.00013 -0.00026
F2 0.00055 0.00006 -0.00017
F3 -0.00050 0.00009 -0.00004
F4 0.00001 -0.00015 0.00001
F5 -0.00039 -0.00021 -0.00010
F6 0.00067 0.00025 0.00004
S1 0.00011 0.00134 -0.00079
S2 -0.00053 -0.00018 -0.00065
S3 0.00017 0.00062 0.00047
S4 0.00033 0.00018 0.00066
S5 0.00013 0.00029 -0.00047
S6 -0.00031 -0.00045 0.00011
S7 -0.00042 -0.00033 -0.00103
S8 0.00022 0.00006 -0.00013
S9 -0.00119 -0.00480 0.00319
S10 -0.00036 0.19864 -0.00039
S11 -0.00005 0.00354 -0.00058
S12 -0.00553 0.00416 -0.00295
S13 0.00005 0.00121 0.00052
S14 -0.00205 -0.00204 0.00205
S15 -0.00029 0.00124 -0.00034
S16 -0.00023 -0.00118 -0.00088
S17 0.00025 -0.00096 0.00011
S18 0.00042 -0.00136 0.00039
S19 0.00121 -0.01433 0.00336
S20 0.00169 -0.00473 -0.00224
S21 0.00542 0.00403 0.00195
S22 0.00175 -0.00201 -0.00306
S23 -0.00099 -0.01447 -0.00236
S24 -0.00005 -0.00032 -0.00056
Sb1 -0.00056 -0.00009 0.00177
Sb2 -0.00045 0.00024 0.00023
Sb3 0.00002 -0.00022 0.00126
Sb4 0.00035 -0.00027 -0.00084
Sb5 -0.00016 0.00056 0.00086
Sb6 -0.00024 -0.00014 -0.00116
W1 -0.00033 -0.01736 -0.00051
W2 0.00003 -0.00263 -0.00007
W3 -0.00621 -0.00180 0.00331
W4 -0.02524 -0.07096 -0.05065
W5 0.00609 -0.00165 -0.00354
W6 0.02653 -0.07371 0.05345

S10 moved by 0.00204 0.00133 0.01480; energy -127952.158574
F1 0.00012 -0.00013 -0.00024
F2 0.00054 -0.00005 -0.00024
F3 -0.00052 0.00008 -0.00004
F4 0.00006 -0.00008 -0.00006
F5 -0.00038 -0.00015 -0.00014
F6 0.00061 0.00032 -0.00005
S1 0.00012 0.00119 -0.00046
S2 -0.00066 -0.00060 -0.00033
S3 0.00022 0.00059 0.00065
S4 0.00032 0.00003 0.00041
S5 0.00064 0.00026 0.00038
S6 -0.00036 -0.00043 0.00012
S7 -0.00042 -0.00033 -0.00149
S8 0.00023 0.00004 -0.00022
S9 0.00299 0.00276 -0.01173
S10 -0.03051 -0.02034 -0.24764
S11 -0.00110 0.00008 0.02953
S12 0.00324 0.00127 -0.00006
S13 0.00011 -0.00024 0.00057
S14 -0.00307 -0.00227 0.00005
S15 -0.00026 0.00120 -0.00026
S16 -0.00022 -0.00039 0.00023
S17 0.00023 -0.00091 0.00004
S18 0.00041 -0.00129 0.00043
S19 -0.00070 0.00464 -0.00733
S20 0.00330 -0.00216 -0.01107
S21 0.00254 -0.00193 -0.00046
S22 -0.00315 0.00322 0.00064
S23 -0.00080 -0.00164 -0.00703
S24 0.00031 0.00021 -0.00300
Sb1 -0.00057 0.00002 0.00179
Sb2 -0.00041 0.00018 0.00026
Sb3 0.00043 -0.00045 0.00170
Sb4 0.00133 0.00137 0.00259
Sb5 -0.00004 0.00049 0.00076
Sb6 -0.00022 -0.00025 -0.00103
W1 -0.04238 0.00176 0.07220
W2 0.00011 0.00016 0.00233
W3 -0.00113 -0.00173 0.00537
W4 0.03824 0.06264 0.08868
W5 -0.00218 0.00202 0.00591
W6 0.03297 -0.04919 0.07822

S10 moved by -0.00204 -0.00133 -0.01480; energy -127952.158601
F1 0.00003 -0.00012 -0.00015
F2 0.00055 0.00022 -0.00007
F3 -0.00042 0.00007 0.00008
F4 -0.00007 -0.00020 0.00016
F5 -0.00040 -0.00025 0.00002
F6 0.00077 0.00019 0.00022
S1 0.00012 0.00142 -0.00063
S2 -0.00031 0.00001 -0.00066
S3 0.00010 0.00062 0.00033
S4 0.00024 0.00037 0.00066
S5 0.00049 0.00020 -0.00127
S6 -0.00030 -0.00055 0.00021
S7 -0.00016 0.00021 -0.00099
S8 0.00020 0.00015 0.00002
S9 -0.00268 -0.00282 0.01247
S10 0.02911 0.01912 0.24096
S11 0.00099 0.00059 -0.02968
S12 -0.00357 -0.00089 -0.00125
S13 0.00011 0.00008 0.00039
S14 0.00276 0.00298 -0.00085
S15 -0.00032 0.00131 -0.00037
S16 -0.00013 -0.00180 -0.00138
S17 0.00021 -0.00105 0.00028
S18 0.00041 -0.00139 0.00038
S19 0.00080 -0.00471 0.00818
S20 -0.00314 0.00185 0.01218
S21 -0.00248 0.00222 -0.00038
S22 0.00310 -0.00257 -0.00155
S23 0.00089 0.00122 0.00760
S24 -0.00032 0.00012 0.00168
Sb1 -0.00057 -0.00017 0.00152
Sb2 -0.00044 0.00038 0.00004
Sb3 -0.00022 -0.00030 0.00101
Sb4 -0.00034 -0.00172 -0.00184
Sb5 -0.00022 0.00060 0.00037
Sb6 -0.00026 -0.00007 -0.00152
W1 0.04007 -0.00177 -0.07119
W2 -0.00018 -0.00035 -0.00219
W3 0.00115 0.00130 -0.00553
W4 -0.03612 -0.05919 -0.08525
W5 0.00207 -0.00199 -0.00586
W6 -0.03149 0.04668 -0.07618

S11 moved by 0.01500 -0.00001 -0.00001; energy -127952.158973
F1 0.00012 -0.00014 -0.00030
F2 0.00054 0.00006 -0.00020
F3 -0.00051 0.00008 -0.00007
F4 0.00004 -0.00014 -0.00005
F5 -0.00039 -0.00021 -0.00015
F6 0.00064 0.00027 -0.00003
S1 0.00010 0.00132 -0.00058
S2 -0.00049 -0.00029 -0.00053
S3 0.00095 -0.00017 0.00253
S4 0.00028 0.00018 0.00055
S5 0.00057 0.00026 -0.00048
S6 -0.00034 -0.00053 0.00003
S7 -0.00029 -0.00007 -0.00127
S8 0.00025 -0.00006 -0.00024
S9 0.00251 0.00530 0.00316
S10 -0.00298 -0.00007 -0.00022
S11 -0.19492 0.00096 0.00191
S12 0.01957 0.00200 -0.00070
S13 0.00044 -0.00008 0.00086
S14 -0.00165 0.00151 0.00028
S15 -0.00050 0.00116 -0.00034
S16 -0.00017 -0.00110 -0.00063
S17 0.00023 -0.00095 0.00017
S18 0.00067 -0.00142 0.00079
S19 -0.00383 -0.00189 -0.00205
S20 0.00248 -0.00563 0.00312
S21 0.01907 -0.00150 -0.00082
S22 -0.00140 -0.00063 0.00029
S23 -0.00381 0.00153 -0.00202
S24 -0.00023 0.00013 -0.00070
Sb1 -0.00057 -0.00004 0.00189
Sb2 -0.00036 0.00022 0.00072
Sb3 0.00011 -0.00040 0.00144
Sb4 0.00055 -0.00010 0.00049
Sb5 -0.00028 0.00065 0.00063
Sb6 -0.00023 -0.00013 -0.00102
W1 0.08760 -0.00015 0.05172
W2 0.00128 -0.00006 0.00062
W3 -0.00307 0.00432 0.00068
W4 0.04072 0.02737 -0.03052
W5 -0.00301 -0.00445 0.00084
W6 0.04030 -0.02714 -0.02982

S11 moved by -0.01500 0.00001 0.00001; energy -127952.158957
F1 0.00002 -0.00011 -0.00008
F2 0.00055 0.00011 -0.00009
F3 -0.00042 0.00007 0.00013
F4 -0.00005 -0.00014 0.00016
F5 -0.00039 -0.00018 0.00004
F6 0.00074 0.00024 0.00021
S1 0.00014 0.00129 -0.00050
S2 -0.00049 -0.00032 -0.00044
S3 -0.00063 0.00137 -0.00151
S4 0.00028 0.00022 0.00053
S5 0.00057 0.00020 -0.00038
S6 -0.00032 -0.00045 0.00031
S7 -0.00029 -0.00007 -0.00122
S8 0.00017 0.00025 0.00005
S9 -0.00228 -0.00559 -0.00235
S10 0.00320 -0.00013 0.00109
S11 0.19820 -0.00031 0.00257
S12 -0.01995 -0.00111 -0.00074
S13 -0.00023 -0.00009 0.00008
S14 0.00131 -0.00070 -0.00110
S15 -0.00008 0.00134 -0.00029
S16 -0.00018 -0.00104 -0.00047
S17 0.00022 -0.00102 0.00016
S18 0.00015 -0.00127 0.00002
S19 0.00382 0.00166 0.00297
S20 -0.00240 0.00558 -0.00191
S21 -0.01899 0.00129 -0.00013
S22 0.00134 0.00116 -0.00122
S23 0.00378 -0.00176 0.00273
S24 0.00020 0.00020 -0.00060
Sb1 -0.00058 -0.00011 0.00138
Sb2 -0.00050 0.00034 -0.00042
Sb3 0.00010 -0.00035 0.00127
Sb4 0.00046 -0.00021 0.00028
Sb5 0.00003 0.00043 0.00048
Sb6 -0.00026 -0.00020 -0.00156
W1 -0.09144 0.00018 -0.05571
W2 -0.00129 -0.00013 -0.00056
W3 0.00302 -0.00491 -0.00083
W4 -0.04043 -0.02720 0.02965
W5 0.00286 0.00466 -0.00084
W6 -0.03998 0.02677 0.02884

S11 moved by 0.00005 0.01500 0.00000; energy -127952.158951
F1 0.00006 -0.00011 -0.00016
F2 0.00055 0.00010 -0.00015
F3 -0.00047 0.00010 0.00004
F4 -0.00003 -0.00014 0.00010
F5 -0.00039 -0.00023 -0.00006
F6 0.00072 0.00025 0.00013
S1 0.00014 0.00128 -0.00054
S2 -0.00050 -0.00033 -0.00044
S3 -0.00052 0.00055 -0.00043
S4 0.00028 0.00018 0.00056
S5 0.00054 0.00022 -0.00042
S6 -0.00017 -0.00012 0.00024
S7 -0.00029 -0.00007 -0.00122
S8 0.00019 -0.00002 -0.00017
S9 -0.00519 -0.00386 0.00298
S10 0.00010 -0.00330 0.00048
S11 -0.00185 -0.19877 0.00301
S12 -0.00219 0.00474 -0.00345
S13 0.00009 0.00044 0.00048
S14 -0.00115 0.01474 0.00253
S15 -0.00036 0.00124 -0.00036
S16 -0.00016 -0.00104 -0.00053
S17 0.00026 -0.00088 0.00008
S18 0.00040 -0.00137 0.00045
S19 0.00185 0.00230 0.00295
S20 0.00560 -0.00424 -0.00184
S21 0.00196 0.00473 0.00213
S22 0.00138 0.01480 -0.00377
S23 -0.00157 0.00206 -0.00211
S24 -0.00005 -0.00114 -0.00058
Sb1 -0.00057 -0.00009 0.00159
Sb2 -0.00046 -0.00004 -0.00003
Sb3 0.00011 -0.00033 0.00135
Sb4 0.00050 -0.00010 0.00027
Sb5 -0.00019 0.00051 0.00104
Sb6 -0.00025 -0.00014 -0.00140
W1 0.00042 0.01762 0.00048
W2 0.00002 0.00262 0.00005
W3 0.00596 0.00134 0.00333
W4 0.02662 0.07422 -0.05309
W5 -0.00658 0.00176 -0.00359
W6 -0.02482 0.07053 0.05005

S11 moved by -0.00005 -0.01500 0.00000; energy -127952.158941
F1 0.00008 -0.00013 -0.00022
F2 0.00055 0.00007 -0.00014
F3 -0.00047 0.00005 0.00002
F4 0.00002 -0.00014 0.00002
F5 -0.00039 -0.00016 -0.00006
F6 0.00066 0.00026 0.00005
S1 0.00011 0.00133 -0.00054
S2 -0.00048 -0.00028 -0.00054
S3 0.00085 0.00066 0.00140
S4 0.00029 0.00022 0.00051
S5 0.00060 0.00025 -0.00044
S6 -0.00050 -0.00085 0.00011
S7 -0.00029 -0.00007 -0.00127
S8 0.00023 0.00021 -0.00002
S9 0.00573 0.00386 -0.00216
S10 0.00010 0.00310 0.00041
S11 -0.00165 0.19942 0.00146
S12 0.00188 -0.00434 0.00215
S13 0.00013 -0.00061 0.00044
S14 0.00083 -0.01461 -0.00348
S15 -0.00022 0.00126 -0.00028
S16 -0.00018 -0.00110 -0.00058
S17 0.00018 -0.00108 0.00025
S18 0.00041 -0.00131 0.00037
S19 -0.00172 -0.00243 -0.00203
S20 -0.00521 0.00389 0.00306
S21 -0.00184 -0.00444 -0.00296
S22 -0.00141 -0.01360 0.00270
S23 0.00167 -0.00238 0.00281
S24 0.00005 0.00146 -0.00072
Sb1 -0.00057 -0.00006 0.00169
Sb2 -0.00040 0.00060 0.00032
Sb3 0.00010 -0.00041 0.00135
Sb4 0.00051 -0.00020 0.00051
Sb5 -0.00007 0.00057 0.00009
Sb6 -0.00024 -0.00019 -0.00118
W1 -0.00024 -0.01760 -0.00052
W2 0.00000 -0.00282 0.00005
W3 -0.00620 -0.00191 -0.00352
W4 -0.02530 -0.07217 0.05030
W5 0.00622 -0.00157 0.00355
W6 0.02618 -0.07277 -0.05299

S11 moved by 0.00204 0.00133 0.01480; energy -127952.158614
F1 0.00020 -0.00013 -0.00043
F2 0.00053 0.00006 -0.00028
F3 -0.00060 0.00011 -0.00021
F4 0.00012 -0.00014 -0.00019
F5 -0.00040 -0.00025 -0.00022
F6 0.00056 0.00028 -0.00017
S1 0.00005 0.00126 -0.00059
S2 -0.00050 -0.00028 -0.00060
S3 0.00265 -0.00046 0.00448
S4 0.00033 0.00014 0.00055
S5 0.00056 0.00020 -0.00039
S6 -0.00007 -0.00028 -0.00004
S7 -0.00030 -0.00002 -0.00134
S8 0.00030 0.00005 -0.00026
S9 -0.00259 0.00270 0.00167
S10 -0.00009 -0.00045 0.02936
S11 -0.02652 -0.01598 -0.23978
S12 0.00175 0.00347 -0.01277
S13 -0.00011 -0.00003 -0.00174
S14 0.00009 -0.00118 -0.00788
S15 -0.00027 0.00119 -0.00028
S16 -0.00018 -0.00103 -0.00059
S17 0.00030 -0.00097 0.00009
S18 0.00056 -0.00122 0.00009
S19 0.00215 0.00245 0.00072
S20 -0.00156 -0.00364 0.00144
S21 0.00235 -0.00199 -0.01218
S22 0.00052 0.00411 -0.00812
S23 0.00183 -0.00220 0.00031
S24 -0.00003 -0.00007 -0.00055
Sb1 -0.00055 -0.00005 0.00222
Sb2 -0.00021 0.00010 0.00064
Sb3 0.00012 -0.00032 0.00161
Sb4 0.00047 -0.00015 0.00058
Sb5 -0.00031 0.00055 0.00023
Sb6 -0.00022 -0.00013 -0.00072
W1 0.06446 0.00181 0.08503
W2 0.00011 0.00008 0.00248
W3 0.00119 0.00285 0.00624
W4 -0.02145 -0.03943 0.06850
W5 0.00004 -0.00291 0.00550
W6 -0.02527 0.05193 0.07758

S11 moved by -0.00204 -0.00133 -0.01480; energy -127952.158592
F1 -0.00006 -0.00011 0.00006
F2 0.00056 0.00011 -0.00001
F3 -0.00034 0.00004 0.00028
F4 -0.00013 -0.00014 0.00031
F5 -0.00038 -0.00014 0.00012
F6 0.00083 0.00022 0.00036
S1 0.00020 0.00136 -0.00050
S2 -0.00048 -0.00033 -0.00037
S3 -0.00224 0.00162 -0.00340
S4 0.00024 0.00026 0.00052
S5 0.00058 0.00026 -0.00047
S6 -0.00059 -0.00070 0.00039
S7 -0.00028 -0.00011 -0.00114
S8 0.00012 0.00014 0.00009
S9 0.00294 -0.00277 -0.00083
S10 0.00032 0.00027 -0.02964
S11 0.02782 0.01762 0.24597
S12 -0.00208 -0.00309 0.01158
S13 0.00032 -0.00013 0.00274
S14 -0.00039 0.00193 0.00715
S15 -0.00031 0.00132 -0.00036
S16 -0.00016 -0.00111 -0.00052
S17 0.00015 -0.00100 0.00025
S18 0.00025 -0.00145 0.00073
S19 -0.00201 -0.00254 0.00020
S20 0.00171 0.00340 -0.00021
S21 -0.00227 0.00232 0.01151
S22 -0.00055 -0.00353 0.00725
S23 -0.00171 0.00183 0.00039
S24 0.00001 0.00040 -0.00073
Sb1 -0.00059 -0.00010 0.00103
Sb2 -0.00064 0.00047 -0.00035
Sb3 0.00009 -0.00043 0.00108
Sb4 0.00055 -0.00016 0.00019
Sb5 0.00005 0.00053 0.00085
Sb6 -0.00027 -0.00020 -0.00188
W1 -0.06890 -0.00177 -0.08847
W2 -0.00017 -0.00028 -0.00238
W3 -0.00115 -0.00329 -0.00646
W4 0.02231 0.04086 -0.06980
W5 -0.00009 0.00297 -0.00552
W6 0.02675 -0.05458 -0.08004

S12 moved by 0.01500 -0.00001 -0.00001; energy -127952.158972
F1 0.00002 -0.00008 -0.00006
F2 0.00055 0.00012 -0.00010
F3 -0.00042 0.00010 0.00014
F4 -0.00004 -0.00013 0.00019
F5 -0.00039 -0.00021 0.00003
F6 0.00074 0.00024 0.00025
S1 0.00011 0.00126 -0.00047
S2 -0.00049 -0.00033 -0.00044
S3 0.00010 0.00091 0.00037
S4 0.00024 0.00022 0.00050
S5 0.00059 0.00022 -0.00041
S6 0.00045 -0.00066 -0.00040
S7 -0.00030 -0.00009 -0.00117
S8 0.00035 0.00060 0.00071
S9 -0.00365 -0.00194 -0.00203
S10 0.00249 0.00525 0.00294
S11 0.01971 -0.00198 -0.00120
S12 -0.19492 0.00030 0.00391
S13 -0.00385 0.00180 -0.00207
S14 -0.00040 0.00044 -0.00038
S15 -0.00024 0.00117 -0.00027
S16 -0.00017 -0.00104 -0.00048
S17 0.00021 -0.00121 0.00028
S18 0.00047 -0.00144 0.00020
S19 0.00031 -0.00010 0.00068
S20 -0.00280 -0.00004 0.00074
S21 -0.00128 0.00120 0.00002
S22 0.01877 0.00180 -0.00111
S23 0.00229 -0.00547 0.00273
S24 -0.00139 -0.00086 0.00012
Sb1 -0.00057 -0.00016 0.00134
Sb2 -0.00044 0.00033 -0.00020
Sb3 0.00010 -0.00036 0.00125
Sb4 0.00046 -0.00017 0.00028
Sb5 -0.00004 0.00130 0.00095
Sb6 -0.00029 -0.00018 -0.00163
W1 0.04072 -0.02779 -0.03001
W2 -0.00291 -0.00489 0.00106
W3 0.00092 -0.00022 0.00047
W4 0.08664 -0.00056 0.05092
W5 0.04092 0.02788 -0.02879
W6 -0.00261 0.00475 0.00112

S12 moved by -0.01500 0.00001 0.00001; energy -127952.158960
F1 0.00012 -0.00017 -0.00031
F2 0.00054 0.00004 -0.00019
F3 -0.00051 0.00005 -0.00008
F4 0.00003 -0.00014 -0.00008
F5 -0.00039 -0.00019 -0.00015
F6 0.00064 0.00027 -0.00007
S1 0.00014 0.00136 -0.00061
S2 -0.00049 -0.00028 -0.00054
S3 0.00023 0.00029 0.00061
S4 0.00033 0.00019 0.00058
S5 0.00054 0.00024 -0.00044
S6 -0.00113 -0.00033 0.00075
S7 -0.00029 -0.00005 -0.00132
S8 0.00007 -0.00041 -0.00089
S9 0.00390 0.00175 0.00288
S10 -0.00241 -0.00564 -0.00231
S11 -0.01981 0.00221 -0.00002
S12 0.19798 0.00011 0.00031
S13 0.00397 -0.00187 0.00303
S14 0.00004 0.00024 -0.00046
S15 -0.00034 0.00133 -0.00037
S16 -0.00018 -0.00110 -0.00062
S17 0.00023 -0.00075 0.00005
S18 0.00034 -0.00124 0.00062
S19 -0.00024 -0.00004 0.00022
S20 0.00302 -0.00021 0.00068
S21 0.00139 -0.00083 -0.00084
S22 -0.01886 -0.00069 0.00004
S23 -0.00236 0.00535 -0.00208
S24 0.00138 0.00107 -0.00140
Sb1 -0.00057 0.00002 0.00193
Sb2 -0.00042 0.00023 0.00049
Sb3 0.00011 -0.00038 0.00146
Sb4 0.00056 -0.00014 0.00050
Sb5 -0.00023 -0.00021 0.00019
Sb6 -0.00019 -0.00015 -0.00095
W1 -0.04076 0.02735 0.02893
W2 0.00296 0.00482 -0.00095
W3 -0.00101 -0.00024 -0.00068
W4 -0.09020 0.00026 -0.05465
W5 -0.04085 -0.02734 0.02801
W6 0.00272 -0.00479 -0.00129

S12 moved by 0.00005 0.01500 0.00000; energy -127952.158955
F1 0.00006 -0.00011 -0.00016
F2 0.00055 0.00010 -0.00014
F3 -0.00046 0.00008 0.00005
F4 -0.00002 -0.00013 0.00009
F5 -0.00038 -0.00018 -0.00004
F6 0.00071 0.00025 0.00013
S1 0.00012 0.00128 -0.00045
S2 -0.00049 -0.00031 -0.00048
S3 0.00022 0.00096 -0.00008
S4 0.00026 0.00020 0.00055
S5 0.00054 0.00021 -0.00041
S6 -0.00008 -0.00047 0.00024
S7 -0.00031 -0.00008 -0.00124
S8 0.00026 0.00016 0.00011
S9 0.00206 0.00231 0.00292
S10 -0.00522 -0.00400 0.00254
S11 0.00161 0.00489 0.00214
S12 -0.00253 -0.19803 0.00098
S13 -0.00176 0.00236 -0.00208
S14 -0.00012 -0.00094 -0.00032
S15 -0.00033 0.00129 -0.00042
S16 -0.00017 -0.00106 -0.00051
S17 0.00014 -0.00112 0.00023
S18 0.00049 -0.00137 0.00066
S19 0.00003 0.00040 0.00047
S20 0.00006 -0.00325 0.00055
S21 -0.00095 0.01473 0.00244
S22 -0.00162 0.00485 -0.00317
S23 0.00562 -0.00415 -0.00204
S24 0.00102 0.01435 -0.00341
Sb1 -0.00057 -0.00010 0.00158
Sb2 -0.00043 0.00019 0.00018
Sb3 0.00009 -0.00032 0.00132
Sb4 0.00054 -0.00014 0.00032
Sb5 0.00002 0.00086 0.00198
Sb6 -0.00024 -0.00015 -0.00137
W1 -0.02518 0.07023 0.05062
W2 -0.00619 0.00138 -0.00335
W3 -0.00010 0.00224 -0.00003
W4 -0.00011 0.01656 -0.00034
W5 0.02689 0.07411 -0.05326
W6 0.00601 0.00191 0.00317

S12 moved by -0.00005 -0.01500 0.00000; energy -127952.158949
F1 0.00008 -0.00014 -0.00021
F2 0.00054 0.00007 -0.00015
F3 -0.00047 0.00007 0.00001
F4 0.00002 -0.00014 0.00002
F5 -0.00040 -0.00021 -0.00008
F6 0.00067 0.00026 0.00005
S1 0.00012 0.00133 -0.00063
S2 -0.00049 -0.00030 -0.00050
S3 0.00010 0.00023 0.00107
S4 0.00030 0.00021 0.00053
S5 0.00060 0.00025 -0.00044
S6 -0.00058 -0.00052 0.00009
S7 -0.00028 -0.00005 -0.00124
S8 0.00017 0.00003 -0.00029
S9 -0.00166 -0.00241 -0.00207
S10 0.00560 0.00390 -0.00188
S11 -0.00165 -0.00416 -0.00325
S12 -0.00124 0.19842 0.00331
S13 0.00202 -0.00252 0.00304
S14 -0.00020 0.00162 -0.00053
S15 -0.00025 0.00121 -0.00021
S16 -0.00017 -0.00108 -0.00059
S17 0.00030 -0.00084 0.00011
S18 0.00032 -0.00132 0.00015
S19 0.00006 -0.00054 0.00041
S20 0.00013 0.00300 0.00089
S21 0.00107 -0.01504 -0.00338
S22 0.00159 -0.00423 0.00222
S23 -0.00537 0.00373 0.00271
S24 -0.00100 -0.01350 0.00202
Sb1 -0.00057 -0.00004 0.00169
Sb2 -0.00043 0.00038 0.00011
Sb3 0.00012 -0.00043 0.00139
Sb4 0.00048 -0.00016 0.00046
Sb5 -0.00029 0.00021 -0.00088
Sb6 -0.00024 -0.00017 -0.00122
W1 0.02616 -0.07248 -0.05366
W2 0.00604 -0.00145 0.00342
W3 0.00004 -0.00270 -0.00014
W4 0.00060 -0.01688 0.00055
W5 -0.02575 -0.07164 0.05044
W6 -0.00610 -0.00195 -0.00337

S12 moved by 0.00204 0.00133 0.01480; energy -127952.158613
F1 0.00014 -0.00005 -0.00029
F2 0.00055 0.00014 -0.00024
F3 -0.00056 0.00015 -0.00011
F4 0.00005 -0.00014 0.00000
F5 -0.00039 -0.00034 -0.00014
F6 0.00063 0.00026 0.00002
S1 0.00009 0.00139 -0.00060
S2 -0.00049 -0.00027 -0.00055
S3 -0.00004 0.00037 0.00042
S4 0.00034 0.00013 0.00056
S5 0.00057 0.00029 -0.00044
S6 -0.00034 -0.00046 0.00069
S7 -0.00027 -0.00012 -0.00119
S8 0.00018 0.00104 0.00080
S9 0.00245 0.00241 0.00064
S10 -0.00274 0.00260 0.00164
S11 0.00280 -0.00226 -0.01226
S12 -0.02460 -0.01805 -0.23986
S13 0.00173 -0.00205 0.00043
S14 -0.00024 0.00024 -0.00029
S15 -0.00024 0.00099 -0.00034
S16 -0.00017 -0.00109 -0.00062
S17 -0.00001 -0.00130 0.00021
S18 0.00041 -0.00145 0.00029
S19 -0.00025 0.00001 -0.00178
S20 -0.00039 -0.00034 0.02947
S21 0.00030 -0.00112 -0.00763
S22 0.00177 0.00342 -0.01230
S23 -0.00171 -0.00374 0.00127
S24 0.00059 0.00422 -0.00791
Sb1 -0.00055 -0.00019 0.00188
Sb2 -0.00015 0.00015 0.00051
Sb3 0.00013 -0.00039 0.00143
Sb4 0.00054 -0.00025 0.00056
Sb5 0.00067 0.00246 0.00231
Sb6 -0.00025 -0.00007 -0.00115
W1 -0.02523 0.05210 0.07839
W2 0.00035 -0.00328 0.00542
W3 0.00000 -0.00023 0.00237
W4 0.06317 0.00100 0.08380
W5 -0.02063 -0.03958 0.06858
W6 0.00178 0.00340 0.00600

S12 moved by -0.00204 -0.00133 -0.01480; energy -127952.158595
F1 -0.00001 -0.00019 -0.00007
F2 0.00054 0.00003 -0.00005
F3 -0.00037 0.00000 0.00018
F4 -0.00007 -0.00014 0.00013
F5 -0.00039 -0.00005 0.00004
F6 0.00076 0.00024 0.00018
S1 0.00015 0.00121 -0.00047
S2 -0.00049 -0.00034 -0.00042
S3 0.00037 0.00082 0.00056
S4 0.00023 0.00028 0.00051
S5 0.00057 0.00016 -0.00041
S6 -0.00033 -0.00053 -0.00032
S7 -0.00031 -0.00002 -0.00130
S8 0.00025 -0.00080 -0.00094
S9 -0.00205 -0.00246 0.00021
S10 0.00293 -0.00275 -0.00098
S11 -0.00288 0.00302 0.01129
S12 0.02561 0.01938 0.24588
S13 -0.00146 0.00183 0.00053
S14 -0.00009 0.00044 -0.00053
S15 -0.00034 0.00151 -0.00029
S16 -0.00017 -0.00105 -0.00047
S17 0.00045 -0.00068 0.00013
S18 0.00040 -0.00123 0.00054
S19 0.00033 -0.00015 0.00273
S20 0.00063 0.00011 -0.02918
S21 -0.00016 0.00146 0.00693
S22 -0.00181 -0.00282 0.01148
S23 0.00171 0.00342 -0.00058
S24 -0.00057 -0.00395 0.00671
Sb1 -0.00059 0.00004 0.00136
Sb2 -0.00070 0.00041 -0.00023
Sb3 0.00008 -0.00035 0.00127
Sb4 0.00047 -0.00006 0.00021
Sb5 -0.00091 -0.00131 -0.00118
Sb6 -0.00024 -0.00025 -0.00147
W1 0.02640 -0.05488 -0.08106
W2 -0.00021 0.00308 -0.00533
W3 -0.00015 -0.00023 -0.00256
W4 -0.06731 -0.00131 -0.08697
W5 0.02133 0.04137 -0.06983
W6 -0.00159 -0.00328 -0.00622

S13 moved by 0.01500 -0.00001 -0.00001; energy -127952.158970
F1 0.00011 -0.00013 -0.00027
F2 0.00055 0.00009 -0.00017
F3 -0.00051 0.00008 -0.00007
F4 0.00003 -0.00015 0.00000
F5 -0.00039 -0.00022 -0.00009
F6 0.00066 0.00024 0.00003
S1 0.00087 0.00137 0.00016
S2 -0.00055 -0.00040 -0.00046
S3 0.00019 0.00060 0.00047
S4 0.00093 0.00053 -0.00021
S5 0.00056 0.00020 -0.00032
S6 -0.00036 -0.00048 0.00012
S7 -0.00024 -0.00008 -0.00127
S8 0.00022 0.00010 -0.00015
S9 -0.00123 -0.00116 -0.00028
S10 -0.00012 -0.00003 0.00038
S11 0.00030 0.00032 -0.00080
S12 -0.00412 -0.00170 0.00167
S13 -0.19535 0.00025 -0.00420
S14 0.00233 -0.00514 -0.00302
S15 -0.00032 0.00121 -0.00028
S16 -0.00003 -0.00099 -0.00112
S17 0.00024 -0.00096 0.00013
S18 0.00041 -0.00135 0.00045
S19 0.01905 0.00119 0.00109
S20 -0.00122 0.00104 0.00007
S21 -0.00401 0.00201 0.00204
S22 0.00239 0.00561 -0.00319
S23 0.01961 -0.00228 0.00090
S24 -0.00286 0.00021 -0.00065
Sb1 -0.00058 -0.00006 0.00181
Sb2 -0.00044 0.00024 0.00024
Sb3 0.00013 -0.00031 0.00139
Sb4 0.00056 -0.00013 0.00013
Sb5 -0.00018 0.00058 0.00069
Sb6 -0.00024 -0.00012 -0.00114
W1 0.00089 0.00001 -0.00069
W2 0.08676 -0.00031 -0.05109
W3 0.04119 0.02790 0.02965
W4 -0.00280 0.00456 -0.00101
W5 0.04064 -0.02770 0.03000
W6 -0.00308 -0.00465 -0.00096

S13 moved by -0.01500 0.00001 0.00001; energy -127952.158950
F1 0.00003 -0.00012 -0.00010
F2 0.00054 0.00008 -0.00012
F3 -0.00042 0.00007 0.00013
F4 -0.00004 -0.00013 0.00012
F5 -0.00039 -0.00017 -0.00002
F6 0.00073 0.00027 0.00016
S1 -0.00066 0.00123 -0.00126
S2 -0.00043 -0.00021 -0.00052
S3 0.00014 0.00060 0.00051
S4 -0.00036 -0.00012 0.00125
S5 0.00058 0.00026 -0.00054
S6 -0.00031 -0.00051 0.00021
S7 -0.00035 -0.00005 -0.00122
S8 0.00021 0.00009 -0.00004
S9 0.00159 0.00094 0.00113
S10 0.00030 -0.00017 0.00032
S11 -0.00038 0.00036 -0.00029
S12 0.00369 0.00205 -0.00298
S13 0.19898 -0.00048 -0.00039
S14 -0.00280 0.00601 0.00224
S15 -0.00026 0.00129 -0.00036
S16 -0.00032 -0.00115 0.00000
S17 0.00021 -0.00101 0.00020
S18 0.00040 -0.00133 0.00037
S19 -0.01901 -0.00088 -0.00006
S20 0.00142 -0.00115 0.00117
S21 0.00401 -0.00167 -0.00286
S22 -0.00257 -0.00514 0.00229
S23 -0.01957 0.00151 -0.00009
S24 0.00287 0.00013 -0.00080
Sb1 -0.00056 -0.00008 0.00145
Sb2 -0.00042 0.00032 0.00004
Sb3 0.00008 -0.00044 0.00131
Sb4 0.00045 -0.00017 0.00065
Sb5 -0.00008 0.00051 0.00042
Sb6 -0.00025 -0.00021 -0.00146
W1 -0.00119 0.00001 0.00048
W2 -0.09031 0.00015 0.05494
W3 -0.04100 -0.02787 -0.02896
W4 0.00285 -0.00502 0.00101
W5 -0.04059 0.02731 -0.02918
W6 0.00318 0.00487 0.00081

S13 moved by 0.00005 0.01500 0.00000; energy -127952.158941
F1 0.00006 -0.00012 -0.00017
F2 0.00055 0.00007 -0.00013
F3 -0.00046 0.00007 0.00006
F4 -0.00001 -0.00014 0.00008
F5 -0.00039 -0.00020 -0.00003
F6 0.00071 0.00024 0.00012
S1 0.00020 0.00113 -0.00066
S2 -0.00052 -0.00042 -0.00037
S3 0.00018 0.00059 0.00051
S4 0.00045 0.00009 0.00028
S5 0.00060 0.00013 -0.00037
S6 -0.00031 -0.00048 0.00020
S7 -0.00021 -0.00004 -0.00097
S8 0.00021 0.00008 -0.00010
S9 0.00135 0.01454 0.00351
S10 0.00017 -0.00139 0.00029
S11 -0.00003 0.00086 -0.00053
S12 0.00167 0.00265 -0.00308
S13 -0.00199 -0.19966 -0.00224
S14 0.00549 -0.00371 0.00209
S15 -0.00028 0.00127 -0.00033
S16 -0.00020 -0.00109 -0.00050
S17 0.00023 -0.00097 0.00015
S18 0.00041 -0.00129 0.00036
S19 -0.00178 0.00445 0.00299
S20 -0.00096 0.01443 -0.00240
S21 -0.00174 0.00241 0.00198
S22 -0.00536 -0.00363 -0.00285
S23 0.00165 0.00426 -0.00222
S24 -0.00007 -0.00293 -0.00054
Sb1 -0.00056 -0.00009 0.00158
Sb2 -0.00044 0.00025 0.00013
Sb3 0.00013 -0.00023 0.00133
Sb4 0.00047 -0.00003 0.00007
Sb5 -0.00012 0.00054 0.00065
Sb6 -0.00025 -0.00016 -0.00136
W1 -0.00020 0.00278 -0.00019
W2 0.00015 0.01730 0.00040
W3 0.02705 0.07392 0.05368
W4 0.00589 0.00160 -0.00338
W5 -0.02544 0.07137 -0.05154
W6 -0.00629 0.00155 0.00345

S13 moved by -0.00005 -0.01500 0.00000; energy -127952.158943
F1 0.00007 -0.00012 -0.00021
F2 0.00055 0.00010 -0.00016
F3 -0.00047 0.00007 0.00001
F4 0.00000 -0.00014 0.00004
F5 -0.00039 -0.00019 -0.00008
F6 0.00068 0.00027 0.00006
S1 0.00006 0.00148 -0.00041
S2 -0.00046 -0.00019 -0.00060
S3 0.00015 0.00061 0.00046
S4 0.00011 0.00032 0.00081
S5 0.00054 0.00033 -0.00048
S6 -0.00036 -0.00050 0.00013
S7 -0.00038 -0.00010 -0.00153
S8 0.00021 0.00011 -0.00009
S9 -0.00097 -0.01410 -0.00253
S10 0.00005 0.00119 0.00041
S11 -0.00004 -0.00018 -0.00054
S12 -0.00197 -0.00220 0.00178
S13 -0.00124 0.19950 -0.00243
S14 -0.00564 0.00429 -0.00290
S15 -0.00030 0.00123 -0.00030
S16 -0.00014 -0.00105 -0.00061
S17 0.00022 -0.00099 0.00018
S18 0.00040 -0.00139 0.00045
S19 0.00189 -0.00464 -0.00207
S20 0.00118 -0.01523 0.00376
S21 0.00189 -0.00216 -0.00280
S22 0.00549 0.00438 0.00192
S23 -0.00156 -0.00453 0.00293
S24 0.00006 0.00326 -0.00095
Sb1 -0.00058 -0.00006 0.00169
Sb2 -0.00042 0.00032 0.00016
Sb3 0.00008 -0.00051 0.00137
Sb4 0.00055 -0.00028 0.00069
Sb5 -0.00013 0.00056 0.00047
Sb6 -0.00024 -0.00017 -0.00123
W1 -0.00007 -0.00275 -0.00006
W2 0.00032 -0.01748 -0.00052
W3 -0.02580 -0.07199 -0.05104
W4 -0.00605 -0.00205 0.00341
W5 0.02653 -0.07364 0.05434
W6 0.00619 -0.00135 -0.00356

S13 moved by 0.00204 0.00133 0.01480; energy -127952.158579
F1 0.00023 -0.00011 -0.00046
F2 0.00055 0.00005 -0.00028
F3 -0.00065 0.00013 -0.00027
F4 0.00013 -0.00014 -0.00022
F5 -0.00040 -0.00026 -0.00022
F6 0.00054 0.00029 -0.00020
S1 0.00180 0.00157 0.00082
S2 -0.00055 -0.00040 -0.00057
S3 0.00017 0.00058 0.00035
S4 -0.00067 -0.00055 0.00251
S5 0.00061 0.00020 -0.00043
S6 -0.00028 -0.00044 0.00007
S7 -0.00040 -0.00012 -0.00171
S8 0.00019 0.00006 -0.00031
S9 -0.00048 -0.00201 -0.00702
S10 0.00019 -0.00024 0.00042
S11 0.00039 0.00041 -0.00291
S12 -0.00305 -0.00232 -0.00002
S13 -0.02960 -0.01813 -0.24738
S14 0.00330 0.00161 0.00013
S15 -0.00035 0.00132 -0.00014
S16 -0.00011 -0.00089 -0.00004
S17 0.00023 -0.00096 0.00008
S18 0.00048 -0.00141 0.00034
S19 0.00306 -0.00206 -0.01105
S20 -0.00067 0.00441 -0.00746
S21 -0.00288 0.00293 0.00076
S22 0.00240 -0.00155 -0.00033
S23 0.00282 0.00244 -0.01159
S24 -0.00059 -0.00032 0.02897
Sb1 -0.00058 -0.00012 0.00229
Sb2 -0.00039 0.00031 0.00038
Sb3 0.00003 -0.00016 0.00161
Sb4 0.00047 -0.00009 -0.00011
Sb5 -0.00026 0.00059 0.00084
Sb6 -0.00020 -0.00012 -0.00063
W1 0.00010 0.00040 0.00212
W2 -0.04346 0.00196 0.07321
W3 0.03812 0.06309 0.08789
W4 -0.00125 -0.00184 0.00511
W5 0.03310 -0.05001 0.07952
W6 -0.00211 0.00189 0.00590

S13 moved by -0.00204 -0.00133 -0.01480; energy -127952.158602
F1 -0.00009 -0.00014 0.00008
F2 0.00055 0.00011 -0.00001
F3 -0.00029 0.00002 0.00033
F4 -0.00014 -0.00014 0.00033
F5 -0.00038 -0.00014 0.00010
F6 0.00083 0.00022 0.00038
S1 -0.00162 0.00102 -0.00196
S2 -0.00043 -0.00021 -0.00041
S3 0.00015 0.00062 0.00062
S4 0.00127 0.00097 -0.00149
S5 0.00053 0.00026 -0.00044
S6 -0.00038 -0.00054 0.00027
S7 -0.00019 -0.00002 -0.00078
S8 0.00024 0.00013 0.00011
S9 0.00086 0.00183 0.00777
S10 0.00001 0.00004 0.00026
S11 -0.00047 0.00028 0.00176
S12 0.00272 0.00279 -0.00127
S13 0.02820 0.01697 0.24101
S14 -0.00363 -0.00099 -0.00097
S15 -0.00023 0.00119 -0.00048
S16 -0.00024 -0.00125 -0.00109
S17 0.00022 -0.00100 0.00025
S18 0.00034 -0.00128 0.00047
S19 -0.00300 0.00186 0.01184
S20 0.00089 -0.00456 0.00863
S21 0.00300 -0.00269 -0.00155
S22 -0.00250 0.00225 -0.00064
S23 -0.00279 -0.00270 0.01218
S24 0.00057 0.00063 -0.02930
Sb1 -0.00056 -0.00003 0.00099
Sb2 -0.00047 0.00026 -0.00008
Sb3 0.00018 -0.00058 0.00110
Sb4 0.00054 -0.00022 0.00090
Sb5 -0.00001 0.00050 0.00028
Sb6 -0.00028 -0.00020 -0.00193
W1 -0.00047 -0.00037 -0.00236
W2 0.04140 -0.00217 -0.07177
W3 -0.03611 -0.05987 -0.08476
W4 0.00135 0.00155 -0.00512
W5 -0.03182 0.04744 -0.07725
W6 0.00227 -0.00183 -0.00602

S14 moved by 0.01500 -0.00001 -0.00001; energy -127952.158963
F1 0.00010 -0.00013 -0.00026
F2 0.00054 0.00008 -0.00017
F3 -0.00050 0.00008 -0.00003
F4 0.00003 -0.00015 -0.00002
F5 -0.00039 -0.00020 -0.00009
F6 0.00065 0.00026 0.00001
S1 0.00009 0.00134 -0.00057
S2 -0.00049 -0.00029 -0.00053
S3 0.00037 0.00035 0.00049
S4 0.00029 0.00023 0.00056
S5 0.00057 0.00021 -0.00042
S6 -0.00037 -0.00057 0.00023
S7 -0.00029 -0.00006 -0.00125
S8 0.00026 0.00015 -0.00050
S9 0.00243 -0.00528 0.00304
S10 -0.00379 0.00186 -0.00225
S11 -0.00152 -0.00072 -0.00001
S12 -0.00039 0.00026 -0.00071
S13 0.00262 0.00538 0.00312
S14 -0.19610 0.00095 0.00514
S15 0.00009 0.00140 -0.00115
S16 -0.00018 -0.00109 -0.00063
S17 0.00017 -0.00108 0.00015
S18 0.00183 -0.00117 0.00207
S19 -0.00297 -0.00004 0.00028
S20 0.00041 -0.00015 0.00098
S21 0.01964 0.00164 -0.00092
S22 -0.00136 0.00170 0.00023
S23 -0.00384 -0.00190 -0.00205
S24 0.01920 -0.00178 -0.00087
Sb1 -0.00056 -0.00005 0.00180
Sb2 -0.00044 0.00038 0.00032
Sb3 0.00011 -0.00038 0.00143
Sb4 0.00058 -0.00018 0.00042
Sb5 -0.00017 0.00063 0.00046
Sb6 -0.00023 -0.00012 -0.00113
W1 -0.00326 -0.00457 0.00075
W2 0.04051 -0.02837 -0.03050
W3 0.08718 -0.00053 0.05088
W4 0.00120 -0.00017 0.00058
W5 -0.00302 0.00458 0.00084
W6 0.04100 0.02752 -0.02973

S14 moved by -0.01500 0.00001 0.00001; energy -127952.158951
F1 0.00004 -0.00011 -0.00012
F2 0.00055 0.00009 -0.00012
F3 -0.00044 0.00007 0.00009
F4 -0.00004 -0.00013 0.00013
F5 -0.00039 -0.00019 -0.00002
F6 0.00073 0.00025 0.00017
S1 0.00016 0.00127 -0.00051
S2 -0.00049 -0.00032 -0.00044
S3 -0.00004 0.00085 0.00049
S4 0.00027 0.00017 0.00052
S5 0.00057 0.00025 -0.00043
S6 -0.00030 -0.00042 0.00011
S7 -0.00029 -0.00007 -0.00124
S8 0.00016 0.00003 0.00032
S9 -0.00219 0.00537 -0.00223
S10 0.00389 -0.00197 0.00294
S11 0.00145 0.00127 -0.00110
S12 0.00004 0.00019 -0.00061
S13 -0.00253 -0.00573 -0.00220
S14 0.19913 -0.00026 -0.00045
S15 -0.00068 0.00110 0.00053
S16 -0.00016 -0.00105 -0.00047
S17 0.00028 -0.00088 0.00018
S18 -0.00099 -0.00150 -0.00121
S19 0.00308 -0.00010 0.00081
S20 -0.00021 -0.00010 0.00025
S21 -0.01957 -0.00094 -0.00002
S22 0.00130 -0.00091 -0.00116
S23 0.00381 0.00150 0.00275
S24 -0.01924 0.00167 -0.00053
Sb1 -0.00058 -0.00009 0.00148
Sb2 -0.00042 0.00018 -0.00003
Sb3 0.00010 -0.00037 0.00127
Sb4 0.00043 -0.00012 0.00036
Sb5 -0.00009 0.00047 0.00065
Sb6 -0.00025 -0.00020 -0.00145
W1 0.00301 0.00473 -0.00101
W2 -0.04026 0.02772 0.02979
W3 -0.09081 0.00004 -0.05477
W4 -0.00121 -0.00015 -0.00064
W5 0.00287 -0.00465 -0.00084
W6 -0.04069 -0.02696 0.02875

S14 moved by 0.00005 0.01500 0.00000; energy -127952.158944
F1 0.00008 -0.00013 -0.00021
F2 0.00055 0.00006 -0.00015
F3 -0.00048 0.00007 0.00000
F4 0.00001 -0.00014 0.00003
F5 -0.00040 -0.00023 -0.00008
F6 0.00067 0.00027 0.00006
S1 0.00013 0.00130 -0.00056
S2 -0.00048 -0.00028 -0.00054
S3 0.00033 0.00053 0.00043
S4 0.00030 0.00020 0.00054
S5 0.00059 0.00026 -0.00045
S6 -0.00031 -0.00068 0.00026
S7 -0.00029 -0.00010 -0.00127
S8 0.00007 0.00015 -0.00005
S9 0.00568 -0.00411 -0.00201
S10 -0.00163 0.00230 -0.00230
S11 0.00108 0.01528 -0.00366
S12 -0.00007 -0.00106 -0.00067
S13 -0.00536 -0.00399 0.00293
S14 -0.00203 -0.19969 0.00174
S15 0.00021 0.00110 -0.00047
S16 -0.00018 -0.00109 -0.00057
S17 0.00016 -0.00113 0.00028
S18 0.00044 -0.00176 0.00057
S19 0.00001 -0.00322 0.00065
S20 0.00014 0.00038 0.00063
S21 -0.00183 0.00462 -0.00317
S22 -0.00138 0.01426 0.00264
S23 0.00177 0.00210 0.00280
S24 0.00148 0.00482 0.00182
Sb1 -0.00057 -0.00006 0.00169
Sb2 -0.00040 0.00052 0.00019
Sb3 0.00010 -0.00041 0.00138
Sb4 0.00051 -0.00012 0.00062
Sb5 -0.00013 0.00063 0.00009
Sb6 -0.00021 -0.00017 -0.00123
W1 -0.00645 0.00178 -0.00374
W2 -0.02556 0.07262 0.05198
W3 0.00079 0.01743 0.00009
W4 -0.00005 0.00267 -0.00007
W5 0.00601 0.00145 0.00334
W6 0.02671 0.07357 -0.05355

S14 moved by -0.00005 -0.01500 0.00000; energy -127952.158934
F1 0.00006 -0.00012 -0.00017
F2 0.00054 0.00010 -0.00015
F3 -0.00046 0.00008 0.00006
F4 -0.00002 -0.00014 0.00008
F5 -0.00038 -0.00016 -0.00004
F6 0.00072 0.00024 0.00012
S1 0.00011 0.00131 -0.00052
S2 -0.00050 -0.00033 -0.00044
S3 0.00001 0.00068 0.00056
S4 0.00027 0.00021 0.00053
S5 0.00055 0.00020 -0.00041
S6 -0.00036 -0.00030 0.00007
S7 -0.00029 -0.00004 -0.00121
S8 0.00036 0.00004 -0.00015
S9 -0.00514 0.00391 0.00284
S10 0.00188 -0.00249 0.00298
S11 -0.00113 -0.01405 0.00244
S12 -0.00026 0.00150 -0.00066
S13 0.00577 0.00393 -0.00198
S14 -0.00176 0.20039 0.00311
S15 -0.00079 0.00142 -0.00017
S16 -0.00017 -0.00105 -0.00053
S17 0.00029 -0.00083 0.00005
S18 0.00037 -0.00093 0.00023
S19 0.00007 0.00309 0.00048
S20 0.00007 -0.00062 0.00058
S21 0.00196 -0.00443 0.00234
S22 0.00136 -0.01414 -0.00371
S23 -0.00166 -0.00241 -0.00211
S24 -0.00147 -0.00444 -0.00310
Sb1 -0.00057 -0.00009 0.00158
Sb2 -0.00046 0.00004 0.00010
Sb3 0.00011 -0.00034 0.00133
Sb4 0.00050 -0.00018 0.00016
Sb5 -0.00013 0.00047 0.00104
Sb6 -0.00027 -0.00016 -0.00135
W1 0.00600 -0.00164 0.00344
W2 0.02688 -0.07521 -0.05470
W3 -0.00040 -0.01789 -0.00002
W4 0.00006 -0.00299 0.00004
W5 -0.00637 -0.00150 -0.00337
W6 -0.02534 -0.07113 0.05060

S14 moved by 0.00204 0.00133 0.01480; energy -127952.158606
F1 0.00019 -0.00012 -0.00045
F2 0.00054 0.00004 -0.00030
F3 -0.00059 0.00011 -0.00024
F4 0.00014 -0.00012 -0.00018
F5 -0.00038 -0.00023 -0.00019
F6 0.00054 0.00031 -0.00018
S1 0.00018 0.00125 -0.00059
S2 -0.00047 -0.00026 -0.00061
S3 0.00011 0.00044 0.00007
S4 0.00026 0.00026 0.00071
S5 0.00060 0.00027 -0.00049
S6 -0.00033 -0.00047 0.00015
S7 -0.00029 -0.00006 -0.00131
S8 0.00036 0.00018 0.00040
S9 -0.00163 -0.00323 0.00126
S10 0.00181 -0.00209 0.00010
S11 0.00055 0.00444 -0.00859
S12 -0.00015 0.00022 -0.00055
S13 -0.00264 0.00281 0.00174
S14 -0.02373 -0.01752 -0.24121
S15 -0.00159 0.00065 0.00156
S16 -0.00020 -0.00111 -0.00077
S17 0.00019 -0.00100 0.00003
S18 0.00241 -0.00095 0.00276
S19 -0.00032 -0.00045 0.02924
S20 -0.00009 -0.00007 -0.00157
S21 0.00183 0.00317 -0.01272
S22 0.00023 -0.00124 -0.00768
S23 0.00214 0.00226 0.00073
S24 0.00257 -0.00232 -0.01222
Sb1 -0.00053 -0.00004 0.00223
Sb2 -0.00058 0.00048 0.00045
Sb3 0.00013 -0.00037 0.00158
Sb4 0.00046 -0.00011 0.00073
Sb5 -0.00016 0.00051 0.00013
Sb6 -0.00026 -0.00019 -0.00073
W1 -0.00022 -0.00290 0.00553
W2 -0.02579 0.05321 0.07834
W3 0.06426 0.00108 0.08488
W4 0.00007 0.00009 0.00230
W5 0.00128 0.00307 0.00617
W6 -0.02087 -0.03998 0.06945

S14 moved by -0.00204 -0.00133 -0.01480; energy -127952.158581
F1 -0.00005 -0.00012 0.00008
F2 0.00056 0.00013 0.00001
F3 -0.00034 0.00004 0.00031
F4 -0.00015 -0.00015 0.00030
F5 -0.00039 -0.00015 0.00008
F6 0.00085 0.00020 0.00037
S1 0.00006 0.00136 -0.00049
S2 -0.00050 -0.00035 -0.00036
S3 0.00022 0.00076 0.00091
S4 0.00031 0.00014 0.00036
S5 0.00054 0.00019 -0.00036
S6 -0.00033 -0.00052 0.00019
S7 -0.00030 -0.00008 -0.00118
S8 0.00007 0.00001 -0.00057
S9 0.00193 0.00314 -0.00042
S10 -0.00156 0.00183 0.00059
S11 -0.00060 -0.00383 0.00755
S12 -0.00019 0.00023 -0.00075
S13 0.00284 -0.00294 -0.00080
S14 0.02474 0.01915 0.24764
S15 0.00096 0.00185 -0.00214
S16 -0.00015 -0.00103 -0.00033
S17 0.00025 -0.00097 0.00030
S18 -0.00152 -0.00171 -0.00187
S19 0.00044 0.00033 -0.02928
S20 0.00028 -0.00018 0.00285
S21 -0.00172 -0.00299 0.01201
S22 -0.00025 0.00196 0.00684
S23 -0.00202 -0.00253 -0.00004
S24 -0.00261 0.00272 0.01108
Sb1 -0.00061 -0.00011 0.00102
Sb2 -0.00028 0.00009 -0.00017
Sb3 0.00008 -0.00037 0.00112
Sb4 0.00056 -0.00020 0.00004
Sb5 -0.00009 0.00058 0.00096
Sb6 -0.00023 -0.00014 -0.00188
W1 0.00006 0.00292 -0.00582
W2 0.02724 -0.05615 -0.08053
W3 -0.06847 -0.00157 -0.08816
W4 -0.00014 -0.00042 -0.00234
W5 -0.00134 -0.00298 -0.00622
W6 0.02186 0.04184 -0.07092

S15 moved by 0.01500 -0.00001 -0.00001; energy -127952.159264
F1 0.00019 -0.00014 0.00068
F2 0.00060 0.00041 -0.00016
F3 -0.00018 0.00023 0.00097
F4 -0.00027 -0.00017 0.00035
F5 0.00105 -0.00154 0.00022
F6 0.00159 -0.00023 -0.00004
S1 0.00011 0.00127 -0.00052
S2 -0.00050 -0.00027 -0.00059
S3 -0.00251 -0.03067 -0.01356
S4 0.00030 0.00022 0.00053
S5 0.00056 0.00030 -0.00052
S6 0.00059 -0.00230 0.00060
S7 -0.00028 -0.00006 -0.00135
S8 0.01874 0.00270 -0.02098
S9 0.00019 -0.00006 0.00042
S10 0.00012 -0.00010 0.00038
S11 -0.00024 0.00028 -0.00050
S12 -0.00012 0.00018 -0.00062
S13 0.00008 -0.00007 0.00043
S14 0.00022 0.00084 -0.00182
S15 -0.15469 0.00840 0.02247
S16 -0.00015 -0.00104 -0.00046
S17 -0.00148 -0.00197 0.00022
S18 0.13639 0.02108 0.00629
S19 0.00004 -0.00005 0.00037
S20 0.00010 -0.00013 0.00068
S21 0.00029 0.00034 -0.00026
S22 0.00001 0.00028 -0.00045
S23 0.00006 -0.00013 0.00035
S24 0.00034 0.00012 -0.00044
Sb1 -0.00090 -0.00011 0.00069
Sb2 0.00148 0.00086 0.00393
Sb3 0.00012 -0.00046 0.00173
Sb4 0.00053 -0.00028 0.00047
Sb5 0.00083 0.00105 0.00178
Sb6 -0.00322 0.00177 -0.00115
W1 -0.00010 0.00002 -0.00056
W2 0.00023 -0.00005 0.00056
W3 -0.00009 -0.00043 0.00020
W4 0.00000 -0.00014 0.00006
W5 -0.00016 0.00010 -0.00022
W6 0.00015 -0.00008 -0.00018

S15 moved by -0.01500 0.00001 0.00001; energy -127952.159224
F1 -0.00006 -0.00008 -0.00103
F2 0.00049 -0.00024 -0.00013
F3 -0.00077 -0.00006 -0.00094
F4 0.00031 -0.00008 -0.00022
F5 -0.00179 0.00115 -0.00031
F6 -0.00024 0.00076 0.00024
S1 0.00014 0.00134 -0.00056
S2 -0.00048 -0.00034 -0.00039
S3 0.00236 0.03238 0.01523
S4 0.00027 0.00018 0.00054
S5 0.00058 0.00016 -0.00033
S6 -0.00128 0.00144 -0.00027
S7 -0.00030 -0.00008 -0.00113
S8 -0.01791 -0.00229 0.02141
S9 0.00017 -0.00003 0.00045
S10 0.00008 -0.00009 0.00032
S11 0.00018 0.00041 -0.00062
S12 -0.00022 0.00027 -0.00071
S13 0.00014 -0.00009 0.00054
S14 -0.00055 -0.00016 0.00097
S15 0.16403 -0.00923 -0.02306
S16 -0.00020 -0.00110 -0.00064
S17 0.00190 -0.00006 0.00011
S18 -0.14524 -0.02150 -0.00668
S19 0.00005 -0.00009 0.00057
S20 0.00011 -0.00012 0.00058
S21 -0.00018 -0.00011 -0.00058
S22 -0.00006 0.00037 -0.00051
S23 0.00000 -0.00019 0.00036
S24 -0.00034 0.00021 -0.00084
Sb1 -0.00022 -0.00008 0.00258
Sb2 -0.00238 -0.00018 -0.00374
Sb3 0.00009 -0.00027 0.00095
Sb4 0.00049 -0.00003 0.00030
Sb5 -0.00113 0.00032 -0.00067
Sb6 0.00263 -0.00228 -0.00150
W1 -0.00022 0.00000 0.00030
W2 -0.00026 -0.00014 -0.00044
W3 -0.00001 -0.00002 -0.00036
W4 -0.00003 -0.00018 -0.00007
W5 -0.00004 -0.00003 0.00024
W6 -0.00011 0.00017 0.00001

S15 moved by 0.00005 0.01500 0.00000; energy -127952.159395
F1 -0.00012 0.00127 0.00096
F2 0.00054 0.00086 -0.00064
F3 -0.00049 0.00134 0.00064
F4 -0.00083 -0.00016 0.00110
F5 0.00000 -0.00122 0.00025
F6 0.00149 0.00001 0.00162
S1 0.00011 0.00133 -0.00048
S2 -0.00054 -0.00034 -0.00045
S3 -0.01606 0.01133 -0.00322
S4 0.00030 0.00027 0.00046
S5 0.00056 0.00011 -0.00024
S6 0.00237 -0.00239 0.00136
S7 -0.00031 -0.00011 -0.00116
S8 -0.00122 0.09707 -0.08362
S9 0.00016 -0.00004 0.00051
S10 0.00011 -0.00009 0.00029
S11 -0.00012 0.00033 -0.00061
S12 -0.00024 0.00026 -0.00092
S13 0.00007 -0.00006 0.00056
S14 -0.00002 0.00018 -0.00104
S15 0.00760 -0.13964 0.09801
S16 -0.00016 -0.00098 -0.00028
S17 0.00204 0.00739 0.00078
S18 0.00638 0.01470 -0.00187
S19 0.00008 -0.00007 0.00036
S20 0.00007 -0.00014 0.00058
S21 0.00013 -0.00004 -0.00021
S22 -0.00015 0.00034 -0.00048
S23 0.00003 -0.00017 0.00027
S24 0.00066 0.00043 0.00064
Sb1 -0.00053 -0.00195 0.00052
Sb2 -0.00364 0.00110 -0.00049
Sb3 0.00013 0.00015 0.00100
Sb4 0.00053 -0.00027 0.00005
Sb5 0.00079 0.01000 -0.00813
Sb6 0.00033 -0.00039 -0.00653
W1 -0.00011 0.00018 0.00005
W2 -0.00011 0.00022 0.00017
W3 0.00045 -0.00017 0.00024
W4 0.00005 -0.00020 0.00019
W5 0.00002 -0.00029 0.00000
W6 -0.00032 -0.00015 -0.00027

S15 moved by -0.00005 -0.01500 0.00000; energy -127952.159332
F1 0.00027 -0.00152 -0.00136
F2 0.00055 -0.00070 0.00035
F3 -0.00045 -0.00118 -0.00056
F4 0.00083 -0.00011 -0.00097
F5 -0.00075 0.00080 -0.00035
F6 -0.00008 0.00049 -0.00142
S1 0.00014 0.00128 -0.00060
S2 -0.00044 -0.00027 -0.00053
S3 0.01620 -0.00997 0.00397
S4 0.00026 0.00014 0.00062
S5 0.00058 0.00035 -0.00062
S6 -0.00304 0.00143 -0.00104
S7 -0.00028 -0.00003 -0.00133
S8 0.00242 -0.10165 0.08923
S9 0.00020 -0.00006 0.00036
S10 0.00009 -0.00011 0.00041
S11 0.00005 0.00035 -0.00051
S12 -0.00008 0.00018 -0.00040
S13 0.00015 -0.00010 0.00042
S14 -0.00032 0.00049 0.00020
S15 -0.00892 0.14726 -0.10463
S16 -0.00019 -0.00116 -0.00083
S17 -0.00164 -0.00957 -0.00040
S18 -0.00527 -0.01747 0.00271
S19 0.00001 -0.00006 0.00058
S20 0.00013 -0.00010 0.00069
S21 -0.00002 0.00028 -0.00063
S22 0.00010 0.00032 -0.00048
S23 0.00003 -0.00015 0.00044
S24 -0.00067 -0.00010 -0.00195
Sb1 -0.00062 0.00180 0.00276
Sb2 0.00281 -0.00054 0.00085
Sb3 0.00009 -0.00089 0.00171
Sb4 0.00049 -0.00003 0.00072
Sb5 -0.00107 -0.00912 0.00952
Sb6 -0.00096 0.00007 0.00392
W1 -0.00021 -0.00016 -0.00031
W2 0.00010 -0.00040 -0.00005
W3 -0.00055 -0.00028 -0.00040
W4 -0.00008 -0.00012 -0.00020
W5 -0.00023 0.00036 0.00000
W6 0.00036 0.00023 0.00012

S15 moved by 0.00204 0.00133 0.01480; energy -127952.159816
F1 0.00086 -0.00084 0.00013
F2 0.00054 -0.00017 -0.00031
F3 -0.00120 -0.00057 0.00041
F4 0.00085 0.00019 -0.00058
F5 -0.00084 0.00068 -0.00058
F6 -0.00092 0.00102 -0.00127
S1 0.00011 0.00130 -0.00059
S2 -0.00048 -0.00028 -0.00056
S3 0.00522 -0.00843 -0.00198
S4 0.00028 0.00014 0.00063
S5 0.00057 0.00028 -0.00055
S6 0.00004 0.00042 0.00055
S7 -0.00029 -0.00005 -0.00134
S8 -0.00537 -0.07131 0.08312
S9 0.00020 -0.00005 0.00039
S10 0.00013 -0.00008 0.00040
S11 -0.00009 0.00030 -0.00051
S12 -0.00012 0.00012 -0.00070
S13 0.00014 -0.00009 0.00065
S14 -0.00092 0.00025 0.00130
S15 0.00074 0.09184 -0.09256
S16 -0.00019 -0.00116 -0.00084
S17 -0.00047 -0.00059 -0.00153
S18 0.00086 -0.00271 0.01033
S19 0.00005 -0.00010 0.00051
S20 0.00010 -0.00014 0.00067
S21 -0.00014 0.00016 -0.00016
S22 -0.00007 0.00034 -0.00072
S23 0.00004 -0.00019 0.00041
S24 0.00116 0.00091 0.00110
Sb1 -0.00057 0.00060 0.00277
Sb2 -0.00250 0.00014 0.00163
Sb3 0.00016 -0.00055 0.00164
Sb4 0.00048 -0.00006 0.00070
Sb5 -0.00003 -0.01017 -0.00711
Sb6 0.00189 -0.00113 0.00475
W1 -0.00050 -0.00006 -0.00036
W2 -0.00008 0.00001 0.00067
W3 -0.00012 0.00034 -0.00031
W4 0.00010 -0.00002 -0.00020
W5 0.00000 -0.00030 -0.00009
W6 0.00039 0.00004 0.00007

S15 moved by -0.00204 -0.00133 -0.01480; energy -127952.159833
F1 -0.00069 0.00061 -0.00046
F2 0.00055 0.00033 0.00002
F3 0.00024 0.00073 -0.00028
F4 -0.00086 -0.00045 0.00070
F5 0.00007 -0.00105 0.00049
F6 0.00229 -0.00049 0.00144
S1 0.00013 0.00131 -0.00049
S2 -0.00050 -0.00033 -0.00042
S3 -0.00491 0.00957 0.00282
S4 0.00029 0.00027 0.00044
S5 0.00057 0.00018 -0.00030
S6 -0.00060 -0.00146 -0.00018
S7 -0.00029 -0.00009 -0.00114
S8 0.00602 0.06716 -0.08087
S9 0.00016 -0.00005 0.00048
S10 0.00007 -0.00012 0.00030
S11 0.00003 0.00039 -0.00061
S12 -0.00022 0.00033 -0.00062
S13 0.00008 -0.00007 0.00032
S14 0.00060 0.00043 -0.00217
S15 -0.00232 -0.08485 0.08977
S16 -0.00015 -0.00098 -0.00027
S17 0.00087 -0.00133 0.00192
S18 0.00062 0.00013 -0.00952
S19 0.00004 -0.00004 0.00043
S20 0.00011 -0.00011 0.00059
S21 0.00026 0.00010 -0.00069
S22 0.00002 0.00031 -0.00023
S23 0.00003 -0.00012 0.00031
S24 -0.00121 -0.00064 -0.00251
Sb1 -0.00058 -0.00073 0.00050
Sb2 0.00168 0.00050 -0.00137
Sb3 0.00006 -0.00020 0.00104
Sb4 0.00054 -0.00025 0.00006
Sb5 -0.00020 0.01112 0.00805
Sb6 -0.00234 0.00069 -0.00732
W1 0.00020 0.00009 0.00010
W2 0.00007 -0.00023 -0.00057
W3 0.00000 -0.00081 0.00015
W4 -0.00012 -0.00030 0.00019
W5 -0.00023 0.00037 0.00008
W6 -0.00035 0.00007 -0.00021

S16 moved by 0.01500 -0.00001 -0.00001; energy -127952.160035
F1 0.00284 0.00080 -0.00588
F2 -0.00104 -0.00098 -0.00053
F3 0.00403 -0.00182 0.00805
F4 0.00171 -0.00230 -0.00156
F5 -0.00022 -0.00013 -0.00010
F6 0.00240 0.00245 0.00136
S1 0.00076 -0.01308 0.01139
S2 -0.00170 -0.00114 -0.00118
S3 0.00021 0.00061 0.00049
S4 0.01836 -0.00089 -0.00857
S5 0.00427 -0.00429 -0.00283
S6 -0.00032 -0.00058 0.00027
S7 0.00420 0.00178 0.00343
S8 0.00044 0.00012 -0.00004
S9 0.00003 -0.00004 0.00060
S10 0.00019 -0.00004 0.00028
S11 -0.00003 0.00035 -0.00057
S12 -0.00016 0.00022 -0.00066
S13 0.00026 -0.00011 0.00053
S14 -0.00017 0.00033 -0.00044
S15 -0.00027 0.00127 -0.00034
S16 -0.05367 0.01529 -0.00776
S17 0.00031 -0.00097 0.00018
S18 0.00035 -0.00137 0.00040
S19 0.00004 -0.00004 0.00036
S20 0.00012 -0.00012 0.00065
S21 0.00005 0.00013 -0.00040
S22 -0.00002 0.00034 -0.00051
S23 0.00000 -0.00012 0.00021
S24 0.00000 0.00017 -0.00068
Sb1 0.01211 0.00311 0.00147
Sb2 -0.00087 0.00075 -0.00010
Sb3 -0.00047 -0.00026 0.00007
Sb4 0.00998 0.00087 0.00290
Sb5 -0.00015 0.00051 0.00049
Sb6 -0.00328 -0.00033 -0.00101
W1 -0.00022 -0.00001 -0.00023
W2 0.00004 -0.00007 -0.00003
W3 -0.00010 -0.00019 0.00000
W4 0.00004 -0.00020 0.00002
W5 -0.00010 -0.00002 0.00028
W6 0.00009 0.00003 -0.00004

S16 moved by -0.01500 0.00001 0.00001; energy -127952.160040
F1 -0.00263 -0.00102 0.00536
F2 0.00213 0.00124 0.00028
F3 -0.00504 0.00202 -0.00813
F4 -0.00170 0.00198 0.00166
F5 -0.00056 -0.00030 0.00000
F6 -0.00102 -0.00200 -0.00119
S1 -0.00064 0.01535 -0.01248
S2 0.00078 0.00060 0.00033
S3 0.00012 0.00060 0.00048
S4 -0.01770 0.00209 0.00895
S5 -0.00309 0.00488 0.00203
S6 -0.00034 -0.00040 0.00005
S7 -0.00473 -0.00192 -0.00588
S8 -0.00001 0.00006 -0.00017
S9 0.00034 -0.00006 0.00027
S10 0.00000 -0.00016 0.00041
S11 -0.00004 0.00033 -0.00055
S12 -0.00017 0.00022 -0.00066
S13 -0.00003 -0.00005 0.00043
S14 -0.00016 0.00035 -0.00040
S15 -0.00032 0.00123 -0.00029
S16 0.05340 -0.01738 0.00820
S17 0.00013 -0.00099 0.00014
S18 0.00047 -0.00131 0.00041
S19 0.00005 -0.00009 0.00058
S20 0.00009 -0.00012 0.00062
S21 0.00006 0.00012 -0.00044
S22 -0.00003 0.00032 -0.00045
S23 0.00006 -0.00019 0.00050
S24 -0.00001 0.00016 -0.00062
Sb1 -0.01341 -0.00366 0.00156
Sb2 0.00000 -0.00021 0.00041
Sb3 0.00069 -0.00042 0.00261
Sb4 -0.00902 -0.00162 -0.00267
Sb5 -0.00011 0.00059 0.00065
Sb6 0.00279 0.00011 -0.00151
W1 -0.00010 0.00004 -0.00003
W2 -0.00007 -0.00012 0.00013
W3 0.00000 -0.00026 -0.00016
W4 -0.00006 -0.00012 -0.00005
W5 -0.00011 0.00008 -0.00028
W6 -0.00005 0.00006 -0.00012

S16 moved by 0.00005 0.01500 0.00000; energy -127952.159188
F1 -0.00139 -0.00099 0.00289
F2 -0.00063 -0.00173 -0.00200
F3 0.00149 -0.00110 0.00388
F4 0.00027 0.00184 0.00000
F5 -0.00036 0.00049 -0.00014
F6 0.00073 0.00198 -0.00003
S1 -0.01297 0.01066 -0.00302
S2 -0.00015 0.00356 -0.00868
S3 0.00018 0.00065 0.00044
S4 0.00390 0.09514 -0.07508
S5 -0.00762 0.00572 -0.00162
S6 -0.00035 -0.00054 0.00027
S7 -0.00476 0.00066 -0.00438
S8 0.00024 0.00017 0.00020
S9 -0.00008 -0.00012 0.00044
S10 0.00059 0.00001 0.00099
S11 -0.00006 0.00037 -0.00052
S12 -0.00013 0.00024 -0.00069
S13 0.00020 -0.00010 0.00066
S14 -0.00018 0.00031 -0.00046
S15 -0.00026 0.00134 -0.00042
S16 0.01571 -0.16559 0.03255
S17 0.00023 -0.00099 0.00028
S18 0.00040 -0.00140 0.00045
S19 0.00012 0.00018 0.00038
S20 0.00000 -0.00026 0.00061
S21 0.00009 0.00011 -0.00041
S22 -0.00006 0.00035 -0.00052
S23 -0.00003 -0.00030 0.00057
S24 0.00001 0.00015 -0.00069
Sb1 0.00054 0.00809 -0.00046
Sb2 -0.00055 0.00067 0.00012
Sb3 0.00100 -0.00531 0.00239
Sb4 0.00462 0.04809 0.05412
Sb5 -0.00010 0.00037 0.00027
Sb6 -0.00036 -0.00232 -0.00205
W1 0.00010 -0.00012 -0.00038
W2 -0.00008 -0.00003 0.00012
W3 -0.00004 -0.00023 -0.00027
W4 -0.00013 -0.00046 0.00014
W5 -0.00016 0.00012 0.00000
W6 0.00005 0.00031 0.00001

S16 moved by -0.00005 -0.01500 0.00000; energy -127952.159211
F1 0.00148 0.00073 -0.00313
F2 0.00170 0.00184 0.00164
F3 -0.00237 0.00121 -0.00367
F4 -0.00036 -0.00216 0.00009
F5 -0.00041 -0.00085 0.00002
F6 0.00070 -0.00147 0.00020
S1 0.01314 -0.00814 0.00214
S2 -0.00082 -0.00396 0.00757
S3 0.00014 0.00055 0.00055
S4 -0.00253 -0.09937 0.08191
S5 0.00858 -0.00507 0.00078
S6 -0.00032 -0.00045 0.00007
S7 0.00423 -0.00096 0.00187
S8 0.00018 0.00002 -0.00037
S9 0.00044 0.00003 0.00042
S10 -0.00038 -0.00021 -0.00028
S11 -0.00001 0.00031 -0.00060
S12 -0.00020 0.00021 -0.00064
S13 0.00003 -0.00006 0.00031
S14 -0.00015 0.00036 -0.00038
S15 -0.00032 0.00117 -0.00022
S16 -0.01655 0.16513 -0.04197
S17 0.00022 -0.00097 0.00006
S18 0.00041 -0.00128 0.00037
S19 -0.00004 -0.00032 0.00055
S20 0.00020 0.00001 0.00064
S21 0.00003 0.00013 -0.00043
S22 0.00001 0.00030 -0.00044
S23 0.00009 -0.00003 0.00015
S24 -0.00001 0.00018 -0.00061
Sb1 -0.00170 -0.00800 0.00358
Sb2 -0.00031 -0.00008 0.00014
Sb3 -0.00074 0.00450 0.00041
Sb4 -0.00371 -0.04562 -0.05095
Sb5 -0.00016 0.00071 0.00083
Sb6 -0.00012 0.00194 -0.00057
W1 -0.00041 0.00015 0.00011
W2 0.00005 -0.00016 0.00000
W3 -0.00007 -0.00022 0.00011
W4 0.00011 0.00013 -0.00014
W5 -0.00005 -0.00005 0.00000
W6 -0.00001 -0.00021 -0.00016

S16 moved by 0.00204 0.00133 0.01480; energy -127952.159283
F1 -0.00113 -0.00026 0.00756
F2 0.00062 -0.00566 0.00027
F3 0.00307 -0.00175 0.01164
F4 -0.00094 0.00287 0.00184
F5 -0.00034 0.00212 -0.00018
F6 0.00185 0.00374 0.00141
S1 0.02955 -0.00454 0.00265
S2 -0.00258 -0.01037 -0.00702
S3 0.00018 0.00064 0.00060
S4 -0.01875 -0.07806 0.08657
S5 -0.00566 0.00193 -0.00546
S6 -0.00036 -0.00073 0.00066
S7 -0.00197 0.00475 0.00158
S8 0.00031 0.00038 0.00100
S9 -0.00008 -0.00006 0.00040
S10 0.00082 0.00024 0.00108
S11 -0.00011 0.00037 -0.00058
S12 -0.00009 0.00026 -0.00075
S13 -0.00041 -0.00003 0.00110
S14 -0.00025 0.00032 -0.00063
S15 -0.00020 0.00153 -0.00065
S16 -0.01398 0.02442 -0.15645
S17 0.00016 -0.00102 0.00037
S18 0.00036 -0.00139 0.00065
S19 0.00010 0.00003 0.00005
S20 0.00000 -0.00020 0.00038
S21 0.00012 0.00012 -0.00053
S22 -0.00008 0.00037 -0.00058
S23 0.00025 -0.00015 0.00014
S24 -0.00001 0.00013 -0.00077
Sb1 0.00182 0.00740 -0.01147
Sb2 -0.00075 0.00167 -0.00091
Sb3 0.00014 -0.00424 0.00464
Sb4 0.00911 0.06006 0.06593
Sb5 -0.00003 0.00004 -0.00066
Sb6 -0.00063 -0.00447 -0.00493
W1 0.00029 -0.00018 -0.00064
W2 0.00034 -0.00017 0.00050
W3 -0.00041 -0.00024 0.00010
W4 -0.00011 -0.00055 0.00066
W5 -0.00022 0.00022 0.00022
W6 -0.00002 0.00046 0.00019

S16 moved by -0.00204 -0.00133 -0.01480; energy -127952.159324
F1 0.00120 0.00000 -0.00814
F2 0.00044 0.00590 -0.00059
F3 -0.00399 0.00191 -0.01182
F4 0.00091 -0.00322 -0.00174
F5 -0.00045 -0.00253 0.00008
F6 -0.00047 -0.00331 -0.00124
S1 -0.02953 0.00704 -0.00371
S2 0.00163 0.00964 0.00600
S3 0.00015 0.00056 0.00038
S4 0.01977 0.07409 -0.08237
S5 0.00679 -0.00151 0.00456
S6 -0.00031 -0.00025 -0.00033
S7 0.00144 -0.00490 -0.00397
S8 0.00011 -0.00020 -0.00120
S9 0.00045 -0.00003 0.00046
S10 -0.00063 -0.00044 -0.00038
S11 0.00005 0.00031 -0.00054
S12 -0.00024 0.00018 -0.00057
S13 0.00064 -0.00013 -0.00013
S14 -0.00008 0.00036 -0.00021
S15 -0.00039 0.00097 0.00002
S16 0.01362 -0.02428 0.15096
S17 0.00029 -0.00094 -0.00003
S18 0.00045 -0.00129 0.00016
S19 -0.00002 -0.00016 0.00088
S20 0.00020 -0.00005 0.00088
S21 -0.00001 0.00013 -0.00031
S22 0.00003 0.00029 -0.00038
S23 -0.00019 -0.00017 0.00058
S24 0.00001 0.00020 -0.00052
Sb1 -0.00303 -0.00758 0.01494
Sb2 -0.00011 -0.00113 0.00122
Sb3 0.00007 0.00347 -0.00197
Sb4 -0.00821 -0.05789 -0.06360
Sb5 -0.00023 0.00106 0.00179
Sb6 0.00016 0.00420 0.00237
W1 -0.00060 0.00020 0.00036
W2 -0.00036 -0.00002 -0.00038
W3 0.00030 -0.00021 -0.00025
W4 0.00008 0.00023 -0.00067
W5 0.00000 -0.00015 -0.00023
W6 0.00006 -0.00036 -0.00035

S17 moved by 0.01500 -0.00001 -0.00001; energy -127952.159652
F1 0.00135 0.00191 -0.00143
F2 0.00100 0.00084 -0.00147
F3 0.00044 -0.00084 0.00077
F4 0.00001 0.00010 0.00017
F5 0.00308 -0.00063 -0.00020
F6 0.00064 0.00037 0.00029
S1 0.00011 0.00135 -0.00058
S2 -0.00082 -0.00038 -0.00055
S3 -0.00109 0.00680 0.00700
S4 0.00027 0.00015 0.00055
S5 0.00057 0.00007 -0.00033
S6 0.03878 0.00054 -0.00494
S7 -0.00033 -0.00006 -0.00110
S8 -0.00104 0.00038 -0.00205
S9 0.00018 -0.00004 0.00048
S10 0.00008 -0.00013 0.00037
S11 -0.00003 0.00038 -0.00049
S12 -0.00017 0.00014 -0.00088
S13 0.00013 -0.00007 0.00049
S14 -0.00022 0.00028 -0.00044
S15 -0.00200 0.00303 -0.00091
S16 -0.00008 -0.00106 -0.00063
S17 -0.10417 -0.02245 -0.00672
S18 0.00288 -0.00275 0.00173
S19 0.00004 -0.00006 0.00049
S20 0.00012 -0.00014 0.00060
S21 0.00009 0.00016 -0.00041
S22 0.00027 0.00027 -0.00036
S23 0.00001 -0.00016 0.00037
S24 -0.00002 0.00025 -0.00066
Sb1 -0.00252 -0.00151 0.00230
Sb2 0.05905 0.01441 0.00262
Sb3 0.00041 -0.00012 0.00086
Sb4 0.00045 -0.00005 0.00045
Sb5 0.00279 0.00053 0.00670
Sb6 -0.00004 -0.00112 -0.00169
W1 -0.00018 0.00018 -0.00024
W2 -0.00001 -0.00009 0.00003
W3 -0.00001 -0.00029 -0.00009
W4 0.00015 -0.00016 0.00003
W5 -0.00015 -0.00006 0.00010
W6 0.00000 0.00001 -0.00019

S17 moved by -0.01500 0.00001 0.00001; energy -127952.159615
F1 -0.00119 -0.00218 0.00105
F2 0.00016 -0.00073 0.00124
F3 -0.00136 0.00089 -0.00066
F4 -0.00001 -0.00038 -0.00007
F5 -0.00385 0.00036 0.00012
F6 0.00073 0.00013 -0.00013
S1 0.00013 0.00126 -0.00049
S2 -0.00016 -0.00023 -0.00042
S3 0.00134 -0.00573 -0.00624
S4 0.00029 0.00025 0.00052
S5 0.00057 0.00040 -0.00053
S6 -0.03918 -0.00127 0.00480
S7 -0.00025 -0.00008 -0.00139
S8 0.00148 -0.00026 0.00195
S9 0.00018 -0.00006 0.00039
S10 0.00013 -0.00007 0.00033
S11 -0.00004 0.00030 -0.00063
S12 -0.00015 0.00031 -0.00043
S13 0.00009 -0.00009 0.00049
S14 -0.00011 0.00040 -0.00041
S15 0.00138 -0.00065 0.00030
S16 -0.00026 -0.00107 -0.00047
S17 0.11072 0.02237 0.00777
S18 -0.00208 0.00010 -0.00097
S19 0.00005 -0.00008 0.00045
S20 0.00009 -0.00011 0.00066
S21 0.00002 0.00008 -0.00042
S22 -0.00034 0.00038 -0.00059
S23 0.00005 -0.00016 0.00034
S24 0.00002 0.00007 -0.00063
Sb1 0.00133 0.00148 0.00093
Sb2 -0.06625 -0.01567 -0.00252
Sb3 -0.00021 -0.00065 0.00185
Sb4 0.00057 -0.00025 0.00032
Sb5 -0.00299 0.00050 -0.00563
Sb6 -0.00044 0.00079 -0.00084
W1 -0.00014 -0.00015 -0.00002
W2 -0.00001 -0.00010 0.00009
W3 -0.00009 -0.00016 -0.00006
W4 -0.00019 -0.00016 -0.00004
W5 -0.00006 0.00014 -0.00010
W6 0.00004 0.00008 0.00005

S17 moved by 0.00005 0.01500 0.00000; energy -127952.159776
F1 0.00028 0.00118 -0.00115
F2 0.00020 0.00266 -0.00538
F3 0.00018 0.00080 -0.00052
F4 -0.00017 0.00013 0.00050
F5 -0.00152 0.00031 0.00067
F6 0.00089 0.00035 0.00059
S1 0.00008 0.00125 -0.00057
S2 -0.00056 -0.00017 -0.00084
S3 0.00381 0.00787 0.00580
S4 0.00032 0.00017 0.00056
S5 0.00058 0.00017 -0.00033
S6 0.00087 -0.00211 -0.00100
S7 -0.00032 0.00001 -0.00137
S8 -0.00068 0.00415 -0.01054
S9 0.00019 -0.00005 0.00048
S10 0.00009 -0.00012 0.00043
S11 0.00000 0.00044 -0.00056
S12 -0.00039 0.00008 -0.00093
S13 0.00014 -0.00007 0.00050
S14 -0.00027 0.00019 -0.00041
S15 -0.00124 0.00981 -0.00058
S16 -0.00017 -0.00108 -0.00059
S17 -0.02274 -0.08758 0.07917
S18 0.00390 -0.00502 0.00227
S19 0.00004 -0.00004 0.00053
S20 0.00012 -0.00013 0.00064
S21 0.00017 0.00013 -0.00060
S22 0.00045 0.00038 -0.00079
S23 0.00002 -0.00015 0.00038
S24 0.00001 0.00024 -0.00062
Sb1 -0.00099 0.00000 0.00201
Sb2 0.01245 0.01534 -0.00413
Sb3 0.00029 0.00017 0.00187
Sb4 0.00045 -0.00027 0.00065
Sb5 0.00407 0.05311 -0.06279
Sb6 -0.00029 -0.00162 -0.00252
W1 -0.00026 0.00008 -0.00025
W2 -0.00001 -0.00020 -0.00020
W3 -0.00006 -0.00029 -0.00017
W4 0.00011 -0.00003 -0.00022
W5 -0.00007 -0.00005 0.00027
W6 0.00004 -0.00003 -0.00026

S17 moved by -0.00005 -0.01500 0.00000; energy -127952.159812
F1 -0.00012 -0.00143 0.00077
F2 0.00091 -0.00255 0.00522
F3 -0.00115 -0.00069 0.00060
F4 0.00015 -0.00041 -0.00038
F5 0.00074 -0.00069 -0.00076
F6 0.00049 0.00016 -0.00041
S1 0.00016 0.00136 -0.00051
S2 -0.00042 -0.00044 -0.00014
S3 -0.00360 -0.00665 -0.00482
S4 0.00025 0.00024 0.00051
S5 0.00056 0.00030 -0.00053
S6 -0.00144 0.00112 0.00126
S7 -0.00026 -0.00015 -0.00113
S8 0.00111 -0.00376 0.01015
S9 0.00017 -0.00005 0.00040
S10 0.00012 -0.00008 0.00028
S11 -0.00007 0.00024 -0.00057
S12 0.00006 0.00036 -0.00039
S13 0.00009 -0.00009 0.00047
S14 -0.00006 0.00048 -0.00043
S15 0.00067 -0.00717 -0.00006
S16 -0.00018 -0.00106 -0.00052
S17 0.02272 0.08421 -0.07608
S18 -0.00306 0.00233 -0.00146
S19 0.00005 -0.00009 0.00041
S20 0.00009 -0.00012 0.00062
S21 -0.00006 0.00011 -0.00023
S22 -0.00051 0.00027 -0.00017
S23 0.00005 -0.00017 0.00033
S24 -0.00001 0.00009 -0.00067
Sb1 -0.00016 -0.00014 0.00131
Sb2 -0.01334 -0.01451 0.00433
Sb3 -0.00008 -0.00092 0.00085
Sb4 0.00056 -0.00003 0.00013
Sb5 -0.00386 -0.05113 0.06131
Sb6 -0.00019 0.00129 -0.00008
W1 -0.00006 -0.00005 -0.00002
W2 -0.00001 0.00001 0.00032
W3 -0.00005 -0.00016 0.00001
W4 -0.00014 -0.00028 0.00021
W5 -0.00014 0.00011 -0.00026
W6 0.00000 0.00011 0.00010

S17 moved by 0.00204 0.00133 0.01480; energy -127952.159560
F1 -0.00015 -0.00153 0.00064
F2 0.00089 -0.00322 0.00811
F3 -0.00066 -0.00150 0.00115
F4 -0.00004 0.00008 -0.00045
F5 -0.00149 0.00267 0.00002
F6 0.00056 0.00059 -0.00058
S1 0.00021 0.00156 -0.00049
S2 -0.00061 -0.00065 -0.00061
S3 0.00601 0.00558 -0.00175
S4 0.00019 0.00023 0.00048
S5 0.00066 -0.00035 0.00032
S6 0.00623 0.00019 -0.00265
S7 -0.00052 -0.00007 -0.00002
S8 -0.00081 -0.00731 -0.00688
S9 0.00015 -0.00005 0.00038
S10 0.00015 -0.00005 0.00023
S11 -0.00002 0.00027 -0.00062
S12 -0.00007 0.00026 -0.00070
S13 0.00008 -0.00009 0.00041
S14 -0.00019 0.00043 -0.00057
S15 -0.00056 0.00284 -0.00221
S16 -0.00014 -0.00096 -0.00038
S17 -0.02381 0.06321 -0.12082
S18 0.00153 -0.00249 0.00207
S19 0.00007 -0.00012 0.00035
S20 0.00005 -0.00012 0.00052
S21 0.00010 0.00006 -0.00045
S22 -0.00083 0.00029 0.00026
S23 0.00007 -0.00014 0.00027
S24 0.00017 0.00007 -0.00051
Sb1 -0.00070 -0.00098 0.00027
Sb2 0.01680 0.00262 0.01796
Sb3 0.00045 0.00002 -0.00045
Sb4 0.00043 0.00012 -0.00034
Sb5 -0.00426 -0.05823 0.10491
Sb6 0.00041 -0.00281 0.00103
W1 -0.00016 -0.00011 0.00011
W2 -0.00010 0.00013 0.00064
W3 0.00000 -0.00012 0.00006
W4 0.00002 -0.00039 0.00052
W5 -0.00022 0.00002 -0.00042
W6 0.00011 0.00006 0.00017

S17 moved by -0.00204 -0.00133 -0.01480; energy -127952.159545
F1 0.00030 0.00132 -0.00102
F2 0.00022 0.00331 -0.00812
F3 -0.00027 0.00166 -0.00107
F4 0.00002 -0.00035 0.00059
F5 0.00072 -0.00306 -0.00014
F6 0.00083 -0.00008 0.00078
S1 0.00003 0.00105 -0.00059
S2 -0.00038 0.00003 -0.00038
S3 -0.00573 -0.00448 0.00273
S4 0.00038 0.00017 0.00060
S5 0.00048 0.00079 -0.00117
S6 -0.00701 -0.00117 0.00298
S7 -0.00008 -0.00006 -0.00245
S8 0.00122 0.00761 0.00685
S9 0.00022 -0.00005 0.00050
S10 0.00006 -0.00014 0.00047
S11 -0.00005 0.00041 -0.00050
S12 -0.00025 0.00019 -0.00062
S13 0.00014 -0.00007 0.00056
S14 -0.00014 0.00025 -0.00028
S15 -0.00004 -0.00034 0.00157
S16 -0.00021 -0.00118 -0.00073
S17 0.02379 -0.06876 0.12400
S18 -0.00071 -0.00020 -0.00126
S19 0.00002 -0.00001 0.00059
S20 0.00015 -0.00012 0.00074
S21 0.00002 0.00018 -0.00038
S22 0.00077 0.00037 -0.00123
S23 -0.00001 -0.00018 0.00044
S24 -0.00018 0.00026 -0.00079
Sb1 -0.00045 0.00068 0.00299
Sb2 -0.01783 -0.00191 -0.01737
Sb3 -0.00024 -0.00072 0.00316
Sb4 0.00058 -0.00043 0.00113
Sb5 0.00479 0.06292 -0.10739
Sb6 -0.00090 0.00247 -0.00366
W1 -0.00016 0.00013 -0.00038
W2 0.00008 -0.00032 -0.00052
W3 -0.00011 -0.00033 -0.00022
W4 -0.00004 0.00008 -0.00054
W5 0.00001 0.00005 0.00043
W6 -0.00007 0.00003 -0.00034

S18 moved by 0.01500 -0.00001 -0.00001; energy -127952.159211
F1 -0.00051 0.00031 -0.00032
F2 0.00051 -0.00009 -0.00024
F3 -0.00018 0.00031 -0.00094
F4 0.00040 0.00003 0.00047
F5 0.00026 0.00102 -0.00007
F6 0.00032 0.00025 -0.00020
S1 0.00015 0.00133 -0.00055
S2 -0.00050 -0.00035 -0.00040
S3 0.02158 0.01219 0.01743
S4 0.00027 0.00019 0.00053
S5 0.00058 0.00018 -0.00036
S6 -0.00418 -0.00202 -0.00076
S7 -0.00030 -0.00008 -0.00115
S8 0.00104 -0.01298 0.03098
S9 0.00018 -0.00005 0.00034
S10 0.00014 -0.00012 0.00034
S11 0.00023 0.00033 -0.00043
S12 -0.00010 0.00031 -0.00067
S13 0.00012 -0.00007 0.00056
S14 0.00123 0.00037 0.00135
S15 0.14532 0.00536 -0.01987
S16 -0.00024 -0.00108 -0.00059
S17 0.00271 0.00252 0.00064
S18 -0.16591 -0.00540 -0.01867
S19 0.00008 -0.00010 0.00056
S20 0.00011 -0.00013 0.00058
S21 0.00022 0.00118 -0.00204
S22 -0.00013 0.00028 -0.00066
S23 0.00003 -0.00017 0.00036
S24 0.00000 0.00008 -0.00039
Sb1 0.00003 -0.00018 0.00274
Sb2 -0.00038 -0.00109 -0.00484
Sb3 0.00015 -0.00029 0.00106
Sb4 0.00049 -0.00005 0.00031
Sb5 -0.00101 -0.00082 -0.00123
Sb6 -0.00252 -0.00136 -0.00383
W1 -0.00055 0.00000 -0.00022
W2 -0.00010 -0.00030 0.00000
W3 -0.00022 0.00042 0.00010
W4 0.00005 -0.00005 -0.00005
W5 0.00014 -0.00018 0.00003
W6 0.00050 0.00031 0.00005

S18 moved by -0.01500 0.00001 0.00001; energy -127952.159249
F1 0.00065 -0.00056 -0.00006
F2 0.00058 0.00025 -0.00006
F3 -0.00075 -0.00016 0.00099
F4 -0.00034 -0.00028 -0.00039
F5 -0.00101 -0.00138 -0.00003
F6 0.00104 0.00027 0.00039
S1 0.00010 0.00128 -0.00053
S2 -0.00048 -0.00026 -0.00058
S3 -0.02145 -0.01130 -0.01537
S4 0.00030 0.00022 0.00054
S5 0.00056 0.00028 -0.00050
S6 0.00342 0.00122 0.00107
S7 -0.00028 -0.00006 -0.00134
S8 0.00008 0.01281 -0.02993
S9 0.00018 -0.00004 0.00053
S10 0.00006 -0.00008 0.00036
S11 -0.00029 0.00035 -0.00067
S12 -0.00023 0.00014 -0.00065
S13 0.00011 -0.00009 0.00042
S14 -0.00159 0.00031 -0.00223
S15 -0.13627 -0.00526 0.01966
S16 -0.00011 -0.00106 -0.00052
S17 -0.00225 -0.00443 -0.00031
S18 0.15670 0.00564 0.01737
S19 0.00001 -0.00003 0.00037
S20 0.00009 -0.00012 0.00068
S21 -0.00012 -0.00094 0.00119
S22 0.00008 0.00037 -0.00030
S23 0.00004 -0.00015 0.00036
S24 0.00000 0.00025 -0.00089
Sb1 -0.00117 0.00002 0.00056
Sb2 -0.00052 0.00160 0.00479
Sb3 0.00006 -0.00045 0.00163
Sb4 0.00052 -0.00025 0.00047
Sb5 0.00080 0.00197 0.00227
Sb6 0.00196 0.00090 0.00110
W1 0.00022 0.00002 -0.00005
W2 0.00007 0.00011 0.00012
W3 0.00012 -0.00087 -0.00029
W4 -0.00007 -0.00026 0.00003
W5 -0.00035 0.00025 -0.00002
W6 -0.00046 -0.00023 -0.00021

S18 moved by 0.00005 0.01500 0.00000; energy -127952.158620
F1 0.00016 -0.00027 0.00018
F2 0.00057 -0.00022 0.00014
F3 -0.00076 0.00024 -0.00035
F4 0.00120 0.00012 -0.00091
F5 -0.00065 0.00253 0.00089
F6 -0.00044 0.00066 -0.00072
S1 0.00015 0.00134 -0.00050
S2 -0.00044 -0.00037 -0.00022
S3 0.00607 0.19474 -0.02375
S4 0.00025 0.00023 0.00053
S5 0.00058 0.00022 -0.00038
S6 -0.00684 0.00519 0.00214
S7 -0.00027 -0.00006 -0.00114
S8 -0.01401 0.00956 -0.00465
S9 0.00019 -0.00002 0.00053
S10 0.00014 -0.00008 0.00040
S11 -0.00010 0.00031 -0.00042
S12 -0.00027 0.00020 -0.00076
S13 0.00010 -0.00003 0.00042
S14 0.00001 -0.00008 -0.00001
S15 0.02166 0.01721 -0.00618
S16 -0.00021 -0.00113 -0.00059
S17 -0.00119 -0.00468 -0.00050
S18 -0.00525 -0.24400 0.02629
S19 0.00007 -0.00006 0.00050
S20 0.00011 -0.00012 0.00054
S21 0.00054 0.00081 -0.00119
S22 0.00008 0.00024 -0.00053
S23 0.00001 -0.00015 0.00028
S24 -0.00052 0.00076 -0.00033
Sb1 -0.00018 0.00049 0.00140
Sb2 -0.00252 0.01641 0.01296
Sb3 -0.00003 -0.00060 0.00116
Sb4 0.00055 0.00003 0.00018
Sb5 0.00144 0.00298 -0.00084
Sb6 0.00014 -0.00198 -0.00440
W1 -0.00030 0.00048 -0.00051
W2 0.00001 -0.00037 -0.00036
W3 -0.00007 -0.00052 0.00037
W4 0.00020 0.00000 0.00024
W5 -0.00021 0.00009 0.00033
W6 0.00004 -0.00013 -0.00029

S18 moved by -0.00005 -0.01500 0.00000; energy -127952.158744
F1 -0.00004 0.00005 -0.00056
F2 0.00052 0.00039 -0.00044
F3 -0.00017 -0.00007 0.00038
F4 -0.00125 -0.00040 0.00109
F5 -0.00012 -0.00287 -0.00100
F6 0.00187 -0.00016 0.00095
S1 0.00009 0.00127 -0.00058
S2 -0.00053 -0.00025 -0.00074
S3 -0.00711 -0.17710 0.02323
S4 0.00032 0.00018 0.00054
S5 0.00056 0.00024 -0.00047
S6 0.00620 -0.00618 -0.00185
S7 -0.00032 -0.00008 -0.00135
S8 0.01470 -0.00946 0.00453
S9 0.00017 -0.00008 0.00034
S10 0.00007 -0.00012 0.00030
S11 0.00004 0.00037 -0.00068
S12 -0.00007 0.00025 -0.00057
S13 0.00012 -0.00013 0.00055
S14 -0.00033 0.00076 -0.00082
S15 -0.02196 -0.01486 0.00560
S16 -0.00014 -0.00101 -0.00051
S17 0.00164 0.00264 0.00077
S18 0.00704 0.22469 -0.02446
S19 0.00003 -0.00008 0.00044
S20 0.00010 -0.00013 0.00071
S21 -0.00044 -0.00058 0.00038
S22 -0.00013 0.00042 -0.00042
S23 0.00006 -0.00017 0.00043
S24 0.00053 -0.00045 -0.00100
Sb1 -0.00095 -0.00065 0.00186
Sb2 0.00150 -0.01545 -0.01227
Sb3 0.00023 -0.00014 0.00152
Sb4 0.00047 -0.00033 0.00058
Sb5 -0.00174 -0.00182 0.00198
Sb6 -0.00067 0.00164 0.00175
W1 -0.00001 -0.00045 0.00023
W2 -0.00002 0.00017 0.00049
W3 -0.00003 0.00005 -0.00052
W4 -0.00021 -0.00032 -0.00024
W5 0.00000 -0.00001 -0.00034
W6 -0.00001 0.00021 0.00011

S18 moved by 0.00204 0.00133 0.01480; energy -127952.160117
F1 -0.00008 0.00015 -0.00053
F2 0.00061 0.00035 -0.00010
F3 0.00016 0.00055 0.00070
F4 -0.00210 0.00005 0.00287
F5 0.00043 -0.00345 -0.00002
F6 0.00281 -0.00011 0.00171
S1 0.00012 0.00136 -0.00047
S2 -0.00053 -0.00035 -0.00039
S3 0.00250 -0.00093 0.02296
S4 0.00030 0.00026 0.00047
S5 0.00059 0.00009 -0.00019
S6 -0.00409 0.00270 -0.00101
S7 -0.00030 -0.00008 -0.00108
S8 0.01060 -0.00341 0.00506
S9 0.00019 -0.00001 0.00065
S10 0.00004 -0.00008 0.00039
S11 0.00037 0.00038 -0.00090
S12 -0.00038 0.00048 -0.00078
S13 0.00015 -0.00012 0.00042
S14 0.00163 0.00046 0.00190
S15 0.02702 0.00110 0.00551
S16 -0.00019 -0.00103 -0.00031
S17 0.00176 0.00099 0.00151
S18 -0.03964 0.00296 -0.03845
S19 0.00001 -0.00008 0.00057
S20 0.00012 -0.00018 0.00052
S21 -0.00163 -0.00277 0.00246
S22 0.00012 0.00049 -0.00053
S23 0.00001 -0.00019 0.00026
S24 -0.00042 0.00086 -0.00009
Sb1 -0.00046 -0.00096 0.00149
Sb2 0.00412 0.00228 -0.00910
Sb3 0.00015 -0.00002 0.00078
Sb4 0.00052 -0.00022 -0.00005
Sb5 -0.00003 0.00058 0.00025
Sb6 -0.00406 -0.00135 0.00310
W1 0.00009 -0.00008 0.00123
W2 0.00005 -0.00028 -0.00030
W3 0.00038 -0.00073 -0.00013
W4 -0.00041 -0.00010 0.00006
W5 -0.00002 0.00021 0.00048
W6 -0.00050 0.00021 -0.00094

S18 moved by -0.00204 -0.00133 -0.01480; energy -127952.160102
F1 0.00023 -0.00041 0.00015
F2 0.00049 -0.00017 -0.00019
F3 -0.00105 -0.00038 -0.00051
F4 0.00207 -0.00032 -0.00273
F5 -0.00121 0.00296 -0.00009
F6 -0.00143 0.00063 -0.00154
S1 0.00013 0.00125 -0.00061
S2 -0.00044 -0.00026 -0.00060
S3 -0.00223 0.00081 -0.02217
S4 0.00027 0.00014 0.00060
S5 0.00055 0.00037 -0.00067
S6 0.00344 -0.00371 0.00138
S7 -0.00029 -0.00006 -0.00141
S8 -0.01025 0.00354 -0.00556
S9 0.00017 -0.00009 0.00022
S10 0.00016 -0.00011 0.00032
S11 -0.00044 0.00031 -0.00021
S12 0.00004 -0.00004 -0.00053
S13 0.00007 -0.00004 0.00055
S14 -0.00202 0.00021 -0.00280
S15 -0.02786 0.00137 -0.00656
S16 -0.00015 -0.00111 -0.00079
S17 -0.00133 -0.00297 -0.00114
S18 0.04078 -0.00410 0.04015
S19 0.00008 -0.00006 0.00036
S20 0.00008 -0.00007 0.00074
S21 0.00182 0.00311 -0.00346
S22 -0.00017 0.00016 -0.00043
S23 0.00006 -0.00012 0.00045
S24 0.00042 -0.00056 -0.00122
Sb1 -0.00071 0.00081 0.00177
Sb2 -0.00495 -0.00174 0.00925
Sb3 0.00006 -0.00072 0.00193
Sb4 0.00049 -0.00010 0.00083
Sb5 -0.00022 0.00053 0.00089
Sb6 0.00355 0.00094 -0.00551
W1 -0.00040 0.00010 -0.00155
W2 -0.00007 0.00008 0.00041
W3 -0.00051 0.00031 -0.00001
W4 0.00039 -0.00021 -0.00008
W5 -0.00019 -0.00015 -0.00048
W6 0.00057 -0.00012 0.00080

S19 moved by 0.01500 -0.00001 -0.00001; energy -127952.158990
F1 0.00006 -0.00012 -0.00015
F2 0.00055 0.00007 -0.00015
F3 -0.00045 0.00007 0.00007
F4 -0.00001 -0.00014 0.00009
F5 -0.00039 -0.00021 -0.00002
F6 0.00069 0.00026 0.00012
S1 0.00041 0.00080 -0.00064
S2 -0.00050 -0.00030 -0.00026
S3 0.00016 0.00060 0.00053
S4 0.00057 0.00066 0.00151
S5 0.00058 0.00031 -0.00056
S6 -0.00037 -0.00048 0.00017
S7 -0.00030 -0.00010 -0.00154
S8 0.00022 0.00010 -0.00007
S9 0.01983 0.00197 0.00096
S10 -0.00106 -0.00132 -0.00015
S11 -0.00390 0.00218 0.00192
S12 0.00010 0.00020 -0.00097
S13 0.01913 -0.00220 0.00116
S14 -0.00318 0.00032 -0.00049
S15 -0.00029 0.00128 -0.00031
S16 -0.00018 -0.00099 -0.00049
S17 0.00022 -0.00099 0.00019
S18 0.00044 -0.00132 0.00037
S19 -0.19269 0.00056 -0.00582
S20 -0.00019 -0.00014 0.00070
S21 0.00231 -0.00514 -0.00275
S22 -0.00388 -0.00153 0.00200
S23 -0.00137 0.00113 -0.00031
S24 0.00241 0.00551 -0.00343
Sb1 -0.00058 -0.00007 0.00158
Sb2 -0.00041 0.00028 0.00008
Sb3 0.00009 -0.00039 0.00140
Sb4 0.00028 -0.00056 0.00047
Sb5 -0.00009 0.00052 0.00053
Sb6 -0.00024 -0.00016 -0.00137
W1 -0.00289 -0.00475 -0.00122
W2 0.04010 -0.02750 0.02916
W3 0.08603 -0.00041 -0.05018
W4 0.00102 -0.00016 -0.00055
W5 -0.00289 0.00470 -0.00084
W6 0.04067 0.02741 0.02927

S19 moved by -0.01500 0.00001 0.00001; energy -127952.158972
F1 0.00008 -0.00013 -0.00022
F2 0.00054 0.00010 -0.00015
F3 -0.00048 0.00007 0.00000
F4 0.00000 -0.00014 0.00003
F5 -0.00039 -0.00018 -0.00009
F6 0.00069 0.00024 0.00006
S1 -0.00017 0.00181 -0.00044
S2 -0.00048 -0.00031 -0.00072
S3 0.00016 0.00060 0.00045
S4 0.00000 -0.00026 -0.00045
S5 0.00056 0.00015 -0.00029
S6 -0.00030 -0.00051 0.00017
S7 -0.00029 -0.00004 -0.00094
S8 0.00020 0.00009 -0.00012
S9 -0.01951 -0.00162 0.00003
S10 0.00126 0.00099 0.00083
S11 0.00373 -0.00141 -0.00303
S12 -0.00045 0.00024 -0.00032
S13 -0.01893 0.00160 -0.00008
S14 0.00287 0.00036 -0.00052
S15 -0.00029 0.00122 -0.00032
S16 -0.00017 -0.00115 -0.00061
S17 0.00022 -0.00097 0.00014
S18 0.00037 -0.00136 0.00045
S19 0.19612 -0.00072 0.00124
S20 0.00038 -0.00012 0.00055
S21 -0.00234 0.00558 0.00197
S22 0.00373 0.00210 -0.00295
S23 0.00144 -0.00133 0.00101
S24 -0.00255 -0.00537 0.00220
Sb1 -0.00056 -0.00008 0.00169
Sb2 -0.00045 0.00028 0.00020
Sb3 0.00012 -0.00035 0.00131
Sb4 0.00074 0.00026 0.00031
Sb5 -0.00017 0.00057 0.00058
Sb6 -0.00025 -0.00017 -0.00122
W1 0.00264 0.00491 0.00097
W2 -0.03985 0.02686 -0.02825
W3 -0.08964 -0.00005 0.05371
W4 -0.00104 -0.00016 0.00058
W5 0.00275 -0.00476 0.00084
W6 -0.04033 -0.02685 -0.02862

S19 moved by 0.00005 0.01500 0.00000; energy -127952.158953
F1 0.00014 -0.00012 -0.00030
F2 0.00054 0.00009 -0.00017
F3 -0.00053 0.00009 -0.00007
F4 0.00004 -0.00014 -0.00002
F5 -0.00040 -0.00019 -0.00012
F6 0.00065 0.00026 0.00002
S1 0.00015 0.00170 -0.00022
S2 -0.00050 -0.00025 -0.00064
S3 0.00017 0.00062 0.00044
S4 0.00046 0.00019 0.00153
S5 0.00020 -0.00005 -0.00025
S6 -0.00032 -0.00047 0.00011
S7 -0.00036 0.00002 -0.00123
S8 0.00020 0.00007 -0.00016
S9 -0.00175 0.00456 0.00345
S10 0.00149 0.01416 0.00369
S11 -0.00180 0.00272 0.00202
S12 -0.00020 0.00069 -0.00060
S13 0.00123 0.00448 -0.00205
S14 -0.00015 -0.00281 -0.00062
S15 -0.00027 0.00125 -0.00035
S16 -0.00015 -0.00082 -0.00048
S17 0.00023 -0.00096 0.00011
S18 0.00037 -0.00133 0.00040
S19 -0.00174 -0.19803 -0.00275
S20 0.00008 -0.00135 0.00062
S21 0.00545 -0.00390 0.00188
S22 0.00183 0.00271 -0.00299
S23 -0.00078 0.01413 -0.00227
S24 -0.00539 -0.00353 -0.00293
Sb1 -0.00057 -0.00009 0.00188
Sb2 -0.00042 0.00024 0.00023
Sb3 0.00005 -0.00022 0.00134
Sb4 0.00063 -0.00006 -0.00032
Sb5 -0.00016 0.00048 0.00077
Sb6 -0.00023 -0.00016 -0.00109
W1 -0.00653 0.00170 0.00321
W2 -0.02470 0.06977 -0.05028
W3 0.00064 0.01690 -0.00112
W4 -0.00011 0.00237 -0.00010
W5 0.00592 0.00163 -0.00341
W6 0.02659 0.07367 0.05281

S19 moved by -0.00005 -0.01500 0.00000; energy -127952.158956
F1 0.00000 -0.00012 -0.00008
F2 0.00056 0.00008 -0.00012
F3 -0.00040 0.00006 0.00014
F4 -0.00005 -0.00013 0.00014
F5 -0.00038 -0.00020 0.00001
F6 0.00073 0.00025 0.00017
S1 0.00010 0.00090 -0.00087
S2 -0.00048 -0.00035 -0.00034
S3 0.00016 0.00058 0.00054
S4 0.00011 0.00022 -0.00046
S5 0.00093 0.00051 -0.00061
S6 -0.00035 -0.00052 0.00023
S7 -0.00022 -0.00016 -0.00126
S8 0.00022 0.00012 -0.00003
S9 0.00214 -0.00470 -0.00260
S10 -0.00127 -0.01382 -0.00288
S11 0.00177 -0.00204 -0.00312
S12 -0.00014 -0.00025 -0.00067
S13 -0.00097 -0.00459 0.00302
S14 -0.00019 0.00349 -0.00040
S15 -0.00031 0.00126 -0.00028
S16 -0.00020 -0.00132 -0.00062
S17 0.00021 -0.00101 0.00023
S18 0.00044 -0.00135 0.00041
S19 -0.00156 0.19785 -0.00190
S20 0.00014 0.00110 0.00065
S21 -0.00516 0.00404 -0.00269
S22 -0.00184 -0.00205 0.00205
S23 0.00086 -0.01499 0.00307
S24 0.00556 0.00396 0.00167
Sb1 -0.00058 -0.00005 0.00138
Sb2 -0.00044 0.00033 0.00005
Sb3 0.00016 -0.00053 0.00136
Sb4 0.00038 -0.00025 0.00109
Sb5 -0.00011 0.00061 0.00035
Sb6 -0.00025 -0.00017 -0.00150
W1 0.00609 -0.00155 -0.00344
W2 0.02597 -0.07224 0.05318
W3 -0.00024 -0.01737 0.00076
W4 0.00013 -0.00269 0.00010
W5 -0.00627 -0.00168 0.00346
W6 -0.02524 -0.07123 -0.05018

S19 moved by 0.00204 0.00133 0.01480; energy -127952.158598
F1 0.00018 -0.00013 -0.00043
F2 0.00053 0.00014 -0.00027
F3 -0.00060 0.00012 -0.00021
F4 0.00010 -0.00016 -0.00013
F5 -0.00039 -0.00027 -0.00016
F6 0.00057 0.00028 -0.00011
S1 0.00039 0.00173 -0.00005
S2 -0.00046 -0.00024 -0.00041
S3 0.00020 0.00057 0.00052
S4 0.00069 0.00136 0.00242
S5 0.00089 0.00046 -0.00066
S6 -0.00036 -0.00042 0.00005
S7 -0.00033 0.00018 -0.00139
S8 0.00020 0.00002 -0.00023
S9 0.00321 -0.00219 -0.01131
S10 -0.00053 -0.00186 -0.00691
S11 -0.00319 0.00325 0.00041
S12 0.00009 0.00029 -0.00300
S13 0.00333 0.00259 -0.01147
S14 -0.00083 0.00013 0.02934
S15 -0.00039 0.00115 -0.00026
S16 -0.00028 -0.00113 -0.00093
S17 0.00024 -0.00092 0.00003
S18 0.00051 -0.00131 0.00049
S19 -0.03085 -0.01843 -0.24467
S20 0.00007 -0.00015 0.00072
S21 0.00339 0.00141 0.00002
S22 -0.00285 -0.00214 0.00017
S23 -0.00092 0.00404 -0.00759
S24 0.00248 -0.00177 -0.00053
Sb1 -0.00049 -0.00011 0.00219
Sb2 -0.00043 0.00019 0.00032
Sb3 0.00020 -0.00037 0.00154
Sb4 0.00049 -0.00075 0.00027
Sb5 -0.00010 0.00061 0.00090
Sb6 -0.00022 -0.00007 -0.00084
W1 -0.00239 0.00190 0.00578
W2 0.03258 -0.04959 0.07888
W3 -0.04175 0.00085 0.07207
W4 0.00013 0.00012 0.00220
W5 -0.00111 -0.00162 0.00535
W6 0.03800 0.06225 0.08786

S19 moved by -0.00204 -0.00133 -0.01480; energy -127952.158622
F1 -0.00004 -0.00012 0.00004
F2 0.00057 0.00002 -0.00003
F3 -0.00034 0.00003 0.00027
F4 -0.00010 -0.00012 0.00024
F5 -0.00039 -0.00012 0.00004
F6 0.00080 0.00024 0.00028
S1 -0.00014 0.00085 -0.00105
S2 -0.00052 -0.00037 -0.00059
S3 0.00013 0.00063 0.00045
S4 -0.00015 -0.00099 -0.00142
S5 0.00024 0.00001 -0.00020
S6 -0.00031 -0.00057 0.00028
S7 -0.00025 -0.00031 -0.00110
S8 0.00022 0.00016 0.00003
S9 -0.00288 0.00203 0.01204
S10 0.00075 0.00158 0.00748
S11 0.00312 -0.00258 -0.00148
S12 -0.00043 0.00016 0.00166
S13 -0.00316 -0.00270 0.01232
S14 0.00047 0.00054 -0.02922
S15 -0.00020 0.00135 -0.00037
S16 -0.00007 -0.00102 -0.00017
S17 0.00020 -0.00104 0.00029
S18 0.00031 -0.00137 0.00032
S19 0.02934 0.01731 0.23820
S20 0.00013 -0.00010 0.00052
S21 -0.00327 -0.00123 -0.00085
S22 0.00281 0.00283 -0.00109
S23 0.00100 -0.00426 0.00820
S24 -0.00253 0.00214 -0.00078
Sb1 -0.00065 -0.00003 0.00110
Sb2 -0.00043 0.00037 -0.00002
Sb3 0.00001 -0.00038 0.00117
Sb4 0.00053 0.00046 0.00054
Sb5 -0.00016 0.00048 0.00023
Sb6 -0.00026 -0.00025 -0.00172
W1 0.00218 -0.00192 -0.00602
W2 -0.03112 0.04678 -0.07649
W3 0.03965 -0.00130 -0.07092
W4 -0.00021 -0.00043 -0.00219
W5 0.00102 0.00171 -0.00533
W6 -0.03588 -0.05846 -0.08467

S20 moved by 0.01500 -0.00001 -0.00001; energy -127952.158985
F1 0.00012 -0.00013 -0.00028
F2 0.00054 0.00003 -0.00020
F3 -0.00052 0.00008 -0.00007
F4 0.00004 -0.00015 -0.00003
F5 -0.00039 -0.00021 -0.00010
F6 0.00066 0.00026 0.00002
S1 0.00018 0.00155 -0.00058
S2 -0.00060 -0.00035 -0.00039
S3 0.00018 0.00059 0.00046
S4 0.00031 0.00013 0.00046
S5 0.00058 0.00027 -0.00025
S6 -0.00035 -0.00049 0.00013
S7 0.00031 -0.00067 0.00014
S8 0.00022 0.00010 -0.00013
S9 -0.00109 0.00110 -0.00013
S10 0.01949 -0.00196 0.00115
S11 0.00234 0.00565 -0.00301
S12 -0.00307 0.00020 -0.00087
S13 -0.00121 -0.00122 -0.00003
S14 0.00014 0.00037 -0.00064
S15 -0.00029 0.00122 -0.00032
S16 -0.00016 -0.00117 -0.00064
S17 0.00024 -0.00096 0.00011
S18 0.00042 -0.00134 0.00043
S19 -0.00025 -0.00010 0.00048
S20 -0.19335 0.00161 -0.00767
S21 -0.00408 -0.00184 0.00197
S22 0.00226 -0.00475 -0.00318
S23 0.01899 0.00162 0.00100
S24 -0.00396 0.00210 0.00183
Sb1 -0.00057 -0.00006 0.00185
Sb2 -0.00044 0.00027 0.00025
Sb3 0.00028 -0.00023 0.00169
Sb4 0.00058 0.00008 0.00022
Sb5 -0.00018 0.00051 0.00064
Sb6 -0.00024 -0.00013 -0.00108
W1 0.04170 -0.02866 0.03002
W2 -0.00296 -0.00495 -0.00092
W3 0.00087 -0.00021 -0.00064
W4 0.08507 -0.00009 -0.04995
W5 0.04089 0.02717 0.02928
W6 -0.00273 0.00474 -0.00101

S20 moved by -0.01500 0.00001 0.00001; energy -127952.158966
F1 0.00002 -0.00012 -0.00009
F2 0.00055 0.00013 -0.00009
F3 -0.00042 0.00007 0.00013
F4 -0.00005 -0.00013 0.00015
F5 -0.00039 -0.00018 -0.00001
F6 0.00073 0.00025 0.00017
S1 0.00006 0.00105 -0.00049
S2 -0.00038 -0.00027 -0.00058
S3 0.00015 0.00061 0.00052
S4 0.00025 0.00028 0.00061
S5 0.00056 0.00019 -0.00060
S6 -0.00032 -0.00050 0.00021
S7 -0.00089 0.00054 -0.00265
S8 0.00021 0.00009 -0.00006
S9 0.00145 -0.00107 0.00098
S10 -0.01932 0.00131 -0.00035
S11 -0.00254 -0.00516 0.00195
S12 0.00275 0.00025 -0.00061
S13 0.00143 0.00092 0.00099
S14 -0.00048 0.00031 -0.00017
S15 -0.00029 0.00128 -0.00032
S16 -0.00019 -0.00097 -0.00046
S17 0.00021 -0.00100 0.00022
S18 0.00040 -0.00134 0.00039
S19 0.00032 -0.00004 0.00046
S20 0.19689 -0.00182 0.00343
S21 0.00408 0.00199 -0.00279
S22 -0.00244 0.00560 0.00229
S23 -0.01897 -0.00148 -0.00019
S24 0.00385 -0.00168 -0.00311
Sb1 -0.00058 -0.00009 0.00141
Sb2 -0.00042 0.00030 0.00003
Sb3 -0.00008 -0.00051 0.00101
Sb4 0.00043 -0.00039 0.00055
Sb5 -0.00008 0.00058 0.00047
Sb6 -0.00024 -0.00019 -0.00151
W1 -0.04174 0.02820 -0.02949
W2 0.00300 0.00488 0.00105
W3 -0.00096 -0.00025 0.00053
W4 -0.08858 -0.00024 0.05361
W5 -0.04083 -0.02664 -0.02847
W6 0.00284 -0.00478 0.00086

S20 moved by 0.00005 0.01500 0.00000; energy -127952.158941
F1 0.00004 -0.00012 -0.00016
F2 0.00055 0.00008 -0.00012
F3 -0.00044 0.00007 0.00006
F4 -0.00002 -0.00013 0.00008
F5 -0.00039 -0.00017 -0.00006
F6 0.00069 0.00027 0.00010
S1 0.00019 0.00114 -0.00062
S2 -0.00048 -0.00027 -0.00064
S3 0.00017 0.00066 0.00063
S4 0.00016 0.00030 0.00049
S5 0.00083 0.00055 -0.00008
S6 -0.00034 -0.00054 0.00019
S7 -0.00083 0.00002 -0.00256
S8 0.00021 0.00012 -0.00008
S9 -0.00087 0.01371 -0.00271
S10 0.00191 0.00450 -0.00234
S11 -0.00554 -0.00364 -0.00298
S12 -0.00010 -0.00290 -0.00071
S13 0.00122 0.01502 0.00360
S14 -0.00019 0.00084 -0.00038
S15 -0.00029 0.00123 -0.00033
S16 -0.00017 -0.00120 -0.00062
S17 0.00021 -0.00099 0.00017
S18 0.00041 -0.00134 0.00035
S19 0.00004 -0.00129 0.00056
S20 -0.00062 -0.19960 0.00093
S21 0.00197 0.00240 -0.00283
S22 0.00543 -0.00353 0.00187
S23 -0.00166 0.00434 0.00300
S24 -0.00182 0.00258 0.00183
Sb1 -0.00058 -0.00008 0.00154
Sb2 -0.00043 0.00032 0.00014
Sb3 0.00000 -0.00042 0.00130
Sb4 0.00050 -0.00021 0.00094
Sb5 -0.00014 0.00055 0.00048
Sb6 -0.00024 -0.00019 -0.00132
W1 -0.02632 0.07354 -0.05215
W2 -0.00620 0.00174 0.00345
W3 -0.00002 0.00240 -0.00009
W4 0.00078 0.01696 -0.00050
W5 0.02627 0.07182 0.05302
W6 0.00611 0.00146 -0.00347

S20 moved by -0.00005 -0.01500 0.00000; energy -127952.158944
F1 0.00009 -0.00013 -0.00022
F2 0.00055 0.00008 -0.00018
F3 -0.00049 0.00008 0.00000
F4 0.00001 -0.00015 0.00004
F5 -0.00039 -0.00022 -0.00005
F6 0.00069 0.00024 0.00009
S1 0.00006 0.00147 -0.00045
S2 -0.00050 -0.00034 -0.00033
S3 0.00016 0.00054 0.00035
S4 0.00040 0.00010 0.00058
S5 0.00030 -0.00010 -0.00080
S6 -0.00033 -0.00045 0.00014
S7 0.00025 -0.00018 0.00007
S8 0.00021 0.00007 -0.00011
S9 0.00124 -0.01434 0.00370
S10 -0.00168 -0.00465 0.00302
S11 0.00566 0.00442 0.00190
S12 -0.00025 0.00335 -0.00080
S13 -0.00098 -0.01463 -0.00251
S14 -0.00014 -0.00016 -0.00041
S15 -0.00029 0.00127 -0.00031
S16 -0.00017 -0.00094 -0.00048
S17 0.00024 -0.00098 0.00016
S18 0.00041 -0.00134 0.00046
S19 0.00006 0.00115 0.00038
S20 -0.00259 0.19945 -0.00531
S21 -0.00182 -0.00216 0.00201
S22 -0.00530 0.00409 -0.00280
S23 0.00175 -0.00470 -0.00230
S24 0.00185 -0.00225 -0.00311
Sb1 -0.00056 -0.00006 0.00172
Sb2 -0.00043 0.00025 0.00015
Sb3 0.00021 -0.00032 0.00141
Sb4 0.00052 -0.00008 -0.00017
Sb5 -0.00012 0.00054 0.00064
Sb6 -0.00025 -0.00013 -0.00127
W1 0.02735 -0.07593 0.05472
W2 0.00605 -0.00181 -0.00329
W3 -0.00004 -0.00285 -0.00006
W4 -0.00032 -0.01728 0.00027
W5 -0.02518 -0.06945 -0.05025
W6 -0.00621 -0.00148 0.00337

S20 moved by 0.00204 0.00133 0.01480; energy -127952.158596
F1 0.00020 -0.00013 -0.00045
F2 0.00053 -0.00001 -0.00030
F3 -0.00061 0.00011 -0.00025
F4 0.00013 -0.00015 -0.00020
F5 -0.00040 -0.00023 -0.00020
F6 0.00055 0.00029 -0.00016
S1 0.00004 0.00165 -0.00078
S2 -0.00043 -0.00033 -0.00051
S3 0.00015 0.00065 0.00036
S4 0.00044 0.00019 0.00051
S5 0.00085 0.00037 -0.00031
S6 -0.00035 -0.00051 0.00011
S7 0.00172 -0.00125 0.00157
S8 0.00020 0.00013 -0.00011
S9 -0.00074 0.00407 -0.00754
S10 0.00353 0.00294 -0.01182
S11 0.00226 -0.00168 -0.00042
S12 -0.00051 -0.00024 0.02915
S13 -0.00051 -0.00199 -0.00707
S14 0.00023 0.00041 -0.00273
S15 -0.00025 0.00119 -0.00028
S16 -0.00016 -0.00111 -0.00083
S17 0.00019 -0.00097 0.00005
S18 0.00036 -0.00143 0.00031
S19 0.00008 -0.00019 0.00056
S20 -0.03278 -0.01500 -0.24508
S21 -0.00268 -0.00231 0.00027
S22 0.00346 0.00152 0.00008
S23 0.00288 -0.00186 -0.01118
S24 -0.00305 0.00313 0.00045
Sb1 -0.00054 -0.00003 0.00224
Sb2 -0.00041 0.00032 0.00043
Sb3 0.00030 -0.00038 0.00171
Sb4 0.00042 -0.00029 -0.00010
Sb5 -0.00023 0.00056 0.00073
Sb6 -0.00022 -0.00014 -0.00068
W1 0.03342 -0.05053 0.07897
W2 -0.00240 0.00175 0.00583
W3 0.00021 -0.00014 0.00218
W4 -0.04233 0.00135 0.07245
W5 0.03747 0.06200 0.08797
W6 -0.00103 -0.00177 0.00506

S20 moved by -0.00204 -0.00133 -0.01480; energy -127952.158615
F1 -0.00005 -0.00012 0.00007
F2 0.00056 0.00017 0.00000
F3 -0.00033 0.00004 0.00031
F4 -0.00014 -0.00013 0.00030
F5 -0.00038 -0.00017 0.00008
F6 0.00082 0.00022 0.00034
S1 0.00021 0.00095 -0.00030
S2 -0.00054 -0.00028 -0.00047
S3 0.00018 0.00055 0.00061
S4 0.00012 0.00021 0.00057
S5 0.00027 0.00008 -0.00058
S6 -0.00032 -0.00048 0.00023
S7 -0.00236 0.00115 -0.00414
S8 0.00022 0.00007 -0.00007
S9 0.00111 -0.00408 0.00831
S10 -0.00337 -0.00309 0.01240
S11 -0.00237 0.00241 -0.00071
S12 0.00017 0.00067 -0.02950
S13 0.00075 0.00174 0.00792
S14 -0.00057 0.00027 0.00186
S15 -0.00034 0.00131 -0.00035
S16 -0.00019 -0.00103 -0.00028
S17 0.00025 -0.00099 0.00027
S18 0.00046 -0.00126 0.00050
S19 0.00001 0.00006 0.00036
S20 0.03141 0.01373 0.23897
S21 0.00280 0.00258 -0.00108
S22 -0.00351 -0.00093 -0.00103
S23 -0.00284 0.00148 0.01174
S24 0.00304 -0.00281 -0.00169
Sb1 -0.00060 -0.00011 0.00105
Sb2 -0.00045 0.00024 -0.00013
Sb3 -0.00009 -0.00038 0.00099
Sb4 0.00059 -0.00001 0.00091
Sb5 -0.00004 0.00053 0.00039
Sb6 -0.00026 -0.00019 -0.00189
W1 -0.03227 0.04795 -0.07706
W2 0.00249 -0.00198 -0.00568
W3 -0.00036 -0.00031 -0.00230
W4 0.04030 -0.00168 -0.07115
W5 -0.03557 -0.05825 -0.08459
W6 0.00120 0.00187 -0.00521

S21 moved by 0.01500 -0.00001 -0.00001; energy -127952.158966
F1 0.00002 -0.00011 -0.00010
F2 0.00055 0.00010 -0.00009
F3 -0.00044 0.00007 0.00009
F4 -0.00005 -0.00013 0.00016
F5 -0.00038 -0.00018 0.00000
F6 0.00075 0.00024 0.00022
S1 0.00007 0.00132 -0.00052
S2 -0.00047 -0.00030 -0.00047
S3 -0.00004 0.00025 -0.00110
S4 0.00031 0.00020 0.00049
S5 0.00057 0.00021 -0.00039
S6 -0.00038 -0.00041 0.00015
S7 -0.00029 -0.00010 -0.00121
S8 0.00016 -0.00006 0.00010
S9 -0.00288 -0.00009 0.00080
S10 0.00237 -0.00528 0.00302
S11 0.01898 0.00240 -0.00105
S12 -0.00150 -0.00086 -0.00014
S13 -0.00396 -0.00193 -0.00178
S14 0.01943 -0.00185 -0.00119
S15 -0.00006 0.00133 -0.00056
S16 -0.00018 -0.00104 -0.00049
S17 0.00026 -0.00087 0.00019
S18 0.00059 -0.00086 -0.00140
S19 0.00231 0.00513 0.00301
S20 -0.00403 0.00184 -0.00176
S21 -0.19583 0.00082 0.01012
S22 -0.00031 0.00031 -0.00051
S23 0.00040 -0.00016 0.00056
S24 -0.00129 0.00131 -0.00009
Sb1 -0.00058 -0.00010 0.00140
Sb2 -0.00026 0.00020 -0.00033
Sb3 0.00008 -0.00037 0.00122
Sb4 0.00049 -0.00017 0.00030
Sb5 -0.00009 0.00055 0.00086
Sb6 -0.00025 -0.00022 -0.00156
W1 0.04186 0.02817 -0.03056
W2 -0.00283 0.00464 0.00102
W3 0.04190 -0.02897 -0.03072
W4 -0.00301 -0.00497 0.00112
W5 0.00083 -0.00001 0.00050
W6 0.08718 -0.00006 0.05069

S21 moved by -0.01500 0.00001 0.00001; energy -127952.158948
F1 0.00012 -0.00013 -0.00028
F2 0.00054 0.00007 -0.00020
F3 -0.00050 0.00008 -0.00003
F4 0.00004 -0.00014 -0.00005
F5 -0.00039 -0.00021 -0.00011
F6 0.00064 0.00026 -0.00004
S1 0.00017 0.00129 -0.00056
S2 -0.00050 -0.00031 -0.00051
S3 0.00038 0.00096 0.00207
S4 0.00026 0.00020 0.00059
S5 0.00056 0.00025 -0.00047
S6 -0.00029 -0.00057 0.00018
S7 -0.00030 -0.00003 -0.00128
S8 0.00026 0.00025 -0.00028
S9 0.00326 -0.00001 0.00024
S10 -0.00230 0.00528 -0.00238
S11 -0.01908 -0.00127 -0.00017
S12 0.00117 0.00117 -0.00117
S13 0.00407 0.00168 0.00274
S14 -0.01978 0.00208 0.00026
S15 -0.00052 0.00118 -0.00007
S16 -0.00016 -0.00110 -0.00061
S17 0.00019 -0.00109 0.00014
S18 0.00024 -0.00183 0.00223
S19 -0.00235 -0.00546 -0.00214
S20 0.00414 -0.00199 0.00301
S21 0.19938 -0.00058 -0.00539
S22 0.00024 0.00035 -0.00045
S23 -0.00035 -0.00016 0.00012
S24 0.00128 -0.00086 -0.00119
Sb1 -0.00056 -0.00005 0.00187
Sb2 -0.00060 0.00036 0.00063
Sb3 0.00013 -0.00038 0.00149
Sb4 0.00053 -0.00014 0.00048
Sb5 -0.00018 0.00055 0.00026
Sb6 -0.00024 -0.00011 -0.00103
W1 -0.04189 -0.02766 0.02948
W2 0.00288 -0.00497 -0.00091
W3 -0.04174 0.02803 0.02977
W4 0.00305 0.00478 -0.00114
W5 -0.00103 0.00008 -0.00055
W6 -0.09074 0.00017 -0.05459

S21 moved by 0.00005 0.01500 0.00000; energy -127952.158908
F1 0.00006 -0.00015 -0.00016
F2 0.00055 0.00006 -0.00013
F3 -0.00047 0.00005 0.00003
F4 0.00004 -0.00013 0.00003
F5 -0.00039 -0.00003 -0.00006
F6 0.00065 0.00026 0.00006
S1 0.00013 0.00125 -0.00060
S2 -0.00048 -0.00031 -0.00045
S3 -0.00065 0.00166 0.00329
S4 0.00029 0.00021 0.00055
S5 0.00058 0.00026 -0.00042
S6 -0.00027 -0.00050 -0.00006
S7 -0.00028 -0.00009 -0.00122
S8 0.00022 0.00010 -0.00007
S9 0.00018 -0.00332 0.00045
S10 0.00565 -0.00404 -0.00217
S11 -0.00135 0.00492 -0.00296
S12 0.00085 0.01538 -0.00350
S13 0.00196 0.00219 0.00286
S14 0.00121 0.00488 0.00212
S15 -0.00007 0.00109 -0.00031
S16 -0.00017 -0.00108 -0.00056
S17 0.00027 -0.00097 0.00010
S18 0.00146 -0.00064 -0.00277
S19 -0.00522 -0.00395 0.00289
S20 -0.00180 0.00217 -0.00180
S21 -0.00173 -0.20426 0.00107
S22 -0.00004 -0.00083 -0.00051
S23 0.00002 0.00037 0.00031
S24 -0.00088 0.01459 0.00223
Sb1 -0.00057 -0.00001 0.00158
Sb2 -0.00078 0.00007 0.00072
Sb3 0.00009 -0.00040 0.00131
Sb4 0.00051 -0.00009 0.00039
Sb5 -0.00015 0.00068 0.00078
Sb6 -0.00029 -0.00029 -0.00120
W1 0.02701 0.07454 -0.05458
W2 0.00606 0.00155 0.00361
W3 -0.02623 0.07348 0.05246
W4 -0.00629 0.00156 -0.00356
W5 -0.00008 0.00275 0.00004
W6 0.00038 0.01704 0.00018

S21 moved by -0.00005 -0.01500 0.00000; energy -127952.158904
F1 0.00008 -0.00010 -0.00022
F2 0.00055 0.00011 -0.00017
F3 -0.00047 0.00010 0.00003
F4 -0.00005 -0.00015 0.00008
F5 -0.00039 -0.00037 -0.00006
F6 0.00073 0.00024 0.00012
S1 0.00012 0.00136 -0.00048
S2 -0.00050 -0.00030 -0.00053
S3 0.00097 -0.00048 -0.00230
S4 0.00027 0.00019 0.00052
S5 0.00055 0.00021 -0.00043
S6 -0.00040 -0.00048 0.00039
S7 -0.00031 -0.00004 -0.00127
S8 0.00020 0.00008 -0.00012
S9 0.00017 0.00322 0.00061
S10 -0.00527 0.00374 0.00283
S11 0.00131 -0.00428 0.00186
S12 -0.00117 -0.01438 0.00208
S13 -0.00170 -0.00236 -0.00191
S14 -0.00150 -0.00415 -0.00295
S15 -0.00051 0.00142 -0.00034
S16 -0.00018 -0.00106 -0.00055
S17 0.00018 -0.00099 0.00023
S18 -0.00066 -0.00203 0.00361
S19 0.00549 0.00392 -0.00199
S20 0.00205 -0.00242 0.00305
S21 -0.00166 0.20453 0.00381
S22 0.00000 0.00149 -0.00046
S23 0.00005 -0.00069 0.00035
S24 0.00088 -0.01481 -0.00362
Sb1 -0.00058 -0.00013 0.00170
Sb2 -0.00008 0.00050 -0.00042
Sb3 0.00012 -0.00034 0.00139
Sb4 0.00051 -0.00021 0.00039
Sb5 -0.00011 0.00041 0.00035
Sb6 -0.00020 -0.00003 -0.00137
W1 -0.02597 -0.07213 0.05145
W2 -0.00622 -0.00187 -0.00354
W3 0.02748 -0.07635 -0.05549
W4 0.00613 -0.00175 0.00350
W5 -0.00008 -0.00268 -0.00004
W6 0.00019 -0.01695 -0.00013

S21 moved by 0.00204 0.00133 0.01480; energy -127952.158574
F1 0.00021 -0.00015 -0.00045
F2 0.00054 0.00002 -0.00029
F3 -0.00061 0.00009 -0.00024
F4 0.00018 -0.00015 -0.00030
F5 -0.00043 -0.00025 -0.00019
F6 0.00050 0.00030 -0.00025
S1 0.00010 0.00120 -0.00070
S2 -0.00046 -0.00030 -0.00054
S3 -0.00184 0.00176 0.00572
S4 0.00031 0.00012 0.00062
S5 0.00058 0.00016 -0.00046
S6 -0.00029 -0.00062 0.00011
S7 -0.00030 0.00000 -0.00145
S8 0.00007 0.00021 -0.00024
S9 -0.00005 -0.00010 0.03012
S10 -0.00168 -0.00348 0.00100
S11 0.00209 0.00349 -0.01280
S12 0.00017 0.00424 -0.00839
S13 0.00217 0.00224 0.00099
S14 0.00214 -0.00220 -0.01228
S15 -0.00008 0.00145 -0.00012
S16 -0.00016 -0.00106 -0.00065
S17 0.00024 -0.00115 0.00014
S18 -0.00109 -0.00200 0.00317
S19 -0.00245 0.00259 0.00157
S20 0.00175 -0.00208 0.00065
S21 -0.01856 -0.01880 -0.24618
S22 -0.00017 0.00021 -0.00039
S23 -0.00027 -0.00013 -0.00185
S24 0.00024 -0.00106 -0.00783
Sb1 -0.00055 -0.00001 0.00234
Sb2 -0.00081 0.00044 0.00065
Sb3 0.00011 -0.00024 0.00166
Sb4 0.00053 -0.00021 0.00055
Sb5 -0.00014 0.00047 0.00006
Sb6 -0.00015 -0.00010 -0.00053
W1 -0.02163 -0.04097 0.06933
W2 0.00141 0.00319 0.00597
W3 -0.02610 0.05426 0.07900
W4 0.00044 -0.00293 0.00553
W5 -0.00004 0.00030 0.00237
W6 0.06408 0.00128 0.08457

S21 moved by -0.00204 -0.00133 -0.01480; energy -127952.158550
F1 -0.00008 -0.00010 0.00008
F2 0.00056 0.00014 0.00000
F3 -0.00033 0.00006 0.00031
F4 -0.00019 -0.00012 0.00042
F5 -0.00035 -0.00014 0.00008
F6 0.00088 0.00021 0.00043
S1 0.00014 0.00141 -0.00038
S2 -0.00052 -0.00031 -0.00044
S3 0.00208 -0.00051 -0.00459
S4 0.00025 0.00029 0.00045
S5 0.00056 0.00031 -0.00040
S6 -0.00037 -0.00037 0.00024
S7 -0.00028 -0.00014 -0.00104
S8 0.00035 -0.00002 0.00006
S9 0.00044 0.00001 -0.03025
S10 0.00182 0.00327 -0.00033
S11 -0.00215 -0.00286 0.01180
S12 -0.00048 -0.00387 0.00716
S13 -0.00190 -0.00236 -0.00004
S14 -0.00251 0.00296 0.01158
S15 -0.00049 0.00105 -0.00051
S16 -0.00019 -0.00108 -0.00045
S17 0.00021 -0.00081 0.00019
S18 0.00186 -0.00072 -0.00227
S19 0.00253 -0.00268 -0.00067
S20 -0.00149 0.00178 0.00060
S21 0.02010 0.02000 0.25237
S22 0.00011 0.00044 -0.00055
S23 0.00032 -0.00019 0.00259
S24 -0.00022 0.00148 0.00666
Sb1 -0.00059 -0.00013 0.00091
Sb2 -0.00005 0.00013 -0.00035
Sb3 0.00010 -0.00051 0.00104
Sb4 0.00048 -0.00010 0.00023
Sb5 -0.00013 0.00062 0.00104
Sb6 -0.00034 -0.00023 -0.00206
W1 0.02224 0.04278 -0.07086
W2 -0.00128 -0.00336 -0.00592
W3 0.02749 -0.05754 -0.08147
W4 -0.00030 0.00261 -0.00557
W5 -0.00020 -0.00023 -0.00239
W6 -0.06808 -0.00119 -0.08774

S22 moved by 0.01500 -0.00001 -0.00001; energy -127952.158984
F1 0.00007 -0.00014 -0.00025
F2 0.00054 0.00016 -0.00027
F3 -0.00044 0.00002 0.00001
F4 0.00001 -0.00014 -0.00001
F5 -0.00039 -0.00019 -0.00010
F6 0.00066 0.00026 0.00001
S1 0.00012 0.00126 -0.00058
S2 -0.00049 -0.00029 -0.00052
S3 0.00021 0.00055 0.00060
S4 0.00027 0.00021 0.00054
S5 0.00057 0.00022 -0.00040
S6 0.00041 -0.00137 0.00136
S7 -0.00031 -0.00003 -0.00133
S8 0.00006 -0.00008 -0.00039
S9 0.00040 -0.00004 0.00075
S10 -0.00379 -0.00189 -0.00214
S11 -0.00140 0.00180 0.00006
S12 0.01863 -0.00167 -0.00133
S13 0.00252 -0.00542 0.00309
S14 -0.00150 -0.00110 0.00014
S15 -0.00026 0.00113 -0.00036
S16 -0.00017 -0.00110 -0.00060
S17 0.00053 -0.00051 -0.00072
S18 0.00030 -0.00124 0.00056
S19 -0.00381 0.00182 -0.00205
S20 0.00240 0.00514 0.00332
S21 -0.00023 0.00010 -0.00052
S22 -0.19333 0.00075 0.00630
S23 -0.00311 -0.00020 0.00023
S24 0.01938 0.00193 -0.00124
Sb1 -0.00059 -0.00012 0.00178
Sb2 -0.00064 0.00022 0.00037
Sb3 0.00011 -0.00033 0.00145
Sb4 0.00059 -0.00016 0.00044
Sb5 0.00032 0.00092 -0.00038
Sb6 -0.00020 -0.00011 -0.00111
W1 -0.00306 0.00465 0.00072
W2 0.04011 0.02771 -0.02955
W3 -0.00289 -0.00492 0.00098
W4 0.03994 -0.02787 -0.02917
W5 0.08735 0.00001 0.04979
W6 0.00112 0.00003 0.00049

S22 moved by -0.01500 0.00001 0.00001; energy -127952.158968
F1 0.00007 -0.00011 -0.00013
F2 0.00055 0.00001 -0.00002
F3 -0.00050 0.00013 0.00005
F4 -0.00002 -0.00013 0.00013
F5 -0.00039 -0.00020 -0.00002
F6 0.00072 0.00025 0.00018
S1 0.00012 0.00135 -0.00050
S2 -0.00049 -0.00032 -0.00046
S3 0.00012 0.00065 0.00037
S4 0.00029 0.00019 0.00053
S5 0.00057 0.00024 -0.00045
S6 -0.00109 0.00039 -0.00103
S7 -0.00027 -0.00011 -0.00116
S8 0.00036 0.00028 0.00020
S9 -0.00005 -0.00006 0.00008
S10 0.00389 0.00160 0.00283
S11 0.00134 -0.00099 -0.00116
S12 -0.01900 0.00167 -0.00009
S13 -0.00243 0.00545 -0.00217
S14 0.00116 0.00165 -0.00096
S15 -0.00032 0.00138 -0.00028
S16 -0.00017 -0.00104 -0.00050
S17 -0.00009 -0.00146 0.00107
S18 0.00051 -0.00145 0.00026
S19 0.00380 -0.00187 0.00297
S20 -0.00232 -0.00557 -0.00213
S21 0.00032 0.00014 -0.00032
S22 0.19673 -0.00010 -0.00171
S23 0.00319 -0.00012 0.00065
S24 -0.01943 -0.00114 -0.00016
Sb1 -0.00056 -0.00002 0.00149
Sb2 -0.00022 0.00034 -0.00008
Sb3 0.00010 -0.00042 0.00125
Sb4 0.00043 -0.00014 0.00035
Sb5 -0.00059 0.00017 0.00150
Sb6 -0.00028 -0.00021 -0.00147
W1 0.00282 -0.00476 -0.00099
W2 -0.03985 -0.02744 0.02885
W3 0.00285 0.00460 -0.00115
W4 -0.03971 0.02711 0.02836
W5 -0.09114 0.00004 -0.05349
W6 -0.00106 0.00005 -0.00069

S22 moved by 0.00005 0.01500 0.00000; energy -127952.158956
F1 0.00006 -0.00013 -0.00018
F2 0.00055 0.00008 -0.00013
F3 -0.00046 0.00007 0.00005
F4 -0.00002 -0.00014 0.00007
F5 -0.00039 -0.00020 -0.00005
F6 0.00070 0.00025 0.00011
S1 0.00011 0.00131 -0.00051
S2 -0.00049 -0.00032 -0.00048
S3 0.00012 0.00056 0.00035
S4 0.00026 0.00023 0.00058
S5 0.00057 0.00022 -0.00043
S6 -0.00052 -0.00004 -0.00055
S7 -0.00029 -0.00008 -0.00129
S8 0.00023 0.00006 -0.00024
S9 0.00020 0.00040 0.00041
S10 0.00193 0.00223 0.00281
S11 -0.00092 0.01428 0.00211
S12 0.00116 0.00477 0.00193
S13 0.00558 -0.00417 -0.00183
S14 0.00115 0.01480 -0.00355
S15 -0.00034 0.00126 -0.00030
S16 -0.00016 -0.00104 -0.00052
S17 0.00017 -0.00092 0.00011
S18 0.00036 -0.00143 0.00059
S19 -0.00176 0.00233 -0.00203
S20 -0.00498 -0.00385 0.00293
S21 0.00004 -0.00104 -0.00043
S22 -0.00205 -0.19812 0.00374
S23 0.00002 -0.00351 0.00059
S24 -0.00208 0.00477 -0.00348
Sb1 -0.00057 -0.00007 0.00160
Sb2 -0.00046 0.00018 -0.00009
Sb3 0.00010 -0.00036 0.00133
Sb4 0.00050 -0.00019 0.00033
Sb5 0.00017 0.00049 0.00005
Sb6 -0.00024 -0.00017 -0.00134
W1 0.00587 0.00152 0.00331
W2 0.02702 0.07377 -0.05326
W3 -0.00640 0.00154 -0.00350
W4 -0.02525 0.07101 0.05053
W5 0.00060 0.01725 0.00074
W6 -0.00008 0.00240 -0.00008

S22 moved by -0.00005 -0.01500 0.00000; energy -127952.158946
F1 0.00008 -0.00012 -0.00020
F2 0.00055 0.00008 -0.00017
F3 -0.00048 0.00008 0.00001
F4 0.00001 -0.00014 0.00004
F5 -0.00039 -0.00019 -0.00006
F6 0.00068 0.00026 0.00007
S1 0.00013 0.00130 -0.00057
S2 -0.00049 -0.00029 -0.00050
S3 0.00021 0.00065 0.00063
S4 0.00031 0.00018 0.00049
S5 0.00057 0.00025 -0.00042
S6 -0.00013 -0.00095 0.00090
S7 -0.00030 -0.00006 -0.00120
S8 0.00019 0.00013 0.00005
S9 0.00017 -0.00050 0.00041
S10 -0.00168 -0.00243 -0.00213
S11 0.00086 -0.01413 -0.00333
S12 -0.00147 -0.00429 -0.00324
S13 -0.00518 0.00391 0.00277
S14 -0.00146 -0.01358 0.00261
S15 -0.00025 0.00124 -0.00034
S16 -0.00018 -0.00109 -0.00059
S17 0.00028 -0.00103 0.00020
S18 0.00045 -0.00125 0.00023
S19 0.00189 -0.00246 0.00295
S20 0.00536 0.00370 -0.00170
S21 0.00008 0.00128 -0.00041
S22 -0.00145 0.19877 0.00094
S23 0.00004 0.00319 0.00032
S24 0.00210 -0.00448 0.00220
Sb1 -0.00057 -0.00008 0.00168
Sb2 -0.00040 0.00039 0.00038
Sb3 0.00011 -0.00038 0.00138
Sb4 0.00052 -0.00012 0.00045
Sb5 -0.00042 0.00061 0.00107
Sb6 -0.00024 -0.00016 -0.00124
W1 -0.00632 -0.00162 -0.00363
W2 -0.02570 -0.07163 0.05058
W3 0.00616 -0.00187 0.00330
W4 0.02655 -0.07366 -0.05336
W5 -0.00029 -0.01720 -0.00052
W6 0.00016 -0.00231 -0.00009

S22 moved by 0.00204 0.00133 0.01480; energy -127952.158622
F1 0.00007 -0.00021 -0.00021
F2 0.00054 -0.00001 -0.00005
F3 -0.00045 -0.00002 0.00002
F4 0.00004 -0.00015 -0.00001
F5 -0.00039 -0.00012 -0.00012
F6 0.00066 0.00026 0.00002
S1 0.00007 0.00141 -0.00039
S2 -0.00045 -0.00025 -0.00058
S3 0.00014 0.00049 0.00012
S4 0.00026 0.00024 0.00048
S5 0.00055 0.00030 -0.00048
S6 -0.00008 -0.00179 0.00222
S7 -0.00030 -0.00008 -0.00104
S8 0.00036 0.00014 -0.00019
S9 -0.00009 -0.00004 -0.00192
S10 0.00222 0.00245 0.00075
S11 0.00046 -0.00136 -0.00768
S12 0.00190 -0.00221 -0.01201
S13 -0.00180 -0.00352 0.00137
S14 0.00047 0.00451 -0.00821
S15 -0.00026 0.00124 -0.00057
S16 -0.00020 -0.00111 -0.00064
S17 0.00038 -0.00123 0.00081
S18 0.00021 -0.00139 0.00042
S19 0.00183 -0.00213 0.00042
S20 -0.00274 0.00259 0.00191
S21 -0.00002 -0.00001 -0.00034
S22 -0.02203 -0.01534 -0.23939
S23 0.00020 -0.00057 0.03002
S24 0.00193 0.00360 -0.01275
Sb1 -0.00056 0.00009 0.00166
Sb2 -0.00064 0.00061 0.00055
Sb3 0.00004 -0.00058 0.00134
Sb4 0.00053 -0.00016 0.00057
Sb5 -0.00178 -0.00026 0.00262
Sb6 -0.00028 -0.00013 -0.00108
W1 0.00132 0.00315 0.00600
W2 -0.02080 -0.03915 0.06779
W3 0.00050 -0.00310 0.00545
W4 -0.02467 0.05165 0.07709
W5 0.06266 0.00199 0.08370
W6 0.00020 0.00026 0.00233

S22 moved by -0.00204 -0.00133 -0.01480; energy -127952.158598
F1 0.00006 -0.00004 -0.00015
F2 0.00055 0.00018 -0.00024
F3 -0.00048 0.00017 0.00006
F4 -0.00005 -0.00013 0.00014
F5 -0.00039 -0.00026 0.00001
F6 0.00073 0.00024 0.00018
S1 0.00018 0.00121 -0.00069
S2 -0.00053 -0.00036 -0.00039
S3 0.00019 0.00071 0.00086
S4 0.00031 0.00016 0.00060
S5 0.00059 0.00016 -0.00037
S6 -0.00058 0.00076 -0.00179
S7 -0.00029 -0.00006 -0.00144
S8 0.00006 0.00006 0.00000
S9 0.00043 -0.00006 0.00282
S10 -0.00197 -0.00260 -0.00007
S11 -0.00049 0.00211 0.00668
S12 -0.00228 0.00274 0.01084
S13 0.00197 0.00336 -0.00042
S14 -0.00077 -0.00390 0.00746
S15 -0.00032 0.00127 -0.00007
S16 -0.00014 -0.00103 -0.00045
S17 0.00007 -0.00076 -0.00044
S18 0.00060 -0.00129 0.00039
S19 -0.00169 0.00193 0.00051
S20 0.00293 -0.00281 -0.00068
S21 0.00012 0.00025 -0.00048
S22 0.02337 0.01700 0.24576
S23 -0.00013 0.00027 -0.03029
S24 -0.00193 -0.00333 0.01158
Sb1 -0.00058 -0.00023 0.00157
Sb2 -0.00021 -0.00003 -0.00026
Sb3 0.00018 -0.00016 0.00135
Sb4 0.00048 -0.00014 0.00019
Sb5 0.00148 0.00133 -0.00152
Sb6 -0.00021 -0.00020 -0.00154
W1 -0.00149 -0.00309 -0.00633
W2 0.02171 0.04075 -0.06902
W3 -0.00044 0.00263 -0.00564
W4 0.02612 -0.05474 -0.07944
W5 -0.06696 -0.00190 -0.08677
W6 -0.00020 -0.00018 -0.00251

S23 moved by 0.01500 -0.00001 -0.00001; energy -127952.158960
F1 0.00001 -0.00012 -0.00007
F2 0.00055 0.00005 -0.00010
F3 -0.00041 0.00006 0.00016
F4 -0.00005 -0.00012 0.00015
F5 -0.00039 -0.00018 -0.00001
F6 0.00071 0.00026 0.00014
S1 0.00018 0.00171 -0.00157
S2 -0.00043 -0.00027 -0.00045
S3 0.00013 0.00063 0.00046
S4 0.00031 0.00018 0.00038
S5 0.00058 0.00034 -0.00047
S6 -0.00032 -0.00054 0.00023
S7 -0.00045 -0.00082 -0.00269
S8 0.00021 0.00013 0.00000
S9 -0.00002 -0.00010 0.00043
S10 -0.00135 0.00100 -0.00040
S11 -0.00388 -0.00131 0.00191
S12 0.00210 0.00562 -0.00318
S13 0.01969 0.00168 0.00055
S14 -0.00404 0.00211 0.00206
S15 -0.00026 0.00125 -0.00032
S16 -0.00020 -0.00113 -0.00032
S17 0.00020 -0.00100 0.00021
S18 0.00040 -0.00136 0.00039
S19 -0.00137 -0.00095 -0.00024
S20 0.01907 -0.00211 0.00113
S21 0.00043 0.00011 -0.00075
S22 -0.00316 0.00033 0.00002
S23 -0.19665 0.00017 -0.00180
S24 0.00222 -0.00526 -0.00309
Sb1 -0.00058 -0.00009 0.00134
Sb2 -0.00041 0.00034 0.00004
Sb3 0.00011 -0.00035 0.00089
Sb4 0.00044 -0.00014 0.00057
Sb5 -0.00013 0.00057 0.00035
Sb6 -0.00024 -0.00021 -0.00151
W1 -0.00311 0.00452 -0.00102
W2 0.04176 0.02810 0.03109
W3 -0.00311 -0.00478 -0.00111
W4 0.04127 -0.02832 0.03059
W5 0.08903 -0.00001 -0.05332
W6 0.00117 0.00001 -0.00067

S23 moved by -0.01500 0.00001 0.00001; energy -127952.158942
F1 0.00012 -0.00013 -0.00031
F2 0.00054 0.00012 -0.00019
F3 -0.00053 0.00009 -0.00010
F4 0.00004 -0.00016 -0.00003
F5 -0.00039 -0.00021 -0.00011
F6 0.00067 0.00024 0.00004
S1 0.00006 0.00089 0.00049
S2 -0.00055 -0.00034 -0.00053
S3 0.00020 0.00057 0.00052
S4 0.00025 0.00022 0.00071
S5 0.00056 0.00012 -0.00038
S6 -0.00034 -0.00045 0.00011
S7 -0.00014 0.00068 0.00020
S8 0.00022 0.00006 -0.00019
S9 0.00036 0.00000 0.00044
S10 0.00155 -0.00107 0.00109
S11 0.00371 0.00190 -0.00302
S12 -0.00256 -0.00537 0.00192
S13 -0.01950 -0.00140 0.00053
S14 0.00360 -0.00134 -0.00289
S15 -0.00032 0.00125 -0.00032
S16 -0.00014 -0.00101 -0.00078
S17 0.00024 -0.00096 0.00012
S18 0.00041 -0.00132 0.00043
S19 0.00145 0.00068 0.00116
S20 -0.01889 0.00142 0.00023
S21 -0.00033 0.00014 -0.00005
S22 0.00313 0.00033 -0.00115
S23 0.20018 -0.00050 -0.00322
S24 -0.00236 0.00579 0.00185
Sb1 -0.00056 -0.00006 0.00193
Sb2 -0.00044 0.00022 0.00025
Sb3 0.00009 -0.00039 0.00181
Sb4 0.00057 -0.00017 0.00020
Sb5 -0.00014 0.00053 0.00078
Sb6 -0.00025 -0.00011 -0.00107
W1 0.00286 -0.00464 0.00075
W2 -0.04147 -0.02779 -0.03011
W3 0.00306 0.00447 0.00096
W4 -0.04099 0.02752 -0.02977
W5 -0.09287 0.00007 0.05711
W6 -0.00112 0.00008 0.00057

S23 moved by 0.00005 0.01500 0.00000; energy -127952.158917
F1 0.00008 -0.00012 -0.00020
F2 0.00056 0.00021 -0.00014
F3 -0.00048 0.00008 0.00002
F4 -0.00002 -0.00015 0.00008
F5 -0.00039 -0.00021 -0.00004
F6 0.00070 0.00024 0.00010
S1 0.00096 0.00220 -0.00300
S2 -0.00050 -0.00028 -0.00053
S3 0.00017 0.00062 0.00057
S4 0.00035 0.00027 0.00056
S5 0.00064 0.00027 -0.00056
S6 -0.00031 -0.00048 0.00018
S7 -0.00110 0.00052 0.00122
S8 0.00020 0.00007 -0.00012
S9 0.00017 -0.00131 0.00041
S10 -0.00094 0.01422 -0.00223
S11 0.00161 0.00255 -0.00301
S12 -0.00548 -0.00363 -0.00318
S13 -0.00170 0.00430 0.00295
S14 -0.00186 0.00261 0.00206
S15 -0.00026 0.00124 -0.00036
S16 -0.00014 -0.00120 -0.00053
S17 0.00023 -0.00097 0.00019
S18 0.00040 -0.00133 0.00037
S19 0.00129 0.01476 0.00323
S20 0.00173 0.00441 -0.00169
S21 0.00006 0.00065 -0.00041
S22 -0.00009 -0.00302 -0.00068
S23 -0.00216 -0.20282 -0.00267
S24 0.00551 -0.00397 0.00185
Sb1 -0.00061 -0.00015 0.00168
Sb2 -0.00044 0.00025 0.00013
Sb3 -0.00018 -0.00039 0.00183
Sb4 0.00049 -0.00006 0.00060
Sb5 -0.00012 0.00059 0.00057
Sb6 -0.00024 -0.00012 -0.00134
W1 0.00604 0.00160 -0.00375
W2 0.02717 0.07473 0.05337
W3 -0.00652 0.00159 0.00375
W4 -0.02546 0.07218 -0.05076
W5 0.00063 0.01730 -0.00045
W6 0.00000 0.00278 -0.00007

S23 moved by -0.00005 -0.01500 0.00000; energy -127952.158921
F1 0.00005 -0.00012 -0.00018
F2 0.00054 -0.00004 -0.00015
F3 -0.00045 0.00007 0.00005
F4 0.00001 -0.00012 0.00004
F5 -0.00039 -0.00018 -0.00007
F6 0.00068 0.00027 0.00009
S1 -0.00070 0.00041 0.00189
S2 -0.00048 -0.00033 -0.00044
S3 0.00016 0.00058 0.00041
S4 0.00022 0.00014 0.00050
S5 0.00050 0.00019 -0.00029
S6 -0.00035 -0.00051 0.00016
S7 0.00052 -0.00064 -0.00369
S8 0.00022 0.00012 -0.00007
S9 0.00020 0.00121 0.00046
S10 0.00116 -0.01497 0.00302
S11 -0.00164 -0.00187 0.00191
S12 0.00533 0.00418 0.00190
S13 0.00195 -0.00451 -0.00199
S14 0.00157 -0.00193 -0.00288
S15 -0.00032 0.00126 -0.00028
S16 -0.00021 -0.00094 -0.00057
S17 0.00022 -0.00099 0.00014
S18 0.00042 -0.00135 0.00044
S19 -0.00117 -0.01434 -0.00221
S20 -0.00150 -0.00461 0.00294
S21 0.00005 -0.00041 -0.00037
S22 0.00002 0.00368 -0.00046
S23 -0.00134 0.20250 -0.00225
S24 -0.00534 0.00420 -0.00310
Sb1 -0.00053 0.00000 0.00158
Sb2 -0.00042 0.00031 0.00015
Sb3 0.00039 -0.00035 0.00086
Sb4 0.00052 -0.00025 0.00017
Sb5 -0.00014 0.00050 0.00054
Sb6 -0.00025 -0.00020 -0.00125
W1 -0.00649 -0.00170 0.00353
W2 -0.02582 -0.07255 -0.05045
W3 0.00628 -0.00192 -0.00385
W4 0.02679 -0.07488 0.05357
W5 -0.00033 -0.01724 0.00024
W6 0.00009 -0.00269 -0.00008

S23 moved by 0.00204 0.00133 0.01480; energy -127952.158535
F1 0.00024 -0.00014 -0.00054
F2 0.00051 0.00009 -0.00028
F3 -0.00065 0.00011 -0.00031
F4 0.00013 -0.00017 -0.00021
F5 -0.00040 -0.00024 -0.00021
F6 0.00056 0.00027 -0.00017
S1 -0.00110 0.00056 0.00190
S2 -0.00045 -0.00046 -0.00059
S3 0.00017 0.00065 0.00032
S4 0.00050 0.00032 0.00069
S5 0.00058 0.00010 -0.00045
S6 -0.00038 -0.00060 0.00018
S7 -0.00242 0.00121 0.00454
S8 0.00024 0.00008 -0.00024
S9 0.00009 -0.00014 0.00056
S10 -0.00071 0.00411 -0.00752
S11 -0.00274 -0.00209 0.00007
S12 0.00202 -0.00171 -0.00043
S13 0.00308 -0.00205 -0.01109
S14 -0.00320 0.00319 0.00066
S15 -0.00029 0.00117 -0.00026
S16 -0.00031 -0.00089 -0.00074
S17 0.00023 -0.00096 0.00008
S18 0.00040 -0.00141 0.00031
S19 -0.00069 -0.00156 -0.00701
S20 0.00338 0.00267 -0.01135
S21 0.00032 0.00015 -0.00272
S22 -0.00066 0.00015 0.03026
S23 -0.02733 -0.01882 -0.25342
S24 0.00315 0.00135 0.00013
Sb1 -0.00048 -0.00003 0.00243
Sb2 -0.00044 0.00042 0.00045
Sb3 -0.00040 -0.00024 0.00189
Sb4 0.00054 -0.00023 -0.00006
Sb5 -0.00008 0.00053 0.00070
Sb6 -0.00022 -0.00011 -0.00057
W1 -0.00086 -0.00158 0.00513
W2 0.03956 0.06333 0.08849
W3 -0.00186 0.00186 0.00579
W4 0.03408 -0.05050 0.07877
W5 -0.04413 0.00139 0.07257
W6 0.00000 0.00023 0.00223

S23 moved by -0.00204 -0.00133 -0.01480; energy -127952.158562
F1 -0.00011 -0.00010 0.00016
F2 0.00058 0.00008 -0.00002
F3 -0.00029 0.00004 0.00036
F4 -0.00014 -0.00011 0.00032
F5 -0.00038 -0.00015 0.00009
F6 0.00082 0.00024 0.00035
S1 0.00138 0.00210 -0.00307
S2 -0.00053 -0.00015 -0.00039
S3 0.00016 0.00055 0.00065
S4 0.00005 0.00009 0.00038
S5 0.00055 0.00036 -0.00041
S6 -0.00029 -0.00039 0.00016
S7 0.00193 -0.00139 -0.00719
S8 0.00019 0.00011 0.00005
S9 0.00027 0.00004 0.00030
S10 0.00093 -0.00422 0.00812
S11 0.00269 0.00280 -0.00116
S12 -0.00240 0.00219 -0.00090
S13 -0.00288 0.00183 0.01192
S14 0.00288 -0.00253 -0.00145
S15 -0.00029 0.00134 -0.00037
S16 -0.00003 -0.00126 -0.00037
S17 0.00021 -0.00101 0.00025
S18 0.00041 -0.00127 0.00050
S19 0.00080 0.00133 0.00782
S20 -0.00323 -0.00288 0.01249
S21 -0.00022 0.00010 0.00187
S22 0.00058 0.00049 -0.03022
S23 0.02566 0.01745 0.24700
S24 -0.00315 -0.00108 -0.00141
Sb1 -0.00066 -0.00012 0.00085
Sb2 -0.00042 0.00015 -0.00016
Sb3 0.00062 -0.00052 0.00080
Sb4 0.00048 -0.00008 0.00085
Sb5 -0.00018 0.00057 0.00042
Sb6 -0.00027 -0.00022 -0.00200
W1 0.00067 0.00163 -0.00540
W2 -0.03747 -0.05976 -0.08506
W3 0.00187 -0.00235 -0.00593
W4 -0.03267 0.04756 -0.07663
W5 0.04186 -0.00134 -0.07124
W6 0.00000 -0.00013 -0.00237

S24 moved by 0.01500 -0.00001 -0.00001; energy -127952.158989
F1 0.00008 -0.00013 -0.00020
F2 0.00055 0.00006 -0.00015
F3 -0.00049 0.00008 0.00001
F4 0.00001 -0.00014 0.00003
F5 -0.00039 -0.00020 -0.00007
F6 0.00068 0.00026 0.00006
S1 0.00012 0.00130 -0.00046
S2 -0.00048 -0.00032 -0.00047
S3 0.00015 0.00070 0.00029
S4 0.00026 0.00021 0.00053
S5 0.00059 0.00025 -0.00046
S6 -0.00030 -0.00039 0.00011
S7 -0.00030 -0.00005 -0.00127
S8 0.00017 0.00020 -0.00036
S9 -0.00360 0.00181 -0.00210
S10 0.00039 -0.00006 0.00061
S11 -0.00026 0.00029 -0.00055
S12 -0.00155 0.00129 0.00004
S13 -0.00275 -0.00013 0.00036
S14 0.01904 0.00197 -0.00062
S15 0.00004 0.00191 0.00078
S16 -0.00017 -0.00106 -0.00056
S17 0.00021 -0.00097 0.00034
S18 0.00041 -0.00186 0.00002
S19 0.00246 -0.00545 0.00313
S20 -0.00386 -0.00199 -0.00176
S21 -0.00123 -0.00083 0.00008
S22 0.01936 -0.00206 -0.00106
S23 0.00227 0.00517 0.00272
S24 -0.19282 0.00164 0.00418
Sb1 -0.00057 -0.00005 0.00168
Sb2 -0.00035 0.00025 0.00012
Sb3 0.00010 -0.00039 0.00137
Sb4 0.00044 -0.00017 0.00038
Sb5 0.00008 0.00022 0.00052
Sb6 -0.00023 -0.00016 -0.00124
W1 0.00085 0.00004 0.00035
W2 0.08572 -0.00001 0.05017
W3 0.04010 0.02650 -0.02904
W4 -0.00259 0.00444 0.00094
W5 0.04071 -0.02759 -0.02943
W6 -0.00285 -0.00463 0.00091

S24 moved by -0.01500 0.00001 0.00001; energy -127952.158972
F1 0.00006 -0.00012 -0.00018
F2 0.00055 0.00010 -0.00015
F3 -0.00045 0.00007 0.00005
F4 -0.00001 -0.00014 0.00008
F5 -0.00038 -0.00019 -0.00004
F6 0.00070 0.00025 0.00012
S1 0.00012 0.00131 -0.00062
S2 -0.00049 -0.00029 -0.00051
S3 0.00017 0.00050 0.00069
S4 0.00031 0.00019 0.00054
S5 0.00055 0.00022 -0.00040
S6 -0.00037 -0.00060 0.00023
S7 -0.00029 -0.00009 -0.00122
S8 0.00025 -0.00002 0.00016
S9 0.00386 -0.00182 0.00296
S10 -0.00020 -0.00014 0.00005
S11 0.00017 0.00039 -0.00057
S12 0.00122 -0.00072 -0.00135
S13 0.00298 -0.00002 0.00077
S14 -0.01940 -0.00085 -0.00033
S15 -0.00063 0.00060 -0.00141
S16 -0.00018 -0.00108 -0.00054
S17 0.00024 -0.00099 -0.00002
S18 0.00041 -0.00081 0.00079
S19 -0.00250 0.00551 -0.00226
S20 0.00396 0.00165 0.00301
S21 0.00134 0.00094 -0.00090
S22 -0.01944 0.00226 -0.00002
S23 -0.00233 -0.00567 -0.00206
S24 0.19613 -0.00132 0.00003
Sb1 -0.00058 -0.00010 0.00160
Sb2 -0.00051 0.00031 0.00016
Sb3 0.00011 -0.00036 0.00134
Sb4 0.00058 -0.00014 0.00041
Sb5 -0.00034 0.00087 0.00062
Sb6 -0.00025 -0.00017 -0.00134
W1 -0.00115 -0.00002 -0.00067
W2 -0.08922 -0.00017 -0.05372
W3 -0.03990 -0.02649 0.02805
W4 0.00263 -0.00489 -0.00096
W5 -0.04066 0.02720 0.02865
W6 0.00295 0.00484 -0.00108

S24 moved by 0.00005 0.01500 0.00000; energy -127952.158961
F1 0.00011 -0.00013 -0.00027
F2 0.00054 0.00007 -0.00020
F3 -0.00051 0.00008 -0.00003
F4 0.00005 -0.00014 -0.00004
F5 -0.00040 -0.00020 -0.00008
F6 0.00063 0.00027 -0.00001
S1 0.00015 0.00130 -0.00052
S2 -0.00049 -0.00031 -0.00052
S3 0.00017 0.00041 0.00048
S4 0.00027 0.00019 0.00053
S5 0.00057 0.00028 -0.00048
S6 -0.00064 -0.00075 0.00040
S7 -0.00029 -0.00010 -0.00146
S8 0.00025 0.00034 -0.00002
S9 -0.00157 0.00228 -0.00203
S10 0.00010 0.00038 0.00033
S11 -0.00006 -0.00096 -0.00068
S12 -0.00112 0.01389 0.00231
S13 0.00014 -0.00318 0.00038
S14 -0.00181 0.00496 -0.00315
S15 -0.00034 0.00152 0.00046
S16 -0.00017 -0.00109 -0.00059
S17 0.00031 -0.00091 0.00005
S18 0.00032 -0.00073 0.00110
S19 0.00558 -0.00390 -0.00193
S20 0.00200 0.00228 0.00315
S21 0.00115 0.01509 -0.00323
S22 0.00159 0.00496 0.00241
S23 -0.00539 -0.00416 0.00271
S24 -0.00094 -0.19722 -0.00127
Sb1 -0.00057 -0.00006 0.00183
Sb2 -0.00044 0.00047 0.00009
Sb3 0.00012 -0.00039 0.00144
Sb4 0.00048 -0.00017 0.00050
Sb5 0.00000 0.00060 -0.00006
Sb6 -0.00023 -0.00015 -0.00106
W1 -0.00007 0.00241 -0.00011
W2 0.00075 0.01706 0.00016
W3 0.02552 0.07006 -0.05133
W4 0.00602 0.00123 0.00327
W5 -0.02560 0.07252 0.05095
W6 -0.00618 0.00189 -0.00349

S24 moved by -0.00005 -0.01500 0.00000; energy -127952.158956
F1 0.00003 -0.00012 -0.00011
F2 0.00055 0.00009 -0.00010
F3 -0.00043 0.00006 0.00009
F4 -0.00006 -0.00014 0.00016
F5 -0.00038 -0.00019 -0.00003
F6 0.00075 0.00024 0.00019
S1 0.00010 0.00131 -0.00055
S2 -0.00048 -0.00030 -0.00046
S3 0.00016 0.00079 0.00049
S4 0.00030 0.00021 0.00055
S5 0.00056 0.00018 -0.00038
S6 -0.00002 -0.00024 -0.00006
S7 -0.00029 -0.00004 -0.00103
S8 0.00017 -0.00015 -0.00018
S9 0.00197 -0.00238 0.00288
S10 0.00010 -0.00058 0.00032
S11 0.00000 0.00164 -0.00044
S12 0.00081 -0.01397 -0.00373
S13 0.00008 0.00302 0.00078
S14 0.00150 -0.00433 0.00232
S15 -0.00025 0.00098 -0.00108
S16 -0.00018 -0.00105 -0.00052
S17 0.00013 -0.00106 0.00029
S18 0.00049 -0.00193 -0.00026
S19 -0.00531 0.00367 0.00283
S20 -0.00175 -0.00253 -0.00191
S21 -0.00102 -0.01430 0.00229
S22 -0.00162 -0.00426 -0.00336
S23 0.00564 0.00394 -0.00203
S24 -0.00244 0.19765 0.00550
Sb1 -0.00057 -0.00008 0.00145
Sb2 -0.00042 0.00009 0.00019
Sb3 0.00009 -0.00035 0.00126
Sb4 0.00054 -0.00013 0.00028
Sb5 -0.00026 0.00049 0.00118
Sb6 -0.00025 -0.00017 -0.00152
W1 -0.00020 -0.00238 -0.00017
W2 -0.00028 -0.01724 0.00018
W3 -0.02435 -0.06828 0.04846
W4 -0.00618 -0.00166 -0.00333
W5 0.02671 -0.07483 -0.05376
W6 0.00608 -0.00168 0.00329

S24 moved by 0.00204 0.00133 0.01480; energy -127952.158635
F1 0.00019 -0.00015 -0.00040
F2 0.00054 -0.00001 -0.00026
F3 -0.00060 0.00009 -0.00018
F4 0.00012 -0.00014 -0.00021
F5 -0.00041 -0.00017 -0.00018
F6 0.00054 0.00030 -0.00019
S1 0.00023 0.00131 -0.00064
S2 -0.00049 -0.00028 -0.00059
S3 0.00016 0.00058 0.00005
S4 0.00025 0.00009 0.00065
S5 0.00055 0.00032 -0.00057
S6 0.00004 -0.00030 0.00004
S7 -0.00029 -0.00009 -0.00132
S8 0.00009 0.00009 -0.00075
S9 0.00201 -0.00210 0.00021
S10 -0.00019 -0.00011 -0.00189
S11 -0.00012 0.00029 -0.00047
S12 0.00032 -0.00104 -0.00741
S13 -0.00017 -0.00016 0.02907
S14 0.00213 0.00334 -0.01247
S15 -0.00004 0.00267 0.00160
S16 -0.00020 -0.00111 -0.00067
S17 0.00021 -0.00095 0.00033
S18 0.00064 -0.00102 0.00093
S19 -0.00194 -0.00341 0.00133
S20 0.00220 0.00230 0.00104
S21 0.00053 0.00415 -0.00813
S22 0.00220 -0.00232 -0.01206
S23 -0.00259 0.00268 0.00176
S24 -0.02378 -0.02003 -0.23686
Sb1 -0.00055 0.00002 0.00215
Sb2 -0.00026 0.00040 0.00029
Sb3 0.00015 -0.00044 0.00152
Sb4 0.00049 -0.00009 0.00071
Sb5 -0.00014 -0.00037 0.00001
Sb6 -0.00015 -0.00018 -0.00068
W1 -0.00013 0.00041 0.00233
W2 0.06230 0.00103 0.08333
W3 -0.02007 -0.03861 0.06852
W4 0.00140 0.00319 0.00587
W5 -0.02564 0.05271 0.07857
W6 0.00044 -0.00293 0.00559

S24 moved by -0.00204 -0.00133 -0.01480; energy -127952.158616
F1 -0.00006 -0.00010 0.00003
F2 0.00055 0.00017 -0.00003
F3 -0.00033 0.00006 0.00026
F4 -0.00013 -0.00013 0.00034
F5 -0.00036 -0.00022 0.00008
F6 0.00084 0.00020 0.00038
S1 0.00001 0.00130 -0.00044
S2 -0.00049 -0.00033 -0.00039
S3 0.00017 0.00062 0.00094
S4 0.00032 0.00032 0.00042
S5 0.00059 0.00014 -0.00028
S6 -0.00070 -0.00069 0.00030
S7 -0.00030 -0.00005 -0.00116
S8 0.00033 0.00011 0.00054
S9 -0.00160 0.00194 0.00065
S10 0.00038 -0.00009 0.00262
S11 0.00004 0.00039 -0.00064
S12 -0.00062 0.00156 0.00621
S13 0.00042 0.00001 -0.02906
S14 -0.00244 -0.00272 0.01176
S15 -0.00052 -0.00012 -0.00216
S16 -0.00015 -0.00103 -0.00043
S17 0.00023 -0.00102 0.00002
S18 0.00017 -0.00164 -0.00009
S19 0.00198 0.00327 -0.00042
S20 -0.00195 -0.00250 0.00020
S21 -0.00039 -0.00399 0.00738
S22 -0.00228 0.00305 0.01125
S23 0.00264 -0.00297 -0.00109
S24 0.02510 0.02127 0.24292
Sb1 -0.00059 -0.00017 0.00110
Sb2 -0.00059 0.00017 -0.00001
Sb3 0.00006 -0.00030 0.00118
Sb4 0.00053 -0.00022 0.00006
Sb5 -0.00013 0.00143 0.00107
Sb6 -0.00033 -0.00015 -0.00193
W1 -0.00023 -0.00040 -0.00262
W2 -0.06639 -0.00122 -0.08635
W3 0.02088 0.03991 -0.07003
W4 -0.00129 -0.00348 -0.00594
W5 0.02689 -0.05541 -0.08089
W6 -0.00024 0.00300 -0.00578

Sb1 moved by 0.01500 -0.00001 -0.00001; energy -127952.158648
F1 0.09761 0.01208 -0.10649
F2 0.01923 0.00865 -0.00106
F3 0.08326 -0.01261 0.08673
F4 -0.00454 0.00401 0.00551
F5 -0.00076 0.00030 0.00017
F6 -0.00553 -0.00522 -0.00506
S1 -0.00212 0.00168 -0.00412
S2 -0.00031 -0.00037 0.00018
S3 -0.00018 0.00043 0.00059
S4 -0.00266 0.00084 0.00304
S5 0.00047 0.00067 0.00016
S6 -0.00066 0.00031 -0.00073
S7 -0.00024 -0.00042 -0.00151
S8 -0.00280 -0.00001 -0.00008
S9 0.00022 -0.00005 0.00040
S10 0.00005 -0.00011 0.00036
S11 -0.00003 0.00034 -0.00054
S12 -0.00017 0.00022 -0.00064
S13 0.00010 -0.00007 0.00048
S14 -0.00016 0.00034 -0.00038
S15 -0.00063 0.00130 -0.00026
S16 0.01274 0.00008 0.00001
S17 -0.00169 -0.00139 0.00034
S18 0.00101 -0.00096 0.00042
S19 0.00003 -0.00006 0.00055
S20 0.00011 -0.00013 0.00066
S21 0.00005 0.00013 -0.00039
S22 -0.00004 0.00032 -0.00047
S23 0.00002 -0.00020 0.00045
S24 0.00000 0.00017 -0.00063
Sb1 -0.23835 -0.00294 0.02199
Sb2 0.00728 -0.00430 0.00285
Sb3 -0.00100 0.00026 0.00086
Sb4 -0.00217 -0.00001 -0.00031
Sb5 0.00020 0.00050 0.00079
Sb6 0.04199 -0.00343 -0.00333
W1 -0.00016 0.00004 -0.00016
W2 -0.00007 -0.00010 0.00000
W3 -0.00002 -0.00022 -0.00013
W4 -0.00001 -0.00014 -0.00005
W5 -0.00008 0.00001 -0.00012
W6 0.00002 0.00003 -0.00012

Sb1 moved by -0.01500 0.00001 0.00001; energy -127952.158666
F1 -0.09240 -0.01238 0.09859
F2 -0.01828 -0.00971 0.00084
F3 -0.08923 0.01315 -0.09378
F4 0.00470 -0.00447 -0.00536
F5 -0.00002 -0.00075 -0.00025
F6 0.00684 0.00563 0.00532
S1 0.00236 0.00087 0.00304
S2 -0.00070 -0.00027 -0.00109
S3 0.00050 0.00077 0.00039
S4 0.00328 -0.00048 -0.00200
S5 0.00074 -0.00021 -0.00095
S6 -0.00001 -0.00127 0.00104
S7 -0.00037 0.00031 -0.00094
S8 0.00323 0.00020 -0.00013
S9 0.00014 -0.00005 0.00047
S10 0.00015 -0.00009 0.00034
S11 -0.00004 0.00034 -0.00058
S12 -0.00017 0.00022 -0.00068
S13 0.00012 -0.00009 0.00050
S14 -0.00017 0.00034 -0.00046
S15 0.00005 0.00120 -0.00036
S16 -0.01280 -0.00207 -0.00121
S17 0.00216 -0.00058 -0.00001
S18 -0.00019 -0.00172 0.00040
S19 0.00006 -0.00007 0.00039
S20 0.00010 -0.00012 0.00060
S21 0.00006 0.00012 -0.00044
S22 -0.00001 0.00033 -0.00049
S23 0.00004 -0.00012 0.00027
S24 -0.00001 0.00016 -0.00067
Sb1 0.23688 0.00392 -0.00388
Sb2 -0.00811 0.00476 -0.00253
Sb3 0.00127 -0.00112 0.00165
Sb4 0.00312 -0.00006 0.00111
Sb5 -0.00047 0.00059 0.00036
Sb6 -0.04250 0.00309 0.00039
W1 -0.00016 -0.00001 -0.00011
W2 0.00005 -0.00009 0.00011
W3 -0.00008 -0.00023 -0.00003
W4 -0.00001 -0.00018 0.00002
W5 -0.00013 0.00005 0.00012
W6 0.00002 0.00006 -0.00005

Sb1 moved by 0.00005 0.01500 0.00000; energy -127952.157945
F1 0.00009 0.02457 -0.00247
F2 0.00934 0.26636 -0.03139
F3 -0.00492 0.02595 -0.00852
F4 0.01034 -0.00139 -0.01136
F5 -0.00038 -0.00846 -0.00236
F6 -0.00659 -0.00263 -0.00768
S1 -0.00104 -0.00040 -0.00141
S2 -0.00146 -0.00177 -0.00295
S3 0.00016 0.00076 0.00179
S4 0.00233 -0.00005 -0.00060
S5 -0.00174 -0.00353 -0.00155
S6 0.00052 -0.00207 0.00122
S7 -0.00142 0.00125 -0.00445
S8 -0.00002 -0.00197 -0.00421
S9 0.00021 -0.00005 0.00045
S10 0.00015 -0.00008 0.00044
S11 0.00000 0.00032 -0.00054
S12 -0.00025 0.00019 -0.00076
S13 0.00012 -0.00009 0.00044
S14 -0.00015 0.00035 -0.00039
S15 -0.00032 -0.00062 0.00053
S16 0.00323 0.00691 0.00590
S17 -0.00128 -0.00092 -0.00044
S18 0.00032 -0.00077 -0.00052
S19 0.00005 -0.00009 0.00043
S20 0.00012 -0.00014 0.00067
S21 0.00003 0.00018 -0.00036
S22 -0.00008 0.00034 -0.00031
S23 0.00002 -0.00023 0.00041
S24 0.00002 0.00017 -0.00055
Sb1 -0.00529 -0.33647 0.03127
Sb2 -0.00166 0.00225 -0.00713
Sb3 -0.00006 0.02421 0.00427
Sb4 0.00341 -0.00382 0.00397
Sb5 -0.00003 0.00551 0.00042
Sb6 -0.00345 0.00673 0.03807
W1 -0.00015 0.00003 -0.00018
W2 -0.00003 -0.00008 -0.00008
W3 -0.00001 -0.00024 -0.00005
W4 0.00000 -0.00022 0.00005
W5 -0.00013 0.00001 -0.00005
W6 -0.00001 -0.00002 -0.00005

Sb1 moved by -0.00005 -0.01500 0.00000; energy -127952.158063
F1 -0.00071 -0.02486 0.00312
F2 -0.00748 -0.24235 0.02953
F3 0.00468 -0.02594 0.00945
F4 -0.01045 0.00081 0.01173
F5 -0.00040 0.00804 0.00232
F6 0.00808 0.00293 0.00807
S1 0.00136 0.00304 0.00026
S2 0.00048 0.00115 0.00190
S3 0.00017 0.00043 -0.00079
S4 -0.00180 0.00053 0.00162
S5 0.00284 0.00403 0.00062
S6 -0.00120 0.00113 -0.00092
S7 0.00084 -0.00139 0.00199
S8 0.00045 0.00222 0.00408
S9 0.00016 -0.00005 0.00042
S10 0.00006 -0.00011 0.00026
S11 -0.00007 0.00036 -0.00058
S12 -0.00008 0.00025 -0.00056
S13 0.00010 -0.00007 0.00053
S14 -0.00018 0.00033 -0.00045
S15 -0.00028 0.00313 -0.00116
S16 -0.00364 -0.00916 -0.00690
S17 0.00173 -0.00107 0.00083
S18 0.00051 -0.00191 0.00135
S19 0.00004 -0.00005 0.00051
S20 0.00009 -0.00011 0.00059
S21 0.00008 0.00006 -0.00048
S22 0.00002 0.00032 -0.00065
S23 0.00005 -0.00008 0.00030
S24 -0.00003 0.00015 -0.00074
Sb1 0.00340 0.31310 -0.02818
Sb2 0.00078 -0.00187 0.00748
Sb3 0.00028 -0.02507 -0.00153
Sb4 -0.00236 0.00338 -0.00318
Sb5 -0.00021 -0.00443 0.00068
Sb6 0.00301 -0.00661 -0.04146
W1 -0.00016 -0.00001 -0.00009
W2 0.00001 -0.00011 0.00020
W3 -0.00010 -0.00021 -0.00010
W4 -0.00003 -0.00010 -0.00007
W5 -0.00008 0.00006 0.00006
W6 0.00005 0.00011 -0.00010

Sb1 moved by 0.00204 0.00133 0.01480; energy -127952.158004
F1 -0.08507 -0.01410 0.13463
F2 0.00300 0.00808 0.02350
F3 0.09973 -0.01905 0.14796
F4 -0.01020 0.00313 0.01732
F5 -0.00083 -0.00978 0.00654
F6 0.00854 0.00043 0.01511
S1 -0.00271 -0.00184 0.00367
S2 -0.00099 -0.00164 0.00192
S3 0.00008 0.00063 0.00071
S4 0.00023 -0.00472 0.00739
S5 0.00060 -0.00446 0.00179
S6 -0.00015 0.00174 -0.00294
S7 0.00014 0.00104 -0.00068
S8 -0.00002 -0.00079 -0.00410
S9 0.00031 -0.00011 0.00066
S10 -0.00021 -0.00023 0.00055
S11 0.00022 0.00029 0.00001
S12 -0.00047 0.00017 -0.00036
S13 0.00029 -0.00014 0.00111
S14 -0.00001 0.00039 0.00017
S15 -0.00126 0.00000 0.00113
S16 0.00182 -0.00221 -0.01290
S17 0.00051 -0.00071 -0.00133
S18 0.00155 -0.00147 0.00005
S19 -0.00001 0.00017 0.00100
S20 0.00032 -0.00022 0.00121
S21 -0.00018 0.00007 0.00035
S22 0.00011 0.00029 -0.00043
S23 -0.00026 -0.00012 0.00119
S24 0.00004 0.00035 -0.00013
Sb1 -0.01904 0.00021 -0.32561
Sb2 0.00124 -0.01262 0.00576
Sb3 -0.00009 0.00387 -0.00962
Sb4 0.00012 0.01082 0.00632
Sb5 -0.00032 0.00322 0.00653
Sb6 0.00342 0.03961 -0.02300
W1 -0.00039 0.00019 -0.00093
W2 -0.00018 -0.00005 -0.00090
W3 -0.00005 -0.00020 -0.00092
W4 0.00010 -0.00003 -0.00102
W5 -0.00011 -0.00012 -0.00095
W6 0.00018 -0.00010 -0.00079

Sb1 moved by -0.00204 -0.00133 -0.01480; energy -127952.157888
F1 0.09168 0.01419 -0.14028
F2 -0.00201 -0.00937 -0.02381
F3 -0.11027 0.02030 -0.15691
F4 0.01031 -0.00352 -0.01716
F5 0.00004 0.00928 -0.00665
F6 -0.00730 -0.00013 -0.01491
S1 0.00292 0.00435 -0.00462
S2 0.00000 0.00102 -0.00288
S3 0.00025 0.00057 0.00024
S4 0.00032 0.00513 -0.00625
S5 0.00052 0.00483 -0.00260
S6 -0.00053 -0.00271 0.00323
S7 -0.00071 -0.00115 -0.00175
S8 0.00044 0.00101 0.00393
S9 0.00006 0.00002 0.00020
S10 0.00042 0.00003 0.00014
S11 -0.00029 0.00039 -0.00112
S12 0.00013 0.00028 -0.00095
S13 -0.00007 -0.00002 -0.00014
S14 -0.00032 0.00029 -0.00101
S15 0.00070 0.00252 -0.00176
S16 -0.00215 0.00005 0.01183
S17 -0.00005 -0.00129 0.00171
S18 -0.00075 -0.00121 0.00075
S19 0.00010 -0.00031 -0.00007
S20 -0.00011 -0.00003 0.00004
S21 0.00029 0.00017 -0.00117
S22 -0.00016 0.00036 -0.00052
S23 0.00033 -0.00020 -0.00049
S24 -0.00005 -0.00002 -0.00116
Sb1 0.02126 0.00009 0.34258
Sb2 -0.00213 0.01315 -0.00536
Sb3 0.00030 -0.00465 0.01208
Sb4 0.00091 -0.01105 -0.00553
Sb5 0.00007 -0.00213 -0.00544
Sb6 -0.00397 -0.03979 0.02075
W1 0.00008 -0.00017 0.00066
W2 0.00016 -0.00014 0.00102
W3 -0.00005 -0.00026 0.00076
W4 -0.00013 -0.00028 0.00100
W5 -0.00010 0.00019 0.00095
W6 -0.00014 0.00019 0.00064

Sb2 moved by 0.01500 -0.00001 -0.00001; energy -127952.159723
F1 -0.00308 -0.00199 0.00319
F2 -0.00144 0.00076 -0.00056
F3 -0.00060 0.00111 -0.00332
F4 -0.00040 -0.00048 0.00025
F5 -0.00018 0.00121 -0.00001
F6 0.00115 0.00055 0.00005
S1 0.00017 0.00117 -0.00049
S2 -0.00018 -0.00012 -0.00019
S3 0.01032 -0.00024 -0.01389
S4 0.00030 0.00022 0.00058
S5 0.00056 0.00042 -0.00074
S6 0.00358 -0.00383 0.00302
S7 -0.00016 0.00005 -0.00158
S8 -0.00035 0.00095 -0.00007
S9 0.00016 -0.00005 0.00038
S10 0.00012 -0.00008 0.00036
S11 0.00004 0.00031 -0.00035
S12 -0.00017 0.00022 -0.00038
S13 0.00010 -0.00009 0.00053
S14 -0.00018 0.00037 -0.00057
S15 0.00162 -0.00202 -0.00240
S16 -0.00060 -0.00119 -0.00081
S17 0.06634 0.01264 0.00808
S18 0.00048 -0.00335 0.00514
S19 0.00007 -0.00006 0.00046
S20 0.00009 -0.00012 0.00065
S21 0.00023 -0.00023 -0.00079
S22 -0.00024 0.00030 -0.00066
S23 0.00005 -0.00017 0.00035
S24 0.00008 0.00015 -0.00049
Sb1 0.00707 -0.00136 0.00242
Sb2 -0.09631 -0.00898 0.00927
Sb3 -0.00021 -0.00022 0.00286
Sb4 0.00068 -0.00006 0.00043
Sb5 0.01255 0.00512 -0.00938
Sb6 -0.00135 -0.00034 -0.00125
W1 -0.00028 -0.00022 0.00011
W2 -0.00011 -0.00014 0.00020
W3 -0.00014 -0.00012 -0.00033
W4 -0.00002 -0.00003 0.00027
W5 0.00002 0.00004 -0.00028
W6 0.00022 -0.00011 -0.00011

Sb2 moved by -0.01500 0.00001 0.00001; energy -127952.159774
F1 0.00322 0.00180 -0.00363
F2 0.00257 -0.00054 0.00021
F3 -0.00018 -0.00111 0.00347
F4 0.00038 0.00022 -0.00014
F5 -0.00057 -0.00155 -0.00010
F6 0.00024 -0.00005 0.00013
S1 0.00008 0.00143 -0.00059
S2 -0.00080 -0.00049 -0.00077
S3 -0.01017 0.00152 0.01494
S4 0.00027 0.00018 0.00050
S5 0.00057 0.00005 -0.00014
S6 -0.00385 0.00273 -0.00264
S7 -0.00042 -0.00018 -0.00092
S8 0.00076 -0.00078 -0.00008
S9 0.00020 -0.00005 0.00049
S10 0.00008 -0.00011 0.00034
S11 -0.00010 0.00037 -0.00077
S12 -0.00016 0.00023 -0.00094
S13 0.00012 -0.00007 0.00045
S14 -0.00015 0.00031 -0.00027
S15 -0.00223 0.00444 0.00179
S16 0.00027 -0.00095 -0.00030
S17 -0.05896 -0.01278 -0.00745
S18 0.00033 0.00069 -0.00440
S19 0.00002 -0.00008 0.00047
S20 0.00012 -0.00013 0.00061
S21 -0.00012 0.00047 -0.00004
S22 0.00018 0.00036 -0.00029
S23 0.00002 -0.00015 0.00037
S24 -0.00008 0.00018 -0.00080
Sb1 -0.00833 0.00112 0.00090
Sb2 0.08782 0.00752 -0.00902
Sb3 0.00040 -0.00052 -0.00010
Sb4 0.00035 -0.00024 0.00035
Sb5 -0.01242 -0.00365 0.01003
Sb6 0.00089 -0.00001 -0.00133
W1 -0.00004 0.00024 -0.00038
W2 0.00008 -0.00005 -0.00008
W3 0.00004 -0.00034 0.00016
W4 -0.00002 -0.00029 -0.00027
W5 -0.00023 0.00003 0.00027
W6 -0.00018 0.00021 -0.00004

Sb2 moved by 0.00005 0.01500 0.00000; energy -127952.159629
F1 -0.00020 -0.00203 0.00318
F2 0.00084 0.00295 0.00020
F3 0.00295 -0.00328 0.00790
F4 0.00171 -0.00265 -0.00147
F5 -0.00016 -0.01110 -0.00039
F6 -0.00099 -0.00194 -0.00152
S1 0.00020 0.00110 -0.00020
S2 -0.00021 0.00023 -0.00018
S3 -0.00309 0.01029 0.03406
S4 0.00018 0.00070 0.00032
S5 0.00038 0.00084 -0.00086
S6 0.00147 0.05476 -0.05380
S7 -0.00027 -0.00007 -0.00161
S8 0.00031 -0.00472 -0.00357
S9 0.00019 -0.00006 0.00022
S10 0.00011 -0.00005 0.00025
S11 -0.00010 0.00002 -0.00071
S12 -0.00011 0.00012 -0.00078
S13 0.00007 -0.00011 0.00053
S14 -0.00006 0.00058 -0.00026
S15 0.00026 0.00207 -0.00065
S16 0.00030 -0.00070 0.00075
S17 0.01555 0.01380 -0.00092
S18 -0.00096 0.01447 0.00113
S19 0.00004 -0.00011 0.00038
S20 0.00009 -0.00009 0.00067
S21 -0.00003 -0.00010 -0.00023
S22 -0.00009 0.00022 -0.00014
S23 0.00009 -0.00019 0.00049
S24 -0.00003 0.00036 -0.00054
Sb1 -0.00504 0.00203 -0.01089
Sb2 -0.00895 -0.10841 0.02278
Sb3 0.00026 -0.00103 0.00358
Sb4 0.00059 -0.00151 0.00029
Sb5 -0.00556 0.00938 0.00143
Sb6 0.00046 0.02467 0.00065
W1 -0.00015 -0.00029 0.00012
W2 0.00021 0.00021 0.00015
W3 0.00000 0.00001 -0.00038
W4 -0.00011 -0.00062 -0.00026
W5 -0.00037 0.00010 -0.00023
W6 0.00020 0.00015 0.00049

Sb2 moved by -0.00005 -0.01500 0.00000; energy -127952.159626
F1 0.00032 0.00171 -0.00358
F2 0.00026 -0.00285 -0.00048
F3 -0.00391 0.00332 -0.00793
F4 -0.00171 0.00237 0.00158
F5 -0.00060 0.01073 0.00033
F6 0.00236 0.00244 0.00169
S1 0.00004 0.00152 -0.00089
S2 -0.00076 -0.00085 -0.00079
S3 0.00354 -0.00943 -0.03424
S4 0.00038 -0.00031 0.00076
S5 0.00076 -0.00038 -0.00001
S6 -0.00262 -0.05384 0.05138
S7 -0.00032 -0.00007 -0.00088
S8 0.00011 0.00494 0.00342
S9 0.00017 -0.00004 0.00066
S10 0.00009 -0.00014 0.00045
S11 0.00003 0.00066 -0.00041
S12 -0.00022 0.00032 -0.00053
S13 0.00015 -0.00005 0.00046
S14 -0.00026 0.00010 -0.00058
S15 -0.00079 0.00046 0.00002
S16 -0.00066 -0.00145 -0.00188
S17 -0.01492 -0.01604 0.00125
S18 0.00173 -0.01739 -0.00047
S19 0.00005 -0.00002 0.00056
S20 0.00012 -0.00016 0.00059
S21 0.00013 0.00034 -0.00059
S22 0.00003 0.00043 -0.00082
S23 -0.00002 -0.00013 0.00023
S24 0.00002 -0.00002 -0.00075
Sb1 0.00398 -0.00211 0.01435
Sb2 0.00815 0.10787 -0.01854
Sb3 -0.00005 0.00026 -0.00086
Sb4 0.00042 0.00122 0.00051
Sb5 0.00537 -0.00835 -0.00037
Sb6 -0.00096 -0.02474 -0.00326
W1 -0.00017 0.00032 -0.00039
W2 -0.00023 -0.00041 -0.00004
W3 -0.00010 -0.00047 0.00021
W4 0.00008 0.00031 0.00025
W5 0.00016 -0.00003 0.00022
W6 -0.00016 -0.00006 -0.00065

Sb2 moved by 0.00204 0.00133 0.01480; energy -127952.159258
F1 0.00039 0.00280 0.00051
F2 -0.00027 0.00171 -0.00146
F3 -0.00293 0.00473 -0.00130
F4 -0.00148 -0.00020 0.00277
F5 -0.00004 -0.00631 0.00317
F6 0.00203 -0.00010 0.00273
S1 -0.00016 0.00108 -0.00098
S2 -0.00091 0.00030 -0.00224
S3 -0.00833 0.01952 0.09349
S4 0.00067 -0.00008 0.00083
S5 0.00055 0.00025 -0.00092
S6 -0.00775 -0.04521 0.06111
S7 -0.00050 -0.00007 -0.00222
S8 -0.00105 0.00065 0.00302
S9 0.00031 -0.00006 0.00038
S10 0.00001 -0.00018 0.00048
S11 0.00053 0.00013 -0.00011
S12 -0.00050 0.00025 -0.00021
S13 0.00020 -0.00010 0.00072
S14 0.00001 0.00041 -0.00014
S15 0.00376 0.00023 0.00041
S16 -0.00044 -0.00106 -0.00150
S17 0.01260 -0.00216 0.01870
S18 -0.00443 0.01222 -0.00850
S19 -0.00001 0.00002 0.00063
S20 0.00021 -0.00013 0.00090
S21 -0.00040 0.00062 0.00006
S22 0.00016 0.00008 -0.00009
S23 -0.00006 -0.00017 0.00069
S24 -0.00001 0.00013 -0.00046
Sb1 0.00275 -0.00731 0.00642
Sb2 -0.00484 0.01002 -0.15898
Sb3 0.00156 0.00178 0.00250
Sb4 0.00005 -0.00121 0.00329
Sb5 0.00955 0.00290 -0.00954
Sb6 -0.00071 0.00503 -0.01212
W1 -0.00010 -0.00012 -0.00027
W2 -0.00006 -0.00003 -0.00016
W3 0.00004 -0.00027 -0.00031
W4 -0.00008 -0.00026 -0.00052
W5 -0.00014 0.00010 -0.00031
W6 -0.00014 0.00006 -0.00048

Sb2 moved by -0.00204 -0.00133 -0.01480; energy -127952.159224
F1 -0.00027 -0.00307 -0.00082
F2 0.00135 -0.00151 0.00118
F3 0.00201 -0.00460 0.00143
F4 0.00146 -0.00008 -0.00264
F5 -0.00074 0.00596 -0.00324
F6 -0.00064 0.00061 -0.00253
S1 0.00040 0.00153 -0.00010
S2 -0.00007 -0.00090 0.00124
S3 0.00929 -0.02090 -0.09664
S4 -0.00010 0.00049 0.00024
S5 0.00059 0.00021 0.00007
S6 0.00666 0.04681 -0.06284
S7 -0.00009 -0.00007 -0.00028
S8 0.00150 -0.00043 -0.00318
S9 0.00005 -0.00004 0.00049
S10 0.00020 -0.00002 0.00023
S11 -0.00060 0.00055 -0.00101
S12 0.00017 0.00019 -0.00110
S13 0.00002 -0.00006 0.00026
S14 -0.00034 0.00027 -0.00069
S15 -0.00442 0.00231 -0.00104
S16 0.00009 -0.00108 0.00040
S17 -0.01221 0.00011 -0.01860
S18 0.00529 -0.01499 0.00934
S19 0.00010 -0.00015 0.00031
S20 0.00000 -0.00012 0.00036
S21 0.00052 -0.00038 -0.00090
S22 -0.00021 0.00057 -0.00089
S23 0.00013 -0.00015 0.00002
S24 0.00001 0.00020 -0.00084
Sb1 -0.00385 0.00710 -0.00323
Sb2 0.00382 -0.00926 0.16540
Sb3 -0.00132 -0.00250 0.00020
Sb4 0.00096 0.00088 -0.00248
Sb5 -0.00983 -0.00192 0.01078
Sb6 0.00022 -0.00532 0.00951
W1 -0.00021 0.00014 0.00001
W2 0.00004 -0.00017 0.00027
W3 -0.00014 -0.00018 0.00014
W4 0.00005 -0.00005 0.00051
W5 -0.00007 -0.00003 0.00031
W6 0.00019 0.00003 0.00033

Sb3 moved by 0.01500 -0.00001 -0.00001; energy -127952.159768
F1 -0.00032 -0.00048 0.00002
F2 0.00071 0.00141 -0.00010
F3 -0.00001 0.00038 0.00001
F4 -0.00323 -0.00208 0.00357
F5 -0.00242 0.00042 -0.00040
F6 0.00039 0.00146 -0.00345
S1 0.00019 -0.00081 0.00432
S2 0.05845 0.01143 0.00734
S3 0.00030 0.00071 0.00016
S4 0.00235 -0.00302 -0.00157
S5 0.00403 -0.00282 0.00217
S6 -0.00034 -0.00031 -0.00012
S7 0.01018 -0.00086 -0.01564
S8 -0.00024 -0.00002 -0.00035
S9 -0.00008 -0.00004 0.00033
S10 0.00013 -0.00002 0.00066
S11 -0.00003 0.00034 -0.00055
S12 -0.00017 0.00021 -0.00063
S13 0.00014 -0.00006 0.00040
S14 -0.00016 0.00033 -0.00040
S15 -0.00027 0.00127 -0.00027
S16 -0.00074 -0.00019 -0.00054
S17 0.00053 -0.00080 0.00045
S18 0.00046 -0.00147 0.00046
S19 0.00003 -0.00012 0.00057
S20 0.00028 -0.00023 0.00081
S21 0.00003 0.00011 -0.00041
S22 -0.00002 0.00032 -0.00055
S23 0.00004 -0.00045 -0.00014
S24 -0.00001 0.00018 -0.00060
Sb1 -0.00172 -0.00023 0.00162
Sb2 -0.00073 0.00043 0.00160
Sb3 -0.08830 -0.00765 0.01067
Sb4 0.01304 0.00397 -0.00909
Sb5 0.00003 0.00063 0.00060
Sb6 0.00771 -0.00139 -0.00052
W1 -0.00013 0.00012 -0.00018
W2 0.00010 0.00002 -0.00018
W3 -0.00006 -0.00029 -0.00026
W4 0.00021 -0.00041 0.00019
W5 -0.00031 -0.00007 -0.00014
W6 -0.00007 0.00005 0.00015

Sb3 moved by -0.01500 0.00001 0.00001; energy -127952.159727
F1 0.00047 0.00022 -0.00040
F2 0.00035 -0.00130 -0.00020
F3 -0.00093 -0.00023 0.00006
F4 0.00322 0.00175 -0.00339
F5 0.00160 -0.00086 0.00034
F6 0.00083 -0.00081 0.00354
S1 0.00006 0.00340 -0.00533
S2 -0.06634 -0.01387 -0.00864
S3 0.00003 0.00049 0.00084
S4 -0.00176 0.00351 0.00262
S5 -0.00328 0.00339 -0.00306
S6 -0.00033 -0.00068 0.00047
S7 -0.01059 0.00064 0.01308
S8 0.00065 0.00021 0.00017
S9 0.00046 -0.00006 0.00053
S10 0.00007 -0.00018 0.00003
S11 -0.00004 0.00034 -0.00058
S12 -0.00016 0.00024 -0.00069
S13 0.00008 -0.00011 0.00057
S14 -0.00017 0.00034 -0.00045
S15 -0.00031 0.00123 -0.00036
S16 0.00041 -0.00193 -0.00061
S17 -0.00008 -0.00116 -0.00013
S18 0.00036 -0.00121 0.00036
S19 0.00006 -0.00001 0.00036
S20 -0.00008 -0.00001 0.00045
S21 0.00008 0.00013 -0.00043
S22 -0.00003 0.00034 -0.00041
S23 0.00002 0.00013 0.00085
S24 0.00001 0.00015 -0.00069
Sb1 0.00055 0.00011 0.00165
Sb2 -0.00011 0.00013 -0.00137
Sb3 0.09611 0.00891 -0.00791
Sb4 -0.01242 -0.00465 0.01033
Sb5 -0.00030 0.00045 0.00052
Sb6 -0.00808 0.00116 -0.00213
W1 -0.00019 -0.00009 -0.00008
W2 -0.00013 -0.00021 0.00030
W3 -0.00004 -0.00016 0.00011
W4 -0.00024 0.00010 -0.00022
W5 0.00010 0.00013 0.00015
W6 0.00011 0.00004 -0.00031

Sb3 moved by 0.00005 0.01500 0.00000; energy -127952.159625
F1 0.00180 -0.00266 -0.00174
F2 0.00077 -0.01079 -0.00045
F3 -0.00216 -0.00214 -0.00160
F4 -0.00027 -0.00194 0.00348
F5 -0.00009 0.00282 0.00027
F6 0.00428 -0.00296 0.00828
S1 -0.00130 0.01716 0.00065
S2 0.01471 0.01476 -0.00147
S3 0.00019 0.00059 0.00013
S4 0.00087 0.00100 0.00009
S5 0.00310 0.05358 -0.05146
S6 -0.00053 0.00012 -0.00025
S7 -0.00365 0.00978 0.03300
S8 0.00071 0.00049 0.00127
S9 0.00013 -0.00016 0.00075
S10 -0.00007 -0.00025 0.00031
S11 -0.00006 0.00038 -0.00051
S12 -0.00016 0.00028 -0.00069
S13 0.00018 0.00006 0.00068
S14 -0.00017 0.00031 -0.00042
S15 -0.00038 0.00178 -0.00053
S16 -0.00010 -0.00599 -0.00405
S17 0.00049 -0.00044 0.00045
S18 0.00048 -0.00157 0.00078
S19 0.00003 0.00009 0.00046
S20 0.00024 -0.00017 0.00061
S21 0.00006 0.00009 -0.00028
S22 0.00002 0.00034 -0.00070
S23 0.00006 -0.00017 0.00049
S24 -0.00002 0.00015 -0.00072
Sb1 0.00013 0.02445 0.00365
Sb2 -0.00028 -0.00036 0.00235
Sb3 -0.00851 -0.10789 0.01998
Sb4 -0.00511 0.00868 0.00140
Sb5 -0.00003 -0.00085 0.00039
Sb6 -0.00499 0.00194 -0.01433
W1 -0.00012 -0.00039 -0.00044
W2 0.00005 0.00013 0.00010
W3 -0.00015 0.00007 0.00005
W4 -0.00010 -0.00056 0.00040
W5 -0.00036 0.00006 0.00007
W6 0.00031 0.00020 -0.00051

Sb3 moved by -0.00005 -0.01500 0.00000; energy -127952.159631
F1 -0.00167 0.00242 0.00137
F2 0.00031 0.01094 0.00009
F3 0.00124 0.00230 0.00167
F4 0.00027 0.00174 -0.00334
F5 -0.00069 -0.00314 -0.00040
F6 -0.00287 0.00358 -0.00801
S1 0.00159 -0.01432 -0.00158
S2 -0.01587 -0.01510 0.00049
S3 0.00013 0.00060 0.00085
S4 -0.00035 -0.00062 0.00098
S5 -0.00148 -0.05506 0.05337
S6 -0.00014 -0.00110 0.00059
S7 0.00296 -0.00959 -0.03437
S8 -0.00028 -0.00029 -0.00143
S9 0.00024 0.00006 0.00012
S10 0.00027 0.00005 0.00038
S11 -0.00001 0.00030 -0.00062
S12 -0.00017 0.00017 -0.00063
S13 0.00004 -0.00022 0.00029
S14 -0.00016 0.00037 -0.00043
S15 -0.00020 0.00073 -0.00011
S16 -0.00025 0.00382 0.00290
S17 -0.00005 -0.00152 -0.00013
S18 0.00033 -0.00111 0.00004
S19 0.00006 -0.00023 0.00047
S20 -0.00004 -0.00007 0.00064
S21 0.00005 0.00015 -0.00056
S22 -0.00007 0.00032 -0.00026
S23 0.00001 -0.00014 0.00021
S24 0.00001 0.00018 -0.00058
Sb1 -0.00126 -0.02484 -0.00035
Sb2 -0.00058 0.00093 -0.00208
Sb3 0.00866 0.10828 -0.02120
Sb4 0.00605 -0.00892 -0.00057
Sb5 -0.00022 0.00192 0.00071
Sb6 0.00441 -0.00233 0.01154
W1 -0.00020 0.00041 0.00018
W2 -0.00007 -0.00032 0.00002
W3 0.00004 -0.00052 -0.00020
W4 0.00008 0.00025 -0.00042
W5 0.00015 0.00000 -0.00005
W6 -0.00027 -0.00012 0.00035

Sb3 moved by 0.00204 0.00133 0.01480; energy -127952.159248
F1 -0.00140 -0.00016 0.00253
F2 0.00090 -0.00601 0.00310
F3 0.00087 -0.00024 0.00266
F4 0.00034 0.00283 0.00068
F5 -0.00120 0.00135 -0.00137
F6 -0.00189 0.00500 -0.00140
S1 -0.00491 0.01521 -0.00909
S2 0.01209 -0.00126 0.01838
S3 -0.00003 0.00057 -0.00052
S4 0.00462 -0.00096 0.00127
S5 -0.00657 -0.04690 0.06191
S6 -0.00035 -0.00047 -0.00032
S7 -0.00952 0.02060 0.09581
S8 -0.00007 0.00007 -0.00106
S9 0.00025 -0.00033 0.00087
S10 -0.00011 -0.00001 0.00075
S11 0.00005 0.00035 -0.00030
S12 -0.00027 0.00019 -0.00056
S13 0.00016 -0.00009 0.00074
S14 -0.00009 0.00036 -0.00020
S15 0.00009 0.00095 -0.00005
S16 -0.00151 -0.00043 0.00252
S17 -0.00020 -0.00041 -0.00155
S18 0.00014 -0.00156 -0.00007
S19 0.00009 -0.00007 0.00066
S20 0.00047 -0.00020 0.00097
S21 -0.00008 0.00008 -0.00007
S22 0.00008 0.00031 -0.00052
S23 -0.00042 0.00028 0.00087
S24 0.00001 0.00025 -0.00049
Sb1 -0.00105 0.00494 -0.00924
Sb2 0.00099 0.00242 0.00130
Sb3 -0.00400 0.00910 -0.16353
Sb4 0.01027 0.00233 -0.01006
Sb5 -0.00058 -0.00045 0.00349
Sb6 0.00316 -0.00739 0.00373
W1 -0.00021 0.00001 -0.00044
W2 -0.00009 -0.00006 -0.00016
W3 -0.00010 -0.00013 -0.00038
W4 -0.00015 -0.00021 -0.00051
W5 0.00008 0.00007 -0.00007
W6 0.00014 0.00007 -0.00031

Sb3 moved by -0.00204 -0.00133 -0.01480; energy -127952.159239
F1 0.00154 -0.00009 -0.00292
F2 0.00019 0.00614 -0.00343
F3 -0.00181 0.00039 -0.00261
F4 -0.00033 -0.00308 -0.00063
F5 0.00044 -0.00177 0.00124
F6 0.00326 -0.00448 0.00151
S1 0.00510 -0.01250 0.00798
S2 -0.01302 0.00073 -0.01912
S3 0.00036 0.00063 0.00151
S4 -0.00398 0.00133 -0.00021
S5 0.00812 0.04480 -0.06073
S6 -0.00032 -0.00052 0.00065
S7 0.00829 -0.01819 -0.09416
S8 0.00050 0.00012 0.00087
S9 0.00012 0.00023 0.00002
S10 0.00032 -0.00018 -0.00006
S11 -0.00012 0.00034 -0.00082
S12 -0.00006 0.00025 -0.00076
S13 0.00006 -0.00008 0.00023
S14 -0.00025 0.00032 -0.00064
S15 -0.00067 0.00155 -0.00058
S16 0.00114 -0.00175 -0.00366
S17 0.00065 -0.00157 0.00190
S18 0.00068 -0.00112 0.00089
S19 0.00001 -0.00006 0.00028
S20 -0.00027 -0.00005 0.00028
S21 0.00019 0.00016 -0.00076
S22 -0.00013 0.00035 -0.00043
S23 0.00048 -0.00060 -0.00015
S24 -0.00002 0.00008 -0.00081
Sb1 -0.00008 -0.00512 0.01253
Sb2 -0.00188 -0.00187 -0.00101
Sb3 0.00440 -0.01004 0.16012
Sb4 -0.00923 -0.00252 0.01072
Sb5 0.00032 0.00157 -0.00240
Sb6 -0.00368 0.00713 -0.00624
W1 -0.00010 0.00000 0.00017
W2 0.00006 -0.00013 0.00028
W3 -0.00001 -0.00032 0.00022
W4 0.00012 -0.00010 0.00050
W5 -0.00029 0.00000 0.00008
W6 -0.00009 0.00002 0.00015

Sb4 moved by 0.01500 -0.00001 -0.00001; energy -127952.159793
F1 0.00083 -0.00003 -0.00018
F2 -0.00065 -0.00199 -0.00206
F3 0.00020 -0.00038 0.00129
F4 0.00090 0.00048 -0.00001
F5 -0.00051 -0.00091 0.00099
F6 -0.00004 0.00130 -0.00046
S1 -0.00076 0.00283 -0.00041
S2 0.00212 0.00355 -0.00579
S3 0.00012 0.00056 0.00063
S4 0.00128 0.00120 0.00042
S5 0.06246 -0.00057 -0.00190
S6 -0.00032 -0.00057 0.00032
S7 -0.00015 -0.00347 -0.00307
S8 0.00020 0.00012 0.00001
S9 0.00115 0.00019 -0.00112
S10 -0.00020 0.00005 0.00121
S11 0.00001 0.00034 -0.00061
S12 -0.00022 0.00025 -0.00062
S13 0.00017 -0.00012 0.00045
S14 -0.00009 0.00035 -0.00049
S15 -0.00027 0.00127 -0.00035
S16 0.00937 0.00305 0.00645
S17 0.00017 -0.00104 0.00011
S18 0.00039 -0.00130 0.00042
S19 -0.00018 0.00006 0.00047
S20 0.00018 -0.00014 0.00054
S21 0.00003 0.00012 -0.00039
S22 0.00006 0.00032 -0.00047
S23 -0.00003 -0.00017 0.00040
S24 -0.00007 0.00013 -0.00065
Sb1 -0.00321 0.00276 0.00133
Sb2 -0.00027 0.00037 -0.00034
Sb3 0.01264 -0.00580 0.00979
Sb4 -0.08499 -0.00301 -0.00476
Sb5 -0.00019 0.00049 0.00045
Sb6 0.00011 -0.00006 -0.00155
W1 -0.00071 -0.00008 0.00030
W2 0.00022 -0.00030 -0.00009
W3 -0.00046 0.00003 0.00040
W4 0.00036 0.00016 -0.00038
W5 -0.00028 -0.00008 0.00012
W6 0.00065 0.00002 -0.00042

Sb4 moved by -0.01500 0.00001 0.00001; energy -127952.159729
F1 -0.00071 -0.00022 -0.00022
F2 0.00174 0.00223 0.00184
F3 -0.00111 0.00053 -0.00125
F4 -0.00094 -0.00080 0.00013
F5 -0.00028 0.00054 -0.00113
F6 0.00148 -0.00084 0.00067
S1 0.00099 -0.00027 -0.00068
S2 -0.00373 -0.00444 0.00512
S3 0.00021 0.00064 0.00034
S4 -0.00071 -0.00076 0.00063
S5 -0.07021 0.00220 0.00069
S6 -0.00035 -0.00042 0.00001
S7 -0.00042 0.00339 0.00064
S8 0.00023 0.00007 -0.00020
S9 -0.00083 -0.00028 0.00206
S10 0.00039 -0.00026 -0.00053
S11 -0.00008 0.00035 -0.00052
S12 -0.00011 0.00019 -0.00070
S13 0.00006 -0.00004 0.00053
S14 -0.00024 0.00033 -0.00036
S15 -0.00031 0.00123 -0.00028
S16 -0.00964 -0.00512 -0.00763
S17 0.00028 -0.00092 0.00023
S18 0.00042 -0.00138 0.00039
S19 0.00027 -0.00019 0.00046
S20 0.00002 -0.00012 0.00073
S21 0.00008 0.00012 -0.00045
S22 -0.00011 0.00034 -0.00050
S23 0.00010 -0.00015 0.00032
S24 0.00006 0.00020 -0.00064
Sb1 0.00208 -0.00302 0.00194
Sb2 -0.00060 0.00019 0.00065
Sb3 -0.01282 0.00545 -0.00748
Sb4 0.09589 0.00140 0.00591
Sb5 -0.00007 0.00060 0.00067
Sb6 -0.00060 -0.00025 -0.00101
W1 0.00038 0.00009 -0.00059
W2 -0.00024 0.00011 0.00021
W3 0.00034 -0.00047 -0.00058
W4 -0.00038 -0.00047 0.00037
W5 0.00006 0.00015 -0.00012
W6 -0.00059 0.00006 0.00030

Sb4 moved by 0.00005 0.01500 0.00000; energy -127952.159525
F1 0.00192 0.00012 -0.00378
F2 -0.00005 0.00505 -0.00016
F3 -0.00232 0.00086 -0.00413
F4 0.00049 -0.00304 -0.00092
F5 -0.00031 -0.00274 0.00056
F6 0.00053 -0.00269 -0.00053
S1 -0.00133 0.00378 -0.00054
S2 -0.00030 0.05207 -0.06788
S3 0.00009 0.00054 0.00109
S4 0.00071 0.00930 -0.01131
S5 -0.00307 0.00841 -0.00318
S6 -0.00027 -0.00054 0.00020
S7 -0.00008 -0.00325 -0.00503
S8 0.00017 -0.00007 -0.00059
S9 0.00088 -0.00020 -0.00069
S10 0.00073 0.00002 0.00183
S11 0.00002 0.00039 -0.00057
S12 -0.00018 0.00023 -0.00076
S13 0.00013 0.00004 0.00054
S14 -0.00020 0.00037 -0.00037
S15 -0.00042 0.00113 -0.00020
S16 0.00123 0.04434 0.05354
S17 0.00032 -0.00110 0.00044
S18 0.00051 -0.00116 0.00032
S19 -0.00037 0.00003 -0.00009
S20 0.00034 -0.00019 0.00047
S21 0.00004 0.00018 -0.00048
S22 -0.00003 0.00029 -0.00049
S23 0.00005 -0.00006 0.00027
S24 -0.00002 0.00014 -0.00058
Sb1 -0.00056 -0.00364 0.01298
Sb2 -0.00034 -0.00108 -0.00080
Sb3 0.00442 0.00831 0.00241
Sb4 -0.00233 -0.12129 0.02678
Sb5 -0.00019 0.00110 0.00053
Sb6 -0.00028 0.00481 0.00094
W1 -0.00001 -0.00013 0.00004
W2 0.00019 -0.00004 -0.00031
W3 0.00005 -0.00048 0.00001
W4 -0.00023 -0.00022 0.00042
W5 -0.00007 0.00031 -0.00003
W6 0.00014 0.00009 0.00001

Sb4 moved by -0.00005 -0.01500 0.00000; energy -127952.159518
F1 -0.00181 -0.00036 0.00343
F2 0.00113 -0.00492 -0.00015
F3 0.00141 -0.00071 0.00423
F4 -0.00051 0.00278 0.00106
F5 -0.00048 0.00240 -0.00071
F6 0.00086 0.00322 0.00073
S1 0.00154 -0.00120 -0.00053
S2 -0.00029 -0.05169 0.06423
S3 0.00024 0.00066 -0.00011
S4 -0.00010 -0.00909 0.01243
S5 0.00430 -0.00813 0.00223
S6 -0.00040 -0.00045 0.00014
S7 -0.00050 0.00312 0.00258
S8 0.00025 0.00026 0.00040
S9 -0.00052 0.00012 0.00156
S10 -0.00051 -0.00023 -0.00111
S11 -0.00009 0.00029 -0.00055
S12 -0.00015 0.00021 -0.00057
S13 0.00009 -0.00020 0.00044
S14 -0.00013 0.00031 -0.00047
S15 -0.00017 0.00137 -0.00044
S16 -0.00143 -0.04939 -0.05731
S17 0.00012 -0.00086 -0.00011
S18 0.00031 -0.00152 0.00050
S19 0.00046 -0.00017 0.00104
S20 -0.00013 -0.00006 0.00080
S21 0.00007 0.00006 -0.00036
S22 -0.00002 0.00037 -0.00048
S23 0.00002 -0.00026 0.00044
S24 0.00001 0.00018 -0.00072
Sb1 -0.00059 0.00353 -0.00982
Sb2 -0.00052 0.00166 0.00109
Sb3 -0.00430 -0.00922 0.00021
Sb4 0.00279 0.12343 -0.02054
Sb5 -0.00007 -0.00001 0.00058
Sb6 -0.00020 -0.00518 -0.00355
W1 -0.00030 0.00016 -0.00030
W2 -0.00022 -0.00015 0.00042
W3 -0.00015 0.00003 -0.00016
W4 0.00020 -0.00011 -0.00044
W5 -0.00014 -0.00025 0.00003
W6 -0.00009 0.00000 -0.00017

Sb4 moved by 0.00204 0.00133 0.01480; energy -127952.159133
F1 0.00197 -0.00021 -0.00234
F2 0.00024 -0.00124 -0.00122
F3 -0.00204 0.00016 -0.00228
F4 0.00142 0.00044 -0.00238
F5 -0.00043 -0.00226 -0.00024
F6 -0.00015 0.00104 -0.00237
S1 -0.00184 0.00030 -0.00052
S2 0.00634 -0.05460 0.10224
S3 0.00022 0.00064 -0.00047
S4 0.00162 -0.00785 -0.00720
S5 0.01454 -0.00540 0.01282
S6 -0.00035 -0.00007 -0.00077
S7 0.00112 -0.00086 0.00257
S8 0.00012 -0.00020 -0.00129
S9 -0.00045 -0.00095 0.00246
S10 0.00107 0.00115 0.00260
S11 0.00008 0.00022 -0.00037
S12 -0.00029 0.00016 -0.00047
S13 -0.00014 -0.00038 0.00004
S14 -0.00013 0.00057 -0.00010
S15 -0.00021 0.00091 0.00003
S16 0.00407 0.05430 0.06434
S17 0.00029 -0.00074 -0.00059
S18 0.00033 -0.00152 -0.00001
S19 0.00006 -0.00074 0.00033
S20 -0.00003 0.00042 0.00006
S21 -0.00004 0.00013 -0.00024
S22 0.00003 0.00026 -0.00029
S23 0.00021 0.00006 -0.00015
S24 -0.00003 0.00027 -0.00032
Sb1 -0.00162 0.00348 0.00835
Sb2 -0.00036 0.00007 0.00290
Sb3 -0.00741 0.00060 -0.00646
Sb4 -0.01767 0.01153 -0.17466
Sb5 -0.00024 0.00056 0.00253
Sb6 0.00003 0.00006 0.00474
W1 -0.00040 0.00036 0.00007
W2 0.00029 -0.00049 -0.00041
W3 0.00027 -0.00074 -0.00040
W4 0.00014 0.00062 -0.00025
W5 0.00030 0.00012 -0.00025
W6 -0.00093 -0.00018 -0.00007

Sb4 moved by -0.00204 -0.00133 -0.01480; energy -127952.159095
F1 -0.00183 -0.00003 0.00192
F2 0.00087 0.00145 0.00091
F3 0.00110 0.00000 0.00230
F4 -0.00144 -0.00073 0.00247
F5 -0.00036 0.00189 0.00006
F6 0.00152 -0.00053 0.00252
S1 0.00207 0.00235 -0.00054
S2 -0.00656 0.05756 -0.10729
S3 0.00010 0.00056 0.00143
S4 -0.00104 0.00828 0.00831
S5 -0.01347 0.00582 -0.01373
S6 -0.00032 -0.00091 0.00110
S7 -0.00174 0.00069 -0.00509
S8 0.00031 0.00039 0.00108
S9 0.00081 0.00083 -0.00155
S10 -0.00084 -0.00132 -0.00185
S11 -0.00015 0.00046 -0.00074
S12 -0.00005 0.00029 -0.00085
S13 0.00036 0.00021 0.00093
S14 -0.00020 0.00011 -0.00073
S15 -0.00037 0.00159 -0.00066
S16 -0.00435 -0.05875 -0.06686
S17 0.00016 -0.00122 0.00091
S18 0.00048 -0.00116 0.00082
S19 0.00003 0.00059 0.00060
S20 0.00023 -0.00066 0.00119
S21 0.00015 0.00011 -0.00059
S22 -0.00008 0.00039 -0.00067
S23 -0.00014 -0.00037 0.00086
S24 0.00002 0.00006 -0.00097
Sb1 0.00049 -0.00372 -0.00500
Sb2 -0.00050 0.00050 -0.00258
Sb3 0.00754 -0.00144 0.00931
Sb4 0.01805 -0.01299 0.18077
Sb5 -0.00002 0.00053 -0.00139
Sb6 -0.00050 -0.00039 -0.00723
W1 0.00007 -0.00033 -0.00034
W2 -0.00031 0.00029 0.00052
W3 -0.00037 0.00029 0.00022
W4 -0.00016 -0.00091 0.00024
W5 -0.00051 -0.00005 0.00025
W6 0.00095 0.00026 -0.00008

Sb5 moved by 0.01500 -0.00001 -0.00001; energy -127952.159741
F1 0.00099 0.00052 -0.00026
F2 0.00044 -0.00064 0.00090
F3 -0.00121 0.00115 -0.00052
F4 0.00078 -0.00004 0.00009
F5 -0.00158 -0.00233 -0.00203
F6 0.00134 -0.00022 0.00137
S1 0.00011 0.00134 -0.00053
S2 -0.00055 -0.00036 -0.00055
S3 0.00030 -0.00289 -0.00128
S4 0.00031 0.00022 0.00050
S5 0.00058 0.00015 -0.00027
S6 0.06966 -0.00276 -0.00107
S7 -0.00034 -0.00011 -0.00110
S8 0.00981 0.00418 0.00715
S9 0.00013 -0.00004 0.00042
S10 0.00015 -0.00007 0.00044
S11 -0.00019 0.00028 -0.00072
S12 -0.00007 0.00038 0.00012
S13 0.00006 -0.00008 0.00036
S14 -0.00021 0.00034 -0.00045
S15 0.00069 0.00216 -0.00044
S16 -0.00019 -0.00104 -0.00044
S17 0.00342 0.00313 -0.00537
S18 -0.00049 0.00028 0.00049
S19 0.00008 -0.00009 0.00050
S20 0.00005 -0.00013 0.00054
S21 0.00010 0.00010 -0.00043
S22 0.00045 0.00063 -0.00226
S23 0.00004 -0.00015 0.00040
S24 0.00021 0.00029 -0.00069
Sb1 -0.00023 0.00000 0.00136
Sb2 0.01226 -0.00542 0.00894
Sb3 0.00027 -0.00028 0.00085
Sb4 0.00045 -0.00021 0.00029
Sb5 -0.09462 -0.00070 -0.00466
Sb6 -0.00294 0.00272 -0.00161
W1 -0.00058 0.00023 -0.00012
W2 0.00060 0.00024 -0.00009
W3 -0.00032 -0.00043 -0.00010
W4 0.00067 -0.00040 -0.00055
W5 -0.00063 0.00007 0.00093
W6 0.00019 -0.00006 -0.00015

Sb5 moved by -0.01500 0.00001 0.00001; energy -127952.159794
F1 -0.00082 -0.00073 -0.00011
F2 0.00066 0.00078 -0.00117
F3 0.00022 -0.00095 0.00056
F4 -0.00076 -0.00024 0.00005
F5 0.00080 0.00185 0.00184
F6 0.00002 0.00073 -0.00117
S1 0.00013 0.00127 -0.00055
S2 -0.00043 -0.00025 -0.00043
S3 0.00001 0.00403 0.00221
S4 0.00026 0.00018 0.00057
S5 0.00056 0.00030 -0.00058
S6 -0.06150 0.00058 0.00176
S7 -0.00025 -0.00003 -0.00138
S8 -0.00947 -0.00405 -0.00727
S9 0.00023 -0.00005 0.00045
S10 0.00006 -0.00013 0.00027
S11 0.00012 0.00040 -0.00040
S12 -0.00025 0.00008 -0.00143
S13 0.00016 -0.00009 0.00061
S14 -0.00012 0.00034 -0.00039
S15 -0.00127 0.00031 -0.00018
S16 -0.00016 -0.00110 -0.00066
S17 -0.00234 -0.00482 0.00539
S18 0.00132 -0.00291 0.00033
S19 0.00001 -0.00004 0.00044
S20 0.00016 -0.00011 0.00072
S21 0.00001 0.00014 -0.00041
S22 -0.00046 0.00004 0.00122
S23 0.00003 -0.00017 0.00030
S24 -0.00022 0.00003 -0.00060
Sb1 -0.00090 -0.00017 0.00188
Sb2 -0.01273 0.00560 -0.00825
Sb3 -0.00005 -0.00046 0.00183
Sb4 0.00057 -0.00010 0.00049
Sb5 0.08454 0.00311 0.00541
Sb6 0.00244 -0.00294 -0.00098
W1 0.00027 -0.00021 -0.00014
W2 -0.00062 -0.00045 0.00019
W3 0.00022 -0.00002 -0.00004
W4 -0.00071 0.00010 0.00051
W5 0.00044 0.00000 -0.00090
W6 -0.00015 0.00015 -0.00001

Sb5 moved by 0.00005 0.01500 0.00000; energy -127952.159522
F1 0.00058 -0.00303 -0.00121
F2 0.00064 -0.00251 0.00053
F3 -0.00066 -0.00289 -0.00064
F4 0.00185 0.00012 -0.00353
F5 -0.00097 0.00481 -0.00004
F6 -0.00117 0.00108 -0.00409
S1 0.00022 0.00148 -0.00062
S2 -0.00039 -0.00042 -0.00021
S3 0.00043 -0.00261 -0.00335
S4 0.00016 0.00009 0.00066
S5 0.00063 0.00020 -0.00041
S6 -0.00434 0.00803 -0.00236
S7 -0.00036 -0.00013 -0.00066
S8 0.00155 0.04737 0.05634
S9 0.00019 -0.00010 0.00046
S10 0.00009 -0.00012 0.00030
S11 0.00008 0.00031 -0.00056
S12 0.00058 0.00055 0.00111
S13 0.00014 -0.00009 0.00053
S14 -0.00009 0.00042 -0.00047
S15 0.00005 0.01091 -0.01204
S16 -0.00021 -0.00124 -0.00105
S17 0.00003 0.05064 -0.06455
S18 -0.00097 0.00108 0.00040
S19 0.00002 -0.00013 0.00054
S20 0.00007 -0.00012 0.00065
S21 0.00006 0.00026 -0.00051
S22 0.00035 0.00026 -0.00134
S23 0.00005 -0.00011 0.00033
S24 -0.00033 0.00022 -0.00154
Sb1 -0.00061 0.00492 0.00392
Sb2 0.00404 0.00919 0.00125
Sb3 0.00019 -0.00176 0.00044
Sb4 0.00045 0.00040 0.00036
Sb5 -0.00212 -0.12321 0.02144
Sb6 -0.00022 -0.00376 0.01011
W1 0.00013 -0.00001 -0.00005
W2 -0.00023 -0.00021 -0.00014
W3 -0.00016 -0.00014 -0.00035
W4 0.00018 -0.00038 0.00037
W5 0.00006 0.00024 0.00002
W6 0.00000 0.00040 -0.00004

Sb5 moved by -0.00005 -0.01500 0.00000; energy -127952.159517
F1 -0.00042 0.00277 0.00081
F2 0.00046 0.00263 -0.00078
F3 -0.00029 0.00301 0.00068
F4 -0.00183 -0.00039 0.00362
F5 0.00019 -0.00517 -0.00007
F6 0.00252 -0.00057 0.00424
S1 0.00002 0.00113 -0.00046
S2 -0.00059 -0.00019 -0.00076
S3 -0.00011 0.00381 0.00429
S4 0.00041 0.00031 0.00041
S5 0.00051 0.00027 -0.00045
S6 0.00361 -0.00884 0.00279
S7 -0.00022 -0.00001 -0.00183
S8 -0.00127 -0.04434 -0.05389
S9 0.00017 0.00000 0.00042
S10 0.00012 -0.00008 0.00040
S11 -0.00014 0.00037 -0.00056
S12 -0.00093 -0.00010 -0.00246
S13 0.00008 -0.00007 0.00045
S14 -0.00025 0.00026 -0.00037
S15 -0.00068 -0.00820 0.01136
S16 -0.00014 -0.00090 -0.00006
S17 0.00002 -0.05362 0.06758
S18 0.00182 -0.00373 0.00040
S19 0.00007 0.00000 0.00040
S20 0.00014 -0.00013 0.00061
S21 0.00006 -0.00002 -0.00033
S22 -0.00039 0.00038 0.00038
S23 0.00001 -0.00020 0.00038
S24 0.00031 0.00011 0.00021
Sb1 -0.00053 -0.00502 -0.00062
Sb2 -0.00481 -0.00846 -0.00088
Sb3 0.00002 0.00101 0.00227
Sb4 0.00056 -0.00070 0.00042
Sb5 0.00240 0.12194 -0.02576
Sb6 -0.00026 0.00340 -0.01259
W1 -0.00045 0.00005 -0.00021
W2 0.00021 0.00001 0.00026
W3 0.00004 -0.00031 0.00019
W4 -0.00020 0.00006 -0.00038
W5 -0.00027 -0.00017 -0.00001
W6 0.00004 -0.00031 -0.00012

Sb5 moved by 0.00204 0.00133 0.01480; energy -127952.159116
F1 0.00152 0.00039 -0.00267
F2 0.00051 -0.00201 -0.00030
F3 -0.00134 0.00077 -0.00245
F4 0.00193 -0.00022 -0.00214
F5 -0.00071 -0.00152 -0.00120
F6 -0.00091 0.00037 -0.00230
S1 0.00004 0.00111 -0.00092
S2 -0.00042 -0.00005 -0.00127
S3 0.00163 -0.00013 0.00439
S4 0.00036 -0.00013 0.00091
S5 0.00055 0.00066 -0.00140
S6 0.01343 -0.00598 0.01335
S7 -0.00024 0.00000 -0.00217
S8 0.00450 0.05714 0.06649
S9 0.00032 -0.00010 0.00067
S10 0.00002 -0.00039 0.00059
S11 0.00003 0.00080 -0.00094
S12 0.00030 0.00167 0.00115
S13 0.00024 0.00000 0.00072
S14 -0.00026 -0.00012 -0.00078
S15 0.00107 -0.00650 -0.00835
S16 -0.00026 -0.00136 -0.00176
S17 0.00636 -0.05887 0.10640
S18 -0.00156 -0.00231 0.00045
S19 0.00003 0.00013 0.00080
S20 0.00018 -0.00020 0.00079
S21 0.00036 0.00034 -0.00097
S22 -0.00085 -0.00013 0.00144
S23 -0.00017 -0.00013 0.00053
S24 -0.00005 -0.00042 -0.00119
Sb1 -0.00032 0.00025 0.00772
Sb2 -0.00788 0.00129 -0.00759
Sb3 0.00018 -0.00064 0.00414
Sb4 0.00039 -0.00014 0.00234
Sb5 -0.01723 0.01332 -0.17904
Sb6 -0.00129 0.00346 0.00564
W1 -0.00060 0.00061 -0.00011
W2 0.00020 -0.00070 -0.00014
W3 -0.00055 -0.00051 -0.00041
W4 0.00075 0.00029 0.00004
W5 0.00016 -0.00022 0.00039
W6 -0.00039 0.00019 -0.00085

Sb5 moved by -0.00204 -0.00133 -0.01480; energy -127952.159124
F1 -0.00138 -0.00063 0.00233
F2 0.00059 0.00216 0.00006
F3 0.00042 -0.00063 0.00255
F4 -0.00194 -0.00007 0.00230
F5 -0.00009 0.00109 0.00111
F6 0.00230 0.00012 0.00253
S1 0.00021 0.00150 -0.00015
S2 -0.00056 -0.00056 0.00030
S3 -0.00126 0.00136 -0.00338
S4 0.00020 0.00054 0.00016
S5 0.00059 -0.00020 0.00056
S6 -0.01403 0.00504 -0.01295
S7 -0.00034 -0.00013 -0.00031
S8 -0.00413 -0.05460 -0.06522
S9 0.00004 0.00000 0.00020
S10 0.00018 0.00020 0.00010
S11 -0.00010 -0.00013 -0.00017
S12 -0.00063 -0.00125 -0.00251
S13 -0.00002 -0.00017 0.00025
S14 -0.00007 0.00081 -0.00005
S15 -0.00166 0.00897 0.00768
S16 -0.00008 -0.00078 0.00068
S17 -0.00667 0.05336 -0.10205
S18 0.00239 -0.00041 0.00035
S19 0.00006 -0.00027 0.00013
S20 0.00003 -0.00005 0.00047
S21 -0.00025 -0.00010 0.00015
S22 0.00081 0.00079 -0.00243
S23 0.00024 -0.00018 0.00018
S24 0.00005 0.00076 -0.00008
Sb1 -0.00083 -0.00040 -0.00455
Sb2 0.00710 -0.00063 0.00773
Sb3 0.00003 -0.00011 -0.00147
Sb4 0.00063 -0.00017 -0.00159
Sb5 0.01760 -0.01111 0.17480
Sb6 0.00079 -0.00369 -0.00831
W1 0.00030 -0.00059 -0.00015
W2 -0.00023 0.00052 0.00025
W3 0.00045 0.00006 0.00025
W4 -0.00081 -0.00061 -0.00007
W5 -0.00037 0.00030 -0.00040
W6 0.00043 -0.00010 0.00070

Sb6 moved by 0.01500 -0.00001 -0.00001; energy -127952.158658
F1 -0.00458 0.00411 0.00520
F2 0.00013 0.00067 0.00003
F3 -0.00663 -0.00522 -0.00523
F4 0.09248 0.01235 -0.09861
F5 0.01835 0.00984 -0.00102
F6 0.08907 -0.01306 0.09348
S1 0.00070 0.00169 -0.00053
S2 -0.00246 -0.00071 -0.00033
S3 0.00022 0.00023 0.00019
S4 -0.00006 0.00027 0.00058
S5 0.00024 0.00104 -0.00135
S6 -0.00048 -0.00006 0.00069
S7 -0.00064 -0.00023 -0.00115
S8 0.01254 0.00108 0.00057
S9 0.00017 -0.00005 0.00046
S10 0.00010 -0.00010 0.00037
S11 -0.00002 0.00034 -0.00054
S12 -0.00021 0.00022 -0.00066
S13 0.00012 -0.00009 0.00052
S14 -0.00016 0.00037 -0.00045
S15 -0.00325 0.00193 0.00218
S16 -0.00321 -0.00118 -0.00051
S17 0.00044 -0.00101 0.00076
S18 -0.00183 -0.00090 -0.00318
S19 0.00005 -0.00006 0.00048
S20 0.00010 -0.00012 0.00065
S21 0.00005 0.00008 -0.00032
S22 0.00001 0.00033 -0.00052
S23 0.00004 -0.00015 0.00038
S24 0.00001 0.00017 -0.00056
Sb1 0.04169 -0.00346 0.00003
Sb2 -0.00158 0.00104 -0.00014
Sb3 0.00799 -0.00504 0.00413
Sb4 0.00087 -0.00020 0.00059
Sb5 -0.00279 0.00045 -0.00015
Sb6 -0.23711 -0.00415 0.00445
W1 -0.00015 0.00004 -0.00017
W2 -0.00005 -0.00010 0.00000
W3 -0.00002 -0.00025 -0.00016
W4 -0.00001 -0.00013 -0.00009
W5 -0.00009 0.00001 0.00000
W6 -0.00001 0.00000 -0.00012

Sb6 moved by -0.01500 0.00001 0.00001; energy -127952.158664
F1 0.00455 -0.00418 -0.00561
F2 0.00096 -0.00045 -0.00036
F3 0.00577 0.00546 0.00522
F4 -0.09756 -0.01259 0.10624
F5 -0.01898 -0.00902 0.00084
F6 -0.08268 0.01313 -0.08621
S1 -0.00046 0.00092 -0.00055
S2 0.00147 0.00010 -0.00066
S3 0.00013 0.00095 0.00075
S4 0.00063 0.00014 0.00048
S5 0.00090 -0.00061 0.00051
S6 -0.00025 -0.00092 -0.00042
S7 0.00006 0.00009 -0.00134
S8 -0.01241 -0.00104 -0.00066
S9 0.00019 -0.00005 0.00042
S10 0.00011 -0.00009 0.00033
S11 -0.00005 0.00035 -0.00059
S12 -0.00011 0.00023 -0.00066
S13 0.00011 -0.00007 0.00045
S14 -0.00018 0.00031 -0.00040
S15 0.00261 0.00061 -0.00278
S16 0.00286 -0.00096 -0.00058
S17 0.00004 -0.00092 -0.00051
S18 0.00264 -0.00173 0.00400
S19 0.00004 -0.00008 0.00045
S20 0.00010 -0.00013 0.00061
S21 0.00006 0.00017 -0.00052
S22 -0.00007 0.00033 -0.00044
S23 0.00003 -0.00016 0.00033
S24 -0.00001 0.00015 -0.00074
Sb1 -0.04280 0.00333 0.00360
Sb2 0.00066 -0.00036 0.00061
Sb3 -0.00781 0.00440 -0.00147
Sb4 0.00016 -0.00011 0.00015
Sb5 0.00260 0.00040 0.00124
Sb6 0.23699 0.00276 -0.02186
W1 -0.00016 -0.00002 -0.00009
W2 0.00003 -0.00009 0.00013
W3 -0.00009 -0.00020 0.00001
W4 -0.00002 -0.00019 0.00009
W5 -0.00012 0.00006 0.00001
W6 0.00005 0.00009 -0.00003

Sb6 moved by 0.00005 0.01500 0.00000; energy -127952.158061
F1 0.01048 -0.00098 -0.01195
F2 0.00057 -0.00821 -0.00255
F3 -0.00797 -0.00243 -0.00814
F4 0.00099 0.02471 -0.00353
F5 0.00794 0.24141 -0.02807
F6 -0.00491 0.02648 -0.00994
S1 0.00000 0.00181 -0.00146
S2 -0.00202 -0.00018 -0.00119
S3 -0.00096 0.00194 -0.00284
S4 0.00031 -0.00165 0.00142
S5 0.00145 -0.00140 0.00066
S6 -0.00254 -0.00428 -0.00089
S7 -0.00029 0.00010 0.00003
S8 0.00369 0.00808 0.00626
S9 0.00008 -0.00006 0.00065
S10 0.00003 -0.00012 0.00027
S11 0.00000 0.00037 -0.00053
S12 -0.00018 0.00023 -0.00057
S13 0.00016 -0.00007 0.00052
S14 -0.00013 0.00033 -0.00045
S15 0.00174 0.00098 -0.00147
S16 -0.00041 -0.00323 -0.00476
S17 -0.00073 -0.00243 -0.00221
S18 -0.00077 -0.00316 -0.00041
S19 0.00005 -0.00007 0.00056
S20 0.00013 -0.00015 0.00066
S21 0.00000 -0.00001 -0.00033
S22 0.00002 0.00032 -0.00045
S23 -0.00001 -0.00012 0.00042
S24 0.00000 0.00017 -0.00067
Sb1 -0.00368 0.00638 0.04211
Sb2 -0.00059 0.02504 0.00316
Sb3 -0.00114 0.00184 -0.00605
Sb4 0.00060 0.00485 0.00017
Sb5 0.00267 -0.00298 0.00411
Sb6 -0.00422 -0.31317 0.02789
W1 -0.00017 -0.00001 -0.00006
W2 -0.00009 -0.00009 0.00000
W3 -0.00003 -0.00020 -0.00017
W4 -0.00004 -0.00012 0.00000
W5 -0.00005 0.00000 -0.00002
W6 0.00003 0.00007 -0.00020

Sb6 moved by -0.00005 -0.01500 0.00000; energy -127952.157950
F1 -0.01025 0.00104 0.01132
F2 0.00053 0.00840 0.00218
F3 0.00693 0.00279 0.00799
F4 -0.00025 -0.02494 0.00263
F5 -0.00952 -0.26561 0.02933
F6 0.00562 -0.02582 0.00928
S1 0.00023 0.00079 0.00036
S2 0.00103 -0.00040 0.00015
S3 0.00129 -0.00073 0.00379
S4 0.00027 0.00206 -0.00035
S5 -0.00030 0.00182 -0.00149
S6 0.00191 0.00326 0.00130
S7 -0.00030 -0.00023 -0.00254
S8 -0.00321 -0.00779 -0.00656
S9 0.00028 -0.00004 0.00022
S10 0.00018 -0.00008 0.00043
S11 -0.00007 0.00032 -0.00059
S12 -0.00015 0.00021 -0.00076
S13 0.00007 -0.00009 0.00045
S14 -0.00020 0.00034 -0.00039
S15 -0.00229 0.00145 0.00088
S16 0.00006 0.00103 0.00359
S17 0.00118 0.00047 0.00261
S18 0.00151 0.00045 0.00129
S19 0.00004 -0.00007 0.00038
S20 0.00007 -0.00010 0.00060
S21 0.00011 0.00025 -0.00051
S22 -0.00007 0.00033 -0.00051
S23 0.00008 -0.00020 0.00030
S24 -0.00001 0.00016 -0.00063
Sb1 0.00250 -0.00696 -0.03803
Sb2 -0.00027 -0.02436 -0.00292
Sb3 0.00137 -0.00240 0.00868
Sb4 0.00039 -0.00514 0.00064
Sb5 -0.00297 0.00420 -0.00301
Sb6 0.00451 0.33599 -0.03013
W1 -0.00014 0.00003 -0.00020
W2 0.00007 -0.00010 0.00012
W3 -0.00007 -0.00025 0.00002
W4 0.00002 -0.00020 -0.00001
W5 -0.00017 0.00006 0.00003
W6 0.00000 0.00002 0.00004

Sb6 moved by 0.00204 0.00133 0.01480; energy -127952.157896
F1 -0.01026 0.00329 0.01701
F2 0.00012 -0.00929 0.00651
F3 0.00758 0.00068 0.01501
F4 -0.09145 -0.01470 0.13972
F5 0.00220 0.01092 0.02343
F6 0.10995 -0.02038 0.15648
S1 0.00127 0.00115 -0.00079
S2 -0.00022 0.00004 -0.00211
S3 0.00054 0.00166 0.00094
S4 -0.00072 -0.00099 0.00200
S5 0.00076 0.00251 -0.00360
S6 -0.00029 -0.00500 0.00231
S7 -0.00039 0.00003 -0.00093
S8 0.00213 -0.00098 -0.01241
S9 0.00030 -0.00007 0.00051
S10 -0.00019 -0.00024 0.00063
S11 0.00024 0.00023 0.00000
S12 -0.00051 0.00015 -0.00044
S13 0.00027 -0.00014 0.00113
S14 0.00000 0.00040 0.00013
S15 -0.00033 -0.00384 0.00636
S16 -0.00036 -0.00202 -0.00454
S17 -0.00025 -0.00232 0.00254
S18 -0.00241 -0.00442 0.00469
S19 -0.00003 0.00013 0.00091
S20 0.00032 -0.00015 0.00121
S21 -0.00021 0.00019 0.00040
S22 0.00016 0.00028 -0.00027
S23 -0.00019 -0.00020 0.00110
S24 0.00005 0.00039 -0.00003
Sb1 0.00309 0.03923 -0.02037
Sb2 -0.00057 0.00452 -0.01051
Sb3 0.00188 -0.01357 0.00705
Sb4 0.00030 0.00251 0.00624
Sb5 -0.00056 0.01139 0.00677
Sb6 -0.02178 -0.00096 -0.34164
W1 -0.00037 0.00026 -0.00102
W2 -0.00010 0.00002 -0.00094
W3 -0.00002 -0.00029 -0.00086
W4 0.00014 -0.00012 -0.00095
W5 -0.00019 -0.00011 -0.00089
W6 0.00009 -0.00019 -0.00080

Sb6 moved by -0.00204 -0.00133 -0.01480; energy -127952.158005
F1 0.01027 -0.00343 -0.01743
F2 0.00098 0.00957 -0.00680
F3 -0.00838 -0.00033 -0.01496
F4 0.08498 0.01408 -0.13435
F5 -0.00288 -0.00988 -0.02350
F6 -0.09900 0.01973 -0.14731
S1 -0.00101 0.00146 -0.00028
S2 -0.00077 -0.00061 0.00108
S3 -0.00023 -0.00048 -0.00001
S4 0.00127 0.00138 -0.00093
S5 0.00038 -0.00207 0.00278
S6 -0.00036 0.00409 -0.00201
S7 -0.00020 -0.00017 -0.00152
S8 -0.00172 0.00119 0.01220
S9 0.00006 -0.00003 0.00035
S10 0.00039 0.00004 0.00006
S11 -0.00030 0.00045 -0.00112
S12 0.00018 0.00030 -0.00087
S13 -0.00005 -0.00002 -0.00016
S14 -0.00033 0.00028 -0.00096
S15 -0.00024 0.00634 -0.00706
S16 0.00001 -0.00015 0.00342
S17 0.00071 0.00036 -0.00223
S18 0.00326 0.00184 -0.00401
S19 0.00012 -0.00027 0.00002
S20 -0.00011 -0.00010 0.00004
S21 0.00032 0.00005 -0.00123
S22 -0.00021 0.00038 -0.00069
S23 0.00026 -0.00012 -0.00040
S24 -0.00006 -0.00007 -0.00125
Sb1 -0.00417 -0.03953 0.02331
Sb2 -0.00030 -0.00392 0.01104
Sb3 -0.00163 0.01287 -0.00446
Sb4 0.00071 -0.00280 -0.00543
Sb5 0.00028 -0.01037 -0.00568
Sb6 0.01795 0.00029 0.32536
W1 0.00006 -0.00023 0.00076
W2 0.00008 -0.00021 0.00106
W3 -0.00009 -0.00017 0.00070
W4 -0.00016 -0.00020 0.00094
W5 -0.00003 0.00018 0.00090
W6 -0.00005 0.00028 0.00064

W1 moved by 0.01500 -0.00001 -0.00001; energy -127952.157399
F1 0.00002 -0.00011 -0.00007
F2 0.00055 0.00006 -0.00011
F3 -0.00043 0.00007 0.00013
F4 -0.00005 -0.00011 0.00016
F5 -0.00038 -0.00020 -0.00006
F6 0.00073 0.00027 0.00018
S1 0.00009 0.00118 -0.00022
S2 -0.00055 -0.00036 -0.00055
S3 0.00017 0.00060 0.00080
S4 0.00027 0.00012 0.00053
S5 0.00072 0.00006 -0.00038
S6 -0.00027 -0.00068 0.00014
S7 -0.00030 -0.00018 -0.00140
S8 0.00011 0.00038 0.00011
S9 0.04005 0.02527 0.02840
S10 0.09156 0.00004 -0.05566
S11 0.09107 0.00035 0.05635
S12 0.04023 -0.02499 -0.02950
S13 0.00117 -0.00015 0.00070
S14 -0.00336 -0.00586 0.00042
S15 -0.00024 0.00130 -0.00069
S16 -0.00023 -0.00081 -0.00011
S17 0.00020 -0.00108 0.00018
S18 0.00002 -0.00149 0.00072
S19 -0.00278 -0.00637 -0.00090
S20 0.04147 -0.02644 0.02989
S21 0.04158 0.02583 -0.03017
S22 -0.00303 0.00643 0.00080
S23 -0.00302 0.00611 -0.00057
S24 0.00101 0.00023 -0.00081
Sb1 -0.00057 -0.00007 0.00139
Sb2 -0.00055 0.00029 0.00022
Sb3 0.00014 -0.00033 0.00129
Sb4 -0.00004 -0.00001 0.00022
Sb5 -0.00056 0.00084 0.00013
Sb6 -0.00024 -0.00018 -0.00151
W1 -0.40580 0.00171 0.00025
W2 0.01067 0.00011 0.00002
W3 0.00752 -0.01927 0.00055
W4 0.02255 -0.03156 -0.00001
W5 0.00790 0.01853 -0.00031
W6 0.02259 0.03045 -0.00058

W1 moved by -0.01500 0.00001 0.00001; energy -127952.157425
F1 0.00011 -0.00014 -0.00030
F2 0.00054 0.00011 -0.00018
F3 -0.00051 0.00007 -0.00006
F4 0.00004 -0.00017 -0.00004
F5 -0.00039 -0.00020 -0.00005
F6 0.00065 0.00024 0.00000
S1 0.00015 0.00143 -0.00085
S2 -0.00043 -0.00025 -0.00043
S3 0.00015 0.00060 0.00016
S4 0.00030 0.00028 0.00054
S5 0.00042 0.00040 -0.00047
S6 -0.00040 -0.00031 0.00019
S7 -0.00028 0.00004 -0.00109
S8 0.00031 -0.00019 -0.00030
S9 -0.04039 -0.02666 -0.02888
S10 -0.08811 -0.00023 0.05285
S11 -0.08797 0.00033 -0.05399
S12 -0.04125 0.02673 0.02953
S13 -0.00092 -0.00001 0.00041
S14 0.00291 0.00656 -0.00127
S15 -0.00035 0.00120 0.00005
S16 -0.00012 -0.00132 -0.00098
S17 0.00024 -0.00088 0.00015
S18 0.00079 -0.00120 0.00010
S19 0.00275 0.00624 0.00184
S20 -0.04196 0.02750 -0.02996
S21 -0.04217 -0.02689 0.03065
S22 0.00285 -0.00577 -0.00176
S23 0.00296 -0.00644 0.00129
S24 -0.00099 0.00010 -0.00062
Sb1 -0.00057 -0.00008 0.00187
Sb2 -0.00031 0.00027 0.00007
Sb3 0.00008 -0.00041 0.00142
Sb4 0.00104 -0.00029 0.00057
Sb5 0.00029 0.00026 0.00098
Sb6 -0.00024 -0.00015 -0.00108
W1 0.40135 -0.00169 -0.00053
W2 -0.01075 -0.00031 0.00010
W3 -0.00782 0.01883 -0.00070
W4 -0.02189 0.03216 0.00001
W5 -0.00829 -0.01847 0.00032
W6 -0.02181 -0.03129 0.00044

W1 moved by 0.00005 0.01500 0.00000; energy -127952.157356
F1 0.00009 -0.00013 -0.00025
F2 0.00054 0.00008 -0.00021
F3 -0.00050 0.00009 -0.00003
F4 0.00003 -0.00013 -0.00004
F5 -0.00040 -0.00011 -0.00015
F6 0.00064 0.00030 -0.00002
S1 0.00023 0.00155 -0.00056
S2 -0.00054 -0.00022 -0.00071
S3 0.00013 0.00050 0.00074
S4 0.00032 0.00018 0.00061
S5 0.00078 0.00059 -0.00052
S6 -0.00026 -0.00029 0.00007
S7 -0.00035 -0.00014 -0.00099
S8 0.00016 -0.00005 -0.00043
S9 0.02705 0.07037 0.04933
S10 0.00072 0.01727 0.00018
S11 0.00060 0.01795 0.00013
S12 -0.02825 0.07270 0.05219
S13 0.00013 0.00269 0.00062
S14 -0.00480 0.00205 -0.00286
S15 -0.00028 0.00142 -0.00041
S16 -0.00020 -0.00120 -0.00073
S17 0.00039 -0.00092 0.00002
S18 0.00040 -0.00088 0.00027
S19 -0.00476 0.00156 0.00289
S20 -0.02893 0.07579 -0.05337
S21 0.02739 0.07228 -0.05202
S22 0.00470 0.00190 0.00192
S23 0.00463 0.00149 -0.00208
S24 0.00005 0.00256 -0.00044
Sb1 -0.00054 -0.00005 0.00181
Sb2 -0.00066 -0.00002 0.00007
Sb3 0.00021 -0.00077 0.00138
Sb4 0.00042 -0.00030 0.00077
Sb5 0.00009 0.00051 0.00113
Sb6 -0.00021 -0.00018 -0.00105
W1 0.00237 -0.41106 0.00252
W2 0.00012 0.00551 -0.00003
W3 0.01869 0.01602 -0.00044
W4 0.03118 0.01608 0.00036
W5 -0.01961 0.01910 -0.00023
W6 -0.03177 0.01591 0.00049

W1 moved by -0.00005 -0.01500 0.00000; energy -127952.157356
F1 0.00005 -0.00011 -0.00012
F2 0.00056 0.00009 -0.00009
F3 -0.00044 0.00006 0.00009
F4 -0.00004 -0.00015 0.00016
F5 -0.00038 -0.00028 0.00003
F6 0.00074 0.00021 0.00020
S1 0.00002 0.00106 -0.00052
S2 -0.00044 -0.00039 -0.00027
S3 0.00020 0.00070 0.00022
S4 0.00024 0.00022 0.00046
S5 0.00037 -0.00013 -0.00034
S6 -0.00040 -0.00070 0.00027
S7 -0.00024 0.00000 -0.00149
S8 0.00026 0.00024 0.00024
S9 -0.02811 -0.07276 -0.05118
S10 0.00041 -0.01746 0.00004
S11 0.00028 -0.01726 -0.00077
S12 0.02653 -0.07001 -0.05079
S13 0.00013 -0.00284 0.00033
S14 0.00452 -0.00136 0.00207
S15 -0.00031 0.00108 -0.00023
S16 -0.00015 -0.00094 -0.00038
S17 0.00006 -0.00104 0.00032
S18 0.00042 -0.00180 0.00054
S19 0.00491 -0.00168 -0.00201
S20 0.02768 -0.07368 0.05184
S21 -0.02871 -0.07437 0.05395
S22 -0.00469 -0.00125 -0.00283
S23 -0.00450 -0.00182 0.00274
S24 -0.00002 -0.00223 -0.00083
Sb1 -0.00060 -0.00009 0.00146
Sb2 -0.00020 0.00059 0.00022
Sb3 0.00000 0.00003 0.00132
Sb4 0.00060 -0.00001 0.00002
Sb5 -0.00035 0.00057 -0.00003
Sb6 -0.00028 -0.00014 -0.00153
W1 0.00199 0.41106 -0.00280
W2 -0.00019 -0.00570 0.00015
W3 -0.01934 -0.01808 0.00030
W4 -0.03122 -0.01594 -0.00037
W5 0.01885 -0.01737 0.00024
W6 0.03180 -0.01627 -0.00064

W1 moved by 0.00204 0.00133 0.01480; energy -127952.157071
F1 -0.00012 -0.00011 0.00012
F2 0.00057 0.00017 0.00004
F3 -0.00026 0.00003 0.00040
F4 -0.00022 -0.00017 0.00043
F5 -0.00037 -0.00022 0.00012
F6 0.00094 0.00015 0.00052
S1 0.00026 0.00157 -0.00035
S2 -0.00054 -0.00018 -0.00061
S3 0.00069 0.00017 0.00032
S4 0.00020 0.00033 0.00061
S5 0.00016 0.00017 -0.00025
S6 -0.00028 -0.00065 0.00062
S7 -0.00016 -0.00025 -0.00033
S8 0.00022 0.00019 0.00003
S9 0.03516 0.05848 0.08448
S10 -0.03893 0.00189 0.07106
S11 0.06709 0.00221 0.08797
S12 -0.02685 0.05587 0.08028
S13 -0.00034 0.00008 0.00281
S14 -0.00010 -0.00389 0.00536
S15 -0.00071 0.00145 -0.00056
S16 -0.00028 -0.00128 -0.00097
S17 0.00012 -0.00110 0.00043
S18 0.00027 -0.00169 0.00188
S19 -0.00183 0.00249 0.00624
S20 0.03193 -0.04875 0.07758
S21 -0.02185 -0.04279 0.07042
S22 0.00088 0.00473 0.00567
S23 -0.00084 -0.00275 0.00573
S24 0.00064 0.00042 0.00177
Sb1 -0.00059 -0.00012 0.00083
Sb2 -0.00023 0.00051 -0.00004
Sb3 0.00007 -0.00070 0.00108
Sb4 0.00086 0.00000 0.00052
Sb5 -0.00016 0.00067 0.00055
Sb6 -0.00028 -0.00010 -0.00219
W1 -0.05480 -0.03361 -0.44441
W2 0.00146 0.00045 0.00135
W3 0.00334 -0.00118 -0.00723
W4 0.00589 -0.00265 -0.02286
W5 -0.00043 0.00440 -0.00721
W6 -0.00059 0.00576 -0.02221

W1 moved by -0.00204 -0.00133 -0.01480; energy -127952.157076
F1 0.00026 -0.00014 -0.00050
F2 0.00052 0.00000 -0.00033
F3 -0.00068 0.00012 -0.00033
F4 0.00021 -0.00011 -0.00031
F5 -0.00041 -0.00017 -0.00023
F6 0.00044 0.00036 -0.00034
S1 -0.00002 0.00104 -0.00073
S2 -0.00043 -0.00043 -0.00036
S3 -0.00036 0.00104 0.00063
S4 0.00036 0.00007 0.00046
S5 0.00099 0.00028 -0.00059
S6 -0.00038 -0.00034 -0.00029
S7 -0.00042 0.00011 -0.00215
S8 0.00020 0.00000 -0.00023
S9 -0.03681 -0.06199 -0.08689
S10 0.04092 -0.00208 -0.07193
S11 -0.06336 -0.00152 -0.08592
S12 0.02500 -0.05285 -0.07905
S13 0.00052 -0.00026 -0.00191
S14 -0.00017 0.00459 -0.00619
S15 0.00012 0.00105 -0.00007
S16 -0.00006 -0.00085 -0.00012
S17 0.00032 -0.00086 -0.00009
S18 0.00055 -0.00101 -0.00105
S19 0.00193 -0.00266 -0.00532
S20 -0.03318 0.05097 -0.07864
S21 0.02099 0.04145 -0.06968
S22 -0.00085 -0.00405 -0.00659
S23 0.00090 0.00243 -0.00501
S24 -0.00065 -0.00008 -0.00305
Sb1 -0.00055 -0.00003 0.00244
Sb2 -0.00063 0.00006 0.00034
Sb3 0.00014 -0.00003 0.00163
Sb4 0.00015 -0.00034 0.00024
Sb5 -0.00011 0.00043 0.00055
Sb6 -0.00021 -0.00023 -0.00039
W1 0.05465 0.03360 0.44404
W2 -0.00145 -0.00063 -0.00122
W3 -0.00319 0.00023 0.00712
W4 -0.00610 0.00275 0.02278
W5 0.00049 -0.00384 0.00735
W6 0.00036 -0.00610 0.02193

W2 moved by 0.01500 -0.00001 -0.00001; energy -127952.157423
F1 0.00005 -0.00012 -0.00013
F2 0.00056 0.00001 -0.00015
F3 -0.00043 0.00005 0.00010
F4 -0.00002 -0.00011 0.00010
F5 -0.00038 -0.00015 -0.00003
F6 0.00071 0.00027 0.00012
S1 0.00055 0.00129 -0.00077
S2 -0.00054 -0.00026 -0.00057
S3 0.00016 0.00049 0.00014
S4 0.00051 -0.00007 0.00038
S5 0.00049 0.00026 -0.00036
S6 -0.00040 -0.00074 0.00031
S7 -0.00042 -0.00009 -0.00113
S8 0.00028 0.00006 0.00020
S9 -0.00262 0.00610 -0.00073
S10 0.00123 -0.00012 0.00041
S11 0.00126 0.00035 -0.00066
S12 -0.00316 -0.00588 0.00057
S13 0.09023 -0.00047 -0.05651
S14 0.03987 -0.02541 -0.02987
S15 -0.00004 0.00114 -0.00042
S16 -0.00012 -0.00114 -0.00019
S17 0.00022 -0.00098 0.00008
S18 0.00032 -0.00132 0.00048
S19 0.03968 -0.02489 0.02881
S20 -0.00294 -0.00624 -0.00089
S21 -0.00286 0.00627 0.00078
S22 0.03960 0.02592 -0.02925
S23 0.04128 0.02546 0.03051
S24 0.08904 0.00037 0.05414
Sb1 -0.00063 -0.00009 0.00146
Sb2 -0.00052 0.00050 0.00008
Sb3 0.00022 -0.00032 0.00125
Sb4 0.00074 0.00005 0.00065
Sb5 0.00048 0.00032 0.00070
Sb6 -0.00028 -0.00024 -0.00138
W1 0.01052 0.00013 -0.00015
W2 -0.40282 0.00164 0.00136
W3 0.02378 -0.03175 0.00009
W4 0.00755 -0.01912 -0.00051
W5 0.02127 0.02991 0.00078
W6 0.00760 0.01890 0.00018

W2 moved by -0.01500 0.00001 0.00001; energy -127952.157443
F1 0.00009 -0.00013 -0.00025
F2 0.00053 0.00015 -0.00015
F3 -0.00051 0.00010 -0.00003
F4 0.00001 -0.00017 0.00002
F5 -0.00040 -0.00024 -0.00008
F6 0.00067 0.00023 0.00006
S1 -0.00030 0.00132 -0.00030
S2 -0.00043 -0.00035 -0.00041
S3 0.00017 0.00071 0.00083
S4 0.00006 0.00046 0.00070
S5 0.00064 0.00021 -0.00050
S6 -0.00027 -0.00025 0.00003
S7 -0.00017 -0.00003 -0.00133
S8 0.00014 0.00013 -0.00038
S9 0.00286 -0.00621 0.00161
S10 -0.00100 -0.00008 0.00042
S11 -0.00130 0.00034 -0.00059
S12 0.00271 0.00633 -0.00190
S13 -0.08682 0.00029 0.05398
S14 -0.04090 0.02740 0.03039
S15 -0.00053 0.00136 -0.00023
S16 -0.00022 -0.00101 -0.00090
S17 0.00023 -0.00098 0.00026
S18 0.00049 -0.00136 0.00033
S19 -0.04027 0.02604 -0.02922
S20 0.00303 0.00599 0.00216
S21 0.00284 -0.00602 -0.00162
S22 -0.04036 -0.02655 0.02965
S23 -0.04195 -0.02711 -0.03116
S24 -0.08589 -0.00004 -0.05200
Sb1 -0.00051 -0.00006 0.00179
Sb2 -0.00033 0.00007 0.00020
Sb3 -0.00001 -0.00043 0.00145
Sb4 0.00028 -0.00036 0.00015
Sb5 -0.00073 0.00077 0.00038
Sb6 -0.00021 -0.00009 -0.00122
W1 -0.01090 -0.00011 -0.00012
W2 0.39878 -0.00181 -0.00117
W3 -0.02324 0.03222 -0.00026
W4 -0.00774 0.01881 0.00050
W5 -0.02078 -0.03075 -0.00077
W6 -0.00774 -0.01881 -0.00034

W2 moved by 0.00005 0.01500 0.00000; energy -127952.157360
F1 0.00010 -0.00016 -0.00022
F2 0.00055 0.00005 -0.00010
F3 -0.00048 0.00003 0.00001
F4 0.00004 -0.00016 0.00001
F5 -0.00040 -0.00017 -0.00002
F6 0.00066 0.00024 0.00005
S1 0.00058 0.00122 -0.00114
S2 -0.00053 -0.00036 -0.00032
S3 0.00017 0.00070 0.00025
S4 0.00018 0.00015 0.00089
S5 0.00064 0.00020 -0.00035
S6 -0.00058 -0.00087 0.00042
S7 -0.00038 0.00030 -0.00093
S8 0.00031 0.00013 -0.00012
S9 0.00491 0.00164 -0.00202
S10 0.00016 0.00243 0.00037
S11 0.00002 0.00306 -0.00061
S12 -0.00500 0.00164 -0.00331
S13 0.00065 0.01730 0.00063
S14 -0.02875 0.07542 0.05350
S15 -0.00025 0.00156 -0.00023
S16 -0.00015 -0.00101 -0.00064
S17 0.00023 -0.00109 0.00040
S18 0.00020 -0.00161 0.00028
S19 -0.02771 0.07206 -0.05227
S20 -0.00479 0.00166 0.00301
S21 0.00488 0.00183 0.00211
S22 0.02697 0.07187 -0.05004
S23 0.02747 0.07231 0.05098
S24 0.00086 0.01731 -0.00061
Sb1 -0.00058 -0.00006 0.00168
Sb2 -0.00047 0.00059 0.00020
Sb3 0.00022 -0.00016 0.00135
Sb4 0.00031 -0.00010 0.00003
Sb5 0.00021 0.00043 -0.00011
Sb6 -0.00025 -0.00016 -0.00117
W1 0.00007 0.00562 -0.00012
W2 0.00254 -0.41041 -0.00102
W3 0.03084 0.01599 -0.00077
W4 0.01872 0.01543 0.00021
W5 -0.03300 0.01612 -0.00020
W6 -0.01919 0.01899 -0.00007

W2 moved by -0.00005 -0.01500 0.00000; energy -127952.157363
F1 0.00004 -0.00009 -0.00015
F2 0.00055 0.00011 -0.00020
F3 -0.00045 0.00012 0.00005
F4 -0.00004 -0.00012 0.00010
F5 -0.00038 -0.00022 -0.00009
F6 0.00073 0.00027 0.00013
S1 -0.00034 0.00139 0.00008
S2 -0.00045 -0.00024 -0.00066
S3 0.00015 0.00050 0.00073
S4 0.00037 0.00027 0.00019
S5 0.00049 0.00027 -0.00051
S6 -0.00008 -0.00011 -0.00009
S7 -0.00020 -0.00043 -0.00154
S8 0.00011 0.00007 -0.00008
S9 -0.00449 -0.00175 0.00283
S10 0.00007 -0.00263 0.00031
S11 -0.00006 -0.00238 -0.00048
S12 0.00473 -0.00118 0.00205
S13 0.00052 -0.01747 -0.00015
S14 0.02698 -0.07242 -0.05157
S15 -0.00033 0.00095 -0.00040
S16 -0.00020 -0.00114 -0.00047
S17 0.00022 -0.00088 -0.00007
S18 0.00061 -0.00107 0.00053
S19 0.02640 -0.06995 0.05048
S20 0.00506 -0.00189 -0.00180
S21 -0.00472 -0.00160 -0.00290
S22 -0.02845 -0.07351 0.05181
S23 -0.02885 -0.07495 -0.05302
S24 0.00008 -0.01698 -0.00018
Sb1 -0.00056 -0.00009 0.00159
Sb2 -0.00038 -0.00003 0.00009
Sb3 -0.00001 -0.00060 0.00135
Sb4 0.00072 -0.00021 0.00077
Sb5 -0.00048 0.00066 0.00120
Sb6 -0.00024 -0.00016 -0.00141
W1 -0.00043 -0.00559 -0.00014
W2 0.00210 0.41020 0.00109
W3 -0.03098 -0.01600 0.00062
W4 -0.01928 -0.01737 -0.00024
W5 0.03278 -0.01649 0.00021
W6 0.01869 -0.01723 -0.00008

W2 moved by 0.00204 0.00133 0.01480; energy -127952.157089
F1 -0.00008 -0.00012 0.00021
F2 0.00056 0.00019 0.00017
F3 -0.00030 0.00001 0.00045
F4 -0.00016 -0.00014 0.00047
F5 -0.00037 -0.00016 0.00025
F6 0.00087 0.00016 0.00050
S1 0.00011 0.00092 -0.00140
S2 -0.00051 -0.00039 -0.00020
S3 0.00005 0.00087 0.00036
S4 0.00069 0.00026 0.00092
S5 0.00080 0.00013 -0.00029
S6 -0.00035 -0.00059 0.00026
S7 -0.00072 0.00084 -0.00054
S8 0.00022 0.00021 0.00043
S9 -0.00076 -0.00231 0.00574
S10 -0.00033 0.00025 0.00264
S11 0.00072 0.00059 0.00179
S12 0.00003 -0.00381 0.00482
S13 -0.03921 0.00203 0.07189
S14 -0.02760 0.05731 0.08019
S15 0.00025 0.00137 0.00022
S16 -0.00024 -0.00101 -0.00007
S17 0.00019 -0.00125 0.00079
S18 0.00031 -0.00178 0.00009
S19 0.03071 -0.04714 0.07703
S20 -0.00170 0.00251 0.00622
S21 0.00109 0.00464 0.00548
S22 -0.02141 -0.04160 0.06880
S23 0.03743 0.05934 0.08552
S24 0.06507 0.00150 0.08590
Sb1 -0.00064 -0.00021 0.00068
Sb2 -0.00031 0.00043 -0.00010
Sb3 -0.00011 -0.00031 0.00115
Sb4 0.00037 -0.00048 -0.00001
Sb5 -0.00015 0.00030 0.00034
Sb6 -0.00032 -0.00024 -0.00228
W1 0.00130 0.00044 0.00117
W2 -0.05335 -0.03727 -0.44205
W3 0.00574 -0.00359 -0.02223
W4 0.00229 -0.00170 -0.00611
W5 0.00030 0.00543 -0.02234
W6 -0.00048 0.00437 -0.00688

W2 moved by -0.00204 -0.00133 -0.01480; energy -127952.157086
F1 0.00021 -0.00013 -0.00059
F2 0.00053 -0.00002 -0.00047
F3 -0.00063 0.00014 -0.00039
F4 0.00016 -0.00013 -0.00036
F5 -0.00041 -0.00023 -0.00036
F6 0.00051 0.00035 -0.00032
S1 0.00013 0.00169 0.00029
S2 -0.00046 -0.00021 -0.00079
S3 0.00027 0.00034 0.00062
S4 -0.00013 0.00014 0.00017
S5 0.00034 0.00034 -0.00057
S6 -0.00032 -0.00039 0.00007
S7 0.00013 -0.00096 -0.00192
S8 0.00020 -0.00002 -0.00061
S9 0.00111 0.00220 -0.00486
S10 0.00049 -0.00046 -0.00201
S11 -0.00080 0.00011 -0.00289
S12 -0.00030 0.00429 -0.00612
S13 0.04123 -0.00219 -0.07249
S14 0.02576 -0.05408 -0.07855
S15 -0.00081 0.00113 -0.00086
S16 -0.00011 -0.00113 -0.00104
S17 0.00025 -0.00072 -0.00045
S18 0.00048 -0.00090 0.00071
S19 -0.03208 0.04948 -0.07849
S20 0.00192 -0.00280 -0.00498
S21 -0.00090 -0.00438 -0.00628
S22 0.02038 0.04065 -0.06812
S23 -0.03943 -0.06312 -0.08811
S24 -0.06138 -0.00119 -0.08405
Sb1 -0.00050 0.00006 0.00259
Sb2 -0.00055 0.00013 0.00039
Sb3 0.00032 -0.00045 0.00155
Sb4 0.00065 0.00018 0.00081
Sb5 -0.00010 0.00078 0.00073
Sb6 -0.00017 -0.00009 -0.00031
W1 -0.00158 -0.00041 -0.00142
W2 0.05361 0.03712 0.44227
W3 -0.00603 0.00356 0.02198
W4 -0.00206 0.00091 0.00613
W5 -0.00074 -0.00577 0.02225
W6 0.00080 -0.00380 0.00682

W3 moved by 0.01500 -0.00001 -0.00001; energy -127952.157414
F1 0.00006 -0.00014 -0.00019
F2 0.00054 0.00007 -0.00014
F3 -0.00046 0.00006 0.00004
F4 -0.00001 -0.00015 0.00006
F5 -0.00040 -0.00016 -0.00007
F6 0.00069 0.00026 0.00009
S1 0.00045 0.00114 -0.00072
S2 -0.00045 -0.00026 -0.00057
S3 0.00028 0.00042 0.00030
S4 0.00017 0.00059 0.00096
S5 0.00088 0.00026 -0.00040
S6 -0.00019 -0.00054 0.00018
S7 -0.00023 -0.00006 -0.00097
S8 0.00019 0.00006 -0.00036
S9 0.04065 -0.02602 0.02923
S10 -0.00286 0.00600 -0.00096
S11 -0.00313 0.00642 0.00050
S12 0.00081 0.00015 -0.00078
S13 0.04084 0.02547 0.02931
S14 0.09042 0.00063 0.05622
S15 -0.00033 0.00176 -0.00042
S16 -0.00023 -0.00106 -0.00091
S17 0.00026 -0.00099 0.00021
S18 0.00024 -0.00136 0.00088
S19 0.08946 0.00008 -0.05471
S20 0.00103 -0.00012 0.00085
S21 0.04153 -0.02627 -0.03031
S22 -0.00296 -0.00594 0.00095
S23 -0.00312 -0.00654 -0.00054
S24 0.03964 0.02432 -0.02850
Sb1 -0.00054 -0.00003 0.00163
Sb2 -0.00052 0.00033 0.00024
Sb3 0.00010 -0.00047 0.00132
Sb4 0.00010 -0.00005 0.00076
Sb5 -0.00040 0.00044 0.00009
Sb6 -0.00021 -0.00014 -0.00126
W1 0.00744 0.01898 0.00041
W2 0.02389 0.03027 0.00003
W3 -0.40389 0.00267 -0.00116
W4 0.01070 -0.00016 -0.00005
W5 0.00785 -0.01887 -0.00042
W6 0.02172 -0.03106 -0.00083

W3 moved by -0.01500 0.00001 0.00001; energy -127952.157436
F1 0.00008 -0.00011 -0.00018
F2 0.00055 0.00009 -0.00015
F3 -0.00047 0.00009 0.00003
F4 0.00000 -0.00013 0.00006
F5 -0.00038 -0.00023 -0.00004
F6 0.00069 0.00025 0.00009
S1 -0.00020 0.00148 -0.00035
S2 -0.00052 -0.00035 -0.00041
S3 0.00005 0.00079 0.00067
S4 0.00039 -0.00018 0.00012
S5 0.00026 0.00021 -0.00046
S6 -0.00047 -0.00045 0.00016
S7 -0.00036 -0.00008 -0.00151
S8 0.00023 0.00013 0.00017
S9 -0.04097 0.02722 -0.02970
S10 0.00295 -0.00620 0.00166
S11 0.00295 -0.00575 -0.00162
S12 -0.00112 0.00030 -0.00068
S13 -0.04134 -0.02696 -0.02968
S14 -0.08757 0.00008 -0.05358
S15 -0.00025 0.00076 -0.00022
S16 -0.00012 -0.00108 -0.00020
S17 0.00018 -0.00097 0.00011
S18 0.00057 -0.00132 -0.00007
S19 -0.08619 -0.00020 0.05218
S20 -0.00080 -0.00013 0.00054
S21 -0.04211 0.02782 0.03080
S22 0.00279 0.00660 -0.00192
S23 0.00306 0.00624 0.00125
S24 -0.04036 -0.02529 0.02856
Sb1 -0.00060 -0.00012 0.00164
Sb2 -0.00034 0.00023 0.00005
Sb3 0.00011 -0.00028 0.00139
Sb4 0.00090 -0.00025 0.00003
Sb5 0.00014 0.00064 0.00101
Sb6 -0.00028 -0.00019 -0.00132
W1 -0.00793 -0.01898 -0.00068
W2 -0.02317 -0.03139 0.00010
W3 0.39972 -0.00316 0.00098
W4 -0.01080 -0.00016 0.00004
W5 -0.00827 0.01895 0.00043
W6 -0.02100 0.03208 0.00067

W3 moved by 0.00005 0.01500 0.00000; energy -127952.157358
F1 0.00008 -0.00014 -0.00020
F2 0.00054 0.00013 -0.00010
F3 -0.00048 0.00006 0.00002
F4 0.00000 -0.00018 0.00006
F5 -0.00038 -0.00023 0.00002
F6 0.00071 0.00020 0.00011
S1 -0.00023 0.00135 -0.00046
S2 -0.00044 -0.00030 -0.00035
S3 -0.00004 0.00100 0.00079
S4 0.00034 0.00050 0.00029
S5 0.00043 -0.00009 -0.00027
S6 -0.00020 -0.00054 0.00026
S7 -0.00030 -0.00003 -0.00134
S8 0.00029 0.00014 -0.00013
S9 -0.02829 0.07429 -0.05248
S10 0.00474 0.00142 -0.00199
S11 0.00460 0.00196 0.00180
S12 -0.00013 0.00269 -0.00087
S13 0.02748 0.07172 0.05113
S14 0.00034 0.01800 -0.00019
S15 -0.00049 0.00131 0.00029
S16 -0.00014 -0.00108 -0.00057
S17 0.00015 -0.00105 0.00029
S18 0.00105 -0.00163 -0.00019
S19 0.00063 0.01707 -0.00038
S20 0.00014 0.00250 0.00046
S21 -0.02900 0.07623 0.05474
S22 -0.00476 0.00204 -0.00285
S23 -0.00457 0.00159 0.00294
S24 0.02595 0.06825 -0.04908
Sb1 -0.00056 -0.00009 0.00166
Sb2 -0.00032 0.00052 0.00006
Sb3 0.00004 -0.00007 0.00143
Sb4 0.00076 -0.00041 -0.00014
Sb5 -0.00033 0.00063 0.00028
Sb6 -0.00027 -0.00014 -0.00135
W1 -0.01945 0.01800 0.00024
W2 -0.03191 0.01589 -0.00061
W3 0.00369 -0.41065 -0.00311
W4 -0.00009 0.00529 0.00015
W5 0.01875 0.01760 0.00017
W6 0.03167 0.01623 -0.00057

W3 moved by -0.00005 -0.01500 0.00000; energy -127952.157366
F1 0.00005 -0.00011 -0.00018
F2 0.00055 0.00004 -0.00019
F3 -0.00046 0.00008 0.00004
F4 -0.00001 -0.00010 0.00006
F5 -0.00040 -0.00016 -0.00013
F6 0.00067 0.00031 0.00007
S1 0.00048 0.00126 -0.00061
S2 -0.00053 -0.00031 -0.00063
S3 0.00037 0.00020 0.00017
S4 0.00022 -0.00011 0.00079
S5 0.00071 0.00055 -0.00059
S6 -0.00047 -0.00045 0.00008
S7 -0.00029 -0.00011 -0.00115
S8 0.00014 0.00006 -0.00005
S9 0.02723 -0.07207 0.05060
S10 -0.00447 -0.00163 0.00264
S11 -0.00461 -0.00129 -0.00287
S12 -0.00016 -0.00224 -0.00042
S13 -0.02871 -0.07417 -0.05288
S14 0.00027 -0.01731 -0.00018
S15 -0.00008 0.00119 -0.00093
S16 -0.00021 -0.00106 -0.00053
S17 0.00029 -0.00092 0.00005
S18 -0.00023 -0.00105 0.00099
S19 0.00040 -0.01719 0.00081
S20 0.00010 -0.00275 0.00077
S21 0.02764 -0.07359 -0.05276
S22 0.00477 -0.00137 0.00194
S23 0.00469 -0.00190 -0.00228
S24 -0.02732 -0.07008 0.05043
Sb1 -0.00058 -0.00006 0.00160
Sb2 -0.00054 0.00005 0.00023
Sb3 0.00017 -0.00067 0.00127
Sb4 0.00026 0.00010 0.00093
Sb5 0.00007 0.00046 0.00082
Sb6 -0.00022 -0.00019 -0.00123
W1 0.01860 -0.01636 -0.00050
W2 0.03188 -0.01653 0.00073
W3 0.00087 0.40998 0.00296
W4 0.00002 -0.00560 -0.00017
W5 -0.01951 -0.01921 -0.00017
W6 -0.03165 -0.01569 0.00042

W3 moved by 0.00204 0.00133 0.01480; energy -127952.157074
F1 -0.00012 -0.00017 0.00014
F2 0.00057 0.00014 0.00016
F3 -0.00024 -0.00004 0.00038
F4 -0.00018 -0.00017 0.00035
F5 -0.00037 0.00003 0.00016
F6 0.00093 0.00013 0.00046
S1 -0.00006 0.00195 -0.00001
S2 -0.00049 -0.00041 -0.00042
S3 -0.00006 0.00119 0.00180
S4 0.00050 0.00026 -0.00012
S5 0.00056 -0.00025 0.00016
S6 -0.00018 -0.00056 0.00020
S7 -0.00018 -0.00032 -0.00090
S8 0.00044 -0.00006 -0.00006
S9 0.03117 -0.04767 0.07734
S10 -0.00074 -0.00246 0.00583
S11 0.00075 0.00470 0.00575
S12 0.00053 0.00049 0.00170
S13 0.03616 0.05981 0.08517
S14 0.06598 0.00181 0.08796
S15 -0.00004 0.00164 -0.00057
S16 -0.00010 -0.00125 -0.00042
S17 0.00021 -0.00108 0.00033
S18 0.00064 -0.00093 0.00029
S19 -0.03832 0.00072 0.07099
S20 -0.00036 0.00009 0.00292
S21 -0.02734 0.05775 0.08100
S22 0.00024 -0.00372 0.00521
S23 -0.00181 0.00286 0.00613
S24 -0.02082 -0.04025 0.06947
Sb1 -0.00062 -0.00004 0.00080
Sb2 -0.00067 0.00002 -0.00001
Sb3 -0.00009 -0.00023 0.00107
Sb4 0.00095 -0.00008 0.00001
Sb5 -0.00022 0.00027 0.00016
Sb6 -0.00033 -0.00025 -0.00205
W1 -0.00005 0.00398 -0.00720
W2 0.00038 0.00463 -0.02212
W3 -0.05574 -0.03924 -0.44333
W4 0.00139 0.00033 0.00137
W5 0.00297 -0.00113 -0.00702
W6 0.00475 -0.00252 -0.02310

W3 moved by -0.00204 -0.00133 -0.01480; energy -127952.157077
F1 0.00026 -0.00008 -0.00051
F2 0.00052 0.00002 -0.00045
F3 -0.00069 0.00019 -0.00032
F4 0.00017 -0.00010 -0.00024
F5 -0.00041 -0.00042 -0.00027
F6 0.00045 0.00038 -0.00028
S1 0.00031 0.00066 -0.00106
S2 -0.00049 -0.00021 -0.00055
S3 0.00039 0.00002 -0.00084
S4 0.00005 0.00013 0.00120
S5 0.00058 0.00071 -0.00103
S6 -0.00049 -0.00043 0.00015
S7 -0.00040 0.00018 -0.00159
S8 -0.00002 0.00025 -0.00013
S9 -0.03226 0.05007 -0.07887
S10 0.00094 0.00225 -0.00513
S11 -0.00075 -0.00399 -0.00684
S12 -0.00087 -0.00003 -0.00301
S13 -0.03799 -0.06341 -0.08746
S14 -0.06256 -0.00112 -0.08564
S15 -0.00054 0.00086 -0.00006
S16 -0.00025 -0.00088 -0.00068
S17 0.00024 -0.00089 0.00000
S18 0.00018 -0.00176 0.00051
S19 0.04018 -0.00083 -0.07166
S20 0.00053 -0.00035 -0.00173
S21 0.02591 -0.05491 -0.07935
S22 -0.00023 0.00440 -0.00616
S23 0.00189 -0.00322 -0.00543
S24 0.01986 0.03902 -0.06912
Sb1 -0.00053 -0.00010 0.00247
Sb2 -0.00018 0.00055 0.00031
Sb3 0.00030 -0.00051 0.00163
Sb4 0.00005 -0.00022 0.00077
Sb5 -0.00005 0.00082 0.00093
Sb6 -0.00016 -0.00008 -0.00053
W1 0.00002 -0.00349 0.00704
W2 -0.00065 -0.00526 0.02214
W3 0.05589 0.03872 0.44318
W4 -0.00139 -0.00064 -0.00137
W5 -0.00293 0.00070 0.00708
W6 -0.00489 0.00301 0.02288

W4 moved by 0.01500 -0.00001 -0.00001; energy -127952.157426
F1 0.00010 -0.00016 -0.00025
F2 0.00053 0.00008 -0.00015
F3 -0.00049 0.00004 0.00000
F4 0.00003 -0.00014 -0.00002
F5 -0.00040 -0.00014 -0.00009
F6 0.00066 0.00026 0.00002
S1 0.00043 0.00149 -0.00083
S2 -0.00042 -0.00016 -0.00053
S3 0.00016 0.00068 0.00087
S4 0.00041 0.00016 0.00088
S5 0.00063 0.00036 -0.00041
S6 -0.00018 -0.00048 0.00013
S7 -0.00030 0.00004 -0.00104
S8 0.00029 -0.00024 -0.00051
S9 -0.00287 -0.00615 -0.00070
S10 0.04009 0.02494 0.02939
S11 0.04017 0.02552 -0.03001
S12 0.08986 -0.00046 0.05501
S13 -0.00277 0.00590 -0.00098
S14 0.00105 0.00027 -0.00054
S15 -0.00027 0.00132 -0.00021
S16 -0.00012 -0.00119 -0.00065
S17 0.00039 -0.00086 0.00016
S18 0.00047 -0.00113 -0.00003
S19 0.00108 -0.00019 0.00058
S20 0.08850 0.00014 -0.05503
S21 -0.00304 -0.00607 0.00093
S22 0.03946 -0.02511 -0.02875
S23 0.04080 -0.02576 0.03016
S24 -0.00267 0.00627 0.00052
Sb1 -0.00057 -0.00006 0.00175
Sb2 -0.00043 0.00019 0.00009
Sb3 0.00033 -0.00047 0.00119
Sb4 0.00088 -0.00037 0.00052
Sb5 0.00056 0.00073 0.00122
Sb6 -0.00024 -0.00019 -0.00113
W1 0.02242 0.03068 0.00008
W2 0.00756 0.01887 -0.00049
W3 0.01066 -0.00032 -0.00015
W4 -0.40239 0.00096 -0.00162
W5 0.02198 -0.03051 0.00056
W6 0.00765 -0.01874 0.00004

W4 moved by -0.01500 0.00001 0.00001; energy -127952.157447
F1 0.00004 -0.00009 -0.00013
F2 0.00056 0.00009 -0.00014
F3 -0.00045 0.00010 0.00006
F4 -0.00004 -0.00014 0.00014
F5 -0.00038 -0.00025 -0.00003
F6 0.00072 0.00025 0.00016
S1 -0.00018 0.00113 -0.00024
S2 -0.00056 -0.00044 -0.00045
S3 0.00016 0.00052 0.00010
S4 0.00015 0.00024 0.00020
S5 0.00051 0.00010 -0.00045
S6 -0.00049 -0.00050 0.00021
S7 -0.00028 -0.00018 -0.00142
S8 0.00013 0.00043 0.00031
S9 0.00312 0.00606 0.00158
S10 -0.04059 -0.02642 -0.03004
S11 -0.04097 -0.02615 0.03025
S12 -0.08697 0.00089 -0.05284
S13 0.00287 -0.00607 0.00196
S14 -0.00136 0.00040 -0.00043
S15 -0.00031 0.00119 -0.00043
S16 -0.00022 -0.00096 -0.00047
S17 0.00005 -0.00111 0.00017
S18 0.00035 -0.00154 0.00083
S19 -0.00097 0.00005 0.00049
S20 -0.08514 -0.00037 0.05285
S21 0.00302 0.00632 -0.00177
S22 -0.04019 0.02705 0.02915
S23 -0.04145 0.02676 -0.03080
S24 0.00254 -0.00595 -0.00182
Sb1 -0.00057 -0.00009 0.00152
Sb2 -0.00043 0.00038 0.00020
Sb3 -0.00012 -0.00029 0.00151
Sb4 0.00014 0.00006 0.00029
Sb5 -0.00082 0.00036 -0.00013
Sb6 -0.00024 -0.00013 -0.00145
W1 -0.02206 -0.03157 -0.00036
W2 -0.00776 -0.01906 0.00061
W3 -0.01084 -0.00013 -0.00002
W4 0.39832 -0.00129 0.00155
W5 -0.02153 0.03151 -0.00055
W6 -0.00778 0.01883 -0.00020

W4 moved by 0.00005 0.01500 0.00000; energy -127952.157368
F1 0.00008 -0.00009 -0.00024
F2 0.00054 0.00020 -0.00022
F3 -0.00050 0.00012 -0.00002
F4 -0.00001 -0.00015 0.00005
F5 -0.00040 -0.00021 -0.00010
F6 0.00069 0.00026 0.00009
S1 0.00005 0.00176 -0.00076
S2 -0.00028 -0.00016 -0.00069
S3 0.00019 0.00049 0.00068
S4 0.00035 0.00036 0.00042
S5 0.00061 0.00043 -0.00065
S6 -0.00003 0.00001 -0.00010
S7 -0.00037 0.00000 -0.00063
S8 0.00020 0.00011 -0.00014
S9 -0.00461 0.00159 0.00290
S10 0.02670 0.07072 0.05061
S11 0.02667 0.07239 -0.05034
S12 0.00021 0.01694 -0.00048
S13 0.00492 0.00174 -0.00208
S14 -0.00015 0.00317 -0.00040
S15 -0.00027 0.00121 -0.00018
S16 -0.00021 -0.00137 -0.00091
S17 0.00022 -0.00086 -0.00008
S18 0.00051 -0.00118 0.00043
S19 0.00007 0.00246 0.00051
S20 0.00094 0.01699 0.00019
S21 -0.00480 0.00178 -0.00268
S22 -0.02805 0.07381 0.05199
S23 -0.02849 0.07454 -0.05338
S24 0.00468 0.00161 0.00199
Sb1 -0.00055 -0.00013 0.00176
Sb2 -0.00029 -0.00018 0.00006
Sb3 -0.00015 -0.00078 0.00137
Sb4 0.00083 -0.00021 0.00114
Sb5 -0.00039 0.00033 0.00106
Sb6 -0.00021 -0.00012 -0.00126
W1 -0.03194 0.01601 0.00007
W2 -0.01920 0.01725 -0.00014
W3 -0.00003 0.00522 -0.00007
W4 0.00196 -0.40937 -0.00017
W5 0.03171 0.01644 0.00042
W6 0.01881 0.01688 -0.00003

W4 moved by -0.00005 -0.01500 0.00000; energy -127952.157373
F1 0.00005 -0.00015 -0.00014
F2 0.00055 -0.00003 -0.00007
F3 -0.00044 0.00003 0.00009
F4 0.00000 -0.00012 0.00007
F5 -0.00038 -0.00018 -0.00001
F6 0.00069 0.00025 0.00010
S1 0.00018 0.00085 -0.00031
S2 -0.00069 -0.00045 -0.00030
S3 0.00013 0.00072 0.00029
S4 0.00022 0.00004 0.00065
S5 0.00052 0.00004 -0.00020
S6 -0.00064 -0.00099 0.00043
S7 -0.00021 -0.00013 -0.00185
S8 0.00022 0.00009 -0.00004
S9 0.00504 -0.00168 -0.00208
S10 -0.02792 -0.07317 -0.05265
S11 -0.02817 -0.07399 0.05193
S12 0.00040 -0.01649 -0.00032
S13 -0.00464 -0.00192 0.00301
S14 -0.00015 -0.00249 -0.00041
S15 -0.00031 0.00129 -0.00046
S16 -0.00013 -0.00078 -0.00019
S17 0.00022 -0.00111 0.00041
S18 0.00030 -0.00150 0.00038
S19 0.00005 -0.00260 0.00040
S20 0.00021 -0.01724 0.00055
S21 0.00497 -0.00152 0.00189
S22 0.02658 -0.07086 -0.05021
S23 0.02710 -0.07252 0.05133
S24 -0.00463 -0.00129 -0.00323
Sb1 -0.00059 -0.00002 0.00150
Sb2 -0.00056 0.00074 0.00023
Sb3 0.00035 0.00003 0.00134
Sb4 0.00020 -0.00009 -0.00034
Sb5 0.00011 0.00076 0.00002
Sb6 -0.00027 -0.00020 -0.00133
W1 0.03161 -0.01643 -0.00033
W2 0.01867 -0.01581 0.00025
W3 -0.00011 -0.00568 -0.00008
W4 0.00271 0.40898 0.00020
W5 -0.03194 -0.01592 -0.00041
W6 -0.01931 -0.01845 -0.00013

W4 moved by 0.00204 0.00133 0.01480; energy -127952.157094
F1 -0.00008 -0.00009 0.00021
F2 0.00055 -0.00008 0.00006
F3 -0.00030 0.00007 0.00046
F4 -0.00014 -0.00009 0.00043
F5 -0.00038 -0.00027 0.00007
F6 0.00085 0.00024 0.00049
S1 0.00013 0.00080 0.00025
S2 -0.00050 -0.00053 -0.00010
S3 0.00014 0.00038 0.00101
S4 0.00007 0.00045 0.00026
S5 0.00097 0.00006 -0.00045
S6 -0.00011 -0.00009 -0.00063
S7 -0.00010 -0.00040 -0.00174
S8 0.00034 0.00013 0.00040
S9 -0.00164 0.00258 0.00640
S10 0.03583 0.05928 0.08566
S11 -0.02223 -0.04134 0.06944
S12 0.06584 0.00098 0.08649
S13 -0.00084 -0.00246 0.00562
S14 0.00060 0.00053 0.00183
S15 -0.00022 0.00145 -0.00051
S16 -0.00013 -0.00098 0.00005
S17 0.00028 -0.00117 0.00069
S18 0.00039 -0.00106 0.00040
S19 -0.00039 0.00004 0.00272
S20 -0.03822 0.00121 0.07137
S21 0.00036 -0.00405 0.00528
S22 -0.02612 0.05582 0.07894
S23 0.03224 -0.04756 0.07692
S24 0.00104 0.00439 0.00524
Sb1 -0.00061 -0.00002 0.00065
Sb2 -0.00015 -0.00003 -0.00041
Sb3 0.00031 -0.00002 0.00076
Sb4 0.00022 0.00024 0.00025
Sb5 -0.00058 0.00092 0.00077
Sb6 -0.00033 -0.00016 -0.00220
W1 -0.00010 0.00583 -0.02300
W2 -0.00102 0.00440 -0.00605
W3 0.00138 0.00040 0.00128
W4 -0.05617 -0.03643 -0.44092
W5 0.00596 -0.00241 -0.02174
W6 0.00289 -0.00100 -0.00668

W4 moved by -0.00204 -0.00133 -0.01480; energy -127952.157094
F1 0.00022 -0.00016 -0.00059
F2 0.00055 0.00024 -0.00035
F3 -0.00063 0.00008 -0.00040
F4 0.00013 -0.00018 -0.00032
F5 -0.00040 -0.00012 -0.00018
F6 0.00053 0.00027 -0.00030
S1 0.00011 0.00182 -0.00132
S2 -0.00048 -0.00007 -0.00089
S3 0.00018 0.00083 -0.00004
S4 0.00050 -0.00005 0.00082
S5 0.00016 0.00040 -0.00038
S6 -0.00055 -0.00089 0.00096
S7 -0.00049 0.00026 -0.00077
S8 0.00009 0.00006 -0.00060
S9 0.00201 -0.00271 -0.00555
S10 -0.03768 -0.06297 -0.08835
S11 0.02120 0.04047 -0.06895
S12 -0.06244 -0.00055 -0.08465
S13 0.00106 0.00228 -0.00464
S14 -0.00094 0.00017 -0.00265
S15 -0.00036 0.00106 -0.00013
S16 -0.00021 -0.00117 -0.00116
S17 0.00016 -0.00080 -0.00036
S18 0.00043 -0.00162 0.00041
S19 0.00044 -0.00019 -0.00185
S20 0.04018 -0.00146 -0.07169
S21 -0.00018 0.00432 -0.00610
S22 0.02457 -0.05262 -0.07739
S23 -0.03363 0.04968 -0.07853
S24 -0.00097 -0.00404 -0.00650
Sb1 -0.00053 -0.00013 0.00261
Sb2 -0.00071 0.00059 0.00069
Sb3 -0.00010 -0.00073 0.00194
Sb4 0.00081 -0.00054 0.00055
Sb5 0.00032 0.00017 0.00031
Sb6 -0.00015 -0.00017 -0.00039
W1 -0.00045 -0.00624 0.02261
W2 0.00127 -0.00414 0.00628
W3 -0.00146 -0.00085 -0.00143
W4 0.05640 0.03619 0.44100
W5 -0.00634 0.00290 0.02171
W6 -0.00260 0.00061 0.00656

W5 moved by 0.01500 -0.00001 -0.00001; energy -127952.157405
F1 0.00005 -0.00009 -0.00016
F2 0.00055 0.00018 -0.00021
F3 -0.00047 0.00012 0.00004
F4 -0.00004 -0.00015 0.00011
F5 -0.00039 -0.00024 -0.00006
F6 0.00071 0.00025 0.00013
S1 0.00001 0.00124 -0.00020
S2 -0.00043 -0.00029 -0.00053
S3 0.00020 0.00053 0.00049
S4 0.00019 0.00060 0.00026
S5 0.00052 0.00023 -0.00066
S6 0.00004 -0.00036 0.00021
S7 -0.00013 -0.00014 -0.00145
S8 0.00012 0.00011 -0.00011
S9 0.00122 -0.00001 0.00048
S10 -0.00285 -0.00635 -0.00084
S11 -0.00303 -0.00604 0.00048
S12 0.04037 0.02576 -0.02929
S13 0.04039 -0.02555 0.02942
S14 -0.00317 0.00653 0.00075
S15 -0.00035 0.00138 -0.00021
S16 -0.00017 -0.00113 -0.00066
S17 0.00017 -0.00095 0.00006
S18 0.00065 -0.00145 0.00047
S19 -0.00284 0.00604 -0.00077
S20 0.04062 0.02475 0.02896
S21 0.00099 0.00011 -0.00053
S22 0.09084 0.00046 0.05457
S23 0.09261 0.00003 -0.05762
S24 0.04034 -0.02553 -0.02991
Sb1 -0.00055 -0.00010 0.00163
Sb2 -0.00031 0.00001 0.00012
Sb3 -0.00010 -0.00063 0.00159
Sb4 0.00034 -0.00012 0.00083
Sb5 -0.00067 0.00071 0.00088
Sb6 -0.00023 -0.00010 -0.00138
W1 0.00782 -0.01924 0.00002
W2 0.02131 -0.03261 0.00066
W3 0.00793 0.01886 0.00008
W4 0.02211 0.03113 0.00037
W5 -0.40516 0.00186 0.00197
W6 0.01078 0.00018 0.00001

W5 moved by -0.01500 0.00001 0.00001; energy -127952.157429
F1 0.00008 -0.00016 -0.00021
F2 0.00055 -0.00001 -0.00009
F3 -0.00047 0.00003 0.00002
F4 0.00003 -0.00013 0.00001
F5 -0.00039 -0.00015 -0.00005
F6 0.00067 0.00026 0.00005
S1 0.00022 0.00138 -0.00086
S2 -0.00054 -0.00032 -0.00045
S3 0.00013 0.00066 0.00049
S4 0.00037 -0.00019 0.00081
S5 0.00062 0.00024 -0.00020
S6 -0.00070 -0.00062 0.00012
S7 -0.00046 0.00000 -0.00102
S8 0.00030 0.00008 -0.00008
S9 -0.00083 -0.00009 0.00052
S10 0.00293 0.00616 0.00155
S11 0.00284 0.00674 -0.00160
S12 -0.04140 -0.02662 0.02929
S13 -0.04084 0.02668 -0.02979
S14 0.00272 -0.00586 -0.00159
S15 -0.00023 0.00113 -0.00043
S16 -0.00018 -0.00101 -0.00045
S17 0.00027 -0.00101 0.00027
S18 0.00016 -0.00123 0.00034
S19 0.00280 -0.00617 0.00171
S20 -0.04110 -0.02629 -0.02902
S21 -0.00086 0.00013 -0.00044
S22 -0.08764 0.00020 -0.05204
S23 -0.08928 -0.00033 0.05479
S24 -0.04102 0.02715 0.02993
Sb1 -0.00059 -0.00005 0.00164
Sb2 -0.00055 0.00054 0.00017
Sb3 0.00031 -0.00013 0.00111
Sb4 0.00068 -0.00019 -0.00004
Sb5 0.00040 0.00038 0.00023
Sb6 -0.00025 -0.00022 -0.00120
W1 -0.00835 0.01928 -0.00030
W2 -0.02070 0.03334 -0.00055
W3 -0.00821 -0.01933 -0.00024
W4 -0.02144 -0.03236 -0.00040
W5 0.40074 -0.00180 -0.00187
W6 -0.01079 -0.00009 -0.00017

W5 moved by 0.00005 0.01500 0.00000; energy -127952.157362
F1 0.00005 -0.00010 -0.00014
F2 0.00055 0.00006 -0.00014
F3 -0.00045 0.00008 0.00008
F4 -0.00002 -0.00012 0.00013
F5 -0.00039 -0.00021 -0.00004
F6 0.00071 0.00027 0.00015
S1 0.00034 0.00112 -0.00076
S2 -0.00052 -0.00037 -0.00048
S3 0.00018 0.00061 0.00026
S4 0.00032 -0.00005 0.00056
S5 0.00057 0.00021 -0.00049
S6 -0.00053 -0.00056 0.00016
S7 -0.00033 0.00018 -0.00130
S8 0.00021 0.00034 0.00044
S9 0.00020 0.00226 0.00045
S10 -0.00446 0.00165 0.00283
S11 -0.00457 0.00200 -0.00303
S12 0.02686 0.07192 -0.05077
S13 -0.02797 0.07357 -0.05289
S14 0.00447 0.00181 0.00191
S15 -0.00023 0.00093 -0.00064
S16 -0.00022 -0.00098 -0.00036
S17 0.00012 -0.00106 0.00017
S18 0.00019 -0.00129 0.00061
S19 0.00480 0.00159 -0.00205
S20 0.02654 0.06939 0.05026
S21 0.00003 0.00283 -0.00038
S22 0.00074 0.01756 0.00039
S23 0.00076 0.01711 -0.00022
S24 -0.02793 0.07501 0.05258
Sb1 -0.00059 -0.00010 0.00148
Sb2 -0.00042 0.00034 0.00020
Sb3 0.00001 -0.00035 0.00139
Sb4 0.00039 0.00013 0.00047
Sb5 -0.00010 0.00075 0.00027
Sb6 -0.00027 -0.00019 -0.00143
W1 0.01811 0.01729 -0.00015
W2 0.03037 0.01623 0.00008
W3 -0.01920 0.01915 -0.00007
W4 -0.03094 0.01601 0.00011
W5 0.00253 -0.41039 0.00048
W6 0.00006 0.00536 -0.00014

W5 moved by -0.00005 -0.01500 0.00000; energy -127952.157361
F1 0.00008 -0.00015 -0.00024
F2 0.00054 0.00010 -0.00015
F3 -0.00049 0.00006 -0.00001
F4 0.00001 -0.00016 -0.00002
F5 -0.00039 -0.00018 -0.00007
F6 0.00067 0.00024 0.00003
S1 -0.00009 0.00149 -0.00032
S2 -0.00045 -0.00024 -0.00050
S3 0.00016 0.00059 0.00072
S4 0.00024 0.00045 0.00052
S5 0.00057 0.00026 -0.00037
S6 -0.00014 -0.00042 0.00017
S7 -0.00026 -0.00032 -0.00116
S8 0.00022 -0.00015 -0.00063
S9 0.00019 -0.00235 0.00040
S10 0.00472 -0.00184 -0.00218
S11 0.00456 -0.00131 0.00197
S12 -0.02863 -0.07382 0.05220
S13 0.02679 -0.07144 0.05112
S14 -0.00474 -0.00115 -0.00270
S15 -0.00036 0.00158 0.00000
S16 -0.00012 -0.00116 -0.00074
S17 0.00032 -0.00090 0.00016
S18 0.00062 -0.00139 0.00020
S19 -0.00465 -0.00173 0.00294
S20 -0.02771 -0.07187 -0.05168
S21 0.00011 -0.00259 -0.00044
S22 0.00013 -0.01689 -0.00084
S23 0.00024 -0.01742 0.00046
S24 0.02650 -0.07234 -0.05110
Sb1 -0.00055 -0.00005 0.00178
Sb2 -0.00044 0.00022 0.00009
Sb3 0.00021 -0.00040 0.00130
Sb4 0.00062 -0.00043 0.00032
Sb5 -0.00016 0.00034 0.00084
Sb6 -0.00022 -0.00013 -0.00116
W1 -0.01896 -0.01893 -0.00013
W2 -0.03044 -0.01595 0.00002
W3 0.01857 -0.01792 -0.00010
W4 0.03091 -0.01678 -0.00013
W5 0.00188 0.41034 -0.00058
W6 -0.00006 -0.00527 -0.00002

W5 moved by 0.00204 0.00133 0.01480; energy -127952.157074
F1 -0.00016 -0.00013 0.00020
F2 0.00057 0.00022 0.00001
F3 -0.00018 -0.00003 0.00049
F4 -0.00023 -0.00014 0.00042
F5 -0.00037 -0.00011 0.00019
F6 0.00094 0.00019 0.00049
S1 0.00026 0.00122 0.00042
S2 -0.00050 -0.00037 -0.00038
S3 0.00019 0.00050 0.00106
S4 -0.00015 0.00044 0.00061
S5 0.00062 0.00027 -0.00017
S6 -0.00074 -0.00083 0.00083
S7 -0.00014 -0.00005 -0.00073
S8 0.00007 -0.00001 -0.00037
S9 -0.00022 0.00012 0.00280
S10 -0.00161 0.00270 0.00609
S11 0.00002 -0.00389 0.00508
S12 -0.02062 -0.04161 0.06925
S13 0.03170 -0.04829 0.07776
S14 0.00072 0.00463 0.00574
S15 -0.00052 0.00124 -0.00039
S16 0.00010 -0.00108 -0.00036
S17 0.00031 -0.00072 -0.00032
S18 0.00044 -0.00102 0.00089
S19 -0.00075 -0.00248 0.00583
S20 0.03562 0.05875 0.08520
S21 0.00069 0.00041 0.00189
S22 0.06500 0.00231 0.08655
S23 -0.04109 0.00124 0.07134
S24 -0.02624 0.05617 0.08017
Sb1 -0.00069 -0.00013 0.00068
Sb2 -0.00068 0.00002 -0.00011
Sb3 -0.00008 -0.00036 0.00132
Sb4 0.00059 -0.00015 0.00020
Sb5 0.00071 0.00059 0.00087
Sb6 -0.00024 -0.00018 -0.00222
W1 0.00240 -0.00147 -0.00731
W2 0.00619 -0.00314 -0.02227
W3 -0.00092 0.00442 -0.00701
W4 0.00059 0.00580 -0.02183
W5 -0.05312 -0.03562 -0.44416
W6 0.00152 0.00055 0.00123

W5 moved by -0.00204 -0.00133 -0.01480; energy -127952.157074
F1 0.00029 -0.00011 -0.00057
F2 0.00052 -0.00006 -0.00030
F3 -0.00075 0.00018 -0.00042
F4 0.00022 -0.00013 -0.00030
F5 -0.00041 -0.00028 -0.00031
F6 0.00045 0.00032 -0.00030
S1 -0.00001 0.00142 -0.00149
S2 -0.00048 -0.00024 -0.00060
S3 0.00014 0.00070 -0.00006
S4 0.00072 -0.00004 0.00046
S5 0.00052 0.00020 -0.00070
S6 0.00007 -0.00015 -0.00051
S7 -0.00044 -0.00009 -0.00170
S8 0.00035 0.00020 0.00019
S9 0.00054 -0.00024 -0.00199
S10 0.00183 -0.00294 -0.00542
S11 -0.00003 0.00460 -0.00619
S12 0.01934 0.04048 -0.06899
S13 -0.03295 0.05062 -0.07919
S14 -0.00098 -0.00393 -0.00655
S15 -0.00006 0.00126 -0.00026
S16 -0.00045 -0.00107 -0.00074
S17 0.00015 -0.00124 0.00064
S18 0.00036 -0.00165 -0.00006
S19 0.00084 0.00234 -0.00491
S20 -0.03745 -0.06244 -0.08727
S21 -0.00059 -0.00015 -0.00271
S22 -0.06131 -0.00165 -0.08438
S23 0.04299 -0.00153 -0.07221
S24 0.02474 -0.05326 -0.07897
Sb1 -0.00046 -0.00001 0.00257
Sb2 -0.00018 0.00053 0.00039
Sb3 0.00029 -0.00041 0.00137
Sb4 0.00042 -0.00015 0.00060
Sb5 -0.00096 0.00049 0.00030
Sb6 -0.00024 -0.00015 -0.00038
W1 -0.00246 0.00102 0.00708
W2 -0.00642 0.00336 0.02233
W3 0.00110 -0.00440 0.00696
W4 -0.00089 -0.00655 0.02173
W5 0.05311 0.03563 0.44422
W6 -0.00145 -0.00045 -0.00139

W6 moved by 0.01500 -0.00001 -0.00001; energy -127952.157428
F1 0.00012 -0.00013 -0.00026
F2 0.00054 0.00011 -0.00015
F3 -0.00051 0.00008 -0.00004
F4 0.00004 -0.00017 0.00000
F5 -0.00039 -0.00026 -0.00001
F6 0.00067 0.00021 0.00005
S1 0.00014 0.00128 -0.00050
S2 -0.00044 -0.00044 -0.00027
S3 0.00004 0.00069 0.00063
S4 0.00032 0.00007 0.00052
S5 0.00048 -0.00010 -0.00026
S6 -0.00027 -0.00042 0.00028
S7 -0.00029 0.00001 -0.00125
S8 0.00030 0.00019 -0.00004
S9 0.08956 -0.00036 -0.05446
S10 0.03965 -0.02544 0.02914
S11 0.03976 -0.02469 -0.02954
S12 -0.00289 0.00628 0.00086
S13 -0.00308 -0.00631 -0.00075
S14 0.04033 0.02558 -0.02940
S15 -0.00016 0.00091 0.00007
S16 -0.00010 -0.00105 -0.00060
S17 0.00021 -0.00096 0.00025
S18 0.00089 -0.00132 -0.00021
S19 0.04019 0.02500 0.02926
S20 -0.00275 0.00604 -0.00067
S21 0.09066 -0.00010 0.05599
S22 0.00107 0.00020 -0.00048
S23 0.00119 -0.00021 0.00027
S24 -0.00296 -0.00595 0.00064
Sb1 -0.00057 -0.00011 0.00181
Sb2 -0.00023 0.00047 -0.00007
Sb3 0.00001 -0.00008 0.00146
Sb4 0.00113 -0.00004 -0.00065
Sb5 0.00004 0.00053 0.00011
Sb6 -0.00027 -0.00015 -0.00122
W1 0.02234 -0.03140 -0.00080
W2 0.00756 -0.01906 0.00007
W3 0.02166 0.03091 -0.00098
W4 0.00763 0.01886 0.00000
W5 0.01065 0.00006 0.00002
W6 -0.40221 0.00123 0.00112

W6 moved by -0.01500 0.00001 0.00001; energy -127952.157448
F1 0.00002 -0.00012 -0.00012
F2 0.00055 0.00005 -0.00014
F3 -0.00043 0.00007 0.00010
F4 -0.00004 -0.00011 0.00011
F5 -0.00039 -0.00013 -0.00010
F6 0.00071 0.00030 0.00013
S1 0.00011 0.00133 -0.00058
S2 -0.00053 -0.00016 -0.00071
S3 0.00029 0.00051 0.00032
S4 0.00025 0.00033 0.00055
S5 0.00066 0.00055 -0.00059
S6 -0.00039 -0.00057 0.00006
S7 -0.00030 -0.00015 -0.00124
S8 0.00013 0.00001 -0.00014
S9 -0.08602 0.00025 0.05188
S10 -0.04012 0.02652 -0.02978
S11 -0.04052 0.02667 0.02977
S12 0.00243 -0.00584 -0.00219
S13 0.00318 0.00616 0.00172
S14 -0.04135 -0.02620 0.02990
S15 -0.00042 0.00159 -0.00071
S16 -0.00024 -0.00110 -0.00050
S17 0.00024 -0.00100 0.00008
S18 -0.00007 -0.00137 0.00101
S19 -0.04080 -0.02642 -0.02964
S20 0.00283 -0.00630 0.00193
S21 -0.08726 0.00034 -0.05333
S22 -0.00110 0.00045 -0.00061
S23 -0.00110 -0.00011 0.00058
S24 0.00284 0.00629 -0.00194
Sb1 -0.00057 -0.00004 0.00147
Sb2 -0.00062 0.00011 0.00035
Sb3 0.00019 -0.00066 0.00125
Sb4 -0.00010 -0.00027 0.00145
Sb5 -0.00030 0.00056 0.00098
Sb6 -0.00021 -0.00018 -0.00136
W1 -0.02202 0.03234 0.00052
W2 -0.00776 0.01888 0.00005
W3 -0.02110 -0.03227 0.00080
W4 -0.00784 -0.01918 -0.00001
W5 -0.01092 0.00001 -0.00001
W6 0.39810 -0.00113 -0.00134

W6 moved by 0.00005 0.01500 0.00000; energy -127952.157382
F1 0.00004 -0.00010 -0.00012
F2 0.00055 0.00012 -0.00010
F3 -0.00044 0.00009 0.00009
F4 -0.00004 -0.00012 0.00015
F5 -0.00037 -0.00027 -0.00005
F6 0.00074 0.00024 0.00017
S1 -0.00008 0.00134 -0.00036
S2 -0.00061 -0.00040 -0.00053
S3 0.00008 0.00058 0.00018
S4 0.00038 -0.00001 0.00027
S5 0.00051 0.00002 -0.00021
S6 -0.00035 -0.00045 0.00011
S7 -0.00031 0.00001 -0.00143
S8 0.00026 0.00008 0.00015
S9 0.00081 0.01666 0.00020
S10 -0.02775 0.07364 -0.05226
S11 -0.02751 0.07313 0.05194
S12 0.00463 0.00215 0.00193
S13 -0.00463 0.00137 0.00287
S14 0.02651 0.07155 -0.05088
S15 -0.00041 0.00107 -0.00031
S16 -0.00019 -0.00081 -0.00016
S17 0.00019 -0.00105 0.00019
S18 0.00067 -0.00151 0.00055
S19 0.02668 0.07124 0.05012
S20 0.00488 0.00135 -0.00203
S21 0.00072 0.01711 -0.00022
S22 -0.00002 0.00268 -0.00046
S23 0.00002 0.00258 0.00028
S24 -0.00472 0.00195 -0.00313
Sb1 -0.00059 -0.00014 0.00150
Sb2 -0.00059 0.00039 0.00018
Sb3 0.00011 -0.00021 0.00137
Sb4 0.00049 -0.00011 0.00018
Sb5 -0.00023 0.00090 0.00068
Sb6 -0.00029 -0.00014 -0.00152
W1 0.03078 0.01612 0.00017
W2 0.01862 0.01705 -0.00002
W3 -0.03155 0.01571 0.00002
W4 -0.01903 0.01847 0.00017
W5 0.00004 0.00535 0.00001
W6 0.00201 -0.40762 0.00032

W6 moved by -0.00005 -0.01500 0.00000; energy -127952.157381
F1 0.00010 -0.00015 -0.00026
F2 0.00054 0.00004 -0.00020
F3 -0.00050 0.00006 -0.00003
F4 0.00004 -0.00015 -0.00003
F5 -0.00041 -0.00012 -0.00007
F6 0.00064 0.00027 0.00001
S1 0.00033 0.00127 -0.00072
S2 -0.00036 -0.00020 -0.00046
S3 0.00024 0.00062 0.00078
S4 0.00018 0.00041 0.00080
S5 0.00064 0.00044 -0.00064
S6 -0.00031 -0.00054 0.00023
S7 -0.00027 -0.00015 -0.00105
S8 0.00016 0.00012 -0.00034
S9 0.00047 -0.01676 0.00014
S10 0.02655 -0.07151 0.05023
S11 0.02604 -0.07018 -0.05035
S12 -0.00490 -0.00172 -0.00320
S13 0.00491 -0.00152 -0.00195
S14 -0.02824 -0.07314 0.05277
S15 -0.00016 0.00145 -0.00035
S16 -0.00016 -0.00133 -0.00095
S17 0.00025 -0.00091 0.00014
S18 0.00013 -0.00117 0.00026
S19 -0.02800 -0.07366 -0.05190
S20 -0.00461 -0.00161 0.00324
S21 0.00031 -0.01687 -0.00011
S22 -0.00001 -0.00202 -0.00048
S23 0.00008 -0.00289 0.00040
S24 0.00477 -0.00161 0.00189
Sb1 -0.00056 0.00000 0.00178
Sb2 -0.00027 0.00018 0.00012
Sb3 0.00010 -0.00053 0.00134
Sb4 0.00052 -0.00020 0.00064
Sb5 -0.00003 0.00019 0.00042
Sb6 -0.00019 -0.00019 -0.00106
W1 -0.03112 -0.01564 -0.00044
W2 -0.01917 -0.01891 0.00015
W3 0.03143 -0.01663 -0.00018
W4 0.01849 -0.01712 -0.00019
W5 -0.00030 -0.00528 -0.00001
W6 0.00265 0.40766 -0.00042

W6 moved by 0.00204 0.00133 0.01480; energy -127952.157112
F1 -0.00004 -0.00011 0.00011
F2 0.00056 0.00004 -0.00002
F3 -0.00035 0.00004 0.00031
F4 -0.00008 -0.00010 0.00033
F5 -0.00038 -0.00024 0.00018
F6 0.00077 0.00027 0.00040
S1 0.00030 0.00133 -0.00023
S2 -0.00057 -0.00045 -0.00009
S3 -0.00020 0.00081 0.00011
S4 0.00013 0.00042 0.00080
S5 0.00024 0.00074 -0.00121
S6 -0.00020 -0.00057 0.00067
S7 -0.00030 -0.00024 -0.00104
S8 0.00019 0.00031 0.00041
S9 -0.03829 0.00168 0.07001
S10 0.03127 -0.04750 0.07648
S11 -0.02658 0.05538 0.07941
S12 0.00113 0.00445 0.00544
S13 -0.00160 0.00265 0.00629
S14 -0.02149 -0.04181 0.07055
S15 -0.00038 0.00099 -0.00010
S16 -0.00012 -0.00096 -0.00027
S17 0.00010 -0.00117 0.00047
S18 0.00062 -0.00156 -0.00055
S19 0.03560 0.05885 0.08510
S20 -0.00077 -0.00253 0.00578
S21 0.06598 0.00156 0.08753
S22 0.00070 0.00053 0.00188
S23 -0.00045 0.00007 0.00268
S24 0.00019 -0.00385 0.00516
Sb1 -0.00061 -0.00006 0.00093
Sb2 -0.00045 0.00089 -0.00034
Sb3 0.00032 -0.00074 0.00114
Sb4 0.00023 -0.00004 0.00029
Sb5 -0.00019 0.00062 -0.00028
Sb6 -0.00030 -0.00028 -0.00200
W1 0.00498 -0.00212 -0.02227
W2 0.00309 -0.00131 -0.00680
W3 -0.00082 0.00480 -0.02309
W4 -0.00037 0.00430 -0.00657
W5 0.00147 0.00045 0.00131
W6 -0.05334 -0.03554 -0.43894

W6 moved by -0.00204 -0.00133 -0.01480; energy -127952.157113
F1 0.00018 -0.00014 -0.00048
F2 0.00054 0.00013 -0.00027
F3 -0.00059 0.00011 -0.00025
F4 0.00007 -0.00018 -0.00022
F5 -0.00040 -0.00016 -0.00029
F6 0.00061 0.00024 -0.00021
S1 -0.00005 0.00127 -0.00086
S2 -0.00040 -0.00015 -0.00089
S3 0.00053 0.00039 0.00086
S4 0.00043 -0.00001 0.00028
S5 0.00091 -0.00029 0.00037
S6 -0.00046 -0.00042 -0.00032
S7 -0.00028 0.00011 -0.00145
S8 0.00024 -0.00011 -0.00059
S9 0.04044 -0.00177 -0.07076
S10 -0.03250 0.04974 -0.07815
S11 0.02504 -0.05221 -0.07806
S12 -0.00138 -0.00398 -0.00674
S13 0.00184 -0.00284 -0.00534
S14 0.02020 0.04090 -0.06976
S15 -0.00020 0.00151 -0.00055
S16 -0.00022 -0.00118 -0.00083
S17 0.00034 -0.00080 -0.00013
S18 0.00019 -0.00113 0.00134
S19 -0.03754 -0.06245 -0.08749
S20 0.00098 0.00227 -0.00453
S21 -0.06221 -0.00132 -0.08529
S22 -0.00076 0.00014 -0.00282
S23 0.00046 -0.00041 -0.00204
S24 -0.00014 0.00420 -0.00645
Sb1 -0.00054 -0.00009 0.00234
Sb2 -0.00040 -0.00031 0.00062
Sb3 -0.00011 0.00000 0.00156
Sb4 0.00078 -0.00026 0.00053
Sb5 -0.00008 0.00047 0.00136
Sb6 -0.00019 -0.00005 -0.00058
W1 -0.00550 0.00258 0.02195
W2 -0.00286 0.00064 0.00698
W3 0.00047 -0.00570 0.02284
W4 0.00063 -0.00414 0.00668
W5 -0.00166 -0.00038 -0.00130
W6 0.05360 0.03573 0.43894
```

The force constants are Φ(iα, jβ) = −ΔF(jβ)/Δu(iα), with the forces at rest taken off. In the first cell the force on F1 changes by -0.12455 eV/Å along its shift, so its spring that way is 0.12455/0.015 = 8.304 eV/Å² from this one sense. The two senses are averaged, and symmetry supplies the other atoms.

An exact Φ is symmetric, and each row sums to zero over the atoms, since moving the whole crystal costs nothing. The raw one is asymmetric by 0.00025 eV/Å² in root mean square and 0.0032 at most, and its sums miss zero by up to 0.0007. Both faults were taken out. That repair, weighted by the masses and applied to a mode's eigenvector, measures the mode's noise, which is taken as no less than the root-mean-square asymmetry divided by the mode's mean mass, weighted by the squared displacements. For the lowest mode its size is 6.39e-06 eV/Å²/amu, which is worth 521.47 × √6.39e-06 = 1.3 cm⁻¹. A mode whose frequency is under its own noise can't be told from zero.

Each site's own block of Φ gives the springs that hold it when all other atoms stand still, and the frequencies at which it would rattle alone:

| Site | Atoms | Principal springs (eV/Å²) | Lone frequencies (cm⁻¹) |
| --- | --- | --- | --- |
| F1 | 1 | 1.85 3.13 16.27 | 163 212 483 |
| F2 | 1 | 1.31 2.69 18.21 | 137 196 511 |
| F3 | 1 | 1.85 2.49 15.28 | 163 189 468 |
| F4 | 1 | 1.85 3.11 16.23 | 163 211 482 |
| F5 | 1 | 1.30 2.69 18.14 | 137 196 510 |
| F6 | 1 | 1.85 2.48 15.22 | 163 188 467 |
| S1 | 1 | 2.27 10.85 15.77 | 139 303 366 |
| S2 | 1 | 1.43 7.47 12.66 | 110 252 328 |
| S3 | 1 | 2.36 8.61 15.12 | 141 270 358 |
| S4 | 1 | 1.12 10.71 15.10 | 98 301 358 |
| S5 | 1 | 1.77 7.58 9.49 | 122 253 284 |
| S6 | 1 | 1.77 7.55 9.57 | 122 253 285 |
| S7 | 1 | 2.36 8.59 15.04 | 142 270 357 |
| S8 | 1 | 3.39 8.30 13.56 | 170 265 339 |
| S9 | 1 | 13.01 13.18 16.43 | 332 334 373 |
| S10 | 1 | 13.06 13.25 16.48 | 333 335 374 |
| S11 | 1 | 13.10 13.28 16.41 | 333 336 373 |
| S12 | 1 | 13.09 13.21 16.42 | 333 335 373 |
| S13 | 1 | 13.14 13.31 16.49 | 334 336 374 |
| S14 | 1 | 13.16 13.34 16.55 | 334 336 375 |
| S15 | 1 | 1.15 10.81 15.20 | 99 303 359 |
| S16 | 1 | 3.41 8.30 13.42 | 170 265 337 |
| S17 | 1 | 1.43 7.50 12.63 | 110 252 327 |
| S18 | 1 | 2.24 10.93 15.85 | 138 304 367 |
| S19 | 1 | 12.94 13.20 16.30 | 331 335 372 |
| S20 | 1 | 12.94 13.31 16.38 | 331 336 373 |
| S21 | 1 | 13.10 13.63 16.97 | 333 340 379 |
| S22 | 1 | 12.98 13.23 16.46 | 332 335 374 |
| S23 | 1 | 13.23 13.51 16.91 | 335 339 379 |
| S24 | 1 | 12.93 13.18 16.23 | 331 334 371 |
| Sb1 | 1 | 15.74 20.21 24.41 | 187 212 234 |
| Sb2 | 1 | 5.90 6.91 11.70 | 115 124 162 |
| Sb3 | 1 | 5.91 6.91 11.68 | 115 124 161 |
| Sb4 | 1 | 5.97 7.64 12.67 | 116 131 168 |
| Sb5 | 1 | 5.93 7.64 12.62 | 115 131 168 |
| Sb6 | 1 | 15.70 20.23 24.34 | 187 213 233 |
| W1 | 1 | 26.88 27.41 30.04 | 199 201 211 |
| W2 | 1 | 26.70 27.37 29.88 | 199 201 210 |
| W3 | 1 | 26.73 27.40 29.94 | 199 201 210 |
| W4 | 1 | 26.68 27.29 29.78 | 199 201 210 |
| W5 | 1 | 26.83 27.38 30.03 | 199 201 211 |
| W6 | 1 | 26.67 27.19 29.67 | 199 201 209 |

### The modes

Dividing Φ by the square roots of the two masses gives the dynamical matrix, whose eigenvalues are the squared frequencies. Three are the crystal's rigid translations, which leaves 123 optical modes. The matrix was first split by the point group's representations, so that each mode has a label however close two frequencies lie. By symmetry the optical modes are 123A, allowed in both Raman and infrared spectra.

For the highest mode the eigenvalue is 1.2259 eV/Å²/amu, and 521.47 × √1.2259 = 577.4 cm⁻¹. These are transverse frequencies, without the field of a long polar wave. The number of atoms that take part is the inverse of the sum of the squares of their shares of the kinetic energy.

| Mode | cm⁻¹ | THz | Symmetry | Allowed in | Atoms taking part | Kinetic energy and motion |
| --- | --- | --- | --- | --- | --- | --- |
| 1 | 12.1 | 0.36 | A | Raman and infrared | 24.2 | Sb 34%, W 33%, S 28% |
| 2 | 17.6 | 0.53 | A | Raman and infrared | 21.8 | Sb 37%, W 32%, S 24% |
| 3 | 22.4 | 0.67 | A | Raman and infrared | 9.5 | Sb 62%, S 33% |
| 4 | 25.6 | 0.77 | A | Raman and infrared | 11.2 | Sb 54%, S 44% |
| 5 | 34.5 | 1.03 | A | Raman and infrared | 18.0 | Sb 41%, W 30%, S 20% |
| 6 | 37.7 | 1.13 | A | Raman and infrared | 11.1 | Sb 65%, S 21% |
| 7 | 40.8 | 1.22 | A | Raman and infrared | 12.0 | Sb 48%, S 46% |
| 8 | 43.8 | 1.31 | A | Raman and infrared | 14.2 | Sb 51%, S 41% |
| 9 | 46.9 | 1.40 | A | Raman and infrared | 10.9 | S 61%, Sb 36% |
| 10 | 48.2 | 1.44 | A | Raman and infrared | 11.0 | Sb 47%, F 34%, S 18%; shifts SbF₃ groups |
| 11 | 49.8 | 1.49 | A | Raman and infrared | 12.7 | S 73%, Sb 21% |
| 12 | 53.4 | 1.60 | A | Raman and infrared | 7.4 | F 69%, Sb 23% |
| 13 | 57.3 | 1.72 | A | Raman and infrared | 12.7 | Sb 47%, S 46% |
| 14 | 61.4 | 1.84 | A | Raman and infrared | 10.1 | S 48%, Sb 44% |
| 15 | 63.1 | 1.89 | A | Raman and infrared | 12.9 | F 45%, Sb 30%, S 24% |
| 16 | 64.7 | 1.94 | A | Raman and infrared | 7.1 | F 63%, Sb 30% |
| 17 | 67.6 | 2.03 | A | Raman and infrared | 14.8 | Sb 40%, F 37%, S 23% |
| 18 | 73.2 | 2.19 | A | Raman and infrared | 13.4 | S 51%, Sb 39% |
| 19 | 77.7 | 2.33 | A | Raman and infrared | 14.1 | Sb 42%, S 39%, F 18% |
| 20 | 81.6 | 2.45 | A | Raman and infrared | 15.1 | S 55%, F 25%, Sb 19% |
| 21 | 82.1 | 2.46 | A | Raman and infrared | 14.0 | S 59%, Sb 25%, F 16% |
| 22 | 85.2 | 2.55 | A | Raman and infrared | 11.4 | Sb 59%, S 37% |
| 23 | 89.8 | 2.69 | A | Raman and infrared | 10.8 | Sb 53%, S 43% |
| 24 | 93.7 | 2.81 | A | Raman and infrared | 5.2 | Sb 64%, F 30%; shifts SbF₃ groups |
| 25 | 94.5 | 2.83 | A | Raman and infrared | 14.5 | F 45%, Sb 29%, S 17% |
| 26 | 96.5 | 2.89 | A | Raman and infrared | 9.8 | W 62%, S 28% |
| 27 | 96.7 | 2.90 | A | Raman and infrared | 8.4 | W 67%, S 29% |
| 28 | 100.0 | 3.00 | A | Raman and infrared | 12.5 | Sb 52%, S 42% |
| 29 | 102.7 | 3.08 | A | Raman and infrared | 8.6 | Sb 68%, F 16%, S 15% |
| 30 | 103.9 | 3.12 | A | Raman and infrared | 8.7 | Sb 50%, S 48% |
| 31 | 106.4 | 3.19 | A | Raman and infrared | 12.6 | S 73%, Sb 24% |
| 32 | 119.3 | 3.58 | A | Raman and infrared | 6.8 | W 75%, S 24% |
| 33 | 119.6 | 3.59 | A | Raman and infrared | 6.6 | W 76%, S 24% |
| 34 | 123.0 | 3.69 | A | Raman and infrared | 11.2 | S 69%, Sb 22% |
| 35 | 125.4 | 3.76 | A | Raman and infrared | 12.0 | S 74%, Sb 24% |
| 36 | 128.4 | 3.85 | A | Raman and infrared | 7.2 | S 76% |
| 37 | 131.0 | 3.93 | A | Raman and infrared | 13.6 | S 62%, W 17% |
| 38 | 132.8 | 3.98 | A | Raman and infrared | 18.8 | W 50%, S 36% |
| 39 | 134.3 | 4.03 | A | Raman and infrared | 22.2 | S 44%, F 25%, Sb 20% |
| 40 | 139.3 | 4.18 | A | Raman and infrared | 13.0 | S 67%, F 18% |
| 41 | 141.0 | 4.23 | A | Raman and infrared | 13.3 | S 40%, F 31%, Sb 29% |
| 42 | 144.3 | 4.32 | A | Raman and infrared | 7.4 | W 90% |
| 43 | 144.9 | 4.34 | A | Raman and infrared | 7.3 | W 90% |
| 44 | 146.4 | 4.39 | A | Raman and infrared | 9.2 | W 80%, S 19% |
| 45 | 153.7 | 4.61 | A | Raman and infrared | 7.1 | W 85% |
| 46 | 153.9 | 4.61 | A | Raman and infrared | 6.1 | W 85% |
| 47 | 154.3 | 4.62 | A | Raman and infrared | 6.6 | W 84%, S 16% |
| 48 | 154.7 | 4.64 | A | Raman and infrared | 7.2 | W 82%, S 17% |
| 49 | 156.6 | 4.70 | A | Raman and infrared | 10.9 | F 45%, S 43% |
| 50 | 158.6 | 4.75 | A | Raman and infrared | 11.3 | S 49%, F 42% |
| 51 | 176.2 | 5.28 | A | Raman and infrared | 7.3 | W 90% |
| 52 | 184.5 | 5.53 | A | Raman and infrared | 13.8 | S 64%, F 33% |
| 53 | 187.4 | 5.62 | A | Raman and infrared | 8.5 | W 83%, S 17% |
| 54 | 187.6 | 5.63 | A | Raman and infrared | 8.4 | W 84%, S 16% |
| 55 | 191.1 | 5.73 | A | Raman and infrared | 10.4 | S 88%; bends S₄ groups |
| 56 | 195.6 | 5.86 | A | Raman and infrared | 13.9 | F 52%, S 41%; bends SbF₃ groups |
| 57 | 214.3 | 6.42 | A | Raman and infrared | 10.8 | S 77%, F 15%; bends S₄ groups |
| 58 | 216.0 | 6.48 | A | Raman and infrared | 9.8 | S 80%; bends S₄ groups |
| 59 | 221.9 | 6.65 | A | Raman and infrared | 8.0 | F 84%; bends SbF₃ groups |
| 60 | 226.9 | 6.80 | A | Raman and infrared | 7.9 | F 85%; bends SbF₃ groups |
| 61 | 230.2 | 6.90 | A | Raman and infrared | 8.1 | F 82%, S 15%; bends SbF₃ groups |
| 62 | 230.6 | 6.91 | A | Raman and infrared | 6.3 | S 79%, Sb 18%; stretches Sb–S |
| 63 | 230.8 | 6.92 | A | Raman and infrared | 6.8 | S 73%, Sb 18%; stretches Sb–S |
| 64 | 268.2 | 8.04 | A | Raman and infrared | 8.3 | F 80%, Sb 16%; bends SbF₃ groups |
| 65 | 272.9 | 8.18 | A | Raman and infrared | 12.2 | F 47%, S 41% |
| 66 | 283.1 | 8.49 | A | Raman and infrared | 7.9 | S 82%; stretches Sb–S |
| 67 | 289.3 | 8.67 | A | Raman and infrared | 11.8 | S 53%, F 38% |
| 68 | 295.8 | 8.87 | A | Raman and infrared | 12.1 | S 100%; stretches W–S |
| 69 | 297.7 | 8.93 | A | Raman and infrared | 12.8 | S 99%; stretches W–S |
| 70 | 298.8 | 8.96 | A | Raman and infrared | 8.5 | S 89%; stretches Sb–S |
| 71 | 299.4 | 8.98 | A | Raman and infrared | 7.8 | S 88%; stretches Sb–S |
| 72 | 303.1 | 9.09 | A | Raman and infrared | 8.5 | S 89%; stretches Sb–S |
| 73 | 304.4 | 9.13 | A | Raman and infrared | 10.5 | S 83%; stretches Sb–S |
| 74 | 310.9 | 9.32 | A | Raman and infrared | 2.9 | S 83%, Sb 17%; stretches Sb–S |
| 75 | 312.2 | 9.36 | A | Raman and infrared | 2.8 | S 82%, Sb 17%; stretches Sb–S |
| 76 | 318.5 | 9.55 | A | Raman and infrared | 8.2 | S 99%; stretches W–S |
| 77 | 318.8 | 9.56 | A | Raman and infrared | 8.4 | S 99%; stretches W–S |
| 78 | 325.5 | 9.76 | A | Raman and infrared | 12.0 | S 100%; stretches W–S |
| 79 | 335.7 | 10.06 | A | Raman and infrared | 8.1 | S 100%; stretches W–S |
| 80 | 337.3 | 10.11 | A | Raman and infrared | 8.1 | S 100%; stretches W–S |
| 81 | 344.8 | 10.34 | A | Raman and infrared | 16.2 | S 78%, W 22%; stretches W–S |
| 82 | 347.1 | 10.41 | A | Raman and infrared | 12.4 | S 95%; stretches W–S |
| 83 | 349.2 | 10.47 | A | Raman and infrared | 10.0 | S 93%; stretches W–S |
| 84 | 349.6 | 10.48 | A | Raman and infrared | 11.0 | S 91%; stretches W–S |
| 85 | 349.8 | 10.49 | A | Raman and infrared | 13.2 | S 84%, W 15%; stretches W–S |
| 86 | 351.0 | 10.52 | A | Raman and infrared | 12.6 | S 81%, W 19%; stretches W–S |
| 87 | 355.3 | 10.65 | A | Raman and infrared | 11.8 | S 77%, W 23%; stretches W–S |
| 88 | 356.8 | 10.70 | A | Raman and infrared | 11.1 | S 96%; stretches W–S |
| 89 | 357.2 | 10.71 | A | Raman and infrared | 11.2 | S 98%; stretches W–S |
| 90 | 358.3 | 10.74 | A | Raman and infrared | 15.4 | S 79%, W 21%; stretches W–S |
| 91 | 358.9 | 10.76 | A | Raman and infrared | 11.6 | S 87%; stretches W–S |
| 92 | 359.2 | 10.77 | A | Raman and infrared | 12.8 | S 83%; stretches W–S |
| 93 | 359.4 | 10.78 | A | Raman and infrared | 7.4 | S 83%; stretches Sb–S and W–S |
| 94 | 360.9 | 10.82 | A | Raman and infrared | 7.9 | S 95%; stretches W–S |
| 95 | 361.5 | 10.84 | A | Raman and infrared | 3.6 | S 82%, Sb 17%; stretches Sb–S |
| 96 | 361.7 | 10.84 | A | Raman and infrared | 7.0 | S 95%; stretches W–S |
| 97 | 364.5 | 10.93 | A | Raman and infrared | 7.7 | S 97%; stretches W–S |
| 98 | 365.6 | 10.96 | A | Raman and infrared | 5.5 | S 95%; stretches W–S |
| 99 | 367.3 | 11.01 | A | Raman and infrared | 14.6 | S 85%, W 15%; stretches W–S |
| 100 | 368.2 | 11.04 | A | Raman and infrared | 10.6 | S 85%; stretches W–S |
| 101 | 374.7 | 11.23 | A | Raman and infrared | 12.3 | S 98%; stretches W–S |
| 102 | 375.6 | 11.26 | A | Raman and infrared | 15.5 | S 85%, W 15%; stretches W–S |
| 103 | 386.3 | 11.58 | A | Raman and infrared | 11.8 | S 77%, W 23%; stretches W–S |
| 104 | 387.0 | 11.60 | A | Raman and infrared | 9.7 | S 79%, W 21%; stretches W–S |
| 105 | 394.6 | 11.83 | A | Raman and infrared | 9.6 | S 90%; stretches W–S |
| 106 | 397.1 | 11.90 | A | Raman and infrared | 9.9 | S 90%; stretches W–S |
| 107 | 406.2 | 12.18 | A | Raman and infrared | 2.6 | S 99%; stretches S–S |
| 108 | 408.0 | 12.23 | A | Raman and infrared | 2.8 | S 99%; stretches S–S |
| 109 | 409.6 | 12.28 | A | Raman and infrared | 11.4 | S 92%; stretches W–S |
| 110 | 412.0 | 12.35 | A | Raman and infrared | 10.4 | S 92%; stretches W–S |
| 111 | 414.5 | 12.43 | A | Raman and infrared | 6.1 | S 92%; stretches W–S |
| 112 | 423.4 | 12.69 | A | Raman and infrared | 11.7 | S 100%; stretches W–S |
| 113 | 440.9 | 13.22 | A | Raman and infrared | 17.2 | S 75%, W 25%; stretches W–S |
| 114 | 469.0 | 14.06 | A | Raman and infrared | 4.9 | F 87%; stretches Sb–F out of phase |
| 115 | 477.1 | 14.30 | A | Raman and infrared | 2.8 | S 95%; stretches S–S |
| 116 | 479.0 | 14.36 | A | Raman and infrared | 2.8 | S 94%; stretches S–S |
| 117 | 486.2 | 14.58 | A | Raman and infrared | 4.6 | F 81%; stretches Sb–F out of phase |
| 118 | 491.9 | 14.75 | A | Raman and infrared | 2.4 | S 100%; stretches S–S |
| 119 | 493.2 | 14.79 | A | Raman and infrared | 2.4 | S 99%; stretches S–S |
| 120 | 516.3 | 15.48 | A | Raman and infrared | 4.0 | F 86%; stretches Sb–F |
| 121 | 518.1 | 15.53 | A | Raman and infrared | 5.3 | F 86%; stretches Sb–F out of phase |
| 122 | 553.4 | 16.59 | A | Raman and infrared | 2.7 | F 86%; stretches Sb–F |
| 123 | 577.4 | 17.31 | A | Raman and infrared | 7.5 | F 85%; stretches Sb–F symmetrically |

The eigenvectors of the lowest and highest modes follow, weighted by mass and of unit length, with one partner of any degenerate set:

| Atom | 12 cm⁻¹ (A) | 18 cm⁻¹ (A) | 22 cm⁻¹ (A) | 553 cm⁻¹ (A) | 577 cm⁻¹ (A) |
| --- | --- | --- | --- | --- | --- |
| F1 | -0.002 0.091 0.005 | 0.100 0.002 -0.011 | 0.064 0.032 0.065 | 0.020 0.028 -0.029 | 0.274 -0.011 -0.297 |
| F2 | -0.004 0.094 -0.004 | 0.118 0.002 0.010 | -0.083 -0.003 0.008 | 0.019 0.650 -0.028 | 0.013 0.400 -0.035 |
| F3 | -0.001 0.088 0.005 | 0.102 0.009 0.003 | 0.065 -0.044 -0.042 | -0.034 0.029 -0.043 | -0.230 -0.002 -0.245 |
| F4 | -0.004 0.091 0.001 | 0.112 0.009 0.003 | -0.035 -0.037 -0.062 | -0.032 -0.028 0.042 | 0.270 -0.011 -0.293 |
| F5 | 0.001 0.094 -0.001 | 0.094 0.001 0.008 | 0.116 0.000 -0.009 | -0.019 -0.649 0.025 | 0.013 0.382 -0.033 |
| F6 | -0.003 0.092 0.005 | 0.113 -0.002 -0.007 | -0.036 0.040 0.047 | 0.045 -0.030 0.054 | -0.225 -0.001 -0.240 |
| S1 | -0.024 0.108 0.023 | 0.082 0.008 0.007 | -0.133 0.027 0.019 | -0.012 -0.024 0.009 | -0.009 -0.014 0.009 |
| S2 | -0.005 0.117 -0.008 | 0.143 -0.003 0.012 | -0.184 0.048 0.003 | 0.003 0.009 -0.019 | -0.002 -0.004 0.002 |
| S3 | -0.006 0.113 0.001 | 0.073 0.014 0.008 | 0.174 -0.032 -0.006 | -0.001 -0.020 0.016 | 0.001 0.010 -0.007 |
| S4 | -0.019 0.115 -0.002 | 0.080 -0.019 -0.041 | -0.125 0.054 -0.001 | 0.013 0.017 -0.017 | 0.011 0.019 -0.020 |
| S5 | -0.006 0.116 -0.011 | 0.139 0.016 0.021 | -0.180 0.021 -0.013 | -0.005 0.000 -0.008 | -0.002 -0.002 0.001 |
| S6 | 0.005 0.121 -0.003 | 0.093 0.017 0.012 | 0.201 -0.027 0.008 | 0.005 0.000 0.008 | -0.002 -0.002 0.001 |
| S7 | -0.011 0.106 -0.005 | 0.111 0.013 0.012 | -0.157 0.023 0.002 | 0.001 0.018 -0.015 | 0.000 0.009 -0.007 |
| S8 | 0.001 0.117 -0.011 | 0.106 0.020 -0.011 | 0.104 -0.072 -0.006 | -0.003 0.002 -0.036 | 0.002 -0.001 0.041 |
| S9 | 0.003 -0.099 -0.001 | -0.095 -0.002 -0.005 | -0.013 0.002 -0.001 | 0.000 0.000 -0.001 | 0.000 0.000 -0.001 |
| S10 | 0.004 -0.099 0.002 | -0.097 0.000 0.000 | -0.012 0.002 0.000 | 0.000 0.000 0.001 | 0.001 0.000 -0.001 |
| S11 | 0.002 -0.098 0.000 | -0.096 -0.004 0.000 | -0.011 0.001 0.002 | 0.000 0.000 0.000 | -0.001 0.000 -0.002 |
| S12 | 0.004 -0.098 0.002 | -0.096 -0.002 0.000 | -0.010 0.002 -0.001 | 0.000 0.000 -0.001 | 0.001 0.000 -0.001 |
| S13 | 0.003 -0.098 0.001 | -0.095 -0.003 -0.004 | -0.013 0.001 -0.001 | 0.000 0.000 0.000 | -0.001 0.000 -0.002 |
| S14 | 0.003 -0.100 0.002 | -0.095 -0.003 -0.005 | -0.011 0.003 0.000 | 0.000 0.000 0.000 | 0.000 0.000 -0.002 |
| S15 | -0.023 0.112 -0.015 | 0.051 -0.008 -0.038 | 0.145 -0.061 0.001 | -0.014 -0.019 0.019 | 0.011 0.019 -0.020 |
| S16 | 0.000 0.119 -0.001 | 0.126 0.003 -0.019 | -0.073 0.073 0.014 | 0.003 -0.001 0.034 | 0.002 0.000 0.042 |
| S17 | 0.006 0.120 -0.005 | 0.097 0.004 0.012 | 0.208 -0.061 -0.008 | -0.003 -0.009 0.019 | -0.002 -0.004 0.003 |
| S18 | -0.026 0.114 0.021 | 0.052 0.010 0.009 | 0.151 -0.036 -0.017 | 0.013 0.026 -0.010 | -0.009 -0.015 0.009 |
| S19 | 0.002 -0.098 0.003 | -0.097 -0.003 -0.004 | -0.011 0.002 -0.001 | 0.000 0.000 0.000 | 0.000 -0.001 -0.002 |
| S20 | 0.003 -0.098 -0.001 | -0.096 -0.004 0.001 | -0.012 0.002 -0.003 | 0.000 0.000 0.001 | -0.001 0.000 -0.002 |
| S21 | 0.003 -0.097 0.002 | -0.098 -0.004 -0.005 | -0.011 0.002 -0.005 | 0.000 0.000 0.000 | 0.001 0.000 -0.003 |
| S22 | 0.003 -0.099 -0.001 | -0.096 -0.001 -0.004 | -0.009 0.002 -0.001 | 0.000 0.000 0.001 | 0.000 0.000 -0.001 |
| S23 | 0.003 -0.097 0.002 | -0.098 -0.004 -0.005 | -0.011 0.002 0.003 | 0.000 0.000 0.000 | 0.001 0.000 -0.003 |
| S24 | 0.003 -0.098 0.002 | -0.098 -0.003 -0.003 | -0.010 0.002 0.000 | 0.000 0.000 0.000 | 0.000 -0.001 -0.002 |
| Sb1 | -0.003 0.238 0.014 | 0.277 0.003 -0.009 | 0.025 -0.012 0.038 | -0.006 -0.253 0.027 | -0.024 -0.158 0.217 |
| Sb2 | 0.012 0.241 -0.006 | 0.186 0.023 0.019 | 0.403 -0.079 0.003 | 0.001 -0.014 -0.011 | 0.000 0.010 0.004 |
| Sb3 | -0.008 0.232 -0.021 | 0.275 0.015 0.032 | -0.360 0.064 -0.014 | -0.001 0.013 0.011 | 0.000 0.010 0.004 |
| Sb4 | -0.013 0.239 -0.008 | 0.266 -0.027 0.008 | -0.345 0.139 0.037 | 0.002 -0.012 0.002 | 0.001 -0.009 -0.007 |
| Sb5 | 0.005 0.227 -0.014 | 0.180 0.006 0.022 | 0.388 -0.135 -0.025 | -0.002 0.013 -0.001 | 0.001 -0.009 -0.007 |
| Sb6 | -0.003 0.241 0.011 | 0.274 0.001 -0.001 | 0.053 0.007 -0.028 | 0.007 0.254 -0.035 | -0.025 -0.151 0.213 |
| W1 | 0.006 -0.235 0.000 | -0.234 -0.006 -0.001 | -0.027 0.006 -0.003 | 0.000 0.000 0.000 | 0.000 0.000 0.002 |
| W2 | 0.007 -0.235 0.002 | -0.231 -0.008 -0.013 | -0.025 0.007 0.002 | 0.000 0.000 0.000 | 0.000 0.000 0.002 |
| W3 | 0.007 -0.234 0.005 | -0.233 -0.007 -0.007 | -0.027 0.002 -0.004 | 0.000 0.000 0.000 | 0.000 0.000 0.002 |
| W4 | 0.009 -0.236 0.003 | -0.230 -0.005 -0.002 | -0.026 0.002 0.001 | 0.000 0.000 0.000 | 0.000 0.000 0.002 |
| W5 | 0.006 -0.236 0.002 | -0.233 -0.007 -0.005 | -0.028 0.003 0.000 | 0.000 0.000 0.000 | 0.000 0.000 0.002 |
| W6 | 0.008 -0.237 0.005 | -0.231 -0.007 -0.012 | -0.030 0.005 -0.002 | 0.000 0.000 0.000 | 0.000 0.000 0.001 |

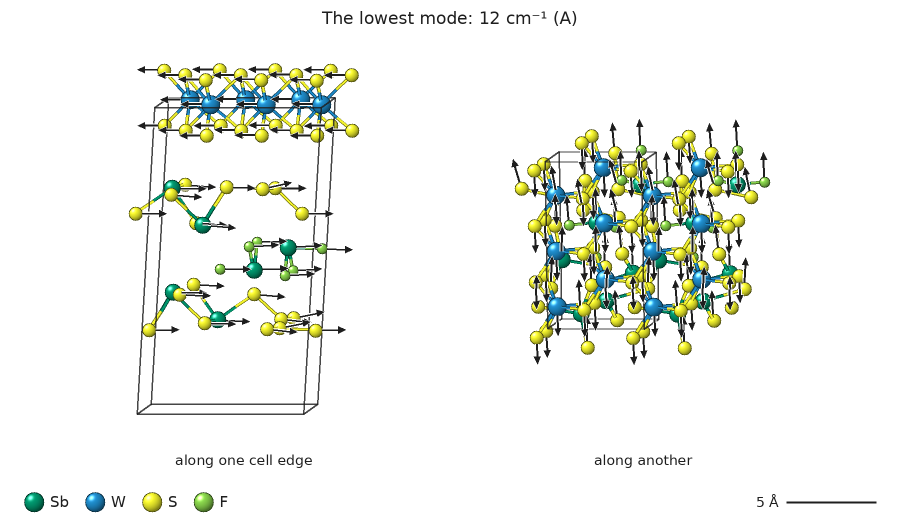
The lowest mode of polymorph S2 of SbWS4F, at 12 cm⁻¹ (A). Its kinetic energy and motion: Sb 34%, W 33%, S 28%. The arrows give the atoms' displacements, much enlarged and seen along two edges of the cell. Those under 15% of the largest are left out.

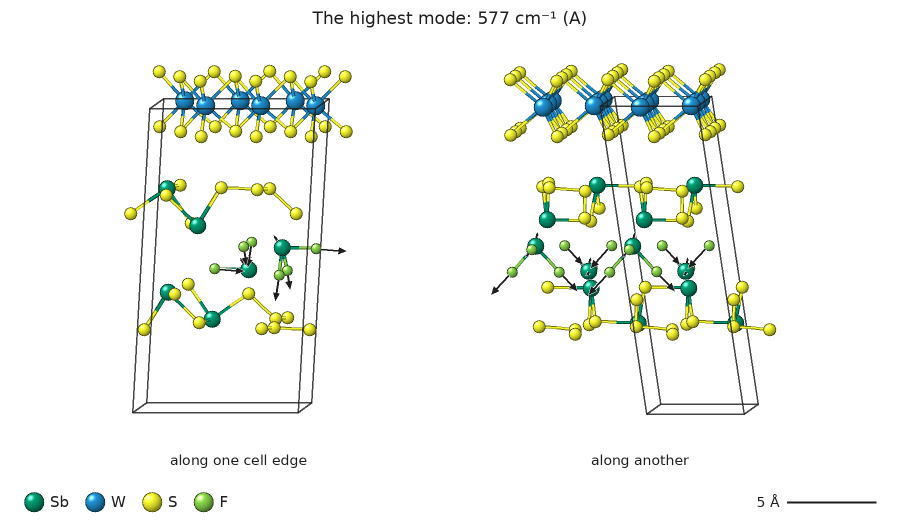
The highest mode of polymorph S2 of SbWS4F, at 577 cm⁻¹ (A). Its kinetic energy and motion: F 85%; stretches Sb–F symmetrically. The arrows give the atoms' displacements, much enlarged and seen along two edges of the cell. Those under 15% of the largest are left out.

### Convergence and error bars

To test the settings, a mode was frozen in, by 0.03 Å for the atom that moves most, in both senses. The table has its normal coordinate Q in Å √amu, and the returned forces projected on it, in eV/(Å √amu). The frequency is 521.47 times the root of (F₋ − F₊)/2Q.

| Mode | k-mesh | Cutoff (eV) | Q | F₊ | F₋ | cm⁻¹ |
| --- | --- | --- | --- | --- | --- | --- |
| 231 cm⁻¹ (A) | 6×3×2 | 500 | 0.32821 | -0.069072 | 0.059591 | 230.87 |
| 231 cm⁻¹ (A) | 8×5×3 | 500 | 0.32821 | -0.068756 | 0.060510 | 231.41 |
| 231 cm⁻¹ (A) | 6×3×2 | 650 | 0.32821 | -0.069062 | 0.059587 | 230.86 |
| 577 cm⁻¹ (A) | 6×3×2 | 500 | 0.32331 | -0.399201 | 0.396350 | 578.41 |
| 577 cm⁻¹ (A) | 8×5×3 | 500 | 0.32331 | -0.399193 | 0.396345 | 578.41 |
| 577 cm⁻¹ (A) | 6×3×2 | 650 | 0.32331 | -0.398755 | 0.395976 | 578.11 |

So the mode at 231 cm⁻¹ (A) moves by 0.54 for the finer mesh, 0.01 for the higher cutoff, 0.24 for freezing the mode in place of single atoms and 0.03 for the noise in the force constants, which add in quadrature to ±0.6 cm⁻¹.

So the mode at 577 cm⁻¹ (A) moves by 0.00 for the finer mesh, 0.30 for the higher cutoff, 1.03 for freezing the mode in place of single atoms and 0.01 for the noise in the force constants, which add in quadrature to ±1.1 cm⁻¹.

The error bars are numerical, and rounded up. They leave out the functional's own error, which is usually the larger, and all effects of temperature.

### Against the learned potential

The search for structures calculated the same modes in its learned interatomic potential, which is neither PET-MAD nor PET-OMat, and returned the frequencies in the last column.

| Place | DFT (cm⁻¹) | Potential (cm⁻¹) |
| --- | --- | --- |
| 1 | 12 | 12 |
| 2 | 18 | 19 |
| 3 | 22 | 22 |
| 4 | 26 | 23 |
| 5 | 35 | 34 |
| 6 | 38 | 35 |
| 7 | 41 | 38 |
| 8 | 44 | 41 |
| 9 | 47 | 42 |
| 10 | 48 | 44 |
| 11 | 50 | 46 |
| 12 | 53 | 49 |
| 13 | 57 | 53 |
| 14 | 61 | 55 |
| 15 | 63 | 61 |
| 16 | 65 | 64 |
| 17 | 68 | 66 |
| 18 | 73 | 70 |
| 19 | 78 | 73 |
| 20 | 82 | 77 |
| 21 | 82 | 82 |
| 22 | 85 | 86 |
| 23 | 90 | 87 |
| 24 | 94 | 87 |
| 25 | 94 | 90 |
| 26 | 97 | 96 |
| 27 | 97 | 97 |
| 28 | 100 | 103 |
| 29 | 103 | 106 |
| 30 | 104 | 107 |
| 31 | 106 | 108 |
| 32 | 119 | 120 |
| 33 | 120 | 121 |
| 34 | 123 | 123 |
| 35 | 125 | 125 |
| 36 | 128 | 127 |
| 37 | 131 | 128 |
| 38 | 133 | 133 |
| 39 | 134 | 136 |
| 40 | 139 | 137 |
| 41 | 141 | 142 |
| 42 | 144 | 145 |
| 43 | 145 | 146 |
| 44 | 146 | 146 |
| 45 | 154 | 152 |
| 46 | 154 | 153 |
| 47 | 154 | 154 |
| 48 | 155 | 156 |
| 49 | 157 | 156 |
| 50 | 159 | 158 |
| 51 | 176 | 178 |
| 52 | 184 | 182 |
| 53 | 187 | 187 |
| 54 | 188 | 190 |
| 55 | 191 | 190 |
| 56 | 196 | 200 |
| 57 | 214 | 218 |
| 58 | 216 | 220 |
| 59 | 222 | 226 |
| 60 | 227 | 233 |
| 61 | 230 | 237 |
| 62 | 231 | 254 |
| 63 | 231 | 254 |
| 64 | 268 | 276 |
| 65 | 273 | 285 |
| 66 | 283 | 300 |
| 67 | 289 | 302 |
| 68 | 296 | 303 |
| 69 | 298 | 306 |
| 70 | 299 | 315 |
| 71 | 299 | 316 |
| 72 | 303 | 322 |
| 73 | 304 | 322 |
| 74 | 311 | 322 |
| 75 | 312 | 323 |
| 76 | 319 | 326 |
| 77 | 319 | 326 |
| 78 | 326 | 329 |
| 79 | 336 | 345 |
| 80 | 337 | 347 |
| 81 | 345 | 352 |
| 82 | 347 | 354 |
| 83 | 349 | 354 |
| 84 | 350 | 355 |
| 85 | 350 | 356 |
| 86 | 351 | 356 |
| 87 | 355 | 357 |
| 88 | 357 | 358 |
| 89 | 357 | 361 |
| 90 | 358 | 362 |
| 91 | 359 | 362 |
| 92 | 359 | 363 |
| 93 | 359 | 364 |
| 94 | 361 | 365 |
| 95 | 362 | 367 |
| 96 | 362 | 368 |
| 97 | 364 | 369 |
| 98 | 366 | 370 |
| 99 | 367 | 372 |
| 100 | 368 | 373 |
| 101 | 375 | 373 |
| 102 | 376 | 381 |
| 103 | 386 | 395 |
| 104 | 387 | 396 |
| 105 | 395 | 400 |
| 106 | 397 | 403 |
| 107 | 406 | 413 |
| 108 | 408 | 415 |
| 109 | 410 | 418 |
| 110 | 412 | 423 |
| 111 | 415 | 448 |
| 112 | 423 | 448 |
| 113 | 441 | 449 |
| 114 | 469 | 490 |
| 115 | 477 | 491 |
| 116 | 479 | 498 |
| 117 | 486 | 499 |
| 118 | 492 | 504 |
| 119 | 493 | 520 |
| 120 | 516 | 545 |
| 121 | 518 | 550 |
| 122 | 553 | 578 |
| 123 | 577 | 607 |

Paired in order of frequency, the learned potential's 123 optical modes differ from DFT's by 10 cm⁻¹ in root mean square, and by 33 at most. Above 100 cm⁻¹ the potential is 1.6% higher at the median. Its lowest is 12 cm⁻¹ and its highest 607. Each method is on its own relaxed cell.

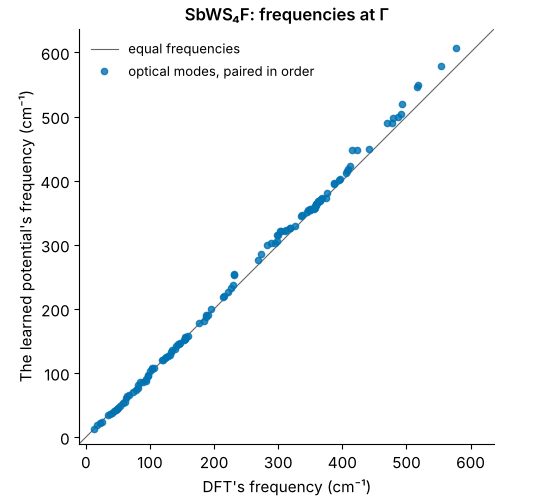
The optical frequencies at Γ of polymorph S2 of SbWS4F, in the learned potential against DFT, paired in order of frequency and not by symmetry. An imaginary frequency is drawn as negative.


```
Our DFT code, r²SCAN+rVV10, a relaxation of the cell and the atoms: 42 atoms (P1 at rest), 6×3×2 k-points, 500 eV, 53 s on one NVIDIA GB200 GPU
Our DFT code, r²SCAN+rVV10, the forces and stress at rest: 42 atoms (P1 at rest), 6×3×2 k-points, 500 eV, 6 s on one NVIDIA GB200 GPU
Our DFT code, r²SCAN+rVV10, the forces of a displaced cell: 42 atoms (P1 at rest), 6×3×2 k-points, 500 eV, 6 s (median of 252 runs) on one NVIDIA GB200 GPU
Our DFT code, r²SCAN+rVV10, the forces of a frozen mode: 42 atoms (P1 at rest), 6×3×2 k-points, 500 eV, 6 s (median of 4 runs) on one NVIDIA GB200 GPU
Our DFT code, r²SCAN+rVV10, the forces of a frozen mode: 42 atoms (P1 at rest), 8×5×3 k-points, 500 eV, 11 s (median of 4 runs) on one NVIDIA GB200 GPU
Our DFT code, r²SCAN+rVV10, the forces of a frozen mode: 42 atoms (P1 at rest), 6×3×2 k-points, 650 eV, 8 s (median of 4 runs) on one NVIDIA GB200 GPU
```

### Limits

Only Γ was calculated, so these modes say nothing of distortions that enlarge the cell. They are harmonic, at 0 K.

## The vibrations under pressure: polymorph S2 of SbWS4F

The modes are from r²SCAN+rVV10, in our DFT code.

Pressure shortens bonds and usually raises their frequencies, and a mode that falls instead may point to a coming distortion. The elastic constants and the atoms' shifts under strain, from strained cells, gave the cell and the atoms for a small pressure of each sign. Each of those cells then had its force constants calculated as the relaxed one had, by displacements of 0.015 Å in r²SCAN+rVV10, in our DFT code.

### The squeezed cell

Its vectors, as rows in Å, are:

```
 5.5044  -0.0032  -0.0009
 0.0297   9.4225  -0.0017
 2.4199   1.5669  17.3453
```

It returned this stress in GPa, positive in tension:

```
-0.2628  -0.0005  -0.0006
-0.0005  -0.2637   0.0000
-0.0006   0.0000  -0.2703
```

So its pressure is +0.2660 GPa from the relaxed cell's -0.0003, at a volume -1.20% from it. The largest force left on an atom is 2.5 meV/Å. Its displaced cells returned these forces in eV/Å, with the shifts in Å:

```
at rest
F1 0.00012 0.00028 0.00058
F2 0.00075 -0.00061 0.00016
F3 -0.00013 0.00024 0.00003
F4 -0.00007 -0.00055 -0.00068
F5 -0.00060 0.00052 -0.00037
F6 0.00037 0.00009 0.00011
S1 -0.00068 0.00060 -0.00048
S2 -0.00028 -0.00025 0.00031
S3 0.00043 0.00009 0.00141
S4 0.00125 0.00041 -0.00006
S5 0.00064 0.00063 -0.00140
S6 -0.00038 -0.00097 0.00127
S7 -0.00051 0.00049 -0.00215
S8 0.00051 0.00053 -0.00091
S9 -0.00004 -0.00055 0.00169
S10 0.00027 0.00047 0.00158
S11 -0.00039 0.00045 -0.00126
S12 -0.00025 -0.00025 -0.00165
S13 0.00006 -0.00011 0.00133
S14 -0.00030 0.00035 -0.00127
S15 -0.00128 0.00099 0.00029
S16 -0.00045 -0.00142 0.00033
S17 0.00001 -0.00103 -0.00063
S18 0.00120 -0.00070 0.00029
S19 0.00020 -0.00001 0.00090
S20 0.00045 -0.00023 0.00128
S21 0.00046 0.00021 -0.00118
S22 0.00022 0.00071 -0.00189
S23 -0.00028 -0.00023 0.00111
S24 0.00000 0.00003 -0.00093
Sb1 -0.00051 -0.00016 0.00076
Sb2 -0.00058 -0.00004 -0.00102
Sb3 0.00031 0.00002 0.00249
Sb4 0.00045 -0.00042 -0.00074
Sb5 -0.00018 0.00079 0.00160
Sb6 -0.00029 -0.00010 -0.00048
W1 -0.00014 0.00001 -0.00034
W2 -0.00005 -0.00005 -0.00008
W3 0.00005 -0.00029 -0.00010
W4 -0.00010 -0.00012 -0.00004
W5 -0.00020 0.00007 0.00003
W6 -0.00005 0.00008 0.00007

F1 moved by 0.01500 -0.00001 0.00000
F1 -0.12211 0.00367 0.10049
F2 0.00137 -0.00966 -0.00145
F3 0.03164 0.00098 0.00016
F4 -0.00287 -0.00246 0.00202
F5 -0.00194 -0.00817 0.00291
F6 0.00432 0.00265 0.00661
S1 -0.00025 0.00186 -0.00284
S2 -0.00027 -0.00041 0.00030
S3 0.00065 0.00012 0.00141
S4 0.00091 -0.00042 0.00093
S5 0.00069 -0.00039 -0.00137
S6 -0.00022 -0.00055 -0.00009
S7 -0.00007 0.00073 -0.00215
S8 0.00238 0.00086 -0.00212
S9 -0.00003 -0.00057 0.00174
S10 0.00022 0.00044 0.00164
S11 -0.00033 0.00044 -0.00113
S12 -0.00030 -0.00026 -0.00156
S13 0.00011 -0.00012 0.00150
S14 -0.00026 0.00036 -0.00114
S15 -0.00113 0.00083 0.00119
S16 0.00251 -0.00289 -0.00102
S17 0.00132 -0.00082 -0.00107
S18 0.00057 -0.00055 0.00022
S19 0.00019 0.00007 0.00102
S20 0.00051 -0.00026 0.00141
S21 0.00041 0.00020 -0.00102
S22 0.00022 0.00070 -0.00189
S23 -0.00035 -0.00021 0.00131
S24 0.00002 0.00008 -0.00080
Sb1 0.08931 -0.00047 -0.09670
Sb2 -0.00380 -0.00035 -0.00022
Sb3 -0.00010 0.00179 0.00083
Sb4 0.00124 0.00148 0.00096
Sb5 0.00076 0.00129 0.00296
Sb6 -0.00478 0.01023 -0.01152
W1 -0.00018 0.00004 -0.00054
W2 -0.00008 -0.00002 -0.00023
W3 0.00004 -0.00027 -0.00030
W4 -0.00007 -0.00010 -0.00020
W5 -0.00022 0.00005 -0.00021
W6 0.00000 0.00005 -0.00005

F1 moved by -0.01500 0.00001 0.00000
F1 0.12747 -0.00351 -0.10629
F2 0.00015 0.00854 0.00184
F3 -0.03255 -0.00048 0.00014
F4 0.00267 0.00146 -0.00339
F5 0.00071 0.00904 -0.00360
F6 -0.00354 -0.00242 -0.00634
S1 -0.00110 -0.00064 0.00184
S2 -0.00028 -0.00010 0.00033
S3 0.00022 0.00006 0.00142
S4 0.00159 0.00125 -0.00105
S5 0.00060 0.00164 -0.00142
S6 -0.00053 -0.00136 0.00260
S7 -0.00094 0.00026 -0.00215
S8 -0.00137 0.00020 0.00028
S9 -0.00004 -0.00054 0.00163
S10 0.00032 0.00050 0.00153
S11 -0.00045 0.00047 -0.00139
S12 -0.00020 -0.00024 -0.00174
S13 0.00002 -0.00011 0.00116
S14 -0.00034 0.00034 -0.00139
S15 -0.00143 0.00113 -0.00061
S16 -0.00333 0.00003 0.00166
S17 -0.00129 -0.00125 -0.00019
S18 0.00182 -0.00084 0.00035
S19 0.00021 -0.00009 0.00079
S20 0.00040 -0.00020 0.00115
S21 0.00052 0.00022 -0.00133
S22 0.00022 0.00071 -0.00189
S23 -0.00022 -0.00025 0.00092
S24 -0.00001 -0.00002 -0.00106
Sb1 -0.09500 0.00021 0.10503
Sb2 0.00262 0.00022 -0.00177
Sb3 0.00071 -0.00176 0.00413
Sb4 -0.00034 -0.00230 -0.00242
Sb5 -0.00111 0.00030 0.00026
Sb6 0.00432 -0.01016 0.01035
W1 -0.00009 -0.00001 -0.00015
W2 -0.00003 -0.00008 0.00007
W3 0.00006 -0.00030 0.00011
W4 -0.00014 -0.00013 0.00012
W5 -0.00019 0.00009 0.00027
W6 -0.00011 0.00011 0.00019

F1 moved by 0.00005 0.01500 0.00000
F1 0.00281 -0.04186 0.00963
F2 -0.01142 0.00418 0.01538
F3 -0.00291 -0.00378 0.00022
F4 -0.00202 0.01033 -0.00626
F5 0.00059 0.00963 -0.00226
F6 -0.00301 -0.00156 -0.00430
S1 -0.00052 0.00087 -0.00033
S2 -0.00004 0.00001 0.00048
S3 0.00027 -0.00019 0.00121
S4 0.00121 0.00038 0.00027
S5 0.00075 0.00092 -0.00147
S6 -0.00066 0.00111 -0.00079
S7 -0.00041 0.00054 -0.00189
S8 -0.00175 0.00267 0.00244
S9 -0.00003 -0.00056 0.00168
S10 0.00027 0.00048 0.00158
S11 -0.00040 0.00046 -0.00127
S12 -0.00020 -0.00023 -0.00157
S13 0.00005 -0.00011 0.00135
S14 -0.00031 0.00035 -0.00126
S15 -0.00128 0.00247 -0.00056
S16 0.00055 -0.00230 0.00013
S17 0.00216 0.00033 -0.00255
S18 0.00164 -0.00086 0.00053
S19 0.00021 -0.00001 0.00090
S20 0.00045 -0.00023 0.00128
S21 0.00048 0.00018 -0.00121
S22 0.00020 0.00070 -0.00199
S23 -0.00027 -0.00023 0.00109
S24 0.00000 0.00003 -0.00096
Sb1 0.01198 0.02440 -0.01823
Sb2 -0.00260 -0.00196 0.00247
Sb3 -0.00004 -0.00260 0.00266
Sb4 0.00055 -0.00014 -0.00084
Sb5 0.00048 -0.00220 0.00234
Sb6 0.00375 -0.00097 0.00257
W1 -0.00012 0.00000 -0.00033
W2 -0.00004 -0.00009 -0.00007
W3 0.00003 -0.00030 -0.00014
W4 -0.00014 -0.00008 0.00000
W5 -0.00017 0.00010 0.00001
W6 -0.00006 0.00011 0.00008

F1 moved by -0.00005 -0.01500 0.00000
F1 -0.00350 0.04278 -0.00805
F2 0.01259 -0.00513 -0.01469
F3 0.00281 0.00425 -0.00010
F4 0.00198 -0.01197 0.00528
F5 -0.00183 -0.00875 0.00157
F6 0.00385 0.00181 0.00467
S1 -0.00084 0.00035 -0.00068
S2 -0.00051 -0.00052 0.00016
S3 0.00060 0.00038 0.00160
S4 0.00130 0.00043 -0.00038
S5 0.00055 0.00031 -0.00130
S6 -0.00009 -0.00304 0.00330
S7 -0.00060 0.00044 -0.00240
S8 0.00281 -0.00170 -0.00435
S9 -0.00004 -0.00055 0.00170
S10 0.00027 0.00047 0.00159
S11 -0.00038 0.00044 -0.00125
S12 -0.00031 -0.00026 -0.00173
S13 0.00007 -0.00011 0.00131
S14 -0.00029 0.00035 -0.00127
S15 -0.00128 -0.00050 0.00116
S16 -0.00138 -0.00060 0.00044
S17 -0.00210 -0.00236 0.00126
S18 0.00074 -0.00054 0.00004
S19 0.00020 -0.00001 0.00091
S20 0.00046 -0.00023 0.00128
S21 0.00045 0.00023 -0.00114
S22 0.00024 0.00071 -0.00179
S23 -0.00029 -0.00023 0.00114
S24 0.00001 0.00003 -0.00090
Sb1 -0.01227 -0.02451 0.01877
Sb2 0.00140 0.00196 -0.00452
Sb3 0.00066 0.00265 0.00226
Sb4 0.00034 -0.00064 -0.00061
Sb5 -0.00085 0.00380 0.00090
Sb6 -0.00425 0.00055 -0.00371
W1 -0.00016 0.00003 -0.00035
W2 -0.00006 -0.00002 -0.00008
W3 0.00006 -0.00028 -0.00006
W4 -0.00006 -0.00015 -0.00009
W5 -0.00024 0.00004 0.00005
W6 -0.00005 0.00006 0.00005

F1 moved by 0.00206 0.00134 0.01480
F1 0.08836 0.00545 -0.13471
F2 -0.00138 0.00590 -0.00092
F3 0.00397 0.00018 -0.01491
F4 0.00205 -0.00556 -0.00376
F5 0.00010 0.00488 -0.00324
F6 -0.00511 -0.00236 -0.00793
S1 -0.00022 -0.00021 0.00213
S2 -0.00015 0.00016 -0.00027
S3 0.00024 0.00008 0.00060
S4 0.00155 0.00132 -0.00074
S5 0.00013 0.00171 -0.00183
S6 -0.00056 -0.00168 0.00206
S7 -0.00095 0.00022 -0.00232
S8 -0.00102 0.00073 0.00139
S9 -0.00008 -0.00053 0.00160
S10 0.00042 0.00054 0.00152
S11 -0.00050 0.00048 -0.00149
S12 -0.00011 -0.00022 -0.00176
S13 -0.00003 -0.00009 0.00108
S14 -0.00036 0.00033 -0.00152
S15 -0.00032 0.00235 0.00050
S16 -0.00576 0.00142 0.00874
S17 -0.00084 -0.00186 0.00019
S18 0.00103 -0.00032 -0.00010
S19 0.00024 -0.00012 0.00067
S20 0.00036 -0.00020 0.00103
S21 0.00056 0.00024 -0.00145
S22 0.00016 0.00072 -0.00192
S23 -0.00016 -0.00024 0.00075
S24 0.00000 -0.00004 -0.00113
Sb1 -0.08924 -0.00012 0.13872
Sb2 0.00225 0.00329 -0.00058
Sb3 0.00045 -0.00150 0.00519
Sb4 0.00057 -0.00376 -0.00240
Sb5 -0.00007 -0.00046 -0.00063
Sb6 0.00489 -0.01040 0.01582
W1 -0.00002 -0.00005 -0.00006
W2 0.00001 -0.00009 0.00032
W3 0.00004 -0.00030 0.00021
W4 -0.00017 -0.00016 0.00038
W5 -0.00018 0.00012 0.00039
W6 -0.00012 0.00015 0.00036

F1 moved by -0.00206 -0.00134 -0.01480
F1 -0.08187 -0.00473 0.13104
F2 0.00280 -0.00708 0.00127
F3 -0.00414 0.00034 0.01485
F4 -0.00223 0.00441 0.00242
F5 -0.00131 -0.00378 0.00248
F6 0.00585 0.00252 0.00816
S1 -0.00112 0.00143 -0.00310
S2 -0.00040 -0.00066 0.00089
S3 0.00064 0.00010 0.00224
S4 0.00097 -0.00048 0.00060
S5 0.00115 -0.00045 -0.00096
S6 -0.00019 -0.00024 0.00048
S7 -0.00006 0.00077 -0.00198
S8 0.00203 0.00033 -0.00322
S9 0.00001 -0.00058 0.00177
S10 0.00012 0.00040 0.00164
S11 -0.00028 0.00042 -0.00103
S12 -0.00039 -0.00027 -0.00154
S13 0.00015 -0.00014 0.00158
S14 -0.00023 0.00037 -0.00101
S15 -0.00228 -0.00040 0.00003
S16 0.00490 -0.00424 -0.00784
S17 0.00085 -0.00020 -0.00145
S18 0.00138 -0.00109 0.00068
S19 0.00017 0.00010 0.00113
S20 0.00055 -0.00026 0.00152
S21 0.00037 0.00018 -0.00090
S22 0.00028 0.00069 -0.00186
S23 -0.00040 -0.00022 0.00147
S24 0.00001 0.00011 -0.00073
Sb1 0.08195 -0.00032 -0.13229
Sb2 -0.00345 -0.00344 -0.00150
Sb3 0.00016 0.00153 -0.00021
Sb4 0.00034 0.00292 0.00095
Sb5 -0.00030 0.00205 0.00383
Sb6 -0.00545 0.01014 -0.01693
W1 -0.00025 0.00008 -0.00063
W2 -0.00011 -0.00002 -0.00047
W3 0.00005 -0.00028 -0.00041
W4 -0.00004 -0.00007 -0.00046
W5 -0.00023 0.00002 -0.00032
W6 0.00001 0.00001 -0.00022

F2 moved by 0.01500 -0.00001 0.00000
F1 0.00069 -0.01181 -0.00060
F2 -0.01914 -0.00927 0.00081
F3 0.00188 0.01217 0.00169
F4 -0.00139 0.00066 0.00012
F5 -0.00072 0.00069 -0.00038
F6 0.00002 -0.00013 -0.00012
S1 -0.00001 0.00034 0.00028
S2 0.00332 -0.00139 -0.00116
S3 0.00042 0.00003 0.00128
S4 0.00267 0.00082 -0.00078
S5 0.00004 0.00089 -0.00102
S6 -0.00055 -0.00090 0.00128
S7 -0.00041 0.00062 -0.00191
S8 0.00069 0.00056 -0.00087
S9 -0.00003 -0.00055 0.00168
S10 0.00026 0.00047 0.00158
S11 -0.00040 0.00045 -0.00127
S12 -0.00025 -0.00024 -0.00164
S13 0.00006 -0.00011 0.00133
S14 -0.00030 0.00036 -0.00128
S15 -0.00123 0.00099 0.00027
S16 -0.00203 -0.00267 0.00084
S17 0.00042 -0.00148 -0.00019
S18 0.00116 -0.00068 0.00036
S19 0.00020 -0.00002 0.00088
S20 0.00045 -0.00023 0.00126
S21 0.00047 0.00021 -0.00119
S22 0.00021 0.00071 -0.00189
S23 -0.00028 -0.00021 0.00107
S24 0.00000 0.00003 -0.00094
Sb1 0.01823 0.00991 -0.00018
Sb2 -0.00270 0.00027 -0.00154
Sb3 0.00046 0.00013 0.00276
Sb4 -0.00075 -0.00100 -0.00085
Sb5 -0.00027 0.00086 0.00158
Sb6 -0.00071 -0.00014 -0.00096
W1 -0.00013 0.00000 -0.00031
W2 -0.00004 -0.00005 -0.00006
W3 0.00004 -0.00030 -0.00007
W4 -0.00012 -0.00012 -0.00003
W5 -0.00020 0.00008 0.00006
W6 -0.00006 0.00009 0.00008

F2 moved by -0.01500 0.00001 0.00000
F1 -0.00052 0.01220 0.00165
F2 0.02046 0.00663 -0.00022
F3 -0.00211 -0.01193 -0.00174
F4 0.00117 -0.00168 -0.00142
F5 -0.00048 0.00040 -0.00037
F6 0.00078 0.00038 0.00037
S1 -0.00132 0.00088 -0.00127
S2 -0.00387 0.00095 0.00184
S3 0.00045 0.00016 0.00153
S4 -0.00018 0.00003 0.00066
S5 0.00124 0.00033 -0.00182
S6 -0.00020 -0.00102 0.00124
S7 -0.00060 0.00036 -0.00239
S8 0.00034 0.00050 -0.00094
S9 -0.00004 -0.00055 0.00169
S10 0.00028 0.00047 0.00158
S11 -0.00038 0.00046 -0.00125
S12 -0.00026 -0.00025 -0.00166
S13 0.00006 -0.00011 0.00133
S14 -0.00030 0.00035 -0.00126
S15 -0.00134 0.00099 0.00030
S16 0.00111 -0.00027 -0.00009
S17 -0.00041 -0.00063 -0.00102
S18 0.00123 -0.00072 0.00022
S19 0.00020 0.00000 0.00092
S20 0.00046 -0.00023 0.00129
S21 0.00046 0.00021 -0.00116
S22 0.00023 0.00071 -0.00188
S23 -0.00029 -0.00024 0.00116
S24 0.00000 0.00004 -0.00093
Sb1 -0.01903 -0.00840 0.00156
Sb2 0.00153 -0.00034 -0.00048
Sb3 0.00015 -0.00019 0.00220
Sb4 0.00166 0.00016 -0.00066
Sb5 -0.00008 0.00072 0.00163
Sb6 0.00013 -0.00009 -0.00009
W1 -0.00014 0.00002 -0.00037
W2 -0.00007 -0.00005 -0.00009
W3 0.00005 -0.00028 -0.00012
W4 -0.00009 -0.00011 -0.00004
W5 -0.00021 0.00006 0.00001
W6 -0.00005 0.00007 0.00006

F2 moved by 0.00005 0.01500 0.00000
F1 -0.00891 0.00488 0.00792
F2 -0.00702 -0.25966 0.00672
F3 0.00896 0.00220 0.00763
F4 -0.00857 0.00859 0.00406
F5 -0.00045 0.00584 -0.00028
F6 0.00627 0.00829 0.00314
S1 0.00059 0.00328 -0.00420
S2 -0.00079 0.00029 0.00328
S3 0.00030 0.00005 0.00074
S4 -0.00017 -0.00056 0.00111
S5 0.00240 0.00173 0.00305
S6 -0.00072 -0.00103 0.00179
S7 -0.00046 -0.00110 0.00266
S8 0.00058 0.00116 0.00140
S9 -0.00004 -0.00058 0.00175
S10 0.00022 0.00050 0.00143
S11 -0.00042 0.00047 -0.00129
S12 -0.00020 -0.00023 -0.00158
S13 0.00007 -0.00013 0.00130
S14 -0.00030 0.00033 -0.00131
S15 -0.00094 0.00178 -0.00009
S16 -0.00153 -0.00313 -0.00522
S17 0.00086 0.00174 -0.00472
S18 0.00102 -0.00103 0.00060
S19 0.00019 0.00000 0.00098
S20 0.00040 -0.00023 0.00118
S21 0.00048 0.00018 -0.00124
S22 0.00031 0.00071 -0.00202
S23 -0.00033 -0.00009 0.00112
S24 -0.00002 0.00002 -0.00102
Sb1 0.00936 0.23957 -0.01381
Sb2 -0.00001 0.00299 0.00026
Sb3 0.00173 -0.01114 -0.00315
Sb4 -0.00167 0.00462 -0.00219
Sb5 -0.00094 -0.00177 -0.00028
Sb6 0.00024 -0.00843 -0.00944
W1 -0.00017 0.00001 -0.00025
W2 -0.00013 -0.00008 0.00005
W3 0.00003 -0.00024 -0.00004
W4 -0.00010 0.00002 -0.00023
W5 -0.00010 0.00005 0.00017
W6 -0.00002 0.00012 0.00001

F2 moved by -0.00005 -0.01500 0.00000
F1 0.00927 -0.00441 -0.00692
F2 0.00934 0.28208 -0.00706
F3 -0.00934 -0.00174 -0.00769
F4 0.00848 -0.00970 -0.00542
F5 -0.00076 -0.00481 -0.00048
F6 -0.00558 -0.00813 -0.00295
S1 -0.00193 -0.00209 0.00319
S2 0.00019 -0.00081 -0.00262
S3 0.00057 0.00014 0.00209
S4 0.00267 0.00136 -0.00122
S5 -0.00112 -0.00057 -0.00581
S6 -0.00003 -0.00092 0.00077
S7 -0.00060 0.00216 -0.00678
S8 0.00044 -0.00010 -0.00321
S9 -0.00003 -0.00053 0.00162
S10 0.00032 0.00045 0.00173
S11 -0.00037 0.00044 -0.00123
S12 -0.00030 -0.00026 -0.00171
S13 0.00005 -0.00010 0.00136
S14 -0.00030 0.00038 -0.00122
S15 -0.00163 0.00019 0.00067
S16 0.00065 0.00032 0.00588
S17 -0.00085 -0.00382 0.00346
S18 0.00137 -0.00037 -0.00002
S19 0.00022 -0.00002 0.00083
S20 0.00051 -0.00023 0.00137
S21 0.00045 0.00024 -0.00111
S22 0.00013 0.00071 -0.00176
S23 -0.00024 -0.00036 0.00111
S24 0.00002 0.00004 -0.00084
Sb1 -0.01125 -0.26320 0.01647
Sb2 -0.00115 -0.00302 -0.00237
Sb3 -0.00101 0.01097 0.00778
Sb4 0.00257 -0.00541 0.00075
Sb5 0.00058 0.00336 0.00341
Sb6 -0.00081 0.00820 0.00853
W1 -0.00010 0.00002 -0.00044
W2 0.00002 -0.00003 -0.00019
W3 0.00006 -0.00034 -0.00015
W4 -0.00010 -0.00025 0.00015
W5 -0.00031 0.00009 -0.00010
W6 -0.00009 0.00004 0.00014

F2 moved by 0.00206 0.00134 0.01480
F1 -0.00217 0.01378 -0.00112
F2 -0.00221 -0.01985 -0.04026
F3 0.00330 0.01662 -0.00141
F4 0.00222 -0.00148 -0.00329
F5 -0.00061 0.00112 -0.00170
F6 -0.00199 -0.00060 -0.00263
S1 -0.00051 0.00174 -0.00073
S2 0.00004 0.00034 0.00038
S3 0.00052 0.00005 0.00163
S4 0.00160 0.00067 -0.00067
S5 0.00249 0.00617 0.00834
S6 -0.00019 -0.00121 0.00145
S7 -0.00025 -0.00028 -0.00138
S8 0.00050 0.00054 -0.00079
S9 -0.00004 -0.00057 0.00161
S10 0.00030 0.00050 0.00147
S11 -0.00045 0.00045 -0.00140
S12 -0.00020 -0.00024 -0.00175
S13 0.00004 -0.00010 0.00119
S14 -0.00033 0.00035 -0.00143
S15 -0.00127 0.00056 0.00013
S16 -0.00113 -0.00360 0.00058
S17 -0.00122 -0.00645 0.00846
S18 0.00109 -0.00043 0.00036
S19 0.00020 -0.00004 0.00078
S20 0.00039 -0.00020 0.00111
S21 0.00053 0.00022 -0.00135
S22 0.00009 0.00072 -0.00177
S23 -0.00024 -0.00021 0.00096
S24 0.00000 -0.00003 -0.00105
Sb1 0.00189 -0.00580 0.02528
Sb2 -0.00112 0.00062 -0.00220
Sb3 0.00048 -0.00107 0.00541
Sb4 -0.00190 -0.00002 -0.00166
Sb5 0.00080 0.00116 0.00100
Sb6 -0.00008 -0.00319 0.00549
W1 -0.00010 -0.00005 -0.00014
W2 -0.00006 0.00000 0.00028
W3 0.00005 -0.00023 0.00023
W4 -0.00011 -0.00019 0.00017
W5 -0.00026 0.00008 0.00021
W6 -0.00006 0.00014 0.00019

F2 moved by -0.00206 -0.00134 -0.01480
F1 0.00252 -0.01341 0.00229
F2 0.00368 0.01705 0.04075
F3 -0.00376 -0.01647 0.00142
F4 -0.00245 0.00046 0.00201
F5 -0.00060 -0.00004 0.00097
F6 0.00280 0.00085 0.00290
S1 -0.00083 -0.00051 -0.00026
S2 -0.00057 -0.00084 0.00024
S3 0.00034 0.00014 0.00119
S4 0.00091 0.00016 0.00054
S5 -0.00117 -0.00474 -0.01077
S6 -0.00056 -0.00073 0.00109
S7 -0.00076 0.00124 -0.00291
S8 0.00053 0.00052 -0.00102
S9 -0.00003 -0.00054 0.00177
S10 0.00024 0.00045 0.00169
S11 -0.00033 0.00046 -0.00112
S12 -0.00030 -0.00025 -0.00155
S13 0.00008 -0.00012 0.00147
S14 -0.00027 0.00036 -0.00110
S15 -0.00130 0.00143 0.00045
S16 0.00024 0.00071 0.00007
S17 0.00126 0.00457 -0.01003
S18 0.00131 -0.00097 0.00023
S19 0.00020 0.00002 0.00102
S20 0.00052 -0.00026 0.00144
S21 0.00040 0.00019 -0.00100
S22 0.00036 0.00069 -0.00201
S23 -0.00033 -0.00024 0.00126
S24 0.00000 0.00009 -0.00081
Sb1 -0.00284 0.00705 -0.02391
Sb2 -0.00004 -0.00068 0.00013
Sb3 0.00014 0.00109 -0.00042
Sb4 0.00275 -0.00079 0.00023
Sb5 -0.00118 0.00044 0.00218
Sb6 -0.00049 0.00297 -0.00658
W1 -0.00017 0.00008 -0.00055
W2 -0.00005 -0.00011 -0.00043
W3 0.00004 -0.00034 -0.00042
W4 -0.00010 -0.00004 -0.00025
W5 -0.00015 0.00006 -0.00015
W6 -0.00005 0.00003 -0.00005

F3 moved by 0.01500 -0.00001 0.00000
F1 0.03253 -0.00273 0.00059
F2 0.00274 0.00860 0.00268
F3 -0.12683 0.00153 -0.10024
F4 0.00383 -0.00394 -0.00647
F5 -0.00098 0.00658 -0.00324
F6 -0.00149 0.00162 -0.00231
S1 -0.00109 -0.00060 0.00190
S2 -0.00032 -0.00006 0.00018
S3 0.00053 0.00040 0.00142
S4 0.00225 0.00119 -0.00194
S5 0.00063 0.00149 -0.00153
S6 0.00007 -0.00274 0.00388
S7 -0.00076 0.00056 -0.00184
S8 0.00229 0.00057 0.00005
S9 -0.00005 -0.00054 0.00164
S10 0.00033 0.00051 0.00152
S11 -0.00044 0.00045 -0.00139
S12 -0.00020 -0.00024 -0.00175
S13 0.00001 -0.00011 0.00114
S14 -0.00033 0.00034 -0.00140
S15 -0.00096 0.00092 -0.00055
S16 0.00424 0.00047 0.00290
S17 0.00098 -0.00037 -0.00102
S18 0.00150 -0.00103 0.00092
S19 0.00022 -0.00008 0.00077
S20 0.00040 -0.00020 0.00113
S21 0.00050 0.00021 -0.00133
S22 0.00026 0.00072 -0.00188
S23 -0.00022 -0.00024 0.00091
S24 -0.00002 -0.00001 -0.00107
Sb1 0.08733 -0.00561 0.09762
Sb2 -0.00095 0.00347 -0.00376
Sb3 0.00079 -0.00170 0.00395
Sb4 0.00110 -0.00228 -0.00230
Sb5 -0.00089 0.00061 0.00080
Sb6 -0.00650 -0.00741 0.00921
W1 -0.00009 -0.00002 -0.00012
W2 -0.00001 -0.00007 0.00009
W3 0.00005 -0.00030 0.00014
W4 -0.00012 -0.00015 0.00014
W5 -0.00020 0.00009 0.00033
W6 -0.00010 0.00011 0.00020

F3 moved by -0.01500 0.00001 0.00000
F1 -0.03165 0.00319 0.00077
F2 -0.00125 -0.00969 -0.00225
F3 0.12128 -0.00086 0.09356
F4 -0.00401 0.00290 0.00517
F5 -0.00022 -0.00567 0.00255
F6 0.00227 -0.00138 0.00255
S1 -0.00025 0.00181 -0.00288
S2 -0.00023 -0.00044 0.00045
S3 0.00034 -0.00022 0.00139
S4 0.00026 -0.00035 0.00183
S5 0.00065 -0.00024 -0.00126
S6 -0.00083 0.00083 -0.00139
S7 -0.00026 0.00042 -0.00246
S8 -0.00125 0.00049 -0.00189
S9 -0.00002 -0.00057 0.00174
S10 0.00021 0.00044 0.00164
S11 -0.00034 0.00045 -0.00113
S12 -0.00030 -0.00025 -0.00154
S13 0.00011 -0.00012 0.00151
S14 -0.00026 0.00037 -0.00114
S15 -0.00161 0.00105 0.00113
S16 -0.00526 -0.00334 -0.00228
S17 -0.00095 -0.00170 -0.00024
S18 0.00088 -0.00037 -0.00036
S19 0.00019 0.00007 0.00104
S20 0.00051 -0.00026 0.00142
S21 0.00043 0.00021 -0.00102
S22 0.00018 0.00069 -0.00190
S23 -0.00035 -0.00021 0.00131
S24 0.00003 0.00007 -0.00079
Sb1 -0.08351 0.00491 -0.08958
Sb2 -0.00028 -0.00361 0.00177
Sb3 -0.00017 0.00173 0.00102
Sb4 -0.00022 0.00146 0.00085
Sb5 0.00054 0.00098 0.00240
Sb6 0.00587 0.00746 -0.01032
W1 -0.00018 0.00004 -0.00056
W2 -0.00010 -0.00004 -0.00025
W3 0.00004 -0.00028 -0.00034
W4 -0.00008 -0.00008 -0.00022
W5 -0.00021 0.00005 -0.00027
W6 -0.00001 0.00005 -0.00006

F3 moved by 0.00005 0.01500 0.00000
F1 0.00086 -0.00372 0.00079
F2 0.01296 0.00145 0.01524
F3 0.00103 -0.03305 0.00792
F4 0.00249 -0.00226 -0.00343
F5 -0.00086 0.00882 -0.00180
F6 0.00184 0.00648 -0.00217
S1 -0.00068 0.00102 -0.00089
S2 -0.00015 -0.00015 0.00062
S3 0.00036 0.00020 0.00134
S4 0.00072 0.00019 0.00082
S5 0.00083 0.00076 -0.00135
S6 -0.00134 0.00240 -0.00231
S7 -0.00048 0.00051 -0.00199
S8 0.00284 0.00222 0.00227
S9 -0.00003 -0.00056 0.00171
S10 0.00024 0.00046 0.00159
S11 -0.00038 0.00048 -0.00123
S12 -0.00022 -0.00024 -0.00157
S13 0.00007 -0.00011 0.00139
S14 -0.00030 0.00034 -0.00123
S15 -0.00113 0.00230 -0.00046
S16 -0.00251 -0.00268 -0.00120
S17 -0.00094 -0.00022 -0.00225
S18 0.00143 -0.00052 0.00076
S19 0.00020 0.00001 0.00095
S20 0.00046 -0.00023 0.00131
S21 0.00046 0.00018 -0.00116
S22 0.00016 0.00070 -0.00199
S23 -0.00030 -0.00022 0.00115
S24 0.00001 0.00004 -0.00092
Sb1 -0.01366 0.02588 -0.02022
Sb2 0.00069 -0.00346 0.00389
Sb3 0.00062 -0.00226 0.00226
Sb4 -0.00003 0.00041 -0.00064
Sb5 0.00088 -0.00220 0.00247
Sb6 -0.00560 -0.00272 0.00115
W1 -0.00014 0.00003 -0.00039
W2 -0.00008 -0.00010 -0.00014
W3 0.00003 -0.00030 -0.00022
W4 -0.00014 -0.00006 -0.00005
W5 -0.00015 0.00008 -0.00009
W6 -0.00005 0.00010 0.00003

F3 moved by -0.00005 -0.01500 0.00000
F1 -0.00080 0.00433 0.00043
F2 -0.01116 -0.00247 -0.01461
F3 -0.00057 0.03350 -0.00740
F4 -0.00274 0.00126 0.00223
F5 -0.00033 -0.00790 0.00111
F6 -0.00117 -0.00667 0.00260
S1 -0.00066 0.00020 -0.00011
S2 -0.00040 -0.00036 0.00002
S3 0.00051 -0.00001 0.00147
S4 0.00178 0.00062 -0.00092
S5 0.00047 0.00047 -0.00142
S6 0.00058 -0.00428 0.00477
S7 -0.00053 0.00046 -0.00232
S8 -0.00185 -0.00121 -0.00415
S9 -0.00004 -0.00055 0.00167
S10 0.00030 0.00049 0.00157
S11 -0.00040 0.00043 -0.00129
S12 -0.00028 -0.00026 -0.00173
S13 0.00006 -0.00011 0.00127
S14 -0.00030 0.00036 -0.00130
S15 -0.00143 -0.00033 0.00105
S16 0.00148 -0.00022 0.00174
S17 0.00093 -0.00181 0.00095
S18 0.00096 -0.00089 -0.00018
S19 0.00020 -0.00003 0.00086
S20 0.00044 -0.00022 0.00124
S21 0.00047 0.00024 -0.00119
S22 0.00028 0.00071 -0.00179
S23 -0.00027 -0.00023 0.00107
S24 0.00000 0.00002 -0.00094
Sb1 0.01211 -0.02592 0.02092
Sb2 -0.00183 0.00342 -0.00589
Sb3 -0.00001 0.00232 0.00265
Sb4 0.00090 -0.00119 -0.00081
Sb5 -0.00124 0.00380 0.00077
Sb6 0.00505 0.00235 -0.00229
W1 -0.00014 0.00000 -0.00030
W2 -0.00002 -0.00001 -0.00002
W3 0.00006 -0.00028 0.00002
W4 -0.00007 -0.00017 -0.00003
W5 -0.00025 0.00005 0.00015
W6 -0.00006 0.00006 0.00011

F3 moved by 0.00206 0.00134 0.01480
F1 0.00451 -0.00030 -0.01440
F2 0.00384 0.00844 -0.00048
F3 -0.11735 0.00566 -0.15032
F4 0.00705 -0.00555 -0.01026
F5 -0.00092 0.00523 -0.00388
F6 -0.00215 -0.00143 -0.00440
S1 -0.00105 -0.00036 0.00152
S2 -0.00007 0.00025 -0.00046
S3 0.00090 0.00066 0.00067
S4 0.00116 0.00197 -0.00169
S5 0.00011 0.00206 -0.00196
S6 0.00005 -0.00314 0.00361
S7 -0.00055 0.00043 -0.00183
S8 0.00230 0.00055 0.00078
S9 -0.00010 -0.00052 0.00158
S10 0.00044 0.00056 0.00149
S11 -0.00050 0.00047 -0.00151
S12 -0.00012 -0.00023 -0.00182
S13 -0.00005 -0.00008 0.00100
S14 -0.00036 0.00032 -0.00155
S15 -0.00030 0.00176 0.00037
S16 0.00805 0.00250 0.01133
S17 0.00079 -0.00148 0.00024
S18 0.00030 -0.00108 0.00124
S19 0.00024 -0.00013 0.00064
S20 0.00034 -0.00020 0.00098
S21 0.00054 0.00020 -0.00149
S22 0.00021 0.00073 -0.00191
S23 -0.00014 -0.00025 0.00072
S24 -0.00002 -0.00004 -0.00116
Sb1 0.10275 -0.00831 0.15442
Sb2 -0.00400 0.00809 -0.00241
Sb3 0.00039 -0.00202 0.00552
Sb4 0.00171 -0.00480 -0.00310
Sb5 -0.00071 -0.00018 -0.00088
Sb6 -0.00686 -0.00946 0.01730
W1 -0.00003 -0.00005 0.00005
W2 0.00002 -0.00009 0.00037
W3 0.00005 -0.00030 0.00029
W4 -0.00014 -0.00018 0.00045
W5 -0.00019 0.00012 0.00053
W6 -0.00013 0.00015 0.00038

F3 moved by -0.00206 -0.00134 -0.01480
F1 -0.00445 0.00091 0.01538
F2 -0.00225 -0.00952 0.00085
F3 0.10789 -0.00442 0.14231
F4 -0.00718 0.00442 0.00891
F5 -0.00028 -0.00415 0.00313
F6 0.00293 0.00165 0.00463
S1 -0.00029 0.00157 -0.00251
S2 -0.00049 -0.00075 0.00108
S3 -0.00006 -0.00049 0.00213
S4 0.00132 -0.00112 0.00157
S5 0.00117 -0.00079 -0.00083
S6 -0.00081 0.00124 -0.00109
S7 -0.00046 0.00055 -0.00247
S8 -0.00126 0.00052 -0.00258
S9 0.00003 -0.00059 0.00179
S10 0.00010 0.00039 0.00167
S11 -0.00028 0.00044 -0.00101
S12 -0.00038 -0.00026 -0.00148
S13 0.00017 -0.00014 0.00165
S14 -0.00023 0.00039 -0.00098
S15 -0.00228 0.00020 0.00017
S16 -0.00901 -0.00533 -0.01046
S17 -0.00077 -0.00059 -0.00150
S18 0.00210 -0.00031 -0.00074
S19 0.00017 0.00011 0.00116
S20 0.00057 -0.00026 0.00158
S21 0.00039 0.00021 -0.00086
S22 0.00024 0.00068 -0.00187
S23 -0.00043 -0.00020 0.00150
S24 0.00003 0.00010 -0.00070
Sb1 -0.09445 0.00721 -0.14457
Sb2 0.00290 -0.00835 0.00033
Sb3 0.00023 0.00205 -0.00053
Sb4 -0.00082 0.00395 0.00164
Sb5 0.00036 0.00177 0.00407
Sb6 0.00619 0.00916 -0.01841
W1 -0.00024 0.00007 -0.00074
W2 -0.00012 -0.00002 -0.00052
W3 0.00004 -0.00028 -0.00048
W4 -0.00007 -0.00005 -0.00053
W5 -0.00022 0.00002 -0.00047
W6 0.00002 0.00001 -0.00023

F4 moved by 0.01500 -0.00001 0.00000
F1 -0.00262 -0.00176 0.00332
F2 -0.00052 -0.00905 0.00345
F3 0.00377 0.00282 0.00644
F4 -0.12722 0.00278 0.10597
F5 -0.00010 -0.00852 -0.00195
F6 0.03275 0.00073 0.00001
S1 -0.00129 0.00073 -0.00053
S2 0.00107 -0.00004 -0.00014
S3 0.00088 0.00030 0.00136
S4 0.00140 0.00026 0.00082
S5 0.00079 0.00105 -0.00277
S6 -0.00033 -0.00196 0.00130
S7 -0.00030 0.00054 -0.00213
S8 0.00338 -0.00090 -0.00224
S9 -0.00005 -0.00056 0.00170
S10 0.00023 0.00046 0.00166
S11 -0.00034 0.00042 -0.00113
S12 -0.00029 -0.00027 -0.00158
S13 0.00010 -0.00012 0.00147
S14 -0.00026 0.00037 -0.00112
S15 -0.00163 0.00013 0.00127
S16 0.00141 -0.00106 -0.00085
S17 0.00001 -0.00119 -0.00064
S18 0.00158 0.00065 -0.00214
S19 0.00020 0.00004 0.00100
S20 0.00050 -0.00024 0.00141
S21 0.00041 0.00026 -0.00097
S22 0.00024 0.00069 -0.00184
S23 -0.00033 -0.00024 0.00126
S24 0.00001 0.00009 -0.00080
Sb1 -0.00517 0.00993 -0.01006
Sb2 -0.00097 0.00171 -0.00266
Sb3 -0.00298 -0.00026 0.00326
Sb4 0.00139 0.00008 0.00059
Sb5 0.00060 0.00265 0.00332
Sb6 0.09421 -0.00025 -0.10458
W1 -0.00018 0.00005 -0.00057
W2 -0.00006 -0.00001 -0.00025
W3 0.00004 -0.00028 -0.00028
W4 -0.00007 -0.00012 -0.00019
W5 -0.00024 0.00005 -0.00020
W6 -0.00001 0.00004 0.00000

F4 moved by -0.01500 0.00001 0.00000
F1 0.00292 0.00222 -0.00216
F2 0.00204 0.00800 -0.00319
F3 -0.00408 -0.00239 -0.00643
F4 0.12194 -0.00349 -0.10038
F5 -0.00113 0.00947 0.00114
F6 -0.03136 -0.00058 -0.00003
S1 -0.00006 0.00047 -0.00043
S2 -0.00163 -0.00046 0.00076
S3 -0.00002 -0.00012 0.00145
S4 0.00111 0.00057 -0.00094
S5 0.00050 0.00019 0.00001
S6 -0.00042 0.00003 0.00124
S7 -0.00072 0.00044 -0.00217
S8 -0.00245 0.00199 0.00044
S9 -0.00002 -0.00055 0.00167
S10 0.00031 0.00049 0.00150
S11 -0.00044 0.00048 -0.00139
S12 -0.00021 -0.00022 -0.00172
S13 0.00002 -0.00010 0.00118
S14 -0.00034 0.00034 -0.00141
S15 -0.00094 0.00184 -0.00068
S16 -0.00231 -0.00177 0.00154
S17 0.00001 -0.00088 -0.00062
S18 0.00081 -0.00207 0.00276
S19 0.00021 -0.00006 0.00080
S20 0.00040 -0.00022 0.00114
S21 0.00052 0.00016 -0.00138
S22 0.00021 0.00072 -0.00193
S23 -0.00024 -0.00022 0.00096
S24 -0.00001 -0.00003 -0.00106
Sb1 0.00405 -0.01052 0.01178
Sb2 -0.00019 -0.00178 0.00064
Sb3 0.00361 0.00035 0.00168
Sb4 -0.00052 -0.00093 -0.00207
Sb5 -0.00098 -0.00108 -0.00013
Sb6 -0.09011 0.00000 0.09682
W1 -0.00008 -0.00003 -0.00011
W2 -0.00004 -0.00010 0.00010
W3 0.00005 -0.00029 0.00009
W4 -0.00014 -0.00011 0.00011
W5 -0.00017 0.00009 0.00027
W6 -0.00009 0.00013 0.00015

F4 moved by 0.00005 0.01500 0.00000
F1 -0.00189 0.01170 -0.00539
F2 0.00193 0.00859 -0.00183
F3 -0.00359 -0.00153 -0.00444
F4 0.00309 -0.04285 0.00839
F5 -0.01231 0.00477 0.01436
F6 -0.00261 -0.00387 0.00031
S1 -0.00024 0.00047 -0.00024
S2 0.00187 0.00112 -0.00162
S3 0.00053 0.00014 0.00167
S4 0.00124 0.00188 -0.00096
S5 0.00034 0.00273 -0.00347
S6 -0.00028 -0.00066 0.00118
S7 -0.00068 0.00020 -0.00236
S8 0.00146 -0.00028 -0.00105
S9 -0.00003 -0.00054 0.00159
S10 0.00031 0.00049 0.00165
S11 -0.00039 0.00046 -0.00126
S12 -0.00024 -0.00024 -0.00165
S13 0.00005 -0.00011 0.00133
S14 -0.00031 0.00035 -0.00125
S15 -0.00132 0.00096 0.00062
S16 -0.00276 0.00083 0.00376
S17 0.00025 -0.00077 -0.00048
S18 0.00134 -0.00044 0.00048
S19 0.00020 -0.00002 0.00088
S20 0.00044 -0.00022 0.00126
S21 0.00047 0.00022 -0.00120
S22 0.00022 0.00070 -0.00190
S23 -0.00026 -0.00024 0.00108
S24 0.00000 0.00003 -0.00094
Sb1 0.00356 -0.00091 0.00395
Sb2 -0.00094 -0.00264 -0.00081
Sb3 -0.00171 -0.00196 0.00601
Sb4 0.00113 -0.00344 0.00006
Sb5 -0.00008 0.00103 0.00149
Sb6 0.01171 0.02436 -0.01879
W1 -0.00010 0.00003 -0.00038
W2 -0.00002 -0.00007 -0.00008
W3 0.00004 -0.00033 -0.00013
W4 -0.00011 -0.00013 0.00002
W5 -0.00021 0.00009 0.00003
W6 -0.00009 0.00010 0.00012

F4 moved by -0.00005 -0.01500 0.00000
F1 0.00203 -0.01059 0.00618
F2 -0.00040 -0.00965 0.00210
F3 0.00323 0.00194 0.00435
F4 -0.00230 0.04140 -0.01016
F5 0.01142 -0.00398 -0.01547
F6 0.00319 0.00407 -0.00015
S1 -0.00110 0.00073 -0.00071
S2 -0.00246 -0.00166 0.00227
S3 0.00033 0.00003 0.00115
S4 0.00126 -0.00104 0.00082
S5 0.00094 -0.00149 0.00071
S6 -0.00048 -0.00126 0.00134
S7 -0.00034 0.00077 -0.00194
S8 -0.00051 0.00140 -0.00067
S9 -0.00004 -0.00057 0.00179
S10 0.00023 0.00046 0.00151
S11 -0.00039 0.00045 -0.00126
S12 -0.00026 -0.00025 -0.00165
S13 0.00007 -0.00011 0.00133
S14 -0.00029 0.00035 -0.00129
S15 -0.00124 0.00103 -0.00005
S16 0.00181 -0.00358 -0.00301
S17 -0.00022 -0.00129 -0.00080
S18 0.00106 -0.00099 0.00016
S19 0.00020 0.00000 0.00092
S20 0.00046 -0.00024 0.00128
S21 0.00046 0.00020 -0.00116
S22 0.00023 0.00071 -0.00188
S23 -0.00030 -0.00021 0.00114
S24 0.00000 0.00003 -0.00093
Sb1 -0.00465 0.00080 -0.00226
Sb2 -0.00024 0.00255 -0.00117
Sb3 0.00235 0.00191 -0.00103
Sb4 -0.00023 0.00258 -0.00156
Sb5 -0.00029 0.00050 0.00169
Sb6 -0.01302 -0.02478 0.01881
W1 -0.00017 0.00000 -0.00030
W2 -0.00008 -0.00004 -0.00006
W3 0.00005 -0.00025 -0.00006
W4 -0.00010 -0.00010 -0.00009
W5 -0.00020 0.00005 0.00004
W6 -0.00002 0.00006 0.00003

F4 moved by 0.00206 0.00134 0.01480
F1 0.00225 -0.00467 -0.00252
F2 0.00143 0.00368 -0.00273
F3 -0.00564 -0.00232 -0.00802
F4 0.08170 0.00484 -0.13067
F5 -0.00260 0.00692 -0.00143
F6 0.00440 0.00006 -0.01473
S1 -0.00086 0.00099 -0.00092
S2 -0.00113 -0.00112 0.00116
S3 -0.00002 -0.00016 0.00130
S4 0.00223 0.00175 0.00016
S5 0.00046 -0.00011 -0.00059
S6 -0.00087 0.00010 0.00084
S7 -0.00072 0.00045 -0.00299
S8 -0.00478 0.00335 0.00720
S9 -0.00008 -0.00055 0.00164
S10 0.00039 0.00052 0.00147
S11 -0.00050 0.00049 -0.00150
S12 -0.00011 -0.00021 -0.00172
S13 0.00001 -0.00009 0.00106
S14 -0.00038 0.00033 -0.00148
S15 -0.00097 0.00191 -0.00034
S16 -0.00201 -0.00120 0.00261
S17 0.00014 -0.00063 -0.00122
S18 0.00167 -0.00164 0.00302
S19 0.00024 -0.00009 0.00072
S20 0.00036 -0.00021 0.00104
S21 0.00057 0.00018 -0.00154
S22 0.00015 0.00072 -0.00196
S23 -0.00019 -0.00021 0.00084
S24 -0.00003 -0.00007 -0.00119
Sb1 0.00468 -0.01031 0.01721
Sb2 -0.00045 -0.00152 0.00166
Sb3 0.00324 0.00346 0.00295
Sb4 0.00058 -0.00166 -0.00288
Sb5 -0.00008 -0.00252 -0.00018
Sb6 -0.08261 -0.00018 0.13213
W1 -0.00003 -0.00009 0.00001
W2 -0.00001 -0.00010 0.00033
W3 0.00004 -0.00029 0.00018
W4 -0.00018 -0.00013 0.00036
W5 -0.00016 0.00015 0.00036
W6 -0.00011 0.00017 0.00035

F4 moved by -0.00206 -0.00134 -0.01480
F1 -0.00197 0.00529 0.00366
F2 0.00006 -0.00495 0.00307
F3 0.00538 0.00282 0.00807
F4 -0.08807 -0.00610 0.13413
F5 0.00147 -0.00592 0.00066
F6 -0.00375 0.00009 0.01507
S1 -0.00051 0.00022 -0.00004
S2 0.00058 0.00061 -0.00054
S3 0.00088 0.00033 0.00152
S4 0.00031 -0.00090 -0.00023
S5 0.00082 0.00136 -0.00221
S6 0.00013 -0.00203 0.00171
S7 -0.00031 0.00053 -0.00133
S8 0.00575 -0.00230 -0.00925
S9 0.00001 -0.00056 0.00173
S10 0.00015 0.00043 0.00169
S11 -0.00028 0.00042 -0.00102
S12 -0.00040 -0.00028 -0.00158
S13 0.00012 -0.00013 0.00160
S14 -0.00022 0.00038 -0.00105
S15 -0.00160 0.00005 0.00093
S16 0.00111 -0.00164 -0.00194
S17 -0.00012 -0.00145 -0.00004
S18 0.00071 0.00022 -0.00242
S19 0.00017 0.00007 0.00108
S20 0.00055 -0.00025 0.00151
S21 0.00036 0.00023 -0.00081
S22 0.00029 0.00069 -0.00182
S23 -0.00037 -0.00025 0.00138
S24 0.00003 0.00013 -0.00067
Sb1 -0.00571 0.01004 -0.01555
Sb2 -0.00071 0.00145 -0.00370
Sb3 -0.00259 -0.00335 0.00207
Sb4 0.00032 0.00081 0.00141
Sb5 -0.00030 0.00411 0.00336
Sb6 0.08828 0.00011 -0.13799
W1 -0.00024 0.00011 -0.00069
W2 -0.00009 -0.00001 -0.00048
W3 0.00005 -0.00028 -0.00037
W4 -0.00002 -0.00010 -0.00043
W5 -0.00025 -0.00001 -0.00030
W6 0.00000 -0.00001 -0.00021

F5 moved by 0.01500 -0.00001 0.00000
F1 -0.00116 0.00145 0.00134
F2 0.00063 -0.00048 0.00016
F3 -0.00055 -0.00006 -0.00024
F4 0.00047 -0.01233 -0.00169
F5 -0.02020 -0.00705 -0.00009
F6 0.00231 0.01210 0.00189
S1 -0.00071 0.00063 -0.00042
S2 0.00012 -0.00067 0.00072
S3 0.00053 0.00022 0.00165
S4 0.00131 0.00041 -0.00008
S5 0.00046 0.00068 -0.00136
S6 -0.00095 -0.00067 0.00168
S7 -0.00052 0.00042 -0.00228
S8 -0.00098 -0.00065 -0.00047
S9 -0.00005 -0.00056 0.00168
S10 0.00027 0.00048 0.00159
S11 -0.00039 0.00045 -0.00127
S12 -0.00025 -0.00024 -0.00165
S13 0.00006 -0.00011 0.00132
S14 -0.00030 0.00034 -0.00126
S15 0.00017 0.00137 -0.00043
S16 -0.00028 -0.00139 0.00037
S17 0.00362 -0.00225 -0.00217
S18 0.00185 -0.00098 0.00108
S19 0.00020 -0.00002 0.00090
S20 0.00045 -0.00023 0.00126
S21 0.00047 0.00021 -0.00122
S22 0.00022 0.00071 -0.00189
S23 -0.00028 -0.00023 0.00110
S24 0.00000 0.00002 -0.00096
Sb1 -0.00088 -0.00018 0.00035
Sb2 -0.00041 0.00015 -0.00073
Sb3 -0.00182 0.00034 0.00194
Sb4 0.00034 -0.00035 -0.00076
Sb5 -0.00139 0.00022 0.00153
Sb6 0.01814 0.00850 -0.00126
W1 -0.00013 0.00000 -0.00033
W2 -0.00004 -0.00006 -0.00006
W3 0.00003 -0.00028 -0.00008
W4 -0.00011 -0.00013 -0.00002
W5 -0.00021 0.00007 0.00006
W6 -0.00005 0.00010 0.00008

F5 moved by -0.01500 0.00001 0.00000
F1 0.00148 -0.00096 -0.00023
F2 0.00086 -0.00078 0.00016
F3 0.00022 0.00047 0.00026
F4 -0.00055 0.01141 0.00044
F5 0.01917 0.00951 -0.00091
F6 -0.00161 -0.01169 -0.00156
S1 -0.00064 0.00058 -0.00054
S2 -0.00067 0.00020 -0.00015
S3 0.00032 -0.00004 0.00116
S4 0.00119 0.00042 -0.00004
S5 0.00082 0.00056 -0.00141
S6 0.00021 -0.00123 0.00090
S7 -0.00050 0.00055 -0.00202
S8 0.00202 0.00182 -0.00144
S9 -0.00002 -0.00055 0.00169
S10 0.00027 0.00047 0.00157
S11 -0.00039 0.00046 -0.00125
S12 -0.00025 -0.00025 -0.00164
S13 0.00006 -0.00012 0.00134
S14 -0.00030 0.00036 -0.00127
S15 -0.00272 0.00058 0.00101
S16 -0.00063 -0.00145 0.00029
S17 -0.00359 0.00011 0.00084
S18 0.00052 -0.00043 -0.00047
S19 0.00020 0.00000 0.00090
S20 0.00045 -0.00023 0.00129
S21 0.00046 0.00020 -0.00113
S22 0.00022 0.00070 -0.00189
S23 -0.00029 -0.00023 0.00112
S24 0.00001 0.00004 -0.00090
Sb1 -0.00014 -0.00012 0.00125
Sb2 -0.00075 -0.00013 -0.00129
Sb3 0.00244 -0.00031 0.00301
Sb4 0.00054 -0.00048 -0.00071
Sb5 0.00101 0.00136 0.00171
Sb6 -0.01894 -0.01053 0.00042
W1 -0.00014 0.00002 -0.00036
W2 -0.00006 -0.00005 -0.00009
W3 0.00006 -0.00029 -0.00011
W4 -0.00010 -0.00010 -0.00005
W5 -0.00020 0.00006 0.00001
W6 -0.00005 0.00006 0.00006

F5 moved by 0.00005 0.01500 0.00000
F1 -0.00850 0.00951 0.00534
F2 0.00089 0.00472 0.00025
F3 0.00603 0.00859 0.00319
F4 -0.00912 0.00385 0.00676
F5 -0.00954 -0.28115 0.00532
F6 0.00948 0.00173 0.00782
S1 -0.00084 0.00030 -0.00018
S2 0.00060 0.00257 -0.00389
S3 0.00042 -0.00154 0.00624
S4 0.00159 0.00119 -0.00044
S5 0.00029 0.00055 -0.00086
S6 0.00133 0.00030 0.00563
S7 -0.00065 0.00044 -0.00283
S8 -0.00062 -0.00110 -0.00648
S9 0.00011 -0.00055 0.00150
S10 0.00031 0.00048 0.00164
S11 -0.00041 0.00041 -0.00132
S12 -0.00026 -0.00023 -0.00181
S13 0.00004 -0.00011 0.00127
S14 -0.00030 0.00031 -0.00130
S15 -0.00272 -0.00003 0.00144
S16 -0.00039 -0.00076 0.00263
S17 -0.00047 -0.00047 0.00228
S18 0.00244 0.00216 -0.00354
S19 0.00018 0.00000 0.00082
S20 0.00043 -0.00020 0.00124
S21 0.00049 0.00039 -0.00126
S22 0.00023 0.00070 -0.00181
S23 -0.00026 -0.00024 0.00106
S24 -0.00001 0.00002 -0.00089
Sb1 -0.00003 -0.00840 -0.00835
Sb2 0.00076 -0.01106 -0.00636
Sb3 0.00087 0.00308 0.00378
Sb4 -0.00033 -0.00299 -0.00253
Sb5 -0.00229 0.00579 0.00016
Sb6 0.01076 0.26206 -0.01428
W1 -0.00014 0.00011 -0.00038
W2 0.00000 -0.00003 -0.00005
W3 0.00008 -0.00033 0.00014
W4 -0.00004 -0.00013 -0.00013
W5 -0.00026 0.00005 0.00013
W6 -0.00012 0.00000 0.00004

F5 moved by -0.00005 -0.01500 0.00000
F1 0.00870 -0.00893 -0.00418
F2 0.00060 -0.00593 0.00008
F3 -0.00624 -0.00809 -0.00310
F4 0.00886 -0.00487 -0.00797
F5 0.00747 0.25861 -0.00559
F6 -0.00863 -0.00154 -0.00748
S1 -0.00051 0.00090 -0.00077
S2 -0.00113 -0.00306 0.00450
S3 0.00049 0.00164 -0.00361
S4 0.00092 -0.00035 0.00032
S5 0.00100 0.00072 -0.00195
S6 -0.00207 -0.00214 -0.00312
S7 -0.00037 0.00054 -0.00149
S8 0.00162 0.00214 0.00467
S9 -0.00018 -0.00056 0.00188
S10 0.00023 0.00046 0.00153
S11 -0.00037 0.00050 -0.00120
S12 -0.00024 -0.00027 -0.00149
S13 0.00009 -0.00011 0.00139
S14 -0.00029 0.00039 -0.00123
S15 0.00016 0.00203 -0.00088
S16 -0.00052 -0.00208 -0.00198
S17 0.00054 -0.00158 -0.00358
S18 -0.00007 -0.00355 0.00417
S19 0.00022 -0.00002 0.00098
S20 0.00047 -0.00026 0.00131
S21 0.00044 0.00002 -0.00110
S22 0.00021 0.00071 -0.00197
S23 -0.00030 -0.00021 0.00116
S24 0.00001 0.00004 -0.00097
Sb1 -0.00100 0.00810 0.00982
Sb2 -0.00203 0.01118 0.00468
Sb3 -0.00025 -0.00309 0.00127
Sb4 0.00122 0.00213 0.00113
Sb5 0.00191 -0.00426 0.00301
Sb6 -0.01042 -0.23900 0.01238
W1 -0.00013 -0.00009 -0.00030
W2 -0.00010 -0.00008 -0.00010
W3 0.00001 -0.00025 -0.00034
W4 -0.00017 -0.00010 0.00005
W5 -0.00015 0.00009 -0.00006
W6 0.00002 0.00017 0.00010

F5 moved by 0.00206 0.00134 0.01480
F1 0.00243 -0.00067 -0.00206
F2 0.00074 -0.00003 -0.00118
F3 -0.00253 -0.00051 -0.00273
F4 -0.00238 0.01303 -0.00234
F5 -0.00365 -0.01852 -0.04093
F6 0.00395 0.01665 -0.00119
S1 -0.00079 0.00086 -0.00043
S2 -0.00154 -0.00600 0.00995
S3 0.00066 -0.00065 0.00227
S4 0.00129 -0.00004 -0.00022
S5 0.00083 0.00041 -0.00123
S6 0.00139 0.00440 0.01052
S7 -0.00042 0.00043 -0.00196
S8 -0.00017 -0.00162 -0.00063
S9 -0.00022 -0.00054 0.00183
S10 0.00035 0.00052 0.00149
S11 -0.00050 0.00045 -0.00143
S12 -0.00015 -0.00023 -0.00177
S13 0.00002 -0.00008 0.00116
S14 -0.00033 0.00033 -0.00141
S15 -0.00094 0.00125 -0.00031
S16 -0.00047 -0.00141 0.00045
S17 0.00030 -0.00044 -0.00055
S18 0.00136 0.00048 0.00002
S19 0.00024 -0.00008 0.00079
S20 0.00041 -0.00024 0.00113
S21 0.00052 0.00022 -0.00134
S22 0.00018 0.00071 -0.00195
S23 -0.00023 -0.00022 0.00094
S24 -0.00001 0.00000 -0.00106
Sb1 -0.00029 -0.00320 0.00678
Sb2 -0.00041 -0.00122 0.00183
Sb3 -0.00023 0.00067 0.00135
Sb4 0.00147 -0.00010 -0.00128
Sb5 -0.00247 0.00119 0.00055
Sb6 0.00209 -0.00552 0.02397
W1 -0.00014 -0.00008 -0.00015
W2 -0.00002 -0.00002 0.00024
W3 0.00002 -0.00021 0.00015
W4 -0.00013 -0.00016 0.00010
W5 -0.00022 0.00008 0.00031
W6 -0.00001 0.00008 0.00031

F5 moved by -0.00206 -0.00134 -0.01480
F1 -0.00210 0.00115 0.00314
F2 0.00075 -0.00122 0.00149
F3 0.00220 0.00093 0.00273
F4 0.00212 -0.01393 0.00098
F5 0.00247 0.02111 0.04003
F6 -0.00302 -0.01614 0.00146
S1 -0.00056 0.00034 -0.00053
S2 0.00097 0.00531 -0.00902
S3 0.00020 0.00084 0.00054
S4 0.00122 0.00085 0.00011
S5 0.00046 0.00085 -0.00157
S6 -0.00218 -0.00650 -0.00835
S7 -0.00060 0.00054 -0.00235
S8 0.00118 0.00274 -0.00118
S9 0.00015 -0.00057 0.00155
S10 0.00019 0.00042 0.00167
S11 -0.00028 0.00046 -0.00109
S12 -0.00035 -0.00027 -0.00152
S13 0.00010 -0.00014 0.00150
S14 -0.00026 0.00038 -0.00113
S15 -0.00163 0.00072 0.00090
S16 -0.00044 -0.00142 0.00020
S17 -0.00029 -0.00163 -0.00071
S18 0.00102 -0.00191 0.00060
S19 0.00016 0.00006 0.00101
S20 0.00050 -0.00022 0.00142
S21 0.00041 0.00019 -0.00101
S22 0.00027 0.00070 -0.00183
S23 -0.00034 -0.00024 0.00128
S24 0.00002 0.00006 -0.00080
Sb1 -0.00074 0.00289 -0.00513
Sb2 -0.00076 0.00116 -0.00388
Sb3 0.00084 -0.00064 0.00366
Sb4 -0.00056 -0.00077 -0.00016
Sb5 0.00214 0.00037 0.00263
Sb6 -0.00274 0.00377 -0.02482
W1 -0.00013 0.00010 -0.00053
W2 -0.00008 -0.00009 -0.00040
W3 0.00007 -0.00036 -0.00034
W4 -0.00008 -0.00007 -0.00017
W5 -0.00019 0.00006 -0.00024
W6 -0.00010 0.00008 -0.00017

F6 moved by 0.01500 -0.00001 0.00000
F1 0.00406 -0.00319 -0.00524
F2 0.00037 0.00538 -0.00277
F3 -0.00203 0.00172 -0.00243
F4 0.03166 -0.00349 -0.00085
F5 0.00135 0.00951 0.00201
F6 -0.12050 0.00184 -0.09294
S1 -0.00037 0.00028 0.00011
S2 0.00073 0.00046 -0.00009
S3 0.00018 0.00018 0.00176
S4 0.00156 0.00035 -0.00087
S5 0.00113 -0.00129 0.00141
S6 -0.00039 -0.00013 0.00113
S7 -0.00041 0.00075 -0.00215
S8 0.00526 0.00243 0.00171
S9 0.00001 -0.00055 0.00167
S10 0.00031 0.00049 0.00149
S11 -0.00045 0.00048 -0.00140
S12 -0.00019 -0.00022 -0.00173
S13 0.00003 -0.00010 0.00118
S14 -0.00034 0.00033 -0.00143
S15 -0.00029 0.00179 -0.00156
S16 0.00130 -0.00141 0.00127
S17 -0.00004 -0.00085 -0.00077
S18 0.00077 -0.00199 0.00276
S19 0.00020 -0.00005 0.00078
S20 0.00042 -0.00023 0.00114
S21 0.00053 0.00017 -0.00138
S22 0.00019 0.00072 -0.00192
S23 -0.00026 -0.00022 0.00098
S24 -0.00001 -0.00003 -0.00108
Sb1 -0.00665 -0.00760 0.01052
Sb2 -0.00012 -0.00172 0.00044
Sb3 -0.00001 0.00375 -0.00043
Sb4 -0.00032 -0.00058 -0.00148
Sb5 0.00049 -0.00107 -0.00003
Sb6 0.08233 -0.00563 0.08940
W1 -0.00009 -0.00005 -0.00007
W2 -0.00003 -0.00009 0.00011
W3 0.00005 -0.00027 0.00016
W4 -0.00013 -0.00012 0.00014
W5 -0.00018 0.00009 0.00029
W6 -0.00008 0.00014 0.00015

F6 moved by -0.01500 0.00001 0.00000
F1 -0.00378 0.00370 0.00634
F2 0.00112 -0.00646 0.00305
F3 0.00173 -0.00129 0.00247
F4 -0.03245 0.00250 -0.00072
F5 -0.00256 -0.00858 -0.00286
F6 0.12649 -0.00189 0.09987
S1 -0.00098 0.00092 -0.00106
S2 -0.00130 -0.00096 0.00071
S3 0.00069 0.00000 0.00106
S4 0.00095 0.00048 0.00075
S5 0.00016 0.00252 -0.00415
S6 -0.00036 -0.00180 0.00140
S7 -0.00061 0.00022 -0.00215
S8 -0.00413 -0.00134 -0.00348
S9 -0.00008 -0.00056 0.00171
S10 0.00023 0.00045 0.00167
S11 -0.00033 0.00042 -0.00112
S12 -0.00031 -0.00027 -0.00157
S13 0.00010 -0.00013 0.00148
S14 -0.00026 0.00038 -0.00111
S15 -0.00227 0.00018 0.00213
S16 -0.00222 -0.00142 -0.00058
S17 0.00006 -0.00122 -0.00050
S18 0.00162 0.00058 -0.00216
S19 0.00020 0.00003 0.00102
S20 0.00049 -0.00023 0.00141
S21 0.00040 0.00025 -0.00097
S22 0.00025 0.00069 -0.00186
S23 -0.00030 -0.00023 0.00125
S24 0.00002 0.00009 -0.00078
Sb1 0.00569 0.00703 -0.00885
Sb2 -0.00105 0.00165 -0.00247
Sb3 0.00069 -0.00365 0.00535
Sb4 0.00120 -0.00026 0.00001
Sb5 -0.00084 0.00263 0.00322
Sb6 -0.08771 0.00584 -0.09685
W1 -0.00018 0.00007 -0.00061
W2 -0.00007 -0.00002 -0.00026
W3 0.00004 -0.00031 -0.00035
W4 -0.00007 -0.00011 -0.00021
W5 -0.00022 0.00005 -0.00022
W6 -0.00003 0.00003 -0.00001

F6 moved by 0.00005 0.01500 0.00000
F1 0.00271 -0.00147 -0.00218
F2 0.00048 0.00768 -0.00132
F3 0.00140 0.00700 -0.00245
F4 0.00077 -0.00455 -0.00045
F5 0.01115 0.00206 0.01430
F6 0.00148 -0.03307 0.00820
S1 -0.00044 0.00079 -0.00001
S2 -0.00124 0.00060 -0.00135
S3 0.00046 0.00012 0.00157
S4 0.00141 0.00171 -0.00086
S5 -0.00036 0.00406 -0.00505
S6 -0.00020 -0.00082 0.00130
S7 -0.00060 0.00061 -0.00222
S8 -0.00148 -0.00068 -0.00241
S9 -0.00007 -0.00054 0.00160
S10 0.00030 0.00047 0.00165
S11 -0.00038 0.00045 -0.00123
S12 -0.00027 -0.00025 -0.00164
S13 0.00005 -0.00013 0.00137
S14 -0.00030 0.00037 -0.00121
S15 -0.00180 0.00075 0.00116
S16 0.00189 0.00034 0.00353
S17 0.00014 -0.00094 -0.00033
S18 0.00118 -0.00027 -0.00011
S19 0.00021 0.00000 0.00092
S20 0.00046 -0.00021 0.00131
S21 0.00045 0.00022 -0.00113
S22 0.00023 0.00070 -0.00188
S23 -0.00027 -0.00024 0.00112
S24 0.00001 0.00005 -0.00088
Sb1 -0.00594 -0.00280 0.00236
Sb2 -0.00027 -0.00230 -0.00123
Sb3 0.00159 -0.00342 0.00744
Sb4 0.00152 -0.00343 0.00019
Sb5 -0.00065 0.00160 0.00173
Sb6 -0.01311 0.02587 -0.02101
W1 -0.00012 0.00006 -0.00046
W2 -0.00003 -0.00007 -0.00017
W3 0.00005 -0.00035 -0.00022
W4 -0.00010 -0.00011 -0.00005
W5 -0.00021 0.00008 -0.00003
W6 -0.00010 0.00006 0.00010

F6 moved by -0.00005 -0.01500 0.00000
F1 -0.00237 0.00194 0.00319
F2 0.00099 -0.00878 0.00158
F3 -0.00159 -0.00614 0.00229
F4 -0.00074 0.00340 -0.00096
F5 -0.01266 -0.00120 -0.01535
F6 -0.00145 0.03330 -0.00842
S1 -0.00090 0.00041 -0.00095
S2 0.00073 -0.00114 0.00201
S3 0.00041 0.00007 0.00125
S4 0.00109 -0.00087 0.00072
S5 0.00165 -0.00286 0.00234
S6 -0.00056 -0.00110 0.00122
S7 -0.00042 0.00035 -0.00208
S8 0.00262 0.00181 0.00071
S9 0.00000 -0.00057 0.00177
S10 0.00024 0.00047 0.00151
S11 -0.00040 0.00046 -0.00129
S12 -0.00023 -0.00024 -0.00166
S13 0.00007 -0.00010 0.00128
S14 -0.00030 0.00034 -0.00132
S15 -0.00076 0.00125 -0.00060
S16 -0.00276 -0.00313 -0.00281
S17 -0.00011 -0.00112 -0.00095
S18 0.00120 -0.00116 0.00073
S19 0.00019 -0.00001 0.00088
S20 0.00045 -0.00025 0.00124
S21 0.00048 0.00019 -0.00123
S22 0.00022 0.00072 -0.00190
S23 -0.00029 -0.00021 0.00109
S24 -0.00001 0.00002 -0.00099
Sb1 0.00489 0.00265 -0.00067
Sb2 -0.00089 0.00220 -0.00075
Sb3 -0.00100 0.00342 -0.00250
Sb4 -0.00064 0.00258 -0.00169
Sb5 0.00031 -0.00008 0.00146
Sb6 0.01307 -0.02636 0.02086
W1 -0.00015 -0.00003 -0.00022
W2 -0.00007 -0.00004 0.00003
W3 0.00004 -0.00022 0.00004
W4 -0.00011 -0.00012 -0.00002
W5 -0.00020 0.00006 0.00010
W6 -0.00001 0.00010 0.00004

F6 moved by 0.00206 0.00134 0.01480
F1 0.00726 -0.00477 -0.00899
F2 0.00043 0.00393 -0.00336
F3 -0.00268 -0.00133 -0.00449
F4 0.00450 -0.00111 -0.01550
F5 0.00238 0.00939 -0.00099
F6 -0.10703 0.00546 -0.14151
S1 -0.00157 0.00018 0.00043
S2 0.00053 -0.00075 0.00123
S3 0.00039 0.00007 0.00178
S4 0.00228 0.00112 0.00000
S5 0.00111 -0.00169 0.00109
S6 -0.00089 0.00042 0.00071
S7 0.00002 0.00099 -0.00287
S8 0.00898 0.00441 0.00983
S9 -0.00004 -0.00054 0.00163
S10 0.00040 0.00053 0.00141
S11 -0.00052 0.00050 -0.00154
S12 -0.00007 -0.00020 -0.00175
S13 -0.00001 -0.00008 0.00102
S14 -0.00039 0.00032 -0.00156
S15 -0.00132 0.00258 -0.00128
S16 0.00130 -0.00141 0.00194
S17 0.00022 -0.00053 -0.00140
S18 0.00076 -0.00177 0.00242
S19 0.00023 -0.00009 0.00069
S20 0.00037 -0.00022 0.00101
S21 0.00061 0.00017 -0.00157
S22 0.00013 0.00073 -0.00196
S23 -0.00022 -0.00022 0.00082
S24 -0.00003 -0.00008 -0.00123
Sb1 -0.00696 -0.00923 0.01866
Sb2 -0.00053 -0.00203 0.00199
Sb3 -0.00328 0.00860 0.00103
Sb4 -0.00013 -0.00136 -0.00313
Sb5 0.00108 -0.00356 -0.00091
Sb6 0.09317 -0.00811 0.14428
W1 -0.00003 -0.00011 0.00013
W2 -0.00001 -0.00011 0.00036
W3 0.00005 -0.00027 0.00031
W4 -0.00018 -0.00012 0.00041
W5 -0.00016 0.00014 0.00046
W6 -0.00011 0.00017 0.00040

F6 moved by -0.00206 -0.00134 -0.01480
F1 -0.00704 0.00537 0.01015
F2 0.00106 -0.00518 0.00370
F3 0.00237 0.00178 0.00454
F4 -0.00447 -0.00003 0.01432
F5 -0.00369 -0.00847 0.00019
F6 0.11693 -0.00610 0.14979
S1 0.00021 0.00101 -0.00132
S2 -0.00108 0.00025 -0.00061
S3 0.00048 0.00012 0.00104
S4 0.00025 -0.00029 -0.00008
S5 0.00018 0.00291 -0.00386
S6 0.00015 -0.00236 0.00183
S7 -0.00101 -0.00001 -0.00142
S8 -0.00791 -0.00335 -0.01185
S9 -0.00003 -0.00057 0.00175
S10 0.00014 0.00042 0.00174
S11 -0.00026 0.00041 -0.00098
S12 -0.00043 -0.00029 -0.00155
S13 0.00013 -0.00014 0.00164
S14 -0.00020 0.00038 -0.00097
S15 -0.00122 -0.00063 0.00186
S16 -0.00221 -0.00144 -0.00130
S17 -0.00020 -0.00154 0.00014
S18 0.00161 0.00036 -0.00181
S19 0.00017 0.00007 0.00111
S20 0.00054 -0.00023 0.00154
S21 0.00032 0.00025 -0.00078
S22 0.00032 0.00068 -0.00181
S23 -0.00034 -0.00023 0.00140
S24 0.00003 0.00014 -0.00063
Sb1 0.00604 0.00899 -0.01699
Sb2 -0.00065 0.00197 -0.00403
Sb3 0.00384 -0.00838 0.00398
Sb4 0.00100 0.00052 0.00167
Sb5 -0.00145 0.00515 0.00410
Sb6 -0.10302 0.00874 -0.15356
W1 -0.00024 0.00013 -0.00081
W2 -0.00009 0.00000 -0.00051
W3 0.00004 -0.00031 -0.00050
W4 -0.00003 -0.00011 -0.00049
W5 -0.00025 0.00000 -0.00039
W6 0.00000 -0.00001 -0.00026

S1 moved by 0.01500 -0.00001 0.00000
F1 0.00050 0.00042 0.00098
F2 0.00139 0.00063 0.00011
F3 -0.00053 0.00022 -0.00030
F4 -0.00068 -0.00011 -0.00080
F5 -0.00064 0.00036 -0.00047
F6 0.00067 0.00032 -0.00084
S1 -0.15629 -0.00558 -0.01826
S2 0.00219 0.00324 0.00080
S3 0.00042 0.00008 0.00152
S4 0.13617 0.00688 -0.01973
S5 -0.00321 -0.00105 -0.00237
S6 -0.00037 -0.00102 0.00134
S7 0.02111 0.01230 0.01446
S8 0.00045 0.00053 -0.00095
S9 -0.00013 -0.00057 0.00150
S10 0.00023 0.00048 0.00159
S11 -0.00041 0.00047 -0.00134
S12 -0.00027 -0.00025 -0.00168
S13 0.00097 -0.00003 0.00321
S14 -0.00034 0.00037 -0.00120
S15 -0.00130 0.00097 0.00028
S16 -0.00002 -0.01445 0.03048
S17 0.00000 -0.00107 -0.00054
S18 0.00123 -0.00067 0.00028
S19 0.00051 0.00001 0.00111
S20 0.00053 -0.00017 0.00117
S21 0.00041 0.00021 -0.00119
S22 0.00022 0.00069 -0.00194
S23 -0.00022 0.00069 -0.00036
S24 0.00000 0.00006 -0.00081
Sb1 -0.00276 -0.00125 -0.00169
Sb2 -0.00053 0.00003 -0.00131
Sb3 0.00047 -0.00150 -0.00245
Sb4 -0.00045 -0.00184 -0.00242
Sb5 -0.00020 0.00089 0.00151
Sb6 0.00033 -0.00020 0.00062
W1 -0.00016 0.00013 -0.00019
W2 0.00042 0.00043 -0.00020
W3 0.00040 -0.00068 -0.00031
W4 0.00022 -0.00018 -0.00008
W5 -0.00030 0.00030 0.00017
W6 -0.00003 -0.00013 0.00028

S1 moved by -0.01500 0.00001 0.00000
F1 -0.00034 0.00011 0.00022
F2 0.00007 -0.00188 0.00020
F3 0.00030 0.00025 0.00035
F4 0.00055 -0.00098 -0.00054
F5 -0.00057 0.00069 -0.00027
F6 0.00006 -0.00014 0.00108
S1 0.16493 0.00386 0.01943
S2 -0.00276 -0.00379 -0.00018
S3 0.00044 0.00010 0.00130
S4 -0.14328 -0.00364 0.01915
S5 0.00458 0.00211 -0.00039
S6 -0.00038 -0.00091 0.00119
S7 -0.02192 -0.01103 -0.01984
S8 0.00058 0.00053 -0.00087
S9 0.00006 -0.00054 0.00188
S10 0.00031 0.00046 0.00157
S11 -0.00037 0.00044 -0.00118
S12 -0.00023 -0.00024 -0.00162
S13 -0.00081 -0.00018 -0.00051
S14 -0.00026 0.00034 -0.00133
S15 -0.00127 0.00101 0.00029
S16 -0.00159 0.01200 -0.03105
S17 0.00002 -0.00100 -0.00073
S18 0.00117 -0.00073 0.00030
S19 -0.00012 -0.00003 0.00067
S20 0.00038 -0.00029 0.00137
S21 0.00052 0.00020 -0.00116
S22 0.00022 0.00072 -0.00184
S23 -0.00034 -0.00115 0.00260
S24 0.00000 0.00000 -0.00105
Sb1 0.00183 0.00106 0.00335
Sb2 -0.00064 -0.00012 -0.00072
Sb3 0.00019 0.00159 0.00778
Sb4 0.00128 0.00094 0.00102
Sb5 -0.00017 0.00069 0.00169
Sb6 -0.00091 0.00001 -0.00162
W1 -0.00011 -0.00011 -0.00049
W2 -0.00052 -0.00055 0.00004
W3 -0.00031 0.00010 0.00013
W4 -0.00043 -0.00004 0.00000
W5 -0.00011 -0.00016 -0.00010
W6 -0.00007 0.00030 -0.00015

S1 moved by 0.00005 0.01500 0.00000
F1 0.00139 0.00054 -0.00048
F2 0.00047 0.00206 0.00110
F3 -0.00136 0.00066 -0.00085
F4 0.00007 -0.00069 -0.00030
F5 -0.00058 0.00022 -0.00009
F6 0.00005 0.00027 -0.00027
S1 -0.00656 -0.22522 0.02329
S2 -0.00175 -0.00393 -0.00034
S3 0.00046 0.00011 0.00151
S4 0.02294 0.01680 -0.00608
S5 -0.00601 0.00655 0.00071
S6 -0.00037 -0.00097 0.00130
S7 0.00647 0.17715 -0.02363
S8 0.00048 0.00047 -0.00097
S9 0.00002 -0.00068 0.00166
S10 0.00011 0.00042 0.00149
S11 -0.00038 0.00043 -0.00131
S12 -0.00031 -0.00027 -0.00154
S13 0.00013 -0.00032 0.00166
S14 -0.00026 0.00035 -0.00132
S15 -0.00132 0.00101 0.00029
S16 -0.01500 0.00807 -0.00426
S17 0.00006 -0.00109 -0.00036
S18 0.00122 -0.00067 0.00034
S19 -0.00036 0.00046 0.00151
S20 0.00071 -0.00040 0.00163
S21 0.00049 0.00015 -0.00128
S22 0.00017 0.00071 -0.00178
S23 0.00019 0.00077 0.00005
S24 0.00000 0.00002 -0.00092
Sb1 -0.00004 -0.00191 -0.00255
Sb2 -0.00072 -0.00028 -0.00119
Sb3 -0.00173 0.01546 0.01501
Sb4 0.00212 0.00203 -0.00222
Sb5 -0.00015 0.00098 0.00141
Sb6 0.00011 0.00047 -0.00069
W1 -0.00027 0.00026 -0.00007
W2 -0.00006 -0.00011 -0.00047
W3 -0.00014 -0.00023 0.00062
W4 0.00008 0.00036 -0.00066
W5 -0.00030 -0.00010 -0.00006
W6 -0.00008 0.00011 0.00010

S1 moved by -0.00005 -0.01500 0.00000
F1 -0.00111 0.00002 0.00157
F2 0.00101 -0.00332 -0.00078
F3 0.00105 -0.00017 0.00086
F4 -0.00018 -0.00043 -0.00106
F5 -0.00063 0.00082 -0.00066
F6 0.00069 -0.00011 0.00053
S1 0.00417 0.24299 -0.02509
S2 0.00121 0.00350 0.00103
S3 0.00040 0.00008 0.00130
S4 -0.02073 -0.01581 0.00590
S5 0.00725 -0.00529 -0.00345
S6 -0.00038 -0.00096 0.00122
S7 -0.00606 -0.19256 0.02060
S8 0.00055 0.00059 -0.00086
S9 -0.00009 -0.00043 0.00171
S10 0.00043 0.00052 0.00167
S11 -0.00040 0.00048 -0.00121
S12 -0.00020 -0.00022 -0.00175
S13 -0.00001 0.00010 0.00098
S14 -0.00033 0.00036 -0.00120
S15 -0.00125 0.00096 0.00029
S16 0.01383 -0.01081 0.00486
S17 -0.00004 -0.00098 -0.00092
S18 0.00117 -0.00074 0.00024
S19 0.00075 -0.00045 0.00034
S20 0.00018 -0.00004 0.00090
S21 0.00044 0.00027 -0.00107
S22 0.00027 0.00070 -0.00200
S23 -0.00076 -0.00123 0.00217
S24 0.00001 0.00004 -0.00094
Sb1 -0.00093 0.00160 0.00413
Sb2 -0.00045 0.00020 -0.00084
Sb3 0.00250 -0.01580 -0.01043
Sb4 -0.00119 -0.00295 0.00073
Sb5 -0.00022 0.00060 0.00182
Sb6 -0.00071 -0.00065 -0.00026
W1 0.00000 -0.00024 -0.00062
W2 -0.00004 0.00002 0.00032
W3 0.00023 -0.00034 -0.00082
W4 -0.00029 -0.00061 0.00060
W5 -0.00011 0.00025 0.00012
W6 -0.00003 0.00004 0.00004

S1 moved by 0.00206 0.00134 0.01480
F1 -0.00201 0.00051 0.00344
F2 0.00158 -0.00380 0.00022
F3 0.00206 -0.00012 0.00164
F4 -0.00020 -0.00026 -0.00111
F5 -0.00054 0.00076 -0.00035
F6 0.00094 0.00059 0.00062
S1 -0.04190 0.00223 -0.04231
S2 0.00122 0.00170 0.00151
S3 0.00043 0.00009 0.00158
S4 0.02944 0.00022 0.00637
S5 -0.00307 0.00384 -0.00265
S6 -0.00036 -0.00110 0.00150
S7 0.00202 0.00196 0.02031
S8 0.00049 0.00056 -0.00070
S9 0.00001 -0.00041 0.00159
S10 0.00030 0.00075 0.00163
S11 -0.00043 0.00046 -0.00132
S12 -0.00019 -0.00015 -0.00173
S13 0.00101 -0.00026 0.00320
S14 -0.00034 0.00034 -0.00131
S15 -0.00127 0.00105 0.00023
S16 0.01018 -0.00490 0.00609
S17 -0.00003 -0.00108 -0.00053
S18 0.00119 -0.00065 0.00036
S19 0.00008 0.00042 0.00158
S20 0.00045 -0.00034 0.00105
S21 0.00048 0.00014 -0.00136
S22 0.00017 0.00074 -0.00173
S23 -0.00138 -0.00265 0.00402
S24 0.00009 0.00005 -0.00103
Sb1 -0.00444 -0.00149 0.00540
Sb2 -0.00054 0.00032 -0.00158
Sb3 0.00470 0.00232 -0.00603
Sb4 0.00058 -0.00046 -0.00114
Sb5 -0.00017 0.00075 0.00117
Sb6 -0.00012 -0.00100 -0.00044
W1 0.00018 0.00003 -0.00014
W2 -0.00023 -0.00065 -0.00089
W3 -0.00012 -0.00025 0.00053
W4 -0.00035 -0.00033 0.00082
W5 0.00012 -0.00016 0.00106
W6 0.00000 0.00024 0.00041

S1 moved by -0.00206 -0.00134 -0.01480
F1 0.00227 0.00006 -0.00232
F2 -0.00009 0.00267 0.00010
F3 -0.00232 0.00059 -0.00157
F4 0.00005 -0.00083 -0.00024
F5 -0.00067 0.00028 -0.00040
F6 -0.00024 -0.00043 -0.00055
S1 0.04026 -0.00254 0.04041
S2 -0.00176 -0.00219 -0.00092
S3 0.00044 0.00009 0.00124
S4 -0.02670 0.00064 -0.00608
S5 0.00434 -0.00256 -0.00017
S6 -0.00039 -0.00083 0.00104
S7 -0.00299 0.00033 -0.02441
S8 0.00054 0.00050 -0.00113
S9 -0.00008 -0.00069 0.00178
S10 0.00025 0.00020 0.00153
S11 -0.00035 0.00045 -0.00120
S12 -0.00031 -0.00034 -0.00156
S13 -0.00086 0.00003 -0.00049
S14 -0.00026 0.00037 -0.00122
S15 -0.00130 0.00093 0.00034
S16 -0.01102 0.00212 -0.00512
S17 0.00006 -0.00099 -0.00073
S18 0.00121 -0.00075 0.00022
S19 0.00032 -0.00041 0.00025
S20 0.00047 -0.00012 0.00150
S21 0.00045 0.00027 -0.00100
S22 0.00027 0.00068 -0.00204
S23 0.00076 0.00211 -0.00163
S24 -0.00008 0.00001 -0.00083
Sb1 0.00345 0.00125 -0.00406
Sb2 -0.00063 -0.00039 -0.00047
Sb3 -0.00411 -0.00226 0.01117
Sb4 0.00031 -0.00041 -0.00036
Sb5 -0.00020 0.00084 0.00203
Sb6 -0.00043 0.00080 -0.00051
W1 -0.00045 0.00000 -0.00054
W2 0.00010 0.00051 0.00074
W3 0.00021 -0.00031 -0.00072
W4 0.00013 0.00010 -0.00087
W5 -0.00051 0.00027 -0.00098
W6 -0.00010 -0.00008 -0.00026

S2 moved by 0.01500 -0.00001 0.00000
F1 0.00011 0.00052 0.00070
F2 0.00434 -0.00117 0.00000
F3 -0.00017 0.00037 0.00025
F4 0.00127 0.00162 -0.00192
F5 -0.00024 0.00141 -0.00180
F6 0.00137 -0.00084 0.00085
S1 0.00181 -0.00090 0.00084
S2 -0.10947 -0.02302 -0.00685
S3 0.00039 0.00011 0.00157
S4 -0.00042 0.00231 -0.00065
S5 0.03972 0.00149 -0.00606
S6 -0.00038 -0.00115 0.00137
S7 -0.00162 0.00684 0.00449
S8 0.00061 0.00054 -0.00100
S9 0.00031 -0.00061 0.00179
S10 0.00031 0.00052 0.00138
S11 -0.00039 0.00045 -0.00127
S12 -0.00025 -0.00025 -0.00165
S13 -0.00001 -0.00015 0.00128
S14 -0.00030 0.00036 -0.00125
S15 -0.00130 0.00093 0.00031
S16 -0.00170 -0.00110 -0.00167
S17 -0.00035 -0.00111 -0.00071
S18 0.00119 -0.00065 0.00024
S19 0.00019 -0.00002 0.00094
S20 0.00033 -0.00022 0.00135
S21 0.00048 0.00022 -0.00115
S22 0.00022 0.00071 -0.00185
S23 -0.00021 -0.00024 0.00115
S24 0.00001 0.00003 -0.00093
Sb1 -0.00028 -0.00110 0.00029
Sb2 -0.00026 0.00027 -0.00152
Sb3 0.06444 0.01533 0.00497
Sb4 0.00323 -0.00030 0.00526
Sb5 -0.00025 0.00090 0.00169
Sb6 -0.00231 -0.00179 0.00024
W1 -0.00020 -0.00005 -0.00039
W2 -0.00011 -0.00010 -0.00009
W3 0.00009 -0.00024 -0.00011
W4 -0.00003 0.00010 -0.00008
W5 -0.00015 0.00003 0.00001
W6 -0.00001 -0.00005 -0.00003

S2 moved by -0.01500 0.00001 0.00000
F1 0.00011 0.00005 0.00048
F2 -0.00285 -0.00017 0.00029
F3 -0.00008 0.00012 -0.00017
F4 -0.00142 -0.00270 0.00057
F5 -0.00103 -0.00031 0.00100
F6 -0.00065 0.00113 -0.00068
S1 -0.00314 0.00207 -0.00174
S2 0.10286 0.02067 0.00677
S3 0.00048 0.00008 0.00126
S4 0.00297 -0.00134 0.00051
S5 -0.03871 -0.00049 0.00375
S6 -0.00037 -0.00079 0.00117
S7 0.00067 -0.00573 -0.00858
S8 0.00041 0.00052 -0.00083
S9 -0.00036 -0.00049 0.00157
S10 0.00023 0.00042 0.00177
S11 -0.00039 0.00046 -0.00125
S12 -0.00025 -0.00025 -0.00164
S13 0.00013 -0.00008 0.00138
S14 -0.00030 0.00034 -0.00128
S15 -0.00127 0.00104 0.00027
S16 0.00078 -0.00167 0.00225
S17 0.00038 -0.00096 -0.00057
S18 0.00121 -0.00075 0.00034
S19 0.00021 0.00001 0.00086
S20 0.00058 -0.00024 0.00120
S21 0.00045 0.00020 -0.00120
S22 0.00023 0.00070 -0.00193
S23 -0.00035 -0.00022 0.00107
S24 0.00000 0.00004 -0.00093
Sb1 -0.00074 0.00078 0.00117
Sb2 -0.00090 -0.00032 -0.00053
Sb3 -0.05753 -0.01351 0.00018
Sb4 -0.00239 -0.00048 -0.00668
Sb5 -0.00012 0.00069 0.00153
Sb6 0.00178 0.00146 -0.00115
W1 -0.00007 0.00007 -0.00029
W2 0.00001 -0.00001 -0.00006
W3 0.00000 -0.00033 -0.00009
W4 -0.00018 -0.00033 0.00000
W5 -0.00026 0.00010 0.00005
W6 -0.00010 0.00021 0.00016

S2 moved by 0.00005 0.01500 0.00000
F1 -0.00004 0.00055 0.00099
F2 -0.00041 -0.00007 0.00086
F3 0.00006 0.00035 0.00050
F4 0.00014 0.00085 -0.00171
F5 -0.00105 0.00337 -0.00638
F6 0.00110 0.00098 -0.00058
S1 0.00284 -0.00312 0.00135
S2 -0.02223 -0.08577 0.07779
S3 0.00040 0.00018 0.00129
S4 0.00022 0.00875 -0.00037
S5 0.00176 -0.00080 -0.00259
S6 -0.00036 -0.00104 0.00139
S7 0.00325 0.00776 0.00316
S8 0.00052 0.00051 -0.00095
S9 0.00064 -0.00048 0.00122
S10 -0.00001 0.00032 0.00128
S11 -0.00037 0.00043 -0.00123
S12 -0.00028 -0.00025 -0.00161
S13 -0.00004 -0.00023 0.00124
S14 -0.00029 0.00038 -0.00122
S15 -0.00125 0.00095 0.00031
S16 -0.00135 0.00231 -0.00999
S17 -0.00006 -0.00089 -0.00101
S18 0.00116 -0.00076 0.00026
S19 0.00020 0.00005 0.00096
S20 0.00041 -0.00019 0.00125
S21 0.00047 0.00020 -0.00117
S22 0.00024 0.00069 -0.00184
S23 -0.00024 -0.00020 0.00093
S24 -0.00001 0.00003 -0.00090
Sb1 -0.00054 -0.00165 -0.00038
Sb2 -0.00037 0.00054 -0.00038
Sb3 0.01258 0.01451 -0.00158
Sb4 0.00436 0.05118 -0.06169
Sb5 -0.00025 0.00067 0.00189
Sb6 -0.00070 0.00016 -0.00011
W1 -0.00019 0.00010 -0.00020
W2 0.00000 -0.00011 -0.00017
W3 0.00010 -0.00028 -0.00021
W4 0.00005 0.00004 -0.00032
W5 -0.00020 0.00000 -0.00003
W6 -0.00021 -0.00003 -0.00006

S2 moved by -0.00005 -0.01500 0.00000
F1 0.00027 0.00001 0.00016
F2 0.00190 -0.00116 -0.00056
F3 -0.00032 0.00014 -0.00044
F4 -0.00030 -0.00195 0.00037
F5 -0.00018 -0.00226 0.00548
F6 -0.00033 -0.00075 0.00078
S1 -0.00421 0.00434 -0.00230
S2 0.02216 0.08666 -0.07990
S3 0.00046 0.00000 0.00153
S4 0.00227 -0.00806 0.00025
S5 -0.00057 0.00205 -0.00012
S6 -0.00039 -0.00089 0.00114
S7 -0.00415 -0.00680 -0.00747
S8 0.00051 0.00055 -0.00087
S9 -0.00071 -0.00063 0.00215
S10 0.00055 0.00062 0.00188
S11 -0.00041 0.00048 -0.00129
S12 -0.00023 -0.00025 -0.00169
S13 0.00016 0.00001 0.00141
S14 -0.00031 0.00033 -0.00131
S15 -0.00132 0.00102 0.00027
S16 0.00044 -0.00535 0.01087
S17 0.00008 -0.00118 -0.00025
S18 0.00124 -0.00064 0.00032
S19 0.00020 -0.00007 0.00083
S20 0.00050 -0.00026 0.00130
S21 0.00046 0.00022 -0.00118
S22 0.00020 0.00072 -0.00194
S23 -0.00032 -0.00025 0.00129
S24 0.00001 0.00003 -0.00096
Sb1 -0.00047 0.00134 0.00192
Sb2 -0.00080 -0.00061 -0.00168
Sb3 -0.01195 -0.01474 0.00665
Sb4 -0.00393 -0.05289 0.06282
Sb5 -0.00012 0.00092 0.00131
Sb6 0.00013 -0.00036 -0.00090
W1 -0.00008 -0.00008 -0.00048
W2 -0.00010 0.00000 0.00001
W3 0.00000 -0.00029 0.00002
W4 -0.00025 -0.00027 0.00024
W5 -0.00021 0.00013 0.00010
W6 0.00010 0.00019 0.00020

S2 moved by 0.00206 0.00134 0.01480
F1 0.00009 0.00049 0.00002
F2 -0.00035 0.00228 0.00022
F3 -0.00026 0.00057 -0.00069
F4 -0.00031 -0.00207 0.00014
F5 -0.00017 -0.00320 0.00855
F6 0.00017 -0.00162 0.00127
S1 0.00046 -0.00061 0.00107
S2 -0.02327 0.06866 -0.12549
S3 0.00018 0.00014 0.00284
S4 0.00101 0.00207 -0.00194
S5 0.00733 0.00125 -0.00413
S6 -0.00028 -0.00162 0.00211
S7 0.00530 0.00564 -0.00416
S8 0.00055 0.00066 -0.00073
S9 -0.00114 -0.00056 0.00276
S10 0.00049 0.00065 0.00166
S11 -0.00044 0.00050 -0.00139
S12 -0.00020 -0.00024 -0.00172
S13 0.00007 -0.00001 0.00121
S14 -0.00035 0.00031 -0.00139
S15 -0.00139 0.00101 0.00024
S16 -0.00146 -0.00911 -0.00666
S17 -0.00011 -0.00140 -0.00076
S18 0.00128 -0.00042 0.00036
S19 0.00046 -0.00018 0.00100
S20 0.00054 -0.00039 0.00126
S21 0.00049 0.00025 -0.00124
S22 0.00019 0.00071 -0.00197
S23 -0.00023 -0.00027 0.00100
S24 0.00002 0.00000 -0.00103
Sb1 0.00014 -0.00279 0.00317
Sb2 -0.00020 0.00041 -0.00286
Sb3 0.01730 0.00223 0.01977
Sb4 -0.00464 -0.06301 0.10781
Sb5 -0.00028 0.00109 0.00078
Sb6 -0.00045 -0.00100 -0.00183
W1 -0.00021 -0.00022 -0.00045
W2 -0.00014 0.00011 0.00024
W3 -0.00004 -0.00013 -0.00003
W4 -0.00012 -0.00027 0.00037
W5 -0.00023 0.00007 0.00015
W6 0.00018 0.00000 0.00044

S2 moved by -0.00206 -0.00134 -0.01480
F1 0.00015 0.00006 0.00111
F2 0.00183 -0.00350 0.00011
F3 -0.00001 -0.00009 0.00073
F4 0.00017 0.00093 -0.00149
F5 -0.00106 0.00435 -0.00961
F6 0.00056 0.00180 -0.00106
S1 -0.00182 0.00182 -0.00203
S2 0.02319 -0.06556 0.12324
S3 0.00069 0.00003 -0.00004
S4 0.00150 -0.00123 0.00183
S5 -0.00593 0.00000 0.00135
S6 -0.00048 -0.00030 0.00041
S7 -0.00627 -0.00456 -0.00015
S8 0.00047 0.00040 -0.00108
S9 0.00107 -0.00054 0.00063
S10 0.00005 0.00030 0.00150
S11 -0.00034 0.00040 -0.00113
S12 -0.00031 -0.00025 -0.00157
S13 0.00005 -0.00022 0.00144
S14 -0.00025 0.00040 -0.00114
S15 -0.00118 0.00096 0.00034
S16 0.00056 0.00616 0.00717
S17 0.00014 -0.00066 -0.00050
S18 0.00111 -0.00098 0.00023
S19 -0.00005 0.00016 0.00080
S20 0.00037 -0.00007 0.00129
S21 0.00044 0.00017 -0.00111
S22 0.00026 0.00070 -0.00181
S23 -0.00033 -0.00019 0.00122
S24 -0.00002 0.00007 -0.00083
Sb1 -0.00115 0.00248 -0.00161
Sb2 -0.00098 -0.00054 0.00081
Sb3 -0.01651 -0.00234 -0.01508
Sb4 0.00474 0.05854 -0.10562
Sb5 -0.00009 0.00049 0.00241
Sb6 -0.00011 0.00096 0.00087
W1 -0.00006 0.00024 -0.00024
W2 0.00004 -0.00022 -0.00038
W3 0.00013 -0.00043 -0.00017
W4 -0.00008 0.00004 -0.00045
W5 -0.00018 0.00006 -0.00008
W6 -0.00029 0.00016 -0.00030

S3 moved by 0.01500 -0.00001 0.00000
F1 0.00033 0.00012 0.00036
F2 0.00074 -0.00074 0.00026
F3 -0.00003 0.00016 0.00052
F4 0.00039 -0.00045 -0.00120
F5 -0.00050 0.00046 -0.00015
F6 0.00011 0.00012 0.00010
S1 -0.00069 0.00063 -0.00049
S2 -0.00032 -0.00028 0.00006
S3 -0.03675 0.01811 -0.00132
S4 0.00127 0.00040 -0.00006
S5 0.00066 0.00059 -0.00135
S6 0.00267 -0.00151 0.00241
S7 -0.00054 0.00047 -0.00210
S8 0.00522 -0.00416 -0.00277
S9 -0.00001 -0.00056 0.00168
S10 0.00026 0.00047 0.00165
S11 0.00050 -0.00033 0.00146
S12 -0.00032 -0.00017 -0.00188
S13 0.00009 -0.00009 0.00134
S14 -0.00007 0.00053 -0.00136
S15 -0.00347 -0.01529 0.00727
S16 -0.00040 -0.00139 0.00034
S17 -0.00113 0.00269 0.00509
S18 0.02251 0.00546 -0.00085
S19 0.00020 -0.00001 0.00094
S20 0.00047 -0.00023 0.00126
S21 0.00025 -0.00070 -0.00331
S22 0.00027 0.00066 -0.00192
S23 -0.00032 -0.00022 0.00113
S24 -0.00001 0.00004 -0.00092
Sb1 -0.00089 -0.00015 0.00072
Sb2 0.00940 -0.00336 -0.01096
Sb3 0.00045 0.00004 0.00225
Sb4 0.00039 -0.00050 -0.00065
Sb5 -0.00002 0.00105 0.00302
Sb6 -0.00022 -0.00128 0.00004
W1 -0.00015 -0.00003 0.00025
W2 -0.00005 -0.00004 -0.00020
W3 0.00016 -0.00051 -0.00035
W4 -0.00009 -0.00008 -0.00006
W5 -0.00017 0.00008 0.00004
W6 -0.00018 -0.00001 -0.00031

S3 moved by -0.01500 0.00001 0.00000
F1 -0.00010 0.00045 0.00080
F2 0.00076 -0.00047 0.00006
F3 -0.00022 0.00031 -0.00043
F4 -0.00052 -0.00065 -0.00014
F5 -0.00070 0.00053 -0.00060
F6 0.00063 0.00006 0.00012
S1 -0.00067 0.00057 -0.00047
S2 -0.00023 -0.00022 0.00056
S3 0.03806 -0.01863 0.00502
S4 0.00124 0.00043 -0.00006
S5 0.00063 0.00067 -0.00144
S6 -0.00364 -0.00023 0.00015
S7 -0.00048 0.00050 -0.00222
S8 -0.00415 0.00517 0.00096
S9 -0.00006 -0.00055 0.00169
S10 0.00028 0.00048 0.00151
S11 -0.00127 0.00124 -0.00401
S12 -0.00018 -0.00033 -0.00141
S13 0.00004 -0.00013 0.00132
S14 -0.00053 0.00017 -0.00117
S15 0.00069 0.01715 -0.00656
S16 -0.00050 -0.00144 0.00033
S17 0.00112 -0.00475 -0.00631
S18 -0.02035 -0.00605 0.00106
S19 0.00020 -0.00001 0.00086
S20 0.00044 -0.00023 0.00129
S21 0.00066 0.00112 0.00096
S22 0.00017 0.00075 -0.00186
S23 -0.00025 -0.00023 0.00110
S24 0.00001 0.00003 -0.00093
Sb1 -0.00013 -0.00019 0.00079
Sb2 -0.01045 0.00303 0.00819
Sb3 0.00017 0.00000 0.00274
Sb4 0.00050 -0.00035 -0.00081
Sb5 -0.00024 0.00065 0.00017
Sb6 -0.00036 0.00112 -0.00104
W1 -0.00013 0.00005 -0.00094
W2 -0.00005 -0.00006 0.00005
W3 -0.00007 -0.00006 0.00016
W4 -0.00012 -0.00016 -0.00001
W5 -0.00024 0.00006 0.00002
W6 0.00007 0.00018 0.00047

S3 moved by 0.00005 0.01500 0.00000
F1 0.00014 0.00000 0.00059
F2 0.00068 -0.00066 0.00014
F3 0.00018 0.00035 0.00056
F4 0.00013 -0.00049 -0.00095
F5 -0.00047 -0.00100 -0.00101
F6 0.00047 0.00012 0.00008
S1 -0.00068 0.00062 -0.00048
S2 -0.00026 -0.00017 0.00037
S3 0.01730 -0.21707 -0.00343
S4 0.00126 0.00038 -0.00004
S5 0.00065 0.00061 -0.00136
S6 -0.00029 0.01155 -0.00008
S7 -0.00052 0.00049 -0.00208
S8 0.00239 0.00120 0.00353
S9 -0.00008 -0.00051 0.00161
S10 0.00029 0.00046 0.00156
S11 -0.00125 0.00039 -0.00234
S12 0.00010 0.00016 -0.00200
S13 0.00006 -0.00012 0.00130
S14 -0.00055 0.00027 -0.00137
S15 -0.03259 0.01144 -0.00531
S16 -0.00045 -0.00136 0.00038
S17 0.00645 0.00633 0.00294
S18 0.01298 0.17679 -0.01801
S19 0.00020 0.00001 0.00087
S20 0.00044 -0.00017 0.00132
S21 0.00006 0.00132 0.00004
S22 0.00017 0.00066 -0.00201
S23 -0.00025 -0.00020 0.00115
S24 0.00011 -0.00017 -0.00095
Sb1 -0.00067 0.00003 0.00079
Sb2 -0.00151 0.01037 0.02032
Sb3 0.00041 0.00000 0.00241
Sb4 0.00041 -0.00047 -0.00072
Sb5 -0.00390 -0.00238 0.00177
Sb6 -0.00067 0.00120 0.00050
W1 -0.00014 -0.00009 -0.00080
W2 -0.00017 0.00006 0.00022
W3 -0.00016 0.00013 0.00053
W4 -0.00001 -0.00023 -0.00028
W5 -0.00027 0.00007 -0.00005
W6 0.00004 0.00004 0.00028

S3 moved by -0.00005 -0.01500 0.00000
F1 0.00008 0.00057 0.00056
F2 0.00081 -0.00057 0.00020
F3 -0.00044 0.00013 -0.00051
F4 -0.00029 -0.00060 -0.00038
F5 -0.00073 0.00218 0.00025
F6 0.00029 0.00007 0.00016
S1 -0.00067 0.00059 -0.00048
S2 -0.00029 -0.00034 0.00028
S3 -0.01901 0.23401 0.00326
S4 0.00125 0.00045 -0.00008
S5 0.00063 0.00064 -0.00142
S6 -0.00015 -0.01347 0.00245
S7 -0.00049 0.00048 -0.00222
S8 -0.00124 -0.00032 -0.00541
S9 0.00001 -0.00060 0.00177
S10 0.00025 0.00049 0.00160
S11 0.00049 0.00050 -0.00016
S12 -0.00060 -0.00064 -0.00132
S13 0.00006 -0.00011 0.00135
S14 -0.00003 0.00042 -0.00114
S15 0.03040 -0.00990 0.00596
S16 -0.00046 -0.00148 0.00029
S17 -0.00623 -0.00829 -0.00417
S18 -0.00862 -0.19503 0.01997
S19 0.00020 -0.00003 0.00093
S20 0.00047 -0.00029 0.00123
S21 0.00087 -0.00090 -0.00237
S22 0.00028 0.00075 -0.00177
S23 -0.00032 -0.00025 0.00107
S24 -0.00011 0.00024 -0.00091
Sb1 -0.00034 -0.00035 0.00072
Sb2 0.00018 -0.01000 -0.02074
Sb3 0.00020 0.00003 0.00255
Sb4 0.00049 -0.00037 -0.00078
Sb5 0.00327 0.00399 0.00153
Sb6 0.00009 -0.00144 -0.00152
W1 -0.00013 0.00011 0.00012
W2 0.00008 -0.00017 -0.00037
W3 0.00025 -0.00072 -0.00072
W4 -0.00019 0.00001 0.00021
W5 -0.00014 0.00007 0.00012
W6 -0.00015 0.00011 -0.00015

S3 moved by 0.00206 0.00134 0.01480
F1 0.00014 0.00004 -0.00025
F2 0.00061 -0.00130 0.00048
F3 -0.00007 0.00017 -0.00056
F4 -0.00003 -0.00027 -0.00091
F5 -0.00033 0.00528 0.00000
F6 0.00068 0.00026 0.00041
S1 -0.00057 0.00071 -0.00034
S2 -0.00013 -0.00037 0.00171
S3 -0.00586 -0.02277 -0.12978
S4 0.00114 0.00050 -0.00017
S5 0.00067 0.00041 -0.00103
S6 0.00459 -0.00660 -0.00045
S7 -0.00045 0.00054 -0.00163
S8 0.00582 -0.00296 0.00170
S9 -0.00007 -0.00055 0.00187
S10 0.00034 0.00049 0.00175
S11 0.00186 -0.00068 0.00317
S12 -0.00036 -0.00082 -0.00170
S13 0.00004 -0.00008 0.00118
S14 -0.00028 0.00031 -0.00170
S15 -0.01866 -0.00389 0.00049
S16 -0.00044 -0.00147 0.00044
S17 0.00696 0.00538 -0.00306
S18 0.02141 -0.00568 0.02073
S19 0.00025 -0.00005 0.00094
S20 0.00042 -0.00008 0.00113
S21 -0.00132 0.00313 0.00410
S22 0.00035 0.00056 -0.00229
S23 -0.00032 -0.00014 0.00094
S24 -0.00021 0.00002 -0.00137
Sb1 -0.00049 0.00112 0.00095
Sb2 -0.01332 0.03594 0.09534
Sb3 -0.00002 -0.00036 0.00148
Sb4 0.00059 0.00022 -0.00182
Sb5 -0.00217 -0.00316 0.00627
Sb6 -0.00060 -0.00352 0.00052
W1 0.00020 0.00026 -0.00051
W2 -0.00042 -0.00029 -0.00014
W3 -0.00015 0.00004 0.00133
W4 0.00031 0.00008 0.00043
W5 -0.00021 -0.00017 0.00064
W6 0.00011 -0.00026 -0.00033

S3 moved by -0.00206 -0.00134 -0.01480
F1 0.00009 0.00052 0.00140
F2 0.00088 0.00007 -0.00015
F3 -0.00017 0.00030 0.00066
F4 -0.00010 -0.00082 -0.00046
F5 -0.00087 -0.00415 -0.00074
F6 0.00005 -0.00007 -0.00020
S1 -0.00078 0.00050 -0.00062
S2 -0.00043 -0.00014 -0.00109
S3 0.00746 0.01909 0.12933
S4 0.00137 0.00033 0.00005
S5 0.00062 0.00084 -0.00176
S6 -0.00542 0.00489 0.00292
S7 -0.00057 0.00044 -0.00268
S8 -0.00481 0.00408 -0.00350
S9 0.00000 -0.00056 0.00149
S10 0.00020 0.00045 0.00141
S11 -0.00270 0.00164 -0.00582
S12 -0.00014 0.00034 -0.00160
S13 0.00008 -0.00014 0.00148
S14 -0.00031 0.00039 -0.00082
S15 0.01581 0.00592 0.00002
S16 -0.00047 -0.00136 0.00023
S17 -0.00683 -0.00731 0.00183
S18 -0.01890 0.00508 -0.02032
S19 0.00016 0.00003 0.00086
S20 0.00049 -0.00038 0.00142
S21 0.00232 -0.00280 -0.00667
S22 0.00010 0.00086 -0.00148
S23 -0.00025 -0.00032 0.00129
S24 0.00021 0.00004 -0.00049
Sb1 -0.00053 -0.00143 0.00057
Sb2 0.01148 -0.03338 -0.09354
Sb3 0.00064 0.00039 0.00350
Sb4 0.00030 -0.00106 0.00034
Sb5 0.00186 0.00471 -0.00304
Sb6 0.00002 0.00326 -0.00147
W1 -0.00050 -0.00025 -0.00017
W2 0.00033 0.00017 -0.00002
W3 0.00025 -0.00062 -0.00158
W4 -0.00053 -0.00030 -0.00052
W5 -0.00020 0.00031 -0.00058
W6 -0.00021 0.00044 0.00048

S4 moved by 0.01500 -0.00001 0.00000
F1 -0.00025 0.00022 0.00092
F2 0.00215 -0.00203 0.00043
F3 0.00088 -0.00030 -0.00015
F4 0.00008 -0.00058 0.00026
F5 -0.00054 0.00085 -0.00038
F6 0.00068 0.00024 0.00110
S1 0.14389 0.02080 0.00718
S2 -0.00195 -0.00124 0.00039
S3 0.00045 0.00010 0.00129
S4 -0.16244 0.01069 0.02259
S5 0.00155 -0.00132 -0.00092
S6 -0.00038 -0.00089 0.00117
S7 -0.00227 -0.03182 -0.01757
S8 0.00054 0.00056 -0.00082
S9 0.00003 -0.00050 0.00174
S10 0.00024 0.00042 0.00164
S11 -0.00039 0.00045 -0.00121
S12 -0.00030 -0.00027 -0.00158
S13 0.00082 0.00007 0.00006
S14 -0.00029 0.00037 -0.00129
S15 -0.00127 0.00101 0.00028
S16 0.01740 0.00145 -0.02160
S17 0.00000 -0.00100 -0.00074
S18 0.00118 -0.00074 0.00031
S19 0.00051 0.00021 0.00134
S20 0.00048 -0.00036 0.00146
S21 0.00049 0.00022 -0.00115
S22 0.00021 0.00068 -0.00191
S23 -0.00025 -0.00017 0.00137
S24 -0.00003 0.00001 -0.00097
Sb1 -0.00343 0.00207 0.00094
Sb2 -0.00057 -0.00014 -0.00060
Sb3 0.00241 0.00059 0.00655
Sb4 0.00147 -0.00018 0.00040
Sb5 -0.00016 0.00066 0.00170
Sb6 -0.00065 -0.00008 -0.00147
W1 -0.00015 0.00005 -0.00043
W2 0.00020 -0.00016 0.00033
W3 -0.00006 -0.00021 0.00015
W4 0.00003 -0.00004 -0.00029
W5 -0.00029 0.00012 -0.00043
W6 -0.00002 0.00018 -0.00010

S4 moved by -0.01500 0.00001 0.00000
F1 0.00043 0.00031 0.00023
F2 -0.00069 0.00081 -0.00013
F3 -0.00111 0.00076 0.00019
F4 -0.00021 -0.00055 -0.00164
F5 -0.00066 0.00019 -0.00037
F6 0.00007 -0.00008 -0.00084
S1 -0.13558 -0.02189 -0.00694
S2 0.00143 0.00081 0.00023
S3 0.00042 0.00008 0.00153
S4 0.15505 -0.00653 -0.02275
S5 -0.00025 0.00245 -0.00187
S6 -0.00037 -0.00103 0.00136
S7 0.00174 0.03228 0.01257
S8 0.00049 0.00050 -0.00101
S9 -0.00010 -0.00061 0.00164
S10 0.00030 0.00052 0.00153
S11 -0.00039 0.00046 -0.00131
S12 -0.00020 -0.00022 -0.00171
S13 -0.00069 -0.00030 0.00261
S14 -0.00031 0.00034 -0.00124
S15 -0.00130 0.00096 0.00030
S16 -0.01873 -0.00448 0.02165
S17 0.00003 -0.00107 -0.00053
S18 0.00121 -0.00067 0.00027
S19 -0.00012 -0.00023 0.00045
S20 0.00043 -0.00010 0.00109
S21 0.00044 0.00020 -0.00120
S22 0.00023 0.00073 -0.00187
S23 -0.00032 -0.00028 0.00087
S24 0.00003 0.00005 -0.00089
Sb1 0.00252 -0.00221 0.00063
Sb2 -0.00060 0.00005 -0.00142
Sb3 -0.00174 -0.00067 -0.00146
Sb4 -0.00054 -0.00094 -0.00186
Sb5 -0.00021 0.00093 0.00152
Sb6 0.00004 -0.00008 0.00051
W1 -0.00012 -0.00003 -0.00026
W2 -0.00029 0.00004 -0.00047
W3 0.00015 -0.00036 -0.00035
W4 -0.00024 -0.00019 0.00021
W5 -0.00012 0.00003 0.00049
W6 -0.00008 -0.00002 0.00024

S4 moved by 0.00005 0.01500 0.00000
F1 -0.00073 0.00026 0.00161
F2 0.00113 -0.00156 0.00046
F3 0.00063 0.00003 0.00150
F4 -0.00023 0.00091 0.00057
F5 -0.00061 0.00130 -0.00090
F6 0.00031 0.00138 0.00071
S1 0.00493 0.01700 -0.00290
S2 0.00157 0.00825 0.00095
S3 0.00041 0.00005 0.00150
S4 0.00962 -0.14443 0.10384
S5 0.00347 -0.00131 -0.00016
S6 -0.00038 -0.00109 0.00145
S7 -0.01668 0.01097 -0.00545
S8 0.00053 0.00062 -0.00064
S9 -0.00011 -0.00063 0.00177
S10 0.00021 0.00050 0.00139
S11 -0.00041 0.00043 -0.00132
S12 -0.00023 -0.00025 -0.00173
S13 0.00042 -0.00026 0.00045
S14 -0.00027 0.00035 -0.00120
S15 -0.00126 0.00105 0.00021
S16 -0.00252 0.09935 -0.08862
S17 -0.00004 -0.00107 -0.00060
S18 0.00118 -0.00068 0.00035
S19 0.00073 -0.00001 0.00220
S20 0.00037 -0.00011 0.00126
S21 0.00046 0.00022 -0.00127
S22 0.00023 0.00073 -0.00185
S23 -0.00032 -0.00014 0.00119
S24 0.00001 0.00002 -0.00105
Sb1 0.00027 -0.00046 -0.00445
Sb2 -0.00056 0.00050 -0.00134
Sb3 -0.00288 0.00085 0.00177
Sb4 0.00137 0.00891 -0.01000
Sb5 -0.00017 0.00067 0.00126
Sb6 -0.00023 -0.00198 -0.00156
W1 -0.00022 -0.00001 -0.00019
W2 -0.00032 -0.00012 0.00005
W3 0.00046 0.00004 -0.00011
W4 -0.00014 0.00006 0.00022
W5 0.00021 -0.00020 0.00027
W6 -0.00019 -0.00014 0.00035

S4 moved by -0.00005 -0.01500 0.00000
F1 0.00094 0.00030 -0.00046
F2 0.00034 0.00037 -0.00014
F3 -0.00092 0.00046 -0.00146
F4 0.00008 -0.00201 -0.00190
F5 -0.00060 -0.00025 0.00014
F6 0.00043 -0.00120 -0.00051
S1 -0.00657 -0.01572 0.00192
S2 -0.00207 -0.00854 -0.00037
S3 0.00045 0.00013 0.00132
S4 -0.00638 0.14023 -0.09802
S5 -0.00217 0.00254 -0.00260
S6 -0.00037 -0.00085 0.00108
S7 0.01586 -0.01015 0.00138
S8 0.00050 0.00044 -0.00118
S9 0.00004 -0.00048 0.00161
S10 0.00032 0.00044 0.00177
S11 -0.00037 0.00047 -0.00120
S12 -0.00027 -0.00024 -0.00157
S13 -0.00029 0.00004 0.00220
S14 -0.00033 0.00035 -0.00133
S15 -0.00131 0.00092 0.00036
S16 0.00084 -0.09749 0.08354
S17 0.00007 -0.00100 -0.00066
S18 0.00121 -0.00072 0.00023
S19 -0.00032 -0.00002 -0.00038
S20 0.00054 -0.00034 0.00128
S21 0.00047 0.00020 -0.00109
S22 0.00021 0.00068 -0.00192
S23 -0.00024 -0.00032 0.00103
S24 0.00000 0.00004 -0.00081
Sb1 -0.00113 0.00013 0.00599
Sb2 -0.00061 -0.00058 -0.00071
Sb3 0.00347 -0.00082 0.00313
Sb4 -0.00046 -0.00954 0.00825
Sb5 -0.00020 0.00092 0.00194
Sb6 -0.00034 0.00178 0.00059
W1 -0.00005 0.00004 -0.00049
W2 0.00022 0.00001 -0.00020
W3 -0.00037 -0.00062 -0.00006
W4 -0.00007 -0.00029 -0.00029
W5 -0.00062 0.00035 -0.00022
W6 0.00008 0.00030 -0.00021

S4 moved by 0.00206 0.00134 0.01480
F1 0.00097 0.00059 -0.00012
F2 0.00026 0.00025 -0.00039
F3 -0.00177 0.00101 -0.00131
F4 0.00079 -0.00131 -0.00031
F5 -0.00061 0.00026 -0.00055
F6 -0.00038 -0.00055 0.00049
S1 -0.00050 -0.00089 0.00971
S2 -0.00089 0.00003 -0.00143
S3 0.00044 0.00011 0.00129
S4 0.00308 0.08611 -0.09034
S5 0.00089 0.00160 -0.00106
S6 -0.00038 -0.00091 0.00113
S7 0.00447 -0.00843 -0.00452
S8 0.00049 0.00043 -0.00122
S9 -0.00003 -0.00064 0.00130
S10 0.00022 0.00034 0.00146
S11 -0.00038 0.00048 -0.00125
S12 -0.00030 -0.00024 -0.00161
S13 -0.00067 -0.00039 0.00352
S14 -0.00027 0.00036 -0.00108
S15 -0.00129 0.00092 0.00038
S16 -0.00658 -0.06765 0.08005
S17 0.00002 -0.00101 -0.00070
S18 0.00119 -0.00070 0.00023
S19 0.00142 0.00118 0.00306
S20 0.00036 -0.00028 0.00128
S21 0.00042 0.00023 -0.00109
S22 0.00022 0.00076 -0.00195
S23 -0.00045 -0.00022 0.00139
S24 -0.00001 0.00002 -0.00082
Sb1 0.00166 -0.00099 0.00700
Sb2 -0.00054 -0.00022 -0.00068
Sb3 -0.00176 -0.00020 0.00406
Sb4 0.00055 -0.01107 -0.00808
Sb5 -0.00021 0.00089 0.00196
Sb6 -0.00029 0.00061 0.00075
W1 -0.00015 0.00010 -0.00026
W2 -0.00022 0.00030 0.00038
W3 0.00053 -0.00053 -0.00082
W4 0.00028 -0.00021 -0.00038
W5 -0.00047 0.00008 0.00010
W6 -0.00008 -0.00021 0.00042

S4 moved by -0.00206 -0.00134 -0.01480
F1 -0.00074 -0.00003 0.00127
F2 0.00122 -0.00149 0.00070
F3 0.00153 -0.00054 0.00138
F4 -0.00096 0.00020 -0.00110
F5 -0.00059 0.00079 -0.00020
F6 0.00114 0.00072 -0.00034
S1 -0.00150 0.00200 -0.01067
S2 0.00039 -0.00058 0.00199
S3 0.00043 0.00008 0.00153
S4 0.00041 -0.08977 0.09241
S5 0.00029 -0.00028 -0.00176
S6 -0.00037 -0.00102 0.00140
S7 -0.00547 0.00947 0.00036
S8 0.00053 0.00063 -0.00061
S9 -0.00004 -0.00046 0.00207
S10 0.00033 0.00061 0.00170
S11 -0.00040 0.00043 -0.00127
S12 -0.00021 -0.00025 -0.00168
S13 0.00078 0.00015 -0.00083
S14 -0.00033 0.00034 -0.00145
S15 -0.00128 0.00106 0.00019
S16 0.00545 0.06916 -0.08187
S17 0.00000 -0.00106 -0.00057
S18 0.00121 -0.00070 0.00035
S19 -0.00097 -0.00114 -0.00114
S20 0.00054 -0.00018 0.00126
S21 0.00051 0.00019 -0.00126
S22 0.00022 0.00066 -0.00182
S23 -0.00012 -0.00025 0.00084
S24 0.00001 0.00005 -0.00105
Sb1 -0.00271 0.00078 -0.00549
Sb2 -0.00063 0.00014 -0.00134
Sb3 0.00234 0.00017 0.00096
Sb4 0.00030 0.01035 0.00679
Sb5 -0.00016 0.00069 0.00125
Sb6 -0.00027 -0.00083 -0.00171
W1 -0.00011 -0.00007 -0.00043
W2 0.00009 -0.00039 -0.00053
W3 -0.00041 -0.00003 0.00063
W4 -0.00047 -0.00004 0.00031
W5 0.00006 0.00004 -0.00005
W6 -0.00003 0.00037 -0.00025

S5 moved by 0.01500 -0.00001 0.00000
F1 0.00016 0.00038 0.00003
F2 0.00015 0.00119 0.00199
F3 -0.00013 0.00043 -0.00053
F4 0.00007 -0.00087 -0.00085
F5 -0.00078 0.00017 -0.00013
F6 0.00088 -0.00094 0.00062
S1 -0.00454 -0.00601 -0.00310
S2 0.03878 0.00092 0.00120
S3 0.00045 0.00010 0.00143
S4 0.00217 0.00325 -0.00015
S5 -0.11733 0.01495 0.00241
S6 -0.00035 -0.00094 0.00124
S7 0.00262 0.00031 0.00261
S8 0.00052 0.00051 -0.00093
S9 0.00061 -0.00097 0.00181
S10 0.00138 0.00097 0.00143
S11 -0.00039 0.00042 -0.00127
S12 -0.00022 -0.00028 -0.00165
S13 0.00005 -0.00008 0.00137
S14 -0.00030 0.00038 -0.00123
S15 -0.00129 0.00098 0.00029
S16 0.00322 -0.00961 -0.00593
S17 0.00001 -0.00102 -0.00053
S18 0.00121 -0.00069 0.00031
S19 0.00022 -0.00041 0.00130
S20 0.00047 0.00008 0.00160
S21 0.00047 0.00022 -0.00117
S22 0.00022 0.00071 -0.00191
S23 -0.00028 -0.00015 0.00111
S24 0.00002 0.00004 -0.00095
Sb1 -0.00067 -0.00253 0.00100
Sb2 -0.00059 -0.00024 -0.00103
Sb3 0.00361 0.00248 -0.00591
Sb4 0.07060 -0.00526 0.00483
Sb5 -0.00017 0.00086 0.00157
Sb6 -0.00065 0.00080 -0.00030
W1 0.00004 0.00024 -0.00086
W2 -0.00013 0.00002 0.00018
W3 0.00038 -0.00044 -0.00013
W4 -0.00004 -0.00006 0.00041
W5 -0.00026 0.00007 0.00010
W6 -0.00015 0.00002 -0.00029

S5 moved by -0.01500 0.00001 0.00000
F1 0.00007 0.00019 0.00110
F2 0.00135 -0.00233 -0.00156
F3 -0.00012 0.00006 0.00058
F4 -0.00022 -0.00026 -0.00050
F5 -0.00042 0.00088 -0.00062
F6 -0.00010 0.00108 -0.00037
S1 0.00325 0.00722 0.00213
S2 -0.03964 -0.00116 -0.00111
S3 0.00042 0.00008 0.00139
S4 0.00037 -0.00239 0.00001
S5 0.11075 -0.01255 -0.00478
S6 -0.00040 -0.00099 0.00129
S7 -0.00373 0.00060 -0.00683
S8 0.00050 0.00055 -0.00089
S9 -0.00068 -0.00015 0.00162
S10 -0.00086 -0.00002 0.00175
S11 -0.00039 0.00049 -0.00125
S12 -0.00028 -0.00022 -0.00165
S13 0.00007 -0.00014 0.00128
S14 -0.00030 0.00033 -0.00130
S15 -0.00127 0.00100 0.00029
S16 -0.00407 0.00644 0.00630
S17 0.00002 -0.00104 -0.00073
S18 0.00119 -0.00071 0.00028
S19 0.00019 0.00040 0.00050
S20 0.00044 -0.00054 0.00096
S21 0.00046 0.00019 -0.00118
S22 0.00023 0.00070 -0.00187
S23 -0.00029 -0.00030 0.00111
S24 -0.00002 0.00003 -0.00091
Sb1 -0.00035 0.00213 0.00054
Sb2 -0.00059 0.00016 -0.00101
Sb3 -0.00309 -0.00226 0.01063
Sb4 -0.06149 0.00326 -0.00590
Sb5 -0.00019 0.00073 0.00163
Sb6 0.00006 -0.00099 -0.00067
W1 -0.00031 -0.00023 0.00019
W2 0.00003 -0.00013 -0.00033
W3 -0.00030 -0.00012 -0.00005
W4 -0.00017 -0.00017 -0.00048
W5 -0.00015 0.00007 -0.00004
W6 0.00006 0.00014 0.00044

S5 moved by 0.00005 0.01500 0.00000
F1 -0.00090 0.00059 0.00178
F2 0.00102 0.00057 0.00555
F3 0.00073 0.00039 0.00134
F4 0.00036 0.00156 -0.00167
F5 -0.00055 0.00044 -0.00060
F6 -0.00153 0.00355 -0.00227
S1 -0.00231 0.00664 0.00247
S2 0.00079 -0.00168 0.00090
S3 0.00039 0.00008 0.00120
S4 -0.00062 -0.00147 0.00132
S5 0.01445 -0.08506 0.05574
S6 -0.00035 -0.00107 0.00128
S7 -0.00118 0.01331 -0.00893
S8 0.00042 0.00048 -0.00113
S9 -0.00097 0.00007 0.00069
S10 0.00006 0.00040 0.00165
S11 -0.00036 0.00044 -0.00130
S12 -0.00026 -0.00026 -0.00158
S13 0.00003 -0.00022 0.00131
S14 -0.00032 0.00039 -0.00123
S15 -0.00121 0.00086 0.00034
S16 -0.00502 0.00387 0.00222
S17 -0.00017 -0.00111 -0.00125
S18 0.00115 -0.00071 0.00015
S19 0.00030 -0.00031 0.00115
S20 0.00051 0.00015 0.00143
S21 0.00044 0.00024 -0.00125
S22 0.00022 0.00069 -0.00182
S23 -0.00016 -0.00019 0.00095
S24 0.00002 0.00008 -0.00084
Sb1 -0.00006 -0.00404 -0.00364
Sb2 -0.00038 0.00060 -0.00107
Sb3 -0.00297 0.05414 -0.04930
Sb4 -0.00098 0.00793 -0.00688
Sb5 -0.00026 0.00074 0.00209
Sb6 0.00053 -0.00176 0.00189
W1 -0.00032 0.00039 -0.00040
W2 -0.00003 -0.00009 -0.00019
W3 0.00006 -0.00061 -0.00060
W4 0.00004 0.00009 -0.00025
W5 -0.00021 0.00004 0.00008
W6 -0.00039 -0.00015 0.00070

S5 moved by -0.00005 -0.01500 0.00000
F1 0.00114 -0.00002 -0.00064
F2 0.00047 -0.00174 -0.00524
F3 -0.00100 0.00010 -0.00128
F4 -0.00050 -0.00266 0.00032
F5 -0.00066 0.00061 -0.00015
F6 0.00227 -0.00337 0.00248
S1 0.00086 -0.00518 -0.00338
S2 -0.00144 0.00117 -0.00036
S3 0.00047 0.00010 0.00162
S4 0.00315 0.00235 -0.00146
S5 -0.01222 0.08377 -0.05564
S6 -0.00040 -0.00086 0.00126
S7 0.00013 -0.01199 0.00450
S8 0.00060 0.00058 -0.00069
S9 0.00091 -0.00117 0.00272
S10 0.00049 0.00054 0.00150
S11 -0.00042 0.00047 -0.00122
S12 -0.00024 -0.00023 -0.00172
S13 0.00009 -0.00001 0.00135
S14 -0.00028 0.00032 -0.00131
S15 -0.00135 0.00111 0.00024
S16 0.00422 -0.00675 -0.00153
S17 0.00019 -0.00096 -0.00001
S18 0.00125 -0.00070 0.00043
S19 0.00011 0.00030 0.00064
S20 0.00040 -0.00061 0.00112
S21 0.00049 0.00018 -0.00110
S22 0.00023 0.00072 -0.00196
S23 -0.00040 -0.00027 0.00127
S24 -0.00002 -0.00002 -0.00102
Sb1 -0.00097 0.00369 0.00520
Sb2 -0.00078 -0.00068 -0.00097
Sb3 0.00298 -0.05232 0.05160
Sb4 0.00163 -0.00865 0.00533
Sb5 -0.00011 0.00085 0.00112
Sb6 -0.00110 0.00155 -0.00284
W1 0.00005 -0.00038 -0.00027
W2 -0.00007 -0.00002 0.00004
W3 0.00002 0.00005 0.00042
W4 -0.00024 -0.00032 0.00019
W5 -0.00019 0.00010 -0.00002
W6 0.00030 0.00031 -0.00056

S5 moved by 0.00206 0.00134 0.01480
F1 0.00005 0.00024 0.00019
F2 0.00108 0.00403 0.00980
F3 -0.00018 0.00031 -0.00047
F4 -0.00138 -0.00245 0.00040
F5 -0.00060 0.00101 -0.00024
F6 0.00300 -0.00338 0.00238
S1 -0.00232 0.00228 -0.00185
S2 0.00032 -0.00140 -0.00148
S3 0.00048 0.00012 0.00175
S4 0.00168 0.00183 0.00023
S5 -0.00985 0.04860 -0.07906
S6 -0.00039 -0.00096 0.00146
S7 0.00098 0.00056 -0.00374
S8 0.00062 0.00064 -0.00045
S9 0.00147 -0.00145 0.00314
S10 -0.00093 0.00061 0.00276
S11 -0.00044 0.00045 -0.00121
S12 -0.00023 -0.00024 -0.00166
S13 0.00018 -0.00007 0.00132
S14 -0.00030 0.00034 -0.00132
S15 -0.00137 0.00117 0.00016
S16 -0.00280 -0.00314 -0.00482
S17 0.00010 -0.00092 0.00014
S18 0.00126 -0.00067 0.00052
S19 0.00006 0.00009 0.00075
S20 0.00067 0.00028 0.00148
S21 0.00051 0.00022 -0.00122
S22 0.00025 0.00070 -0.00194
S23 -0.00033 -0.00035 0.00110
S24 -0.00003 -0.00001 -0.00107
Sb1 0.00004 -0.00193 0.00259
Sb2 -0.00088 -0.00045 -0.00146
Sb3 0.00284 -0.04479 0.06177
Sb4 0.00805 -0.00292 0.01307
Sb5 -0.00003 0.00085 0.00057
Sb6 -0.00118 0.00098 -0.00344
W1 -0.00009 -0.00001 -0.00022
W2 0.00001 0.00003 0.00008
W3 0.00014 -0.00018 0.00050
W4 -0.00006 -0.00032 -0.00004
W5 -0.00046 0.00001 0.00038
W6 0.00009 0.00029 -0.00084

S5 moved by -0.00206 -0.00134 -0.01480
F1 0.00017 0.00032 0.00098
F2 0.00041 -0.00541 -0.00985
F3 -0.00007 0.00017 0.00055
F4 0.00125 0.00137 -0.00176
F5 -0.00061 0.00004 -0.00051
F6 -0.00228 0.00360 -0.00218
S1 0.00098 -0.00107 0.00092
S2 -0.00097 0.00097 0.00200
S3 0.00039 0.00007 0.00107
S4 0.00082 -0.00101 -0.00035
S5 0.01195 -0.04993 0.07816
S6 -0.00036 -0.00097 0.00107
S7 -0.00201 0.00044 -0.00050
S8 0.00040 0.00042 -0.00137
S9 -0.00151 0.00031 0.00033
S10 0.00143 0.00034 0.00043
S11 -0.00034 0.00045 -0.00131
S12 -0.00027 -0.00026 -0.00164
S13 -0.00005 -0.00016 0.00133
S14 -0.00030 0.00037 -0.00121
S15 -0.00120 0.00081 0.00041
S16 0.00181 0.00032 0.00550
S17 -0.00007 -0.00115 -0.00141
S18 0.00113 -0.00074 0.00006
S19 0.00035 -0.00011 0.00105
S20 0.00024 -0.00072 0.00109
S21 0.00042 0.00020 -0.00113
S22 0.00020 0.00071 -0.00184
S23 -0.00024 -0.00010 0.00112
S24 0.00003 0.00008 -0.00079
Sb1 -0.00105 0.00157 -0.00115
Sb2 -0.00029 0.00038 -0.00059
Sb3 -0.00270 0.04734 -0.05853
Sb4 -0.00731 0.00222 -0.01438
Sb5 -0.00034 0.00074 0.00264
Sb6 0.00061 -0.00121 0.00250
W1 -0.00019 0.00003 -0.00047
W2 -0.00011 -0.00014 -0.00023
W3 -0.00005 -0.00040 -0.00067
W4 -0.00014 0.00010 -0.00005
W5 0.00005 0.00012 -0.00030
W6 -0.00018 -0.00012 0.00097

S6 moved by 0.01500 -0.00001 0.00000
F1 0.00028 0.00001 0.00039
F2 0.00057 -0.00096 0.00040
F3 0.00030 -0.00070 0.00048
F4 -0.00002 -0.00045 -0.00119
F5 -0.00119 0.00219 0.00131
F6 0.00035 0.00027 -0.00042
S1 -0.00067 0.00061 -0.00047
S2 -0.00028 -0.00024 0.00041
S3 0.00363 0.00003 0.00602
S4 0.00125 0.00041 -0.00006
S5 0.00066 0.00065 -0.00142
S6 -0.11012 0.01264 0.00427
S7 -0.00049 0.00050 -0.00214
S8 0.00393 -0.00701 -0.00672
S9 -0.00004 -0.00058 0.00170
S10 0.00026 0.00044 0.00156
S11 -0.00041 0.00065 -0.00097
S12 0.00068 0.00002 -0.00186
S13 0.00003 -0.00008 0.00138
S14 -0.00033 0.00038 -0.00126
S15 -0.00041 0.00368 0.00031
S16 -0.00045 -0.00143 0.00031
S17 0.03968 -0.00016 0.00085
S18 -0.00271 -0.00732 -0.00234
S19 0.00016 0.00001 0.00088
S20 0.00043 -0.00023 0.00126
S21 0.00042 0.00028 -0.00114
S22 0.00107 0.00049 -0.00173
S23 -0.00027 -0.00020 0.00105
S24 0.00005 -0.00031 -0.00049
Sb1 -0.00085 0.00070 0.00095
Sb2 0.00289 0.00197 -0.00898
Sb3 0.00031 -0.00018 0.00249
Sb4 0.00045 -0.00036 -0.00076
Sb5 0.06092 -0.00316 0.00662
Sb6 -0.00042 -0.00232 -0.00028
W1 -0.00005 0.00009 -0.00031
W2 -0.00012 -0.00034 -0.00007
W3 0.00020 -0.00014 0.00004
W4 0.00007 0.00024 0.00015
W5 0.00022 -0.00014 -0.00046
W6 0.00001 0.00006 0.00021

S6 moved by -0.01500 0.00001 0.00000
F1 -0.00003 0.00058 0.00075
F2 0.00092 -0.00026 -0.00008
F3 -0.00060 0.00123 -0.00044
F4 -0.00011 -0.00065 -0.00015
F5 -0.00002 -0.00122 -0.00216
F6 0.00038 -0.00009 0.00066
S1 -0.00069 0.00060 -0.00049
S2 -0.00027 -0.00027 0.00021
S3 -0.00268 0.00021 -0.00327
S4 0.00126 0.00042 -0.00006
S5 0.00062 0.00060 -0.00137
S6 0.11715 -0.01573 -0.00216
S7 -0.00052 0.00048 -0.00217
S8 -0.00298 0.00840 0.00519
S9 -0.00003 -0.00053 0.00168
S10 0.00028 0.00050 0.00161
S11 -0.00038 0.00026 -0.00156
S12 -0.00115 -0.00051 -0.00145
S13 0.00009 -0.00014 0.00127
S14 -0.00026 0.00033 -0.00127
S15 -0.00218 -0.00173 0.00028
S16 -0.00046 -0.00140 0.00035
S17 -0.03935 -0.00217 -0.00158
S18 0.00505 0.00592 0.00293
S19 0.00024 -0.00003 0.00092
S20 0.00047 -0.00023 0.00129
S21 0.00051 0.00014 -0.00122
S22 -0.00063 0.00094 -0.00211
S23 -0.00029 -0.00025 0.00116
S24 -0.00004 0.00037 -0.00137
Sb1 -0.00016 -0.00104 0.00058
Sb2 -0.00396 -0.00223 0.00720
Sb3 0.00031 0.00022 0.00249
Sb4 0.00044 -0.00049 -0.00071
Sb5 -0.06943 0.00593 -0.00380
Sb6 -0.00015 0.00220 -0.00071
W1 -0.00022 -0.00007 -0.00038
W2 0.00001 0.00022 -0.00009
W3 -0.00010 -0.00043 -0.00023
W4 -0.00029 -0.00046 -0.00023
W5 -0.00061 0.00028 0.00052
W6 -0.00012 0.00010 -0.00007

S6 moved by 0.00005 0.01500 0.00000
F1 0.00052 0.00236 -0.00040
F2 0.00081 -0.00067 -0.00008
F3 -0.00191 0.00358 -0.00223
F4 -0.00107 -0.00025 0.00052
F5 -0.00032 0.00172 0.00501
F6 0.00121 0.00023 0.00139
S1 -0.00073 0.00059 -0.00061
S2 -0.00046 -0.00032 -0.00032
S3 -0.00018 0.01244 -0.00538
S4 0.00133 0.00029 0.00000
S5 0.00067 0.00052 -0.00139
S6 0.01293 -0.08440 0.05613
S7 -0.00055 0.00048 -0.00236
S8 -0.00416 0.00581 0.00100
S9 -0.00002 -0.00058 0.00177
S10 0.00026 0.00043 0.00165
S11 -0.00043 0.00087 -0.00103
S12 -0.00045 -0.00022 -0.00157
S13 0.00008 -0.00010 0.00138
S14 -0.00038 0.00015 -0.00121
S15 -0.00310 -0.00093 0.00160
S16 -0.00054 -0.00146 0.00012
S17 0.00121 -0.00246 -0.00012
S18 -0.00037 0.00525 0.00320
S19 0.00022 0.00002 0.00097
S20 0.00046 -0.00028 0.00127
S21 0.00055 0.00019 -0.00133
S22 -0.00077 0.00121 -0.00330
S23 -0.00033 -0.00021 0.00100
S24 0.00013 -0.00024 -0.00071
Sb1 0.00027 -0.00180 0.00306
Sb2 -0.00344 0.05235 -0.05029
Sb3 0.00051 0.00066 0.00244
Sb4 0.00037 -0.00049 -0.00027
Sb5 -0.00167 0.00921 -0.00432
Sb6 0.00017 -0.00395 -0.00482
W1 -0.00034 0.00023 -0.00049
W2 -0.00032 -0.00046 -0.00011
W3 0.00000 -0.00033 -0.00015
W4 -0.00010 0.00043 0.00035
W5 -0.00008 0.00000 -0.00038
W6 0.00004 0.00013 -0.00002

S6 moved by -0.00005 -0.01500 0.00000
F1 -0.00029 -0.00179 0.00155
F2 0.00069 -0.00056 0.00042
F3 0.00166 -0.00310 0.00230
F4 0.00092 -0.00086 -0.00186
F5 -0.00088 -0.00073 -0.00574
F6 -0.00046 -0.00005 -0.00116
S1 -0.00062 0.00061 -0.00035
S2 -0.00009 -0.00018 0.00095
S3 0.00107 -0.01260 0.00833
S4 0.00118 0.00054 -0.00012
S5 0.00062 0.00073 -0.00140
S6 -0.01462 0.08498 -0.05648
S7 -0.00047 0.00050 -0.00195
S8 0.00507 -0.00470 -0.00285
S9 -0.00005 -0.00053 0.00161
S10 0.00028 0.00052 0.00151
S11 -0.00035 0.00004 -0.00149
S12 -0.00005 -0.00027 -0.00172
S13 0.00004 -0.00012 0.00128
S14 -0.00021 0.00055 -0.00132
S15 0.00051 0.00285 -0.00100
S16 -0.00037 -0.00138 0.00055
S17 -0.00109 0.00041 -0.00107
S18 0.00286 -0.00691 -0.00267
S19 0.00018 -0.00004 0.00083
S20 0.00045 -0.00018 0.00129
S21 0.00038 0.00022 -0.00103
S22 0.00120 0.00019 -0.00051
S23 -0.00023 -0.00024 0.00122
S24 -0.00012 0.00031 -0.00114
Sb1 -0.00129 0.00148 -0.00155
Sb2 0.00289 -0.05417 0.05093
Sb3 0.00011 -0.00062 0.00254
Sb4 0.00052 -0.00036 -0.00121
Sb5 0.00153 -0.00775 0.00760
Sb6 -0.00073 0.00377 0.00381
W1 0.00006 -0.00021 -0.00019
W2 0.00021 0.00034 -0.00003
W3 0.00010 -0.00024 -0.00004
W4 -0.00012 -0.00065 -0.00044
W5 -0.00032 0.00014 0.00044
W6 -0.00014 0.00002 0.00016

S6 moved by 0.00206 0.00134 0.01480
F1 -0.00116 -0.00159 0.00162
F2 0.00075 -0.00016 0.00031
F3 0.00238 -0.00311 0.00220
F4 -0.00012 -0.00059 -0.00108
F5 -0.00027 0.00526 0.00952
F6 0.00031 0.00017 -0.00040
S1 -0.00061 0.00064 -0.00027
S2 -0.00019 -0.00013 0.00110
S3 0.00193 -0.00006 -0.00032
S4 0.00117 0.00058 -0.00019
S5 0.00063 0.00063 -0.00120
S6 -0.01196 0.05025 -0.07939
S7 -0.00046 0.00051 -0.00184
S8 -0.00180 -0.00105 -0.00599
S9 -0.00008 -0.00057 0.00159
S10 0.00030 0.00053 0.00153
S11 -0.00054 0.00061 -0.00138
S12 -0.00080 -0.00011 -0.00095
S13 0.00001 -0.00007 0.00124
S14 -0.00025 0.00044 -0.00129
S15 -0.00087 0.00234 0.00063
S16 -0.00035 -0.00133 0.00077
S17 0.00067 -0.00235 -0.00215
S18 -0.00038 0.00091 -0.00115
S19 0.00020 -0.00007 0.00079
S20 0.00040 -0.00021 0.00121
S21 0.00045 -0.00002 -0.00122
S22 0.00158 -0.00010 0.00021
S23 -0.00022 -0.00022 0.00109
S24 -0.00005 0.00020 -0.00098
Sb1 -0.00136 0.00093 -0.00212
Sb2 0.00266 -0.04761 0.06069
Sb3 0.00002 -0.00039 0.00207
Sb4 0.00060 -0.00036 -0.00172
Sb5 0.00729 -0.00172 0.01508
Sb6 0.00025 -0.00183 0.00140
W1 -0.00016 -0.00005 0.00015
W2 0.00007 0.00014 -0.00003
W3 0.00008 -0.00018 -0.00007
W4 -0.00012 -0.00030 -0.00078
W5 -0.00007 0.00003 0.00067
W6 0.00008 0.00002 0.00060

S6 moved by -0.00206 -0.00134 -0.01480
F1 0.00138 0.00214 -0.00046
F2 0.00074 -0.00106 0.00002
F3 -0.00262 0.00356 -0.00212
F4 -0.00001 -0.00051 -0.00028
F5 -0.00094 -0.00405 -0.00989
F6 0.00043 0.00001 0.00061
S1 -0.00074 0.00056 -0.00068
S2 -0.00036 -0.00037 -0.00047
S3 -0.00105 0.00023 0.00308
S4 0.00134 0.00025 0.00007
S5 0.00066 0.00062 -0.00159
S6 0.01039 -0.04956 0.08000
S7 -0.00056 0.00047 -0.00247
S8 0.00291 0.00210 0.00415
S9 0.00001 -0.00054 0.00178
S10 0.00024 0.00041 0.00163
S11 -0.00024 0.00029 -0.00116
S12 0.00032 -0.00039 -0.00237
S13 0.00011 -0.00016 0.00142
S14 -0.00035 0.00027 -0.00124
S15 -0.00169 -0.00035 -0.00005
S16 -0.00055 -0.00150 -0.00011
S17 -0.00055 0.00021 0.00099
S18 0.00276 -0.00231 0.00171
S19 0.00020 0.00005 0.00101
S20 0.00051 -0.00025 0.00134
S21 0.00048 0.00043 -0.00113
S22 -0.00117 0.00154 -0.00412
S23 -0.00035 -0.00024 0.00113
S24 0.00006 -0.00013 -0.00088
Sb1 0.00033 -0.00124 0.00362
Sb2 -0.00334 0.04500 -0.06096
Sb3 0.00060 0.00042 0.00292
Sb4 0.00029 -0.00048 0.00025
Sb5 -0.00752 0.00316 -0.01203
Sb6 -0.00084 0.00166 -0.00229
W1 -0.00010 0.00007 -0.00084
W2 -0.00017 -0.00025 -0.00012
W3 0.00002 -0.00039 -0.00012
W4 -0.00010 0.00007 0.00072
W5 -0.00034 0.00011 -0.00062
W6 -0.00018 0.00014 -0.00046

S7 moved by 0.01500 -0.00001 0.00000
F1 0.00055 0.00038 0.00005
F2 0.00084 -0.00051 0.00040
F3 -0.00038 0.00027 0.00001
F4 0.00015 -0.00072 -0.00091
F5 -0.00062 0.00038 -0.00026
F6 0.00047 0.00001 0.00061
S1 0.02095 0.00632 -0.00132
S2 -0.00141 0.00344 0.00598
S3 0.00040 0.00008 0.00148
S4 -0.00064 -0.01580 0.00667
S5 0.00393 -0.00014 -0.00028
S6 -0.00036 -0.00101 0.00132
S7 -0.03812 0.01872 -0.00498
S8 0.00056 0.00055 -0.00090
S9 -0.00002 -0.00058 0.00163
S10 0.00042 0.00063 0.00140
S11 -0.00039 0.00046 -0.00127
S12 -0.00026 -0.00026 -0.00162
S13 0.00012 -0.00001 0.00120
S14 -0.00030 0.00036 -0.00126
S15 -0.00127 0.00097 0.00029
S16 0.00405 -0.00591 -0.00164
S17 -0.00003 -0.00107 -0.00087
S18 0.00119 -0.00067 0.00028
S19 0.00020 -0.00009 0.00086
S20 0.00113 -0.00085 0.00358
S21 0.00047 0.00023 -0.00119
S22 0.00020 0.00071 -0.00190
S23 -0.00044 -0.00114 -0.00130
S24 0.00000 0.00003 -0.00092
Sb1 -0.00042 -0.00139 0.00136
Sb2 -0.00045 -0.00003 -0.00128
Sb3 0.01031 -0.00303 -0.00680
Sb4 0.00048 -0.00035 0.00069
Sb5 -0.00023 0.00073 0.00167
Sb6 -0.00067 -0.00006 -0.00051
W1 -0.00015 -0.00005 -0.00018
W2 -0.00018 -0.00015 -0.00053
W3 0.00011 -0.00029 0.00002
W4 -0.00010 -0.00020 0.00018
W5 -0.00003 0.00002 0.00018
W6 -0.00004 0.00006 0.00006

S7 moved by -0.01500 0.00001 0.00000
F1 -0.00032 0.00019 0.00110
F2 0.00065 -0.00065 -0.00007
F3 0.00012 0.00022 0.00004
F4 -0.00028 -0.00038 -0.00046
F5 -0.00059 0.00066 -0.00048
F6 0.00026 0.00018 -0.00042
S1 -0.02208 -0.00593 0.00073
S2 0.00089 -0.00396 -0.00540
S3 0.00046 0.00011 0.00134
S4 0.00337 0.01674 -0.00692
S5 -0.00242 0.00120 -0.00255
S6 -0.00039 -0.00093 0.00122
S7 0.03670 -0.01704 -0.00020
S8 0.00046 0.00051 -0.00092
S9 -0.00005 -0.00053 0.00174
S10 0.00012 0.00033 0.00176
S11 -0.00039 0.00045 -0.00125
S12 -0.00025 -0.00023 -0.00167
S13 0.00000 -0.00021 0.00145
S14 -0.00030 0.00035 -0.00127
S15 -0.00130 0.00100 0.00029
S16 -0.00500 0.00312 0.00229
S17 0.00006 -0.00100 -0.00039
S18 0.00121 -0.00073 0.00030
S19 0.00020 0.00007 0.00094
S20 -0.00023 0.00039 -0.00101
S21 0.00046 0.00019 -0.00116
S22 0.00024 0.00070 -0.00188
S23 -0.00011 0.00068 0.00351
S24 0.00001 0.00003 -0.00094
Sb1 -0.00059 0.00103 0.00020
Sb2 -0.00072 -0.00006 -0.00077
Sb3 -0.00981 0.00332 0.01252
Sb4 0.00029 -0.00060 -0.00215
Sb5 -0.00013 0.00087 0.00153
Sb6 0.00010 -0.00013 -0.00043
W1 -0.00012 0.00007 -0.00050
W2 0.00008 0.00004 0.00037
W3 -0.00002 -0.00028 -0.00021
W4 -0.00011 -0.00002 -0.00026
W5 -0.00037 0.00012 -0.00010
W6 -0.00007 0.00010 0.00008

S7 moved by 0.00005 0.01500 0.00000
F1 0.00036 0.00033 0.00025
F2 0.00087 -0.00231 -0.00047
F3 -0.00007 0.00027 -0.00005
F4 -0.00001 -0.00084 -0.00070
F5 -0.00067 0.00048 -0.00042
F6 0.00063 0.00022 0.00057
S1 0.01015 0.19381 -0.01861
S2 0.00591 0.00697 0.00395
S3 0.00042 0.00010 0.00146
S4 -0.03098 0.01124 -0.00565
S5 0.00036 0.01326 -0.00237
S6 -0.00036 -0.00097 0.00128
S7 0.01843 -0.23222 -0.00515
S8 0.00051 0.00058 -0.00089
S9 0.00003 -0.00068 0.00160
S10 0.00032 0.00075 0.00126
S11 -0.00039 0.00045 -0.00121
S12 -0.00027 -0.00026 -0.00170
S13 0.00005 -0.00006 0.00128
S14 -0.00029 0.00032 -0.00125
S15 -0.00127 0.00094 0.00031
S16 0.00141 -0.00064 0.00485
S17 0.00002 -0.00094 -0.00063
S18 0.00119 -0.00069 0.00028
S19 0.00017 0.00009 0.00117
S20 -0.00023 -0.00009 -0.00004
S21 0.00043 0.00018 -0.00109
S22 0.00026 0.00069 -0.00190
S23 -0.00114 0.00035 0.00258
S24 0.00002 0.00000 -0.00095
Sb1 -0.00089 0.00116 0.00183
Sb2 -0.00047 -0.00004 -0.00105
Sb3 -0.00032 0.00982 0.02140
Sb4 -0.00298 -0.00359 -0.00070
Sb5 -0.00023 0.00073 0.00168
Sb6 -0.00045 0.00009 -0.00037
W1 -0.00026 -0.00006 -0.00052
W2 -0.00009 0.00034 0.00085
W3 0.00006 -0.00025 -0.00038
W4 0.00001 -0.00004 -0.00041
W5 -0.00027 0.00033 0.00005
W6 0.00003 0.00017 -0.00014

S7 moved by -0.00005 -0.01500 0.00000
F1 -0.00011 0.00023 0.00088
F2 0.00061 0.00096 0.00081
F3 -0.00021 0.00022 0.00009
F4 -0.00011 -0.00027 -0.00065
F5 -0.00054 0.00058 -0.00033
F6 0.00010 -0.00004 -0.00035
S1 -0.01345 -0.17585 0.01642
S2 -0.00665 -0.00758 -0.00336
S3 0.00045 0.00009 0.00135
S4 0.03311 -0.00998 0.00545
S5 0.00061 -0.01202 -0.00025
S6 -0.00039 -0.00095 0.00124
S7 -0.01690 0.21651 0.00363
S8 0.00051 0.00048 -0.00094
S9 -0.00010 -0.00043 0.00178
S10 0.00023 0.00018 0.00192
S11 -0.00039 0.00045 -0.00131
S12 -0.00023 -0.00023 -0.00159
S13 0.00006 -0.00016 0.00137
S14 -0.00031 0.00038 -0.00127
S15 -0.00129 0.00103 0.00027
S16 -0.00244 -0.00201 -0.00412
S17 0.00000 -0.00112 -0.00066
S18 0.00121 -0.00072 0.00030
S19 0.00024 -0.00011 0.00064
S20 0.00113 -0.00034 0.00258
S21 0.00050 0.00023 -0.00126
S22 0.00018 0.00072 -0.00188
S23 0.00056 -0.00082 -0.00038
S24 -0.00002 0.00007 -0.00091
Sb1 -0.00012 -0.00146 -0.00025
Sb2 -0.00069 -0.00003 -0.00096
Sb3 0.00110 -0.01021 -0.01801
Sb4 0.00413 0.00272 -0.00087
Sb5 -0.00014 0.00084 0.00156
Sb6 -0.00013 -0.00030 -0.00058
W1 -0.00001 0.00007 -0.00017
W2 -0.00002 -0.00044 -0.00099
W3 0.00003 -0.00032 0.00017
W4 -0.00022 -0.00019 0.00035
W5 -0.00014 -0.00020 0.00002
W6 -0.00014 -0.00001 0.00028

S7 moved by 0.00206 0.00134 0.01480
F1 0.00019 0.00055 0.00029
F2 0.00101 0.00387 0.00045
F3 0.00015 0.00041 0.00029
F4 -0.00002 -0.00080 -0.00152
F5 -0.00074 -0.00015 -0.00009
F6 0.00040 0.00003 -0.00052
S1 0.02018 -0.00433 0.01986
S2 0.00653 0.00605 -0.00197
S3 0.00049 0.00016 0.00193
S4 -0.01661 -0.00422 0.00034
S5 0.00576 -0.00509 -0.00298
S6 -0.00035 -0.00117 0.00161
S7 -0.00681 -0.01951 -0.12983
S8 0.00053 0.00049 -0.00082
S9 0.00008 -0.00072 0.00123
S10 0.00024 0.00029 0.00129
S11 -0.00042 0.00048 -0.00136
S12 -0.00017 -0.00025 -0.00160
S13 0.00005 0.00024 0.00080
S14 -0.00030 0.00032 -0.00133
S15 -0.00139 0.00106 0.00019
S16 0.00496 -0.00508 0.00292
S17 0.00016 -0.00114 0.00070
S18 0.00129 -0.00060 0.00044
S19 -0.00013 0.00001 0.00082
S20 0.00207 -0.00183 0.00470
S21 0.00050 0.00023 -0.00140
S22 0.00013 0.00066 -0.00166
S23 -0.00204 0.00233 0.00740
S24 -0.00002 -0.00021 -0.00100
Sb1 -0.00083 -0.00343 0.00180
Sb2 -0.00090 -0.00041 -0.00198
Sb3 -0.01163 0.03292 0.09487
Sb4 -0.00172 -0.00433 0.00387
Sb5 -0.00004 0.00141 0.00055
Sb6 -0.00027 0.00116 -0.00022
W1 -0.00029 0.00025 0.00067
W2 0.00001 0.00029 0.00065
W3 0.00034 -0.00038 0.00025
W4 0.00010 0.00054 -0.00061
W5 -0.00042 0.00001 0.00063
W6 -0.00004 -0.00011 0.00028

S7 moved by -0.00206 -0.00134 -0.01480
F1 0.00003 0.00001 0.00088
F2 0.00048 -0.00518 -0.00013
F3 -0.00040 0.00007 -0.00022
F4 -0.00012 -0.00029 0.00017
F5 -0.00047 0.00121 -0.00066
F6 0.00032 0.00017 0.00070
S1 -0.02165 0.00475 -0.02068
S2 -0.00719 -0.00670 0.00256
S3 0.00038 0.00003 0.00088
S4 0.01939 0.00500 -0.00040
S5 -0.00439 0.00611 0.00025
S6 -0.00040 -0.00076 0.00093
S7 0.00507 0.02434 0.12888
S8 0.00049 0.00057 -0.00100
S9 -0.00015 -0.00040 0.00214
S10 0.00030 0.00065 0.00186
S11 -0.00036 0.00043 -0.00116
S12 -0.00033 -0.00024 -0.00169
S13 0.00008 -0.00044 0.00185
S14 -0.00029 0.00039 -0.00120
S15 -0.00117 0.00091 0.00038
S16 -0.00585 0.00219 -0.00228
S17 -0.00014 -0.00093 -0.00197
S18 0.00110 -0.00081 0.00014
S19 0.00053 -0.00003 0.00098
S20 -0.00111 0.00131 -0.00204
S21 0.00043 0.00018 -0.00096
S22 0.00031 0.00075 -0.00211
S23 0.00141 -0.00273 -0.00494
S24 0.00003 0.00026 -0.00086
Sb1 -0.00019 0.00317 -0.00030
Sb2 -0.00027 0.00034 -0.00005
Sb3 0.01293 -0.03550 -0.09376
Sb4 0.00255 0.00353 -0.00537
Sb5 -0.00033 0.00017 0.00266
Sb6 -0.00030 -0.00139 -0.00074
W1 0.00002 -0.00022 -0.00133
W2 -0.00013 -0.00040 -0.00079
W3 -0.00024 -0.00019 -0.00043
W4 -0.00032 -0.00074 0.00053
W5 0.00000 0.00012 -0.00055
W6 -0.00006 0.00027 -0.00014

S8 moved by 0.01500 -0.00001 0.00000
F1 0.00198 -0.00198 -0.00101
F2 0.00092 -0.00052 0.00011
F3 0.00165 0.00261 0.00138
F4 0.00281 0.00042 -0.00644
F5 -0.00211 -0.00064 -0.00076
F6 0.00511 -0.00200 0.00827
S1 -0.00074 0.00057 -0.00049
S2 -0.00018 -0.00025 0.00035
S3 0.00509 0.00189 0.00597
S4 0.00128 0.00043 -0.00009
S5 0.00065 0.00054 -0.00127
S6 0.00306 -0.00566 -0.00121
S7 -0.00046 0.00049 -0.00214
S8 -0.05380 0.01769 -0.01069
S9 -0.00004 -0.00055 0.00165
S10 0.00028 0.00047 0.00160
S11 -0.00035 0.00043 -0.00116
S12 -0.00009 -0.00020 -0.00170
S13 0.00007 -0.00011 0.00130
S14 -0.00025 0.00019 -0.00108
S15 0.01709 -0.00159 -0.00717
S16 -0.00021 -0.00138 0.00040
S17 -0.00129 -0.00198 -0.00147
S18 0.00181 -0.01509 0.01211
S19 0.00021 -0.00002 0.00089
S20 0.00046 -0.00023 0.00127
S21 0.00041 0.00022 -0.00133
S22 0.00005 0.00073 -0.00170
S23 -0.00029 -0.00024 0.00114
S24 -0.00005 0.00008 -0.00106
Sb1 -0.00366 -0.00040 0.00095
Sb2 -0.00112 0.00004 -0.00223
Sb3 -0.00017 0.00054 0.00220
Sb4 0.00043 -0.00046 -0.00084
Sb5 0.00948 0.00256 0.00486
Sb6 0.01244 0.00352 -0.00040
W1 -0.00024 -0.00004 -0.00032
W2 0.00002 0.00005 -0.00008
W3 0.00002 -0.00020 0.00015
W4 -0.00002 -0.00013 0.00010
W5 -0.00030 0.00007 -0.00011
W6 0.00004 0.00014 0.00003

S8 moved by -0.01500 0.00001 0.00000
F1 -0.00177 0.00260 0.00219
F2 0.00057 -0.00066 0.00020
F3 -0.00190 -0.00207 -0.00131
F4 -0.00302 -0.00154 0.00524
F5 0.00090 0.00159 -0.00002
F6 -0.00429 0.00213 -0.00790
S1 -0.00061 0.00064 -0.00047
S2 -0.00038 -0.00026 0.00029
S3 -0.00429 -0.00170 -0.00319
S4 0.00123 0.00040 -0.00004
S5 0.00063 0.00071 -0.00151
S6 -0.00385 0.00360 0.00369
S7 -0.00056 0.00049 -0.00216
S8 0.05472 -0.01669 0.00733
S9 -0.00004 -0.00056 0.00172
S10 0.00026 0.00048 0.00156
S11 -0.00044 0.00048 -0.00136
S12 -0.00040 -0.00029 -0.00158
S13 0.00005 -0.00011 0.00135
S14 -0.00035 0.00052 -0.00144
S15 -0.01972 0.00275 0.00843
S16 -0.00070 -0.00144 0.00028
S17 0.00125 -0.00015 0.00008
S18 0.00070 0.01403 -0.01152
S19 0.00019 0.00000 0.00091
S20 0.00045 -0.00023 0.00128
S21 0.00052 0.00019 -0.00102
S22 0.00039 0.00068 -0.00208
S23 -0.00027 -0.00021 0.00108
S24 0.00005 -0.00001 -0.00080
Sb1 0.00265 -0.00002 0.00050
Sb2 -0.00006 -0.00018 0.00021
Sb3 0.00079 -0.00047 0.00276
Sb4 0.00046 -0.00039 -0.00066
Sb5 -0.00979 -0.00053 -0.00111
Sb6 -0.01286 -0.00331 -0.00033
W1 -0.00002 0.00006 -0.00036
W2 -0.00012 -0.00016 -0.00006
W3 0.00007 -0.00037 -0.00034
W4 -0.00019 -0.00010 -0.00016
W5 -0.00011 0.00008 0.00017
W6 -0.00014 0.00002 0.00012

S8 moved by 0.00005 0.01500 0.00000
F1 0.00049 0.00248 0.00054
F2 0.00077 0.00001 0.00011
F3 -0.00011 0.00196 -0.00011
F4 -0.00148 -0.00138 0.00237
F5 -0.00183 -0.00107 -0.00223
F6 0.00224 -0.00114 0.00384
S1 -0.00068 0.00054 -0.00045
S2 -0.00027 -0.00027 0.00044
S3 -0.00425 0.00095 -0.00155
S4 0.00128 0.00050 -0.00017
S5 0.00063 0.00058 -0.00129
S6 -0.00797 0.00420 0.00026
S7 -0.00049 0.00054 -0.00221
S8 0.01774 -0.16877 0.04157
S9 -0.00007 -0.00055 0.00164
S10 0.00029 0.00051 0.00152
S11 -0.00056 0.00033 -0.00127
S12 0.00032 -0.00017 -0.00066
S13 0.00007 -0.00012 0.00129
S14 -0.00024 0.00040 -0.00118
S15 0.00064 0.10387 -0.08239
S16 -0.00043 -0.00135 0.00061
S17 0.00027 0.00289 -0.00851
S18 -0.01183 0.00888 -0.00232
S19 0.00020 -0.00004 0.00083
S20 0.00046 -0.00021 0.00130
S21 0.00029 0.00022 -0.00102
S22 0.00002 0.00066 -0.00181
S23 -0.00025 -0.00026 0.00109
S24 0.00013 0.00031 -0.00097
Sb1 -0.00062 -0.00226 0.00007
Sb2 0.00026 -0.00477 -0.00028
Sb3 0.00018 0.00040 0.00244
Sb4 0.00048 -0.00059 -0.00103
Sb5 0.00406 0.04503 0.05209
Sb6 0.00077 0.00776 -0.00234
W1 0.00017 -0.00013 -0.00027
W2 -0.00009 -0.00004 0.00005
W3 0.00000 -0.00025 -0.00027
W4 -0.00047 -0.00008 0.00005
W5 -0.00019 0.00034 -0.00010
W6 0.00005 0.00006 0.00028

S8 moved by -0.00005 -0.01500 0.00000
F1 -0.00018 -0.00187 0.00064
F2 0.00072 -0.00125 0.00022
F3 -0.00021 -0.00148 0.00018
F4 0.00139 0.00029 -0.00387
F5 0.00065 0.00216 0.00156
F6 -0.00156 0.00136 -0.00377
S1 -0.00067 0.00066 -0.00052
S2 -0.00028 -0.00023 0.00018
S3 0.00505 -0.00060 0.00440
S4 0.00122 0.00032 0.00005
S5 0.00066 0.00068 -0.00151
S6 0.00741 -0.00632 0.00226
S7 -0.00053 0.00044 -0.00210
S8 -0.01614 0.16779 -0.03495
S9 0.00000 -0.00056 0.00173
S10 0.00025 0.00043 0.00165
S11 -0.00021 0.00057 -0.00124
S12 -0.00083 -0.00033 -0.00264
S13 0.00006 -0.00010 0.00137
S14 -0.00037 0.00030 -0.00134
S15 -0.00406 -0.09698 0.07706
S16 -0.00048 -0.00149 0.00003
S17 -0.00026 -0.00517 0.00738
S18 0.01428 -0.01019 0.00270
S19 0.00020 0.00002 0.00098
S20 0.00045 -0.00025 0.00125
S21 0.00064 0.00020 -0.00133
S22 0.00042 0.00075 -0.00197
S23 -0.00032 -0.00020 0.00113
S24 -0.00012 -0.00024 -0.00088
Sb1 -0.00040 0.00199 0.00148
Sb2 -0.00148 0.00475 -0.00187
Sb3 0.00044 -0.00039 0.00256
Sb4 0.00042 -0.00025 -0.00042
Sb5 -0.00435 -0.04614 -0.05126
Sb6 -0.00132 -0.00819 0.00152
W1 -0.00045 0.00016 -0.00042
W2 -0.00002 -0.00008 -0.00021
W3 0.00009 -0.00032 0.00007
W4 0.00027 -0.00015 -0.00013
W5 -0.00022 -0.00021 0.00017
W6 -0.00016 0.00011 -0.00014

S8 moved by 0.00206 0.00134 0.01480
F1 -0.00076 0.00355 0.00253
F2 0.00081 0.00174 0.00005
F3 0.00108 0.00391 0.00147
F4 -0.00108 -0.00066 0.00732
F5 -0.00043 -0.00531 0.00013
F6 0.00373 -0.00186 0.01231
S1 -0.00072 0.00054 -0.00025
S2 -0.00034 -0.00029 0.00052
S3 -0.00121 0.00484 0.00418
S4 0.00136 0.00069 -0.00042
S5 0.00062 0.00039 -0.00089
S6 -0.00645 0.00081 -0.00356
S7 -0.00049 0.00052 -0.00207
S8 -0.01430 0.02452 -0.15224
S9 -0.00009 -0.00055 0.00162
S10 0.00036 0.00051 0.00144
S11 -0.00055 0.00035 -0.00140
S12 0.00072 -0.00002 -0.00069
S13 0.00000 -0.00012 0.00111
S14 -0.00072 0.00040 -0.00064
S15 -0.01901 -0.07367 0.08226
S16 -0.00036 -0.00112 0.00146
S17 -0.00210 -0.01100 -0.00713
S18 0.03002 -0.00633 0.00326
S19 0.00023 -0.00008 0.00076
S20 0.00042 -0.00021 0.00126
S21 0.00064 0.00024 -0.00136
S22 -0.00013 0.00054 -0.00191
S23 -0.00018 -0.00027 0.00095
S24 -0.00029 0.00015 -0.00162
Sb1 -0.00092 -0.00450 -0.00307
Sb2 -0.00059 -0.00389 0.00222
Sb3 -0.00004 0.00151 0.00141
Sb4 0.00055 -0.00096 -0.00197
Sb5 0.00871 0.05810 0.06563
Sb6 0.00216 0.00738 -0.01375
W1 0.00010 -0.00036 -0.00019
W2 0.00026 -0.00006 0.00043
W3 -0.00024 -0.00032 -0.00001
W4 -0.00056 -0.00015 0.00060
W5 -0.00023 0.00066 -0.00035
W6 0.00002 0.00035 0.00058

S8 moved by -0.00206 -0.00134 -0.01480
F1 0.00102 -0.00291 -0.00136
F2 0.00068 -0.00294 0.00027
F3 -0.00133 -0.00336 -0.00139
F4 0.00102 -0.00041 -0.00847
F5 -0.00074 0.00629 -0.00085
F6 -0.00302 0.00202 -0.01183
S1 -0.00063 0.00066 -0.00070
S2 -0.00021 -0.00021 0.00011
S3 0.00201 -0.00464 -0.00145
S4 0.00115 0.00014 0.00029
S5 0.00066 0.00086 -0.00190
S6 0.00572 -0.00269 0.00614
S7 -0.00053 0.00046 -0.00224
S8 0.01537 -0.02566 0.15467
S9 0.00002 -0.00056 0.00176
S10 0.00018 0.00043 0.00172
S11 -0.00022 0.00056 -0.00112
S12 -0.00122 -0.00047 -0.00260
S13 0.00012 -0.00010 0.00155
S14 0.00011 0.00030 -0.00188
S15 0.01594 0.07994 -0.08464
S16 -0.00054 -0.00171 -0.00078
S17 0.00210 0.00904 0.00590
S18 -0.02737 0.00505 -0.00271
S19 0.00017 0.00006 0.00105
S20 0.00048 -0.00025 0.00129
S21 0.00028 0.00018 -0.00100
S22 0.00057 0.00088 -0.00186
S23 -0.00038 -0.00019 0.00127
S24 0.00031 -0.00009 -0.00023
Sb1 -0.00011 0.00411 0.00455
Sb2 -0.00057 0.00384 -0.00423
Sb3 0.00065 -0.00146 0.00355
Sb4 0.00034 0.00010 0.00049
Sb5 -0.00897 -0.05901 -0.06402
Sb6 -0.00267 -0.00756 0.01259
W1 -0.00038 0.00038 -0.00048
W2 -0.00036 -0.00005 -0.00058
W3 0.00033 -0.00025 -0.00018
W4 0.00035 -0.00008 -0.00067
W5 -0.00018 -0.00054 0.00042
W6 -0.00013 -0.00018 -0.00044

S9 moved by 0.01500 -0.00001 0.00000
F1 0.00012 0.00028 0.00053
F2 0.00075 -0.00061 0.00015
F3 -0.00015 0.00025 -0.00003
F4 -0.00008 -0.00055 -0.00072
F5 -0.00062 0.00067 -0.00057
F6 0.00042 0.00006 0.00010
S1 -0.00077 0.00065 -0.00043
S2 0.00006 0.00042 -0.00092
S3 0.00045 0.00005 0.00137
S4 0.00132 0.00034 -0.00006
S5 0.00128 -0.00031 0.00011
S6 -0.00038 -0.00095 0.00122
S7 -0.00050 0.00055 -0.00205
S8 0.00051 0.00050 -0.00096
S9 -0.19527 0.00054 -0.00224
S10 0.01935 0.00199 0.00177
S11 0.00191 -0.00493 -0.00389
S12 -0.00407 0.00167 0.00102
S13 -0.00136 0.00109 0.00073
S14 0.00192 0.00566 -0.00385
S15 -0.00128 0.00096 0.00031
S16 -0.00063 -0.00171 0.00010
S17 0.00001 -0.00102 -0.00067
S18 0.00119 -0.00069 0.00029
S19 0.02018 -0.00223 0.00152
S20 -0.00081 -0.00133 0.00058
S21 -0.00262 0.00023 -0.00109
S22 0.00044 0.00072 -0.00218
S23 -0.00046 -0.00024 0.00104
S24 -0.00377 -0.00176 0.00161
Sb1 -0.00046 -0.00013 0.00088
Sb2 -0.00060 -0.00002 -0.00087
Sb3 0.00002 -0.00004 0.00260
Sb4 0.00156 0.00039 -0.00177
Sb5 -0.00024 0.00080 0.00176
Sb6 -0.00031 -0.00022 -0.00034
W1 0.04025 0.02783 0.02851
W2 -0.00276 0.00461 -0.00107
W3 0.04109 -0.02863 0.02944
W4 -0.00308 -0.00488 -0.00102
W5 0.00085 0.00007 -0.00046
W6 0.08651 -0.00008 -0.05049

S9 moved by -0.01500 0.00001 0.00000
F1 0.00011 0.00028 0.00063
F2 0.00074 -0.00061 0.00017
F3 -0.00011 0.00023 0.00009
F4 -0.00006 -0.00055 -0.00063
F5 -0.00059 0.00038 -0.00017
F6 0.00032 0.00012 0.00012
S1 -0.00058 0.00055 -0.00053
S2 -0.00061 -0.00092 0.00154
S3 0.00041 0.00013 0.00144
S4 0.00119 0.00049 -0.00006
S5 0.00000 0.00157 -0.00290
S6 -0.00037 -0.00098 0.00131
S7 -0.00052 0.00043 -0.00226
S8 0.00051 0.00057 -0.00086
S9 0.19855 -0.00167 0.00010
S10 -0.01884 -0.00059 0.00149
S11 -0.00282 0.00603 0.00143
S12 0.00347 -0.00207 -0.00429
S13 0.00148 -0.00118 0.00191
S14 -0.00265 -0.00515 0.00138
S15 -0.00129 0.00101 0.00027
S16 -0.00028 -0.00113 0.00056
S17 0.00001 -0.00105 -0.00059
S18 0.00120 -0.00071 0.00028
S19 -0.01979 0.00176 0.00038
S20 0.00172 0.00075 0.00195
S21 0.00356 0.00018 -0.00143
S22 -0.00001 0.00069 -0.00156
S23 -0.00012 -0.00021 0.00118
S24 0.00368 0.00174 -0.00345
Sb1 -0.00055 -0.00019 0.00063
Sb2 -0.00057 -0.00005 -0.00118
Sb3 0.00060 0.00008 0.00237
Sb4 -0.00065 -0.00122 0.00024
Sb5 -0.00013 0.00079 0.00144
Sb6 -0.00027 0.00001 -0.00062
W1 -0.04025 -0.02734 -0.02839
W2 0.00272 -0.00485 0.00093
W3 -0.04074 0.02758 -0.02883
W4 0.00293 0.00478 0.00095
W5 -0.00123 0.00007 0.00058
W6 -0.09013 0.00027 0.05437

S9 moved by 0.00005 0.01500 0.00000
F1 0.00010 0.00028 0.00060
F2 0.00075 -0.00063 0.00015
F3 -0.00011 0.00023 0.00006
F4 -0.00007 -0.00054 -0.00067
F5 -0.00060 0.00053 -0.00036
F6 0.00037 0.00010 0.00013
S1 -0.00069 0.00048 -0.00032
S2 -0.00033 -0.00017 0.00030
S3 0.00043 0.00013 0.00141
S4 0.00131 0.00034 -0.00015
S5 0.00023 0.00124 -0.00229
S6 -0.00040 -0.00099 0.00126
S7 -0.00053 0.00036 -0.00230
S8 0.00051 0.00053 -0.00090
S9 -0.00140 -0.19906 0.00241
S10 -0.00151 0.00536 0.00423
S11 0.00515 -0.00350 0.00115
S12 -0.00209 0.00212 0.00090
S13 -0.00099 0.01408 -0.00175
S14 -0.00553 -0.00361 -0.00339
S15 -0.00130 0.00100 0.00028
S16 -0.00044 -0.00151 0.00032
S17 0.00002 -0.00103 -0.00063
S18 0.00119 -0.00067 0.00033
S19 0.00213 0.00472 -0.00195
S20 0.00153 0.01415 0.00400
S21 0.00040 -0.00309 -0.00100
S22 0.00023 0.00117 -0.00190
S23 -0.00034 -0.00149 0.00115
S24 0.00181 0.00234 -0.00344
Sb1 -0.00050 -0.00016 0.00068
Sb2 -0.00058 -0.00005 -0.00103
Sb3 0.00032 -0.00011 0.00217
Sb4 0.00073 -0.00061 -0.00179
Sb5 -0.00018 0.00074 0.00155
Sb6 -0.00029 -0.00012 -0.00051
W1 0.02690 0.07308 0.05249
W2 0.00606 0.00162 -0.00334
W3 -0.02597 0.07203 -0.05136
W4 -0.00628 0.00161 0.00334
W5 -0.00012 0.00238 0.00000
W6 0.00012 0.01672 0.00014

S9 moved by -0.00005 -0.01500 0.00000
F1 0.00013 0.00028 0.00055
F2 0.00075 -0.00059 0.00017
F3 -0.00014 0.00025 0.00000
F4 -0.00006 -0.00056 -0.00068
F5 -0.00060 0.00052 -0.00039
F6 0.00037 0.00008 0.00010
S1 -0.00066 0.00073 -0.00063
S2 -0.00022 -0.00033 0.00033
S3 0.00043 0.00005 0.00141
S4 0.00120 0.00049 0.00003
S5 0.00105 0.00001 -0.00052
S6 -0.00035 -0.00094 0.00128
S7 -0.00049 0.00061 -0.00201
S8 0.00051 0.00053 -0.00092
S9 -0.00214 0.19798 -0.00469
S10 0.00206 -0.00445 -0.00108
S11 -0.00575 0.00431 -0.00363
S12 0.00162 -0.00261 -0.00418
S13 0.00112 -0.01485 0.00451
S14 0.00511 0.00442 0.00090
S15 -0.00127 0.00097 0.00029
S16 -0.00047 -0.00133 0.00034
S17 0.00000 -0.00104 -0.00063
S18 0.00120 -0.00074 0.00024
S19 -0.00170 -0.00469 0.00373
S20 -0.00061 -0.01407 -0.00136
S21 0.00051 0.00351 -0.00154
S22 0.00021 0.00025 -0.00183
S23 -0.00022 0.00104 0.00108
S24 -0.00177 -0.00227 0.00160
Sb1 -0.00051 -0.00016 0.00084
Sb2 -0.00058 -0.00002 -0.00101
Sb3 0.00030 0.00014 0.00281
Sb4 0.00016 -0.00024 0.00035
Sb5 -0.00019 0.00085 0.00165
Sb6 -0.00029 -0.00009 -0.00045
W1 -0.02582 -0.07070 -0.05035
W2 -0.00630 -0.00186 0.00323
W3 0.02741 -0.07494 0.05399
W4 0.00594 -0.00172 -0.00338
W5 -0.00024 -0.00225 0.00008
W6 0.00031 -0.01656 -0.00023

S9 moved by 0.00206 0.00134 0.01480
F1 0.00017 0.00027 0.00047
F2 0.00074 -0.00055 0.00007
F3 -0.00018 0.00026 -0.00008
F4 -0.00005 -0.00065 -0.00073
F5 -0.00061 0.00036 -0.00025
F6 0.00035 0.00001 0.00005
S1 -0.00088 0.00057 -0.00053
S2 -0.00012 -0.00060 0.00122
S3 0.00043 0.00001 0.00160
S4 0.00132 0.00048 -0.00047
S5 0.00078 -0.00043 0.00017
S6 -0.00037 -0.00089 0.00115
S7 -0.00056 0.00040 -0.00259
S8 0.00048 0.00048 -0.00098
S9 -0.02911 -0.01520 -0.24604
S10 0.00297 -0.00169 -0.01013
S11 0.00316 0.00188 -0.00072
S12 -0.00337 0.00270 -0.00070
S13 -0.00093 0.00436 -0.00665
S14 0.00213 -0.00165 -0.00108
S15 -0.00130 0.00106 0.00024
S16 -0.00030 -0.00146 0.00023
S17 0.00006 -0.00099 -0.00071
S18 0.00109 -0.00060 0.00053
S19 0.00357 0.00317 -0.01137
S20 -0.00017 -0.00235 -0.00620
S21 0.00034 -0.00016 0.02933
S22 0.00059 0.00075 -0.00438
S23 -0.00031 -0.00037 0.00122
S24 -0.00286 -0.00242 -0.00045
Sb1 -0.00054 -0.00013 0.00104
Sb2 -0.00065 -0.00027 -0.00103
Sb3 0.00016 0.00033 0.00292
Sb4 -0.00117 -0.00158 0.00174
Sb5 -0.00021 0.00081 0.00187
Sb6 -0.00027 0.00013 -0.00038
W1 0.03723 0.06183 0.08735
W2 -0.00100 -0.00166 0.00518
W3 0.03330 -0.05018 0.07929
W4 -0.00214 0.00185 0.00607
W5 -0.00008 0.00031 0.00237
W6 -0.04170 0.00179 0.07134

S9 moved by -0.00206 -0.00134 -0.01480
F1 0.00006 0.00029 0.00067
F2 0.00075 -0.00067 0.00025
F3 -0.00008 0.00023 0.00013
F4 -0.00008 -0.00045 -0.00064
F5 -0.00060 0.00069 -0.00051
F6 0.00038 0.00018 0.00015
S1 -0.00047 0.00063 -0.00043
S2 -0.00042 0.00012 -0.00064
S3 0.00044 0.00018 0.00121
S4 0.00119 0.00035 0.00035
S5 0.00049 0.00173 -0.00305
S6 -0.00038 -0.00104 0.00137
S7 -0.00045 0.00058 -0.00172
S8 0.00055 0.00058 -0.00085
S9 0.02738 0.01301 0.24196
S10 -0.00245 0.00257 0.01316
S11 -0.00394 -0.00103 -0.00178
S12 0.00288 -0.00321 -0.00254
S13 0.00106 -0.00450 0.00921
S14 -0.00277 0.00240 -0.00146
S15 -0.00127 0.00091 0.00034
S16 -0.00061 -0.00138 0.00043
S17 -0.00003 -0.00108 -0.00056
S18 0.00130 -0.00080 0.00005
S19 -0.00321 -0.00315 0.01306
S20 0.00109 0.00181 0.00863
S21 0.00058 0.00056 -0.03071
S22 -0.00015 0.00067 0.00058
S23 -0.00025 -0.00008 0.00098
S24 0.00287 0.00250 -0.00138
Sb1 -0.00047 -0.00019 0.00051
Sb2 -0.00052 0.00019 -0.00099
Sb3 0.00045 -0.00031 0.00207
Sb4 0.00210 0.00076 -0.00319
Sb5 -0.00016 0.00078 0.00136
Sb6 -0.00030 -0.00034 -0.00054
W1 -0.03539 -0.05812 -0.08472
W2 0.00102 0.00158 -0.00533
W3 -0.03171 0.04695 -0.07722
W4 0.00204 -0.00212 -0.00612
W5 -0.00038 -0.00016 -0.00227
W6 0.03953 -0.00163 -0.06983

S10 moved by 0.01500 -0.00001 0.00000
F1 0.00007 0.00028 0.00073
F2 0.00074 -0.00066 0.00020
F3 -0.00007 0.00021 0.00020
F4 -0.00011 -0.00051 -0.00055
F5 -0.00060 0.00056 -0.00030
F6 0.00041 0.00012 0.00023
S1 -0.00072 0.00045 -0.00043
S2 -0.00024 -0.00053 0.00056
S3 0.00042 0.00011 0.00148
S4 0.00122 0.00036 -0.00011
S5 0.00176 0.00041 -0.00274
S6 -0.00039 -0.00097 0.00130
S7 -0.00036 0.00053 -0.00221
S8 0.00052 0.00055 -0.00082
S9 0.01904 -0.00262 0.00200
S10 -0.19547 -0.00030 -0.00417
S11 -0.00349 0.00047 -0.00114
S12 0.00211 -0.00556 -0.00436
S13 -0.00014 -0.00004 0.00145
S14 -0.00420 -0.00143 0.00116
S15 -0.00126 0.00100 0.00032
S16 -0.00035 -0.00086 0.00109
S17 -0.00002 -0.00105 -0.00058
S18 0.00124 -0.00066 0.00022
S19 -0.00094 0.00144 0.00028
S20 0.02012 0.00176 0.00205
S21 0.00271 0.00557 -0.00375
S22 -0.00368 0.00257 0.00061
S23 -0.00175 -0.00135 0.00057
S24 0.00030 0.00003 -0.00125
Sb1 -0.00056 -0.00011 0.00041
Sb2 -0.00056 -0.00003 -0.00113
Sb3 0.00034 -0.00017 0.00226
Sb4 0.00014 0.00031 0.00039
Sb5 -0.00014 0.00078 0.00151
Sb6 -0.00030 -0.00019 -0.00079
W1 0.08859 -0.00020 -0.05176
W2 0.00108 -0.00002 -0.00062
W3 -0.00285 0.00427 -0.00095
W4 0.04046 0.02746 0.02972
W5 -0.00304 -0.00444 -0.00088
W6 0.03993 -0.02753 0.02980

S10 moved by -0.01500 0.00001 0.00000
F1 0.00016 0.00028 0.00042
F2 0.00075 -0.00056 0.00013
F3 -0.00019 0.00027 -0.00013
F4 -0.00003 -0.00059 -0.00080
F5 -0.00061 0.00048 -0.00045
F6 0.00033 0.00006 -0.00001
S1 -0.00064 0.00076 -0.00052
S2 -0.00032 0.00003 0.00007
S3 0.00044 0.00007 0.00134
S4 0.00128 0.00047 -0.00001
S5 -0.00047 0.00085 -0.00007
S6 -0.00036 -0.00096 0.00123
S7 -0.00066 0.00044 -0.00210
S8 0.00051 0.00051 -0.00100
S9 -0.01915 0.00107 0.00149
S10 0.19944 0.00126 0.00175
S11 0.00273 0.00044 -0.00154
S12 -0.00275 0.00527 0.00113
S13 0.00025 -0.00018 0.00120
S14 0.00350 0.00205 -0.00368
S15 -0.00131 0.00098 0.00026
S16 -0.00056 -0.00199 -0.00044
S17 0.00004 -0.00102 -0.00069
S18 0.00115 -0.00074 0.00036
S19 0.00134 -0.00133 0.00149
S20 -0.01924 -0.00176 0.00060
S21 -0.00191 -0.00534 0.00146
S22 0.00403 -0.00107 -0.00437
S23 0.00118 0.00077 0.00164
S24 -0.00031 0.00003 -0.00058
Sb1 -0.00045 -0.00022 0.00110
Sb2 -0.00061 -0.00005 -0.00091
Sb3 0.00028 0.00021 0.00272
Sb4 0.00077 -0.00116 -0.00186
Sb5 -0.00023 0.00081 0.00169
Sb6 -0.00028 -0.00002 -0.00016
W1 -0.09247 0.00020 0.05483
W2 -0.00117 -0.00009 0.00052
W3 0.00300 -0.00498 0.00077
W4 -0.04039 -0.02723 -0.02899
W5 0.00270 0.00471 0.00095
W6 -0.03976 0.02725 -0.02887

S10 moved by 0.00005 0.01500 0.00000
F1 0.00008 0.00028 0.00065
F2 0.00075 -0.00058 0.00019
F3 -0.00009 0.00023 0.00011
F4 -0.00009 -0.00053 -0.00063
F5 -0.00060 0.00054 -0.00032
F6 0.00039 0.00009 0.00017
S1 -0.00067 0.00055 -0.00020
S2 -0.00022 -0.00040 0.00050
S3 0.00043 0.00008 0.00143
S4 0.00120 0.00045 -0.00019
S5 0.00114 0.00055 -0.00132
S6 -0.00041 -0.00101 0.00134
S7 -0.00036 0.00078 -0.00239
S8 0.00050 0.00057 -0.00087
S9 0.00132 0.00436 -0.00110
S10 -0.00296 -0.19931 -0.00387
S11 -0.00037 -0.00276 -0.00146
S12 0.00530 -0.00431 0.00070
S13 0.00014 -0.00140 0.00130
S14 0.00164 0.00273 -0.00374
S15 -0.00129 0.00100 0.00031
S16 -0.00039 -0.00127 0.00071
S17 -0.00002 -0.00106 -0.00058
S18 0.00118 -0.00068 0.00030
S19 -0.00094 0.01382 -0.00189
S20 -0.00106 0.00442 0.00416
S21 -0.00470 -0.00361 -0.00354
S22 -0.00152 0.00304 0.00074
S23 0.00074 0.01478 0.00391
S24 0.00005 0.00052 -0.00097
Sb1 -0.00052 -0.00014 0.00061
Sb2 -0.00057 0.00001 -0.00112
Sb3 0.00040 -0.00015 0.00259
Sb4 0.00066 -0.00026 0.00069
Sb5 -0.00015 0.00077 0.00127
Sb6 -0.00029 -0.00013 -0.00063
W1 0.00052 0.01735 -0.00013
W2 -0.00005 0.00250 0.00008
W3 0.00609 0.00120 -0.00345
W4 0.02666 0.07345 0.05389
W5 -0.00655 0.00192 0.00362
W6 -0.02536 0.07160 -0.05089

S10 moved by -0.00005 -0.01500 0.00000
F1 0.00015 0.00028 0.00050
F2 0.00075 -0.00064 0.00014
F3 -0.00017 0.00026 -0.00005
F4 -0.00005 -0.00056 -0.00072
F5 -0.00061 0.00051 -0.00042
F6 0.00035 0.00009 0.00006
S1 -0.00069 0.00065 -0.00076
S2 -0.00032 -0.00010 0.00012
S3 0.00044 0.00011 0.00139
S4 0.00130 0.00038 0.00007
S5 0.00014 0.00071 -0.00146
S6 -0.00034 -0.00092 0.00120
S7 -0.00066 0.00021 -0.00192
S8 0.00052 0.00049 -0.00095
S9 -0.00138 -0.00542 0.00446
S10 0.00007 0.20027 0.00139
S11 -0.00041 0.00367 -0.00125
S12 -0.00562 0.00372 -0.00395
S13 -0.00001 0.00118 0.00136
S14 -0.00219 -0.00203 0.00123
S15 -0.00128 0.00098 0.00027
S16 -0.00052 -0.00155 -0.00004
S17 0.00004 -0.00101 -0.00069
S18 0.00121 -0.00073 0.00028
S19 0.00136 -0.01437 0.00379
S20 0.00199 -0.00493 -0.00162
S21 0.00581 0.00413 0.00122
S22 0.00200 -0.00162 -0.00449
S23 -0.00129 -0.01468 -0.00159
S24 -0.00005 -0.00046 -0.00084
Sb1 -0.00049 -0.00018 0.00090
Sb2 -0.00060 -0.00009 -0.00093
Sb3 0.00022 0.00018 0.00239
Sb4 0.00023 -0.00057 -0.00217
Sb5 -0.00022 0.00081 0.00193
Sb6 -0.00029 -0.00008 -0.00034
W1 -0.00027 -0.01733 -0.00079
W2 -0.00001 -0.00261 -0.00022
W3 -0.00613 -0.00190 0.00330
W4 -0.02554 -0.07137 -0.05116
W5 0.00601 -0.00166 -0.00351
W6 0.02657 -0.07381 0.05387

S10 moved by 0.00206 0.00134 0.01480
F1 0.00016 0.00028 0.00053
F2 0.00074 -0.00076 0.00007
F3 -0.00018 0.00024 -0.00003
F4 0.00001 -0.00047 -0.00079
F5 -0.00059 0.00058 -0.00046
F6 0.00028 0.00017 -0.00003
S1 -0.00068 0.00049 -0.00040
S2 -0.00046 -0.00059 0.00049
S3 0.00050 0.00008 0.00158
S4 0.00130 0.00022 -0.00019
S5 0.00068 0.00067 -0.00041
S6 -0.00041 -0.00090 0.00122
S7 -0.00065 0.00020 -0.00241
S8 0.00053 0.00047 -0.00104
S9 0.00282 0.00226 -0.01049
S10 -0.03080 -0.02061 -0.24783
S11 -0.00153 0.00022 0.02859
S12 0.00317 0.00079 -0.00101
S13 0.00007 -0.00028 0.00141
S14 -0.00324 -0.00229 -0.00080
S15 -0.00125 0.00093 0.00035
S16 -0.00050 -0.00061 0.00125
S17 0.00002 -0.00096 -0.00076
S18 0.00120 -0.00065 0.00032
S19 -0.00052 0.00476 -0.00688
S20 0.00376 -0.00228 -0.01044
S21 0.00299 -0.00186 -0.00120
S22 -0.00294 0.00362 -0.00074
S23 -0.00114 -0.00169 -0.00626
S24 0.00033 0.00007 -0.00329
Sb1 -0.00051 -0.00006 0.00089
Sb2 -0.00057 -0.00014 -0.00090
Sb3 0.00065 -0.00007 0.00287
Sb4 0.00145 0.00137 0.00185
Sb5 -0.00008 0.00073 0.00182
Sb6 -0.00027 -0.00021 -0.00023
W1 -0.04254 0.00180 0.07213
W2 0.00009 0.00022 0.00219
W3 -0.00109 -0.00181 0.00538
W4 0.03849 0.06334 0.08915
W5 -0.00232 0.00208 0.00593
W6 0.03303 -0.04937 0.07855

S10 moved by -0.00206 -0.00134 -0.01480
F1 0.00007 0.00029 0.00061
F2 0.00075 -0.00046 0.00025
F3 -0.00008 0.00024 0.00007
F4 -0.00013 -0.00063 -0.00057
F5 -0.00061 0.00046 -0.00030
F6 0.00045 0.00002 0.00024
S1 -0.00068 0.00072 -0.00057
S2 -0.00009 0.00011 0.00012
S3 0.00036 0.00011 0.00124
S4 0.00121 0.00061 0.00007
S5 0.00060 0.00059 -0.00242
S6 -0.00034 -0.00103 0.00131
S7 -0.00036 0.00079 -0.00189
S8 0.00050 0.00059 -0.00080
S9 -0.00294 -0.00333 0.01374
S10 0.02972 0.02052 0.24357
S11 0.00071 0.00068 -0.03014
S12 -0.00367 -0.00135 -0.00228
S13 0.00005 0.00006 0.00122
S14 0.00266 0.00303 -0.00169
S15 -0.00132 0.00104 0.00023
S16 -0.00041 -0.00227 -0.00063
S17 0.00000 -0.00111 -0.00051
S18 0.00120 -0.00075 0.00025
S19 0.00094 -0.00471 0.00859
S20 -0.00290 0.00176 0.01284
S21 -0.00210 0.00231 -0.00115
S22 0.00338 -0.00222 -0.00299
S23 0.00059 0.00113 0.00834
S24 -0.00033 -0.00001 0.00141
Sb1 -0.00050 -0.00027 0.00066
Sb2 -0.00060 0.00006 -0.00113
Sb3 -0.00004 0.00011 0.00212
Sb4 -0.00059 -0.00227 -0.00335
Sb5 -0.00028 0.00085 0.00140
Sb6 -0.00031 0.00001 -0.00069
W1 0.04026 -0.00181 -0.07154
W2 -0.00025 -0.00033 -0.00232
W3 0.00131 0.00126 -0.00557
W4 -0.03654 -0.05975 -0.08573
W5 0.00202 -0.00199 -0.00583
W6 -0.03169 0.04692 -0.07619

S11 moved by 0.01500 -0.00001 0.00000
F1 0.00017 0.00027 0.00045
F2 0.00074 -0.00064 0.00010
F3 -0.00018 0.00025 -0.00007
F4 -0.00001 -0.00055 -0.00079
F5 -0.00060 0.00051 -0.00048
F6 0.00031 0.00011 -0.00002
S1 -0.00070 0.00061 -0.00052
S2 -0.00027 -0.00024 0.00026
S3 0.00131 -0.00079 0.00370
S4 0.00126 0.00039 -0.00005
S5 0.00065 0.00066 -0.00145
S6 -0.00039 -0.00101 0.00112
S7 -0.00051 0.00049 -0.00219
S8 0.00056 0.00035 -0.00107
S9 0.00227 0.00479 0.00443
S10 -0.00283 0.00050 0.00095
S11 -0.19652 0.00108 0.00064
S12 0.01980 0.00157 -0.00163
S13 0.00040 -0.00011 0.00172
S14 -0.00179 0.00150 -0.00056
S15 -0.00152 0.00089 0.00027
S16 -0.00045 -0.00145 0.00025
S17 0.00001 -0.00100 -0.00062
S18 0.00149 -0.00080 0.00071
S19 -0.00367 -0.00183 -0.00165
S20 0.00281 -0.00575 0.00377
S21 0.01969 -0.00134 -0.00155
S22 -0.00116 -0.00023 -0.00111
S23 -0.00412 0.00144 -0.00127
S24 -0.00021 -0.00001 -0.00098
Sb1 -0.00050 -0.00012 0.00104
Sb2 -0.00051 -0.00010 -0.00039
Sb3 0.00031 -0.00001 0.00259
Sb4 0.00049 -0.00037 -0.00062
Sb5 -0.00035 0.00090 0.00166
Sb6 -0.00027 -0.00006 -0.00018
W1 0.08818 -0.00015 0.05207
W2 0.00127 -0.00002 0.00049
W3 -0.00299 0.00427 0.00063
W4 0.04069 0.02758 -0.03078
W5 -0.00309 -0.00440 0.00084
W6 0.04026 -0.02722 -0.02972

S11 moved by -0.01500 0.00001 0.00000
F1 0.00006 0.00030 0.00070
F2 0.00075 -0.00059 0.00022
F3 -0.00008 0.00023 0.00013
F4 -0.00012 -0.00055 -0.00056
F5 -0.00060 0.00054 -0.00027
F6 0.00043 0.00008 0.00024
S1 -0.00066 0.00059 -0.00044
S2 -0.00028 -0.00027 0.00037
S3 -0.00046 0.00096 -0.00083
S4 0.00125 0.00044 -0.00007
S5 0.00064 0.00059 -0.00134
S6 -0.00036 -0.00092 0.00141
S7 -0.00051 0.00049 -0.00212
S8 0.00047 0.00071 -0.00075
S9 -0.00247 -0.00609 -0.00112
S10 0.00339 0.00044 0.00238
S11 0.19909 -0.00019 0.00247
S12 -0.02035 -0.00160 -0.00177
S13 -0.00029 -0.00012 0.00090
S14 0.00119 -0.00066 -0.00195
S15 -0.00105 0.00108 0.00031
S16 -0.00046 -0.00138 0.00042
S17 0.00001 -0.00107 -0.00065
S18 0.00091 -0.00061 -0.00014
S19 0.00398 0.00172 0.00344
S20 -0.00203 0.00549 -0.00128
S21 -0.01879 0.00130 -0.00092
S22 0.00159 0.00151 -0.00265
S23 0.00346 -0.00180 0.00348
S24 0.00020 0.00007 -0.00087
Sb1 -0.00051 -0.00020 0.00048
Sb2 -0.00066 0.00002 -0.00165
Sb3 0.00030 0.00005 0.00240
Sb4 0.00040 -0.00048 -0.00085
Sb5 -0.00001 0.00068 0.00154
Sb6 -0.00031 -0.00014 -0.00077
W1 -0.09198 0.00018 -0.05650
W2 -0.00136 -0.00009 -0.00069
W3 0.00314 -0.00499 -0.00082
W4 -0.04059 -0.02733 0.02985
W5 0.00274 0.00469 -0.00078
W6 -0.04008 0.02692 0.02904

S11 moved by 0.00005 0.01500 0.00000
F1 0.00010 0.00029 0.00061
F2 0.00074 -0.00060 0.00016
F3 -0.00013 0.00027 0.00004
F4 -0.00010 -0.00055 -0.00064
F5 -0.00061 0.00048 -0.00037
F6 0.00040 0.00009 0.00015
S1 -0.00066 0.00057 -0.00048
S2 -0.00028 -0.00028 0.00037
S3 -0.00035 0.00005 0.00035
S4 0.00125 0.00039 -0.00003
S5 0.00061 0.00061 -0.00139
S6 -0.00018 -0.00054 0.00137
S7 -0.00051 0.00049 -0.00213
S8 0.00048 0.00041 -0.00100
S9 -0.00542 -0.00438 0.00427
S10 0.00027 -0.00274 0.00173
S11 -0.00222 -0.19958 0.00263
S12 -0.00227 0.00435 -0.00446
S13 0.00004 0.00043 0.00132
S14 -0.00127 0.01487 0.00170
S15 -0.00135 0.00098 0.00024
S16 -0.00044 -0.00139 0.00036
S17 0.00006 -0.00093 -0.00073
S18 0.00117 -0.00073 0.00033
S19 0.00200 0.00235 0.00340
S20 0.00594 -0.00437 -0.00121
S21 0.00243 0.00492 0.00138
S22 0.00165 0.01529 -0.00522
S23 -0.00186 0.00197 -0.00137
S24 -0.00005 -0.00127 -0.00086
Sb1 -0.00050 -0.00018 0.00071
Sb2 -0.00062 -0.00039 -0.00121
Sb3 0.00031 0.00006 0.00249
Sb4 0.00044 -0.00037 -0.00086
Sb5 -0.00026 0.00077 0.00214
Sb6 -0.00029 -0.00007 -0.00059
W1 0.00042 0.01759 0.00030
W2 -0.00001 0.00269 -0.00009
W3 0.00608 0.00130 0.00331
W4 0.02673 0.07461 -0.05345
W5 -0.00671 0.00183 -0.00358
W6 -0.02503 0.07071 0.05029

S11 moved by -0.00005 -0.01500 0.00000
F1 0.00013 0.00027 0.00054
F2 0.00075 -0.00062 0.00017
F3 -0.00013 0.00021 0.00002
F4 -0.00004 -0.00055 -0.00072
F5 -0.00060 0.00057 -0.00037
F6 0.00034 0.00010 0.00007
S1 -0.00069 0.00063 -0.00048
S2 -0.00027 -0.00023 0.00026
S3 0.00121 0.00015 0.00246
S4 0.00126 0.00044 -0.00009
S5 0.00068 0.00064 -0.00140
S6 -0.00057 -0.00138 0.00117
S7 -0.00051 0.00049 -0.00218
S8 0.00054 0.00065 -0.00082
S9 0.00553 0.00336 -0.00094
S10 0.00026 0.00369 0.00163
S11 -0.00201 0.20045 0.00045
S12 0.00179 -0.00489 0.00118
S13 0.00008 -0.00065 0.00128
S14 0.00069 -0.01472 -0.00433
S15 -0.00122 0.00099 0.00033
S16 -0.00047 -0.00145 0.00031
S17 -0.00003 -0.00114 -0.00055
S18 0.00122 -0.00067 0.00025
S19 -0.00156 -0.00237 -0.00162
S20 -0.00486 0.00382 0.00371
S21 -0.00148 -0.00445 -0.00373
S22 -0.00117 -0.01333 0.00133
S23 0.00134 -0.00242 0.00357
S24 0.00006 0.00133 -0.00101
Sb1 -0.00051 -0.00014 0.00081
Sb2 -0.00055 0.00030 -0.00083
Sb3 0.00031 -0.00002 0.00249
Sb4 0.00045 -0.00047 -0.00060
Sb5 -0.00011 0.00082 0.00107
Sb6 -0.00029 -0.00013 -0.00036
W1 -0.00020 -0.01757 -0.00075
W2 -0.00005 -0.00281 -0.00008
W3 -0.00612 -0.00199 -0.00354
W4 -0.02559 -0.07247 0.05059
W5 0.00616 -0.00157 0.00360
W6 0.02624 -0.07287 -0.05293

S11 moved by 0.00206 0.00134 0.01480
F1 0.00025 0.00027 0.00032
F2 0.00073 -0.00064 0.00002
F3 -0.00026 0.00028 -0.00021
F4 0.00007 -0.00055 -0.00094
F5 -0.00062 0.00046 -0.00055
F6 0.00023 0.00012 -0.00016
S1 -0.00075 0.00056 -0.00053
S2 -0.00029 -0.00023 0.00019
S3 0.00323 -0.00114 0.00590
S4 0.00130 0.00035 -0.00005
S5 0.00063 0.00059 -0.00135
S6 -0.00006 -0.00070 0.00109
S7 -0.00052 0.00054 -0.00225
S8 0.00062 0.00048 -0.00109
S9 -0.00283 0.00222 0.00297
S10 0.00005 0.00010 0.03035
S11 -0.02779 -0.01579 -0.24152
S12 0.00176 0.00304 -0.01377
S13 -0.00016 -0.00006 -0.00091
S14 -0.00005 -0.00117 -0.00873
S15 -0.00126 0.00091 0.00033
S16 -0.00046 -0.00138 0.00030
S17 0.00009 -0.00102 -0.00072
S18 0.00137 -0.00058 -0.00004
S19 0.00230 0.00253 0.00115
S20 -0.00121 -0.00379 0.00213
S21 0.00281 -0.00187 -0.01297
S22 0.00078 0.00447 -0.00952
S23 0.00154 -0.00230 0.00108
S24 -0.00001 -0.00022 -0.00083
Sb1 -0.00049 -0.00014 0.00137
Sb2 -0.00035 -0.00022 -0.00047
Sb3 0.00033 0.00007 0.00277
Sb4 0.00041 -0.00041 -0.00052
Sb5 -0.00039 0.00081 0.00125
Sb6 -0.00027 -0.00007 0.00012
W1 0.06513 0.00187 0.08535
W2 0.00006 0.00012 0.00234
W3 0.00131 0.00284 0.00626
W4 -0.02171 -0.03953 0.06860
W5 -0.00005 -0.00292 0.00553
W6 -0.02544 0.05209 0.07770

S11 moved by -0.00206 -0.00134 -0.01480
F1 -0.00002 0.00029 0.00084
F2 0.00076 -0.00058 0.00031
F3 0.00001 0.00020 0.00028
F4 -0.00020 -0.00055 -0.00041
F5 -0.00059 0.00059 -0.00019
F6 0.00051 0.00006 0.00039
S1 -0.00060 0.00065 -0.00043
S2 -0.00026 -0.00028 0.00044
S3 -0.00228 0.00127 -0.00297
S4 0.00121 0.00048 -0.00007
S5 0.00065 0.00066 -0.00144
S6 -0.00068 -0.00122 0.00146
S7 -0.00050 0.00044 -0.00205
S8 0.00041 0.00058 -0.00073
S9 0.00274 -0.00331 0.00038
S10 0.00051 0.00086 -0.02816
S11 0.02840 0.01765 0.24636
S12 -0.00225 -0.00359 0.01061
S13 0.00027 -0.00017 0.00359
S14 -0.00052 0.00195 0.00632
S15 -0.00130 0.00106 0.00024
S16 -0.00045 -0.00146 0.00036
S17 -0.00007 -0.00106 -0.00054
S18 0.00102 -0.00082 0.00062
S19 -0.00185 -0.00249 0.00063
S20 0.00206 0.00334 0.00039
S21 -0.00191 0.00237 0.01078
S22 -0.00031 -0.00314 0.00583
S23 -0.00206 0.00178 0.00113
S24 0.00001 0.00029 -0.00102
Sb1 -0.00052 -0.00019 0.00013
Sb2 -0.00081 0.00016 -0.00157
Sb3 0.00029 -0.00004 0.00220
Sb4 0.00049 -0.00043 -0.00096
Sb5 0.00002 0.00076 0.00192
Sb6 -0.00031 -0.00013 -0.00110
W1 -0.06957 -0.00183 -0.08927
W2 -0.00020 -0.00024 -0.00251
W3 -0.00108 -0.00339 -0.00651
W4 0.02240 0.04105 -0.06997
W5 -0.00020 0.00305 -0.00549
W6 0.02678 -0.05467 -0.07987

S12 moved by 0.01500 -0.00001 0.00000
F1 0.00007 0.00034 0.00072
F2 0.00075 -0.00056 0.00021
F3 -0.00008 0.00027 0.00015
F4 -0.00011 -0.00054 -0.00053
F5 -0.00060 0.00051 -0.00027
F6 0.00043 0.00007 0.00028
S1 -0.00069 0.00055 -0.00041
S2 -0.00027 -0.00028 0.00037
S3 0.00037 0.00044 0.00127
S4 0.00121 0.00043 -0.00010
S5 0.00067 0.00062 -0.00138
S6 0.00053 -0.00117 0.00060
S7 -0.00051 0.00047 -0.00207
S8 0.00067 0.00111 0.00000
S9 -0.00386 -0.00244 -0.00080
S10 0.00264 0.00583 0.00418
S11 0.01967 -0.00187 -0.00189
S12 -0.19634 -0.00025 0.00259
S13 -0.00391 0.00176 -0.00125
S14 -0.00051 0.00046 -0.00122
S15 -0.00123 0.00090 0.00034
S16 -0.00045 -0.00138 0.00041
S17 0.00000 -0.00129 -0.00052
S18 0.00127 -0.00082 0.00006
S19 0.00048 -0.00004 0.00112
S20 -0.00245 -0.00013 0.00137
S21 -0.00088 0.00126 -0.00075
S22 0.01921 0.00215 -0.00253
S23 0.00195 -0.00554 0.00350
S24 -0.00140 -0.00098 -0.00014
Sb1 -0.00051 -0.00027 0.00043
Sb2 -0.00060 0.00001 -0.00140
Sb3 0.00031 0.00003 0.00238
Sb4 0.00039 -0.00044 -0.00086
Sb5 -0.00007 0.00170 0.00209
Sb6 -0.00035 -0.00012 -0.00085
W1 0.04086 -0.02800 -0.03037
W2 -0.00295 -0.00486 0.00090
W3 0.00102 -0.00028 0.00046
W4 0.08706 -0.00054 0.05137
W5 0.04090 0.02809 -0.02879
W6 -0.00267 0.00481 0.00129

S12 moved by -0.01500 0.00001 0.00000
F1 0.00017 0.00023 0.00044
F2 0.00074 -0.00066 0.00011
F3 -0.00018 0.00021 -0.00009
F4 -0.00003 -0.00055 -0.00083
F5 -0.00061 0.00054 -0.00048
F6 0.00031 0.00011 -0.00006
S1 -0.00066 0.00066 -0.00055
S2 -0.00028 -0.00023 0.00026
S3 0.00050 -0.00026 0.00155
S4 0.00130 0.00040 -0.00002
S5 0.00061 0.00064 -0.00141
S6 -0.00130 -0.00076 0.00195
S7 -0.00050 0.00051 -0.00224
S8 0.00036 -0.00004 -0.00182
S9 0.00369 0.00125 0.00416
S10 -0.00223 -0.00508 -0.00108
S11 -0.02047 0.00233 -0.00073
S12 0.19924 -0.00028 -0.00031
S13 0.00392 -0.00190 0.00389
S14 -0.00010 0.00025 -0.00131
S15 -0.00134 0.00108 0.00023
S16 -0.00046 -0.00145 0.00026
S17 0.00002 -0.00078 -0.00075
S18 0.00113 -0.00059 0.00052
S19 -0.00009 0.00002 0.00065
S20 0.00337 -0.00033 0.00133
S21 0.00181 -0.00071 -0.00158
S22 -0.01880 -0.00029 -0.00136
S23 -0.00265 0.00529 -0.00133
S24 0.00140 0.00092 -0.00171
Sb1 -0.00051 -0.00006 0.00109
Sb2 -0.00057 -0.00009 -0.00064
Sb3 0.00031 0.00001 0.00261
Sb4 0.00050 -0.00040 -0.00061
Sb5 -0.00030 -0.00010 0.00114
Sb6 -0.00023 -0.00008 -0.00010
W1 -0.04085 0.02756 0.02886
W2 0.00292 0.00488 -0.00106
W3 -0.00092 -0.00030 -0.00069
W4 -0.09081 0.00034 -0.05519
W5 -0.04103 -0.02749 0.02807
W6 0.00263 -0.00477 -0.00116

S12 moved by 0.00005 0.01500 0.00000
F1 0.00011 0.00030 0.00060
F2 0.00075 -0.00059 0.00016
F3 -0.00013 0.00025 0.00005
F4 -0.00009 -0.00055 -0.00064
F5 -0.00060 0.00054 -0.00035
F6 0.00039 0.00009 0.00015
S1 -0.00068 0.00058 -0.00038
S2 -0.00027 -0.00025 0.00032
S3 0.00051 0.00049 0.00078
S4 0.00123 0.00041 -0.00005
S5 0.00061 0.00061 -0.00138
S6 -0.00010 -0.00095 0.00137
S7 -0.00053 0.00047 -0.00215
S8 0.00056 0.00062 -0.00069
S9 0.00184 0.00180 0.00419
S10 -0.00505 -0.00346 0.00378
S11 0.00127 0.00509 0.00147
S12 -0.00270 -0.19946 -0.00003
S13 -0.00181 0.00233 -0.00127
S14 -0.00026 -0.00093 -0.00115
S15 -0.00133 0.00103 0.00018
S16 -0.00045 -0.00140 0.00037
S17 -0.00008 -0.00120 -0.00056
S18 0.00129 -0.00075 0.00057
S19 0.00018 0.00047 0.00091
S20 0.00041 -0.00336 0.00118
S21 -0.00055 0.01499 0.00169
S22 -0.00132 0.00531 -0.00457
S23 0.00530 -0.00424 -0.00129
S24 0.00099 0.01431 -0.00366
Sb1 -0.00051 -0.00019 0.00070
Sb2 -0.00059 -0.00014 -0.00097
Sb3 0.00029 0.00008 0.00246
Sb4 0.00048 -0.00041 -0.00081
Sb5 0.00002 0.00117 0.00324
Sb6 -0.00029 -0.00009 -0.00055
W1 -0.02536 0.07041 0.05064
W2 -0.00623 0.00143 -0.00349
W3 0.00001 0.00220 -0.00005
W4 -0.00030 0.01651 -0.00049
W5 0.02704 0.07448 -0.05360
W6 0.00596 0.00202 0.00332

S12 moved by -0.00005 -0.01500 0.00000
F1 0.00012 0.00027 0.00055
F2 0.00074 -0.00063 0.00016
F3 -0.00013 0.00023 0.00001
F4 -0.00004 -0.00055 -0.00071
F5 -0.00061 0.00051 -0.00039
F6 0.00034 0.00010 0.00007
S1 -0.00068 0.00063 -0.00058
S2 -0.00028 -0.00025 0.00031
S3 0.00035 -0.00031 0.00205
S4 0.00128 0.00042 -0.00007
S5 0.00067 0.00064 -0.00141
S6 -0.00064 -0.00099 0.00116
S7 -0.00049 0.00051 -0.00215
S8 0.00047 0.00045 -0.00113
S9 -0.00187 -0.00291 -0.00084
S10 0.00577 0.00450 -0.00065
S11 -0.00203 -0.00413 -0.00397
S12 -0.00125 0.19892 0.00237
S13 0.00197 -0.00255 0.00391
S14 -0.00033 0.00164 -0.00138
S15 -0.00123 0.00094 0.00040
S16 -0.00045 -0.00143 0.00029
S17 0.00010 -0.00088 -0.00070
S18 0.00111 -0.00066 0.00000
S19 0.00022 -0.00049 0.00084
S20 0.00048 0.00291 0.00155
S21 0.00149 -0.01513 -0.00414
S22 0.00178 -0.00394 0.00080
S23 -0.00569 0.00368 0.00348
S24 -0.00096 -0.01372 0.00170
Sb1 -0.00051 -0.00013 0.00081
Sb2 -0.00058 0.00007 -0.00107
Sb3 0.00032 -0.00004 0.00252
Sb4 0.00042 -0.00044 -0.00066
Sb5 -0.00039 0.00040 -0.00005
Sb6 -0.00029 -0.00012 -0.00040
W1 0.02638 -0.07267 -0.05410
W2 0.00599 -0.00142 0.00329
W3 0.00013 -0.00278 -0.00016
W4 0.00062 -0.01674 0.00065
W5 -0.02609 -0.07194 0.05082
W6 -0.00620 -0.00198 -0.00322

S12 moved by 0.00206 0.00134 0.01480
F1 0.00019 0.00037 0.00047
F2 0.00076 -0.00054 0.00006
F3 -0.00022 0.00032 -0.00011
F4 -0.00001 -0.00055 -0.00072
F5 -0.00061 0.00037 -0.00046
F6 0.00030 0.00010 0.00005
S1 -0.00071 0.00069 -0.00055
S2 -0.00028 -0.00021 0.00025
S3 0.00020 -0.00017 0.00134
S4 0.00131 0.00034 -0.00003
S5 0.00065 0.00069 -0.00141
S6 -0.00043 -0.00092 0.00193
S7 -0.00049 0.00043 -0.00210
S8 0.00048 0.00162 0.00013
S9 0.00225 0.00192 0.00189
S10 -0.00258 0.00319 0.00292
S11 0.00257 -0.00217 -0.01297
S12 -0.02539 -0.01881 -0.24204
S13 0.00168 -0.00209 0.00128
S14 -0.00038 0.00025 -0.00113
S15 -0.00123 0.00069 0.00026
S16 -0.00045 -0.00143 0.00027
S17 -0.00024 -0.00140 -0.00060
S18 0.00120 -0.00082 0.00017
S19 -0.00010 0.00007 -0.00135
S20 -0.00007 -0.00044 0.02985
S21 0.00070 -0.00101 -0.00839
S22 0.00208 0.00380 -0.01368
S23 -0.00203 -0.00385 0.00208
S24 0.00060 0.00411 -0.00814
Sb1 -0.00049 -0.00030 0.00099
Sb2 -0.00029 -0.00019 -0.00063
Sb3 0.00034 0.00001 0.00257
Sb4 0.00048 -0.00052 -0.00055
Sb5 0.00080 0.00304 0.00367
Sb6 -0.00030 0.00000 -0.00036
W1 -0.02533 0.05230 0.07827
W2 0.00033 -0.00332 0.00528
W3 0.00009 -0.00030 0.00237
W4 0.06363 0.00100 0.08417
W5 -0.02080 -0.03978 0.06877
W6 0.00178 0.00352 0.00615

S12 moved by -0.00206 -0.00134 -0.01480
F1 0.00003 0.00020 0.00069
F2 0.00074 -0.00068 0.00027
F3 -0.00003 0.00016 0.00018
F4 -0.00013 -0.00055 -0.00061
F5 -0.00060 0.00068 -0.00028
F6 0.00044 0.00008 0.00018
S1 -0.00065 0.00051 -0.00041
S2 -0.00027 -0.00029 0.00039
S3 0.00066 0.00034 0.00147
S4 0.00120 0.00049 -0.00009
S5 0.00064 0.00056 -0.00138
S6 -0.00033 -0.00102 0.00064
S7 -0.00053 0.00055 -0.00221
S8 0.00054 -0.00051 -0.00190
S9 -0.00228 -0.00298 0.00147
S10 0.00312 -0.00220 0.00020
S11 -0.00337 0.00316 0.01060
S12 0.02625 0.01920 0.24615
S13 -0.00151 0.00181 0.00136
S14 -0.00023 0.00045 -0.00138
S15 -0.00134 0.00128 0.00031
S16 -0.00045 -0.00140 0.00041
S17 0.00025 -0.00069 -0.00066
S18 0.00119 -0.00059 0.00043
S19 0.00049 -0.00009 0.00317
S20 0.00101 0.00000 -0.02826
S21 0.00026 0.00153 0.00617
S22 -0.00163 -0.00245 0.01004
S23 0.00140 0.00340 0.00011
S24 -0.00057 -0.00410 0.00636
Sb1 -0.00053 -0.00003 0.00049
Sb2 -0.00087 0.00011 -0.00142
Sb3 0.00028 0.00004 0.00240
Sb4 0.00041 -0.00032 -0.00093
Sb5 -0.00114 -0.00139 -0.00044
Sb6 -0.00028 -0.00020 -0.00063
W1 0.02655 -0.05508 -0.08138
W2 -0.00027 0.00320 -0.00545
W3 -0.00003 -0.00027 -0.00258
W4 -0.06800 -0.00122 -0.08745
W5 0.02132 0.04164 -0.06996
W6 -0.00174 -0.00332 -0.00608

S13 moved by 0.01500 -0.00001 0.00000
F1 0.00016 0.00027 0.00048
F2 0.00075 -0.00060 0.00014
F3 -0.00018 0.00025 -0.00007
F4 -0.00003 -0.00056 -0.00073
F5 -0.00060 0.00050 -0.00041
F6 0.00033 0.00008 0.00005
S1 0.00019 0.00067 0.00033
S2 -0.00034 -0.00036 0.00035
S3 0.00046 0.00009 0.00139
S4 0.00201 0.00078 -0.00094
S5 0.00063 0.00060 -0.00127
S6 -0.00040 -0.00095 0.00122
S7 -0.00044 0.00049 -0.00217
S8 0.00052 0.00054 -0.00097
S9 -0.00146 -0.00168 0.00096
S10 0.00007 0.00055 0.00161
S11 -0.00005 0.00043 -0.00151
S12 -0.00422 -0.00217 0.00070
S13 -0.19681 0.00015 -0.00326
S14 0.00220 -0.00514 -0.00389
S15 -0.00132 0.00094 0.00033
S16 -0.00030 -0.00132 -0.00028
S17 0.00003 -0.00101 -0.00067
S18 0.00120 -0.00071 0.00033
S19 0.01943 0.00122 0.00156
S20 -0.00086 0.00091 0.00072
S21 -0.00362 0.00210 0.00129
S22 0.00262 0.00598 -0.00462
S23 0.01957 -0.00234 0.00166
S24 -0.00285 0.00008 -0.00092
Sb1 -0.00052 -0.00015 0.00095
Sb2 -0.00059 -0.00008 -0.00092
Sb3 0.00034 0.00009 0.00253
Sb4 0.00051 -0.00039 -0.00102
Sb5 -0.00024 0.00083 0.00175
Sb6 -0.00028 -0.00006 -0.00032
W1 0.00093 0.00001 -0.00090
W2 0.08729 -0.00032 -0.05162
W3 0.04137 0.02808 0.02980
W4 -0.00289 0.00463 -0.00104
W5 0.04057 -0.02781 0.03018
W6 -0.00316 -0.00462 -0.00078

S13 moved by -0.01500 0.00001 0.00000
F1 0.00007 0.00029 0.00067
F2 0.00074 -0.00062 0.00019
F3 -0.00008 0.00023 0.00014
F4 -0.00011 -0.00054 -0.00061
F5 -0.00060 0.00055 -0.00034
F6 0.00040 0.00010 0.00018
S1 -0.00159 0.00053 -0.00131
S2 -0.00021 -0.00015 0.00028
S3 0.00041 0.00009 0.00143
S4 0.00050 0.00007 0.00079
S5 0.00065 0.00066 -0.00152
S6 -0.00035 -0.00098 0.00131
S7 -0.00057 0.00049 -0.00213
S8 0.00050 0.00053 -0.00085
S9 0.00139 0.00044 0.00239
S10 0.00045 0.00039 0.00155
S11 -0.00075 0.00048 -0.00098
S12 0.00362 0.00159 -0.00398
S13 0.20036 -0.00045 0.00033
S14 -0.00293 0.00604 0.00142
S15 -0.00125 0.00103 0.00024
S16 -0.00061 -0.00151 0.00093
S17 -0.00001 -0.00106 -0.00059
S18 0.00119 -0.00069 0.00025
S19 -0.01907 -0.00079 0.00033
S20 0.00177 -0.00123 0.00181
S21 0.00445 -0.00159 -0.00363
S22 -0.00231 -0.00476 0.00090
S23 -0.02016 0.00142 0.00066
S24 0.00287 -0.00001 -0.00109
Sb1 -0.00050 -0.00017 0.00056
Sb2 -0.00058 0.00000 -0.00113
Sb3 0.00028 -0.00006 0.00245
Sb4 0.00038 -0.00045 -0.00045
Sb5 -0.00013 0.00076 0.00145
Sb6 -0.00030 -0.00015 -0.00065
W1 -0.00119 0.00002 0.00027
W2 -0.09093 0.00024 0.05523
W3 -0.04099 -0.02818 -0.02915
W4 0.00276 -0.00499 0.00098
W5 -0.04073 0.02749 -0.02930
W6 0.00312 0.00492 0.00094

S13 moved by 0.00005 0.01500 0.00000
F1 0.00011 0.00028 0.00060
F2 0.00074 -0.00062 0.00018
F3 -0.00012 0.00024 0.00006
F4 -0.00008 -0.00055 -0.00065
F5 -0.00060 0.00052 -0.00034
F6 0.00038 0.00008 0.00014
S1 -0.00059 0.00039 -0.00061
S2 -0.00031 -0.00037 0.00044
S3 0.00045 0.00009 0.00144
S4 0.00144 0.00026 -0.00034
S5 0.00067 0.00052 -0.00134
S6 -0.00034 -0.00096 0.00131
S7 -0.00041 0.00053 -0.00183
S8 0.00051 0.00052 -0.00092
S9 0.00112 0.01417 0.00476
S10 0.00034 -0.00082 0.00152
S11 -0.00039 0.00099 -0.00123
S12 0.00159 0.00218 -0.00409
S13 -0.00211 -0.20072 -0.00152
S14 0.00537 -0.00372 0.00128
S15 -0.00127 0.00101 0.00027
S16 -0.00049 -0.00145 0.00040
S17 0.00002 -0.00103 -0.00065
S18 0.00120 -0.00065 0.00024
S19 -0.00159 0.00460 0.00342
S20 -0.00061 0.01447 -0.00178
S21 -0.00133 0.00248 0.00122
S22 -0.00511 -0.00328 -0.00427
S23 0.00134 0.00426 -0.00148
S24 -0.00007 -0.00307 -0.00082
Sb1 -0.00050 -0.00018 0.00070
Sb2 -0.00059 -0.00007 -0.00104
Sb3 0.00033 0.00016 0.00247
Sb4 0.00042 -0.00029 -0.00107
Sb5 -0.00018 0.00078 0.00169
Sb6 -0.00030 -0.00009 -0.00055
W1 -0.00018 0.00282 -0.00041
W2 0.00003 0.01732 0.00035
W3 0.02736 0.07426 0.05410
W4 0.00582 0.00170 -0.00341
W5 -0.02567 0.07161 -0.05186
W6 -0.00638 0.00160 0.00360

S13 moved by -0.00005 -0.01500 0.00000
F1 0.00012 0.00028 0.00055
F2 0.00075 -0.00060 0.00015
F3 -0.00013 0.00024 0.00000
F4 -0.00006 -0.00055 -0.00070
F5 -0.00061 0.00053 -0.00040
F6 0.00035 0.00011 0.00008
S1 -0.00074 0.00081 -0.00034
S2 -0.00024 -0.00013 0.00019
S3 0.00041 0.00010 0.00138
S4 0.00107 0.00057 0.00024
S5 0.00061 0.00073 -0.00144
S6 -0.00041 -0.00097 0.00123
S7 -0.00061 0.00044 -0.00249
S8 0.00051 0.00054 -0.00090
S9 -0.00117 -0.01474 -0.00128
S10 0.00021 0.00176 0.00165
S11 -0.00040 -0.00009 -0.00124
S12 -0.00205 -0.00267 0.00081
S13 -0.00122 0.20049 -0.00149
S14 -0.00578 0.00432 -0.00377
S15 -0.00129 0.00096 0.00030
S16 -0.00042 -0.00139 0.00027
S17 0.00000 -0.00104 -0.00062
S18 0.00119 -0.00075 0.00034
S19 0.00201 -0.00467 -0.00163
S20 0.00154 -0.01549 0.00443
S21 0.00230 -0.00207 -0.00355
S22 0.00574 0.00479 0.00053
S23 -0.00188 -0.00467 0.00370
S24 0.00007 0.00314 -0.00123
Sb1 -0.00051 -0.00015 0.00082
Sb2 -0.00057 0.00000 -0.00101
Sb3 0.00028 -0.00012 0.00252
Sb4 0.00048 -0.00056 -0.00041
Sb5 -0.00019 0.00081 0.00151
Sb6 -0.00028 -0.00011 -0.00041
W1 -0.00005 -0.00280 -0.00026
W2 0.00036 -0.01741 -0.00073
W3 -0.02591 -0.07245 -0.05147
W4 -0.00616 -0.00205 0.00338
W5 0.02657 -0.07381 0.05473
W6 0.00613 -0.00132 -0.00341

S13 moved by 0.00206 0.00134 0.01480
F1 0.00029 0.00030 0.00029
F2 0.00075 -0.00064 0.00002
F3 -0.00032 0.00030 -0.00029
F4 0.00008 -0.00055 -0.00097
F5 -0.00061 0.00046 -0.00054
F6 0.00021 0.00013 -0.00019
S1 0.00125 0.00091 0.00115
S2 -0.00034 -0.00036 0.00023
S3 0.00044 0.00007 0.00126
S4 0.00014 -0.00041 0.00220
S5 0.00069 0.00059 -0.00139
S6 -0.00032 -0.00091 0.00116
S7 -0.00061 0.00045 -0.00263
S8 0.00049 0.00050 -0.00114
S9 -0.00070 -0.00254 -0.00577
S10 0.00037 0.00033 0.00165
S11 0.00006 0.00052 -0.00362
S12 -0.00316 -0.00282 -0.00098
S13 -0.02993 -0.01853 -0.24782
S14 0.00319 0.00163 -0.00067
S15 -0.00135 0.00106 0.00047
S16 -0.00037 -0.00122 0.00091
S17 0.00002 -0.00101 -0.00073
S18 0.00127 -0.00077 0.00022
S19 0.00329 -0.00200 -0.01062
S20 -0.00031 0.00433 -0.00682
S21 -0.00249 0.00303 0.00004
S22 0.00268 -0.00117 -0.00170
S23 0.00257 0.00236 -0.01084
S24 -0.00062 -0.00045 0.02840
Sb1 -0.00052 -0.00022 0.00145
Sb2 -0.00055 -0.00001 -0.00077
Sb3 0.00023 0.00025 0.00277
Sb4 0.00041 -0.00036 -0.00128
Sb5 -0.00032 0.00083 0.00191
Sb6 -0.00025 -0.00006 0.00021
W1 0.00016 0.00042 0.00191
W2 -0.04379 0.00209 0.07329
W3 0.03849 0.06362 0.08828
W4 -0.00141 -0.00183 0.00507
W5 0.03318 -0.05028 0.07985
W6 -0.00224 0.00194 0.00606

S13 moved by -0.00206 -0.00134 -0.01480
F1 -0.00006 0.00027 0.00086
F2 0.00075 -0.00058 0.00030
F3 0.00006 0.00018 0.00034
F4 -0.00021 -0.00055 -0.00038
F5 -0.00059 0.00059 -0.00021
F6 0.00052 0.00005 0.00041
S1 -0.00268 0.00028 -0.00217
S2 -0.00021 -0.00014 0.00040
S3 0.00042 0.00011 0.00156
S4 0.00241 0.00124 -0.00238
S5 0.00059 0.00066 -0.00141
S6 -0.00043 -0.00102 0.00137
S7 -0.00040 0.00052 -0.00168
S8 0.00054 0.00057 -0.00069
S9 0.00066 0.00134 0.00902
S10 0.00017 0.00061 0.00149
S11 -0.00085 0.00039 0.00107
S12 0.00267 0.00235 -0.00228
S13 0.02841 0.01730 0.24308
S14 -0.00379 -0.00098 -0.00185
S15 -0.00122 0.00091 0.00011
S16 -0.00054 -0.00161 -0.00026
S17 0.00001 -0.00106 -0.00054
S18 0.00112 -0.00064 0.00036
S19 -0.00292 0.00192 0.01227
S20 0.00123 -0.00469 0.00928
S21 0.00343 -0.00262 -0.00233
S22 -0.00227 0.00262 -0.00209
S23 -0.00317 -0.00275 0.01294
S24 0.00061 0.00049 -0.02929
Sb1 -0.00049 -0.00010 0.00008
Sb2 -0.00062 -0.00006 -0.00127
Sb3 0.00039 -0.00021 0.00223
Sb4 0.00048 -0.00049 -0.00017
Sb5 -0.00005 0.00075 0.00130
Sb6 -0.00033 -0.00014 -0.00115
W1 -0.00048 -0.00038 -0.00256
W2 0.04165 -0.00221 -0.07211
W3 -0.03626 -0.06050 -0.08515
W4 0.00134 0.00163 -0.00513
W5 -0.03209 0.04776 -0.07749
W6 0.00225 -0.00181 -0.00588

S14 moved by 0.01500 -0.00001 0.00000
F1 0.00015 0.00027 0.00050
F2 0.00074 -0.00061 0.00013
F3 -0.00016 0.00024 -0.00003
F4 -0.00003 -0.00056 -0.00076
F5 -0.00060 0.00052 -0.00041
F6 0.00032 0.00009 0.00002
S1 -0.00072 0.00064 -0.00051
S2 -0.00028 -0.00024 0.00026
S3 0.00066 -0.00017 0.00141
S4 0.00126 0.00045 -0.00003
S5 0.00064 0.00061 -0.00139
S6 -0.00041 -0.00105 0.00133
S7 -0.00051 0.00050 -0.00216
S8 0.00056 0.00060 -0.00134
S9 0.00218 -0.00578 0.00431
S10 -0.00363 0.00244 -0.00105
S11 -0.00189 -0.00060 -0.00071
S12 -0.00046 -0.00021 -0.00170
S13 0.00257 0.00536 0.00398
S14 -0.19769 0.00090 0.00404
S15 -0.00081 0.00113 -0.00066
S16 -0.00047 -0.00143 0.00024
S17 -0.00005 -0.00115 -0.00065
S18 0.00282 -0.00051 0.00216
S19 -0.00283 0.00002 0.00069
S20 0.00077 -0.00026 0.00164
S21 0.02033 0.00171 -0.00170
S22 -0.00112 0.00208 -0.00117
S23 -0.00416 -0.00197 -0.00132
S24 0.01945 -0.00187 -0.00110
Sb1 -0.00050 -0.00014 0.00093
Sb2 -0.00060 0.00008 -0.00083
Sb3 0.00032 0.00002 0.00258
Sb4 0.00052 -0.00046 -0.00070
Sb5 -0.00023 0.00089 0.00149
Sb6 -0.00028 -0.00006 -0.00030
W1 -0.00325 -0.00456 0.00051
W2 0.04051 -0.02854 -0.03076
W3 0.08783 -0.00059 0.05132
W4 0.00114 -0.00013 0.00055
W5 -0.00314 0.00462 0.00085
W6 0.04102 0.02773 -0.02969

S14 moved by -0.01500 0.00001 0.00000
F1 0.00008 0.00029 0.00065
F2 0.00075 -0.00061 0.00019
F3 -0.00010 0.00024 0.00009
F4 -0.00011 -0.00054 -0.00059
F5 -0.00060 0.00053 -0.00034
F6 0.00041 0.00009 0.00020
S1 -0.00064 0.00057 -0.00044
S2 -0.00028 -0.00027 0.00036
S3 0.00021 0.00035 0.00141
S4 0.00124 0.00038 -0.00008
S5 0.00064 0.00065 -0.00140
S6 -0.00034 -0.00088 0.00120
S7 -0.00051 0.00048 -0.00215
S8 0.00046 0.00046 -0.00047
S9 -0.00238 0.00486 -0.00099
S10 0.00407 -0.00141 0.00419
S11 0.00110 0.00137 -0.00179
S12 -0.00006 -0.00029 -0.00160
S13 -0.00258 -0.00577 -0.00138
S14 0.20047 -0.00017 -0.00101
S15 -0.00176 0.00084 0.00126
S16 -0.00044 -0.00140 0.00042
S17 0.00007 -0.00092 -0.00062
S18 -0.00040 -0.00088 -0.00152
S19 0.00325 -0.00005 0.00126
S20 0.00013 -0.00020 0.00088
S21 -0.01943 -0.00084 -0.00076
S22 0.00155 -0.00054 -0.00258
S23 0.00349 0.00143 0.00353
S24 -0.01947 0.00149 -0.00086
Sb1 -0.00052 -0.00018 0.00059
Sb2 -0.00057 -0.00015 -0.00121
Sb3 0.00030 0.00002 0.00240
Sb4 0.00037 -0.00039 -0.00077
Sb5 -0.00014 0.00070 0.00171
Sb6 -0.00030 -0.00014 -0.00065
W1 0.00304 0.00473 -0.00120
W2 -0.04034 0.02798 0.02978
W3 -0.09126 -0.00002 -0.05527
W4 -0.00132 -0.00010 -0.00068
W5 0.00279 -0.00463 -0.00080
W6 -0.04087 -0.02710 0.02901

S14 moved by 0.00005 0.01500 0.00000
F1 0.00013 0.00028 0.00056
F2 0.00075 -0.00063 0.00016
F3 -0.00014 0.00023 0.00000
F4 -0.00005 -0.00055 -0.00070
F5 -0.00061 0.00048 -0.00039
F6 0.00034 0.00010 0.00008
S1 -0.00066 0.00060 -0.00049
S2 -0.00026 -0.00022 0.00026
S3 0.00062 0.00002 0.00136
S4 0.00127 0.00041 -0.00005
S5 0.00067 0.00066 -0.00142
S6 -0.00035 -0.00116 0.00136
S7 -0.00051 0.00046 -0.00219
S8 0.00035 0.00058 -0.00085
S9 0.00546 -0.00465 -0.00077
S10 -0.00146 0.00287 -0.00111
S11 0.00070 0.01552 -0.00438
S12 -0.00014 -0.00153 -0.00165
S13 -0.00543 -0.00404 0.00379
S14 -0.00224 -0.20069 0.00109
S15 -0.00073 0.00079 0.00013
S16 -0.00046 -0.00144 0.00031
S17 -0.00005 -0.00119 -0.00052
S18 0.00123 -0.00117 0.00047
S19 0.00016 -0.00318 0.00109
S20 0.00049 0.00028 0.00127
S21 -0.00140 0.00479 -0.00395
S22 -0.00117 0.01475 0.00125
S23 0.00144 0.00201 0.00357
S24 0.00148 0.00478 0.00153
Sb1 -0.00050 -0.00015 0.00081
Sb2 -0.00055 0.00021 -0.00097
Sb3 0.00030 -0.00002 0.00252
Sb4 0.00045 -0.00039 -0.00048
Sb5 -0.00018 0.00089 0.00109
Sb6 -0.00026 -0.00011 -0.00042
W1 -0.00644 0.00181 -0.00397
W2 -0.02579 0.07297 0.05213
W3 0.00088 0.01736 0.00002
W4 -0.00014 0.00276 -0.00012
W5 0.00595 0.00150 0.00337
W6 0.02687 0.07396 -0.05384

S14 moved by -0.00005 -0.01500 0.00000
F1 0.00010 0.00028 0.00060
F2 0.00074 -0.00059 0.00016
F3 -0.00012 0.00025 0.00006
F4 -0.00008 -0.00055 -0.00065
F5 -0.00059 0.00056 -0.00035
F6 0.00039 0.00008 0.00014
S1 -0.00069 0.00061 -0.00046
S2 -0.00029 -0.00028 0.00036
S3 0.00025 0.00017 0.00148
S4 0.00124 0.00042 -0.00006
S5 0.00062 0.00060 -0.00137
S6 -0.00040 -0.00076 0.00116
S7 -0.00051 0.00052 -0.00212
S8 0.00068 0.00048 -0.00098
S9 -0.00536 0.00344 0.00410
S10 0.00204 -0.00192 0.00425
S11 -0.00146 -0.01406 0.00176
S12 -0.00035 0.00104 -0.00165
S13 0.00574 0.00392 -0.00116
S14 -0.00182 0.20142 0.00210
S15 -0.00183 0.00119 0.00044
S16 -0.00045 -0.00139 0.00035
S17 0.00008 -0.00088 -0.00076
S18 0.00116 -0.00024 0.00010
S19 0.00023 0.00316 0.00090
S20 0.00042 -0.00074 0.00122
S21 0.00235 -0.00443 0.00160
S22 0.00164 -0.01388 -0.00514
S23 -0.00196 -0.00247 -0.00137
S24 -0.00146 -0.00467 -0.00338
Sb1 -0.00051 -0.00018 0.00070
Sb2 -0.00062 -0.00030 -0.00107
Sb3 0.00031 0.00005 0.00247
Sb4 0.00044 -0.00046 -0.00099
Sb5 -0.00019 0.00070 0.00213
Sb6 -0.00032 -0.00009 -0.00054
W1 0.00603 -0.00167 0.00324
W2 0.02703 -0.07548 -0.05513
W3 -0.00030 -0.01795 0.00001
W4 -0.00003 -0.00299 0.00002
W5 -0.00650 -0.00148 -0.00335
W6 -0.02564 -0.07145 0.05117

S14 moved by 0.00206 0.00134 0.01480
F1 0.00024 0.00028 0.00030
F2 0.00074 -0.00066 0.00000
F3 -0.00026 0.00028 -0.00025
F4 0.00009 -0.00053 -0.00093
F5 -0.00060 0.00049 -0.00052
F6 0.00020 0.00015 -0.00018
S1 -0.00062 0.00055 -0.00053
S2 -0.00026 -0.00020 0.00018
S3 0.00039 -0.00006 0.00099
S4 0.00123 0.00048 0.00013
S5 0.00067 0.00067 -0.00146
S6 -0.00037 -0.00094 0.00125
S7 -0.00051 0.00050 -0.00222
S8 0.00069 0.00062 -0.00037
S9 -0.00185 -0.00375 0.00257
S10 0.00199 -0.00153 0.00132
S11 0.00020 0.00457 -0.00931
S12 -0.00023 -0.00024 -0.00154
S13 -0.00271 0.00281 0.00263
S14 -0.02451 -0.01759 -0.24336
S15 -0.00278 0.00034 0.00243
S16 -0.00048 -0.00146 0.00011
S17 -0.00002 -0.00106 -0.00078
S18 0.00348 -0.00025 0.00299
S19 -0.00019 -0.00040 0.02940
S20 0.00026 -0.00017 -0.00093
S21 0.00232 0.00327 -0.01351
S22 0.00047 -0.00087 -0.00908
S23 0.00182 0.00220 0.00149
S24 0.00267 -0.00245 -0.01250
Sb1 -0.00047 -0.00013 0.00139
Sb2 -0.00075 0.00018 -0.00069
Sb3 0.00033 0.00002 0.00274
Sb4 0.00040 -0.00038 -0.00036
Sb5 -0.00022 0.00075 0.00112
Sb6 -0.00032 -0.00014 0.00012
W1 -0.00020 -0.00294 0.00534
W2 -0.02595 0.05351 0.07829
W3 0.06501 0.00102 0.08539
W4 -0.00004 0.00014 0.00226
W5 0.00121 0.00314 0.00621
W6 -0.02106 -0.04022 0.06985

S14 moved by -0.00206 -0.00134 -0.01480
F1 -0.00001 0.00028 0.00086
F2 0.00076 -0.00056 0.00033
F3 0.00001 0.00020 0.00032
F4 -0.00022 -0.00057 -0.00042
F5 -0.00061 0.00056 -0.00023
F6 0.00053 0.00003 0.00040
S1 -0.00074 0.00066 -0.00043
S2 -0.00029 -0.00030 0.00045
S3 0.00048 0.00025 0.00183
S4 0.00128 0.00034 -0.00025
S5 0.00061 0.00059 -0.00133
S6 -0.00038 -0.00099 0.00128
S7 -0.00051 0.00048 -0.00208
S8 0.00034 0.00044 -0.00143
S9 0.00172 0.00265 0.00078
S10 -0.00141 0.00242 0.00184
S11 -0.00096 -0.00374 0.00688
S12 -0.00028 -0.00025 -0.00174
S13 0.00281 -0.00300 -0.00001
S14 0.02528 0.01924 0.24814
S15 0.00017 0.00163 -0.00180
S16 -0.00043 -0.00137 0.00056
S17 0.00004 -0.00102 -0.00048
S18 -0.00100 -0.00113 -0.00232
S19 0.00062 0.00040 -0.02857
S20 0.00063 -0.00029 0.00350
S21 -0.00139 -0.00292 0.01129
S22 0.00001 0.00235 0.00542
S23 -0.00234 -0.00260 0.00070
S24 -0.00270 0.00259 0.01080
Sb1 -0.00055 -0.00020 0.00011
Sb2 -0.00042 -0.00025 -0.00136
Sb3 0.00028 0.00002 0.00224
Sb4 0.00050 -0.00047 -0.00111
Sb5 -0.00014 0.00084 0.00206
Sb6 -0.00027 -0.00007 -0.00109
W1 0.00009 0.00296 -0.00605
W2 0.02732 -0.05638 -0.08075
W3 -0.06907 -0.00163 -0.08875
W4 -0.00021 -0.00038 -0.00236
W5 -0.00146 -0.00299 -0.00620
W6 0.02191 0.04216 -0.07103

S15 moved by 0.01500 -0.00001 0.00000
F1 0.00027 0.00030 0.00156
F2 0.00080 -0.00026 0.00014
F3 0.00019 0.00040 0.00096
F4 -0.00038 -0.00057 -0.00031
F5 0.00086 -0.00092 -0.00009
F6 0.00134 -0.00042 -0.00002
S1 -0.00069 0.00057 -0.00046
S2 -0.00029 -0.00022 0.00021
S3 -0.00189 -0.03116 -0.01257
S4 0.00127 0.00044 -0.00007
S5 0.00063 0.00070 -0.00148
S6 0.00050 -0.00271 0.00172
S7 -0.00050 0.00050 -0.00227
S8 0.01911 0.00289 -0.02107
S9 -0.00003 -0.00057 0.00167
S10 0.00029 0.00047 0.00161
S11 -0.00063 0.00039 -0.00120
S12 -0.00019 -0.00029 -0.00160
S13 0.00003 -0.00010 0.00127
S14 0.00018 0.00090 -0.00288
S15 -0.15685 0.00772 0.02238
S16 -0.00043 -0.00138 0.00043
S17 -0.00170 -0.00201 -0.00060
S18 0.13768 0.02229 0.00611
S19 0.00020 0.00001 0.00079
S20 0.00045 -0.00023 0.00132
S21 0.00073 0.00044 -0.00099
S22 0.00025 0.00066 -0.00186
S23 -0.00025 -0.00019 0.00110
S24 0.00038 0.00001 -0.00068
Sb1 -0.00084 -0.00022 -0.00021
Sb2 0.00132 0.00056 0.00276
Sb3 0.00033 -0.00006 0.00289
Sb4 0.00047 -0.00056 -0.00065
Sb5 0.00078 0.00126 0.00277
Sb6 -0.00328 0.00189 -0.00036
W1 -0.00007 0.00003 -0.00080
W2 0.00021 0.00000 0.00046
W3 0.00001 -0.00050 0.00020
W4 -0.00008 -0.00010 0.00003
W5 -0.00026 0.00013 -0.00020
W6 0.00009 -0.00006 -0.00004

S15 moved by -0.01500 0.00001 0.00000
F1 -0.00004 0.00029 -0.00038
F2 0.00069 -0.00095 0.00018
F3 -0.00046 0.00010 -0.00093
F4 0.00031 -0.00049 -0.00104
F5 -0.00203 0.00197 -0.00064
F6 -0.00064 0.00062 0.00026
S1 -0.00066 0.00064 -0.00050
S2 -0.00026 -0.00029 0.00042
S3 0.00228 0.03184 0.01609
S4 0.00124 0.00039 -0.00005
S5 0.00065 0.00055 -0.00130
S6 -0.00127 0.00090 0.00081
S7 -0.00052 0.00048 -0.00204
S8 -0.01768 -0.00161 0.01986
S9 -0.00004 -0.00054 0.00170
S10 0.00025 0.00048 0.00155
S11 -0.00015 0.00052 -0.00132
S12 -0.00031 -0.00020 -0.00170
S13 0.00010 -0.00012 0.00139
S14 -0.00078 -0.00019 0.00034
S15 0.16432 -0.00903 -0.02174
S16 -0.00048 -0.00145 0.00024
S17 0.00168 -0.00013 -0.00067
S18 -0.14507 -0.02148 -0.00673
S19 0.00020 -0.00003 0.00101
S20 0.00046 -0.00023 0.00123
S21 0.00020 -0.00003 -0.00138
S22 0.00019 0.00075 -0.00192
S23 -0.00032 -0.00026 0.00112
S24 -0.00037 0.00007 -0.00117
Sb1 -0.00015 -0.00014 0.00173
Sb2 -0.00254 -0.00052 -0.00489
Sb3 0.00029 0.00011 0.00207
Sb4 0.00042 -0.00029 -0.00083
Sb5 -0.00118 0.00060 0.00043
Sb6 0.00259 -0.00229 -0.00066
W1 -0.00021 -0.00001 0.00012
W2 -0.00032 -0.00011 -0.00062
W3 0.00008 -0.00006 -0.00040
W4 -0.00012 -0.00013 -0.00011
W5 -0.00014 0.00001 0.00028
W6 -0.00020 0.00022 0.00017

S15 moved by 0.00005 0.01500 0.00000
F1 -0.00002 0.00177 0.00185
F2 0.00075 0.00018 -0.00035
F3 -0.00019 0.00156 0.00072
F4 -0.00091 -0.00058 0.00039
F5 -0.00019 -0.00053 -0.00006
F6 0.00119 -0.00017 0.00165
S1 -0.00070 0.00062 -0.00042
S2 -0.00033 -0.00029 0.00035
S3 -0.01589 0.01079 -0.00243
S4 0.00128 0.00048 -0.00014
S5 0.00063 0.00050 -0.00120
S6 0.00233 -0.00286 0.00241
S7 -0.00052 0.00044 -0.00207
S8 -0.00116 0.09854 -0.08472
S9 -0.00006 -0.00054 0.00176
S10 0.00028 0.00048 0.00152
S11 -0.00049 0.00044 -0.00132
S12 -0.00034 -0.00020 -0.00194
S13 0.00002 -0.00009 0.00141
S14 -0.00016 0.00015 -0.00192
S15 0.00608 -0.14097 0.09867
S16 -0.00044 -0.00132 0.00061
S17 0.00180 0.00728 0.00003
S18 0.00788 0.01526 -0.00190
S19 0.00024 -0.00002 0.00079
S20 0.00042 -0.00025 0.00122
S21 0.00054 0.00004 -0.00100
S22 0.00008 0.00072 -0.00188
S23 -0.00028 -0.00024 0.00102
S24 0.00075 0.00035 0.00052
Sb1 -0.00048 -0.00207 -0.00039
Sb2 -0.00371 0.00079 -0.00156
Sb3 0.00033 0.00058 0.00216
Sb4 0.00047 -0.00055 -0.00108
Sb5 0.00067 0.01032 -0.00704
Sb6 0.00033 -0.00034 -0.00588
W1 -0.00008 0.00019 -0.00015
W2 -0.00015 0.00030 0.00005
W3 0.00058 -0.00022 0.00024
W4 -0.00003 -0.00016 0.00017
W5 -0.00007 -0.00028 0.00002
W6 -0.00043 -0.00012 -0.00015

S15 moved by -0.00005 -0.01500 0.00000
F1 0.00027 -0.00121 -0.00071
F2 0.00075 -0.00141 0.00068
F3 -0.00007 -0.00107 -0.00064
F4 0.00079 -0.00051 -0.00174
F5 -0.00099 0.00155 -0.00068
F6 -0.00043 0.00034 -0.00141
S1 -0.00066 0.00058 -0.00054
S2 -0.00022 -0.00022 0.00028
S3 0.01656 -0.01045 0.00501
S4 0.00123 0.00035 0.00002
S5 0.00065 0.00075 -0.00159
S6 -0.00309 0.00095 0.00010
S7 -0.00049 0.00053 -0.00224
S8 0.00299 -0.10234 0.08875
S9 -0.00001 -0.00057 0.00161
S10 0.00026 0.00046 0.00164
S11 -0.00030 0.00046 -0.00120
S12 -0.00016 -0.00029 -0.00135
S13 0.00011 -0.00014 0.00125
S14 -0.00045 0.00055 -0.00060
S15 -0.00944 0.14818 -0.10413
S16 -0.00047 -0.00151 0.00005
S17 -0.00183 -0.00956 -0.00126
S18 -0.00517 -0.01676 0.00250
S19 0.00017 0.00000 0.00101
S20 0.00049 -0.00021 0.00133
S21 0.00039 0.00037 -0.00136
S22 0.00036 0.00069 -0.00190
S23 -0.00028 -0.00021 0.00120
S24 -0.00075 -0.00028 -0.00240
Sb1 -0.00055 0.00174 0.00191
Sb2 0.00257 -0.00087 -0.00041
Sb3 0.00029 -0.00054 0.00283
Sb4 0.00042 -0.00030 -0.00039
Sb5 -0.00105 -0.00894 0.01052
Sb6 -0.00106 0.00013 0.00491
W1 -0.00019 -0.00017 -0.00053
W2 0.00005 -0.00039 -0.00020
W3 -0.00049 -0.00035 -0.00043
W4 -0.00017 -0.00007 -0.00025
W5 -0.00034 0.00042 0.00004
W6 0.00031 0.00028 0.00029

S15 moved by 0.00206 0.00134 0.01480
F1 0.00103 -0.00043 0.00104
F2 0.00074 -0.00087 -0.00001
F3 -0.00093 -0.00035 0.00054
F4 0.00077 -0.00022 -0.00133
F5 -0.00107 0.00139 -0.00091
F6 -0.00125 0.00088 -0.00118
S1 -0.00069 0.00060 -0.00053
S2 -0.00027 -0.00023 0.00025
S3 0.00551 -0.00889 -0.00117
S4 0.00125 0.00035 0.00004
S5 0.00064 0.00067 -0.00152
S6 0.00005 -0.00013 0.00167
S7 -0.00051 0.00051 -0.00225
S8 -0.00475 -0.07095 0.08136
S9 -0.00002 -0.00056 0.00164
S10 0.00030 0.00049 0.00163
S11 -0.00045 0.00040 -0.00120
S12 -0.00020 -0.00036 -0.00169
S13 0.00009 -0.00012 0.00150
S14 -0.00116 0.00026 0.00070
S15 -0.00133 0.09137 -0.09180
S16 -0.00047 -0.00151 0.00004
S17 -0.00069 -0.00062 -0.00225
S18 0.00229 -0.00220 0.00999
S19 0.00021 -0.00005 0.00094
S20 0.00045 -0.00024 0.00131
S21 0.00025 0.00022 -0.00084
S22 0.00017 0.00072 -0.00214
S23 -0.00028 -0.00027 0.00116
S24 0.00130 0.00089 0.00105
Sb1 -0.00053 0.00052 0.00198
Sb2 -0.00263 -0.00009 0.00046
Sb3 0.00036 -0.00016 0.00278
Sb4 0.00042 -0.00032 -0.00041
Sb5 -0.00007 -0.00976 -0.00615
Sb6 0.00187 -0.00112 0.00565
W1 -0.00051 -0.00005 -0.00058
W2 -0.00011 0.00006 0.00062
W3 -0.00004 0.00033 -0.00035
W4 0.00002 0.00004 -0.00024
W5 -0.00009 -0.00029 -0.00005
W6 0.00034 0.00009 0.00024

S15 moved by -0.00206 -0.00134 -0.01480
F1 -0.00076 0.00101 0.00017
F2 0.00075 -0.00036 0.00034
F3 0.00065 0.00085 -0.00040
F4 -0.00090 -0.00087 -0.00002
F5 -0.00012 -0.00032 0.00018
F6 0.00197 -0.00068 0.00139
S1 -0.00067 0.00061 -0.00043
S2 -0.00029 -0.00027 0.00038
S3 -0.00466 0.00902 0.00386
S4 0.00126 0.00048 -0.00016
S5 0.00065 0.00058 -0.00127
S6 -0.00070 -0.00186 0.00090
S7 -0.00051 0.00047 -0.00205
S8 0.00601 0.06770 -0.08081
S9 -0.00006 -0.00055 0.00174
S10 0.00024 0.00045 0.00153
S11 -0.00032 0.00051 -0.00132
S12 -0.00031 -0.00013 -0.00161
S13 0.00003 -0.00010 0.00115
S14 0.00058 0.00045 -0.00326
S15 -0.00224 -0.08496 0.09027
S16 -0.00044 -0.00132 0.00063
S17 0.00066 -0.00141 0.00104
S18 0.00078 0.00090 -0.00940
S19 0.00019 0.00003 0.00086
S20 0.00046 -0.00022 0.00124
S21 0.00069 0.00021 -0.00153
S22 0.00028 0.00069 -0.00163
S23 -0.00029 -0.00018 0.00106
S24 -0.00134 -0.00089 -0.00303
Sb1 -0.00050 -0.00083 -0.00046
Sb2 0.00150 0.00008 -0.00254
Sb3 0.00026 0.00019 0.00219
Sb4 0.00047 -0.00052 -0.00107
Sb5 -0.00026 0.01122 0.00919
Sb6 -0.00241 0.00079 -0.00660
W1 0.00024 0.00008 -0.00010
W2 0.00002 -0.00020 -0.00079
W3 0.00011 -0.00092 0.00016
W4 -0.00022 -0.00027 0.00017
W5 -0.00034 0.00043 0.00010
W6 -0.00045 0.00010 -0.00009

S16 moved by 0.01500 -0.00001 0.00000
F1 0.00307 0.00125 -0.00540
F2 -0.00083 -0.00164 -0.00020
F3 0.00458 -0.00174 0.00811
F4 0.00181 -0.00287 -0.00232
F5 -0.00043 0.00057 -0.00042
F6 0.00212 0.00238 0.00143
S1 0.00004 -0.01399 0.01146
S2 -0.00149 -0.00111 -0.00039
S3 0.00048 0.00010 0.00142
S4 0.01937 -0.00096 -0.00884
S5 0.00431 -0.00394 -0.00379
S6 -0.00037 -0.00105 0.00137
S7 0.00405 0.00240 0.00254
S8 0.00075 0.00055 -0.00086
S9 -0.00020 -0.00054 0.00187
S10 0.00037 0.00053 0.00151
S11 -0.00039 0.00046 -0.00127
S12 -0.00025 -0.00025 -0.00165
S13 0.00022 -0.00015 0.00139
S14 -0.00031 0.00035 -0.00129
S15 -0.00126 0.00100 0.00027
S16 -0.05480 0.01527 -0.00727
S17 0.00011 -0.00103 -0.00061
S18 0.00113 -0.00074 0.00028
S19 0.00019 0.00002 0.00078
S20 0.00048 -0.00023 0.00130
S21 0.00045 0.00021 -0.00115
S22 0.00022 0.00072 -0.00192
S23 -0.00032 -0.00018 0.00095
S24 0.00001 0.00004 -0.00096
Sb1 0.01238 0.00303 0.00064
Sb2 -0.00106 0.00044 -0.00127
Sb3 -0.00024 0.00013 0.00122
Sb4 0.00991 0.00080 0.00189
Sb5 -0.00020 0.00076 0.00153
Sb6 -0.00347 -0.00024 -0.00017
W1 -0.00020 -0.00001 -0.00045
W2 0.00001 -0.00002 -0.00017
W3 -0.00001 -0.00026 -0.00001
W4 -0.00005 -0.00015 -0.00001
W5 -0.00020 0.00002 0.00033
W6 0.00002 0.00006 0.00011

S16 moved by -0.01500 0.00001 0.00000
F1 -0.00277 -0.00066 0.00640
F2 0.00232 0.00052 0.00056
F3 -0.00492 0.00227 -0.00820
F4 -0.00192 0.00172 0.00095
F5 -0.00078 0.00044 -0.00032
F6 -0.00140 -0.00226 -0.00122
S1 -0.00151 0.01485 -0.01243
S2 0.00100 0.00068 0.00114
S3 0.00038 0.00009 0.00140
S4 -0.01678 0.00259 0.00803
S5 -0.00298 0.00533 0.00105
S6 -0.00038 -0.00088 0.00115
S7 -0.00501 -0.00143 -0.00681
S8 0.00027 0.00050 -0.00098
S9 0.00014 -0.00057 0.00151
S10 0.00016 0.00041 0.00164
S11 -0.00039 0.00044 -0.00125
S12 -0.00026 -0.00025 -0.00165
S13 -0.00009 -0.00008 0.00125
S14 -0.00029 0.00036 -0.00124
S15 -0.00131 0.00097 0.00031
S16 0.05398 -0.01805 0.00947
S17 -0.00009 -0.00104 -0.00066
S18 0.00127 -0.00066 0.00030
S19 0.00021 -0.00004 0.00102
S20 0.00043 -0.00023 0.00125
S21 0.00047 0.00020 -0.00120
S22 0.00022 0.00069 -0.00186
S23 -0.00025 -0.00027 0.00127
S24 0.00000 0.00003 -0.00090
Sb1 -0.01355 -0.00377 0.00065
Sb2 -0.00011 -0.00055 -0.00075
Sb3 0.00086 -0.00003 0.00374
Sb4 -0.00907 -0.00209 -0.00391
Sb5 -0.00017 0.00083 0.00170
Sb6 0.00289 0.00014 -0.00072
W1 -0.00008 0.00004 -0.00023
W2 -0.00012 -0.00008 0.00001
W3 0.00011 -0.00032 -0.00018
W4 -0.00016 -0.00007 -0.00008
W5 -0.00021 0.00012 -0.00027
W6 -0.00013 0.00009 0.00002

S16 moved by 0.00005 0.01500 0.00000
F1 -0.00136 -0.00057 0.00377
F2 -0.00048 -0.00236 -0.00173
F3 0.00182 -0.00102 0.00394
F4 0.00025 0.00162 -0.00072
F5 -0.00057 0.00119 -0.00043
F6 0.00041 0.00183 -0.00003
S1 -0.01393 0.00999 -0.00292
S2 0.00001 0.00368 -0.00788
S3 0.00045 0.00015 0.00135
S4 0.00473 0.09644 -0.07586
S5 -0.00746 0.00604 -0.00251
S6 -0.00039 -0.00101 0.00137
S7 -0.00498 0.00112 -0.00527
S8 0.00054 0.00061 -0.00061
S9 -0.00032 -0.00064 0.00169
S10 0.00083 0.00061 0.00233
S11 -0.00042 0.00048 -0.00122
S12 -0.00021 -0.00023 -0.00167
S13 0.00016 -0.00014 0.00151
S14 -0.00032 0.00033 -0.00131
S15 -0.00125 0.00108 0.00018
S16 0.01569 -0.16700 0.03348
S17 0.00002 -0.00105 -0.00051
S18 0.00119 -0.00077 0.00033
S19 0.00029 0.00026 0.00081
S20 0.00034 -0.00037 0.00125
S21 0.00050 0.00020 -0.00117
S22 0.00019 0.00074 -0.00192
S23 -0.00035 -0.00038 0.00134
S24 0.00002 0.00001 -0.00097
Sb1 0.00054 0.00804 -0.00129
Sb2 -0.00072 0.00035 -0.00105
Sb3 0.00122 -0.00485 0.00347
Sb4 0.00456 0.04759 0.05278
Sb5 -0.00015 0.00062 0.00129
Sb6 -0.00040 -0.00230 -0.00123
W1 0.00015 -0.00013 -0.00062
W2 -0.00012 0.00001 -0.00002
W3 0.00006 -0.00031 -0.00030
W4 -0.00022 -0.00044 0.00013
W5 -0.00026 0.00017 0.00002
W6 -0.00003 0.00037 0.00017

S16 moved by -0.00005 -0.01500 0.00000
F1 0.00154 0.00112 -0.00248
F2 0.00194 0.00109 0.00199
F3 -0.00202 0.00146 -0.00373
F4 -0.00047 -0.00277 -0.00066
F5 -0.00063 -0.00012 -0.00031
F6 0.00038 -0.00165 0.00024
S1 0.01251 -0.00888 0.00216
S2 -0.00055 -0.00397 0.00837
S3 0.00041 0.00003 0.00148
S4 -0.00140 -0.10036 0.08156
S5 0.00856 -0.00460 -0.00027
S6 -0.00036 -0.00093 0.00118
S7 0.00403 -0.00030 0.00094
S8 0.00048 0.00046 -0.00119
S9 0.00025 -0.00047 0.00168
S10 -0.00029 0.00034 0.00084
S11 -0.00036 0.00042 -0.00130
S12 -0.00029 -0.00026 -0.00162
S13 -0.00003 -0.00008 0.00114
S14 -0.00028 0.00038 -0.00122
S15 -0.00131 0.00090 0.00039
S16 -0.01713 0.16598 -0.04118
S17 0.00000 -0.00102 -0.00075
S18 0.00120 -0.00063 0.00025
S19 0.00011 -0.00028 0.00098
S20 0.00057 -0.00009 0.00130
S21 0.00043 0.00022 -0.00119
S22 0.00026 0.00068 -0.00186
S23 -0.00022 -0.00008 0.00088
S24 -0.00001 0.00005 -0.00089
Sb1 -0.00158 -0.00813 0.00267
Sb2 -0.00045 -0.00041 -0.00101
Sb3 -0.00055 0.00482 0.00162
Sb4 -0.00376 -0.04569 -0.05186
Sb5 -0.00021 0.00096 0.00189
Sb6 -0.00018 0.00204 0.00023
W1 -0.00041 0.00015 -0.00007
W2 0.00002 -0.00012 -0.00013
W3 0.00003 -0.00026 0.00011
W4 0.00002 0.00020 -0.00019
W5 -0.00015 -0.00003 0.00004
W6 -0.00008 -0.00020 -0.00002

S16 moved by 0.00206 0.00134 0.01480
F1 -0.00097 0.00018 0.00843
F2 0.00086 -0.00635 0.00062
F3 0.00326 -0.00160 0.01204
F4 -0.00097 0.00264 0.00123
F5 -0.00054 0.00285 -0.00047
F6 0.00152 0.00365 0.00148
S1 0.02847 -0.00519 0.00273
S2 -0.00235 -0.01037 -0.00625
S3 0.00045 0.00014 0.00150
S4 -0.01712 -0.07803 0.08489
S5 -0.00561 0.00231 -0.00634
S6 -0.00040 -0.00119 0.00175
S7 -0.00219 0.00524 0.00073
S8 0.00061 0.00083 0.00020
S9 -0.00030 -0.00056 0.00164
S10 0.00109 0.00086 0.00244
S11 -0.00048 0.00048 -0.00128
S12 -0.00017 -0.00020 -0.00173
S13 -0.00050 -0.00005 0.00201
S14 -0.00039 0.00033 -0.00149
S15 -0.00118 0.00127 -0.00005
S16 -0.01473 0.02396 -0.15517
S17 -0.00006 -0.00107 -0.00044
S18 0.00115 -0.00078 0.00054
S19 0.00025 0.00011 0.00044
S20 0.00035 -0.00032 0.00101
S21 0.00053 0.00020 -0.00129
S22 0.00017 0.00075 -0.00199
S23 -0.00005 -0.00023 0.00090
S24 -0.00001 0.00000 -0.00106
Sb1 0.00191 0.00729 -0.01236
Sb2 -0.00092 0.00140 -0.00205
Sb3 0.00033 -0.00386 0.00569
Sb4 0.00903 0.05980 0.06472
Sb5 -0.00008 0.00026 0.00034
Sb6 -0.00068 -0.00440 -0.00423
W1 0.00036 -0.00019 -0.00091
W2 0.00032 -0.00014 0.00038
W3 -0.00034 -0.00030 0.00009
W4 -0.00020 -0.00054 0.00069
W5 -0.00031 0.00027 0.00025
W6 -0.00010 0.00053 0.00035

S16 moved by -0.00206 -0.00134 -0.01480
F1 0.00113 0.00036 -0.00748
F2 0.00060 0.00520 -0.00032
F3 -0.00350 0.00209 -0.01223
F4 0.00081 -0.00381 -0.00260
F5 -0.00067 -0.00183 -0.00027
F6 -0.00079 -0.00355 -0.00127
S1 -0.03006 0.00627 -0.00367
S2 0.00182 0.00976 0.00684
S3 0.00042 0.00004 0.00131
S4 0.02009 0.07453 -0.08196
S5 0.00688 -0.00110 0.00351
S6 -0.00035 -0.00074 0.00078
S7 0.00123 -0.00427 -0.00494
S8 0.00042 0.00023 -0.00203
S9 0.00025 -0.00054 0.00173
S10 -0.00056 0.00008 0.00072
S11 -0.00030 0.00042 -0.00124
S12 -0.00033 -0.00029 -0.00156
S13 0.00063 -0.00017 0.00064
S14 -0.00021 0.00038 -0.00104
S15 -0.00139 0.00070 0.00063
S16 0.01380 -0.02456 0.15153
S17 0.00008 -0.00100 -0.00082
S18 0.00125 -0.00062 0.00004
S19 0.00014 -0.00012 0.00135
S20 0.00056 -0.00014 0.00154
S21 0.00040 0.00022 -0.00106
S22 0.00028 0.00067 -0.00179
S23 -0.00052 -0.00024 0.00133
S24 0.00001 0.00007 -0.00080
Sb1 -0.00299 -0.00764 0.01408
Sb2 -0.00024 -0.00149 0.00003
Sb3 0.00029 0.00387 -0.00074
Sb4 -0.00825 -0.05817 -0.06462
Sb5 -0.00029 0.00133 0.00287
Sb6 0.00012 0.00426 0.00330
W1 -0.00062 0.00022 0.00021
W2 -0.00043 0.00003 -0.00053
W3 0.00043 -0.00027 -0.00028
W4 -0.00001 0.00031 -0.00076
W5 -0.00009 -0.00013 -0.00020
W6 -0.00001 -0.00036 -0.00021

S17 moved by 0.01500 -0.00001 0.00000
F1 0.00143 0.00239 -0.00066
F2 0.00120 0.00021 -0.00119
F3 0.00084 -0.00075 0.00080
F4 -0.00006 -0.00032 -0.00058
F5 0.00300 0.00007 -0.00051
F6 0.00031 0.00021 0.00030
S1 -0.00069 0.00065 -0.00053
S2 -0.00064 -0.00032 0.00025
S3 -0.00073 0.00637 0.00787
S4 0.00124 0.00036 -0.00004
S5 0.00064 0.00045 -0.00130
S6 0.03928 0.00018 -0.00396
S7 -0.00055 0.00050 -0.00200
S8 -0.00075 0.00077 -0.00284
S9 -0.00004 -0.00055 0.00173
S10 0.00024 0.00044 0.00160
S11 -0.00039 0.00050 -0.00119
S12 -0.00026 -0.00034 -0.00188
S13 0.00008 -0.00010 0.00133
S14 -0.00036 0.00029 -0.00128
S15 -0.00299 0.00273 -0.00031
S16 -0.00036 -0.00141 0.00025
S17 -0.10372 -0.02203 -0.00693
S18 0.00364 -0.00212 0.00161
S19 0.00020 0.00000 0.00092
S20 0.00047 -0.00024 0.00124
S21 0.00051 0.00025 -0.00117
S22 0.00056 0.00064 -0.00177
S23 -0.00030 -0.00022 0.00112
S24 -0.00001 0.00013 -0.00095
Sb1 -0.00253 -0.00170 0.00143
Sb2 0.05757 0.01346 0.00112
Sb3 0.00063 0.00029 0.00200
Sb4 0.00038 -0.00032 -0.00067
Sb5 0.00260 0.00086 0.00762
Sb6 -0.00006 -0.00103 -0.00087
W1 -0.00015 0.00018 -0.00046
W2 -0.00005 -0.00005 -0.00010
W3 0.00009 -0.00036 -0.00011
W4 0.00008 -0.00012 0.00001
W5 -0.00025 -0.00004 0.00014
W6 -0.00007 0.00005 -0.00005

S17 moved by -0.01500 0.00001 0.00000
F1 -0.00118 -0.00185 0.00180
F2 0.00036 -0.00149 0.00158
F3 -0.00109 0.00113 -0.00069
F4 -0.00006 -0.00078 -0.00080
F5 -0.00420 0.00110 -0.00020
F6 0.00042 -0.00003 -0.00011
S1 -0.00067 0.00056 -0.00043
S2 0.00009 -0.00018 0.00039
S3 0.00152 -0.00632 -0.00527
S4 0.00127 0.00047 -0.00008
S5 0.00065 0.00081 -0.00150
S6 -0.03975 -0.00186 0.00601
S7 -0.00046 0.00047 -0.00231
S8 0.00179 0.00023 0.00111
S9 -0.00003 -0.00056 0.00164
S10 0.00030 0.00051 0.00156
S11 -0.00039 0.00041 -0.00133
S12 -0.00024 -0.00015 -0.00140
S13 0.00004 -0.00012 0.00133
S14 -0.00024 0.00042 -0.00125
S15 0.00038 -0.00089 0.00091
S16 -0.00055 -0.00142 0.00042
S17 0.10981 0.02181 0.00636
S18 -0.00127 0.00075 -0.00108
S19 0.00020 -0.00002 0.00088
S20 0.00043 -0.00022 0.00131
S21 0.00042 0.00016 -0.00118
S22 -0.00013 0.00077 -0.00200
S23 -0.00026 -0.00023 0.00110
S24 0.00002 -0.00007 -0.00091
Sb1 0.00147 0.00150 0.00005
Sb2 -0.06505 -0.01532 -0.00331
Sb3 -0.00002 -0.00029 0.00299
Sb4 0.00051 -0.00053 -0.00082
Sb5 -0.00292 0.00067 -0.00447
Sb6 -0.00052 0.00082 -0.00003
W1 -0.00012 -0.00016 -0.00022
W2 -0.00005 -0.00006 -0.00004
W3 0.00000 -0.00022 -0.00007
W4 -0.00029 -0.00011 -0.00007
W5 -0.00016 0.00018 -0.00008
W6 -0.00004 0.00012 0.00020

S17 moved by 0.00005 0.01500 0.00000
F1 0.00035 0.00163 -0.00042
F2 0.00034 0.00214 -0.00554
F3 0.00053 0.00101 -0.00057
F4 -0.00022 -0.00028 -0.00026
F5 -0.00177 0.00108 0.00035
F6 0.00056 0.00018 0.00059
S1 -0.00072 0.00055 -0.00051
S2 -0.00035 -0.00010 -0.00007
S3 0.00409 0.00742 0.00669
S4 0.00129 0.00038 -0.00004
S5 0.00065 0.00056 -0.00127
S6 0.00080 -0.00240 -0.00010
S7 -0.00054 0.00058 -0.00227
S8 -0.00040 0.00467 -0.01141
S9 -0.00002 -0.00055 0.00173
S10 0.00025 0.00045 0.00166
S11 -0.00036 0.00056 -0.00126
S12 -0.00050 -0.00041 -0.00196
S13 0.00009 -0.00010 0.00135
S14 -0.00041 0.00020 -0.00126
S15 -0.00222 0.00948 0.00006
S16 -0.00045 -0.00143 0.00030
S17 -0.02250 -0.08820 0.07950
S18 0.00466 -0.00442 0.00213
S19 0.00020 0.00002 0.00096
S20 0.00047 -0.00023 0.00128
S21 0.00059 0.00022 -0.00137
S22 0.00076 0.00077 -0.00226
S23 -0.00030 -0.00022 0.00114
S24 0.00001 0.00012 -0.00090
Sb1 -0.00093 0.00006 0.00115
Sb2 0.01176 0.01474 -0.00535
Sb3 0.00051 0.00059 0.00313
Sb4 0.00038 -0.00055 -0.00046
Sb5 0.00416 0.05353 -0.06202
Sb6 -0.00033 -0.00159 -0.00166
W1 -0.00024 0.00007 -0.00046
W2 -0.00005 -0.00017 -0.00035
W3 0.00004 -0.00035 -0.00019
W4 0.00002 0.00001 -0.00027
W5 -0.00017 -0.00002 0.00032
W6 -0.00003 0.00001 -0.00012

S17 moved by -0.00005 -0.01500 0.00000
F1 -0.00009 -0.00107 0.00157
F2 0.00118 -0.00342 0.00602
F3 -0.00082 -0.00057 0.00065
F4 0.00009 -0.00081 -0.00109
F5 0.00056 -0.00002 -0.00108
F6 0.00018 0.00000 -0.00036
S1 -0.00064 0.00066 -0.00045
S2 -0.00020 -0.00040 0.00069
S3 -0.00335 -0.00722 -0.00386
S4 0.00122 0.00045 -0.00008
S5 0.00063 0.00070 -0.00152
S6 -0.00145 0.00047 0.00255
S7 -0.00047 0.00040 -0.00204
S8 0.00143 -0.00340 0.00939
S9 -0.00005 -0.00056 0.00165
S10 0.00029 0.00050 0.00150
S11 -0.00042 0.00035 -0.00126
S12 0.00000 -0.00008 -0.00134
S13 0.00004 -0.00012 0.00131
S14 -0.00018 0.00051 -0.00128
S15 -0.00033 -0.00737 0.00052
S16 -0.00046 -0.00141 0.00037
S17 0.02204 0.08474 -0.07802
S18 -0.00225 0.00300 -0.00155
S19 0.00021 -0.00004 0.00084
S20 0.00043 -0.00022 0.00127
S21 0.00034 0.00020 -0.00098
S22 -0.00032 0.00064 -0.00152
S23 -0.00026 -0.00024 0.00108
S24 -0.00001 -0.00005 -0.00096
Sb1 -0.00009 -0.00039 0.00042
Sb2 -0.01295 -0.01454 0.00322
Sb3 0.00010 -0.00056 0.00187
Sb4 0.00051 -0.00029 -0.00101
Sb5 -0.00406 -0.05106 0.06262
Sb6 -0.00025 0.00138 0.00068
W1 -0.00003 -0.00005 -0.00022
W2 -0.00005 0.00006 0.00020
W3 0.00005 -0.00022 0.00000
W4 -0.00023 -0.00024 0.00019
W5 -0.00024 0.00016 -0.00026
W6 -0.00008 0.00015 0.00026

S17 moved by 0.00206 0.00134 0.01480
F1 -0.00012 -0.00116 0.00137
F2 0.00119 -0.00433 0.00916
F3 -0.00032 -0.00139 0.00115
F4 -0.00009 -0.00033 -0.00121
F5 -0.00169 0.00340 -0.00031
F6 0.00024 0.00042 -0.00059
S1 -0.00059 0.00088 -0.00043
S2 -0.00040 -0.00063 0.00018
S3 0.00621 0.00505 -0.00076
S4 0.00115 0.00043 -0.00011
S5 0.00074 -0.00002 -0.00055
S6 0.00629 -0.00049 -0.00132
S7 -0.00076 0.00053 -0.00077
S8 -0.00052 -0.00685 -0.00773
S9 -0.00007 -0.00055 0.00163
S10 0.00032 0.00052 0.00145
S11 -0.00037 0.00038 -0.00133
S12 -0.00016 -0.00020 -0.00170
S13 0.00003 -0.00012 0.00125
S14 -0.00033 0.00045 -0.00142
S15 -0.00157 0.00262 -0.00153
S16 -0.00042 -0.00130 0.00049
S17 -0.02339 0.06416 -0.12265
S18 0.00235 -0.00189 0.00187
S19 0.00023 -0.00007 0.00077
S20 0.00040 -0.00023 0.00116
S21 0.00050 0.00015 -0.00121
S22 -0.00067 0.00065 -0.00104
S23 -0.00024 -0.00020 0.00101
S24 0.00020 -0.00008 -0.00077
Sb1 -0.00067 -0.00120 -0.00052
Sb2 0.01607 0.00221 0.01646
Sb3 0.00070 0.00050 0.00069
Sb4 0.00036 -0.00012 -0.00151
Sb5 -0.00440 -0.05814 0.10595
Sb6 0.00035 -0.00273 0.00187
W1 -0.00013 -0.00011 -0.00008
W2 -0.00014 0.00019 0.00056
W3 0.00010 -0.00018 0.00006
W4 -0.00007 -0.00036 0.00053
W5 -0.00033 0.00005 -0.00042
W6 0.00003 0.00010 0.00034

S17 moved by -0.00206 -0.00134 -0.01480
F1 0.00036 0.00177 -0.00022
F2 0.00033 0.00301 -0.00853
F3 0.00006 0.00188 -0.00107
F4 -0.00005 -0.00076 -0.00012
F5 0.00050 -0.00235 -0.00044
F6 0.00050 -0.00024 0.00083
S1 -0.00077 0.00033 -0.00053
S2 -0.00016 0.00012 0.00044
S3 -0.00540 -0.00497 0.00359
S4 0.00135 0.00039 -0.00001
S5 0.00055 0.00126 -0.00223
S6 -0.00715 -0.00144 0.00384
S7 -0.00027 0.00046 -0.00352
S8 0.00154 0.00803 0.00607
S9 0.00000 -0.00056 0.00175
S10 0.00022 0.00043 0.00171
S11 -0.00041 0.00053 -0.00119
S12 -0.00033 -0.00028 -0.00159
S13 0.00010 -0.00010 0.00141
S14 -0.00027 0.00026 -0.00111
S15 -0.00101 -0.00066 0.00210
S16 -0.00049 -0.00154 0.00017
S17 0.02293 -0.06983 0.12423
S18 0.00005 0.00048 -0.00129
S19 0.00017 0.00005 0.00103
S20 0.00051 -0.00023 0.00139
S21 0.00043 0.00027 -0.00114
S22 0.00111 0.00076 -0.00275
S23 -0.00032 -0.00025 0.00121
S24 -0.00019 0.00014 -0.00110
Sb1 -0.00036 0.00071 0.00203
Sb2 -0.01740 -0.00213 -0.01822
Sb3 -0.00008 -0.00041 0.00430
Sb4 0.00053 -0.00072 0.00005
Sb5 0.00482 0.06334 -0.10636
Sb6 -0.00094 0.00251 -0.00288
W1 -0.00014 0.00013 -0.00061
W2 0.00004 -0.00030 -0.00071
W3 -0.00001 -0.00039 -0.00025
W4 -0.00014 0.00014 -0.00061
W5 -0.00008 0.00009 0.00050
W6 -0.00014 0.00006 -0.00020

S18 moved by 0.01500 -0.00001 0.00000
F1 -0.00052 0.00073 0.00045
F2 0.00071 -0.00079 0.00007
F3 0.00019 0.00048 -0.00095
F4 0.00035 -0.00039 -0.00028
F5 0.00008 0.00179 -0.00039
F6 -0.00007 0.00009 -0.00025
S1 -0.00065 0.00063 -0.00049
S2 -0.00029 -0.00029 0.00041
S3 0.02177 0.01060 0.01843
S4 0.00124 0.00040 -0.00006
S5 0.00065 0.00058 -0.00133
S6 -0.00430 -0.00248 0.00034
S7 -0.00052 0.00048 -0.00205
S8 0.00143 -0.01271 0.02991
S9 -0.00004 -0.00056 0.00159
S10 0.00032 0.00046 0.00158
S11 -0.00010 0.00043 -0.00111
S12 -0.00018 -0.00015 -0.00166
S13 0.00007 -0.00010 0.00140
S14 0.00129 0.00038 0.00076
S15 0.14495 0.00584 -0.01897
S16 -0.00052 -0.00142 0.00029
S17 0.00248 0.00244 -0.00013
S18 -0.16596 -0.00446 -0.01875
S19 0.00024 -0.00005 0.00100
S20 0.00046 -0.00023 0.00123
S21 0.00065 0.00139 -0.00298
S22 0.00011 0.00066 -0.00207
S23 -0.00029 -0.00024 0.00111
S24 0.00000 -0.00007 -0.00068
Sb1 0.00014 -0.00025 0.00190
Sb2 -0.00045 -0.00150 -0.00616
Sb3 0.00036 0.00009 0.00220
Sb4 0.00043 -0.00032 -0.00081
Sb5 -0.00105 -0.00054 -0.00016
Sb6 -0.00263 -0.00126 -0.00310
W1 -0.00056 0.00000 -0.00045
W2 -0.00014 -0.00027 -0.00014
W3 -0.00012 0.00041 0.00013
W4 -0.00004 0.00000 -0.00008
W5 0.00006 -0.00016 0.00006
W6 0.00046 0.00036 0.00021

S18 moved by -0.01500 0.00001 0.00000
F1 0.00074 -0.00017 0.00070
F2 0.00078 -0.00044 0.00025
F3 -0.00044 0.00001 0.00100
F4 -0.00042 -0.00067 -0.00112
F5 -0.00125 -0.00071 -0.00033
F6 0.00078 0.00011 0.00049
S1 -0.00071 0.00058 -0.00046
S2 -0.00027 -0.00021 0.00022
S3 -0.02109 -0.01073 -0.01453
S4 0.00127 0.00043 -0.00006
S5 0.00063 0.00068 -0.00146
S6 0.00346 0.00074 0.00216
S7 -0.00050 0.00050 -0.00225
S8 0.00030 0.01341 -0.03049
S9 -0.00003 -0.00055 0.00179
S10 0.00023 0.00049 0.00159
S11 -0.00068 0.00048 -0.00139
S12 -0.00032 -0.00033 -0.00164
S13 0.00006 -0.00012 0.00126
S14 -0.00192 0.00032 -0.00332
S15 -0.13777 -0.00622 0.01998
S16 -0.00038 -0.00141 0.00037
S17 -0.00244 -0.00446 -0.00114
S18 0.15821 0.00593 0.01723
S19 0.00016 0.00003 0.00080
S20 0.00044 -0.00023 0.00133
S21 0.00027 -0.00098 0.00061
S22 0.00033 0.00075 -0.00170
S23 -0.00028 -0.00022 0.00111
S24 0.00001 0.00014 -0.00116
Sb1 -0.00115 -0.00008 -0.00035
Sb2 -0.00077 0.00136 0.00378
Sb3 0.00025 -0.00005 0.00277
Sb4 0.00046 -0.00052 -0.00066
Sb5 0.00074 0.00218 0.00329
Sb6 0.00197 0.00092 0.00199
W1 0.00028 0.00002 -0.00023
W2 0.00002 0.00016 0.00000
W3 0.00022 -0.00098 -0.00035
W4 -0.00016 -0.00023 0.00001
W5 -0.00046 0.00029 0.00000
W6 -0.00057 -0.00020 -0.00007

S18 moved by 0.00005 0.01500 0.00000
F1 0.00025 0.00014 0.00096
F2 0.00077 -0.00094 0.00046
F3 -0.00046 0.00044 -0.00035
F4 0.00127 -0.00028 -0.00180
F5 -0.00087 0.00341 0.00062
F6 -0.00090 0.00053 -0.00080
S1 -0.00065 0.00064 -0.00044
S2 -0.00023 -0.00031 0.00061
S3 0.00561 0.19426 -0.02234
S4 0.00122 0.00044 -0.00006
S5 0.00065 0.00062 -0.00136
S6 -0.00699 0.00513 0.00324
S7 -0.00048 0.00050 -0.00205
S8 -0.01391 0.01003 -0.00538
S9 -0.00002 -0.00052 0.00179
S10 0.00031 0.00050 0.00163
S11 -0.00048 0.00042 -0.00111
S12 -0.00037 -0.00029 -0.00174
S13 0.00005 -0.00006 0.00126
S14 -0.00010 -0.00011 -0.00078
S15 0.02123 0.01688 -0.00582
S16 -0.00049 -0.00149 0.00027
S17 -0.00142 -0.00477 -0.00133
S18 -0.00411 -0.24394 0.02644
S19 0.00022 0.00000 0.00093
S20 0.00046 -0.00022 0.00119
S21 0.00102 0.00099 -0.00208
S22 0.00034 0.00060 -0.00194
S23 -0.00031 -0.00021 0.00104
S24 -0.00058 0.00070 -0.00054
Sb1 -0.00009 0.00045 0.00056
Sb2 -0.00270 0.01599 0.01162
Sb3 0.00017 -0.00024 0.00232
Sb4 0.00049 -0.00022 -0.00093
Sb5 0.00149 0.00323 0.00022
Sb6 0.00014 -0.00195 -0.00388
W1 -0.00028 0.00051 -0.00076
W2 -0.00004 -0.00035 -0.00054
W3 0.00002 -0.00058 0.00039
W4 0.00012 0.00004 0.00023
W5 -0.00032 0.00012 0.00038
W6 -0.00002 -0.00009 -0.00013

S18 moved by -0.00005 -0.01500 0.00000
F1 -0.00004 0.00045 0.00019
F2 0.00073 -0.00028 -0.00014
F3 0.00020 0.00007 0.00038
F4 -0.00145 -0.00082 0.00051
F5 -0.00032 -0.00231 -0.00137
F6 0.00168 -0.00036 0.00108
S1 -0.00071 0.00057 -0.00052
S2 -0.00032 -0.00020 0.00004
S3 -0.00619 -0.17760 0.02370
S4 0.00129 0.00040 -0.00006
S5 0.00063 0.00063 -0.00143
S6 0.00628 -0.00707 -0.00076
S7 -0.00054 0.00047 -0.00225
S8 0.01520 -0.00906 0.00363
S9 -0.00005 -0.00059 0.00160
S10 0.00023 0.00045 0.00154
S11 -0.00029 0.00048 -0.00139
S12 -0.00014 -0.00020 -0.00155
S13 0.00007 -0.00016 0.00139
S14 -0.00048 0.00082 -0.00173
S15 -0.02353 -0.01504 0.00645
S16 -0.00042 -0.00134 0.00040
S17 0.00144 0.00262 0.00000
S18 0.00759 0.22587 -0.02488
S19 0.00018 -0.00002 0.00087
S20 0.00045 -0.00024 0.00136
S21 -0.00010 -0.00058 -0.00025
S22 0.00011 0.00081 -0.00183
S23 -0.00026 -0.00024 0.00118
S24 0.00059 -0.00066 -0.00136
Sb1 -0.00091 -0.00080 0.00095
Sb2 0.00137 -0.01567 -0.01326
Sb3 0.00044 0.00029 0.00265
Sb4 0.00041 -0.00062 -0.00056
Sb5 -0.00190 -0.00158 0.00300
Sb6 -0.00077 0.00173 0.00286
W1 0.00001 -0.00047 0.00007
W2 -0.00005 0.00024 0.00040
W3 0.00008 -0.00001 -0.00057
W4 -0.00031 -0.00027 -0.00029
W5 -0.00009 0.00002 -0.00033
W6 -0.00010 0.00025 0.00025

S18 moved by 0.00206 0.00134 0.01480
F1 -0.00002 0.00057 0.00019
F2 0.00081 -0.00035 0.00021
F3 0.00054 0.00076 0.00080
F4 -0.00232 -0.00034 0.00233
F5 0.00023 -0.00291 -0.00034
F6 0.00263 -0.00028 0.00178
S1 -0.00068 0.00066 -0.00041
S2 -0.00032 -0.00029 0.00042
S3 0.00293 -0.00125 0.02388
S4 0.00127 0.00048 -0.00012
S5 0.00066 0.00048 -0.00114
S6 -0.00409 0.00225 0.00001
S7 -0.00051 0.00048 -0.00198
S8 0.01091 -0.00296 0.00427
S9 -0.00003 -0.00051 0.00191
S10 0.00021 0.00048 0.00163
S11 0.00006 0.00049 -0.00162
S12 -0.00048 0.00004 -0.00178
S13 0.00010 -0.00015 0.00126
S14 0.00173 0.00049 0.00141
S15 0.02630 0.00104 0.00587
S16 -0.00048 -0.00138 0.00057
S17 0.00154 0.00091 0.00063
S18 -0.03913 0.00376 -0.04008
S19 0.00016 -0.00002 0.00102
S20 0.00047 -0.00029 0.00116
S21 -0.00139 -0.00293 0.00198
S22 0.00038 0.00088 -0.00194
S23 -0.00030 -0.00026 0.00101
S24 -0.00047 0.00082 -0.00029
Sb1 -0.00036 -0.00108 0.00069
Sb2 0.00379 0.00196 -0.01006
Sb3 0.00036 0.00040 0.00189
Sb4 0.00046 -0.00048 -0.00120
Sb5 -0.00010 0.00079 0.00129
Sb6 -0.00425 -0.00154 0.00454
W1 0.00011 -0.00010 0.00113
W2 0.00002 -0.00026 -0.00046
W3 0.00050 -0.00083 -0.00013
W4 -0.00053 -0.00005 0.00003
W5 -0.00011 0.00026 0.00054
W6 -0.00060 0.00029 -0.00088

S18 moved by -0.00206 -0.00134 -0.01480
F1 0.00026 -0.00001 0.00096
F2 0.00069 -0.00086 0.00012
F3 -0.00075 -0.00026 -0.00059
F4 0.00216 -0.00076 -0.00366
F5 -0.00143 0.00386 -0.00040
F6 -0.00189 0.00048 -0.00157
S1 -0.00067 0.00055 -0.00055
S2 -0.00023 -0.00021 0.00019
S3 -0.00212 0.00011 -0.02125
S4 0.00124 0.00035 0.00001
S5 0.00063 0.00077 -0.00165
S6 0.00336 -0.00421 0.00256
S7 -0.00050 0.00050 -0.00232
S8 -0.00995 0.00396 -0.00639
S9 -0.00004 -0.00060 0.00145
S10 0.00033 0.00046 0.00154
S11 -0.00084 0.00043 -0.00089
S12 -0.00003 -0.00054 -0.00151
S13 0.00002 -0.00007 0.00139
S14 -0.00238 0.00021 -0.00401
S15 -0.02912 0.00090 -0.00570
S16 -0.00043 -0.00145 0.00010
S17 -0.00153 -0.00299 -0.00185
S18 0.04183 -0.00363 0.04155
S19 0.00024 0.00001 0.00078
S20 0.00043 -0.00017 0.00139
S21 0.00240 0.00345 -0.00450
S22 0.00007 0.00053 -0.00184
S23 -0.00026 -0.00019 0.00121
S24 0.00048 -0.00079 -0.00159
Sb1 -0.00068 0.00076 0.00082
Sb2 -0.00493 -0.00206 0.00788
Sb3 0.00026 -0.00036 0.00309
Sb4 0.00043 -0.00037 -0.00027
Sb5 -0.00026 0.00083 0.00193
Sb6 0.00365 0.00123 -0.00531
W1 -0.00038 0.00012 -0.00186
W2 -0.00012 0.00015 0.00032
W3 -0.00044 0.00028 -0.00004
W4 0.00032 -0.00018 -0.00011
W5 -0.00029 -0.00012 -0.00048
W6 0.00052 -0.00012 0.00103

S19 moved by 0.01500 -0.00001 0.00000
F1 0.00010 0.00029 0.00062
F2 0.00075 -0.00063 0.00016
F3 -0.00011 0.00024 0.00007
F4 -0.00007 -0.00055 -0.00064
F5 -0.00060 0.00050 -0.00033
F6 0.00037 0.00010 0.00014
S1 -0.00036 0.00005 -0.00059
S2 -0.00029 -0.00025 0.00057
S3 0.00043 0.00009 0.00145
S4 0.00157 0.00094 0.00105
S5 0.00066 0.00072 -0.00155
S6 -0.00041 -0.00095 0.00127
S7 -0.00051 0.00045 -0.00248
S8 0.00052 0.00053 -0.00088
S9 0.01993 0.00152 0.00223
S10 -0.00087 -0.00075 0.00109
S11 -0.00426 0.00229 0.00122
S12 0.00002 -0.00027 -0.00197
S13 0.01929 -0.00220 0.00201
S14 -0.00333 0.00033 -0.00134
S15 -0.00129 0.00102 0.00029
S16 -0.00047 -0.00133 0.00038
S17 0.00001 -0.00104 -0.00060
S18 0.00124 -0.00068 0.00024
S19 -0.19353 0.00058 -0.00555
S20 0.00016 -0.00024 0.00135
S21 0.00270 -0.00505 -0.00351
S22 -0.00365 -0.00115 0.00062
S23 -0.00169 0.00106 0.00043
S24 0.00241 0.00537 -0.00374
Sb1 -0.00052 -0.00015 0.00070
Sb2 -0.00056 -0.00004 -0.00109
Sb3 0.00029 0.00000 0.00254
Sb4 0.00020 -0.00090 -0.00064
Sb5 -0.00014 0.00077 0.00158
Sb6 -0.00029 -0.00010 -0.00056
W1 -0.00283 -0.00477 -0.00143
W2 0.04006 -0.02758 0.02911
W3 0.08652 -0.00050 -0.05043
W4 0.00093 -0.00011 -0.00058
W5 -0.00299 0.00476 -0.00079
W6 0.04063 0.02761 0.02956

S19 moved by -0.01500 0.00001 0.00000
F1 0.00013 0.00028 0.00054
F2 0.00074 -0.00059 0.00016
F3 -0.00014 0.00024 0.00000
F4 -0.00006 -0.00055 -0.00071
F5 -0.00060 0.00055 -0.00041
F6 0.00037 0.00008 0.00008
S1 -0.00100 0.00116 -0.00037
S2 -0.00026 -0.00026 0.00005
S3 0.00043 0.00009 0.00136
S4 0.00094 -0.00011 -0.00118
S5 0.00063 0.00053 -0.00124
S6 -0.00033 -0.00099 0.00126
S7 -0.00051 0.00053 -0.00182
S8 0.00050 0.00053 -0.00094
S9 -0.02004 -0.00218 0.00126
S10 0.00141 0.00156 0.00205
S11 0.00338 -0.00129 -0.00373
S12 -0.00054 -0.00022 -0.00129
S13 -0.01919 0.00153 0.00075
S14 0.00275 0.00038 -0.00136
S15 -0.00128 0.00095 0.00028
S16 -0.00044 -0.00151 0.00029
S17 0.00001 -0.00103 -0.00066
S18 0.00116 -0.00072 0.00034
S19 0.19729 -0.00062 0.00181
S20 0.00073 -0.00022 0.00120
S21 -0.00190 0.00565 0.00121
S22 0.00399 0.00248 -0.00438
S23 0.00113 -0.00139 0.00178
S24 -0.00254 -0.00550 0.00195
Sb1 -0.00049 -0.00017 0.00081
Sb2 -0.00061 -0.00003 -0.00096
Sb3 0.00032 0.00004 0.00244
Sb4 0.00070 0.00006 -0.00083
Sb5 -0.00023 0.00082 0.00162
Sb6 -0.00029 -0.00011 -0.00040
W1 0.00263 0.00493 0.00076
W2 -0.03989 0.02703 -0.02848
W3 -0.08994 -0.00008 0.05394
W4 -0.00113 -0.00012 0.00055
W5 0.00266 -0.00475 0.00086
W6 -0.04045 -0.02698 -0.02861

S19 moved by 0.00005 0.01500 0.00000
F1 0.00019 0.00028 0.00046
F2 0.00074 -0.00060 0.00013
F3 -0.00020 0.00026 -0.00008
F4 -0.00002 -0.00056 -0.00076
F5 -0.00061 0.00053 -0.00044
F6 0.00033 0.00010 0.00003
S1 -0.00065 0.00105 -0.00011
S2 -0.00029 -0.00019 0.00014
S3 0.00044 0.00011 0.00136
S4 0.00148 0.00043 0.00109
S5 0.00023 0.00033 -0.00121
S6 -0.00036 -0.00094 0.00120
S7 -0.00059 0.00059 -0.00213
S8 0.00050 0.00050 -0.00098
S9 -0.00195 0.00414 0.00474
S10 0.00167 0.01484 0.00497
S11 -0.00215 0.00282 0.00134
S12 -0.00028 0.00023 -0.00158
S13 0.00115 0.00454 -0.00122
S14 -0.00028 -0.00281 -0.00149
S15 -0.00126 0.00098 0.00025
S16 -0.00042 -0.00115 0.00042
S17 0.00002 -0.00101 -0.00070
S18 0.00116 -0.00069 0.00028
S19 -0.00163 -0.19890 -0.00249
S20 0.00042 -0.00144 0.00127
S21 0.00584 -0.00383 0.00114
S22 0.00208 0.00308 -0.00442
S23 -0.00107 0.01418 -0.00150
S24 -0.00539 -0.00367 -0.00324
Sb1 -0.00050 -0.00019 0.00102
Sb2 -0.00057 -0.00009 -0.00092
Sb3 0.00025 0.00018 0.00249
Sb4 0.00057 -0.00029 -0.00154
Sb5 -0.00021 0.00072 0.00183
Sb6 -0.00028 -0.00010 -0.00027
W1 -0.00654 0.00175 0.00299
W2 -0.02483 0.06986 -0.05063
W3 0.00074 0.01677 -0.00120
W4 -0.00020 0.00243 -0.00014
W5 0.00585 0.00170 -0.00339
W6 0.02666 0.07406 0.05328

S19 moved by -0.00005 -0.01500 0.00000
F1 0.00004 0.00028 0.00070
F2 0.00076 -0.00062 0.00019
F3 -0.00005 0.00022 0.00014
F4 -0.00012 -0.00054 -0.00059
F5 -0.00060 0.00052 -0.00031
F6 0.00041 0.00009 0.00019
S1 -0.00070 0.00014 -0.00086
S2 -0.00026 -0.00031 0.00048
S3 0.00043 0.00007 0.00146
S4 0.00104 0.00042 -0.00121
S5 0.00104 0.00093 -0.00158
S6 -0.00039 -0.00099 0.00133
S7 -0.00043 0.00039 -0.00218
S8 0.00052 0.00056 -0.00084
S9 0.00191 -0.00530 -0.00138
S10 -0.00111 -0.01335 -0.00170
S11 0.00141 -0.00192 -0.00384
S12 -0.00022 -0.00073 -0.00167
S13 -0.00099 -0.00471 0.00386
S14 -0.00033 0.00352 -0.00123
S15 -0.00131 0.00099 0.00033
S16 -0.00049 -0.00169 0.00024
S17 0.00000 -0.00106 -0.00057
S18 0.00123 -0.00071 0.00030
S19 -0.00137 0.19884 -0.00131
S20 0.00049 0.00099 0.00129
S21 -0.00474 0.00415 -0.00345
S22 -0.00159 -0.00167 0.00067
S23 0.00052 -0.01518 0.00382
S24 0.00556 0.00383 0.00141
Sb1 -0.00051 -0.00014 0.00049
Sb2 -0.00060 0.00001 -0.00112
Sb3 0.00037 -0.00015 0.00250
Sb4 0.00033 -0.00055 0.00006
Sb5 -0.00016 0.00087 0.00137
Sb6 -0.00030 -0.00010 -0.00070
W1 0.00614 -0.00160 -0.00363
W2 0.02602 -0.07225 0.05327
W3 -0.00014 -0.01737 0.00080
W4 0.00004 -0.00267 0.00007
W5 -0.00639 -0.00168 0.00349
W6 -0.02546 -0.07154 -0.05034

S19 moved by 0.00206 0.00134 0.01480
F1 0.00024 0.00028 0.00032
F2 0.00072 -0.00054 0.00004
F3 -0.00027 0.00029 -0.00023
F4 0.00004 -0.00057 -0.00088
F5 -0.00061 0.00044 -0.00048
F6 0.00024 0.00011 -0.00009
S1 -0.00041 0.00113 0.00011
S2 -0.00024 -0.00018 0.00041
S3 0.00047 0.00006 0.00145
S4 0.00174 0.00174 0.00208
S5 0.00099 0.00087 -0.00163
S6 -0.00040 -0.00089 0.00114
S7 -0.00055 0.00075 -0.00230
S8 0.00050 0.00046 -0.00105
S9 0.00308 -0.00272 -0.01008
S10 -0.00035 -0.00128 -0.00565
S11 -0.00358 0.00339 -0.00028
S12 0.00002 -0.00018 -0.00400
S13 0.00338 0.00255 -0.01063
S14 -0.00100 0.00016 0.02822
S15 -0.00139 0.00088 0.00035
S16 -0.00057 -0.00147 -0.00008
S17 0.00003 -0.00097 -0.00078
S18 0.00130 -0.00067 0.00039
S19 -0.03117 -0.01879 -0.24512
S20 0.00042 -0.00024 0.00137
S21 0.00380 0.00150 -0.00072
S22 -0.00262 -0.00178 -0.00121
S23 -0.00124 0.00397 -0.00682
S24 0.00251 -0.00191 -0.00077
Sb1 -0.00042 -0.00021 0.00134
Sb2 -0.00059 -0.00013 -0.00084
Sb3 0.00041 0.00002 0.00269
Sb4 0.00044 -0.00113 -0.00086
Sb5 -0.00015 0.00085 0.00197
Sb6 -0.00027 -0.00001 -0.00001
W1 -0.00243 0.00193 0.00557
W2 0.03267 -0.04979 0.07895
W3 -0.04173 0.00077 0.07216
W4 0.00007 0.00017 0.00216
W5 -0.00126 -0.00162 0.00539
W6 0.03818 0.06274 0.08840

S19 moved by -0.00206 -0.00134 -0.01480
F1 0.00000 0.00029 0.00082
F2 0.00077 -0.00069 0.00028
F3 0.00001 0.00019 0.00028
F4 -0.00017 -0.00052 -0.00049
F5 -0.00060 0.00060 -0.00027
F6 0.00049 0.00007 0.00030
S1 -0.00094 0.00005 -0.00109
S2 -0.00031 -0.00032 0.00020
S3 0.00040 0.00012 0.00137
S4 0.00074 -0.00095 -0.00228
S5 0.00028 0.00039 -0.00117
S6 -0.00035 -0.00104 0.00139
S7 -0.00047 0.00022 -0.00202
S8 0.00052 0.00060 -0.00077
S9 -0.00318 0.00154 0.01331
S10 0.00091 0.00213 0.00869
S11 0.00281 -0.00249 -0.00219
S12 -0.00053 -0.00031 0.00068
S13 -0.00332 -0.00273 0.01316
S14 0.00038 0.00053 -0.02979
S15 -0.00118 0.00109 0.00023
S16 -0.00034 -0.00137 0.00075
S17 -0.00001 -0.00110 -0.00050
S18 0.00109 -0.00074 0.00020
S19 0.02995 0.01778 0.23947
S20 0.00048 -0.00021 0.00116
S21 -0.00287 -0.00115 -0.00162
S22 0.00308 0.00322 -0.00253
S23 0.00069 -0.00432 0.00895
S24 -0.00255 0.00201 -0.00110
Sb1 -0.00059 -0.00011 0.00020
Sb2 -0.00058 0.00006 -0.00120
Sb3 0.00020 0.00001 0.00230
Sb4 0.00046 0.00030 -0.00057
Sb5 -0.00022 0.00073 0.00125
Sb6 -0.00031 -0.00020 -0.00092
W1 0.00226 -0.00195 -0.00622
W2 -0.03128 0.04705 -0.07680
W3 0.03982 -0.00134 -0.07104
W4 -0.00033 -0.00039 -0.00221
W5 0.00097 0.00178 -0.00532
W6 -0.03619 -0.05885 -0.08487

S20 moved by 0.01500 -0.00001 0.00000
F1 0.00017 0.00028 0.00047
F2 0.00074 -0.00067 0.00010
F3 -0.00018 0.00025 -0.00008
F4 -0.00002 -0.00056 -0.00078
F5 -0.00060 0.00050 -0.00042
F6 0.00033 0.00009 0.00003
S1 -0.00061 0.00087 -0.00052
S2 -0.00040 -0.00030 0.00042
S3 0.00045 0.00008 0.00137
S4 0.00128 0.00033 -0.00015
S5 0.00066 0.00068 -0.00118
S6 -0.00040 -0.00096 0.00122
S7 0.00018 -0.00020 -0.00059
S8 0.00052 0.00054 -0.00094
S9 -0.00130 0.00057 0.00112
S10 0.01993 -0.00134 0.00241
S11 0.00197 0.00575 -0.00371
S12 -0.00315 -0.00027 -0.00187
S13 -0.00125 -0.00126 0.00081
S14 0.00001 0.00038 -0.00148
S15 -0.00129 0.00095 0.00028
S16 -0.00043 -0.00153 0.00024
S17 0.00003 -0.00102 -0.00069
S18 0.00121 -0.00070 0.00031
S19 -0.00009 -0.00004 0.00091
S20 -0.19404 0.00160 -0.00744
S21 -0.00371 -0.00176 0.00123
S22 0.00248 -0.00435 -0.00462
S23 0.01888 0.00159 0.00180
S24 -0.00396 0.00197 0.00156
Sb1 -0.00050 -0.00015 0.00099
Sb2 -0.00060 -0.00006 -0.00091
Sb3 0.00050 0.00018 0.00287
Sb4 0.00053 -0.00017 -0.00093
Sb5 -0.00024 0.00075 0.00169
Sb6 -0.00029 -0.00007 -0.00025
W1 0.04187 -0.02889 0.02999
W2 -0.00298 -0.00493 -0.00104
W3 0.00096 -0.00027 -0.00065
W4 0.08529 -0.00007 -0.05020
W5 0.04085 0.02736 0.02945
W6 -0.00280 0.00479 -0.00085

S20 moved by -0.01500 0.00001 0.00000
F1 0.00006 0.00029 0.00068
F2 0.00075 -0.00055 0.00023
F3 -0.00007 0.00023 0.00014
F4 -0.00012 -0.00054 -0.00057
F5 -0.00060 0.00054 -0.00033
F6 0.00041 0.00009 0.00019
S1 -0.00075 0.00034 -0.00043
S2 -0.00015 -0.00021 0.00021
S3 0.00041 0.00011 0.00145
S4 0.00123 0.00050 0.00002
S5 0.00063 0.00057 -0.00161
S6 -0.00035 -0.00097 0.00132
S7 -0.00118 0.00117 -0.00375
S8 0.00050 0.00052 -0.00088
S9 0.00123 -0.00155 0.00223
S10 -0.01943 0.00183 0.00085
S11 -0.00288 -0.00504 0.00125
S12 0.00267 -0.00022 -0.00158
S13 0.00138 0.00090 0.00182
S14 -0.00063 0.00032 -0.00101
S15 -0.00128 0.00102 0.00029
S16 -0.00048 -0.00130 0.00043
S17 -0.00001 -0.00105 -0.00057
S18 0.00119 -0.00070 0.00027
S19 0.00048 0.00002 0.00089
S20 0.19830 -0.00202 0.00448
S21 0.00453 0.00209 -0.00357
S22 -0.00217 0.00595 0.00091
S23 -0.01949 -0.00159 0.00052
S24 0.00387 -0.00181 -0.00340
Sb1 -0.00051 -0.00017 0.00052
Sb2 -0.00057 -0.00002 -0.00114
Sb3 0.00011 -0.00014 0.00210
Sb4 0.00036 -0.00068 -0.00055
Sb5 -0.00012 0.00083 0.00151
Sb6 -0.00029 -0.00014 -0.00072
W1 -0.04187 0.02843 -0.02987
W2 0.00295 0.00495 0.00090
W3 -0.00086 -0.00030 0.00051
W4 -0.08898 -0.00017 0.05382
W5 -0.04099 -0.02676 -0.02858
W6 0.00276 -0.00476 0.00100

S20 moved by 0.00005 0.01500 0.00000
F1 0.00009 0.00028 0.00061
F2 0.00075 -0.00061 0.00019
F3 -0.00010 0.00023 0.00006
F4 -0.00008 -0.00054 -0.00066
F5 -0.00060 0.00055 -0.00038
F6 0.00037 0.00011 0.00011
S1 -0.00062 0.00042 -0.00058
S2 -0.00027 -0.00022 0.00015
S3 0.00043 0.00015 0.00156
S4 0.00113 0.00053 -0.00010
S5 0.00095 0.00100 -0.00097
S6 -0.00038 -0.00101 0.00129
S7 -0.00113 0.00060 -0.00366
S8 0.00051 0.00055 -0.00089
S9 -0.00106 0.01329 -0.00150
S10 0.00211 0.00516 -0.00114
S11 -0.00591 -0.00356 -0.00371
S12 -0.00017 -0.00338 -0.00170
S13 0.00115 0.01514 0.00445
S14 -0.00033 0.00087 -0.00122
S15 -0.00129 0.00096 0.00028
S16 -0.00045 -0.00156 0.00026
S17 0.00000 -0.00104 -0.00063
S18 0.00120 -0.00070 0.00023
S19 0.00019 -0.00122 0.00100
S20 -0.00018 -0.20074 0.00179
S21 0.00239 0.00248 -0.00361
S22 0.00566 -0.00315 0.00047
S23 -0.00193 0.00436 0.00376
S24 -0.00181 0.00244 0.00157
Sb1 -0.00051 -0.00017 0.00066
Sb2 -0.00058 0.00000 -0.00103
Sb3 0.00019 -0.00003 0.00243
Sb4 0.00043 -0.00049 -0.00013
Sb5 -0.00020 0.00080 0.00152
Sb6 -0.00028 -0.00013 -0.00050
W1 -0.02651 0.07390 -0.05272
W2 -0.00625 0.00183 0.00330
W3 0.00009 0.00236 -0.00010
W4 0.00067 0.01693 -0.00055
W5 0.02631 0.07207 0.05341
W6 0.00607 0.00152 -0.00333

S20 moved by -0.00005 -0.01500 0.00000
F1 0.00014 0.00028 0.00055
F2 0.00075 -0.00061 0.00013
F3 -0.00016 0.00025 0.00000
F4 -0.00005 -0.00056 -0.00070
F5 -0.00060 0.00050 -0.00036
F6 0.00037 0.00007 0.00011
S1 -0.00073 0.00078 -0.00037
S2 -0.00029 -0.00029 0.00048
S3 0.00043 0.00003 0.00126
S4 0.00138 0.00030 -0.00002
S5 0.00033 0.00025 -0.00184
S6 -0.00037 -0.00092 0.00124
S7 0.00012 0.00036 -0.00065
S8 0.00051 0.00051 -0.00093
S9 0.00101 -0.01494 0.00499
S10 -0.00154 -0.00416 0.00429
S11 0.00532 0.00457 0.00123
S12 -0.00034 0.00289 -0.00179
S13 -0.00101 -0.01481 -0.00169
S14 -0.00027 -0.00016 -0.00126
S15 -0.00128 0.00101 0.00030
S16 -0.00046 -0.00128 0.00041
S17 0.00002 -0.00103 -0.00063
S18 0.00120 -0.00071 0.00035
S19 0.00022 0.00121 0.00080
S20 -0.00233 0.20038 -0.00491
S21 -0.00142 -0.00206 0.00127
S22 -0.00504 0.00447 -0.00422
S23 0.00139 -0.00486 -0.00154
S24 0.00186 -0.00238 -0.00341
Sb1 -0.00050 -0.00015 0.00085
Sb2 -0.00059 -0.00008 -0.00102
Sb3 0.00043 0.00007 0.00256
Sb4 0.00047 -0.00035 -0.00135
Sb5 -0.00017 0.00079 0.00168
Sb6 -0.00030 -0.00007 -0.00046
W1 0.02759 -0.07629 0.05488
W2 0.00601 -0.00182 -0.00341
W3 0.00004 -0.00293 -0.00007
W4 -0.00038 -0.01716 0.00026
W5 -0.02542 -0.06963 -0.05055
W6 -0.00631 -0.00147 0.00352

S20 moved by 0.00206 0.00134 0.01480
F1 0.00025 0.00028 0.00030
F2 0.00073 -0.00071 0.00000
F3 -0.00028 0.00028 -0.00027
F4 0.00008 -0.00056 -0.00094
F5 -0.00062 0.00049 -0.00052
F6 0.00022 0.00013 -0.00015
S1 -0.00076 0.00098 -0.00074
S2 -0.00022 -0.00028 0.00029
S3 0.00042 0.00014 0.00127
S4 0.00142 0.00040 -0.00008
S5 0.00098 0.00082 -0.00120
S6 -0.00039 -0.00098 0.00120
S7 0.00176 -0.00087 0.00106
S8 0.00051 0.00056 -0.00093
S9 -0.00097 0.00354 -0.00629
S10 0.00383 0.00355 -0.01061
S11 0.00191 -0.00158 -0.00108
S12 -0.00062 -0.00072 0.02789
S13 -0.00056 -0.00203 -0.00623
S14 0.00011 0.00043 -0.00358
S15 -0.00124 0.00092 0.00032
S16 -0.00043 -0.00147 0.00004
S17 -0.00002 -0.00102 -0.00076
S18 0.00115 -0.00079 0.00018
S19 0.00024 -0.00013 0.00100
S20 -0.03315 -0.01512 -0.24540
S21 -0.00229 -0.00224 -0.00045
S22 0.00373 0.00192 -0.00130
S23 0.00262 -0.00191 -0.01043
S24 -0.00307 0.00303 0.00019
Sb1 -0.00048 -0.00012 0.00139
Sb2 -0.00056 0.00001 -0.00072
Sb3 0.00052 0.00003 0.00290
Sb4 0.00035 -0.00056 -0.00126
Sb5 -0.00029 0.00081 0.00180
Sb6 -0.00027 -0.00008 0.00017
W1 0.03366 -0.05086 0.07903
W2 -0.00253 0.00181 0.00568
W3 0.00034 -0.00021 0.00215
W4 -0.04253 0.00141 0.07251
W5 0.03760 0.06248 0.08838
W6 -0.00115 -0.00178 0.00519

S20 moved by -0.00206 -0.00134 -0.01480
F1 -0.00002 0.00028 0.00085
F2 0.00076 -0.00051 0.00032
F3 0.00002 0.00021 0.00032
F4 -0.00021 -0.00054 -0.00042
F5 -0.00059 0.00056 -0.00023
F6 0.00051 0.00005 0.00036
S1 -0.00059 0.00022 -0.00022
S2 -0.00033 -0.00022 0.00034
S3 0.00045 0.00004 0.00154
S4 0.00108 0.00042 -0.00003
S5 0.00029 0.00043 -0.00162
S6 -0.00036 -0.00095 0.00133
S7 -0.00285 0.00189 -0.00545
S8 0.00052 0.00050 -0.00089
S9 0.00091 -0.00456 0.00956
S10 -0.00333 -0.00255 0.01365
S11 -0.00274 0.00254 -0.00144
S12 0.00011 0.00020 -0.03022
S13 0.00069 0.00172 0.00876
S14 -0.00072 0.00028 0.00102
S15 -0.00133 0.00105 0.00025
S16 -0.00048 -0.00137 0.00062
S17 0.00004 -0.00105 -0.00051
S18 0.00124 -0.00062 0.00039
S19 0.00016 0.00012 0.00079
S20 0.03247 0.01362 0.24053
S21 0.00323 0.00268 -0.00187
S22 -0.00328 -0.00058 -0.00248
S23 -0.00322 0.00138 0.01250
S24 0.00308 -0.00297 -0.00200
Sb1 -0.00054 -0.00020 0.00014
Sb2 -0.00060 -0.00008 -0.00132
Sb3 0.00009 0.00000 0.00208
Sb4 0.00054 -0.00028 -0.00017
Sb5 -0.00009 0.00077 0.00141
Sb6 -0.00031 -0.00013 -0.00111
W1 -0.03246 0.04826 -0.07751
W2 0.00254 -0.00195 -0.00580
W3 -0.00030 -0.00035 -0.00231
W4 0.04033 -0.00165 -0.07127
W5 -0.03589 -0.05863 -0.08490
W6 0.00118 0.00196 -0.00505

S21 moved by 0.01500 -0.00001 0.00000
F1 0.00006 0.00029 0.00067
F2 0.00075 -0.00060 0.00022
F3 -0.00010 0.00024 0.00010
F4 -0.00012 -0.00054 -0.00056
F5 -0.00060 0.00055 -0.00032
F6 0.00043 0.00008 0.00025
S1 -0.00073 0.00062 -0.00046
S2 -0.00026 -0.00025 0.00034
S3 0.00024 -0.00031 -0.00038
S4 0.00128 0.00041 -0.00011
S5 0.00065 0.00060 -0.00135
S6 -0.00042 -0.00088 0.00124
S7 -0.00050 0.00045 -0.00211
S8 0.00045 0.00036 -0.00070
S9 -0.00312 -0.00060 0.00208
S10 0.00251 -0.00469 0.00428
S11 0.01883 0.00257 -0.00177
S12 -0.00159 -0.00134 -0.00113
S13 -0.00403 -0.00197 -0.00095
S14 0.01957 -0.00182 -0.00203
S15 -0.00102 0.00106 0.00002
S16 -0.00046 -0.00138 0.00040
S17 0.00005 -0.00091 -0.00062
S18 0.00140 -0.00015 -0.00170
S19 0.00244 0.00518 0.00345
S20 -0.00371 0.00174 -0.00113
S21 -0.19671 0.00086 0.00972
S22 -0.00005 0.00069 -0.00192
S23 0.00010 -0.00023 0.00132
S24 -0.00128 0.00117 -0.00038
Sb1 -0.00051 -0.00018 0.00050
Sb2 -0.00040 -0.00014 -0.00153
Sb3 0.00028 0.00003 0.00234
Sb4 0.00042 -0.00044 -0.00084
Sb5 -0.00013 0.00080 0.00195
Sb6 -0.00029 -0.00016 -0.00077
W1 0.04207 0.02839 -0.03100
W2 -0.00288 0.00471 0.00088
W3 0.04217 -0.02927 -0.03086
W4 -0.00309 -0.00494 0.00108
W5 0.00073 0.00001 0.00053
W6 0.08758 -0.00002 0.05121

S21 moved by -0.01500 0.00001 0.00000
F1 0.00017 0.00027 0.00048
F2 0.00074 -0.00062 0.00010
F3 -0.00016 0.00024 -0.00004
F4 -0.00001 -0.00056 -0.00079
F5 -0.00061 0.00050 -0.00043
F6 0.00031 0.00010 -0.00003
S1 -0.00062 0.00058 -0.00050
S2 -0.00029 -0.00025 0.00029
S3 0.00065 0.00050 0.00319
S4 0.00123 0.00042 -0.00001
S5 0.00064 0.00065 -0.00144
S6 -0.00033 -0.00105 0.00129
S7 -0.00051 0.00053 -0.00219
S8 0.00057 0.00070 -0.00112
S9 0.00306 -0.00051 0.00146
S10 -0.00210 0.00583 -0.00119
S11 -0.01965 -0.00121 -0.00085
S12 0.00109 0.00071 -0.00215
S13 0.00405 0.00165 0.00360
S14 -0.02019 0.00207 -0.00059
S15 -0.00155 0.00091 0.00055
S16 -0.00044 -0.00145 0.00027
S17 -0.00003 -0.00116 -0.00066
S18 0.00101 -0.00126 0.00230
S19 -0.00217 -0.00539 -0.00171
S20 0.00452 -0.00210 0.00366
S21 0.20108 -0.00045 -0.00648
S22 0.00048 0.00073 -0.00186
S23 -0.00068 -0.00023 0.00087
S24 0.00128 -0.00097 -0.00147
Sb1 -0.00050 -0.00014 0.00102
Sb2 -0.00077 0.00006 -0.00050
Sb3 0.00033 0.00001 0.00265
Sb4 0.00047 -0.00040 -0.00063
Sb5 -0.00023 0.00079 0.00126
Sb6 -0.00028 -0.00004 -0.00019
W1 -0.04207 -0.02788 0.02950
W2 0.00285 -0.00495 -0.00104
W3 -0.04182 0.02822 0.02987
W4 0.00295 0.00485 -0.00117
W5 -0.00113 0.00012 -0.00052
W6 -0.09130 0.00020 -0.05484

S21 moved by 0.00005 0.01500 0.00000
F1 0.00011 0.00026 0.00061
F2 0.00075 -0.00064 0.00018
F3 -0.00013 0.00021 0.00003
F4 -0.00002 -0.00054 -0.00071
F5 -0.00060 0.00071 -0.00038
F6 0.00033 0.00010 0.00007
S1 -0.00067 0.00054 -0.00054
S2 -0.00027 -0.00026 0.00036
S3 -0.00048 0.00119 0.00444
S4 0.00127 0.00042 -0.00004
S5 0.00066 0.00066 -0.00139
S6 -0.00030 -0.00098 0.00103
S7 -0.00049 0.00046 -0.00213
S8 0.00053 0.00053 -0.00089
S9 -0.00003 -0.00385 0.00171
S10 0.00582 -0.00348 -0.00095
S11 -0.00163 0.00513 -0.00364
S12 0.00075 0.01509 -0.00448
S13 0.00191 0.00215 0.00371
S14 0.00106 0.00498 0.00129
S15 -0.00105 0.00082 0.00027
S16 -0.00045 -0.00143 0.00032
S17 0.00006 -0.00103 -0.00070
S18 0.00237 0.00009 -0.00317
S19 -0.00506 -0.00392 0.00334
S20 -0.00146 0.00205 -0.00117
S21 -0.00139 -0.20558 0.00056
S22 0.00020 -0.00045 -0.00192
S23 -0.00030 0.00032 0.00106
S24 -0.00085 0.01460 0.00194
Sb1 -0.00050 -0.00010 0.00070
Sb2 -0.00096 -0.00027 -0.00042
Sb3 0.00030 -0.00001 0.00245
Sb4 0.00045 -0.00035 -0.00073
Sb5 -0.00020 0.00095 0.00184
Sb6 -0.00034 -0.00025 -0.00038
W1 0.02731 0.07494 -0.05532
W2 0.00604 0.00164 0.00350
W3 -0.02638 0.07383 0.05275
W4 -0.00639 0.00163 -0.00360
W5 -0.00018 0.00281 0.00007
W6 0.00024 0.01701 0.00031

S21 moved by -0.00005 -0.01500 0.00000
F1 0.00013 0.00031 0.00054
F2 0.00075 -0.00058 0.00014
F3 -0.00013 0.00027 0.00003
F4 -0.00011 -0.00056 -0.00064
F5 -0.00061 0.00034 -0.00037
F6 0.00041 0.00008 0.00014
S1 -0.00068 0.00066 -0.00042
S2 -0.00028 -0.00024 0.00027
S3 0.00133 -0.00104 -0.00161
S4 0.00124 0.00040 -0.00008
S5 0.00063 0.00060 -0.00140
S6 -0.00045 -0.00095 0.00150
S7 -0.00053 0.00052 -0.00218
S8 0.00049 0.00052 -0.00094
S9 -0.00006 0.00275 0.00185
S10 -0.00510 0.00433 0.00408
S11 0.00088 -0.00427 0.00114
S12 -0.00124 -0.01502 0.00109
S13 -0.00175 -0.00238 -0.00108
S14 -0.00162 -0.00422 -0.00380
S15 -0.00151 0.00116 0.00030
S16 -0.00046 -0.00141 0.00034
S17 -0.00003 -0.00104 -0.00057
S18 0.00000 -0.00148 0.00379
S19 0.00564 0.00400 -0.00158
S20 0.00241 -0.00251 0.00370
S21 -0.00121 0.20602 0.00283
S22 0.00025 0.00186 -0.00186
S23 -0.00027 -0.00077 0.00111
S24 0.00087 -0.01509 -0.00389
Sb1 -0.00051 -0.00023 0.00082
Sb2 -0.00021 0.00019 -0.00161
Sb3 0.00032 0.00005 0.00254
Sb4 0.00045 -0.00049 -0.00074
Sb5 -0.00016 0.00064 0.00138
Sb6 -0.00024 0.00004 -0.00057
W1 -0.02622 -0.07252 0.05175
W2 -0.00629 -0.00187 -0.00370
W3 0.02784 -0.07683 -0.05583
W4 0.00605 -0.00173 0.00347
W5 -0.00018 -0.00267 -0.00002
W6 0.00018 -0.01685 0.00005

S21 moved by 0.00206 0.00134 0.01480
F1 0.00026 0.00025 0.00030
F2 0.00074 -0.00067 0.00001
F3 -0.00027 0.00026 -0.00025
F4 0.00013 -0.00057 -0.00106
F5 -0.00065 0.00047 -0.00052
F6 0.00017 0.00014 -0.00024
S1 -0.00070 0.00050 -0.00065
S2 -0.00024 -0.00024 0.00025
S3 -0.00183 0.00136 0.00708
S4 0.00129 0.00033 0.00003
S5 0.00065 0.00055 -0.00143
S6 -0.00033 -0.00110 0.00121
S7 -0.00052 0.00056 -0.00237
S8 0.00035 0.00066 -0.00105
S9 -0.00027 -0.00058 0.03120
S10 -0.00152 -0.00294 0.00226
S11 0.00183 0.00362 -0.01354
S12 0.00008 0.00379 -0.00938
S13 0.00212 0.00221 0.00185
S14 0.00206 -0.00220 -0.01315
S15 -0.00103 0.00116 0.00056
S16 -0.00043 -0.00140 0.00023
S17 0.00003 -0.00122 -0.00065
S18 -0.00046 -0.00148 0.00332
S19 -0.00229 0.00266 0.00203
S20 0.00211 -0.00220 0.00132
S21 -0.01816 -0.01877 -0.24844
S22 0.00007 0.00059 -0.00180
S23 -0.00060 -0.00020 -0.00110
S24 0.00025 -0.00118 -0.00810
Sb1 -0.00049 -0.00010 0.00149
Sb2 -0.00099 0.00014 -0.00050
Sb3 0.00031 0.00016 0.00281
Sb4 0.00047 -0.00049 -0.00055
Sb5 -0.00019 0.00072 0.00106
Sb6 -0.00019 -0.00004 0.00031
W1 -0.02178 -0.04133 0.06937
W2 0.00141 0.00330 0.00583
W3 -0.02614 0.05455 0.07913
W4 0.00041 -0.00291 0.00551
W5 -0.00016 0.00034 0.00240
W6 0.06455 0.00133 0.08518

S21 moved by -0.00206 -0.00134 -0.01480
F1 -0.00003 0.00031 0.00086
F2 0.00076 -0.00055 0.00032
F3 0.00002 0.00022 0.00032
F4 -0.00027 -0.00053 -0.00029
F5 -0.00056 0.00059 -0.00023
F6 0.00057 0.00004 0.00047
S1 -0.00066 0.00071 -0.00031
S2 -0.00031 -0.00026 0.00037
S3 0.00260 -0.00112 -0.00410
S4 0.00122 0.00050 -0.00015
S5 0.00063 0.00071 -0.00136
S6 -0.00041 -0.00083 0.00133
S7 -0.00050 0.00041 -0.00193
S8 0.00067 0.00040 -0.00076
S9 0.00023 -0.00053 -0.02882
S10 0.00201 0.00388 0.00087
S11 -0.00261 -0.00277 0.01114
S12 -0.00055 -0.00436 0.00617
S13 -0.00195 -0.00239 0.00078
S14 -0.00270 0.00299 0.01077
S15 -0.00153 0.00081 0.00003
S16 -0.00047 -0.00143 0.00044
S17 -0.00001 -0.00086 -0.00061
S18 0.00282 0.00003 -0.00265
S19 0.00268 -0.00263 -0.00027
S20 -0.00115 0.00169 0.00122
S21 0.02055 0.02015 0.25313
S22 0.00037 0.00082 -0.00196
S23 0.00002 -0.00025 0.00335
S24 -0.00021 0.00133 0.00637
Sb1 -0.00053 -0.00022 0.00001
Sb2 -0.00019 -0.00021 -0.00153
Sb3 0.00031 -0.00012 0.00216
Sb4 0.00042 -0.00036 -0.00092
Sb5 -0.00018 0.00087 0.00213
Sb6 -0.00039 -0.00017 -0.00128
W1 0.02244 0.04315 -0.07134
W2 -0.00135 -0.00339 -0.00604
W3 0.02773 -0.05796 -0.08164
W4 -0.00044 0.00267 -0.00561
W5 -0.00028 -0.00021 -0.00235
W6 -0.06874 -0.00116 -0.08809

S22 moved by 0.01500 -0.00001 0.00000
F1 0.00012 0.00026 0.00052
F2 0.00074 -0.00052 0.00002
F3 -0.00009 0.00018 0.00001
F4 -0.00005 -0.00055 -0.00075
F5 -0.00060 0.00053 -0.00042
F6 0.00034 0.00010 0.00002
S1 -0.00068 0.00055 -0.00052
S2 -0.00028 -0.00023 0.00028
S3 0.00048 0.00004 0.00153
S4 0.00124 0.00043 -0.00006
S5 0.00064 0.00062 -0.00137
S6 0.00047 -0.00194 0.00263
S7 -0.00053 0.00053 -0.00225
S8 0.00035 0.00033 -0.00122
S9 0.00019 -0.00055 0.00202
S10 -0.00364 -0.00132 -0.00094
S11 -0.00176 0.00192 -0.00063
S12 0.01874 -0.00208 -0.00232
S13 0.00246 -0.00544 0.00396
S14 -0.00164 -0.00112 -0.00070
S15 -0.00125 0.00085 0.00024
S16 -0.00045 -0.00145 0.00028
S17 0.00035 -0.00051 -0.00163
S18 0.00108 -0.00059 0.00045
S19 -0.00367 0.00188 -0.00163
S20 0.00272 0.00502 0.00399
S21 0.00019 0.00019 -0.00129
S22 -0.19432 0.00104 0.00494
S23 -0.00345 -0.00027 0.00098
S24 0.01966 0.00182 -0.00155
Sb1 -0.00053 -0.00022 0.00091
Sb2 -0.00081 -0.00011 -0.00077
Sb3 0.00031 0.00007 0.00261
Sb4 0.00054 -0.00043 -0.00068
Sb5 0.00033 0.00121 0.00048
Sb6 -0.00025 -0.00005 -0.00029
W1 -0.00307 0.00467 0.00049
W2 0.04014 0.02801 -0.02988
W3 -0.00278 -0.00498 0.00096
W4 0.03989 -0.02803 -0.02924
W5 0.08781 0.00006 0.05017
W6 0.00106 0.00007 0.00064

S22 moved by -0.01500 0.00001 0.00000
F1 0.00011 0.00030 0.00064
F2 0.00076 -0.00070 0.00030
F3 -0.00017 0.00030 0.00004
F4 -0.00008 -0.00054 -0.00060
F5 -0.00060 0.00052 -0.00033
F6 0.00040 0.00009 0.00020
S1 -0.00068 0.00065 -0.00043
S2 -0.00027 -0.00027 0.00035
S3 0.00038 0.00015 0.00128
S4 0.00126 0.00040 -0.00006
S5 0.00065 0.00063 -0.00142
S6 -0.00123 0.00002 -0.00010
S7 -0.00049 0.00045 -0.00206
S8 0.00068 0.00073 -0.00059
S9 -0.00027 -0.00056 0.00133
S10 0.00408 0.00218 0.00408
S11 0.00098 -0.00089 -0.00187
S12 -0.01927 0.00114 -0.00107
S13 -0.00246 0.00541 -0.00136
S14 0.00104 0.00169 -0.00180
S15 -0.00132 0.00113 0.00034
S16 -0.00046 -0.00138 0.00039
S17 -0.00033 -0.00158 0.00038
S18 0.00131 -0.00082 0.00012
S19 0.00397 -0.00181 0.00341
S20 -0.00194 -0.00567 -0.00150
S21 0.00072 0.00023 -0.00106
S22 0.19823 0.00037 -0.00315
S23 0.00290 -0.00018 0.00141
S24 -0.01970 -0.00130 -0.00041
Sb1 -0.00049 -0.00010 0.00061
Sb2 -0.00036 0.00003 -0.00127
Sb3 0.00031 -0.00004 0.00238
Sb4 0.00036 -0.00041 -0.00078
Sb5 -0.00071 0.00037 0.00272
Sb6 -0.00033 -0.00016 -0.00067
W1 0.00287 -0.00478 -0.00118
W2 -0.03996 -0.02766 0.02891
W3 0.00294 0.00454 -0.00116
W4 -0.03984 0.02735 0.02837
W5 -0.09181 0.00006 -0.05384
W6 -0.00114 0.00009 -0.00055

S22 moved by 0.00005 0.01500 0.00000
F1 0.00011 0.00028 0.00059
F2 0.00075 -0.00061 0.00018
F3 -0.00012 0.00024 0.00005
F4 -0.00008 -0.00055 -0.00066
F5 -0.00060 0.00052 -0.00037
F6 0.00038 0.00008 0.00013
S1 -0.00069 0.00061 -0.00045
S2 -0.00027 -0.00027 0.00032
S3 0.00039 0.00005 0.00127
S4 0.00123 0.00044 -0.00001
S5 0.00065 0.00061 -0.00140
S6 -0.00059 -0.00046 0.00043
S7 -0.00050 0.00048 -0.00220
S8 0.00054 0.00048 -0.00108
S9 -0.00002 -0.00009 0.00166
S10 0.00209 0.00279 0.00406
S11 -0.00125 0.01450 0.00138
S12 0.00104 0.00439 0.00094
S13 0.00553 -0.00423 -0.00099
S14 0.00102 0.01493 -0.00442
S15 -0.00133 0.00100 0.00031
S16 -0.00044 -0.00139 0.00037
S17 -0.00005 -0.00096 -0.00070
S18 0.00115 -0.00081 0.00049
S19 -0.00161 0.00238 -0.00162
S20 -0.00460 -0.00396 0.00359
S21 0.00045 -0.00094 -0.00119
S22 -0.00192 -0.19885 0.00290
S23 -0.00029 -0.00361 0.00137
S24 -0.00207 0.00472 -0.00379
Sb1 -0.00051 -0.00015 0.00072
Sb2 -0.00063 -0.00015 -0.00129
Sb3 0.00030 0.00003 0.00247
Sb4 0.00044 -0.00046 -0.00080
Sb5 0.00016 0.00071 0.00101
Sb6 -0.00029 -0.00011 -0.00053
W1 0.00591 0.00156 0.00313
W2 0.02729 0.07428 -0.05393
W3 -0.00633 0.00152 -0.00352
W4 -0.02555 0.07130 0.05071
W5 0.00050 0.01723 0.00080
W6 -0.00016 0.00245 0.00006

S22 moved by -0.00005 -0.01500 0.00000
F1 0.00012 0.00028 0.00056
F2 0.00075 -0.00061 0.00014
F3 -0.00014 0.00025 0.00001
F4 -0.00005 -0.00055 -0.00069
F5 -0.00060 0.00053 -0.00038
F6 0.00035 0.00010 0.00009
S1 -0.00067 0.00060 -0.00051
S2 -0.00028 -0.00024 0.00030
S3 0.00048 0.00014 0.00156
S4 0.00128 0.00039 -0.00011
S5 0.00064 0.00064 -0.00139
S6 -0.00014 -0.00148 0.00212
S7 -0.00051 0.00050 -0.00211
S8 0.00049 0.00058 -0.00074
S9 -0.00005 -0.00102 0.00166
S10 -0.00151 -0.00185 -0.00091
S11 0.00049 -0.01414 -0.00399
S12 -0.00153 -0.00484 -0.00422
S13 -0.00523 0.00391 0.00361
S14 -0.00160 -0.01368 0.00179
S15 -0.00124 0.00097 0.00027
S16 -0.00046 -0.00145 0.00029
S17 0.00007 -0.00110 -0.00059
S18 0.00124 -0.00060 0.00010
S19 0.00205 -0.00240 0.00340
S20 0.00568 0.00360 -0.00108
S21 0.00049 0.00136 -0.00117
S22 -0.00112 0.20025 -0.00100
S23 -0.00028 0.00316 0.00104
S24 0.00210 -0.00471 0.00194
Sb1 -0.00050 -0.00017 0.00080
Sb2 -0.00055 0.00008 -0.00075
Sb3 0.00032 0.00001 0.00252
Sb4 0.00045 -0.00038 -0.00066
Sb5 -0.00052 0.00088 0.00220
Sb6 -0.00029 -0.00010 -0.00042
W1 -0.00632 -0.00165 -0.00386
W2 -0.02605 -0.07206 0.05096
W3 0.00629 -0.00197 0.00328
W4 0.02667 -0.07386 -0.05361
W5 -0.00037 -0.01711 -0.00051
W6 0.00009 -0.00228 0.00006

S22 moved by 0.00206 0.00134 0.01480
F1 0.00011 0.00018 0.00056
F2 0.00074 -0.00073 0.00029
F3 -0.00011 0.00013 0.00003
F4 -0.00002 -0.00056 -0.00075
F5 -0.00060 0.00061 -0.00044
F6 0.00034 0.00010 0.00003
S1 -0.00073 0.00070 -0.00033
S2 -0.00023 -0.00020 0.00022
S3 0.00040 -0.00004 0.00102
S4 0.00123 0.00045 -0.00012
S5 0.00063 0.00069 -0.00144
S6 -0.00008 -0.00246 0.00370
S7 -0.00052 0.00048 -0.00194
S8 0.00068 0.00058 -0.00103
S9 -0.00032 -0.00055 -0.00069
S10 0.00238 0.00304 0.00200
S11 0.00012 -0.00127 -0.00837
S12 0.00187 -0.00266 -0.01296
S13 -0.00187 -0.00358 0.00226
S14 0.00034 0.00455 -0.00906
S15 -0.00126 0.00098 0.00002
S16 -0.00048 -0.00145 0.00024
S17 0.00017 -0.00133 0.00011
S18 0.00099 -0.00075 0.00031
S19 0.00200 -0.00209 0.00087
S20 -0.00242 0.00250 0.00260
S21 0.00039 0.00007 -0.00109
S22 -0.02209 -0.01469 -0.24211
S23 -0.00008 -0.00065 0.03061
S24 0.00204 0.00351 -0.01305
Sb1 -0.00050 0.00002 0.00078
Sb2 -0.00081 0.00031 -0.00059
Sb3 0.00024 -0.00020 0.00247
Sb4 0.00047 -0.00043 -0.00056
Sb5 -0.00209 -0.00013 0.00400
Sb6 -0.00033 -0.00006 -0.00024
W1 0.00138 0.00321 0.00580
W2 -0.02100 -0.03938 0.06777
W3 0.00065 -0.00319 0.00543
W4 -0.02481 0.05188 0.07703
W5 0.06308 0.00210 0.08414
W6 0.00012 0.00030 0.00248

S22 moved by -0.00206 -0.00134 -0.01480
F1 0.00011 0.00038 0.00061
F2 0.00075 -0.00050 0.00005
F3 -0.00014 0.00035 0.00005
F4 -0.00012 -0.00054 -0.00059
F5 -0.00060 0.00044 -0.00030
F6 0.00041 0.00008 0.00020
S1 -0.00062 0.00050 -0.00063
S2 -0.00032 -0.00031 0.00042
S3 0.00046 0.00022 0.00179
S4 0.00128 0.00038 0.00000
S5 0.00066 0.00056 -0.00134
S6 -0.00065 0.00047 -0.00105
S7 -0.00050 0.00049 -0.00236
S8 0.00035 0.00049 -0.00079
S9 0.00023 -0.00056 0.00408
S10 -0.00179 -0.00204 0.00114
S11 -0.00086 0.00225 0.00596
S12 -0.00241 0.00225 0.00982
S13 0.00194 0.00335 0.00037
S14 -0.00091 -0.00392 0.00661
S15 -0.00131 0.00100 0.00055
S16 -0.00042 -0.00138 0.00043
S17 -0.00015 -0.00076 -0.00134
S18 0.00140 -0.00065 0.00027
S19 -0.00155 0.00201 0.00092
S20 0.00331 -0.00293 -0.00009
S21 0.00053 0.00034 -0.00123
S22 0.02395 0.01710 0.24571
S23 -0.00047 0.00021 -0.02936
S24 -0.00202 -0.00351 0.01131
Sb1 -0.00052 -0.00034 0.00070
Sb2 -0.00036 -0.00038 -0.00145
Sb3 0.00038 0.00024 0.00250
Sb4 0.00042 -0.00041 -0.00093
Sb5 0.00168 0.00170 -0.00081
Sb6 -0.00025 -0.00015 -0.00074
W1 -0.00150 -0.00315 -0.00655
W2 0.02183 0.04107 -0.06929
W3 -0.00040 0.00260 -0.00565
W4 0.02609 -0.05490 -0.07945
W5 -0.06762 -0.00194 -0.08719
W6 -0.00027 -0.00014 -0.00236

S23 moved by 0.01500 -0.00001 0.00000
F1 0.00005 0.00029 0.00071
F2 0.00075 -0.00066 0.00021
F3 -0.00006 0.00022 0.00017
F4 -0.00011 -0.00053 -0.00058
F5 -0.00060 0.00054 -0.00032
F6 0.00039 0.00010 0.00017
S1 -0.00062 0.00108 -0.00161
S2 -0.00021 -0.00021 0.00035
S3 0.00040 0.00013 0.00138
S4 0.00129 0.00038 -0.00022
S5 0.00065 0.00075 -0.00145
S6 -0.00036 -0.00101 0.00133
S7 -0.00068 -0.00036 -0.00380
S8 0.00051 0.00057 -0.00081
S9 -0.00021 -0.00061 0.00169
S10 -0.00119 0.00155 0.00081
S11 -0.00423 -0.00118 0.00125
S12 0.00199 0.00514 -0.00417
S13 0.01991 0.00166 0.00138
S14 -0.00417 0.00211 0.00122
S15 -0.00125 0.00099 0.00029
S16 -0.00049 -0.00148 0.00058
S17 -0.00001 -0.00105 -0.00059
S18 0.00119 -0.00073 0.00027
S19 -0.00121 -0.00087 0.00018
S20 0.01962 -0.00218 0.00177
S21 0.00085 0.00019 -0.00152
S22 -0.00294 0.00071 -0.00134
S23 -0.19834 0.00006 -0.00062
S24 0.00220 -0.00540 -0.00337
Sb1 -0.00052 -0.00017 0.00043
Sb2 -0.00057 0.00002 -0.00114
Sb3 0.00033 0.00004 0.00199
Sb4 0.00038 -0.00041 -0.00053
Sb5 -0.00018 0.00082 0.00137
Sb6 -0.00028 -0.00016 -0.00072
W1 -0.00311 0.00453 -0.00122
W2 0.04184 0.02839 0.03122
W3 -0.00301 -0.00484 -0.00112
W4 0.04126 -0.02845 0.03076
W5 0.08968 -0.00001 -0.05388
W6 0.00112 0.00004 -0.00053

S23 moved by -0.01500 0.00001 0.00000
F1 0.00018 0.00027 0.00045
F2 0.00074 -0.00056 0.00011
F3 -0.00020 0.00026 -0.00011
F4 -0.00002 -0.00057 -0.00077
F5 -0.00061 0.00050 -0.00043
F6 0.00035 0.00008 0.00005
S1 -0.00074 0.00012 0.00066
S2 -0.00034 -0.00029 0.00027
S3 0.00047 0.00006 0.00144
S4 0.00122 0.00045 0.00012
S5 0.00064 0.00051 -0.00133
S6 -0.00038 -0.00092 0.00120
S7 -0.00035 0.00134 -0.00050
S8 0.00052 0.00049 -0.00101
S9 0.00012 -0.00050 0.00169
S10 0.00173 -0.00047 0.00233
S11 0.00335 0.00200 -0.00375
S12 -0.00262 -0.00583 0.00094
S13 -0.01983 -0.00144 0.00138
S14 0.00347 -0.00131 -0.00374
S15 -0.00132 0.00099 0.00029
S16 -0.00041 -0.00135 0.00008
S17 0.00003 -0.00102 -0.00068
S18 0.00120 -0.00068 0.00031
S19 0.00161 0.00072 0.00160
S20 -0.01874 0.00128 0.00088
S21 0.00007 0.00022 -0.00079
S22 0.00341 0.00070 -0.00261
S23 0.20125 -0.00052 -0.00292
S24 -0.00232 0.00566 0.00157
Sb1 -0.00050 -0.00015 0.00108
Sb2 -0.00060 -0.00010 -0.00091
Sb3 0.00028 0.00001 0.00299
Sb4 0.00052 -0.00044 -0.00095
Sb5 -0.00019 0.00077 0.00184
Sb6 -0.00029 -0.00005 -0.00024
W1 0.00290 -0.00465 0.00054
W2 -0.04163 -0.02799 -0.03050
W3 0.00316 0.00440 0.00094
W4 -0.04117 0.02774 -0.02999
W5 -0.09372 0.00014 0.05776
W6 -0.00121 0.00012 0.00072

S23 moved by 0.00005 0.01500 0.00000
F1 0.00013 0.00028 0.00057
F2 0.00076 -0.00048 0.00017
F3 -0.00014 0.00024 0.00001
F4 -0.00008 -0.00056 -0.00065
F5 -0.00060 0.00051 -0.00036
F6 0.00038 0.00007 0.00011
S1 0.00025 0.00160 -0.00313
S2 -0.00029 -0.00023 0.00027
S3 0.00044 0.00011 0.00150
S4 0.00131 0.00050 -0.00006
S5 0.00072 0.00067 -0.00153
S6 -0.00035 -0.00095 0.00127
S7 -0.00142 0.00108 0.00048
S8 0.00050 0.00050 -0.00094
S9 -0.00005 -0.00182 0.00166
S10 -0.00078 0.01493 -0.00099
S11 0.00124 0.00264 -0.00373
S12 -0.00557 -0.00412 -0.00420
S13 -0.00174 0.00434 0.00377
S14 -0.00199 0.00261 0.00122
S15 -0.00125 0.00097 0.00024
S16 -0.00041 -0.00157 0.00035
S17 0.00001 -0.00102 -0.00061
S18 0.00119 -0.00069 0.00025
S19 0.00144 0.01494 0.00364
S20 0.00212 0.00439 -0.00103
S21 0.00047 0.00075 -0.00117
S22 0.00016 -0.00268 -0.00210
S23 -0.00253 -0.20407 -0.00194
S24 0.00551 -0.00414 0.00159
Sb1 -0.00055 -0.00024 0.00081
Sb2 -0.00060 -0.00007 -0.00103
Sb3 0.00000 0.00001 0.00299
Sb4 0.00043 -0.00031 -0.00051
Sb5 -0.00017 0.00084 0.00162
Sb6 -0.00029 -0.00006 -0.00053
W1 0.00611 0.00164 -0.00398
W2 0.02733 0.07520 0.05356
W3 -0.00645 0.00157 0.00376
W4 -0.02567 0.07246 -0.05104
W5 0.00052 0.01729 -0.00042
W6 -0.00007 0.00285 0.00008

S23 moved by -0.00005 -0.01500 0.00000
F1 0.00010 0.00028 0.00059
F2 0.00073 -0.00075 0.00016
F3 -0.00011 0.00024 0.00006
F4 -0.00006 -0.00053 -0.00070
F5 -0.00060 0.00054 -0.00038
F6 0.00036 0.00011 0.00011
S1 -0.00159 -0.00040 0.00214
S2 -0.00027 -0.00028 0.00036
S3 0.00043 0.00007 0.00132
S4 0.00120 0.00033 -0.00006
S5 0.00057 0.00059 -0.00126
S6 -0.00040 -0.00098 0.00126
S7 0.00040 -0.00008 -0.00478
S8 0.00053 0.00056 -0.00088
S9 -0.00002 0.00071 0.00172
S10 0.00134 -0.01454 0.00424
S11 -0.00198 -0.00173 0.00123
S12 0.00525 0.00373 0.00095
S13 0.00189 -0.00461 -0.00113
S14 0.00143 -0.00190 -0.00373
S15 -0.00132 0.00100 0.00033
S16 -0.00049 -0.00126 0.00032
S17 0.00001 -0.00105 -0.00066
S18 0.00121 -0.00072 0.00033
S19 -0.00101 -0.01440 -0.00176
S20 -0.00118 -0.00480 0.00357
S21 0.00046 -0.00034 -0.00113
S22 0.00028 0.00409 -0.00185
S23 -0.00161 0.20362 -0.00150
S24 -0.00533 0.00410 -0.00341
Sb1 -0.00046 -0.00008 0.00069
Sb2 -0.00057 -0.00001 -0.00102
Sb3 0.00061 0.00003 0.00198
Sb4 0.00046 -0.00053 -0.00097
Sb5 -0.00020 0.00075 0.00158
Sb6 -0.00029 -0.00014 -0.00044
W1 -0.00652 -0.00174 0.00334
W2 -0.02606 -0.07293 -0.05089
W3 0.00641 -0.00202 -0.00390
W4 0.02683 -0.07507 0.05380
W5 -0.00041 -0.01716 0.00027
W6 0.00001 -0.00269 0.00007

S23 moved by 0.00206 0.00134 0.01480
F1 0.00030 0.00026 0.00020
F2 0.00070 -0.00060 0.00003
F3 -0.00032 0.00028 -0.00032
F4 0.00007 -0.00058 -0.00095
F5 -0.00062 0.00048 -0.00053
F6 0.00024 0.00011 -0.00016
S1 -0.00203 -0.00026 0.00220
S2 -0.00023 -0.00041 0.00021
S3 0.00044 0.00014 0.00123
S4 0.00150 0.00050 0.00015
S5 0.00065 0.00049 -0.00141
S6 -0.00043 -0.00108 0.00128
S7 -0.00293 0.00187 0.00414
S8 0.00054 0.00051 -0.00106
S9 -0.00013 -0.00064 0.00181
S10 -0.00054 0.00468 -0.00628
S11 -0.00310 -0.00198 -0.00060
S12 0.00194 -0.00218 -0.00137
S13 0.00310 -0.00209 -0.01025
S14 -0.00336 0.00323 -0.00017
S15 -0.00129 0.00090 0.00034
S16 -0.00061 -0.00122 0.00015
S17 0.00002 -0.00101 -0.00073
S18 0.00120 -0.00077 0.00019
S19 -0.00054 -0.00148 -0.00658
S20 0.00384 0.00258 -0.01072
S21 0.00073 0.00023 -0.00349
S22 -0.00044 0.00057 0.02868
S23 -0.02760 -0.01918 -0.25420
S24 0.00315 0.00122 -0.00009
Sb1 -0.00042 -0.00012 0.00158
Sb2 -0.00060 0.00010 -0.00069
Sb3 -0.00023 0.00017 0.00304
Sb4 0.00048 -0.00049 -0.00123
Sb5 -0.00013 0.00077 0.00176
Sb6 -0.00026 -0.00005 0.00027
W1 -0.00086 -0.00159 0.00494
W2 0.03990 0.06388 0.08875
W3 -0.00178 0.00185 0.00577
W4 0.03424 -0.05076 0.07895
W5 -0.04454 0.00143 0.07276
W6 -0.00006 0.00026 0.00238

S23 moved by -0.00206 -0.00134 -0.01480
F1 -0.00007 0.00030 0.00095
F2 0.00079 -0.00062 0.00030
F3 0.00006 0.00020 0.00038
F4 -0.00020 -0.00052 -0.00041
F5 -0.00059 0.00057 -0.00022
F6 0.00050 0.00008 0.00037
S1 0.00072 0.00151 -0.00326
S2 -0.00032 -0.00008 0.00041
S3 0.00042 0.00004 0.00158
S4 0.00099 0.00034 -0.00027
S5 0.00063 0.00077 -0.00138
S6 -0.00033 -0.00085 0.00126
S7 0.00202 -0.00094 -0.00862
S8 0.00048 0.00055 -0.00076
S9 0.00005 -0.00047 0.00155
S10 0.00110 -0.00365 0.00935
S11 0.00234 0.00292 -0.00188
S12 -0.00249 0.00173 -0.00194
S13 -0.00300 0.00180 0.01276
S14 0.00277 -0.00254 -0.00231
S15 -0.00128 0.00108 0.00023
S16 -0.00029 -0.00162 0.00051
S17 0.00000 -0.00106 -0.00054
S18 0.00120 -0.00063 0.00039
S19 0.00096 0.00136 0.00825
S20 -0.00299 -0.00299 0.01315
S21 0.00019 0.00019 0.00112
S22 0.00086 0.00083 -0.03147
S23 0.02527 0.01765 0.24926
S24 -0.00314 -0.00122 -0.00176
Sb1 -0.00060 -0.00020 -0.00005
Sb2 -0.00057 -0.00017 -0.00134
Sb3 0.00086 -0.00015 0.00193
Sb4 0.00042 -0.00035 -0.00023
Sb5 -0.00023 0.00082 0.00144
Sb6 -0.00031 -0.00016 -0.00121
W1 0.00072 0.00164 -0.00563
W2 -0.03787 -0.06020 -0.08555
W3 0.00199 -0.00246 -0.00594
W4 -0.03300 0.04788 -0.07685
W5 0.04207 -0.00130 -0.07136
W6 -0.00009 -0.00009 -0.00222

S24 moved by 0.01500 -0.00001 0.00000
F1 0.00013 0.00028 0.00057
F2 0.00075 -0.00063 0.00016
F3 -0.00015 0.00025 0.00001
F4 -0.00006 -0.00055 -0.00071
F5 -0.00061 0.00052 -0.00039
F6 0.00035 0.00010 0.00008
S1 -0.00068 0.00060 -0.00039
S2 -0.00027 -0.00026 0.00033
S3 0.00042 0.00020 0.00119
S4 0.00123 0.00042 -0.00007
S5 0.00066 0.00065 -0.00143
S6 -0.00033 -0.00084 0.00119
S7 -0.00051 0.00051 -0.00218
S8 0.00047 0.00066 -0.00122
S9 -0.00381 0.00129 -0.00087
S10 0.00057 0.00052 0.00185
S11 -0.00061 0.00040 -0.00124
S12 -0.00165 0.00078 -0.00094
S13 -0.00279 -0.00017 0.00118
S14 0.01914 0.00198 -0.00143
S15 -0.00091 0.00173 0.00151
S16 -0.00045 -0.00140 0.00032
S17 0.00000 -0.00102 -0.00044
S18 0.00119 -0.00128 -0.00014
S19 0.00260 -0.00539 0.00359
S20 -0.00352 -0.00210 -0.00114
S21 -0.00082 -0.00072 -0.00068
S22 0.01989 -0.00167 -0.00244
S23 0.00192 0.00509 0.00346
S24 -0.19379 0.00154 0.00368
Sb1 -0.00050 -0.00013 0.00081
Sb2 -0.00050 -0.00007 -0.00104
Sb3 0.00030 0.00000 0.00251
Sb4 0.00037 -0.00044 -0.00075
Sb5 0.00006 0.00042 0.00156
Sb6 -0.00027 -0.00010 -0.00041
W1 0.00088 0.00005 0.00014
W2 0.08597 0.00005 0.05037
W3 0.04022 0.02654 -0.02914
W4 -0.00265 0.00449 0.00090
W5 0.04069 -0.02768 -0.02944
W6 -0.00291 -0.00460 0.00104

S24 moved by -0.01500 0.00001 0.00000
F1 0.00010 0.00029 0.00058
F2 0.00075 -0.00059 0.00016
F3 -0.00010 0.00023 0.00005
F4 -0.00008 -0.00055 -0.00065
F5 -0.00060 0.00053 -0.00036
F6 0.00038 0.00008 0.00014
S1 -0.00068 0.00061 -0.00057
S2 -0.00028 -0.00024 0.00029
S3 0.00044 -0.00002 0.00163
S4 0.00128 0.00041 -0.00005
S5 0.00062 0.00061 -0.00136
S6 -0.00042 -0.00109 0.00134
S7 -0.00050 0.00047 -0.00212
S8 0.00056 0.00040 -0.00061
S9 0.00364 -0.00231 0.00423
S10 -0.00004 0.00043 0.00128
S11 -0.00020 0.00051 -0.00128
S12 0.00114 -0.00115 -0.00234
S13 0.00293 -0.00005 0.00163
S14 -0.01978 -0.00083 -0.00120
S15 -0.00166 0.00025 -0.00092
S16 -0.00046 -0.00143 0.00034
S17 0.00003 -0.00104 -0.00084
S18 0.00121 -0.00011 0.00072
S19 -0.00233 0.00557 -0.00185
S20 0.00432 0.00155 0.00368
S21 0.00174 0.00101 -0.00166
S22 -0.01947 0.00263 -0.00146
S23 -0.00262 -0.00574 -0.00130
S24 0.19712 -0.00148 -0.00001
Sb1 -0.00051 -0.00019 0.00071
Sb2 -0.00067 -0.00001 -0.00100
Sb3 0.00032 0.00003 0.00247
Sb4 0.00052 -0.00041 -0.00071
Sb5 -0.00043 0.00117 0.00166
Sb6 -0.00030 -0.00011 -0.00054
W1 -0.00113 -0.00002 -0.00087
W2 -0.08956 -0.00014 -0.05420
W3 -0.03983 -0.02666 0.02812
W4 0.00252 -0.00486 -0.00098
W5 -0.04083 0.02737 0.02872
W6 0.00286 0.00489 -0.00091

S24 moved by 0.00005 0.01500 0.00000
F1 0.00016 0.00028 0.00049
F2 0.00074 -0.00062 0.00011
F3 -0.00017 0.00025 -0.00003
F4 0.00000 -0.00055 -0.00079
F5 -0.00061 0.00052 -0.00040
F6 0.00030 0.00011 0.00000
S1 -0.00065 0.00059 -0.00046
S2 -0.00028 -0.00025 0.00028
S3 0.00043 -0.00011 0.00141
S4 0.00124 0.00040 -0.00007
S5 0.00065 0.00068 -0.00145
S6 -0.00072 -0.00124 0.00151
S7 -0.00051 0.00045 -0.00239
S8 0.00056 0.00081 -0.00082
S9 -0.00178 0.00176 -0.00079
S10 0.00027 0.00096 0.00156
S11 -0.00043 -0.00085 -0.00140
S12 -0.00119 0.01351 0.00134
S13 0.00009 -0.00322 0.00121
S14 -0.00190 0.00507 -0.00401
S15 -0.00132 0.00130 0.00117
S16 -0.00045 -0.00143 0.00030
S17 0.00011 -0.00095 -0.00077
S18 0.00109 -0.00002 0.00107
S19 0.00573 -0.00384 -0.00152
S20 0.00235 0.00217 0.00382
S21 0.00155 0.01532 -0.00398
S22 0.00186 0.00543 0.00103
S23 -0.00572 -0.00426 0.00348
S24 -0.00091 -0.19818 -0.00165
Sb1 -0.00051 -0.00015 0.00096
Sb2 -0.00059 0.00016 -0.00107
Sb3 0.00032 0.00000 0.00259
Sb4 0.00041 -0.00044 -0.00062
Sb5 -0.00006 0.00087 0.00091
Sb6 -0.00028 -0.00010 -0.00023
W1 -0.00004 0.00242 -0.00031
W2 0.00068 0.01704 -0.00003
W3 0.02574 0.07002 -0.05151
W4 0.00596 0.00129 0.00325
W5 -0.02588 0.07283 0.05113
W6 -0.00626 0.00197 -0.00334

S24 moved by -0.00005 -0.01500 0.00000
F1 0.00007 0.00028 0.00066
F2 0.00075 -0.00060 0.00022
F3 -0.00009 0.00023 0.00009
F4 -0.00013 -0.00055 -0.00057
F5 -0.00059 0.00053 -0.00035
F6 0.00043 0.00008 0.00022
S1 -0.00071 0.00061 -0.00049
S2 -0.00027 -0.00025 0.00035
S3 0.00043 0.00029 0.00140
S4 0.00127 0.00043 -0.00005
S5 0.00064 0.00058 -0.00134
S6 -0.00003 -0.00069 0.00103
S7 -0.00051 0.00052 -0.00192
S8 0.00047 0.00026 -0.00100
S9 0.00175 -0.00287 0.00415
S10 0.00027 -0.00002 0.00156
S11 -0.00035 0.00176 -0.00113
S12 0.00070 -0.01453 -0.00473
S13 0.00002 0.00299 0.00163
S14 0.00133 -0.00441 0.00149
S15 -0.00126 0.00067 -0.00059
S16 -0.00046 -0.00140 0.00037
S17 -0.00009 -0.00112 -0.00049
S18 0.00130 -0.00137 -0.00047
S19 -0.00515 0.00373 0.00328
S20 -0.00141 -0.00263 -0.00129
S21 -0.00060 -0.01435 0.00154
S22 -0.00139 -0.00398 -0.00480
S23 0.00533 0.00391 -0.00129
S24 -0.00247 0.19835 0.00532
Sb1 -0.00051 -0.00017 0.00056
Sb2 -0.00057 -0.00024 -0.00097
Sb3 0.00029 0.00004 0.00240
Sb4 0.00048 -0.00040 -0.00085
Sb5 -0.00032 0.00072 0.00229
Sb6 -0.00030 -0.00011 -0.00072
W1 -0.00019 -0.00239 -0.00038
W2 -0.00028 -0.01714 0.00010
W3 -0.02437 -0.06837 0.04860
W4 -0.00630 -0.00164 -0.00338
W5 0.02679 -0.07507 -0.05389
W6 0.00601 -0.00168 0.00344

S24 moved by 0.00206 0.00134 0.01480
F1 0.00024 0.00025 0.00036
F2 0.00074 -0.00071 0.00005
F3 -0.00027 0.00025 -0.00018
F4 0.00006 -0.00056 -0.00096
F5 -0.00063 0.00056 -0.00050
F6 0.00021 0.00015 -0.00018
S1 -0.00056 0.00061 -0.00058
S2 -0.00027 -0.00022 0.00021
S3 0.00044 0.00007 0.00095
S4 0.00121 0.00030 0.00007
S5 0.00062 0.00072 -0.00155
S6 0.00004 -0.00076 0.00115
S7 -0.00050 0.00047 -0.00224
S8 0.00038 0.00054 -0.00163
S9 0.00182 -0.00263 0.00146
S10 -0.00003 0.00046 -0.00067
S11 -0.00048 0.00041 -0.00116
S12 0.00026 -0.00147 -0.00834
S13 -0.00023 -0.00018 0.02962
S14 0.00212 0.00336 -0.01332
S15 -0.00098 0.00259 0.00245
S16 -0.00048 -0.00146 0.00021
S17 0.00000 -0.00100 -0.00045
S18 0.00142 -0.00030 0.00090
S19 -0.00181 -0.00338 0.00181
S20 0.00255 0.00221 0.00170
S21 0.00093 0.00424 -0.00888
S22 0.00249 -0.00196 -0.01346
S23 -0.00290 0.00264 0.00258
S24 -0.02430 -0.02048 -0.23781
Sb1 -0.00049 -0.00006 0.00129
Sb2 -0.00040 0.00010 -0.00086
Sb3 0.00035 -0.00006 0.00267
Sb4 0.00043 -0.00036 -0.00040
Sb5 -0.00018 -0.00027 0.00101
Sb6 -0.00019 -0.00013 0.00017
W1 -0.00012 0.00043 0.00213
W2 0.06264 0.00105 0.08351
W3 -0.02002 -0.03874 0.06862
W4 0.00134 0.00332 0.00582
W5 -0.02586 0.05294 0.07870
W6 0.00041 -0.00294 0.00575

S24 moved by -0.00206 -0.00134 -0.01480
F1 -0.00002 0.00031 0.00081
F2 0.00075 -0.00052 0.00029
F3 0.00002 0.00023 0.00026
F4 -0.00020 -0.00054 -0.00038
F5 -0.00058 0.00049 -0.00023
F6 0.00053 0.00003 0.00041
S1 -0.00080 0.00059 -0.00037
S2 -0.00028 -0.00028 0.00042
S3 0.00043 0.00011 0.00188
S4 0.00130 0.00054 -0.00019
S5 0.00066 0.00053 -0.00124
S6 -0.00078 -0.00117 0.00139
S7 -0.00052 0.00051 -0.00206
S8 0.00064 0.00054 -0.00021
S9 -0.00184 0.00146 0.00191
S10 0.00055 0.00049 0.00385
S11 -0.00031 0.00050 -0.00134
S12 -0.00073 0.00106 0.00517
S13 0.00038 -0.00003 -0.02792
S14 -0.00269 -0.00272 0.01092
S15 -0.00157 -0.00056 -0.00179
S16 -0.00043 -0.00138 0.00046
S17 0.00002 -0.00107 -0.00080
S18 0.00097 -0.00107 -0.00029
S19 0.00215 0.00336 -0.00004
S20 -0.00160 -0.00261 0.00084
S21 0.00002 -0.00391 0.00662
S22 -0.00208 0.00344 0.00984
S23 0.00233 -0.00306 -0.00040
S24 0.02565 0.02145 0.24336
Sb1 -0.00053 -0.00027 0.00020
Sb2 -0.00077 -0.00017 -0.00119
Sb3 0.00026 0.00009 0.00231
Sb4 0.00047 -0.00049 -0.00108
Sb5 -0.00020 0.00183 0.00216
Sb6 -0.00039 -0.00008 -0.00115
W1 -0.00018 -0.00042 -0.00284
W2 -0.06684 -0.00116 -0.08685
W3 0.02103 0.03993 -0.07018
W4 -0.00141 -0.00352 -0.00595
W5 0.02692 -0.05558 -0.08097
W6 -0.00035 0.00309 -0.00564

Sb1 moved by 0.01500 -0.00001 0.00000
F1 0.09473 0.01205 -0.10383
F2 0.01930 0.00888 -0.00091
F3 0.08273 -0.01270 0.08565
F4 -0.00459 0.00348 0.00488
F5 -0.00097 0.00099 -0.00012
F6 -0.00584 -0.00535 -0.00508
S1 -0.00297 0.00103 -0.00420
S2 -0.00006 -0.00030 0.00098
S3 0.00005 -0.00008 0.00150
S4 -0.00169 0.00110 0.00249
S5 0.00052 0.00109 -0.00083
S6 -0.00072 -0.00017 0.00038
S7 -0.00044 0.00012 -0.00243
S8 -0.00264 0.00043 -0.00088
S9 0.00001 -0.00055 0.00165
S10 0.00021 0.00046 0.00158
S11 -0.00038 0.00046 -0.00124
S12 -0.00025 -0.00025 -0.00163
S13 0.00005 -0.00010 0.00132
S14 -0.00029 0.00036 -0.00123
S15 -0.00163 0.00102 0.00032
S16 0.01266 -0.00032 0.00087
S17 -0.00198 -0.00145 -0.00047
S18 0.00184 -0.00030 0.00033
S19 0.00019 -0.00001 0.00099
S20 0.00046 -0.00024 0.00131
S21 0.00046 0.00021 -0.00115
S22 0.00021 0.00070 -0.00188
S23 -0.00029 -0.00027 0.00121
S24 0.00001 0.00003 -0.00091
Sb1 -0.23529 -0.00314 0.02061
Sb2 0.00751 -0.00469 0.00165
Sb3 -0.00090 0.00070 0.00208
Sb4 -0.00229 -0.00037 -0.00145
Sb5 0.00015 0.00075 0.00185
Sb6 0.04269 -0.00332 -0.00263
W1 -0.00014 0.00004 -0.00037
W2 -0.00012 -0.00006 -0.00014
W3 0.00008 -0.00028 -0.00015
W4 -0.00010 -0.00009 -0.00008
W5 -0.00018 0.00005 -0.00009
W6 -0.00006 0.00007 0.00003

Sb1 moved by -0.01500 0.00001 0.00000
F1 -0.08960 -0.01155 0.09762
F2 -0.01797 -0.01129 0.00131
F3 -0.08809 0.01361 -0.09268
F4 0.00463 -0.00477 -0.00620
F5 -0.00023 0.00000 -0.00059
F6 0.00650 0.00544 0.00539
S1 0.00162 0.00012 0.00324
S2 -0.00051 -0.00023 -0.00027
S3 0.00081 0.00026 0.00132
S4 0.00426 -0.00031 -0.00264
S5 0.00083 0.00016 -0.00190
S6 -0.00003 -0.00174 0.00213
S7 -0.00061 0.00088 -0.00184
S8 0.00367 0.00063 -0.00096
S9 -0.00008 -0.00056 0.00173
S10 0.00032 0.00048 0.00157
S11 -0.00039 0.00045 -0.00127
S12 -0.00025 -0.00025 -0.00166
S13 0.00007 -0.00012 0.00134
S14 -0.00031 0.00035 -0.00130
S15 -0.00094 0.00095 0.00026
S16 -0.01328 -0.00235 -0.00031
S17 0.00202 -0.00062 -0.00080
S18 0.00056 -0.00111 0.00026
S19 0.00021 -0.00001 0.00082
S20 0.00045 -0.00022 0.00125
S21 0.00047 0.00020 -0.00120
S22 0.00024 0.00071 -0.00190
S23 -0.00028 -0.00018 0.00102
S24 0.00000 0.00003 -0.00095
Sb1 0.23419 0.00390 -0.00443
Sb2 -0.00865 0.00450 -0.00366
Sb3 0.00158 -0.00078 0.00271
Sb4 0.00311 -0.00023 0.00001
Sb5 -0.00053 0.00084 0.00140
Sb6 -0.04330 0.00310 0.00131
W1 -0.00014 -0.00002 -0.00032
W2 0.00001 -0.00005 -0.00003
W3 0.00001 -0.00029 -0.00005
W4 -0.00010 -0.00013 -0.00001
W5 -0.00023 0.00009 0.00015
W6 -0.00005 0.00010 0.00010

Sb1 moved by 0.00005 0.01500 0.00000
F1 -0.00027 0.02476 -0.00132
F2 0.01056 0.26262 -0.03114
F3 -0.00478 0.02604 -0.00876
F4 0.01009 -0.00158 -0.01220
F5 -0.00064 -0.00774 -0.00268
F6 -0.00692 -0.00274 -0.00777
S1 -0.00180 -0.00113 -0.00159
S2 -0.00122 -0.00174 -0.00213
S3 0.00045 0.00028 0.00269
S4 0.00337 0.00015 -0.00125
S5 -0.00171 -0.00321 -0.00253
S6 0.00049 -0.00259 0.00237
S7 -0.00172 0.00179 -0.00543
S8 0.00031 -0.00157 -0.00502
S9 -0.00001 -0.00056 0.00171
S10 0.00033 0.00049 0.00168
S11 -0.00035 0.00043 -0.00124
S12 -0.00035 -0.00028 -0.00177
S13 0.00007 -0.00012 0.00127
S14 -0.00028 0.00037 -0.00124
S15 -0.00134 -0.00092 0.00115
S16 0.00296 0.00661 0.00676
S17 -0.00160 -0.00082 -0.00136
S18 0.00112 -0.00007 -0.00068
S19 0.00021 -0.00003 0.00085
S20 0.00047 -0.00024 0.00131
S21 0.00044 0.00027 -0.00112
S22 0.00016 0.00071 -0.00170
S23 -0.00029 -0.00031 0.00116
S24 0.00003 0.00004 -0.00083
Sb1 -0.00541 -0.33461 0.03056
Sb2 -0.00175 0.00208 -0.00856
Sb3 0.00009 0.02560 0.00564
Sb4 0.00335 -0.00406 0.00286
Sb5 -0.00007 0.00581 0.00141
Sb6 -0.00348 0.00667 0.03942
W1 -0.00013 0.00003 -0.00039
W2 -0.00007 -0.00004 -0.00021
W3 0.00009 -0.00030 -0.00006
W4 -0.00009 -0.00018 0.00003
W5 -0.00023 0.00004 -0.00002
W6 -0.00009 0.00001 0.00010

Sb1 moved by -0.00005 -0.01500 0.00000
F1 -0.00023 -0.02423 0.00349
F2 -0.00818 -0.24015 0.02988
F3 0.00519 -0.02571 0.00966
F4 -0.01032 0.00017 0.01110
F5 -0.00057 0.00876 0.00201
F6 0.00776 0.00270 0.00821
S1 0.00052 0.00237 0.00057
S2 0.00066 0.00124 0.00269
S3 0.00041 -0.00011 0.00015
S4 -0.00089 0.00076 0.00108
S5 0.00296 0.00450 -0.00034
S6 -0.00125 0.00070 0.00013
S7 0.00071 -0.00083 0.00116
S8 0.00071 0.00269 0.00326
S9 -0.00006 -0.00055 0.00166
S10 0.00022 0.00045 0.00149
S11 -0.00043 0.00047 -0.00128
S12 -0.00015 -0.00021 -0.00152
S13 0.00005 -0.00010 0.00139
S14 -0.00032 0.00034 -0.00130
S15 -0.00125 0.00289 -0.00057
S16 -0.00393 -0.00955 -0.00598
S17 0.00162 -0.00128 0.00016
S18 0.00129 -0.00132 0.00128
S19 0.00019 0.00002 0.00095
S20 0.00044 -0.00022 0.00124
S21 0.00049 0.00014 -0.00123
S22 0.00028 0.00070 -0.00208
S23 -0.00027 -0.00015 0.00106
S24 -0.00003 0.00002 -0.00103
Sb1 0.00353 0.31124 -0.02915
Sb2 0.00057 -0.00235 0.00659
Sb3 0.00054 -0.02568 -0.00062
Sb4 -0.00242 0.00308 -0.00431
Sb5 -0.00027 -0.00423 0.00177
Sb6 0.00294 -0.00643 -0.04119
W1 -0.00014 -0.00001 -0.00030
W2 -0.00003 -0.00007 0.00006
W3 0.00000 -0.00027 -0.00013
W4 -0.00012 -0.00005 -0.00011
W5 -0.00018 0.00010 0.00008
W6 -0.00002 0.00015 0.00004

Sb1 moved by 0.00206 0.00134 0.01480
F1 -0.08348 -0.01367 0.13486
F2 0.00322 0.00753 0.02335
F3 0.09880 -0.01926 0.14552
F4 -0.01050 0.00299 0.01667
F5 -0.00111 -0.00916 0.00628
F6 0.00836 0.00048 0.01505
S1 -0.00360 -0.00283 0.00436
S2 -0.00077 -0.00153 0.00275
S3 0.00035 0.00012 0.00171
S4 0.00118 -0.00466 0.00691
S5 0.00062 -0.00406 0.00083
S6 -0.00017 0.00128 -0.00187
S7 -0.00002 0.00159 -0.00158
S8 0.00028 -0.00035 -0.00504
S9 0.00010 -0.00063 0.00194
S10 -0.00008 0.00033 0.00176
S11 -0.00011 0.00040 -0.00067
S12 -0.00058 -0.00030 -0.00135
S13 0.00025 -0.00017 0.00198
S14 -0.00013 0.00041 -0.00064
S15 -0.00228 -0.00030 0.00183
S16 0.00163 -0.00252 -0.01204
S17 0.00028 -0.00074 -0.00205
S18 0.00238 -0.00079 0.00000
S19 0.00015 0.00025 0.00146
S20 0.00069 -0.00033 0.00188
S21 0.00020 0.00015 -0.00038
S22 0.00037 0.00067 -0.00184
S23 -0.00061 -0.00018 0.00198
S24 0.00005 0.00023 -0.00039
Sb1 -0.01923 0.00014 -0.32370
Sb2 0.00112 -0.01348 0.00446
Sb3 0.00010 0.00416 -0.00866
Sb4 0.00012 0.01064 0.00544
Sb5 -0.00036 0.00358 0.00779
Sb6 0.00345 0.04019 -0.02265
W1 -0.00039 0.00021 -0.00117
W2 -0.00024 -0.00001 -0.00107
W3 0.00005 -0.00026 -0.00097
W4 0.00001 0.00002 -0.00110
W5 -0.00021 -0.00010 -0.00096
W6 0.00012 -0.00008 -0.00067

Sb1 moved by -0.00206 -0.00134 -0.01480
F1 0.09017 0.01455 -0.13906
F2 -0.00184 -0.01019 -0.02304
F3 -0.10855 0.02088 -0.15429
F4 0.01048 -0.00419 -0.01798
F5 -0.00010 0.01010 -0.00702
F6 -0.00776 -0.00050 -0.01481
S1 0.00221 0.00393 -0.00517
S2 0.00020 0.00102 -0.00210
S3 0.00052 0.00006 0.00107
S4 0.00132 0.00549 -0.00697
S5 0.00064 0.00523 -0.00358
S6 -0.00059 -0.00319 0.00437
S7 -0.00098 -0.00059 -0.00267
S8 0.00075 0.00145 0.00324
S9 -0.00016 -0.00048 0.00143
S10 0.00061 0.00061 0.00139
S11 -0.00067 0.00051 -0.00185
S12 0.00008 -0.00019 -0.00193
S13 -0.00013 -0.00005 0.00067
S14 -0.00047 0.00030 -0.00188
S15 -0.00027 0.00229 -0.00124
S16 -0.00253 -0.00033 0.01275
S17 -0.00024 -0.00137 0.00085
S18 0.00000 -0.00061 0.00057
S19 0.00026 -0.00027 0.00033
S20 0.00022 -0.00013 0.00066
S21 0.00072 0.00026 -0.00196
S22 0.00008 0.00075 -0.00193
S23 0.00004 -0.00027 0.00023
S24 -0.00005 -0.00017 -0.00146
Sb1 0.02150 -0.00005 0.33880
Sb2 -0.00232 0.01337 -0.00638
Sb3 0.00052 -0.00417 0.01340
Sb4 0.00080 -0.01142 -0.00688
Sb5 0.00001 -0.00201 -0.00462
Sb6 -0.00409 -0.04025 0.02203
W1 0.00012 -0.00018 0.00048
W2 0.00014 -0.00010 0.00092
W3 0.00004 -0.00032 0.00077
W4 -0.00022 -0.00025 0.00102
W5 -0.00020 0.00023 0.00102
W6 -0.00022 0.00024 0.00081

Sb2 moved by 0.01500 -0.00001 0.00000
F1 -0.00310 -0.00168 0.00406
F2 -0.00135 -0.00001 -0.00017
F3 -0.00039 0.00143 -0.00349
F4 -0.00047 -0.00089 -0.00046
F5 -0.00042 0.00195 -0.00035
F6 0.00084 0.00040 0.00008
S1 -0.00062 0.00046 -0.00043
S2 0.00005 -0.00004 0.00066
S3 0.01027 -0.00075 -0.01245
S4 0.00127 0.00044 -0.00002
S5 0.00064 0.00083 -0.00172
S6 0.00326 -0.00422 0.00415
S7 -0.00037 0.00060 -0.00251
S8 -0.00003 0.00140 -0.00090
S9 -0.00005 -0.00056 0.00163
S10 0.00030 0.00049 0.00159
S11 -0.00031 0.00042 -0.00103
S12 -0.00027 -0.00025 -0.00135
S13 0.00005 -0.00012 0.00137
S14 -0.00031 0.00039 -0.00143
S15 0.00063 -0.00220 -0.00178
S16 -0.00092 -0.00155 0.00006
S17 0.06477 0.01204 0.00682
S18 0.00135 -0.00274 0.00484
S19 0.00023 0.00000 0.00089
S20 0.00044 -0.00023 0.00130
S21 0.00065 -0.00017 -0.00157
S22 -0.00001 0.00067 -0.00208
S23 -0.00027 -0.00024 0.00110
S24 0.00009 0.00002 -0.00075
Sb1 0.00752 -0.00140 0.00152
Sb2 -0.09418 -0.00880 0.00804
Sb3 0.00001 0.00020 0.00411
Sb4 0.00063 -0.00032 -0.00070
Sb5 0.01205 0.00525 -0.00827
Sb6 -0.00150 -0.00035 -0.00044
W1 -0.00026 -0.00023 -0.00008
W2 -0.00015 -0.00010 0.00008
W3 -0.00004 -0.00017 -0.00036
W4 -0.00011 0.00003 0.00026
W5 -0.00007 0.00008 -0.00026
W6 0.00016 -0.00009 0.00005

Sb2 moved by -0.01500 0.00001 0.00000
F1 0.00333 0.00230 -0.00297
F2 0.00289 -0.00115 0.00044
F3 0.00029 -0.00109 0.00364
F4 0.00032 -0.00020 -0.00089
F5 -0.00076 -0.00085 -0.00040
F6 -0.00010 -0.00022 0.00014
S1 -0.00073 0.00074 -0.00053
S2 -0.00060 -0.00046 -0.00001
S3 -0.00958 0.00102 0.01535
S4 0.00124 0.00039 -0.00010
S5 0.00064 0.00043 -0.00109
S6 -0.00359 0.00217 -0.00157
S7 -0.00065 0.00038 -0.00181
S8 0.00103 -0.00035 -0.00088
S9 -0.00002 -0.00055 0.00175
S10 0.00025 0.00046 0.00157
S11 -0.00046 0.00049 -0.00148
S12 -0.00024 -0.00024 -0.00194
S13 0.00007 -0.00010 0.00129
S14 -0.00028 0.00032 -0.00110
S15 -0.00322 0.00409 0.00238
S16 0.00003 -0.00129 0.00060
S17 -0.05784 -0.01232 -0.00783
S18 0.00104 0.00135 -0.00433
S19 0.00018 -0.00002 0.00091
S20 0.00047 -0.00023 0.00125
S21 0.00028 0.00059 -0.00077
S22 0.00044 0.00074 -0.00169
S23 -0.00030 -0.00021 0.00112
S24 -0.00008 0.00004 -0.00110
Sb1 -0.00865 0.00097 0.00006
Sb2 0.08539 0.00675 -0.01009
Sb3 0.00058 -0.00015 0.00094
Sb4 0.00027 -0.00051 -0.00077
Sb5 -0.01203 -0.00329 0.01101
Sb6 0.00094 0.00011 -0.00052
W1 -0.00001 0.00025 -0.00061
W2 0.00005 -0.00001 -0.00022
W3 0.00014 -0.00040 0.00016
W4 -0.00011 -0.00026 -0.00032
W5 -0.00033 0.00006 0.00031
W6 -0.00026 0.00026 0.00010

Sb2 moved by 0.00005 0.01500 0.00000
F1 -0.00019 -0.00173 0.00420
F2 0.00105 0.00236 0.00051
F3 0.00339 -0.00326 0.00812
F4 0.00168 -0.00316 -0.00220
F5 -0.00046 -0.01058 -0.00056
F6 -0.00133 -0.00216 -0.00149
S1 -0.00060 0.00036 -0.00011
S2 0.00002 0.00032 0.00071
S3 -0.00266 0.01011 0.03540
S4 0.00116 0.00095 -0.00028
S5 0.00044 0.00127 -0.00185
S6 0.00153 0.05321 -0.05214
S7 -0.00049 0.00048 -0.00254
S8 0.00062 -0.00421 -0.00440
S9 -0.00002 -0.00057 0.00145
S10 0.00028 0.00052 0.00148
S11 -0.00045 0.00011 -0.00141
S12 -0.00020 -0.00035 -0.00179
S13 0.00002 -0.00015 0.00137
S14 -0.00018 0.00061 -0.00108
S15 -0.00071 0.00182 0.00004
S16 0.00003 -0.00104 0.00168
S17 0.01466 0.01346 -0.00174
S18 -0.00025 0.01500 0.00103
S19 0.00020 -0.00006 0.00081
S20 0.00044 -0.00019 0.00132
S21 0.00036 -0.00003 -0.00096
S22 0.00015 0.00059 -0.00152
S23 -0.00022 -0.00026 0.00124
S24 -0.00003 0.00023 -0.00081
Sb1 -0.00504 0.00210 -0.01231
Sb2 -0.00864 -0.10826 0.02057
Sb3 0.00049 -0.00064 0.00487
Sb4 0.00052 -0.00186 -0.00081
Sb5 -0.00566 0.00962 0.00221
Sb6 0.00046 0.02574 0.00126
W1 -0.00013 -0.00030 -0.00008
W2 0.00019 0.00026 0.00003
W3 0.00010 -0.00005 -0.00043
W4 -0.00021 -0.00060 -0.00031
W5 -0.00048 0.00014 -0.00020
W6 0.00013 0.00020 0.00067

Sb2 moved by -0.00005 -0.01500 0.00000
F1 0.00041 0.00220 -0.00307
F2 0.00044 -0.00365 -0.00017
F3 -0.00368 0.00363 -0.00816
F4 -0.00181 0.00205 0.00084
F5 -0.00073 0.01165 -0.00012
F6 0.00205 0.00233 0.00170
S1 -0.00075 0.00084 -0.00086
S2 -0.00057 -0.00083 -0.00007
S3 0.00364 -0.01027 -0.03376
S4 0.00135 -0.00013 0.00017
S5 0.00084 -0.00001 -0.00095
S6 -0.00273 -0.05328 0.05195
S7 -0.00052 0.00050 -0.00177
S8 0.00040 0.00530 0.00262
S9 -0.00005 -0.00054 0.00192
S10 0.00026 0.00042 0.00169
S11 -0.00033 0.00080 -0.00110
S12 -0.00030 -0.00014 -0.00150
S13 0.00010 -0.00008 0.00129
S14 -0.00041 0.00010 -0.00144
S15 -0.00180 0.00018 0.00054
S16 -0.00095 -0.00180 -0.00104
S17 -0.01448 -0.01581 0.00047
S18 0.00260 -0.01664 -0.00061
S19 0.00021 0.00004 0.00099
S20 0.00047 -0.00027 0.00123
S21 0.00056 0.00044 -0.00137
S22 0.00029 0.00082 -0.00226
S23 -0.00035 -0.00019 0.00098
S24 0.00003 -0.00017 -0.00105
Sb1 0.00411 -0.00236 0.01403
Sb2 0.00753 0.10716 -0.01868
Sb3 0.00013 0.00066 0.00012
Sb4 0.00036 0.00104 -0.00064
Sb5 0.00536 -0.00809 0.00094
Sb6 -0.00106 -0.02567 -0.00226
W1 -0.00014 0.00032 -0.00061
W2 -0.00029 -0.00037 -0.00018
W3 -0.00001 -0.00053 0.00022
W4 0.00000 0.00037 0.00023
W5 0.00007 0.00000 0.00025
W6 -0.00024 -0.00003 -0.00053

Sb2 moved by 0.00206 0.00134 0.01480
F1 0.00040 0.00327 0.00146
F2 -0.00005 0.00105 -0.00105
F3 -0.00258 0.00493 -0.00112
F4 -0.00159 -0.00065 0.00212
F5 -0.00030 -0.00570 0.00294
F6 0.00172 -0.00031 0.00280
S1 -0.00096 0.00039 -0.00094
S2 -0.00070 0.00048 -0.00144
S3 -0.00760 0.01989 0.09444
S4 0.00165 0.00015 0.00023
S5 0.00062 0.00066 -0.00191
S6 -0.00792 -0.04525 0.06241
S7 -0.00074 0.00046 -0.00316
S8 -0.00074 0.00103 0.00211
S9 0.00012 -0.00057 0.00162
S10 0.00016 0.00039 0.00171
S11 0.00024 0.00023 -0.00075
S12 -0.00063 -0.00020 -0.00117
S13 0.00016 -0.00013 0.00157
S14 -0.00010 0.00043 -0.00096
S15 0.00276 0.00006 0.00102
S16 -0.00073 -0.00142 -0.00058
S17 0.01187 -0.00234 0.01758
S18 -0.00378 0.01266 -0.00839
S19 0.00014 0.00009 0.00107
S20 0.00057 -0.00023 0.00157
S21 -0.00003 0.00072 -0.00068
S22 0.00043 0.00043 -0.00147
S23 -0.00039 -0.00024 0.00146
S24 -0.00001 0.00000 -0.00073
Sb1 0.00283 -0.00764 0.00538
Sb2 -0.00477 0.00868 -0.16108
Sb3 0.00186 0.00233 0.00369
Sb4 -0.00004 -0.00161 0.00239
Sb5 0.00950 0.00299 -0.00820
Sb6 -0.00069 0.00540 -0.01153
W1 -0.00008 -0.00013 -0.00048
W2 -0.00011 0.00001 -0.00031
W3 0.00014 -0.00033 -0.00036
W4 -0.00018 -0.00021 -0.00060
W5 -0.00023 0.00013 -0.00030
W6 -0.00023 0.00010 -0.00037

Sb2 moved by -0.00206 -0.00134 -0.01480
F1 -0.00020 -0.00272 -0.00024
F2 0.00153 -0.00224 0.00140
F3 0.00234 -0.00447 0.00126
F4 0.00145 -0.00045 -0.00346
F5 -0.00091 0.00678 -0.00365
F6 -0.00098 0.00049 -0.00256
S1 -0.00040 0.00081 -0.00002
S2 0.00014 -0.00096 0.00204
S3 0.00909 -0.02232 -0.09577
S4 0.00086 0.00068 -0.00035
S5 0.00067 0.00060 -0.00088
S6 0.00676 0.04592 -0.06200
S7 -0.00028 0.00052 -0.00115
S8 0.00179 0.00007 -0.00390
S9 -0.00019 -0.00054 0.00176
S10 0.00038 0.00056 0.00145
S11 -0.00101 0.00068 -0.00175
S12 0.00012 -0.00029 -0.00211
S13 -0.00004 -0.00009 0.00108
S14 -0.00049 0.00028 -0.00156
S15 -0.00540 0.00194 -0.00043
S16 -0.00018 -0.00141 0.00125
S17 -0.01192 0.00018 -0.01907
S18 0.00622 -0.01416 0.00900
S19 0.00026 -0.00011 0.00073
S20 0.00034 -0.00023 0.00098
S21 0.00096 -0.00031 -0.00167
S22 0.00001 0.00099 -0.00233
S23 -0.00018 -0.00021 0.00076
S24 0.00001 0.00006 -0.00113
Sb1 -0.00381 0.00725 -0.00394
Sb2 0.00345 -0.00854 0.16522
Sb3 -0.00121 -0.00227 0.00129
Sb4 0.00093 0.00073 -0.00383
Sb5 -0.00989 -0.00151 0.01152
Sb6 0.00010 -0.00557 0.01054
W1 -0.00019 0.00016 -0.00020
W2 0.00001 -0.00013 0.00015
W3 -0.00004 -0.00024 0.00015
W4 -0.00003 -0.00001 0.00053
W5 -0.00017 0.00000 0.00037
W6 0.00012 0.00007 0.00051

Sb3 moved by 0.01500 -0.00001 0.00000
F1 -0.00028 -0.00007 0.00081
F2 0.00089 0.00074 0.00019
F3 0.00035 0.00056 0.00002
F4 -0.00336 -0.00259 0.00295
F5 -0.00275 0.00106 -0.00064
F6 -0.00006 0.00146 -0.00361
S1 -0.00053 -0.00153 0.00420
S2 0.05726 0.01095 0.00773
S3 0.00057 0.00019 0.00106
S4 0.00334 -0.00272 -0.00215
S5 0.00379 -0.00232 0.00121
S6 -0.00037 -0.00077 0.00096
S7 0.00964 -0.00031 -0.01600
S8 0.00002 0.00040 -0.00118
S9 -0.00032 -0.00055 0.00158
S10 0.00030 0.00057 0.00191
S11 -0.00038 0.00046 -0.00124
S12 -0.00025 -0.00026 -0.00162
S13 0.00009 -0.00009 0.00124
S14 -0.00029 0.00035 -0.00124
S15 -0.00126 0.00101 0.00033
S16 -0.00100 -0.00052 0.00033
S17 0.00034 -0.00083 -0.00031
S18 0.00125 -0.00084 0.00034
S19 0.00019 -0.00007 0.00101
S20 0.00065 -0.00035 0.00147
S21 0.00044 0.00020 -0.00117
S22 0.00022 0.00070 -0.00196
S23 -0.00026 -0.00053 0.00058
S24 -0.00001 0.00005 -0.00089
Sb1 -0.00176 -0.00038 0.00074
Sb2 -0.00086 0.00014 0.00053
Sb3 -0.08575 -0.00678 0.01172
Sb4 0.01255 0.00358 -0.01014
Sb5 -0.00001 0.00089 0.00164
Sb6 0.00806 -0.00128 0.00027
W1 -0.00010 0.00012 -0.00039
W2 0.00007 0.00006 -0.00033
W3 0.00004 -0.00036 -0.00029
W4 0.00014 -0.00038 0.00017
W5 -0.00042 -0.00004 -0.00013
W6 -0.00015 0.00009 0.00031

Sb3 moved by -0.01500 0.00001 0.00000
F1 0.00053 0.00062 0.00034
F2 0.00057 -0.00202 0.00014
F3 -0.00061 -0.00007 0.00005
F4 0.00322 0.00144 -0.00424
F5 0.00150 -0.00007 -0.00005
F6 0.00063 -0.00113 0.00374
S1 -0.00082 0.00272 -0.00508
S2 -0.06471 -0.01323 -0.00738
S3 0.00029 -0.00001 0.00178
S4 -0.00080 0.00364 0.00201
S5 -0.00291 0.00368 -0.00404
S6 -0.00037 -0.00117 0.00159
S7 -0.01048 0.00120 0.01162
S8 0.00099 0.00066 -0.00063
S9 0.00027 -0.00056 0.00179
S10 0.00024 0.00038 0.00124
S11 -0.00040 0.00045 -0.00128
S12 -0.00025 -0.00023 -0.00168
S13 0.00003 -0.00014 0.00142
S14 -0.00031 0.00036 -0.00129
S15 -0.00130 0.00096 0.00024
S16 0.00011 -0.00229 0.00029
S17 -0.00031 -0.00124 -0.00097
S18 0.00114 -0.00056 0.00024
S19 0.00021 0.00005 0.00079
S20 0.00025 -0.00011 0.00107
S21 0.00049 0.00022 -0.00118
S22 0.00022 0.00071 -0.00181
S23 -0.00031 0.00008 0.00164
S24 0.00001 0.00002 -0.00098
Sb1 0.00072 0.00009 0.00078
Sb2 -0.00029 -0.00022 -0.00263
Sb3 0.09396 0.00879 -0.00672
Sb4 -0.01206 -0.00479 0.00914
Sb5 -0.00036 0.00069 0.00157
Sb6 -0.00853 0.00117 -0.00129
W1 -0.00017 -0.00010 -0.00028
W2 -0.00017 -0.00018 0.00018
W3 0.00006 -0.00021 0.00010
W4 -0.00034 0.00016 -0.00026
W5 0.00002 0.00018 0.00020
W6 0.00005 0.00007 -0.00018

Sb3 moved by 0.00005 0.01500 0.00000
F1 0.00188 -0.00234 -0.00097
F2 0.00089 -0.01167 0.00001
F3 -0.00184 -0.00204 -0.00158
F4 -0.00038 -0.00244 0.00301
F5 -0.00028 0.00365 -0.00004
F6 0.00408 -0.00327 0.00855
S1 -0.00219 0.01634 0.00074
S2 0.01424 0.01451 -0.00068
S3 0.00045 0.00008 0.00104
S4 0.00186 0.00122 -0.00041
S5 0.00327 0.05290 -0.05187
S6 -0.00058 -0.00033 0.00083
S7 -0.00369 0.01068 0.03255
S8 0.00102 0.00093 0.00051
S9 -0.00010 -0.00068 0.00204
S10 0.00008 0.00031 0.00153
S11 -0.00042 0.00050 -0.00121
S12 -0.00024 -0.00019 -0.00167
S13 0.00014 0.00003 0.00154
S14 -0.00030 0.00032 -0.00126
S15 -0.00137 0.00155 0.00007
S16 -0.00038 -0.00626 -0.00318
S17 0.00030 -0.00046 -0.00027
S18 0.00127 -0.00097 0.00069
S19 0.00018 0.00016 0.00090
S20 0.00061 -0.00028 0.00127
S21 0.00047 0.00018 -0.00104
S22 0.00027 0.00072 -0.00212
S23 -0.00027 -0.00024 0.00126
S24 -0.00001 0.00001 -0.00100
Sb1 0.00025 0.02535 0.00258
Sb2 -0.00041 -0.00068 0.00134
Sb3 -0.00782 -0.10705 0.02002
Sb4 -0.00523 0.00839 0.00002
Sb5 -0.00010 -0.00069 0.00145
Sb6 -0.00511 0.00216 -0.01410
W1 -0.00010 -0.00041 -0.00067
W2 0.00001 0.00017 -0.00003
W3 -0.00005 0.00002 0.00005
W4 -0.00020 -0.00054 0.00039
W5 -0.00046 0.00010 0.00009
W6 0.00025 0.00026 -0.00039

Sb3 moved by -0.00005 -0.01500 0.00000
F1 -0.00166 0.00292 0.00212
F2 0.00059 0.01043 0.00025
F3 0.00160 0.00253 0.00165
F4 0.00025 0.00143 -0.00434
F5 -0.00092 -0.00252 -0.00072
F6 -0.00332 0.00357 -0.00823
S1 0.00088 -0.01491 -0.00154
S2 -0.01495 -0.01473 0.00130
S3 0.00041 0.00010 0.00179
S4 0.00059 -0.00042 0.00030
S5 -0.00153 -0.05353 0.05181
S6 -0.00018 -0.00161 0.00172
S7 0.00257 -0.00937 -0.03572
S8 0.00001 0.00014 -0.00229
S9 0.00003 -0.00043 0.00135
S10 0.00046 0.00063 0.00162
S11 -0.00036 0.00041 -0.00132
S12 -0.00026 -0.00031 -0.00163
S13 -0.00002 -0.00025 0.00111
S14 -0.00030 0.00039 -0.00127
S15 -0.00120 0.00044 0.00050
S16 -0.00053 0.00340 0.00380
S17 -0.00028 -0.00161 -0.00101
S18 0.00112 -0.00044 -0.00010
S19 0.00022 -0.00018 0.00090
S20 0.00029 -0.00018 0.00127
S21 0.00046 0.00024 -0.00132
S22 0.00017 0.00070 -0.00165
S23 -0.00029 -0.00021 0.00094
S24 0.00002 0.00005 -0.00086
Sb1 -0.00125 -0.02593 -0.00103
Sb2 -0.00076 0.00062 -0.00340
Sb3 0.00838 0.10815 -0.01895
Sb4 0.00605 -0.00917 -0.00144
Sb5 -0.00027 0.00225 0.00173
Sb6 0.00444 -0.00243 0.01292
W1 -0.00017 0.00043 0.00000
W2 -0.00011 -0.00027 -0.00011
W3 0.00015 -0.00059 -0.00023
W4 0.00000 0.00031 -0.00046
W5 0.00005 0.00003 -0.00002
W6 -0.00035 -0.00009 0.00053

Sb3 moved by 0.00206 0.00134 0.01480
F1 -0.00141 0.00021 0.00337
F2 0.00106 -0.00681 0.00350
F3 0.00123 -0.00011 0.00272
F4 0.00025 0.00248 0.00013
F5 -0.00139 0.00210 -0.00159
F6 -0.00221 0.00489 -0.00120
S1 -0.00586 0.01431 -0.00878
S2 0.01178 -0.00132 0.01884
S3 0.00022 0.00003 0.00036
S4 0.00558 -0.00065 0.00068
S5 -0.00666 -0.04606 0.06117
S6 -0.00039 -0.00093 0.00077
S7 -0.00923 0.02207 0.09497
S8 0.00022 0.00049 -0.00185
S9 0.00003 -0.00088 0.00215
S10 0.00003 0.00058 0.00202
S11 -0.00030 0.00046 -0.00098
S12 -0.00036 -0.00027 -0.00154
S13 0.00011 -0.00012 0.00160
S14 -0.00021 0.00037 -0.00103
S15 -0.00089 0.00070 0.00055
S16 -0.00178 -0.00082 0.00332
S17 -0.00041 -0.00035 -0.00234
S18 0.00093 -0.00091 -0.00021
S19 0.00025 -0.00001 0.00110
S20 0.00087 -0.00031 0.00166
S21 0.00031 0.00016 -0.00081
S22 0.00034 0.00068 -0.00195
S23 -0.00077 0.00023 0.00164
S24 0.00002 0.00013 -0.00076
Sb1 -0.00092 0.00516 -0.01033
Sb2 0.00094 0.00225 0.00018
Sb3 -0.00357 0.00839 -0.16337
Sb4 0.01023 0.00190 -0.01091
Sb5 -0.00066 -0.00033 0.00476
Sb6 0.00314 -0.00758 0.00438
W1 -0.00020 0.00003 -0.00067
W2 -0.00013 -0.00002 -0.00032
W3 0.00000 -0.00019 -0.00042
W4 -0.00024 -0.00017 -0.00058
W5 0.00000 0.00010 -0.00004
W6 0.00007 0.00011 -0.00017

Sb3 moved by -0.00206 -0.00134 -0.01480
F1 0.00164 0.00036 -0.00223
F2 0.00044 0.00556 -0.00321
F3 -0.00149 0.00060 -0.00267
F4 -0.00036 -0.00356 -0.00155
F5 0.00020 -0.00109 0.00082
F6 0.00293 -0.00469 0.00135
S1 0.00445 -0.01301 0.00780
S2 -0.01228 0.00090 -0.01799
S3 0.00065 0.00015 0.00247
S4 -0.00300 0.00144 -0.00081
S5 0.00835 0.04473 -0.06187
S6 -0.00035 -0.00100 0.00177
S7 0.00758 -0.01852 -0.09511
S8 0.00081 0.00057 0.00002
S9 -0.00010 -0.00023 0.00124
S10 0.00051 0.00037 0.00113
S11 -0.00048 0.00045 -0.00154
S12 -0.00014 -0.00022 -0.00175
S13 0.00001 -0.00010 0.00105
S14 -0.00039 0.00033 -0.00151
S15 -0.00168 0.00127 0.00003
S16 0.00085 -0.00204 -0.00268
S17 0.00044 -0.00175 0.00109
S18 0.00147 -0.00050 0.00079
S19 0.00016 -0.00001 0.00070
S20 0.00003 -0.00015 0.00088
S21 0.00062 0.00026 -0.00154
S22 0.00010 0.00073 -0.00183
S23 0.00020 -0.00068 0.00059
S24 -0.00001 -0.00006 -0.00110
Sb1 -0.00009 -0.00552 0.01188
Sb2 -0.00214 -0.00235 -0.00222
Sb3 0.00437 -0.00857 0.16218
Sb4 -0.00932 -0.00264 0.00932
Sb5 0.00030 0.00195 -0.00159
Sb6 -0.00375 0.00744 -0.00526
W1 -0.00008 -0.00002 0.00000
W2 0.00002 -0.00009 0.00018
W3 0.00009 -0.00038 0.00023
W4 0.00004 -0.00005 0.00050
W5 -0.00040 0.00004 0.00011
W6 -0.00017 0.00005 0.00031

Sb4 moved by 0.01500 -0.00001 0.00000
F1 0.00089 0.00038 0.00056
F2 -0.00046 -0.00269 -0.00180
F3 0.00054 -0.00023 0.00126
F4 0.00087 0.00011 -0.00074
F5 -0.00071 -0.00024 0.00072
F6 -0.00036 0.00115 -0.00044
S1 -0.00155 0.00223 -0.00038
S2 0.00220 0.00372 -0.00501
S3 0.00038 0.00005 0.00157
S4 0.00226 0.00133 -0.00016
S5 0.06223 -0.00033 -0.00286
S6 -0.00037 -0.00104 0.00143
S7 -0.00041 -0.00303 -0.00398
S8 0.00050 0.00056 -0.00081
S9 0.00105 -0.00028 -0.00011
S10 -0.00005 0.00068 0.00264
S11 -0.00034 0.00045 -0.00131
S12 -0.00031 -0.00022 -0.00160
S13 0.00012 -0.00014 0.00128
S14 -0.00022 0.00036 -0.00133
S15 -0.00126 0.00101 0.00025
S16 0.00908 0.00271 0.00732
S17 -0.00005 -0.00110 -0.00071
S18 0.00118 -0.00066 0.00031
S19 -0.00005 0.00012 0.00091
S20 0.00054 -0.00025 0.00117
S21 0.00044 0.00021 -0.00114
S22 0.00031 0.00070 -0.00188
S23 -0.00035 -0.00024 0.00116
S24 -0.00007 0.00000 -0.00094
Sb1 -0.00320 0.00268 0.00052
Sb2 -0.00041 0.00004 -0.00154
Sb3 0.01242 -0.00546 0.01099
Sb4 -0.08428 -0.00320 -0.00587
Sb5 -0.00025 0.00074 0.00150
Sb6 0.00006 0.00001 -0.00072
W1 -0.00073 -0.00009 0.00013
W2 0.00020 -0.00027 -0.00024
W3 -0.00039 -0.00001 0.00042
W4 0.00030 0.00023 -0.00043
W5 -0.00039 -0.00005 0.00015
W6 0.00063 0.00005 -0.00031

Sb4 moved by -0.01500 0.00001 0.00000
F1 -0.00068 0.00018 0.00057
F2 0.00195 0.00155 0.00220
F3 -0.00078 0.00071 -0.00121
F4 -0.00104 -0.00125 -0.00061
F5 -0.00051 0.00130 -0.00150
F6 0.00116 -0.00102 0.00069
S1 0.00018 -0.00108 -0.00059
S2 -0.00341 -0.00450 0.00596
S3 0.00048 0.00013 0.00125
S4 0.00025 -0.00048 0.00002
S5 -0.06985 0.00276 -0.00030
S6 -0.00038 -0.00089 0.00110
S7 -0.00060 0.00407 -0.00027
S8 0.00053 0.00050 -0.00102
S9 -0.00116 -0.00083 0.00356
S10 0.00057 0.00025 0.00051
S11 -0.00044 0.00046 -0.00121
S12 -0.00019 -0.00028 -0.00169
S13 0.00000 -0.00008 0.00137
S14 -0.00038 0.00035 -0.00120
S15 -0.00131 0.00096 0.00032
S16 -0.00991 -0.00548 -0.00672
S17 0.00008 -0.00097 -0.00056
S18 0.00121 -0.00074 0.00027
S19 0.00046 -0.00013 0.00088
S20 0.00037 -0.00021 0.00139
S21 0.00049 0.00021 -0.00120
S22 0.00013 0.00071 -0.00191
S23 -0.00021 -0.00021 0.00107
S24 0.00007 0.00007 -0.00092
Sb1 0.00220 -0.00311 0.00099
Sb2 -0.00077 -0.00012 -0.00048
Sb3 -0.01218 0.00589 -0.00641
Sb4 0.09507 0.00106 0.00478
Sb5 -0.00012 0.00085 0.00171
Sb6 -0.00065 -0.00020 -0.00021
W1 0.00045 0.00009 -0.00084
W2 -0.00030 0.00016 0.00009
W3 0.00047 -0.00055 -0.00063
W4 -0.00050 -0.00046 0.00036
W5 -0.00002 0.00019 -0.00010
W6 -0.00072 0.00010 0.00049

Sb4 moved by 0.00005 0.01500 0.00000
F1 0.00199 0.00052 -0.00308
F2 0.00016 0.00438 0.00017
F3 -0.00198 0.00104 -0.00420
F4 0.00043 -0.00355 -0.00172
F5 -0.00054 -0.00201 0.00017
F6 0.00021 -0.00290 -0.00054
S1 -0.00209 0.00309 -0.00053
S2 0.00004 0.05228 -0.06737
S3 0.00036 0.00004 0.00207
S4 0.00166 0.00954 -0.01178
S5 -0.00334 0.00883 -0.00421
S6 -0.00031 -0.00103 0.00133
S7 -0.00039 -0.00268 -0.00586
S8 0.00048 0.00037 -0.00142
S9 0.00077 -0.00073 0.00040
S10 0.00101 0.00062 0.00332
S11 -0.00033 0.00051 -0.00127
S12 -0.00027 -0.00023 -0.00175
S13 0.00009 0.00003 0.00138
S14 -0.00033 0.00039 -0.00122
S15 -0.00142 0.00086 0.00042
S16 0.00112 0.04379 0.05440
S17 0.00011 -0.00116 -0.00033
S18 0.00130 -0.00050 0.00020
S19 -0.00027 0.00012 0.00024
S20 0.00071 -0.00030 0.00110
S21 0.00045 0.00028 -0.00124
S22 0.00021 0.00067 -0.00190
S23 -0.00027 -0.00012 0.00103
S24 -0.00001 0.00001 -0.00086
Sb1 -0.00059 -0.00371 0.01222
Sb2 -0.00049 -0.00148 -0.00209
Sb3 0.00450 0.00868 0.00341
Sb4 -0.00232 -0.12155 0.02605
Sb5 -0.00024 0.00138 0.00156
Sb6 -0.00033 0.00491 0.00187
W1 0.00003 -0.00014 -0.00015
W2 0.00016 0.00000 -0.00047
W3 0.00015 -0.00055 0.00002
W4 -0.00033 -0.00019 0.00044
W5 -0.00017 0.00036 0.00001
W6 0.00010 0.00015 0.00017

Sb4 moved by -0.00005 -0.01500 0.00000
F1 -0.00179 0.00004 0.00426
F2 0.00132 -0.00564 0.00015
F3 0.00175 -0.00057 0.00429
F4 -0.00058 0.00246 0.00039
F5 -0.00067 0.00311 -0.00096
F6 0.00054 0.00310 0.00078
S1 0.00070 -0.00191 -0.00042
S2 -0.00020 -0.05180 0.06532
S3 0.00051 0.00014 0.00075
S4 0.00089 -0.00891 0.01171
S5 0.00471 -0.00776 0.00133
S6 -0.00044 -0.00090 0.00121
S7 -0.00063 0.00366 0.00159
S8 0.00055 0.00070 -0.00039
S9 -0.00085 -0.00036 0.00297
S10 -0.00046 0.00031 -0.00014
S11 -0.00045 0.00040 -0.00125
S12 -0.00023 -0.00026 -0.00155
S13 0.00003 -0.00025 0.00128
S14 -0.00026 0.00032 -0.00131
S15 -0.00115 0.00111 0.00016
S16 -0.00189 -0.04950 -0.05640
S17 -0.00009 -0.00091 -0.00094
S18 0.00110 -0.00090 0.00038
S19 0.00068 -0.00014 0.00158
S20 0.00020 -0.00016 0.00145
S21 0.00048 0.00014 -0.00111
S22 0.00023 0.00075 -0.00189
S23 -0.00030 -0.00034 0.00120
S24 0.00002 0.00005 -0.00100
Sb1 -0.00043 0.00342 -0.01081
Sb2 -0.00068 0.00142 0.00005
Sb3 -0.00397 -0.00881 0.00150
Sb4 0.00267 0.12315 -0.02207
Sb5 -0.00012 0.00021 0.00164
Sb6 -0.00024 -0.00516 -0.00286
W1 -0.00030 0.00017 -0.00053
W2 -0.00027 -0.00010 0.00032
W3 -0.00006 -0.00001 -0.00021
W4 0.00012 -0.00005 -0.00052
W5 -0.00024 -0.00022 0.00006
W6 -0.00020 0.00002 -0.00003

Sb4 moved by 0.00206 0.00134 0.01480
F1 0.00206 0.00020 -0.00167
F2 0.00044 -0.00188 -0.00092
F3 -0.00176 0.00035 -0.00236
F4 0.00142 0.00006 -0.00320
F5 -0.00064 -0.00160 -0.00059
F6 -0.00049 0.00091 -0.00242
S1 -0.00262 -0.00038 -0.00048
S2 0.00636 -0.05469 0.10305
S3 0.00050 0.00011 0.00039
S4 0.00254 -0.00763 -0.00787
S5 0.01459 -0.00490 0.01169
S6 -0.00039 -0.00052 0.00027
S7 0.00089 -0.00022 0.00166
S8 0.00042 0.00022 -0.00214
S9 -0.00080 -0.00159 0.00404
S10 0.00142 0.00194 0.00423
S11 -0.00026 0.00033 -0.00105
S12 -0.00038 -0.00031 -0.00144
S13 -0.00021 -0.00043 0.00083
S14 -0.00026 0.00061 -0.00092
S15 -0.00121 0.00063 0.00065
S16 0.00391 0.05375 0.06513
S17 0.00009 -0.00078 -0.00144
S18 0.00113 -0.00087 -0.00016
S19 0.00022 -0.00078 0.00075
S20 0.00030 0.00037 0.00066
S21 0.00036 0.00022 -0.00097
S22 0.00028 0.00063 -0.00170
S23 -0.00008 0.00001 0.00055
S24 -0.00003 0.00014 -0.00059
Sb1 -0.00159 0.00341 0.00773
Sb2 -0.00051 -0.00024 0.00194
Sb3 -0.00718 0.00072 -0.00501
Sb4 -0.01765 0.01154 -0.17668
Sb5 -0.00029 0.00080 0.00371
Sb6 -0.00001 0.00007 0.00578
W1 -0.00040 0.00037 -0.00011
W2 0.00027 -0.00046 -0.00055
W3 0.00040 -0.00082 -0.00043
W4 0.00007 0.00071 -0.00024
W5 0.00023 0.00015 -0.00022
W6 -0.00108 -0.00015 0.00011

Sb4 moved by -0.00206 -0.00134 -0.01480
F1 -0.00183 0.00037 0.00278
F2 0.00106 0.00070 0.00123
F3 0.00150 0.00015 0.00238
F4 -0.00155 -0.00117 0.00181
F5 -0.00058 0.00267 -0.00022
F6 0.00122 -0.00072 0.00261
S1 0.00126 0.00162 -0.00046
S2 -0.00616 0.05777 -0.10651
S3 0.00037 0.00007 0.00241
S4 -0.00002 0.00849 0.00780
S5 -0.01338 0.00610 -0.01452
S6 -0.00036 -0.00141 0.00225
S7 -0.00195 0.00116 -0.00600
S8 0.00061 0.00084 0.00030
S9 0.00073 0.00046 -0.00063
S10 -0.00085 -0.00096 -0.00101
S11 -0.00052 0.00058 -0.00147
S12 -0.00012 -0.00018 -0.00185
S13 0.00033 0.00020 0.00181
S14 -0.00034 0.00010 -0.00160
S15 -0.00136 0.00134 -0.00006
S16 -0.00476 -0.05890 -0.06589
S17 -0.00006 -0.00129 0.00016
S18 0.00127 -0.00054 0.00073
S19 0.00018 0.00074 0.00104
S20 0.00060 -0.00082 0.00188
S21 0.00057 0.00020 -0.00137
S22 0.00016 0.00078 -0.00207
S23 -0.00048 -0.00046 0.00166
S24 0.00003 -0.00008 -0.00127
Sb1 0.00060 -0.00383 -0.00613
Sb2 -0.00065 0.00017 -0.00395
Sb3 0.00772 -0.00077 0.01014
Sb4 0.01792 -0.01355 0.18058
Sb5 -0.00008 0.00079 -0.00048
Sb6 -0.00056 -0.00028 -0.00664
W1 0.00012 -0.00034 -0.00057
W2 -0.00037 0.00035 0.00040
W3 -0.00030 0.00025 0.00022
W4 -0.00027 -0.00092 0.00018
W5 -0.00063 -0.00001 0.00028
W6 0.00095 0.00031 0.00004

Sb5 moved by 0.01500 -0.00001 0.00000
F1 0.00107 0.00097 0.00050
F2 0.00065 -0.00138 0.00126
F3 -0.00087 0.00133 -0.00052
F4 0.00073 -0.00045 -0.00067
F5 -0.00180 -0.00161 -0.00239
F6 0.00102 -0.00039 0.00135
S1 -0.00069 0.00064 -0.00047
S2 -0.00034 -0.00032 0.00023
S3 0.00054 -0.00352 -0.00035
S4 0.00128 0.00043 -0.00009
S5 0.00065 0.00055 -0.00123
S6 0.06921 -0.00340 0.00004
S7 -0.00056 0.00045 -0.00200
S8 0.01011 0.00464 0.00632
S9 -0.00009 -0.00055 0.00167
S10 0.00032 0.00051 0.00167
S11 -0.00056 0.00038 -0.00144
S12 -0.00013 -0.00003 -0.00070
S13 0.00000 -0.00010 0.00120
S14 -0.00034 0.00036 -0.00130
S15 -0.00030 0.00182 0.00018
S16 -0.00047 -0.00138 0.00044
S17 0.00310 0.00319 -0.00620
S18 0.00031 0.00102 0.00035
S19 0.00024 -0.00004 0.00093
S20 0.00039 -0.00024 0.00119
S21 0.00051 0.00019 -0.00119
S22 0.00076 0.00106 -0.00394
S23 -0.00028 -0.00021 0.00116
S24 0.00024 0.00016 -0.00096
Sb1 -0.00017 -0.00008 0.00050
Sb2 0.01164 -0.00578 0.00783
Sb3 0.00049 0.00011 0.00196
Sb4 0.00038 -0.00049 -0.00083
Sb5 -0.09379 -0.00037 -0.00356
Sb6 -0.00304 0.00278 -0.00073
W1 -0.00059 0.00024 -0.00032
W2 0.00061 0.00031 -0.00023
W3 -0.00024 -0.00050 -0.00013
W4 0.00065 -0.00039 -0.00061
W5 -0.00076 0.00010 0.00103
W6 0.00013 -0.00003 -0.00001

Sb5 moved by -0.01500 0.00001 0.00000
F1 -0.00081 -0.00036 0.00065
F2 0.00084 0.00014 -0.00091
F3 0.00056 -0.00079 0.00056
F4 -0.00084 -0.00065 -0.00066
F5 0.00060 0.00258 0.00157
F6 -0.00031 0.00057 -0.00111
S1 -0.00066 0.00056 -0.00049
S2 -0.00021 -0.00019 0.00039
S3 0.00032 0.00364 0.00312
S4 0.00123 0.00040 -0.00003
S5 0.00063 0.00070 -0.00155
S6 -0.06113 0.00027 0.00286
S7 -0.00046 0.00053 -0.00230
S8 -0.00917 -0.00364 -0.00807
S9 0.00002 -0.00056 0.00171
S10 0.00022 0.00044 0.00149
S11 -0.00022 0.00053 -0.00108
S12 -0.00036 -0.00044 -0.00259
S13 0.00012 -0.00012 0.00146
S14 -0.00025 0.00034 -0.00123
S15 -0.00226 0.00012 0.00041
S16 -0.00044 -0.00145 0.00023
S17 -0.00242 -0.00497 0.00461
S18 0.00209 -0.00237 0.00024
S19 0.00016 0.00002 0.00087
S20 0.00051 -0.00022 0.00137
S21 0.00041 0.00023 -0.00117
S22 -0.00028 0.00037 0.00008
S23 -0.00029 -0.00024 0.00106
S24 -0.00024 -0.00010 -0.00089
Sb1 -0.00084 -0.00026 0.00099
Sb2 -0.01243 0.00532 -0.00947
Sb3 0.00014 -0.00007 0.00300
Sb4 0.00051 -0.00036 -0.00064
Sb5 0.08358 0.00328 0.00640
Sb6 0.00245 -0.00288 -0.00023
W1 0.00032 -0.00023 -0.00035
W2 -0.00071 -0.00044 0.00006
W3 0.00034 -0.00008 -0.00005
W4 -0.00086 0.00018 0.00050
W5 0.00037 0.00004 -0.00094
W6 -0.00023 0.00019 0.00014

Sb5 moved by 0.00005 0.01500 0.00000
F1 0.00062 -0.00273 -0.00050
F2 0.00082 -0.00320 0.00078
F3 -0.00032 -0.00277 -0.00067
F4 0.00181 -0.00029 -0.00433
F5 -0.00117 0.00556 -0.00034
F6 -0.00149 0.00094 -0.00414
S1 -0.00058 0.00079 -0.00056
S2 -0.00017 -0.00038 0.00062
S3 0.00063 -0.00311 -0.00234
S4 0.00112 0.00029 0.00007
S5 0.00071 0.00057 -0.00135
S6 -0.00472 0.00762 -0.00131
S7 -0.00058 0.00044 -0.00151
S8 0.00205 0.04753 0.05545
S9 -0.00003 -0.00061 0.00171
S10 0.00026 0.00045 0.00153
S11 -0.00028 0.00043 -0.00125
S12 0.00063 0.00014 0.00042
S13 0.00010 -0.00013 0.00136
S14 -0.00020 0.00045 -0.00133
S15 -0.00097 0.01072 -0.01129
S16 -0.00049 -0.00159 -0.00019
S17 -0.00006 0.05076 -0.06562
S18 -0.00014 0.00173 0.00024
S19 0.00018 -0.00008 0.00097
S20 0.00041 -0.00022 0.00130
S21 0.00047 0.00037 -0.00127
S22 0.00065 0.00061 -0.00287
S23 -0.00026 -0.00018 0.00108
S24 -0.00038 0.00011 -0.00196
Sb1 -0.00055 0.00488 0.00315
Sb2 0.00377 0.00887 -0.00007
Sb3 0.00040 -0.00146 0.00145
Sb4 0.00039 0.00016 -0.00078
Sb5 -0.00211 -0.12304 0.02289
Sb6 -0.00036 -0.00368 0.01104
W1 0.00018 -0.00002 -0.00026
W2 -0.00030 -0.00016 -0.00030
W3 -0.00006 -0.00020 -0.00038
W4 0.00012 -0.00035 0.00037
W5 -0.00002 0.00032 0.00003
W6 -0.00008 0.00045 0.00012

Sb5 moved by -0.00005 -0.01500 0.00000
F1 -0.00037 0.00328 0.00164
F2 0.00068 0.00193 -0.00041
F3 0.00005 0.00323 0.00071
F4 -0.00192 -0.00081 0.00295
F5 -0.00003 -0.00448 -0.00040
F6 0.00220 -0.00075 0.00432
S1 -0.00078 0.00041 -0.00040
S2 -0.00038 -0.00013 0.00001
S3 0.00023 0.00329 0.00513
S4 0.00139 0.00053 -0.00019
S5 0.00057 0.00069 -0.00144
S6 0.00390 -0.00935 0.00393
S7 -0.00044 0.00054 -0.00279
S8 -0.00116 -0.04365 -0.05463
S9 -0.00004 -0.00050 0.00167
S10 0.00028 0.00049 0.00164
S11 -0.00050 0.00048 -0.00127
S12 -0.00116 -0.00063 -0.00375
S13 0.00003 -0.00010 0.00129
S14 -0.00039 0.00025 -0.00120
S15 -0.00164 -0.00854 0.01182
S16 -0.00042 -0.00124 0.00085
S17 -0.00031 -0.05384 0.06705
S18 0.00257 -0.00310 0.00034
S19 0.00023 0.00006 0.00083
S20 0.00049 -0.00024 0.00125
S21 0.00046 0.00005 -0.00109
S22 -0.00020 0.00078 -0.00090
S23 -0.00031 -0.00027 0.00114
S24 0.00037 -0.00004 0.00007
Sb1 -0.00047 -0.00516 -0.00161
Sb2 -0.00486 -0.00878 -0.00190
Sb3 0.00021 0.00148 0.00353
Sb4 0.00050 -0.00101 -0.00069
Sb5 0.00227 0.12228 -0.02511
Sb6 -0.00021 0.00344 -0.01189
W1 -0.00046 0.00006 -0.00042
W2 0.00019 0.00005 0.00015
W3 0.00014 -0.00037 0.00018
W4 -0.00032 0.00013 -0.00045
W5 -0.00038 -0.00019 0.00004
W6 -0.00004 -0.00029 0.00002

Sb5 moved by 0.00206 0.00134 0.01480
F1 0.00162 0.00082 -0.00199
F2 0.00072 -0.00278 -0.00002
F3 -0.00103 0.00095 -0.00253
F4 0.00191 -0.00062 -0.00298
F5 -0.00092 -0.00075 -0.00153
F6 -0.00130 0.00023 -0.00237
S1 -0.00076 0.00042 -0.00088
S2 -0.00020 0.00001 -0.00052
S3 0.00189 -0.00056 0.00531
S4 0.00133 0.00007 0.00032
S5 0.00062 0.00109 -0.00243
S6 0.01335 -0.00633 0.01424
S7 -0.00046 0.00054 -0.00313
S8 0.00493 0.05731 0.06553
S9 0.00012 -0.00061 0.00192
S10 0.00019 0.00015 0.00183
S11 -0.00034 0.00096 -0.00167
S12 0.00032 0.00142 0.00049
S13 0.00020 -0.00002 0.00159
S14 -0.00040 -0.00014 -0.00168
S15 0.00002 -0.00672 -0.00782
S16 -0.00054 -0.00172 -0.00091
S17 0.00596 -0.05909 0.10562
S18 -0.00075 -0.00164 0.00032
S19 0.00019 0.00020 0.00125
S20 0.00053 -0.00031 0.00145
S21 0.00081 0.00044 -0.00178
S22 -0.00077 0.00017 0.00034
S23 -0.00051 -0.00020 0.00130
S24 -0.00004 -0.00062 -0.00152
Sb1 -0.00025 0.00012 0.00708
Sb2 -0.00802 0.00068 -0.00842
Sb3 0.00037 -0.00024 0.00549
Sb4 0.00033 -0.00042 0.00135
Sb5 -0.01716 0.01385 -0.17882
Sb6 -0.00138 0.00355 0.00673
W1 -0.00063 0.00063 -0.00030
W2 0.00019 -0.00068 -0.00024
W3 -0.00049 -0.00058 -0.00042
W4 0.00074 0.00036 0.00007
W5 0.00008 -0.00020 0.00048
W6 -0.00049 0.00023 -0.00074

Sb5 moved by -0.00206 -0.00134 -0.01480
F1 -0.00139 -0.00024 0.00318
F2 0.00079 0.00153 0.00042
F3 0.00078 -0.00048 0.00263
F4 -0.00205 -0.00048 0.00167
F5 -0.00030 0.00175 0.00080
F6 0.00205 -0.00006 0.00264
S1 -0.00060 0.00078 -0.00007
S2 -0.00035 -0.00052 0.00116
S3 -0.00099 0.00077 -0.00246
S4 0.00118 0.00076 -0.00044
S5 0.00066 0.00017 -0.00034
S6 -0.01403 0.00444 -0.01165
S7 -0.00056 0.00044 -0.00116
S8 -0.00396 -0.05389 -0.06587
S9 -0.00019 -0.00050 0.00145
S10 0.00035 0.00080 0.00132
S11 -0.00044 -0.00007 -0.00084
S12 -0.00082 -0.00194 -0.00383
S13 -0.00008 -0.00020 0.00106
S14 -0.00019 0.00086 -0.00084
S15 -0.00260 0.00866 0.00836
S16 -0.00037 -0.00111 0.00160
S17 -0.00669 0.05345 -0.10283
S18 0.00315 0.00019 0.00023
S19 0.00022 -0.00023 0.00055
S20 0.00037 -0.00015 0.00109
S21 0.00011 -0.00003 -0.00055
S22 0.00122 0.00125 -0.00416
S23 -0.00005 -0.00025 0.00091
S24 0.00006 0.00069 -0.00032
Sb1 -0.00078 -0.00045 -0.00567
Sb2 0.00693 -0.00067 0.00623
Sb3 0.00024 0.00028 -0.00055
Sb4 0.00056 -0.00043 -0.00284
Sb5 0.01740 -0.01113 0.17663
Sb6 0.00078 -0.00366 -0.00778
W1 0.00037 -0.00062 -0.00038
W2 -0.00030 0.00058 0.00009
W3 0.00060 0.00001 0.00023
W4 -0.00098 -0.00059 -0.00016
W5 -0.00049 0.00035 -0.00043
W6 0.00039 -0.00007 0.00089

Sb6 moved by 0.01500 -0.00001 0.00000
F1 -0.00453 0.00439 0.00608
F2 0.00033 -0.00005 0.00037
F3 -0.00628 -0.00501 -0.00528
F4 0.08965 0.01151 -0.09759
F5 0.01802 0.01148 -0.00149
F6 0.08791 -0.01351 0.09236
S1 -0.00006 0.00101 -0.00044
S2 -0.00233 -0.00066 0.00046
S3 0.00051 -0.00030 0.00110
S4 0.00091 0.00047 -0.00003
S5 0.00029 0.00143 -0.00231
S6 -0.00054 -0.00051 0.00177
S7 -0.00089 0.00033 -0.00207
S8 0.01302 0.00146 -0.00026
S9 -0.00005 -0.00055 0.00171
S10 0.00026 0.00047 0.00160
S11 -0.00038 0.00045 -0.00124
S12 -0.00030 -0.00025 -0.00165
S13 0.00007 -0.00012 0.00136
S14 -0.00029 0.00039 -0.00130
S15 -0.00425 0.00171 0.00282
S16 -0.00364 -0.00151 0.00039
S17 0.00026 -0.00105 -0.00005
S18 -0.00110 -0.00021 -0.00343
S19 0.00021 0.00000 0.00091
S20 0.00045 -0.00022 0.00129
S21 0.00046 0.00016 -0.00108
S22 0.00026 0.00071 -0.00194
S23 -0.00028 -0.00022 0.00113
S24 0.00002 0.00004 -0.00084
Sb1 0.04250 -0.00350 -0.00095
Sb2 -0.00184 0.00077 -0.00122
Sb3 0.00859 -0.00472 0.00525
Sb4 0.00081 -0.00047 -0.00052
Sb5 -0.00289 0.00060 0.00088
Sb6 -0.23435 -0.00418 0.00495
W1 -0.00013 0.00005 -0.00038
W2 -0.00009 -0.00006 -0.00014
W3 0.00008 -0.00031 -0.00019
W4 -0.00010 -0.00008 -0.00013
W5 -0.00019 0.00004 0.00004
W6 -0.00009 0.00003 0.00003

Sb6 moved by -0.01500 0.00001 0.00000
F1 0.00458 -0.00364 -0.00496
F2 0.00116 -0.00112 -0.00007
F3 0.00610 0.00559 0.00526
F4 -0.09468 -0.01257 0.10359
F5 -0.01906 -0.00926 0.00068
F6 -0.08212 0.01322 -0.08509
S1 -0.00130 0.00020 -0.00052
S2 0.00176 0.00016 0.00016
S3 0.00038 0.00046 0.00168
S4 0.00160 0.00036 -0.00010
S5 0.00100 -0.00020 -0.00046
S6 -0.00027 -0.00142 0.00070
S7 -0.00012 0.00065 -0.00224
S8 -0.01229 -0.00055 -0.00145
S9 -0.00002 -0.00056 0.00167
S10 0.00028 0.00048 0.00156
S11 -0.00041 0.00046 -0.00128
S12 -0.00019 -0.00024 -0.00164
S13 0.00005 -0.00010 0.00129
S14 -0.00031 0.00032 -0.00124
S15 0.00163 0.00030 -0.00221
S16 0.00272 -0.00132 0.00029
S17 -0.00021 -0.00098 -0.00130
S18 0.00349 -0.00114 0.00402
S19 0.00020 -0.00002 0.00088
S20 0.00045 -0.00023 0.00125
S21 0.00047 0.00026 -0.00128
S22 0.00018 0.00070 -0.00184
S23 -0.00028 -0.00023 0.00108
S24 -0.00001 0.00002 -0.00103
Sb1 -0.04349 0.00320 0.00283
Sb2 0.00060 -0.00073 -0.00063
Sb3 -0.00800 0.00487 -0.00030
Sb4 0.00010 -0.00038 -0.00098
Sb5 0.00260 0.00074 0.00230
Sb6 0.23389 0.00295 -0.02054
W1 -0.00014 -0.00003 -0.00030
W2 -0.00001 -0.00005 0.00000
W3 0.00000 -0.00026 0.00000
W4 -0.00010 -0.00015 0.00007
W5 -0.00022 0.00010 0.00003
W6 -0.00002 0.00013 0.00012

Sb6 moved by 0.00005 0.01500 0.00000
F1 0.01034 -0.00034 -0.01130
F2 0.00072 -0.00891 -0.00224
F3 -0.00764 -0.00218 -0.00827
F4 0.00050 0.02409 -0.00388
F5 0.00867 0.23923 -0.02835
F6 -0.00542 0.02627 -0.01014
S1 -0.00079 0.00116 -0.00143
S2 -0.00191 0.00003 -0.00051
S3 -0.00077 0.00142 -0.00199
S4 0.00126 -0.00147 0.00084
S5 0.00154 -0.00105 -0.00024
S6 -0.00262 -0.00484 0.00019
S7 -0.00048 0.00069 -0.00089
S8 0.00400 0.00855 0.00541
S9 -0.00015 -0.00057 0.00194
S10 0.00018 0.00045 0.00148
S11 -0.00035 0.00048 -0.00124
S12 -0.00027 -0.00023 -0.00155
S13 0.00011 -0.00010 0.00136
S14 -0.00026 0.00034 -0.00131
S15 0.00081 0.00071 -0.00092
S16 -0.00066 -0.00362 -0.00387
S17 -0.00091 -0.00252 -0.00299
S18 0.00006 -0.00255 -0.00077
S19 0.00021 -0.00001 0.00100
S20 0.00049 -0.00026 0.00130
S21 0.00040 0.00006 -0.00109
S22 0.00028 0.00070 -0.00185
S23 -0.00033 -0.00018 0.00117
S24 0.00001 0.00004 -0.00095
Sb1 -0.00359 0.00617 0.04180
Sb2 -0.00080 0.02573 0.00222
Sb3 -0.00088 0.00240 -0.00518
Sb4 0.00054 0.00462 -0.00102
Sb5 0.00262 -0.00271 0.00517
Sb6 -0.00435 -0.31136 0.02875
W1 -0.00016 -0.00001 -0.00026
W2 -0.00013 -0.00005 -0.00014
W3 0.00007 -0.00026 -0.00019
W4 -0.00014 -0.00007 -0.00003
W5 -0.00014 0.00004 0.00002
W6 -0.00004 0.00011 -0.00006

Sb6 moved by -0.00005 -0.01500 0.00000
F1 -0.01001 0.00122 0.01219
F2 0.00078 0.00771 0.00249
F3 0.00728 0.00288 0.00812
F4 0.00010 -0.02514 0.00151
F5 -0.01080 -0.26183 0.02900
F6 0.00551 -0.02593 0.00954
S1 -0.00058 0.00004 0.00046
S2 0.00136 -0.00050 0.00107
S3 0.00163 -0.00123 0.00478
S4 0.00127 0.00230 -0.00096
S5 -0.00024 0.00226 -0.00251
S6 0.00190 0.00287 0.00241
S7 -0.00054 0.00030 -0.00344
S8 -0.00292 -0.00739 -0.00735
S9 0.00008 -0.00054 0.00144
S10 0.00036 0.00050 0.00168
S11 -0.00043 0.00043 -0.00128
S12 -0.00023 -0.00026 -0.00175
S13 0.00001 -0.00012 0.00129
S14 -0.00034 0.00036 -0.00123
S15 -0.00335 0.00118 0.00154
S16 -0.00025 0.00073 0.00447
S17 0.00094 0.00045 0.00179
S18 0.00225 0.00111 0.00142
S19 0.00019 -0.00001 0.00080
S20 0.00042 -0.00020 0.00125
S21 0.00053 0.00035 -0.00126
S22 0.00017 0.00071 -0.00192
S23 -0.00023 -0.00027 0.00106
S24 0.00000 0.00002 -0.00091
Sb1 0.00254 -0.00694 -0.03946
Sb2 -0.00037 -0.02568 -0.00430
Sb3 0.00152 -0.00217 0.01010
Sb4 0.00033 -0.00545 -0.00042
Sb5 -0.00302 0.00443 -0.00198
Sb6 0.00467 0.33413 -0.02943
W1 -0.00011 0.00004 -0.00042
W2 0.00003 -0.00006 -0.00001
W3 0.00002 -0.00031 0.00000
W4 -0.00007 -0.00016 -0.00005
W5 -0.00027 0.00010 0.00005
W6 -0.00007 0.00005 0.00020

Sb6 moved by 0.00206 0.00134 0.01480
F1 -0.01045 0.00395 0.01786
F2 0.00026 -0.01009 0.00688
F3 0.00806 0.00106 0.01493
F4 -0.08994 -0.01508 0.13851
F5 0.00203 0.01183 0.02264
F6 0.10820 -0.02095 0.15382
S1 0.00051 0.00049 -0.00065
S2 -0.00003 0.00012 -0.00125
S3 0.00086 0.00114 0.00187
S4 0.00022 -0.00081 0.00148
S5 0.00086 0.00292 -0.00461
S6 -0.00038 -0.00546 0.00342
S7 -0.00060 0.00059 -0.00175
S8 0.00251 -0.00052 -0.01327
S9 0.00009 -0.00058 0.00177
S10 -0.00005 0.00033 0.00186
S11 -0.00010 0.00034 -0.00067
S12 -0.00063 -0.00032 -0.00144
S13 0.00023 -0.00018 0.00200
S14 -0.00012 0.00042 -0.00069
S15 -0.00135 -0.00426 0.00708
S16 -0.00064 -0.00236 -0.00378
S17 -0.00045 -0.00232 0.00177
S18 -0.00170 -0.00406 0.00518
S19 0.00012 0.00021 0.00135
S20 0.00069 -0.00025 0.00188
S21 0.00017 0.00028 -0.00032
S22 0.00042 0.00065 -0.00166
S23 -0.00052 -0.00027 0.00189
S24 0.00007 0.00028 -0.00029
Sb1 0.00323 0.03965 -0.02171
Sb2 -0.00073 0.00412 -0.01185
Sb3 0.00212 -0.01375 0.00805
Sb4 0.00025 0.00236 0.00532
Sb5 -0.00056 0.01174 0.00808
Sb6 -0.02198 -0.00089 -0.33784
W1 -0.00037 0.00028 -0.00127
W2 -0.00015 0.00007 -0.00111
W3 0.00009 -0.00035 -0.00090
W4 0.00005 -0.00007 -0.00103
W5 -0.00028 -0.00009 -0.00089
W6 0.00001 -0.00017 -0.00067

Sb6 moved by -0.00206 -0.00134 -0.01480
F1 0.01056 -0.00329 -0.01675
F2 0.00124 0.00897 -0.00655
F3 -0.00818 -0.00038 -0.01489
F4 0.08336 0.01364 -0.13452
F5 -0.00313 -0.00938 -0.02334
F6 -0.09802 0.01993 -0.14479
S1 -0.00184 0.00072 -0.00029
S2 -0.00054 -0.00059 0.00181
S3 -0.00001 -0.00098 0.00089
S4 0.00227 0.00162 -0.00161
S5 0.00044 -0.00168 0.00186
S6 -0.00035 0.00361 -0.00093
S7 -0.00042 0.00039 -0.00252
S8 -0.00150 0.00160 0.01141
S9 -0.00016 -0.00053 0.00160
S10 0.00059 0.00062 0.00129
S11 -0.00068 0.00057 -0.00184
S12 0.00013 -0.00017 -0.00184
S13 -0.00011 -0.00004 0.00065
S14 -0.00047 0.00029 -0.00183
S15 -0.00121 0.00623 -0.00657
S16 -0.00027 -0.00050 0.00443
S17 0.00048 0.00025 -0.00305
S18 0.00414 0.00277 -0.00474
S19 0.00028 -0.00023 0.00044
S20 0.00022 -0.00021 0.00066
S21 0.00075 0.00013 -0.00202
S22 0.00002 0.00076 -0.00211
S23 -0.00004 -0.00019 0.00032
S24 -0.00006 -0.00022 -0.00157
Sb1 -0.00418 -0.04012 0.02289
Sb2 -0.00044 -0.00414 0.01005
Sb3 -0.00147 0.01382 -0.00319
Sb4 0.00063 -0.00319 -0.00675
Sb5 0.00017 -0.01023 -0.00490
Sb6 0.01814 0.00038 0.32332
W1 0.00010 -0.00025 0.00059
W2 0.00005 -0.00018 0.00096
W3 0.00001 -0.00022 0.00071
W4 -0.00026 -0.00016 0.00096
W5 -0.00012 0.00023 0.00096
W6 -0.00012 0.00033 0.00081

W1 moved by 0.01500 -0.00001 0.00000
F1 0.00007 0.00030 0.00070
F2 0.00075 -0.00064 0.00020
F3 -0.00009 0.00024 0.00014
F4 -0.00012 -0.00051 -0.00057
F5 -0.00060 0.00052 -0.00038
F6 0.00041 0.00011 0.00021
S1 -0.00070 0.00047 -0.00014
S2 -0.00034 -0.00031 0.00025
S3 0.00042 0.00009 0.00175
S4 0.00124 0.00033 -0.00007
S5 0.00082 0.00044 -0.00135
S6 -0.00030 -0.00117 0.00124
S7 -0.00052 0.00037 -0.00230
S8 0.00040 0.00084 -0.00068
S9 0.03987 0.02498 0.02978
S10 0.09243 0.00056 -0.05483
S11 0.09127 0.00048 0.05618
S12 0.04026 -0.02565 -0.03065
S13 0.00113 -0.00018 0.00157
S14 -0.00350 -0.00586 -0.00041
S15 -0.00121 0.00104 -0.00011
S16 -0.00051 -0.00113 0.00082
S17 -0.00001 -0.00114 -0.00062
S18 0.00078 -0.00085 0.00062
S19 -0.00260 -0.00633 -0.00053
S20 0.04198 -0.02678 0.03075
S21 0.04218 0.02614 -0.03118
S22 -0.00281 0.00682 -0.00057
S23 -0.00335 0.00609 0.00016
S24 0.00102 0.00010 -0.00111
Sb1 -0.00051 -0.00015 0.00049
Sb2 -0.00071 -0.00003 -0.00095
Sb3 0.00035 0.00006 0.00242
Sb4 -0.00015 -0.00025 -0.00093
Sb5 -0.00065 0.00111 0.00112
Sb6 -0.00029 -0.00012 -0.00072
W1 -0.40873 0.00160 -0.00007
W2 0.01065 0.00015 -0.00011
W3 0.00774 -0.01943 0.00059
W4 0.02291 -0.03162 0.00000
W5 0.00799 0.01861 -0.00030
W6 0.02304 0.03071 -0.00045

W1 moved by -0.01500 0.00001 0.00000
F1 0.00016 0.00026 0.00045
F2 0.00074 -0.00058 0.00013
F3 -0.00017 0.00024 -0.00007
F4 -0.00002 -0.00058 -0.00079
F5 -0.00061 0.00052 -0.00037
F6 0.00032 0.00007 0.00002
S1 -0.00065 0.00073 -0.00081
S2 -0.00021 -0.00020 0.00037
S3 0.00044 0.00010 0.00105
S4 0.00127 0.00050 -0.00005
S5 0.00047 0.00081 -0.00144
S6 -0.00046 -0.00077 0.00129
S7 -0.00049 0.00061 -0.00200
S8 0.00062 0.00022 -0.00114
S9 -0.04063 -0.02739 -0.02776
S10 -0.08862 0.00039 0.05445
S11 -0.08888 0.00043 -0.05520
S12 -0.04144 0.02645 0.02871
S13 -0.00099 -0.00004 0.00121
S14 0.00279 0.00659 -0.00212
S15 -0.00136 0.00094 0.00068
S16 -0.00039 -0.00170 -0.00014
S17 0.00003 -0.00093 -0.00065
S18 0.00161 -0.00056 -0.00003
S19 0.00287 0.00632 0.00233
S20 -0.04176 0.02764 -0.02953
S21 -0.04194 -0.02703 0.03016
S22 0.00313 -0.00542 -0.00321
S23 0.00266 -0.00656 0.00207
S24 -0.00099 -0.00004 -0.00088
Sb1 -0.00051 -0.00017 0.00102
Sb2 -0.00046 -0.00004 -0.00109
Sb3 0.00027 -0.00001 0.00256
Sb4 0.00103 -0.00059 -0.00053
Sb5 0.00027 0.00047 0.00207
Sb6 -0.00029 -0.00008 -0.00024
W1 0.40429 -0.00158 -0.00063
W2 -0.01082 -0.00026 -0.00004
W3 -0.00784 0.01886 -0.00077
W4 -0.02243 0.03234 -0.00006
W5 -0.00857 -0.01849 0.00037
W6 -0.02241 -0.03149 0.00060

W1 moved by 0.00005 0.01500 0.00000
F1 0.00014 0.00027 0.00051
F2 0.00074 -0.00062 0.00010
F3 -0.00016 0.00025 -0.00003
F4 -0.00002 -0.00053 -0.00079
F5 -0.00062 0.00063 -0.00047
F6 0.00031 0.00014 -0.00001
S1 -0.00056 0.00085 -0.00050
S2 -0.00033 -0.00016 0.00008
S3 0.00039 -0.00001 0.00168
S4 0.00129 0.00039 0.00003
S5 0.00088 0.00101 -0.00148
S6 -0.00029 -0.00075 0.00117
S7 -0.00056 0.00042 -0.00190
S8 0.00046 0.00039 -0.00127
S9 0.02701 0.07017 0.05084
S10 0.00084 0.01781 0.00144
S11 0.00021 0.01803 -0.00055
S12 -0.02855 0.07241 0.05144
S13 0.00008 0.00270 0.00147
S14 -0.00493 0.00209 -0.00374
S15 -0.00127 0.00116 0.00020
S16 -0.00048 -0.00156 0.00014
S17 0.00018 -0.00098 -0.00078
S18 0.00119 -0.00021 0.00013
S19 -0.00462 0.00166 0.00335
S20 -0.02879 0.07605 -0.05309
S21 0.02806 0.07276 -0.05330
S22 0.00496 0.00231 0.00056
S23 0.00433 0.00146 -0.00135
S24 0.00006 0.00243 -0.00071
Sb1 -0.00048 -0.00014 0.00095
Sb2 -0.00082 -0.00034 -0.00111
Sb3 0.00042 -0.00040 0.00254
Sb4 0.00035 -0.00058 -0.00034
Sb5 0.00005 0.00075 0.00220
Sb6 -0.00025 -0.00013 -0.00021
W1 0.00227 -0.41357 0.00269
W2 0.00007 0.00557 -0.00017
W3 0.01889 0.01626 -0.00048
W4 0.03136 0.01632 0.00033
W5 -0.01982 0.01954 -0.00024
W6 -0.03197 0.01611 0.00066

W1 moved by -0.00005 -0.01500 0.00000
F1 0.00009 0.00029 0.00065
F2 0.00076 -0.00060 0.00023
F3 -0.00010 0.00023 0.00009
F4 -0.00011 -0.00056 -0.00057
F5 -0.00059 0.00042 -0.00027
F6 0.00043 0.00005 0.00023
S1 -0.00079 0.00036 -0.00046
S2 -0.00022 -0.00034 0.00055
S3 0.00047 0.00019 0.00112
S4 0.00122 0.00044 -0.00014
S5 0.00041 0.00024 -0.00131
S6 -0.00045 -0.00118 0.00136
S7 -0.00045 0.00055 -0.00240
S8 0.00057 0.00068 -0.00056
S9 -0.02851 -0.07359 -0.05020
S10 0.00063 -0.01686 0.00124
S11 -0.00004 -0.01712 -0.00149
S12 0.02666 -0.07067 -0.05200
S13 0.00008 -0.00292 0.00116
S14 0.00438 -0.00138 0.00126
S15 -0.00130 0.00081 0.00038
S16 -0.00043 -0.00128 0.00052
S17 -0.00016 -0.00110 -0.00048
S18 0.00121 -0.00119 0.00044
S19 0.00509 -0.00167 -0.00161
S20 0.02823 -0.07415 0.05284
S21 -0.02858 -0.07468 0.05374
S22 -0.00446 -0.00091 -0.00428
S23 -0.00483 -0.00193 0.00352
S24 -0.00002 -0.00237 -0.00112
Sb1 -0.00054 -0.00018 0.00057
Sb2 -0.00034 0.00027 -0.00094
Sb3 0.00020 0.00044 0.00244
Sb4 0.00054 -0.00027 -0.00111
Sb5 -0.00042 0.00083 0.00099
Sb6 -0.00033 -0.00008 -0.00074
W1 0.00214 0.41358 -0.00339
W2 -0.00022 -0.00568 0.00002
W3 -0.01933 -0.01847 0.00031
W4 -0.03158 -0.01609 -0.00040
W5 0.01886 -0.01771 0.00032
W6 0.03184 -0.01640 -0.00050

W1 moved by 0.00206 0.00134 0.01480
F1 -0.00008 0.00029 0.00090
F2 0.00078 -0.00052 0.00036
F3 0.00009 0.00019 0.00041
F4 -0.00030 -0.00058 -0.00029
F5 -0.00059 0.00049 -0.00019
F6 0.00063 -0.00002 0.00056
S1 -0.00052 0.00088 -0.00028
S2 -0.00034 -0.00012 0.00018
S3 0.00101 -0.00038 0.00125
S4 0.00117 0.00055 0.00003
S5 0.00017 0.00057 -0.00119
S6 -0.00032 -0.00113 0.00176
S7 -0.00036 0.00029 -0.00116
S8 0.00051 0.00064 -0.00078
S9 0.03508 0.05839 0.08604
S10 -0.03894 0.00253 0.07243
S11 0.06748 0.00239 0.08785
S12 -0.02705 0.05562 0.07940
S13 -0.00039 0.00005 0.00365
S14 -0.00027 -0.00389 0.00454
S15 -0.00173 0.00120 0.00003
S16 -0.00057 -0.00165 -0.00013
S17 -0.00010 -0.00116 -0.00035
S18 0.00103 -0.00109 0.00187
S19 -0.00167 0.00253 0.00667
S20 0.03244 -0.04917 0.07848
S21 -0.02159 -0.04306 0.06992
S22 0.00110 0.00515 0.00428
S23 -0.00116 -0.00282 0.00649
S24 0.00063 0.00029 0.00150
Sb1 -0.00053 -0.00020 -0.00007
Sb2 -0.00036 0.00020 -0.00121
Sb3 0.00027 -0.00034 0.00219
Sb4 0.00083 -0.00024 -0.00059
Sb5 -0.00022 0.00092 0.00161
Sb6 -0.00032 -0.00002 -0.00142
W1 -0.05570 -0.03377 -0.44698
W2 0.00144 0.00049 0.00115
W3 0.00351 -0.00123 -0.00719
W4 0.00598 -0.00270 -0.02276
W5 -0.00048 0.00450 -0.00714
W6 -0.00057 0.00592 -0.02183

W1 moved by -0.00206 -0.00134 -0.01480
F1 0.00031 0.00027 0.00025
F2 0.00072 -0.00070 -0.00003
F3 -0.00035 0.00029 -0.00035
F4 0.00016 -0.00052 -0.00107
F5 -0.00062 0.00055 -0.00056
F6 0.00010 0.00021 -0.00034
S1 -0.00083 0.00033 -0.00068
S2 -0.00021 -0.00039 0.00045
S3 -0.00015 0.00056 0.00153
S4 0.00134 0.00028 -0.00015
S5 0.00113 0.00068 -0.00159
S6 -0.00043 -0.00081 0.00077
S7 -0.00066 0.00068 -0.00315
S8 0.00051 0.00043 -0.00105
S9 -0.03717 -0.06294 -0.08596
S10 0.04127 -0.00158 -0.07085
S11 -0.06441 -0.00147 -0.08715
S12 0.02503 -0.05353 -0.08012
S13 0.00047 -0.00030 -0.00107
S14 -0.00027 0.00462 -0.00705
S15 -0.00085 0.00078 0.00055
S16 -0.00033 -0.00117 0.00081
S17 0.00012 -0.00091 -0.00091
S18 0.00137 -0.00033 -0.00128
S19 0.00209 -0.00258 -0.00489
S20 -0.03300 0.05121 -0.07827
S21 0.02154 0.04188 -0.07068
S22 -0.00058 -0.00371 -0.00802
S23 0.00058 0.00236 -0.00427
S24 -0.00064 -0.00022 -0.00334
Sb1 -0.00049 -0.00012 0.00160
Sb2 -0.00081 -0.00027 -0.00082
Sb3 0.00035 0.00038 0.00280
Sb4 0.00005 -0.00063 -0.00090
Sb5 -0.00016 0.00067 0.00158
Sb6 -0.00026 -0.00018 0.00046
W1 0.05557 0.03377 0.44617
W2 -0.00151 -0.00059 -0.00129
W3 -0.00316 0.00017 0.00705
W4 -0.00636 0.00288 0.02262
W5 0.00035 -0.00387 0.00734
W6 0.00020 -0.00618 0.02185

W2 moved by 0.01500 -0.00001 0.00000
F1 0.00009 0.00029 0.00065
F2 0.00076 -0.00069 0.00016
F3 -0.00008 0.00021 0.00010
F4 -0.00008 -0.00052 -0.00063
F5 -0.00059 0.00058 -0.00035
F6 0.00039 0.00011 0.00014
S1 -0.00020 0.00059 -0.00071
S2 -0.00033 -0.00020 0.00022
S3 0.00043 -0.00003 0.00103
S4 0.00150 0.00013 -0.00022
S5 0.00056 0.00065 -0.00133
S6 -0.00044 -0.00123 0.00142
S7 -0.00064 0.00046 -0.00205
S8 0.00059 0.00050 -0.00060
S9 -0.00283 0.00563 0.00049
S10 0.00140 0.00044 0.00166
S11 0.00094 0.00047 -0.00138
S12 -0.00324 -0.00634 -0.00038
S13 0.09077 -0.00059 -0.05617
S14 0.03978 -0.02558 -0.03086
S15 -0.00102 0.00088 0.00018
S16 -0.00039 -0.00149 0.00071
S17 0.00001 -0.00104 -0.00072
S18 0.00111 -0.00069 0.00037
S19 0.03983 -0.02494 0.02938
S20 -0.00257 -0.00635 -0.00033
S21 -0.00246 0.00638 0.00006
S22 0.03992 0.02656 -0.03089
S23 0.04108 0.02562 0.03156
S24 0.08934 0.00023 0.05415
Sb1 -0.00057 -0.00018 0.00057
Sb2 -0.00068 0.00020 -0.00109
Sb3 0.00043 0.00008 0.00239
Sb4 0.00070 -0.00021 -0.00045
Sb5 0.00048 0.00055 0.00176
Sb6 -0.00033 -0.00019 -0.00057
W1 0.01056 0.00012 -0.00035
W2 -0.40550 0.00154 0.00128
W3 0.02453 -0.03196 0.00011
W4 0.00759 -0.01915 -0.00056
W5 0.02154 0.03010 0.00087
W6 0.00766 0.01904 0.00034

W2 moved by -0.01500 0.00001 0.00000
F1 0.00014 0.00027 0.00051
F2 0.00073 -0.00054 0.00017
F3 -0.00017 0.00027 -0.00004
F4 -0.00006 -0.00058 -0.00071
F5 -0.00061 0.00047 -0.00040
F6 0.00035 0.00007 0.00008
S1 -0.00114 0.00061 -0.00025
S2 -0.00022 -0.00030 0.00040
S3 0.00044 0.00021 0.00177
S4 0.00101 0.00068 0.00011
S5 0.00072 0.00061 -0.00147
S6 -0.00032 -0.00070 0.00111
S7 -0.00038 0.00053 -0.00223
S8 0.00044 0.00057 -0.00122
S9 0.00264 -0.00675 0.00289
S10 -0.00084 0.00050 0.00163
S11 -0.00169 0.00044 -0.00127
S12 0.00262 0.00586 -0.00291
S13 -0.08745 0.00034 0.05529
S14 -0.04107 0.02760 0.02970
S15 -0.00154 0.00108 0.00038
S16 -0.00051 -0.00135 -0.00004
S17 0.00001 -0.00104 -0.00054
S18 0.00127 -0.00071 0.00020
S19 -0.04011 0.02621 -0.02894
S20 0.00336 0.00589 0.00288
S21 0.00326 -0.00597 -0.00242
S22 -0.04018 -0.02644 0.02848
S23 -0.04238 -0.02740 -0.03071
S24 -0.08619 -0.00017 -0.05255
Sb1 -0.00044 -0.00014 0.00093
Sb2 -0.00048 -0.00027 -0.00096
Sb3 0.00019 -0.00005 0.00259
Sb4 0.00020 -0.00063 -0.00099
Sb5 -0.00084 0.00104 0.00140
Sb6 -0.00025 -0.00002 -0.00039
W1 -0.01091 -0.00009 -0.00033
W2 0.40136 -0.00162 -0.00134
W3 -0.02379 0.03233 -0.00031
W4 -0.00796 0.01892 0.00048
W5 -0.02125 -0.03089 -0.00080
W6 -0.00795 -0.01888 -0.00020

W2 moved by 0.00005 0.01500 0.00000
F1 0.00015 0.00024 0.00054
F2 0.00075 -0.00064 0.00022
F3 -0.00015 0.00019 0.00000
F4 -0.00002 -0.00057 -0.00072
F5 -0.00061 0.00055 -0.00034
F6 0.00033 0.00008 0.00006
S1 -0.00018 0.00054 -0.00112
S2 -0.00032 -0.00031 0.00049
S3 0.00044 0.00020 0.00116
S4 0.00115 0.00036 0.00031
S5 0.00072 0.00060 -0.00132
S6 -0.00066 -0.00136 0.00154
S7 -0.00060 0.00088 -0.00182
S8 0.00062 0.00055 -0.00093
S9 0.00472 0.00118 -0.00080
S10 0.00032 0.00303 0.00161
S11 -0.00033 0.00320 -0.00132
S12 -0.00510 0.00118 -0.00436
S13 0.00056 0.01725 0.00154
S14 -0.02910 0.07574 0.05294
S15 -0.00123 0.00134 0.00038
S16 -0.00042 -0.00135 0.00023
S17 0.00002 -0.00115 -0.00038
S18 0.00098 -0.00100 0.00014
S19 -0.02766 0.07217 -0.05210
S20 -0.00446 0.00159 0.00367
S21 0.00532 0.00196 0.00141
S22 0.02752 0.07272 -0.05190
S23 0.02737 0.07267 0.05207
S24 0.00085 0.01711 -0.00096
Sb1 -0.00051 -0.00014 0.00081
Sb2 -0.00063 0.00028 -0.00098
Sb3 0.00043 0.00024 0.00249
Sb4 0.00023 -0.00037 -0.00111
Sb5 0.00019 0.00069 0.00091
Sb6 -0.00030 -0.00010 -0.00035
W1 0.00009 0.00564 -0.00033
W2 0.00235 -0.41283 -0.00094
W3 0.03114 0.01613 -0.00084
W4 0.01873 0.01571 0.00020
W5 -0.03333 0.01635 -0.00018
W6 -0.01933 0.01945 0.00005

W2 moved by -0.00005 -0.01500 0.00000
F1 0.00008 0.00032 0.00062
F2 0.00075 -0.00058 0.00011
F3 -0.00011 0.00029 0.00006
F4 -0.00011 -0.00053 -0.00063
F5 -0.00059 0.00050 -0.00041
F6 0.00041 0.00010 0.00016
S1 -0.00118 0.00067 0.00018
S2 -0.00023 -0.00019 0.00014
S3 0.00042 -0.00002 0.00165
S4 0.00135 0.00049 -0.00043
S5 0.00056 0.00066 -0.00147
S6 -0.00009 -0.00056 0.00099
S7 -0.00042 0.00010 -0.00247
S8 0.00041 0.00051 -0.00090
S9 -0.00473 -0.00231 0.00412
S10 0.00025 -0.00208 0.00153
S11 -0.00042 -0.00229 -0.00117
S12 0.00466 -0.00166 0.00113
S13 0.00051 -0.01747 0.00062
S14 0.02707 -0.07272 -0.05269
S15 -0.00134 0.00065 0.00020
S16 -0.00048 -0.00149 0.00042
S17 0.00000 -0.00092 -0.00089
S18 0.00141 -0.00041 0.00044
S19 0.02666 -0.06995 0.05116
S20 0.00543 -0.00204 -0.00118
S21 -0.00433 -0.00156 -0.00371
S22 -0.02851 -0.07360 0.05087
S23 -0.02939 -0.07545 -0.05261
S24 0.00010 -0.01706 -0.00039
Sb1 -0.00050 -0.00018 0.00071
Sb2 -0.00054 -0.00036 -0.00107
Sb3 0.00019 -0.00021 0.00249
Sb4 0.00067 -0.00047 -0.00034
Sb5 -0.00056 0.00090 0.00227
Sb6 -0.00028 -0.00011 -0.00061
W1 -0.00040 -0.00562 -0.00035
W2 0.00223 0.41272 0.00073
W3 -0.03109 -0.01626 0.00066
W4 -0.01947 -0.01759 -0.00028
W5 0.03292 -0.01665 0.00025
W6 0.01869 -0.01759 0.00009

W2 moved by 0.00206 0.00134 0.01480
F1 -0.00003 0.00028 0.00100
F2 0.00076 -0.00050 0.00051
F3 0.00004 0.00017 0.00047
F4 -0.00023 -0.00056 -0.00024
F5 -0.00059 0.00056 -0.00005
F6 0.00055 -0.00001 0.00053
S1 -0.00069 0.00020 -0.00135
S2 -0.00030 -0.00033 0.00063
S3 0.00031 0.00038 0.00127
S4 0.00167 0.00049 0.00035
S5 0.00089 0.00052 -0.00125
S6 -0.00040 -0.00107 0.00136
S7 -0.00098 0.00144 -0.00139
S8 0.00052 0.00066 -0.00037
S9 -0.00098 -0.00279 0.00699
S10 -0.00016 0.00084 0.00387
S11 0.00037 0.00070 0.00109
S12 -0.00009 -0.00429 0.00383
S13 -0.03947 0.00209 0.07292
S14 -0.02785 0.05762 0.07943
S15 -0.00070 0.00113 0.00089
S16 -0.00053 -0.00136 0.00084
S17 -0.00002 -0.00132 0.00005
S18 0.00109 -0.00119 -0.00006
S19 0.03094 -0.04727 0.07764
S20 -0.00134 0.00239 0.00684
S21 0.00149 0.00477 0.00472
S22 -0.02130 -0.04157 0.06753
S23 0.03744 0.05972 0.08664
S24 0.06555 0.00136 0.08598
Sb1 -0.00057 -0.00030 -0.00024
Sb2 -0.00045 0.00013 -0.00128
Sb3 0.00008 0.00008 0.00226
Sb4 0.00030 -0.00078 -0.00113
Sb5 -0.00020 0.00053 0.00142
Sb6 -0.00036 -0.00018 -0.00150
W1 0.00134 0.00043 0.00090
W2 -0.05412 -0.03754 -0.44427
W3 0.00602 -0.00379 -0.02203
W4 0.00221 -0.00170 -0.00597
W5 0.00032 0.00558 -0.02214
W6 -0.00052 0.00450 -0.00666

W2 moved by -0.00206 -0.00134 -0.01480
F1 0.00026 0.00028 0.00016
F2 0.00073 -0.00072 -0.00018
F3 -0.00030 0.00031 -0.00041
F4 0.00010 -0.00054 -0.00111
F5 -0.00062 0.00050 -0.00070
F6 0.00018 0.00019 -0.00031
S1 -0.00066 0.00100 0.00036
S2 -0.00025 -0.00016 -0.00002
S3 0.00055 -0.00019 0.00155
S4 0.00084 0.00033 -0.00045
S5 0.00039 0.00074 -0.00155
S6 -0.00035 -0.00085 0.00117
S7 -0.00004 -0.00044 -0.00288
S8 0.00050 0.00041 -0.00145
S9 0.00091 0.00167 -0.00361
S10 0.00066 0.00009 -0.00078
S11 -0.00117 0.00022 -0.00359
S12 -0.00035 0.00383 -0.00710
S13 0.04140 -0.00231 -0.07185
S14 0.02573 -0.05435 -0.07947
S15 -0.00185 0.00085 -0.00033
S16 -0.00038 -0.00147 -0.00018
S17 0.00004 -0.00075 -0.00131
S18 0.00128 -0.00022 0.00062
S19 -0.03200 0.04974 -0.07827
S20 0.00227 -0.00288 -0.00431
S21 -0.00047 -0.00434 -0.00704
S22 0.02075 0.04136 -0.06965
S23 -0.04009 -0.06367 -0.08776
S24 -0.06181 -0.00132 -0.08464
Sb1 -0.00044 -0.00002 0.00176
Sb2 -0.00071 -0.00021 -0.00076
Sb3 0.00053 -0.00006 0.00272
Sb4 0.00059 -0.00006 -0.00031
Sb5 -0.00016 0.00105 0.00174
Sb6 -0.00021 -0.00003 0.00054
W1 -0.00159 -0.00041 -0.00157
W2 0.05429 0.03749 0.44423
W3 -0.00611 0.00363 0.02174
W4 -0.00216 0.00101 0.00593
W5 -0.00096 -0.00585 0.02211
W6 0.00069 -0.00386 0.00690

W3 moved by 0.01500 -0.00001 0.00000
F1 0.00010 0.00026 0.00057
F2 0.00074 -0.00062 0.00017
F3 -0.00012 0.00022 0.00004
F4 -0.00008 -0.00056 -0.00068
F5 -0.00062 0.00056 -0.00040
F6 0.00037 0.00009 0.00011
S1 -0.00032 0.00042 -0.00068
S2 -0.00023 -0.00020 0.00022
S3 0.00055 -0.00011 0.00120
S4 0.00115 0.00083 0.00040
S5 0.00098 0.00065 -0.00135
S6 -0.00022 -0.00102 0.00128
S7 -0.00044 0.00050 -0.00187
S8 0.00049 0.00048 -0.00119
S9 0.04054 -0.02675 0.03069
S10 -0.00271 0.00659 0.00022
S11 -0.00351 0.00656 -0.00017
S12 0.00073 -0.00031 -0.00178
S13 0.04088 0.02568 0.03034
S14 0.09083 0.00067 0.05591
S15 -0.00132 0.00153 0.00017
S16 -0.00051 -0.00140 -0.00005
S17 0.00005 -0.00104 -0.00058
S18 0.00102 -0.00073 0.00079
S19 0.09002 0.00014 -0.05453
S20 0.00138 -0.00021 0.00153
S21 0.04212 -0.02643 -0.03125
S22 -0.00270 -0.00559 -0.00039
S23 -0.00343 -0.00664 0.00021
S24 0.03967 0.02427 -0.02888
Sb1 -0.00047 -0.00011 0.00075
Sb2 -0.00068 0.00002 -0.00092
Sb3 0.00030 -0.00008 0.00246
Sb4 0.00001 -0.00032 -0.00032
Sb5 -0.00048 0.00069 0.00109
Sb6 -0.00025 -0.00008 -0.00045
W1 0.00759 0.01907 0.00023
W2 0.02452 0.03050 -0.00009
W3 -0.40654 0.00259 -0.00162
W4 0.01064 -0.00013 -0.00009
W5 0.00792 -0.01890 -0.00041
W6 0.02204 -0.03111 -0.00070

W3 moved by -0.01500 0.00001 0.00000
F1 0.00013 0.00030 0.00058
F2 0.00075 -0.00060 0.00016
F3 -0.00014 0.00026 0.00003
F4 -0.00006 -0.00054 -0.00068
F5 -0.00059 0.00049 -0.00035
F6 0.00037 0.00009 0.00011
S1 -0.00103 0.00079 -0.00027
S2 -0.00032 -0.00030 0.00041
S3 0.00032 0.00030 0.00161
S4 0.00136 0.00000 -0.00051
S5 0.00030 0.00061 -0.00144
S6 -0.00052 -0.00092 0.00125
S7 -0.00057 0.00047 -0.00243
S8 0.00053 0.00058 -0.00064
S9 -0.04129 0.02694 -0.02866
S10 0.00314 -0.00565 0.00294
S11 0.00262 -0.00566 -0.00234
S12 -0.00121 -0.00018 -0.00165
S13 -0.04148 -0.02723 -0.02904
S14 -0.08825 0.00006 -0.05494
S15 -0.00125 0.00046 0.00040
S16 -0.00040 -0.00143 0.00071
S17 -0.00003 -0.00103 -0.00069
S18 0.00137 -0.00068 -0.00022
S19 -0.08643 -0.00014 0.05284
S20 -0.00045 -0.00025 0.00115
S21 -0.04187 0.02815 0.03023
S22 0.00302 0.00701 -0.00339
S23 0.00274 0.00620 0.00201
S24 -0.04038 -0.02550 0.02838
Sb1 -0.00054 -0.00021 0.00076
Sb2 -0.00050 -0.00010 -0.00112
Sb3 0.00032 0.00012 0.00253
Sb4 0.00087 -0.00053 -0.00113
Sb5 0.00011 0.00089 0.00210
Sb6 -0.00033 -0.00013 -0.00051
W1 -0.00803 -0.01907 -0.00091
W2 -0.02388 -0.03157 -0.00004
W3 0.40254 -0.00321 0.00140
W4 -0.01091 -0.00010 0.00001
W5 -0.00853 0.01906 0.00049
W6 -0.02145 0.03222 0.00084

W3 moved by 0.00005 0.01500 0.00000
F1 0.00013 0.00027 0.00057
F2 0.00074 -0.00056 0.00021
F3 -0.00014 0.00023 0.00002
F4 -0.00007 -0.00059 -0.00068
F5 -0.00060 0.00048 -0.00029
F6 0.00039 0.00003 0.00013
S1 -0.00106 0.00066 -0.00039
S2 -0.00023 -0.00025 0.00046
S3 0.00021 0.00052 0.00173
S4 0.00133 0.00074 -0.00035
S5 0.00048 0.00030 -0.00123
S6 -0.00023 -0.00101 0.00136
S7 -0.00051 0.00052 -0.00225
S8 0.00060 0.00057 -0.00095
S9 -0.02870 0.07409 -0.05158
S10 0.00492 0.00202 -0.00080
S11 0.00426 0.00210 0.00114
S12 -0.00022 0.00224 -0.00187
S13 0.02765 0.07209 0.05238
S14 0.00017 0.01801 -0.00108
S15 -0.00150 0.00105 0.00094
S16 -0.00042 -0.00144 0.00032
S17 -0.00006 -0.00110 -0.00051
S18 0.00189 -0.00099 -0.00035
S19 0.00076 0.01707 0.00001
S20 0.00049 0.00241 0.00109
S21 -0.02884 0.07674 0.05435
S22 -0.00452 0.00245 -0.00428
S23 -0.00488 0.00157 0.00374
S24 0.02609 0.06814 -0.04955
Sb1 -0.00050 -0.00017 0.00079
Sb2 -0.00047 0.00020 -0.00111
Sb3 0.00024 0.00033 0.00257
Sb4 0.00071 -0.00069 -0.00128
Sb5 -0.00040 0.00088 0.00132
Sb6 -0.00032 -0.00008 -0.00054
W1 -0.01952 0.01832 0.00005
W2 -0.03211 0.01612 -0.00082
W3 0.00377 -0.41315 -0.00320
W4 -0.00021 0.00534 0.00013
W5 0.01877 0.01807 0.00022
W6 0.03190 0.01646 -0.00042

W3 moved by -0.00005 -0.01500 0.00000
F1 0.00010 0.00029 0.00059
F2 0.00075 -0.00066 0.00011
F3 -0.00012 0.00025 0.00004
F4 -0.00007 -0.00051 -0.00068
F5 -0.00061 0.00057 -0.00045
F6 0.00035 0.00015 0.00009
S1 -0.00029 0.00055 -0.00055
S2 -0.00032 -0.00026 0.00017
S3 0.00066 -0.00034 0.00108
S4 0.00118 0.00008 0.00024
S5 0.00080 0.00096 -0.00156
S6 -0.00052 -0.00092 0.00118
S7 -0.00051 0.00045 -0.00206
S8 0.00043 0.00050 -0.00086
S9 0.02721 -0.07288 0.05219
S10 -0.00432 -0.00109 0.00390
S11 -0.00498 -0.00120 -0.00360
S12 -0.00025 -0.00273 -0.00139
S13 -0.02899 -0.07460 -0.05248
S14 0.00018 -0.01729 -0.00098
S15 -0.00106 0.00091 -0.00037
S16 -0.00048 -0.00139 0.00036
S17 0.00008 -0.00097 -0.00075
S18 0.00051 -0.00041 0.00091
S19 0.00059 -0.01707 0.00128
S20 0.00045 -0.00288 0.00143
S21 0.02829 -0.07392 -0.05387
S22 0.00502 -0.00103 0.00056
S23 0.00437 -0.00201 -0.00158
S24 -0.02746 -0.07024 0.05035
Sb1 -0.00051 -0.00015 0.00072
Sb2 -0.00069 -0.00027 -0.00094
Sb3 0.00038 -0.00029 0.00241
Sb4 0.00018 -0.00015 -0.00017
Sb5 0.00003 0.00071 0.00187
Sb6 -0.00027 -0.00013 -0.00042
W1 0.01871 -0.01665 -0.00073
W2 0.03200 -0.01668 0.00068
W3 0.00100 0.41235 0.00303
W4 -0.00004 -0.00556 -0.00021
W5 -0.01973 -0.01964 -0.00015
W6 -0.03202 -0.01583 0.00058

W3 moved by 0.00206 0.00134 0.01480
F1 -0.00009 0.00024 0.00092
F2 0.00077 -0.00055 0.00049
F3 0.00011 0.00012 0.00039
F4 -0.00025 -0.00059 -0.00038
F5 -0.00059 0.00076 -0.00015
F6 0.00062 -0.00004 0.00049
S1 -0.00087 0.00129 0.00010
S2 -0.00028 -0.00036 0.00039
S3 0.00018 0.00072 0.00283
S4 0.00149 0.00047 -0.00078
S5 0.00064 0.00010 -0.00074
S6 -0.00020 -0.00103 0.00129
S7 -0.00039 0.00022 -0.00178
S8 0.00076 0.00036 -0.00088
S9 0.03110 -0.04847 0.07888
S10 -0.00057 -0.00188 0.00708
S11 0.00036 0.00484 0.00510
S12 0.00045 0.00003 0.00072
S13 0.03634 0.06034 0.08639
S14 0.06649 0.00183 0.08769
S15 -0.00101 0.00140 0.00001
S16 -0.00038 -0.00162 0.00047
S17 -0.00001 -0.00114 -0.00045
S18 0.00147 -0.00026 0.00017
S19 -0.03825 0.00074 0.07152
S20 -0.00001 -0.00001 0.00356
S21 -0.02701 0.05815 0.08039
S22 0.00048 -0.00335 0.00381
S23 -0.00212 0.00281 0.00688
S24 -0.02086 -0.04043 0.06932
Sb1 -0.00055 -0.00012 -0.00011
Sb2 -0.00084 -0.00032 -0.00120
Sb3 0.00011 0.00018 0.00218
Sb4 0.00093 -0.00032 -0.00113
Sb5 -0.00028 0.00052 0.00120
Sb6 -0.00038 -0.00019 -0.00126
W1 0.00004 0.00403 -0.00735
W2 0.00049 0.00470 -0.02204
W3 -0.05685 -0.03990 -0.44555
W4 0.00131 0.00038 0.00129
W5 0.00293 -0.00109 -0.00692
W6 0.00474 -0.00252 -0.02284

W3 moved by -0.00206 -0.00134 -0.01480
F1 0.00032 0.00033 0.00024
F2 0.00072 -0.00067 -0.00016
F3 -0.00036 0.00036 -0.00033
F4 0.00012 -0.00051 -0.00098
F5 -0.00062 0.00029 -0.00060
F6 0.00011 0.00023 -0.00027
S1 -0.00047 -0.00009 -0.00104
S2 -0.00028 -0.00014 0.00024
S3 0.00069 -0.00053 -0.00003
S4 0.00101 0.00035 0.00067
S5 0.00065 0.00116 -0.00206
S6 -0.00054 -0.00091 0.00125
S7 -0.00063 0.00075 -0.00253
S8 0.00027 0.00071 -0.00094
S9 -0.03263 0.04988 -0.07793
S10 0.00110 0.00281 -0.00392
S11 -0.00107 -0.00390 -0.00758
S12 -0.00096 -0.00050 -0.00400
S13 -0.03829 -0.06403 -0.08703
S14 -0.06329 -0.00111 -0.08702
S15 -0.00155 0.00057 0.00058
S16 -0.00053 -0.00121 0.00019
S17 0.00003 -0.00094 -0.00081
S18 0.00093 -0.00115 0.00039
S19 0.04041 -0.00072 -0.07134
S20 0.00088 -0.00046 -0.00109
S21 0.02640 -0.05513 -0.08025
S22 0.00002 0.00479 -0.00757
S23 0.00157 -0.00331 -0.00467
S24 0.01990 0.03893 -0.06951
Sb1 -0.00046 -0.00020 0.00162
Sb2 -0.00032 0.00026 -0.00083
Sb3 0.00051 -0.00013 0.00280
Sb4 -0.00004 -0.00052 -0.00033
Sb5 -0.00009 0.00107 0.00198
Sb6 -0.00020 -0.00002 0.00031
W1 -0.00003 -0.00354 0.00678
W2 -0.00085 -0.00525 0.02179
W3 0.05719 0.03926 0.44536
W4 -0.00149 -0.00060 -0.00135
W5 -0.00309 0.00074 0.00705
W6 -0.00502 0.00309 0.02292

W4 moved by 0.01500 -0.00001 0.00000
F1 0.00015 0.00024 0.00051
F2 0.00073 -0.00061 0.00016
F3 -0.00015 0.00021 0.00000
F4 -0.00003 -0.00055 -0.00076
F5 -0.00061 0.00059 -0.00040
F6 0.00034 0.00010 0.00004
S1 -0.00035 0.00079 -0.00078
S2 -0.00020 -0.00010 0.00027
S3 0.00044 0.00018 0.00182
S4 0.00139 0.00038 0.00031
S5 0.00071 0.00077 -0.00138
S6 -0.00019 -0.00095 0.00123
S7 -0.00050 0.00061 -0.00194
S8 0.00060 0.00016 -0.00136
S9 -0.00310 -0.00666 0.00053
S10 0.04035 0.02575 0.03088
S11 0.03988 0.02578 -0.03094
S12 0.09029 -0.00100 0.05448
S13 -0.00283 0.00588 -0.00021
S14 0.00095 0.00029 -0.00141
S15 -0.00126 0.00106 0.00040
S16 -0.00040 -0.00154 0.00023
S17 0.00020 -0.00091 -0.00063
S18 0.00126 -0.00048 -0.00017
S19 0.00124 -0.00013 0.00103
S20 0.08916 0.00001 -0.05466
S21 -0.00262 -0.00600 0.00024
S22 0.03975 -0.02494 -0.03023
S23 0.04057 -0.02597 0.03116
S24 -0.00265 0.00616 0.00027
Sb1 -0.00051 -0.00015 0.00088
Sb2 -0.00058 -0.00014 -0.00109
Sb3 0.00055 -0.00009 0.00232
Sb4 0.00085 -0.00065 -0.00058
Sb5 0.00058 0.00101 0.00233
Sb6 -0.00029 -0.00014 -0.00031
W1 0.02290 0.03094 -0.00009
W2 0.00766 0.01901 -0.00067
W3 0.01079 -0.00041 -0.00017
W4 -0.40510 0.00078 -0.00215
W5 0.02235 -0.03050 0.00063
W6 0.00771 -0.01877 0.00019

W4 moved by -0.01500 0.00001 0.00000
F1 0.00008 0.00032 0.00064
F2 0.00076 -0.00061 0.00017
F3 -0.00011 0.00027 0.00006
F4 -0.00010 -0.00055 -0.00059
F5 -0.00060 0.00046 -0.00034
F6 0.00040 0.00009 0.00018
S1 -0.00100 0.00042 -0.00017
S2 -0.00035 -0.00040 0.00036
S3 0.00042 0.00000 0.00099
S4 0.00112 0.00045 -0.00042
S5 0.00057 0.00049 -0.00141
S6 -0.00055 -0.00097 0.00131
S7 -0.00051 0.00037 -0.00234
S8 0.00043 0.00090 -0.00048
S9 0.00291 0.00555 0.00284
S10 -0.04050 -0.02609 -0.02908
S11 -0.04139 -0.02619 0.02978
S12 -0.08757 0.00049 -0.05425
S13 0.00283 -0.00611 0.00287
S14 -0.00152 0.00042 -0.00125
S15 -0.00130 0.00092 0.00017
S16 -0.00051 -0.00130 0.00042
S17 -0.00017 -0.00116 -0.00063
S18 0.00114 -0.00091 0.00074
S19 -0.00082 0.00011 0.00090
S20 -0.08510 -0.00046 0.05375
S21 0.00343 0.00642 -0.00259
S22 -0.03997 0.02763 0.02782
S23 -0.04185 0.02683 -0.03030
S24 0.00253 -0.00611 -0.00213
Sb1 -0.00051 -0.00018 0.00064
Sb2 -0.00058 0.00007 -0.00096
Sb3 0.00007 0.00011 0.00265
Sb4 0.00005 -0.00020 -0.00085
Sb5 -0.00093 0.00057 0.00084
Sb6 -0.00029 -0.00007 -0.00064
W1 -0.02251 -0.03185 -0.00061
W2 -0.00793 -0.01912 0.00052
W3 -0.01077 -0.00017 -0.00003
W4 0.40083 -0.00101 0.00201
W5 -0.02210 0.03159 -0.00056
W6 -0.00799 0.01895 -0.00005

W4 moved by 0.00005 0.01500 0.00000
F1 0.00013 0.00032 0.00052
F2 0.00074 -0.00047 0.00008
F3 -0.00016 0.00030 -0.00003
F4 -0.00008 -0.00057 -0.00069
F5 -0.00061 0.00051 -0.00042
F6 0.00037 0.00009 0.00011
S1 -0.00075 0.00108 -0.00073
S2 -0.00006 -0.00010 0.00011
S3 0.00047 -0.00003 0.00160
S4 0.00133 0.00059 -0.00017
S5 0.00069 0.00084 -0.00163
S6 -0.00003 -0.00042 0.00098
S7 -0.00060 0.00057 -0.00149
S8 0.00050 0.00057 -0.00095
S9 -0.00484 0.00111 0.00419
S10 0.02708 0.07175 0.05230
S11 0.02653 0.07284 -0.05133
S12 0.00006 0.01637 -0.00154
S13 0.00489 0.00176 -0.00130
S14 -0.00029 0.00323 -0.00125
S15 -0.00127 0.00094 0.00044
S16 -0.00050 -0.00174 -0.00006
S17 0.00001 -0.00091 -0.00090
S18 0.00131 -0.00055 0.00032
S19 0.00023 0.00254 0.00094
S20 0.00127 0.01681 0.00083
S21 -0.00441 0.00189 -0.00345
S22 -0.02801 0.07443 0.05079
S23 -0.02896 0.07471 -0.05295
S24 0.00470 0.00149 0.00179
Sb1 -0.00049 -0.00023 0.00090
Sb2 -0.00044 -0.00053 -0.00110
Sb3 0.00004 -0.00041 0.00251
Sb4 0.00079 -0.00049 0.00006
Sb5 -0.00047 0.00056 0.00212
Sb6 -0.00026 -0.00006 -0.00045
W1 -0.03204 0.01619 -0.00018
W2 -0.01931 0.01754 -0.00031
W3 0.00005 0.00516 -0.00009
W4 0.00164 -0.41167 -0.00022
W5 0.03192 0.01669 0.00048
W6 0.01884 0.01728 0.00013

W4 moved by -0.00005 -0.01500 0.00000
F1 0.00010 0.00025 0.00063
F2 0.00075 -0.00074 0.00025
F3 -0.00009 0.00019 0.00009
F4 -0.00006 -0.00053 -0.00066
F5 -0.00059 0.00054 -0.00033
F6 0.00037 0.00009 0.00012
S1 -0.00061 0.00012 -0.00022
S2 -0.00049 -0.00040 0.00051
S3 0.00039 0.00021 0.00121
S4 0.00118 0.00024 0.00005
S5 0.00059 0.00042 -0.00115
S6 -0.00072 -0.00150 0.00154
S7 -0.00042 0.00041 -0.00280
S8 0.00053 0.00051 -0.00086
S9 0.00484 -0.00221 -0.00086
S10 -0.02796 -0.07306 -0.05191
S11 -0.02874 -0.07422 0.05154
S12 0.00038 -0.01686 -0.00123
S13 -0.00471 -0.00200 0.00390
S14 -0.00028 -0.00252 -0.00125
S15 -0.00130 0.00103 0.00013
S16 -0.00041 -0.00110 0.00073
S17 0.00001 -0.00117 -0.00037
S18 0.00108 -0.00086 0.00026
S19 0.00021 -0.00255 0.00084
S20 0.00058 -0.01727 0.00120
S21 0.00540 -0.00146 0.00114
S22 0.02703 -0.07073 -0.05182
S23 0.02694 -0.07283 0.05239
S24 -0.00464 -0.00144 -0.00359
Sb1 -0.00053 -0.00010 0.00061
Sb2 -0.00073 0.00045 -0.00094
Sb3 0.00057 0.00044 0.00248
Sb4 0.00010 -0.00035 -0.00150
Sb5 0.00009 0.00103 0.00104
Sb6 -0.00032 -0.00015 -0.00052
W1 0.03175 -0.01662 -0.00051
W2 0.01870 -0.01600 0.00015
W3 0.00001 -0.00574 -0.00010
W4 0.00287 0.41138 0.00020
W5 -0.03234 -0.01610 -0.00041
W6 -0.01949 -0.01879 0.00001

W4 moved by 0.00206 0.00134 0.01480
F1 -0.00004 0.00033 0.00100
F2 0.00075 -0.00079 0.00039
F3 0.00004 0.00023 0.00049
F4 -0.00021 -0.00050 -0.00028
F5 -0.00059 0.00044 -0.00024
F6 0.00054 0.00008 0.00053
S1 -0.00068 0.00006 0.00037
S2 -0.00028 -0.00049 0.00072
S3 0.00041 -0.00015 0.00198
S4 0.00103 0.00068 -0.00035
S5 0.00109 0.00045 -0.00144
S6 -0.00014 -0.00052 0.00042
S7 -0.00030 0.00013 -0.00265
S8 0.00065 0.00058 -0.00037
S9 -0.00185 0.00206 0.00767
S10 0.03626 0.06048 0.08735
S11 -0.02276 -0.04140 0.06889
S12 0.06641 0.00040 0.08595
S13 -0.00089 -0.00247 0.00642
S14 0.00047 0.00054 0.00097
S15 -0.00121 0.00120 0.00008
S16 -0.00041 -0.00131 0.00099
S17 0.00007 -0.00124 -0.00007
S18 0.00117 -0.00040 0.00028
S19 -0.00023 0.00009 0.00315
S20 -0.03795 0.00110 0.07209
S21 0.00076 -0.00397 0.00454
S22 -0.02589 0.05641 0.07750
S23 0.03211 -0.04784 0.07786
S24 0.00103 0.00428 0.00495
Sb1 -0.00054 -0.00010 -0.00028
Sb2 -0.00029 -0.00037 -0.00162
Sb3 0.00053 0.00039 0.00186
Sb4 0.00015 0.00002 -0.00083
Sb5 -0.00065 0.00122 0.00189
Sb6 -0.00038 -0.00009 -0.00144
W1 0.00005 0.00593 -0.02308
W2 -0.00105 0.00452 -0.00603
W3 0.00149 0.00035 0.00121
W4 -0.05753 -0.03694 -0.44305
W5 0.00601 -0.00242 -0.02145
W6 0.00287 -0.00097 -0.00643

W4 moved by -0.00206 -0.00134 -0.01480
F1 0.00027 0.00024 0.00015
F2 0.00074 -0.00043 -0.00006
F3 -0.00030 0.00025 -0.00043
F4 0.00008 -0.00060 -0.00107
F5 -0.00062 0.00061 -0.00051
F6 0.00020 0.00010 -0.00030
S1 -0.00068 0.00116 -0.00132
S2 -0.00027 0.00000 -0.00011
S3 0.00045 0.00033 0.00083
S4 0.00147 0.00015 0.00023
S5 0.00018 0.00081 -0.00133
S6 -0.00061 -0.00140 0.00211
S7 -0.00072 0.00084 -0.00169
S8 0.00037 0.00049 -0.00146
S9 0.00178 -0.00320 -0.00432
S10 -0.03779 -0.06307 -0.08762
S11 0.02101 0.04075 -0.06978
S12 -0.06314 -0.00092 -0.08604
S13 0.00102 0.00224 -0.00377
S14 -0.00108 0.00018 -0.00348
S15 -0.00136 0.00078 0.00049
S16 -0.00050 -0.00153 -0.00032
S17 -0.00005 -0.00084 -0.00119
S18 0.00122 -0.00100 0.00029
S19 0.00060 -0.00012 -0.00142
S20 0.04061 -0.00156 -0.07113
S21 0.00024 0.00442 -0.00688
S22 0.02483 -0.05244 -0.07876
S23 -0.03414 0.04984 -0.07799
S24 -0.00095 -0.00420 -0.00678
Sb1 -0.00047 -0.00023 0.00179
Sb2 -0.00088 0.00029 -0.00043
Sb3 0.00008 -0.00034 0.00312
Sb4 0.00075 -0.00086 -0.00061
Sb5 0.00029 0.00038 0.00127
Sb6 -0.00020 -0.00011 0.00047
W1 -0.00055 -0.00634 0.02227
W2 0.00123 -0.00418 0.00598
W3 -0.00137 -0.00092 -0.00140
W4 0.05756 0.03681 0.44307
W5 -0.00658 0.00297 0.02148
W6 -0.00272 0.00066 0.00661

W5 moved by 0.01500 -0.00001 0.00000
F1 0.00010 0.00032 0.00060
F2 0.00075 -0.00050 0.00009
F3 -0.00013 0.00029 0.00004
F4 -0.00010 -0.00056 -0.00063
F5 -0.00060 0.00047 -0.00038
F6 0.00039 0.00009 0.00015
S1 -0.00078 0.00051 -0.00013
S2 -0.00022 -0.00024 0.00028
S3 0.00047 0.00002 0.00141
S4 0.00117 0.00083 -0.00036
S5 0.00058 0.00062 -0.00165
S6 0.00004 -0.00084 0.00133
S7 -0.00034 0.00042 -0.00237
S8 0.00042 0.00055 -0.00092
S9 0.00102 -0.00050 0.00175
S10 -0.00267 -0.00580 0.00035
S11 -0.00337 -0.00596 -0.00019
S12 0.04037 0.02549 -0.03042
S13 0.04037 -0.02574 0.03045
S14 -0.00332 0.00658 -0.00006
S15 -0.00134 0.00112 0.00041
S16 -0.00045 -0.00147 0.00022
S17 -0.00004 -0.00100 -0.00076
S18 0.00146 -0.00081 0.00036
S19 -0.00269 0.00612 -0.00039
S20 0.04103 0.02481 0.02977
S21 0.00141 0.00020 -0.00131
S22 0.09167 0.00086 0.05356
S23 0.09305 -0.00006 -0.05741
S24 0.04042 -0.02584 -0.03035
Sb1 -0.00048 -0.00019 0.00076
Sb2 -0.00045 -0.00032 -0.00105
Sb3 0.00009 -0.00024 0.00275
Sb4 0.00026 -0.00038 -0.00027
Sb5 -0.00075 0.00097 0.00195
Sb6 -0.00027 -0.00004 -0.00057
W1 0.00802 -0.01935 -0.00017
W2 0.02162 -0.03280 0.00059
W3 0.00821 0.01891 0.00007
W4 0.02251 0.03147 0.00034
W5 -0.40811 0.00178 0.00197
W6 0.01074 0.00020 0.00017

W5 moved by -0.01500 0.00001 0.00000
F1 0.00013 0.00024 0.00055
F2 0.00075 -0.00072 0.00023
F3 -0.00013 0.00019 0.00002
F4 -0.00003 -0.00054 -0.00073
F5 -0.00060 0.00058 -0.00036
F6 0.00035 0.00010 0.00007
S1 -0.00058 0.00070 -0.00081
S2 -0.00033 -0.00026 0.00035
S3 0.00040 0.00015 0.00141
S4 0.00134 0.00000 0.00023
S5 0.00070 0.00064 -0.00115
S6 -0.00079 -0.00108 0.00119
S7 -0.00068 0.00055 -0.00191
S8 0.00060 0.00052 -0.00090
S9 -0.00106 -0.00061 0.00176
S10 0.00309 0.00675 0.00281
S11 0.00247 0.00689 -0.00232
S12 -0.04155 -0.02729 0.02845
S13 -0.04092 0.02681 -0.02914
S14 0.00261 -0.00588 -0.00247
S15 -0.00122 0.00085 0.00016
S16 -0.00046 -0.00136 0.00044
S17 0.00006 -0.00107 -0.00051
S18 0.00093 -0.00059 0.00022
S19 0.00296 -0.00614 0.00219
S20 -0.04080 -0.02656 -0.02855
S21 -0.00046 0.00021 -0.00118
S22 -0.08796 0.00056 -0.05382
S23 -0.09034 -0.00038 0.05606
S24 -0.04109 0.02719 0.02981
Sb1 -0.00053 -0.00013 0.00076
Sb2 -0.00071 0.00023 -0.00100
Sb3 0.00052 0.00027 0.00224
Sb4 0.00063 -0.00046 -0.00118
Sb5 0.00038 0.00062 0.00125
Sb6 -0.00030 -0.00017 -0.00039
W1 -0.00850 0.01939 -0.00052
W2 -0.02109 0.03362 -0.00075
W3 -0.00829 -0.01951 -0.00026
W4 -0.02202 -0.03264 -0.00043
W5 0.40346 -0.00165 -0.00180
W6 -0.01090 -0.00004 -0.00003

W5 moved by 0.00005 0.01500 0.00000
F1 0.00010 0.00031 0.00063
F2 0.00075 -0.00063 0.00017
F3 -0.00011 0.00025 0.00008
F4 -0.00009 -0.00053 -0.00059
F5 -0.00060 0.00050 -0.00036
F6 0.00039 0.00010 0.00018
S1 -0.00044 0.00042 -0.00071
S2 -0.00031 -0.00032 0.00033
S3 0.00044 0.00009 0.00117
S4 0.00130 0.00013 -0.00002
S5 0.00064 0.00060 -0.00145
S6 -0.00058 -0.00103 0.00125
S7 -0.00056 0.00075 -0.00221
S8 0.00051 0.00080 -0.00033
S9 -0.00001 0.00176 0.00170
S10 -0.00428 0.00226 0.00409
S11 -0.00492 0.00216 -0.00377
S12 0.02699 0.07178 -0.05214
S13 -0.02814 0.07374 -0.05239
S14 0.00435 0.00184 0.00109
S15 -0.00122 0.00063 -0.00006
S16 -0.00051 -0.00132 0.00054
S17 -0.00010 -0.00112 -0.00063
S18 0.00097 -0.00065 0.00051
S19 0.00498 0.00168 -0.00167
S20 0.02701 0.06950 0.05121
S21 0.00043 0.00295 -0.00113
S22 0.00097 0.01788 -0.00099
S23 0.00042 0.01699 0.00052
S24 -0.02806 0.07515 0.05250
Sb1 -0.00053 -0.00019 0.00059
Sb2 -0.00057 0.00003 -0.00096
Sb3 0.00020 0.00005 0.00253
Sb4 0.00033 -0.00013 -0.00065
Sb5 -0.00015 0.00105 0.00129
Sb6 -0.00032 -0.00013 -0.00063
W1 0.01819 0.01767 -0.00036
W2 0.03050 0.01648 -0.00002
W3 -0.01917 0.01955 -0.00009
W4 -0.03107 0.01625 0.00007
W5 0.00231 -0.41274 0.00072
W6 -0.00003 0.00539 0.00000

W5 moved by -0.00005 -0.01500 0.00000
F1 0.00013 0.00025 0.00053
F2 0.00074 -0.00059 0.00016
F3 -0.00015 0.00023 -0.00001
F4 -0.00005 -0.00057 -0.00076
F5 -0.00061 0.00055 -0.00038
F6 0.00035 0.00008 0.00004
S1 -0.00090 0.00078 -0.00024
S2 -0.00024 -0.00018 0.00030
S3 0.00042 0.00009 0.00165
S4 0.00121 0.00069 -0.00009
S5 0.00064 0.00066 -0.00134
S6 -0.00017 -0.00090 0.00127
S7 -0.00046 0.00022 -0.00206
S8 0.00052 0.00026 -0.00150
S9 -0.00002 -0.00287 0.00165
S10 0.00488 -0.00130 -0.00098
S11 0.00419 -0.00123 0.00131
S12 -0.02894 -0.07462 0.05162
S13 0.02687 -0.07168 0.05229
S14 -0.00488 -0.00115 -0.00357
S15 -0.00135 0.00134 0.00063
S16 -0.00040 -0.00152 0.00013
S17 0.00012 -0.00095 -0.00064
S18 0.00142 -0.00075 0.00007
S19 -0.00451 -0.00171 0.00342
S20 -0.02748 -0.07218 -0.05135
S21 0.00053 -0.00254 -0.00120
S22 0.00040 -0.01646 -0.00229
S23 -0.00005 -0.01744 0.00123
S24 0.02664 -0.07274 -0.05158
Sb1 -0.00049 -0.00013 0.00092
Sb2 -0.00060 -0.00011 -0.00108
Sb3 0.00042 -0.00002 0.00245
Sb4 0.00056 -0.00071 -0.00080
Sb5 -0.00021 0.00054 0.00191
Sb6 -0.00026 -0.00007 -0.00033
W1 -0.01899 -0.01934 -0.00033
W2 -0.03064 -0.01612 -0.00014
W3 0.01873 -0.01841 -0.00011
W4 0.03086 -0.01694 -0.00016
W5 0.00192 0.41277 -0.00076
W6 -0.00012 -0.00523 0.00014

W5 moved by 0.00206 0.00134 0.01480
F1 -0.00012 0.00027 0.00098
F2 0.00077 -0.00046 0.00032
F3 0.00017 0.00013 0.00051
F4 -0.00031 -0.00055 -0.00029
F5 -0.00058 0.00061 -0.00011
F6 0.00063 0.00003 0.00052
S1 -0.00054 0.00050 0.00056
S2 -0.00029 -0.00032 0.00043
S3 0.00045 -0.00001 0.00201
S4 0.00079 0.00069 0.00002
S5 0.00070 0.00067 -0.00111
S6 -0.00082 -0.00136 0.00202
S7 -0.00035 0.00051 -0.00159
S8 0.00036 0.00042 -0.00121
S9 -0.00042 -0.00039 0.00405
S10 -0.00143 0.00327 0.00731
S11 -0.00037 -0.00380 0.00439
S12 -0.02068 -0.04228 0.06841
S13 0.03178 -0.04863 0.07888
S14 0.00056 0.00467 0.00492
S15 -0.00153 0.00096 0.00022
S16 -0.00016 -0.00143 0.00052
S17 0.00010 -0.00075 -0.00116
S18 0.00124 -0.00036 0.00080
S19 -0.00058 -0.00241 0.00627
S20 0.03616 0.05910 0.08619
S21 0.00110 0.00050 0.00113
S22 0.06578 0.00276 0.08559
S23 -0.04179 0.00119 0.07226
S24 -0.02625 0.05618 0.07998
Sb1 -0.00063 -0.00022 -0.00024
Sb2 -0.00085 -0.00030 -0.00130
Sb3 0.00010 0.00003 0.00247
Sb4 0.00053 -0.00042 -0.00092
Sb5 0.00072 0.00083 0.00197
Sb6 -0.00029 -0.00011 -0.00144
W1 0.00245 -0.00151 -0.00747
W2 0.00632 -0.00317 -0.02223
W3 -0.00082 0.00446 -0.00696
W4 0.00064 0.00599 -0.02161
W5 -0.05406 -0.03591 -0.44643
W6 0.00148 0.00058 0.00133

W5 moved by -0.00206 -0.00134 -0.01480
F1 0.00035 0.00029 0.00018
F2 0.00072 -0.00076 0.00001
F3 -0.00043 0.00035 -0.00044
F4 0.00017 -0.00054 -0.00105
F5 -0.00063 0.00044 -0.00064
F6 0.00011 0.00016 -0.00029
S1 -0.00082 0.00073 -0.00151
S2 -0.00026 -0.00018 0.00019
S3 0.00042 0.00018 0.00082
S4 0.00172 0.00014 -0.00014
S5 0.00058 0.00059 -0.00169
S6 0.00007 -0.00057 0.00050
S7 -0.00066 0.00046 -0.00266
S8 0.00066 0.00064 -0.00060
S9 0.00032 -0.00075 -0.00075
S10 0.00198 -0.00237 -0.00417
S11 -0.00035 0.00474 -0.00689
S12 0.01923 0.04021 -0.07011
S13 -0.03314 0.05092 -0.07865
S14 -0.00108 -0.00394 -0.00742
S15 -0.00104 0.00100 0.00033
S16 -0.00075 -0.00141 0.00015
S17 -0.00008 -0.00131 -0.00012
S18 0.00115 -0.00103 -0.00021
S19 0.00098 0.00239 -0.00448
S20 -0.03730 -0.06302 -0.08700
S21 -0.00018 -0.00007 -0.00346
S22 -0.06156 -0.00134 -0.08620
S23 0.04306 -0.00162 -0.07162
S24 0.02475 -0.05353 -0.07934
Sb1 -0.00039 -0.00011 0.00173
Sb2 -0.00032 0.00021 -0.00075
Sb3 0.00051 -0.00002 0.00250
Sb4 0.00036 -0.00043 -0.00052
Sb5 -0.00108 0.00075 0.00129
Sb6 -0.00029 -0.00009 0.00046
W1 -0.00247 0.00106 0.00682
W2 -0.00663 0.00347 0.02202
W3 0.00119 -0.00456 0.00687
W4 -0.00112 -0.00665 0.02144
W5 0.05383 0.03599 0.44655
W6 -0.00155 -0.00041 -0.00118

W6 moved by 0.01500 -0.00001 0.00000
F1 0.00017 0.00028 0.00050
F2 0.00074 -0.00057 0.00016
F3 -0.00018 0.00025 -0.00004
F4 -0.00003 -0.00058 -0.00073
F5 -0.00060 0.00045 -0.00032
F6 0.00034 0.00004 0.00006
S1 -0.00066 0.00058 -0.00043
S2 -0.00022 -0.00040 0.00056
S3 0.00031 0.00019 0.00157
S4 0.00129 0.00028 -0.00008
S5 0.00054 0.00028 -0.00121
S6 -0.00031 -0.00088 0.00138
S7 -0.00050 0.00057 -0.00215
S8 0.00060 0.00063 -0.00085
S9 0.08987 -0.00095 -0.05353
S10 0.03978 -0.02500 0.03051
S11 0.03943 -0.02471 -0.03036
S12 -0.00296 0.00584 -0.00005
S13 -0.00314 -0.00635 0.00005
S14 0.04030 0.02579 -0.03042
S15 -0.00114 0.00062 0.00070
S16 -0.00038 -0.00140 0.00027
S17 -0.00001 -0.00101 -0.00054
S18 0.00172 -0.00067 -0.00036
S19 0.04039 0.02523 0.02988
S20 -0.00239 0.00597 -0.00008
S21 0.09155 -0.00004 0.05568
S22 0.00133 0.00057 -0.00190
S23 0.00090 -0.00028 0.00103
S24 -0.00294 -0.00609 0.00041
Sb1 -0.00051 -0.00020 0.00094
Sb2 -0.00037 0.00015 -0.00125
Sb3 0.00021 0.00032 0.00260
Sb4 0.00113 -0.00028 -0.00186
Sb5 0.00000 0.00077 0.00112
Sb6 -0.00032 -0.00009 -0.00040
W1 0.02287 -0.03151 -0.00101
W2 0.00765 -0.01909 -0.00006
W3 0.02216 0.03113 -0.00107
W4 0.00768 0.01901 -0.00003
W5 0.01058 0.00008 0.00006
W6 -0.40486 0.00108 0.00127

W6 moved by -0.01500 0.00001 0.00000
F1 0.00006 0.00028 0.00065
F2 0.00075 -0.00065 0.00017
F3 -0.00008 0.00024 0.00010
F4 -0.00011 -0.00051 -0.00062
F5 -0.00060 0.00059 -0.00042
F6 0.00039 0.00014 0.00015
S1 -0.00070 0.00063 -0.00053
S2 -0.00032 -0.00010 0.00007
S3 0.00056 0.00000 0.00123
S4 0.00122 0.00055 -0.00004
S5 0.00075 0.00097 -0.00157
S6 -0.00044 -0.00106 0.00115
S7 -0.00052 0.00041 -0.00215
S8 0.00042 0.00043 -0.00096
S9 -0.08676 -0.00017 0.05345
S10 -0.03991 0.02723 -0.02871
S11 -0.04091 0.02691 0.02920
S12 0.00234 -0.00634 -0.00325
S13 0.00314 0.00614 0.00260
S14 -0.04159 -0.02638 0.02925
S15 -0.00142 0.00135 -0.00012
S16 -0.00053 -0.00144 0.00039
S17 0.00003 -0.00106 -0.00072
S18 0.00068 -0.00074 0.00092
S19 -0.04068 -0.02654 -0.02940
S20 0.00317 -0.00643 0.00263
S21 -0.08733 0.00046 -0.05450
S22 -0.00087 0.00084 -0.00201
S23 -0.00143 -0.00018 0.00133
S24 0.00283 0.00616 -0.00227
Sb1 -0.00050 -0.00013 0.00059
Sb2 -0.00079 -0.00021 -0.00080
Sb3 0.00041 -0.00028 0.00239
Sb4 -0.00023 -0.00057 0.00042
Sb5 -0.00036 0.00081 0.00206
Sb6 -0.00026 -0.00012 -0.00055
W1 -0.02251 0.03247 0.00032
W2 -0.00792 0.01900 -0.00010
W3 -0.02141 -0.03264 0.00086
W4 -0.00807 -0.01925 -0.00004
W5 -0.01106 0.00006 0.00001
W6 0.40057 -0.00090 -0.00119

W6 moved by 0.00005 0.01500 0.00000
F1 0.00009 0.00031 0.00065
F2 0.00075 -0.00057 0.00021
F3 -0.00010 0.00026 0.00010
F4 -0.00011 -0.00053 -0.00058
F5 -0.00058 0.00044 -0.00037
F6 0.00042 0.00007 0.00019
S1 -0.00089 0.00064 -0.00029
S2 -0.00041 -0.00036 0.00026
S3 0.00033 0.00006 0.00106
S4 0.00135 0.00019 -0.00035
S5 0.00058 0.00040 -0.00115
S6 -0.00040 -0.00091 0.00120
S7 -0.00053 0.00058 -0.00235
S8 0.00057 0.00051 -0.00065
S9 0.00055 0.01607 0.00149
S10 -0.02768 0.07434 -0.05128
S11 -0.02799 0.07338 0.05138
S12 0.00456 0.00175 0.00100
S13 -0.00469 0.00135 0.00373
S14 0.02659 0.07191 -0.05215
S15 -0.00142 0.00079 0.00032
S16 -0.00047 -0.00113 0.00076
S17 -0.00002 -0.00111 -0.00060
S18 0.00148 -0.00088 0.00046
S19 0.02698 0.07164 0.05085
S20 0.00525 0.00126 -0.00146
S21 0.00109 0.01713 -0.00101
S22 0.00023 0.00307 -0.00187
S23 -0.00030 0.00254 0.00103
S24 -0.00472 0.00186 -0.00346
Sb1 -0.00052 -0.00023 0.00061
Sb2 -0.00075 0.00008 -0.00100
Sb3 0.00032 0.00019 0.00251
Sb4 0.00042 -0.00036 -0.00095
Sb5 -0.00029 0.00116 0.00172
Sb6 -0.00034 -0.00008 -0.00073
W1 0.03103 0.01630 -0.00001
W2 0.01868 0.01750 -0.00014
W3 -0.03154 0.01582 0.00001
W4 -0.01919 0.01889 0.00013
W5 -0.00007 0.00538 0.00004
W6 0.00174 -0.40973 0.00065

W6 moved by -0.00005 -0.01500 0.00000
F1 0.00014 0.00026 0.00050
F2 0.00074 -0.00065 0.00011
F3 -0.00016 0.00022 -0.00004
F4 -0.00002 -0.00057 -0.00078
F5 -0.00063 0.00061 -0.00038
F6 0.00031 0.00011 0.00002
S1 -0.00046 0.00057 -0.00067
S2 -0.00014 -0.00014 0.00035
S3 0.00053 0.00012 0.00173
S4 0.00115 0.00064 0.00023
S5 0.00071 0.00086 -0.00163
S6 -0.00035 -0.00102 0.00133
S7 -0.00049 0.00040 -0.00195
S8 0.00045 0.00055 -0.00117
S9 0.00030 -0.01719 0.00135
S10 0.02681 -0.07107 0.05170
S11 0.02581 -0.07021 -0.05118
S12 -0.00500 -0.00226 -0.00424
S13 0.00487 -0.00156 -0.00113
S14 -0.02860 -0.07348 0.05238
S15 -0.00114 0.00120 0.00024
S16 -0.00044 -0.00171 -0.00010
S17 0.00004 -0.00097 -0.00066
S18 0.00091 -0.00053 0.00011
S19 -0.02798 -0.07394 -0.05178
S20 -0.00428 -0.00173 0.00395
S21 0.00075 -0.01671 -0.00082
S22 0.00024 -0.00166 -0.00188
S23 -0.00023 -0.00300 0.00116
S24 0.00478 -0.00178 0.00165
Sb1 -0.00049 -0.00009 0.00092
Sb2 -0.00041 -0.00015 -0.00104
Sb3 0.00030 -0.00016 0.00248
Sb4 0.00047 -0.00049 -0.00048
Sb5 -0.00008 0.00042 0.00146
Sb6 -0.00024 -0.00013 -0.00022
W1 -0.03132 -0.01581 -0.00068
W2 -0.01931 -0.01930 0.00000
W3 0.03162 -0.01687 -0.00020
W4 0.01847 -0.01743 -0.00021
W5 -0.00038 -0.00524 0.00003
W6 0.00278 0.40987 -0.00045

W6 moved by 0.00206 0.00134 0.01480
F1 0.00000 0.00030 0.00088
F2 0.00076 -0.00067 0.00029
F3 -0.00001 0.00020 0.00032
F4 -0.00014 -0.00051 -0.00039
F5 -0.00059 0.00047 -0.00012
F6 0.00045 0.00011 0.00043
S1 -0.00048 0.00063 -0.00015
S2 -0.00037 -0.00041 0.00074
S3 0.00002 0.00032 0.00103
S4 0.00110 0.00066 0.00025
S5 0.00027 0.00117 -0.00225
S6 -0.00023 -0.00104 0.00180
S7 -0.00052 0.00031 -0.00194
S8 0.00049 0.00075 -0.00038
S9 -0.03870 0.00124 0.07130
S10 0.03152 -0.04715 0.07787
S11 -0.02696 0.05558 0.07868
S12 0.00106 0.00400 0.00447
S13 -0.00164 0.00261 0.00713
S14 -0.02167 -0.04206 0.06996
S15 -0.00138 0.00070 0.00054
S16 -0.00040 -0.00130 0.00063
S17 -0.00012 -0.00123 -0.00031
S18 0.00143 -0.00090 -0.00075
S19 0.03594 0.05933 0.08588
S20 -0.00041 -0.00263 0.00640
S21 0.06693 0.00166 0.08728
S22 0.00095 0.00091 0.00047
S23 -0.00076 0.00001 0.00344
S24 0.00017 -0.00398 0.00490
Sb1 -0.00054 -0.00014 0.00003
Sb2 -0.00059 0.00060 -0.00155
Sb3 0.00054 -0.00037 0.00227
Sb4 0.00014 -0.00030 -0.00081
Sb5 -0.00024 0.00087 0.00072
Sb6 -0.00035 -0.00023 -0.00121
W1 0.00513 -0.00217 -0.02226
W2 0.00311 -0.00128 -0.00686
W3 -0.00066 0.00483 -0.02299
W4 -0.00044 0.00442 -0.00651
W5 0.00141 0.00047 0.00129
W6 -0.05419 -0.03582 -0.44053

W6 moved by -0.00206 -0.00134 -0.01480
F1 0.00023 0.00027 0.00027
F2 0.00074 -0.00055 0.00004
F3 -0.00025 0.00028 -0.00026
F4 0.00001 -0.00059 -0.00096
F5 -0.00061 0.00057 -0.00062
F6 0.00029 0.00007 -0.00020
S1 -0.00087 0.00057 -0.00081
S2 -0.00017 -0.00009 -0.00011
S3 0.00084 -0.00013 0.00179
S4 0.00141 0.00018 -0.00036
S5 0.00103 0.00007 -0.00052
S6 -0.00051 -0.00090 0.00074
S7 -0.00050 0.00068 -0.00237
S8 0.00054 0.00032 -0.00144
S9 0.04041 -0.00234 -0.06956
S10 -0.03242 0.05055 -0.07711
S11 0.02471 -0.05217 -0.07873
S12 -0.00148 -0.00447 -0.00774
S13 0.00177 -0.00287 -0.00450
S14 0.02012 0.04117 -0.07084
S15 -0.00118 0.00127 0.00003
S16 -0.00051 -0.00155 0.00004
S17 0.00014 -0.00085 -0.00095
S18 0.00096 -0.00051 0.00131
S19 -0.03759 -0.06285 -0.08745
S20 0.00133 0.00216 -0.00385
S21 -0.06230 -0.00125 -0.08651
S22 -0.00052 0.00052 -0.00423
S23 0.00015 -0.00048 -0.00129
S24 -0.00011 0.00407 -0.00675
Sb1 -0.00047 -0.00018 0.00148
Sb2 -0.00057 -0.00066 -0.00051
Sb3 0.00008 0.00042 0.00271
Sb4 0.00075 -0.00055 -0.00061
Sb5 -0.00013 0.00071 0.00245
Sb6 -0.00023 0.00002 0.00025
W1 -0.00561 0.00262 0.02151
W2 -0.00295 0.00071 0.00677
W3 0.00051 -0.00585 0.02271
W4 0.00052 -0.00419 0.00655
W5 -0.00179 -0.00034 -0.00121
W6 0.05428 0.03611 0.44085
```

### The stretched cell

Its vectors, as rows in Å, are:

```
 5.5215  -0.0006  -0.0060
 0.0343   9.4447   0.0053
 2.4119   1.5847  17.6689
```

It returned this stress in GPa, positive in tension:

```
 0.2515  -0.0004  -0.0006
-0.0004   0.2505  -0.0001
-0.0006  -0.0001   0.2448
```

So its pressure is -0.2486 GPa from the relaxed cell's -0.0003, at a volume +1.20% from it. The largest force left on an atom is 2.4 meV/Å. Its displaced cells returned these forces in eV/Å, with the shifts in Å:

```
at rest
F1 0.00008 0.00023 0.00042
F2 0.00074 -0.00062 0.00012
F3 -0.00011 0.00023 0.00016
F4 -0.00003 -0.00050 -0.00052
F5 -0.00059 0.00053 -0.00033
F6 0.00036 0.00010 -0.00002
S1 -0.00063 0.00065 -0.00047
S2 -0.00027 -0.00022 0.00022
S3 0.00042 0.00008 0.00136
S4 0.00119 0.00039 -0.00011
S5 0.00060 0.00068 -0.00131
S6 -0.00034 -0.00102 0.00117
S7 -0.00050 0.00050 -0.00211
S8 0.00051 0.00049 -0.00094
S9 -0.00002 -0.00054 0.00157
S10 0.00027 0.00043 0.00144
S11 -0.00045 0.00045 -0.00115
S12 -0.00030 -0.00020 -0.00151
S13 0.00006 -0.00012 0.00122
S14 -0.00035 0.00036 -0.00116
S15 -0.00121 0.00101 0.00032
S16 -0.00045 -0.00137 0.00036
S17 0.00001 -0.00106 -0.00053
S18 0.00115 -0.00074 0.00027
S19 0.00021 -0.00002 0.00082
S20 0.00045 -0.00024 0.00117
S21 0.00040 0.00020 -0.00113
S22 0.00015 0.00070 -0.00175
S23 -0.00027 -0.00021 0.00105
S24 -0.00006 0.00004 -0.00086
Sb1 -0.00051 -0.00011 0.00071
Sb2 -0.00059 0.00007 -0.00090
Sb3 0.00032 -0.00009 0.00237
Sb4 0.00048 -0.00051 -0.00058
Sb5 -0.00021 0.00088 0.00146
Sb6 -0.00029 -0.00015 -0.00043
W1 -0.00010 0.00001 -0.00035
W2 -0.00002 -0.00006 -0.00006
W3 0.00008 -0.00027 -0.00009
W4 -0.00006 -0.00011 -0.00002
W5 -0.00015 0.00007 0.00005
W6 0.00000 0.00008 0.00007

F1 moved by 0.01500 0.00000 -0.00002
F1 -0.12665 0.00251 0.10359
F2 0.00149 -0.00979 -0.00160
F3 0.03146 0.00115 0.00066
F4 -0.00305 -0.00245 0.00211
F5 -0.00178 -0.00779 0.00288
F6 0.00422 0.00268 0.00632
S1 -0.00026 0.00166 -0.00251
S2 -0.00025 -0.00039 0.00020
S3 0.00059 0.00012 0.00132
S4 0.00096 -0.00040 0.00091
S5 0.00065 -0.00032 -0.00129
S6 -0.00021 -0.00061 -0.00012
S7 -0.00011 0.00073 -0.00207
S8 0.00208 0.00072 -0.00216
S9 -0.00001 -0.00054 0.00161
S10 0.00023 0.00040 0.00150
S11 -0.00040 0.00044 -0.00103
S12 -0.00034 -0.00021 -0.00143
S13 0.00009 -0.00012 0.00137
S14 -0.00031 0.00037 -0.00105
S15 -0.00110 0.00077 0.00101
S16 0.00215 -0.00282 -0.00118
S17 0.00124 -0.00088 -0.00093
S18 0.00061 -0.00068 0.00016
S19 0.00020 0.00005 0.00092
S20 0.00050 -0.00026 0.00129
S21 0.00036 0.00019 -0.00098
S22 0.00015 0.00069 -0.00174
S23 -0.00032 -0.00020 0.00123
S24 -0.00005 0.00008 -0.00074
Sb1 0.09481 0.00042 -0.10034
Sb2 -0.00369 -0.00018 -0.00008
Sb3 -0.00008 0.00161 0.00082
Sb4 0.00124 0.00134 0.00104
Sb5 0.00067 0.00138 0.00271
Sb6 -0.00483 0.01058 -0.01102
W1 -0.00014 0.00004 -0.00053
W2 -0.00003 -0.00003 -0.00020
W3 0.00007 -0.00026 -0.00028
W4 -0.00003 -0.00010 -0.00016
W5 -0.00016 0.00005 -0.00016
W6 0.00005 0.00006 -0.00004

F1 moved by -0.01500 0.00000 0.00002
F1 0.13235 -0.00243 -0.11002
F2 0.00001 0.00864 0.00191
F3 -0.03232 -0.00067 -0.00012
F4 0.00292 0.00155 -0.00316
F5 0.00058 0.00869 -0.00349
F6 -0.00346 -0.00244 -0.00631
S1 -0.00101 -0.00036 0.00154
S2 -0.00029 -0.00006 0.00024
S3 0.00026 0.00003 0.00139
S4 0.00142 0.00118 -0.00113
S5 0.00055 0.00169 -0.00133
S6 -0.00047 -0.00141 0.00243
S7 -0.00087 0.00028 -0.00214
S8 -0.00106 0.00024 0.00025
S9 -0.00002 -0.00053 0.00152
S10 0.00031 0.00045 0.00139
S11 -0.00049 0.00046 -0.00126
S12 -0.00026 -0.00019 -0.00159
S13 0.00002 -0.00011 0.00107
S14 -0.00038 0.00035 -0.00127
S15 -0.00132 0.00124 -0.00036
S16 -0.00297 0.00005 0.00187
S17 -0.00122 -0.00123 -0.00013
S18 0.00168 -0.00080 0.00038
S19 0.00022 -0.00008 0.00072
S20 0.00041 -0.00021 0.00106
S21 0.00045 0.00021 -0.00128
S22 0.00014 0.00071 -0.00175
S23 -0.00023 -0.00023 0.00088
S24 -0.00007 -0.00001 -0.00097
Sb1 -0.10087 -0.00061 0.10889
Sb2 0.00250 0.00027 -0.00168
Sb3 0.00071 -0.00180 0.00390
Sb4 -0.00027 -0.00234 -0.00219
Sb5 -0.00107 0.00039 0.00021
Sb6 0.00437 -0.01060 0.00997
W1 -0.00006 -0.00001 -0.00017
W2 0.00000 -0.00009 0.00008
W3 0.00009 -0.00028 0.00009
W4 -0.00009 -0.00013 0.00013
W5 -0.00013 0.00008 0.00026
W6 -0.00005 0.00010 0.00019

F1 moved by 0.00005 0.01500 0.00001
F1 0.00168 -0.04167 0.01041
F2 -0.01170 0.00379 0.01528
F3 -0.00274 -0.00388 0.00024
F4 -0.00203 0.01133 -0.00616
F5 0.00044 0.00918 -0.00211
F6 -0.00277 -0.00152 -0.00418
S1 -0.00044 0.00091 -0.00036
S2 -0.00002 0.00005 0.00039
S3 0.00029 -0.00020 0.00106
S4 0.00114 0.00037 0.00022
S5 0.00070 0.00098 -0.00141
S6 -0.00066 0.00092 -0.00071
S7 -0.00040 0.00052 -0.00186
S8 -0.00145 0.00225 0.00204
S9 -0.00002 -0.00054 0.00156
S10 0.00027 0.00043 0.00144
S11 -0.00046 0.00046 -0.00115
S12 -0.00026 -0.00019 -0.00146
S13 0.00005 -0.00012 0.00123
S14 -0.00035 0.00036 -0.00115
S15 -0.00126 0.00232 -0.00051
S16 0.00045 -0.00229 0.00010
S17 0.00199 0.00020 -0.00232
S18 0.00156 -0.00090 0.00051
S19 0.00021 -0.00002 0.00082
S20 0.00045 -0.00023 0.00117
S21 0.00041 0.00018 -0.00115
S22 0.00013 0.00070 -0.00182
S23 -0.00027 -0.00021 0.00104
S24 -0.00006 0.00003 -0.00088
Sb1 0.01283 0.02489 -0.01842
Sb2 -0.00240 -0.00168 0.00241
Sb3 -0.00004 -0.00252 0.00260
Sb4 0.00057 -0.00023 -0.00070
Sb5 0.00039 -0.00192 0.00214
Sb6 0.00400 -0.00148 0.00213
W1 -0.00009 0.00001 -0.00034
W2 -0.00001 -0.00009 -0.00006
W3 0.00006 -0.00028 -0.00013
W4 -0.00009 -0.00009 0.00002
W5 -0.00012 0.00009 0.00004
W6 0.00000 0.00010 0.00009

F1 moved by -0.00005 -0.01500 -0.00001
F1 -0.00246 0.04250 -0.00913
F2 0.01285 -0.00478 -0.01469
F3 0.00269 0.00434 0.00014
F4 0.00206 -0.01292 0.00550
F5 -0.00166 -0.00827 0.00149
F6 0.00357 0.00179 0.00429
S1 -0.00083 0.00041 -0.00062
S2 -0.00053 -0.00051 0.00007
S3 0.00056 0.00036 0.00164
S4 0.00124 0.00039 -0.00043
S5 0.00051 0.00037 -0.00120
S6 -0.00001 -0.00295 0.00303
S7 -0.00058 0.00048 -0.00235
S8 0.00251 -0.00135 -0.00400
S9 -0.00002 -0.00053 0.00158
S10 0.00027 0.00042 0.00145
S11 -0.00043 0.00044 -0.00114
S12 -0.00034 -0.00021 -0.00156
S13 0.00006 -0.00012 0.00121
S14 -0.00034 0.00036 -0.00116
S15 -0.00115 -0.00031 0.00118
S16 -0.00129 -0.00052 0.00052
S17 -0.00194 -0.00230 0.00123
S18 0.00073 -0.00058 0.00003
S19 0.00020 -0.00002 0.00082
S20 0.00045 -0.00024 0.00118
S21 0.00040 0.00022 -0.00111
S22 0.00016 0.00070 -0.00167
S23 -0.00028 -0.00022 0.00108
S24 -0.00006 0.00004 -0.00084
Sb1 -0.01306 -0.02488 0.01883
Sb2 0.00121 0.00189 -0.00422
Sb3 0.00068 0.00235 0.00207
Sb4 0.00039 -0.00072 -0.00044
Sb5 -0.00080 0.00369 0.00080
Sb6 -0.00452 0.00097 -0.00316
W1 -0.00011 0.00002 -0.00036
W2 -0.00002 -0.00003 -0.00007
W3 0.00009 -0.00026 -0.00005
W4 -0.00003 -0.00014 -0.00005
W5 -0.00017 0.00005 0.00007
W6 0.00000 0.00006 0.00006

F1 moved by 0.00202 0.00133 0.01480
F1 0.09125 0.00626 -0.13365
F2 -0.00141 0.00590 -0.00106
F3 0.00410 0.00021 -0.01529
F4 0.00199 -0.00548 -0.00389
F5 0.00010 0.00497 -0.00324
F6 -0.00507 -0.00236 -0.00817
S1 -0.00015 0.00007 0.00180
S2 -0.00012 0.00023 -0.00033
S3 0.00032 0.00007 0.00065
S4 0.00133 0.00126 -0.00073
S5 0.00010 0.00175 -0.00175
S6 -0.00051 -0.00172 0.00199
S7 -0.00087 0.00025 -0.00230
S8 -0.00098 0.00060 0.00107
S9 -0.00007 -0.00052 0.00150
S10 0.00039 0.00049 0.00137
S11 -0.00054 0.00048 -0.00135
S12 -0.00019 -0.00018 -0.00163
S13 -0.00002 -0.00010 0.00100
S14 -0.00040 0.00034 -0.00138
S15 -0.00047 0.00212 0.00031
S16 -0.00527 0.00123 0.00844
S17 -0.00088 -0.00183 0.00037
S18 0.00099 -0.00039 -0.00003
S19 0.00024 -0.00011 0.00062
S20 0.00037 -0.00021 0.00095
S21 0.00048 0.00022 -0.00139
S22 0.00009 0.00071 -0.00178
S23 -0.00018 -0.00022 0.00073
S24 -0.00007 -0.00003 -0.00105
Sb1 -0.09214 -0.00076 0.13953
Sb2 0.00207 0.00293 -0.00073
Sb3 0.00042 -0.00162 0.00494
Sb4 0.00064 -0.00373 -0.00209
Sb5 -0.00012 -0.00024 -0.00064
Sb6 0.00474 -0.01027 0.01575
W1 0.00000 -0.00005 -0.00008
W2 0.00004 -0.00009 0.00030
W3 0.00007 -0.00028 0.00020
W4 -0.00011 -0.00016 0.00035
W5 -0.00012 0.00011 0.00038
W6 -0.00006 0.00014 0.00035

F1 moved by -0.00202 -0.00133 -0.01480
F1 -0.08480 -0.00564 0.12983
F2 0.00282 -0.00711 0.00132
F3 -0.00423 0.00029 0.01549
F4 -0.00210 0.00445 0.00286
F5 -0.00128 -0.00386 0.00257
F6 0.00578 0.00253 0.00814
S1 -0.00110 0.00124 -0.00275
S2 -0.00041 -0.00068 0.00076
S3 0.00054 0.00008 0.00208
S4 0.00105 -0.00048 0.00050
S5 0.00110 -0.00038 -0.00087
S6 -0.00017 -0.00031 0.00036
S7 -0.00012 0.00076 -0.00192
S8 0.00200 0.00038 -0.00296
S9 0.00003 -0.00055 0.00164
S10 0.00015 0.00036 0.00151
S11 -0.00035 0.00042 -0.00093
S12 -0.00041 -0.00023 -0.00140
S13 0.00013 -0.00014 0.00144
S14 -0.00029 0.00037 -0.00093
S15 -0.00197 -0.00012 0.00031
S16 0.00442 -0.00397 -0.00750
S17 0.00090 -0.00028 -0.00143
S18 0.00133 -0.00110 0.00058
S19 0.00017 0.00007 0.00102
S20 0.00053 -0.00026 0.00139
S21 0.00033 0.00018 -0.00087
S22 0.00020 0.00069 -0.00172
S23 -0.00037 -0.00021 0.00138
S24 -0.00006 0.00010 -0.00067
Sb1 0.08481 0.00039 -0.13336
Sb2 -0.00328 -0.00286 -0.00109
Sb3 0.00021 0.00142 -0.00021
Sb4 0.00034 0.00272 0.00095
Sb5 -0.00030 0.00200 0.00354
Sb6 -0.00529 0.00992 -0.01676
W1 -0.00020 0.00007 -0.00061
W2 -0.00007 -0.00003 -0.00042
W3 0.00008 -0.00026 -0.00038
W4 -0.00001 -0.00007 -0.00039
W5 -0.00017 0.00002 -0.00027
W6 0.00006 0.00002 -0.00020

F2 moved by 0.01500 0.00000 -0.00002
F1 0.00080 -0.01215 -0.00078
F2 -0.01928 -0.00740 0.00092
F3 0.00163 0.01217 0.00180
F4 -0.00122 0.00055 0.00026
F5 -0.00070 0.00064 -0.00034
F6 -0.00003 -0.00016 -0.00029
S1 -0.00002 0.00040 0.00028
S2 0.00305 -0.00129 -0.00123
S3 0.00041 0.00002 0.00127
S4 0.00255 0.00074 -0.00078
S5 0.00009 0.00093 -0.00096
S6 -0.00051 -0.00100 0.00125
S7 -0.00040 0.00063 -0.00190
S8 0.00068 0.00051 -0.00092
S9 -0.00002 -0.00054 0.00156
S10 0.00026 0.00043 0.00144
S11 -0.00045 0.00045 -0.00116
S12 -0.00030 -0.00020 -0.00151
S13 0.00006 -0.00012 0.00122
S14 -0.00035 0.00036 -0.00116
S15 -0.00116 0.00101 0.00031
S16 -0.00206 -0.00254 0.00076
S17 0.00043 -0.00137 -0.00029
S18 0.00112 -0.00071 0.00033
S19 0.00021 -0.00003 0.00080
S20 0.00045 -0.00023 0.00116
S21 0.00041 0.00020 -0.00114
S22 0.00014 0.00070 -0.00175
S23 -0.00027 -0.00021 0.00102
S24 -0.00006 0.00003 -0.00086
Sb1 0.01846 0.00817 -0.00010
Sb2 -0.00248 0.00036 -0.00150
Sb3 0.00051 0.00017 0.00270
Sb4 -0.00069 -0.00109 -0.00070
Sb5 -0.00032 0.00098 0.00142
Sb6 -0.00070 -0.00009 -0.00080
W1 -0.00009 0.00000 -0.00032
W2 0.00000 -0.00006 -0.00005
W3 0.00008 -0.00028 -0.00007
W4 -0.00007 -0.00012 -0.00001
W5 -0.00015 0.00007 0.00008
W6 -0.00001 0.00009 0.00008

F2 moved by -0.01500 0.00000 0.00002
F1 -0.00068 0.01243 0.00151
F2 0.02062 0.00468 -0.00041
F3 -0.00181 -0.01193 -0.00160
F4 0.00108 -0.00149 -0.00124
F5 -0.00047 0.00046 -0.00033
F6 0.00081 0.00043 0.00029
S1 -0.00122 0.00091 -0.00125
S2 -0.00359 0.00090 0.00173
S3 0.00044 0.00014 0.00144
S4 -0.00019 0.00006 0.00056
S5 0.00110 0.00041 -0.00170
S6 -0.00017 -0.00102 0.00108
S7 -0.00058 0.00037 -0.00231
S8 0.00035 0.00047 -0.00096
S9 -0.00002 -0.00053 0.00157
S10 0.00027 0.00042 0.00144
S11 -0.00044 0.00045 -0.00113
S12 -0.00030 -0.00021 -0.00152
S13 0.00005 -0.00012 0.00122
S14 -0.00034 0.00035 -0.00115
S15 -0.00126 0.00102 0.00033
S16 0.00114 -0.00030 0.00003
S17 -0.00042 -0.00078 -0.00072
S18 0.00118 -0.00077 0.00022
S19 0.00020 -0.00001 0.00084
S20 0.00045 -0.00024 0.00118
S21 0.00040 0.00020 -0.00112
S22 0.00015 0.00070 -0.00174
S23 -0.00028 -0.00022 0.00109
S24 -0.00006 0.00004 -0.00085
Sb1 -0.01931 -0.00652 0.00140
Sb2 0.00130 -0.00022 -0.00027
Sb3 0.00011 -0.00044 0.00202
Sb4 0.00167 0.00009 -0.00049
Sb5 -0.00008 0.00077 0.00149
Sb6 0.00013 -0.00023 -0.00015
W1 -0.00011 0.00002 -0.00037
W2 -0.00003 -0.00006 -0.00007
W3 0.00008 -0.00026 -0.00012
W4 -0.00005 -0.00011 -0.00002
W5 -0.00015 0.00006 0.00003
W6 0.00000 0.00008 0.00006

F2 moved by 0.00005 0.01500 0.00001
F1 -0.00905 0.00447 0.00780
F2 -0.00511 -0.26334 0.00593
F3 0.00889 0.00234 0.00795
F4 -0.00817 0.00818 0.00426
F5 -0.00049 0.00584 -0.00025
F6 0.00606 0.00776 0.00295
S1 0.00051 0.00303 -0.00380
S2 -0.00075 0.00021 0.00316
S3 0.00032 0.00005 0.00069
S4 -0.00004 -0.00055 0.00104
S5 0.00227 0.00171 0.00269
S6 -0.00065 -0.00108 0.00167
S7 -0.00056 -0.00114 0.00243
S8 0.00062 0.00114 0.00132
S9 -0.00002 -0.00055 0.00162
S10 0.00024 0.00045 0.00132
S11 -0.00047 0.00046 -0.00117
S12 -0.00027 -0.00019 -0.00147
S13 0.00006 -0.00013 0.00119
S14 -0.00035 0.00034 -0.00120
S15 -0.00090 0.00177 -0.00003
S16 -0.00160 -0.00321 -0.00518
S17 0.00072 0.00138 -0.00377
S18 0.00099 -0.00102 0.00059
S19 0.00020 -0.00001 0.00087
S20 0.00041 -0.00023 0.00109
S21 0.00042 0.00018 -0.00119
S22 0.00021 0.00070 -0.00184
S23 -0.00031 -0.00010 0.00105
S24 -0.00008 0.00003 -0.00094
Sb1 0.00751 0.24530 -0.01419
Sb2 0.00012 0.00288 0.00032
Sb3 0.00170 -0.01086 -0.00308
Sb4 -0.00162 0.00448 -0.00213
Sb5 -0.00087 -0.00169 -0.00029
Sb6 0.00029 -0.00846 -0.00919
W1 -0.00012 0.00001 -0.00026
W2 -0.00008 -0.00009 0.00006
W3 0.00007 -0.00023 -0.00003
W4 -0.00006 -0.00001 -0.00017
W5 -0.00006 0.00005 0.00018
W6 0.00003 0.00012 0.00003

F2 moved by -0.00005 -0.01500 -0.00001
F1 0.00935 -0.00408 -0.00711
F2 0.00717 0.28599 -0.00628
F3 -0.00923 -0.00190 -0.00776
F4 0.00816 -0.00920 -0.00531
F5 -0.00068 -0.00479 -0.00043
F6 -0.00539 -0.00759 -0.00302
S1 -0.00177 -0.00174 0.00282
S2 0.00016 -0.00068 -0.00269
S3 0.00053 0.00011 0.00204
S4 0.00241 0.00130 -0.00125
S5 -0.00107 -0.00042 -0.00529
S6 -0.00002 -0.00096 0.00068
S7 -0.00048 0.00221 -0.00648
S8 0.00040 -0.00017 -0.00319
S9 -0.00002 -0.00052 0.00152
S10 0.00030 0.00040 0.00156
S11 -0.00042 0.00044 -0.00112
S12 -0.00033 -0.00022 -0.00155
S13 0.00005 -0.00011 0.00125
S14 -0.00034 0.00038 -0.00111
S15 -0.00152 0.00024 0.00068
S16 0.00071 0.00048 0.00588
S17 -0.00072 -0.00351 0.00273
S18 0.00131 -0.00046 -0.00004
S19 0.00022 -0.00002 0.00077
S20 0.00049 -0.00024 0.00125
S21 0.00039 0.00023 -0.00107
S22 0.00008 0.00070 -0.00166
S23 -0.00024 -0.00033 0.00106
S24 -0.00004 0.00005 -0.00078
Sb1 -0.00916 -0.26911 0.01667
Sb2 -0.00129 -0.00271 -0.00218
Sb3 -0.00096 0.01049 0.00748
Sb4 0.00259 -0.00544 0.00100
Sb5 0.00047 0.00345 0.00314
Sb6 -0.00085 0.00814 0.00838
W1 -0.00008 0.00001 -0.00043
W2 0.00005 -0.00003 -0.00018
W3 0.00009 -0.00031 -0.00015
W4 -0.00006 -0.00022 0.00014
W5 -0.00023 0.00009 -0.00007
W6 -0.00003 0.00004 0.00012

F2 moved by 0.00202 0.00133 0.01480
F1 -0.00231 0.01367 -0.00134
F2 -0.00188 -0.02047 -0.03812
F3 0.00325 0.01692 -0.00125
F4 0.00224 -0.00138 -0.00317
F5 -0.00060 0.00111 -0.00165
F6 -0.00195 -0.00054 -0.00280
S1 -0.00047 0.00168 -0.00068
S2 -0.00001 0.00037 0.00032
S3 0.00049 0.00003 0.00162
S4 0.00151 0.00063 -0.00069
S5 0.00229 0.00566 0.00735
S6 -0.00018 -0.00125 0.00137
S7 -0.00028 -0.00027 -0.00140
S8 0.00049 0.00045 -0.00089
S9 -0.00003 -0.00055 0.00150
S10 0.00029 0.00045 0.00134
S11 -0.00050 0.00045 -0.00127
S12 -0.00025 -0.00020 -0.00160
S13 0.00004 -0.00011 0.00109
S14 -0.00037 0.00035 -0.00130
S15 -0.00119 0.00062 0.00017
S16 -0.00118 -0.00347 0.00053
S17 -0.00115 -0.00560 0.00713
S18 0.00105 -0.00048 0.00034
S19 0.00021 -0.00004 0.00071
S20 0.00040 -0.00021 0.00102
S21 0.00045 0.00022 -0.00129
S22 0.00004 0.00071 -0.00167
S23 -0.00024 -0.00020 0.00091
S24 -0.00006 -0.00001 -0.00098
Sb1 0.00203 -0.00557 0.02606
Sb2 -0.00122 0.00070 -0.00226
Sb3 0.00054 -0.00142 0.00515
Sb4 -0.00177 -0.00015 -0.00153
Sb5 0.00068 0.00137 0.00094
Sb6 -0.00012 -0.00321 0.00546
W1 -0.00007 -0.00004 -0.00016
W2 -0.00002 -0.00002 0.00025
W3 0.00008 -0.00022 0.00020
W4 -0.00007 -0.00017 0.00017
W5 -0.00019 0.00007 0.00023
W6 -0.00001 0.00013 0.00019

F2 moved by -0.00202 -0.00133 -0.01480
F1 0.00259 -0.01338 0.00220
F2 0.00335 0.01767 0.03851
F3 -0.00366 -0.01679 0.00151
F4 -0.00239 0.00045 0.00221
F5 -0.00058 -0.00001 0.00099
F6 0.00273 0.00080 0.00281
S1 -0.00079 -0.00036 -0.00030
S2 -0.00052 -0.00081 0.00011
S3 0.00035 0.00013 0.00110
S4 0.00087 0.00015 0.00047
S5 -0.00105 -0.00414 -0.00964
S6 -0.00050 -0.00078 0.00097
S7 -0.00071 0.00125 -0.00281
S8 0.00053 0.00052 -0.00099
S9 -0.00001 -0.00052 0.00163
S10 0.00024 0.00040 0.00154
S11 -0.00039 0.00045 -0.00102
S12 -0.00035 -0.00021 -0.00142
S13 0.00008 -0.00013 0.00135
S14 -0.00032 0.00036 -0.00101
S15 -0.00123 0.00142 0.00047
S16 0.00029 0.00067 0.00018
S17 0.00119 0.00364 -0.00845
S18 0.00125 -0.00100 0.00021
S19 0.00020 0.00001 0.00093
S20 0.00051 -0.00026 0.00132
S21 0.00035 0.00019 -0.00097
S22 0.00025 0.00069 -0.00183
S23 -0.00031 -0.00023 0.00119
S24 -0.00006 0.00008 -0.00074
Sb1 -0.00300 0.00695 -0.02478
Sb2 0.00006 -0.00055 0.00044
Sb3 0.00010 0.00121 -0.00040
Sb4 0.00269 -0.00084 0.00039
Sb5 -0.00111 0.00040 0.00194
Sb6 -0.00044 0.00290 -0.00645
W1 -0.00013 0.00007 -0.00054
W2 -0.00001 -0.00010 -0.00037
W3 0.00007 -0.00031 -0.00038
W4 -0.00005 -0.00006 -0.00021
W5 -0.00011 0.00006 -0.00012
W6 0.00000 0.00003 -0.00004

F3 moved by 0.01500 0.00000 -0.00002
F1 0.03231 -0.00264 0.00068
F2 0.00245 0.00847 0.00263
F3 -0.12706 0.00061 -0.10261
F4 0.00377 -0.00363 -0.00624
F5 -0.00102 0.00637 -0.00312
F6 -0.00153 0.00187 -0.00254
S1 -0.00092 -0.00031 0.00161
S2 -0.00031 -0.00001 0.00006
S3 0.00047 0.00038 0.00133
S4 0.00204 0.00111 -0.00194
S5 0.00057 0.00155 -0.00146
S6 0.00008 -0.00274 0.00368
S7 -0.00070 0.00054 -0.00185
S8 0.00218 0.00053 0.00004
S9 -0.00004 -0.00053 0.00153
S10 0.00032 0.00046 0.00138
S11 -0.00049 0.00045 -0.00127
S12 -0.00026 -0.00020 -0.00161
S13 0.00001 -0.00011 0.00106
S14 -0.00037 0.00035 -0.00127
S15 -0.00094 0.00102 -0.00038
S16 0.00382 0.00052 0.00327
S17 0.00085 -0.00041 -0.00091
S18 0.00140 -0.00100 0.00083
S19 0.00022 -0.00008 0.00070
S20 0.00040 -0.00021 0.00104
S21 0.00043 0.00020 -0.00127
S22 0.00017 0.00071 -0.00174
S23 -0.00022 -0.00022 0.00087
S24 -0.00008 0.00000 -0.00098
Sb1 0.08891 -0.00521 0.10003
Sb2 -0.00071 0.00336 -0.00366
Sb3 0.00076 -0.00178 0.00379
Sb4 0.00112 -0.00236 -0.00202
Sb5 -0.00091 0.00069 0.00070
Sb6 -0.00651 -0.00744 0.00893
W1 -0.00006 -0.00002 -0.00015
W2 0.00002 -0.00007 0.00010
W3 0.00008 -0.00028 0.00012
W4 -0.00008 -0.00014 0.00015
W5 -0.00014 0.00009 0.00032
W6 -0.00004 0.00011 0.00020

F3 moved by -0.01500 0.00000 0.00002
F1 -0.03148 0.00302 0.00039
F2 -0.00099 -0.00961 -0.00228
F3 0.12165 -0.00003 0.09611
F4 -0.00388 0.00268 0.00527
F5 -0.00016 -0.00544 0.00250
F6 0.00230 -0.00161 0.00252
S1 -0.00034 0.00161 -0.00257
S2 -0.00023 -0.00044 0.00038
S3 0.00038 -0.00023 0.00138
S4 0.00033 -0.00034 0.00174
S5 0.00064 -0.00019 -0.00116
S6 -0.00076 0.00073 -0.00138
S7 -0.00029 0.00046 -0.00237
S8 -0.00115 0.00044 -0.00194
S9 0.00000 -0.00054 0.00161
S10 0.00021 0.00039 0.00150
S11 -0.00040 0.00045 -0.00102
S12 -0.00034 -0.00021 -0.00142
S13 0.00010 -0.00012 0.00138
S14 -0.00032 0.00037 -0.00104
S15 -0.00148 0.00100 0.00103
S16 -0.00482 -0.00330 -0.00260
S17 -0.00082 -0.00171 -0.00015
S18 0.00089 -0.00047 -0.00030
S19 0.00019 0.00004 0.00094
S20 0.00050 -0.00026 0.00130
S21 0.00038 0.00020 -0.00099
S22 0.00012 0.00069 -0.00175
S23 -0.00033 -0.00020 0.00123
S24 -0.00004 0.00007 -0.00073
Sb1 -0.08518 0.00468 -0.09202
Sb2 -0.00053 -0.00328 0.00192
Sb3 -0.00013 0.00159 0.00093
Sb4 -0.00017 0.00137 0.00087
Sb5 0.00051 0.00107 0.00221
Sb6 0.00589 0.00739 -0.00994
W1 -0.00014 0.00004 -0.00055
W2 -0.00005 -0.00005 -0.00022
W3 0.00007 -0.00026 -0.00031
W4 -0.00004 -0.00009 -0.00018
W5 -0.00015 0.00005 -0.00021
W6 0.00004 0.00005 -0.00005

F3 moved by 0.00005 0.01500 0.00001
F1 0.00102 -0.00386 0.00064
F2 0.01297 0.00158 0.01553
F3 0.00008 -0.03306 0.00746
F4 0.00256 -0.00217 -0.00327
F5 -0.00089 0.00829 -0.00165
F6 0.00205 0.00693 -0.00249
S1 -0.00065 0.00100 -0.00085
S2 -0.00015 -0.00013 0.00053
S3 0.00043 0.00012 0.00124
S4 0.00072 0.00019 0.00071
S5 0.00078 0.00083 -0.00128
S6 -0.00126 0.00220 -0.00223
S7 -0.00048 0.00050 -0.00194
S8 0.00266 0.00214 0.00211
S9 -0.00001 -0.00054 0.00158
S10 0.00025 0.00041 0.00145
S11 -0.00044 0.00047 -0.00111
S12 -0.00028 -0.00020 -0.00145
S13 0.00006 -0.00012 0.00127
S14 -0.00035 0.00035 -0.00112
S15 -0.00106 0.00221 -0.00049
S16 -0.00233 -0.00247 -0.00117
S17 -0.00079 -0.00034 -0.00205
S18 0.00138 -0.00062 0.00066
S19 0.00021 0.00000 0.00086
S20 0.00046 -0.00024 0.00120
S21 0.00040 0.00017 -0.00111
S22 0.00010 0.00069 -0.00182
S23 -0.00029 -0.00021 0.00109
S24 -0.00005 0.00005 -0.00084
Sb1 -0.01304 0.02606 -0.01942
Sb2 0.00040 -0.00306 0.00394
Sb3 0.00061 -0.00225 0.00222
Sb4 0.00003 0.00029 -0.00052
Sb5 0.00084 -0.00202 0.00227
Sb6 -0.00567 -0.00293 0.00080
W1 -0.00010 0.00003 -0.00039
W2 -0.00004 -0.00010 -0.00011
W3 0.00006 -0.00028 -0.00020
W4 -0.00009 -0.00007 -0.00002
W5 -0.00011 0.00007 -0.00005
W6 0.00000 0.00010 0.00003

F3 moved by -0.00005 -0.01500 -0.00001
F1 -0.00103 0.00438 0.00026
F2 -0.01118 -0.00263 -0.01497
F3 0.00046 0.03351 -0.00667
F4 -0.00272 0.00126 0.00239
F5 -0.00027 -0.00734 0.00103
F6 -0.00141 -0.00711 0.00267
S1 -0.00061 0.00031 -0.00013
S2 -0.00039 -0.00033 -0.00008
S3 0.00042 0.00005 0.00146
S4 0.00166 0.00056 -0.00090
S5 0.00043 0.00052 -0.00132
S6 0.00058 -0.00419 0.00450
S7 -0.00051 0.00050 -0.00229
S8 -0.00167 -0.00121 -0.00406
S9 -0.00003 -0.00053 0.00155
S10 0.00029 0.00044 0.00143
S11 -0.00045 0.00043 -0.00117
S12 -0.00033 -0.00021 -0.00157
S13 0.00005 -0.00012 0.00117
S14 -0.00034 0.00036 -0.00119
S15 -0.00135 -0.00020 0.00116
S16 0.00131 -0.00034 0.00177
S17 0.00078 -0.00175 0.00095
S18 0.00092 -0.00087 -0.00012
S19 0.00021 -0.00003 0.00078
S20 0.00044 -0.00023 0.00114
S21 0.00041 0.00023 -0.00115
S22 0.00019 0.00071 -0.00167
S23 -0.00026 -0.00022 0.00102
S24 -0.00007 0.00003 -0.00087
Sb1 0.01143 -0.02601 0.01996
Sb2 -0.00155 0.00323 -0.00570
Sb3 0.00002 0.00209 0.00246
Sb4 0.00091 -0.00124 -0.00062
Sb5 -0.00124 0.00379 0.00067
Sb6 0.00513 0.00247 -0.00183
W1 -0.00010 0.00000 -0.00031
W2 0.00001 -0.00002 -0.00001
W3 0.00009 -0.00026 0.00001
W4 -0.00003 -0.00016 -0.00001
W5 -0.00019 0.00006 0.00015
W6 -0.00001 0.00006 0.00011

F3 moved by 0.00202 0.00133 0.01480
F1 0.00474 -0.00043 -0.01509
F2 0.00376 0.00860 -0.00048
F3 -0.11982 0.00508 -0.15306
F4 0.00691 -0.00521 -0.01017
F5 -0.00097 0.00507 -0.00384
F6 -0.00224 -0.00154 -0.00467
S1 -0.00084 -0.00010 0.00137
S2 -0.00005 0.00033 -0.00050
S3 0.00080 0.00065 0.00053
S4 0.00109 0.00191 -0.00187
S5 0.00007 0.00210 -0.00189
S6 0.00006 -0.00320 0.00355
S7 -0.00052 0.00042 -0.00183
S8 0.00217 0.00055 0.00063
S9 -0.00008 -0.00051 0.00148
S10 0.00041 0.00050 0.00134
S11 -0.00054 0.00046 -0.00138
S12 -0.00019 -0.00018 -0.00168
S13 -0.00004 -0.00009 0.00093
S14 -0.00040 0.00033 -0.00142
S15 -0.00023 0.00164 0.00020
S16 0.00786 0.00243 0.01066
S17 0.00072 -0.00141 0.00034
S18 0.00027 -0.00110 0.00105
S19 0.00024 -0.00012 0.00058
S20 0.00035 -0.00021 0.00090
S21 0.00046 0.00020 -0.00142
S22 0.00013 0.00072 -0.00177
S23 -0.00015 -0.00023 0.00069
S24 -0.00008 -0.00003 -0.00108
Sb1 0.10522 -0.00786 0.15965
Sb2 -0.00367 0.00776 -0.00263
Sb3 0.00038 -0.00214 0.00528
Sb4 0.00181 -0.00476 -0.00279
Sb5 -0.00074 -0.00002 -0.00088
Sb6 -0.00674 -0.00927 0.01733
W1 0.00000 -0.00004 0.00002
W2 0.00005 -0.00009 0.00036
W3 0.00008 -0.00028 0.00027
W4 -0.00010 -0.00017 0.00042
W5 -0.00013 0.00011 0.00051
W6 -0.00007 0.00014 0.00037

F3 moved by -0.00202 -0.00133 -0.01480
F1 -0.00474 0.00094 0.01574
F2 -0.00219 -0.00971 0.00077
F3 0.11016 -0.00395 0.14497
F4 -0.00697 0.00418 0.00914
F5 -0.00020 -0.00397 0.00317
F6 0.00300 0.00178 0.00464
S1 -0.00041 0.00140 -0.00234
S2 -0.00048 -0.00078 0.00093
S3 0.00003 -0.00050 0.00218
S4 0.00127 -0.00112 0.00165
S5 0.00113 -0.00073 -0.00074
S6 -0.00075 0.00120 -0.00123
S7 -0.00048 0.00057 -0.00239
S8 -0.00114 0.00044 -0.00250
S9 0.00004 -0.00056 0.00165
S10 0.00013 0.00035 0.00154
S11 -0.00035 0.00044 -0.00091
S12 -0.00041 -0.00022 -0.00134
S13 0.00015 -0.00014 0.00151
S14 -0.00029 0.00038 -0.00089
S15 -0.00221 0.00038 0.00042
S16 -0.00880 -0.00518 -0.00977
S17 -0.00071 -0.00070 -0.00140
S18 0.00204 -0.00036 -0.00056
S19 0.00017 0.00009 0.00106
S20 0.00055 -0.00027 0.00145
S21 0.00034 0.00020 -0.00084
S22 0.00016 0.00068 -0.00172
S23 -0.00039 -0.00020 0.00141
S24 -0.00004 0.00010 -0.00064
Sb1 -0.09671 0.00694 -0.14956
Sb2 0.00255 -0.00779 0.00081
Sb3 0.00026 0.00194 -0.00055
Sb4 -0.00085 0.00374 0.00164
Sb5 0.00034 0.00178 0.00378
Sb6 0.00607 0.00888 -0.01835
W1 -0.00019 0.00007 -0.00072
W2 -0.00008 -0.00003 -0.00048
W3 0.00007 -0.00026 -0.00045
W4 -0.00002 -0.00006 -0.00045
W5 -0.00016 0.00002 -0.00040
W6 0.00007 0.00002 -0.00022

F4 moved by 0.01500 0.00000 -0.00002
F1 -0.00286 -0.00185 0.00309
F2 -0.00040 -0.00871 0.00333
F3 0.00371 0.00283 0.00641
F4 -0.13215 0.00171 0.10974
F5 0.00006 -0.00863 -0.00204
F6 0.03253 0.00093 0.00028
S1 -0.00116 0.00069 -0.00057
S2 0.00100 -0.00005 -0.00019
S3 0.00082 0.00028 0.00135
S4 0.00129 0.00015 0.00056
S5 0.00073 0.00110 -0.00260
S6 -0.00029 -0.00200 0.00119
S7 -0.00034 0.00057 -0.00212
S8 0.00303 -0.00092 -0.00244
S9 -0.00002 -0.00054 0.00158
S10 0.00023 0.00041 0.00151
S11 -0.00040 0.00043 -0.00103
S12 -0.00033 -0.00022 -0.00144
S13 0.00009 -0.00013 0.00135
S14 -0.00031 0.00037 -0.00103
S15 -0.00145 0.00020 0.00132
S16 0.00112 -0.00111 -0.00083
S17 0.00003 -0.00122 -0.00055
S18 0.00150 0.00036 -0.00182
S19 0.00020 0.00002 0.00091
S20 0.00049 -0.00025 0.00129
S21 0.00036 0.00024 -0.00095
S22 0.00016 0.00069 -0.00171
S23 -0.00031 -0.00022 0.00120
S24 -0.00005 0.00009 -0.00074
Sb1 -0.00521 0.01036 -0.00967
Sb2 -0.00097 0.00175 -0.00243
Sb3 -0.00284 -0.00030 0.00316
Sb4 0.00136 -0.00001 0.00065
Sb5 0.00054 0.00269 0.00310
Sb6 0.10011 0.00058 -0.10848
W1 -0.00014 0.00004 -0.00055
W2 -0.00002 -0.00002 -0.00022
W3 0.00007 -0.00027 -0.00026
W4 -0.00003 -0.00012 -0.00015
W5 -0.00018 0.00005 -0.00016
W6 0.00004 0.00004 -0.00001

F4 moved by -0.01500 0.00000 0.00002
F1 0.00310 0.00221 -0.00224
F2 0.00189 0.00763 -0.00314
F3 -0.00397 -0.00241 -0.00615
F4 0.12658 -0.00235 -0.10351
F5 -0.00126 0.00960 0.00130
F6 -0.03117 -0.00075 -0.00054
S1 -0.00011 0.00060 -0.00037
S2 -0.00154 -0.00040 0.00063
S3 0.00002 -0.00013 0.00136
S4 0.00109 0.00063 -0.00079
S5 0.00048 0.00026 0.00001
S6 -0.00039 -0.00003 0.00115
S7 -0.00066 0.00043 -0.00210
S8 -0.00208 0.00192 0.00059
S9 -0.00001 -0.00053 0.00155
S10 0.00030 0.00044 0.00137
S11 -0.00049 0.00048 -0.00126
S12 -0.00027 -0.00018 -0.00158
S13 0.00002 -0.00011 0.00109
S14 -0.00038 0.00034 -0.00128
S15 -0.00097 0.00182 -0.00067
S16 -0.00201 -0.00163 0.00157
S17 -0.00001 -0.00089 -0.00051
S18 0.00080 -0.00185 0.00240
S19 0.00021 -0.00006 0.00073
S20 0.00041 -0.00022 0.00105
S21 0.00045 0.00017 -0.00131
S22 0.00013 0.00071 -0.00179
S23 -0.00024 -0.00020 0.00091
S24 -0.00007 -0.00002 -0.00097
Sb1 0.00408 -0.01086 0.01129
Sb2 -0.00019 -0.00161 0.00065
Sb3 0.00348 0.00016 0.00153
Sb4 -0.00041 -0.00101 -0.00181
Sb5 -0.00096 -0.00094 -0.00020
Sb6 -0.09564 -0.00089 0.10050
W1 -0.00006 -0.00002 -0.00015
W2 -0.00001 -0.00010 0.00010
W3 0.00009 -0.00027 0.00008
W4 -0.00009 -0.00011 0.00012
W5 -0.00012 0.00008 0.00027
W6 -0.00004 0.00012 0.00015

F4 moved by 0.00005 0.01500 0.00001
F1 -0.00197 0.01265 -0.00561
F2 0.00177 0.00811 -0.00174
F3 -0.00330 -0.00150 -0.00407
F4 0.00208 -0.04261 0.00944
F5 -0.01258 0.00444 0.01437
F6 -0.00248 -0.00396 0.00006
S1 -0.00023 0.00052 -0.00023
S2 0.00171 0.00105 -0.00158
S3 0.00051 0.00010 0.00160
S4 0.00111 0.00168 -0.00100
S5 0.00027 0.00265 -0.00321
S6 -0.00025 -0.00071 0.00106
S7 -0.00064 0.00022 -0.00241
S8 0.00137 -0.00036 -0.00113
S9 -0.00002 -0.00053 0.00149
S10 0.00030 0.00043 0.00149
S11 -0.00045 0.00045 -0.00115
S12 -0.00030 -0.00020 -0.00152
S13 0.00004 -0.00012 0.00122
S14 -0.00035 0.00036 -0.00114
S15 -0.00126 0.00099 0.00065
S16 -0.00245 0.00049 0.00341
S17 0.00026 -0.00078 -0.00038
S18 0.00132 -0.00049 0.00041
S19 0.00021 -0.00002 0.00080
S20 0.00044 -0.00023 0.00116
S21 0.00041 0.00021 -0.00115
S22 0.00014 0.00070 -0.00176
S23 -0.00026 -0.00023 0.00103
S24 -0.00006 0.00003 -0.00086
Sb1 0.00382 -0.00132 0.00340
Sb2 -0.00095 -0.00235 -0.00063
Sb3 -0.00150 -0.00188 0.00571
Sb4 0.00109 -0.00333 0.00014
Sb5 -0.00010 0.00111 0.00133
Sb6 0.01250 0.02472 -0.01883
W1 -0.00007 0.00002 -0.00038
W2 0.00001 -0.00008 -0.00007
W3 0.00007 -0.00030 -0.00012
W4 -0.00006 -0.00013 0.00003
W5 -0.00015 0.00009 0.00005
W6 -0.00003 0.00010 0.00011

F4 moved by -0.00005 -0.01500 -0.00001
F1 0.00205 -0.01160 0.00607
F2 -0.00026 -0.00921 0.00193
F3 0.00299 0.00189 0.00424
F4 -0.00119 0.04124 -0.01092
F5 0.01172 -0.00362 -0.01539
F6 0.00303 0.00417 -0.00017
S1 -0.00103 0.00078 -0.00070
S2 -0.00228 -0.00153 0.00205
S3 0.00033 0.00006 0.00111
S4 0.00126 -0.00090 0.00076
S5 0.00093 -0.00129 0.00061
S6 -0.00044 -0.00130 0.00126
S7 -0.00035 0.00077 -0.00180
S8 -0.00041 0.00139 -0.00065
S9 -0.00002 -0.00054 0.00164
S10 0.00024 0.00042 0.00139
S11 -0.00044 0.00045 -0.00115
S12 -0.00030 -0.00021 -0.00151
S13 0.00007 -0.00012 0.00122
S14 -0.00034 0.00036 -0.00117
S15 -0.00116 0.00104 -0.00002
S16 0.00151 -0.00317 -0.00263
S17 -0.00024 -0.00133 -0.00070
S18 0.00098 -0.00101 0.00018
S19 0.00020 -0.00001 0.00084
S20 0.00046 -0.00024 0.00118
S21 0.00040 0.00019 -0.00112
S22 0.00015 0.00070 -0.00174
S23 -0.00029 -0.00020 0.00108
S24 -0.00006 0.00004 -0.00086
Sb1 -0.00488 0.00130 -0.00180
Sb2 -0.00023 0.00247 -0.00111
Sb3 0.00215 0.00163 -0.00096
Sb4 -0.00012 0.00230 -0.00133
Sb5 -0.00030 0.00059 0.00156
Sb6 -0.01386 -0.02526 0.01899
W1 -0.00012 0.00000 -0.00032
W2 -0.00004 -0.00004 -0.00005
W3 0.00008 -0.00023 -0.00006
W4 -0.00006 -0.00010 -0.00005
W5 -0.00014 0.00005 0.00006
W6 0.00003 0.00007 0.00004

F4 moved by 0.00202 0.00133 0.01480
F1 0.00213 -0.00471 -0.00295
F2 0.00141 0.00375 -0.00282
F3 -0.00556 -0.00232 -0.00800
F4 0.08467 0.00572 -0.12953
F5 -0.00262 0.00696 -0.00148
F6 0.00450 0.00010 -0.01538
S1 -0.00082 0.00101 -0.00081
S2 -0.00117 -0.00104 0.00114
S3 0.00004 -0.00016 0.00122
S4 0.00193 0.00147 -0.00013
S5 0.00044 -0.00004 -0.00047
S6 -0.00083 0.00003 0.00073
S7 -0.00061 0.00046 -0.00284
S8 -0.00430 0.00309 0.00686
S9 -0.00006 -0.00053 0.00153
S10 0.00037 0.00047 0.00132
S11 -0.00053 0.00048 -0.00136
S12 -0.00018 -0.00017 -0.00160
S13 0.00000 -0.00010 0.00098
S14 -0.00041 0.00033 -0.00135
S15 -0.00105 0.00189 -0.00025
S16 -0.00197 -0.00124 0.00236
S17 0.00015 -0.00061 -0.00107
S18 0.00164 -0.00142 0.00264
S19 0.00024 -0.00009 0.00065
S20 0.00037 -0.00022 0.00096
S21 0.00049 0.00018 -0.00146
S22 0.00008 0.00071 -0.00181
S23 -0.00020 -0.00020 0.00079
S24 -0.00008 -0.00005 -0.00109
Sb1 0.00452 -0.01011 0.01705
Sb2 -0.00049 -0.00143 0.00166
Sb3 0.00306 0.00286 0.00254
Sb4 0.00059 -0.00161 -0.00261
Sb5 -0.00007 -0.00232 -0.00016
Sb6 -0.08549 -0.00088 0.13327
W1 -0.00001 -0.00007 -0.00003
W2 0.00002 -0.00010 0.00031
W3 0.00007 -0.00027 0.00017
W4 -0.00013 -0.00013 0.00034
W5 -0.00011 0.00013 0.00036
W6 -0.00005 0.00016 0.00033

F4 moved by -0.00202 -0.00133 -0.01480
F1 -0.00191 0.00521 0.00378
F2 0.00006 -0.00504 0.00307
F3 0.00534 0.00281 0.00830
F4 -0.09099 -0.00689 0.13313
F5 0.00151 -0.00593 0.00079
F6 -0.00388 0.00006 0.01545
S1 -0.00046 0.00030 -0.00013
S2 0.00063 0.00059 -0.00070
S3 0.00080 0.00031 0.00149
S4 0.00047 -0.00068 -0.00005
S5 0.00077 0.00140 -0.00215
S6 0.00015 -0.00206 0.00161
S7 -0.00039 0.00054 -0.00139
S8 0.00527 -0.00213 -0.00896
S9 0.00002 -0.00054 0.00161
S10 0.00017 0.00038 0.00156
S11 -0.00036 0.00042 -0.00093
S12 -0.00042 -0.00024 -0.00143
S13 0.00011 -0.00014 0.00146
S14 -0.00028 0.00038 -0.00096
S15 -0.00138 0.00013 0.00091
S16 0.00107 -0.00151 -0.00163
S17 -0.00014 -0.00151 0.00002
S18 0.00065 -0.00006 -0.00208
S19 0.00018 0.00005 0.00098
S20 0.00053 -0.00025 0.00138
S21 0.00032 0.00022 -0.00081
S22 0.00021 0.00069 -0.00169
S23 -0.00035 -0.00023 0.00131
S24 -0.00004 0.00012 -0.00062
Sb1 -0.00556 0.00992 -0.01547
Sb2 -0.00068 0.00157 -0.00346
Sb3 -0.00239 -0.00298 0.00222
Sb4 0.00039 0.00059 0.00145
Sb5 -0.00036 0.00408 0.00304
Sb6 0.09121 0.00075 -0.13885
W1 -0.00018 0.00010 -0.00066
W2 -0.00005 -0.00002 -0.00043
W3 0.00008 -0.00027 -0.00035
W4 0.00001 -0.00010 -0.00037
W5 -0.00018 0.00001 -0.00025
W6 0.00004 0.00000 -0.00018

F5 moved by 0.01500 0.00000 -0.00002
F1 -0.00106 0.00125 0.00116
F2 0.00062 -0.00055 0.00012
F3 -0.00057 -0.00011 -0.00016
F4 0.00066 -0.01257 -0.00156
F5 -0.02036 -0.00504 0.00012
F6 0.00202 0.01213 0.00174
S1 -0.00066 0.00068 -0.00042
S2 0.00014 -0.00052 0.00042
S3 0.00052 0.00021 0.00156
S4 0.00124 0.00038 -0.00012
S5 0.00043 0.00068 -0.00122
S6 -0.00082 -0.00075 0.00156
S7 -0.00052 0.00044 -0.00219
S8 -0.00102 -0.00061 -0.00060
S9 -0.00003 -0.00054 0.00156
S10 0.00027 0.00043 0.00145
S11 -0.00045 0.00045 -0.00116
S12 -0.00030 -0.00020 -0.00152
S13 0.00006 -0.00012 0.00121
S14 -0.00035 0.00035 -0.00115
S15 0.00019 0.00134 -0.00034
S16 -0.00029 -0.00135 0.00038
S17 0.00334 -0.00219 -0.00205
S18 0.00175 -0.00101 0.00105
S19 0.00021 -0.00002 0.00082
S20 0.00045 -0.00024 0.00116
S21 0.00041 0.00020 -0.00117
S22 0.00015 0.00070 -0.00175
S23 -0.00027 -0.00021 0.00104
S24 -0.00006 0.00003 -0.00088
Sb1 -0.00088 -0.00003 0.00043
Sb2 -0.00037 0.00041 -0.00055
Sb3 -0.00157 0.00020 0.00173
Sb4 0.00035 -0.00040 -0.00061
Sb5 -0.00139 0.00029 0.00137
Sb6 0.01842 0.00655 -0.00111
W1 -0.00009 0.00000 -0.00033
W2 -0.00001 -0.00007 -0.00005
W3 0.00007 -0.00026 -0.00007
W4 -0.00007 -0.00012 -0.00001
W5 -0.00015 0.00007 0.00008
W6 0.00000 0.00010 0.00008

F5 moved by -0.01500 0.00000 0.00002
F1 0.00131 -0.00086 -0.00038
F2 0.00085 -0.00074 0.00013
F3 0.00029 0.00051 0.00044
F4 -0.00066 0.01175 0.00063
F5 0.01933 0.00757 -0.00105
F6 -0.00135 -0.01171 -0.00168
S1 -0.00060 0.00062 -0.00052
S2 -0.00067 0.00010 -0.00003
S3 0.00032 -0.00005 0.00114
S4 0.00114 0.00039 -0.00009
S5 0.00077 0.00067 -0.00139
S6 0.00015 -0.00126 0.00083
S7 -0.00048 0.00056 -0.00202
S8 0.00206 0.00169 -0.00135
S9 -0.00001 -0.00053 0.00157
S10 0.00026 0.00042 0.00143
S11 -0.00044 0.00045 -0.00113
S12 -0.00030 -0.00021 -0.00151
S13 0.00006 -0.00012 0.00123
S14 -0.00034 0.00036 -0.00116
S15 -0.00260 0.00066 0.00099
S16 -0.00061 -0.00140 0.00033
S17 -0.00332 0.00001 0.00092
S18 0.00053 -0.00048 -0.00047
S19 0.00021 -0.00001 0.00082
S20 0.00045 -0.00023 0.00118
S21 0.00040 0.00020 -0.00109
S22 0.00015 0.00070 -0.00175
S23 -0.00028 -0.00022 0.00107
S24 -0.00006 0.00004 -0.00084
Sb1 -0.00014 -0.00017 0.00109
Sb2 -0.00080 -0.00018 -0.00123
Sb3 0.00221 -0.00040 0.00298
Sb4 0.00060 -0.00060 -0.00055
Sb5 0.00096 0.00146 0.00158
Sb6 -0.01917 -0.00872 0.00037
W1 -0.00010 0.00002 -0.00036
W2 -0.00002 -0.00005 -0.00007
W3 0.00009 -0.00027 -0.00011
W4 -0.00006 -0.00011 -0.00003
W5 -0.00015 0.00006 0.00003
W6 0.00000 0.00006 0.00007

F5 moved by 0.00005 0.01500 0.00001
F1 -0.00818 0.00900 0.00524
F2 0.00083 0.00470 0.00020
F3 0.00582 0.00803 0.00324
F4 -0.00920 0.00355 0.00696
F5 -0.00731 -0.28508 0.00465
F6 0.00939 0.00194 0.00789
S1 -0.00079 0.00040 -0.00017
S2 0.00047 0.00225 -0.00313
S3 0.00033 -0.00160 0.00591
S4 0.00148 0.00114 -0.00047
S5 0.00028 0.00060 -0.00079
S6 0.00130 0.00013 0.00509
S7 -0.00061 0.00047 -0.00279
S8 -0.00068 -0.00127 -0.00648
S9 0.00008 -0.00053 0.00143
S10 0.00030 0.00043 0.00148
S11 -0.00046 0.00042 -0.00120
S12 -0.00031 -0.00019 -0.00164
S13 0.00003 -0.00012 0.00117
S14 -0.00035 0.00032 -0.00119
S15 -0.00246 0.00004 0.00145
S16 -0.00035 -0.00070 0.00261
S17 -0.00043 -0.00060 0.00236
S18 0.00229 0.00180 -0.00317
S19 0.00019 -0.00002 0.00075
S20 0.00044 -0.00021 0.00114
S21 0.00042 0.00035 -0.00120
S22 0.00015 0.00070 -0.00169
S23 -0.00026 -0.00023 0.00100
S24 -0.00007 0.00003 -0.00084
Sb1 0.00003 -0.00835 -0.00818
Sb2 0.00071 -0.01056 -0.00607
Sb3 0.00102 0.00276 0.00359
Sb4 -0.00020 -0.00308 -0.00225
Sb5 -0.00230 0.00581 -0.00009
Sb6 0.00859 0.26798 -0.01463
W1 -0.00010 0.00009 -0.00037
W2 0.00003 -0.00004 -0.00003
W3 0.00011 -0.00031 0.00012
W4 -0.00001 -0.00012 -0.00008
W5 -0.00019 0.00006 0.00014
W6 -0.00006 0.00001 0.00006

F5 moved by -0.00005 -0.01500 -0.00001
F1 0.00830 -0.00851 -0.00439
F2 0.00065 -0.00593 0.00005
F3 -0.00599 -0.00754 -0.00291
F4 0.00902 -0.00449 -0.00785
F5 0.00552 0.26231 -0.00490
F6 -0.00856 -0.00172 -0.00781
S1 -0.00048 0.00090 -0.00077
S2 -0.00099 -0.00269 0.00355
S3 0.00056 0.00169 -0.00337
S4 0.00089 -0.00036 0.00025
S5 0.00092 0.00078 -0.00185
S6 -0.00197 -0.00209 -0.00278
S7 -0.00039 0.00053 -0.00144
S8 0.00168 0.00222 0.00461
S9 -0.00012 -0.00054 0.00170
S10 0.00024 0.00041 0.00141
S11 -0.00043 0.00049 -0.00109
S12 -0.00029 -0.00022 -0.00138
S13 0.00008 -0.00012 0.00128
S14 -0.00034 0.00039 -0.00112
S15 0.00004 0.00201 -0.00082
S16 -0.00055 -0.00205 -0.00190
S17 0.00050 -0.00149 -0.00346
S18 -0.00001 -0.00327 0.00375
S19 0.00022 -0.00002 0.00089
S20 0.00047 -0.00026 0.00120
S21 0.00039 0.00004 -0.00106
S22 0.00014 0.00070 -0.00181
S23 -0.00029 -0.00020 0.00110
S24 -0.00005 0.00005 -0.00088
Sb1 -0.00105 0.00815 0.00957
Sb2 -0.00199 0.01088 0.00462
Sb3 -0.00039 -0.00298 0.00121
Sb4 0.00116 0.00206 0.00115
Sb5 0.00188 -0.00411 0.00297
Sb6 -0.00851 -0.24475 0.01289
W1 -0.00010 -0.00007 -0.00032
W2 -0.00006 -0.00008 -0.00009
W3 0.00004 -0.00023 -0.00031
W4 -0.00011 -0.00010 0.00005
W5 -0.00011 0.00008 -0.00004
W6 0.00006 0.00015 0.00009

F5 moved by 0.00202 0.00133 0.01480
F1 0.00238 -0.00067 -0.00226
F2 0.00072 -0.00007 -0.00121
F3 -0.00246 -0.00046 -0.00265
F4 -0.00245 0.01301 -0.00225
F5 -0.00329 -0.01903 -0.03869
F6 0.00388 0.01700 -0.00128
S1 -0.00074 0.00090 -0.00041
S2 -0.00146 -0.00504 0.00835
S3 0.00062 -0.00067 0.00214
S4 0.00123 -0.00003 -0.00026
S5 0.00076 0.00047 -0.00112
S6 0.00128 0.00379 0.00938
S7 -0.00042 0.00043 -0.00187
S8 -0.00022 -0.00159 -0.00075
S9 -0.00016 -0.00052 0.00166
S10 0.00033 0.00047 0.00136
S11 -0.00053 0.00045 -0.00130
S12 -0.00022 -0.00018 -0.00162
S13 0.00002 -0.00009 0.00107
S14 -0.00038 0.00034 -0.00128
S15 -0.00089 0.00126 -0.00025
S16 -0.00047 -0.00141 0.00041
S17 0.00025 -0.00047 -0.00042
S18 0.00132 0.00033 0.00005
S19 0.00024 -0.00007 0.00072
S20 0.00041 -0.00024 0.00104
S21 0.00045 0.00021 -0.00128
S22 0.00011 0.00070 -0.00180
S23 -0.00023 -0.00020 0.00090
S24 -0.00007 0.00001 -0.00098
Sb1 -0.00033 -0.00313 0.00666
Sb2 -0.00037 -0.00132 0.00182
Sb3 -0.00032 0.00053 0.00104
Sb4 0.00140 -0.00004 -0.00104
Sb5 -0.00240 0.00123 0.00041
Sb6 0.00222 -0.00558 0.02487
W1 -0.00010 -0.00006 -0.00017
W2 0.00001 -0.00003 0.00022
W3 0.00007 -0.00021 0.00013
W4 -0.00009 -0.00016 0.00011
W5 -0.00015 0.00008 0.00030
W6 0.00003 0.00008 0.00028

F5 moved by -0.00202 -0.00133 -0.01480
F1 -0.00212 0.00106 0.00303
F2 0.00075 -0.00121 0.00144
F3 0.00217 0.00086 0.00291
F4 0.00228 -0.01382 0.00120
F5 0.00211 0.02162 0.03789
F6 -0.00297 -0.01646 0.00130
S1 -0.00053 0.00040 -0.00053
S2 0.00091 0.00443 -0.00764
S3 0.00022 0.00084 0.00056
S4 0.00115 0.00079 0.00005
S5 0.00045 0.00090 -0.00151
S6 -0.00200 -0.00597 -0.00736
S7 -0.00057 0.00056 -0.00235
S8 0.00124 0.00261 -0.00112
S9 0.00012 -0.00055 0.00148
S10 0.00020 0.00038 0.00152
S11 -0.00036 0.00045 -0.00099
S12 -0.00038 -0.00022 -0.00140
S13 0.00009 -0.00015 0.00137
S14 -0.00032 0.00038 -0.00103
S15 -0.00153 0.00076 0.00090
S16 -0.00043 -0.00134 0.00030
S17 -0.00024 -0.00166 -0.00064
S18 0.00097 -0.00183 0.00053
S19 0.00018 0.00004 0.00093
S20 0.00049 -0.00023 0.00130
S21 0.00036 0.00019 -0.00098
S22 0.00018 0.00070 -0.00170
S23 -0.00032 -0.00023 0.00121
S24 -0.00005 0.00006 -0.00074
Sb1 -0.00070 0.00293 -0.00510
Sb2 -0.00081 0.00148 -0.00362
Sb3 0.00095 -0.00072 0.00372
Sb4 -0.00043 -0.00098 -0.00010
Sb5 0.00203 0.00050 0.00248
Sb6 -0.00286 0.00369 -0.02561
W1 -0.00010 0.00009 -0.00053
W2 -0.00004 -0.00009 -0.00034
W3 0.00009 -0.00033 -0.00032
W4 -0.00004 -0.00007 -0.00013
W5 -0.00014 0.00006 -0.00019
W6 -0.00003 0.00008 -0.00014

F6 moved by 0.01500 0.00000 -0.00002
F1 0.00393 -0.00296 -0.00534
F2 0.00031 0.00517 -0.00273
F3 -0.00205 0.00195 -0.00240
F4 0.03149 -0.00332 -0.00046
F5 0.00110 0.00943 0.00205
F6 -0.12095 0.00097 -0.09556
S1 -0.00037 0.00039 0.00005
S2 0.00060 0.00046 -0.00018
S3 0.00021 0.00013 0.00165
S4 0.00144 0.00040 -0.00079
S5 0.00106 -0.00117 0.00137
S6 -0.00038 -0.00017 0.00102
S7 -0.00044 0.00077 -0.00214
S8 0.00485 0.00240 0.00202
S9 0.00001 -0.00053 0.00155
S10 0.00030 0.00044 0.00136
S11 -0.00049 0.00048 -0.00127
S12 -0.00025 -0.00018 -0.00159
S13 0.00002 -0.00011 0.00108
S14 -0.00038 0.00033 -0.00130
S15 -0.00036 0.00177 -0.00148
S16 0.00120 -0.00136 0.00132
S17 -0.00003 -0.00085 -0.00070
S18 0.00084 -0.00177 0.00243
S19 0.00021 -0.00006 0.00071
S20 0.00042 -0.00023 0.00104
S21 0.00045 0.00017 -0.00131
S22 0.00012 0.00071 -0.00178
S23 -0.00026 -0.00021 0.00092
S24 -0.00007 -0.00002 -0.00100
Sb1 -0.00667 -0.00754 0.01016
Sb2 -0.00015 -0.00159 0.00053
Sb3 0.00026 0.00339 -0.00056
Sb4 -0.00028 -0.00067 -0.00129
Sb5 0.00045 -0.00097 -0.00004
Sb6 0.08405 -0.00538 0.09192
W1 -0.00006 -0.00004 -0.00011
W2 0.00000 -0.00009 0.00012
W3 0.00008 -0.00025 0.00014
W4 -0.00009 -0.00012 0.00015
W5 -0.00012 0.00009 0.00028
W6 -0.00002 0.00013 0.00016

F6 moved by -0.01500 0.00000 0.00002
F1 -0.00372 0.00338 0.00611
F2 0.00115 -0.00628 0.00292
F3 0.00178 -0.00153 0.00269
F4 -0.03220 0.00241 -0.00081
F5 -0.00227 -0.00848 -0.00282
F6 0.12683 -0.00093 0.10230
S1 -0.00088 0.00091 -0.00098
S2 -0.00115 -0.00091 0.00061
S3 0.00064 0.00002 0.00107
S4 0.00094 0.00037 0.00057
S5 0.00015 0.00251 -0.00395
S6 -0.00030 -0.00186 0.00132
S7 -0.00055 0.00023 -0.00207
S8 -0.00372 -0.00139 -0.00385
S9 -0.00005 -0.00054 0.00159
S10 0.00023 0.00041 0.00152
S11 -0.00040 0.00043 -0.00102
S12 -0.00035 -0.00022 -0.00144
S13 0.00009 -0.00013 0.00136
S14 -0.00031 0.00038 -0.00102
S15 -0.00206 0.00025 0.00212
S16 -0.00211 -0.00138 -0.00058
S17 0.00005 -0.00127 -0.00037
S18 0.00144 0.00029 -0.00187
S19 0.00020 0.00002 0.00093
S20 0.00048 -0.00024 0.00130
S21 0.00035 0.00023 -0.00095
S22 0.00017 0.00069 -0.00172
S23 -0.00029 -0.00022 0.00118
S24 -0.00005 0.00009 -0.00072
Sb1 0.00570 0.00707 -0.00858
Sb2 -0.00102 0.00172 -0.00231
Sb3 0.00044 -0.00352 0.00524
Sb4 0.00123 -0.00034 0.00013
Sb5 -0.00085 0.00271 0.00294
Sb6 -0.08934 0.00542 -0.09933
W1 -0.00014 0.00006 -0.00058
W2 -0.00003 -0.00003 -0.00024
W3 0.00007 -0.00028 -0.00032
W4 -0.00003 -0.00011 -0.00018
W5 -0.00017 0.00005 -0.00017
W6 0.00002 0.00004 -0.00001

F6 moved by 0.00005 0.01500 0.00001
F1 0.00271 -0.00149 -0.00236
F2 0.00043 0.00713 -0.00124
F3 0.00165 0.00745 -0.00252
F4 0.00102 -0.00460 -0.00029
F5 0.01120 0.00225 0.01468
F6 0.00042 -0.03310 0.00742
S1 -0.00040 0.00078 -0.00008
S2 -0.00107 0.00053 -0.00133
S3 0.00044 0.00008 0.00153
S4 0.00134 0.00157 -0.00097
S5 -0.00035 0.00396 -0.00477
S6 -0.00016 -0.00086 0.00119
S7 -0.00049 0.00054 -0.00222
S8 -0.00130 -0.00056 -0.00243
S9 -0.00004 -0.00053 0.00150
S10 0.00029 0.00043 0.00150
S11 -0.00044 0.00045 -0.00112
S12 -0.00031 -0.00021 -0.00150
S13 0.00005 -0.00013 0.00126
S14 -0.00034 0.00037 -0.00111
S15 -0.00167 0.00080 0.00112
S16 0.00171 0.00035 0.00345
S17 0.00013 -0.00096 -0.00023
S18 0.00113 -0.00038 -0.00009
S19 0.00021 -0.00002 0.00084
S20 0.00045 -0.00022 0.00120
S21 0.00040 0.00021 -0.00109
S22 0.00015 0.00069 -0.00174
S23 -0.00026 -0.00023 0.00107
S24 -0.00006 0.00005 -0.00081
Sb1 -0.00601 -0.00289 0.00193
Sb2 -0.00030 -0.00208 -0.00103
Sb3 0.00130 -0.00323 0.00724
Sb4 0.00153 -0.00342 0.00028
Sb5 -0.00065 0.00164 0.00154
Sb6 -0.01246 0.02594 -0.02006
W1 -0.00009 0.00005 -0.00045
W2 0.00000 -0.00007 -0.00014
W3 0.00008 -0.00032 -0.00020
W4 -0.00006 -0.00011 -0.00003
W5 -0.00015 0.00008 0.00000
W6 -0.00004 0.00006 0.00009

F6 moved by -0.00005 -0.01500 -0.00001
F1 -0.00244 0.00186 0.00305
F2 0.00103 -0.00827 0.00143
F3 -0.00180 -0.00660 0.00261
F4 -0.00090 0.00356 -0.00081
F5 -0.01269 -0.00138 -0.01566
F6 -0.00046 0.03334 -0.00794
S1 -0.00086 0.00052 -0.00085
S2 0.00057 -0.00100 0.00180
S3 0.00041 0.00008 0.00119
S4 0.00104 -0.00080 0.00074
S5 0.00156 -0.00264 0.00222
S6 -0.00052 -0.00116 0.00114
S7 -0.00050 0.00044 -0.00198
S8 0.00244 0.00160 0.00067
S9 0.00000 -0.00054 0.00163
S10 0.00025 0.00043 0.00138
S11 -0.00046 0.00046 -0.00117
S12 -0.00029 -0.00020 -0.00153
S13 0.00007 -0.00011 0.00118
S14 -0.00035 0.00035 -0.00121
S15 -0.00075 0.00124 -0.00050
S16 -0.00258 -0.00305 -0.00267
S17 -0.00011 -0.00115 -0.00085
S18 0.00117 -0.00112 0.00067
S19 0.00020 -0.00002 0.00080
S20 0.00045 -0.00025 0.00114
S21 0.00041 0.00019 -0.00117
S22 0.00014 0.00071 -0.00176
S23 -0.00028 -0.00020 0.00104
S24 -0.00007 0.00002 -0.00091
Sb1 0.00495 0.00282 -0.00033
Sb2 -0.00087 0.00220 -0.00071
Sb3 -0.00069 0.00300 -0.00254
Sb4 -0.00058 0.00240 -0.00147
Sb5 0.00026 0.00005 0.00135
Sb6 0.01246 -0.02652 0.02008
W1 -0.00011 -0.00003 -0.00024
W2 -0.00003 -0.00005 0.00003
W3 0.00008 -0.00022 0.00002
W4 -0.00007 -0.00012 0.00000
W5 -0.00014 0.00006 0.00012
W6 0.00004 0.00010 0.00005

F6 moved by 0.00202 0.00133 0.01480
F1 0.00705 -0.00453 -0.00923
F2 0.00036 0.00376 -0.00341
F3 -0.00274 -0.00146 -0.00451
F4 0.00480 -0.00115 -0.01586
F5 0.00233 0.00958 -0.00090
F6 -0.10939 0.00494 -0.14429
S1 -0.00152 0.00025 0.00026
S2 0.00047 -0.00063 0.00113
S3 0.00041 0.00003 0.00169
S4 0.00220 0.00096 -0.00025
S5 0.00105 -0.00164 0.00120
S6 -0.00086 0.00037 0.00060
S7 -0.00007 0.00101 -0.00293
S8 0.00878 0.00427 0.00915
S9 -0.00003 -0.00053 0.00151
S10 0.00038 0.00048 0.00128
S11 -0.00055 0.00049 -0.00140
S12 -0.00016 -0.00016 -0.00163
S13 -0.00001 -0.00009 0.00093
S14 -0.00043 0.00033 -0.00142
S15 -0.00127 0.00256 -0.00138
S16 0.00117 -0.00132 0.00186
S17 0.00022 -0.00050 -0.00125
S18 0.00088 -0.00158 0.00221
S19 0.00023 -0.00009 0.00062
S20 0.00038 -0.00023 0.00093
S21 0.00052 0.00017 -0.00149
S22 0.00006 0.00072 -0.00181
S23 -0.00022 -0.00021 0.00077
S24 -0.00008 -0.00006 -0.00113
Sb1 -0.00684 -0.00896 0.01861
Sb2 -0.00055 -0.00194 0.00200
Sb3 -0.00291 0.00800 0.00056
Sb4 -0.00010 -0.00137 -0.00284
Sb5 0.00112 -0.00335 -0.00088
Sb6 0.09550 -0.00782 0.14938
W1 -0.00001 -0.00009 0.00008
W2 0.00001 -0.00011 0.00035
W3 0.00008 -0.00025 0.00029
W4 -0.00013 -0.00012 0.00039
W5 -0.00010 0.00013 0.00045
W6 -0.00005 0.00016 0.00038

F6 moved by -0.00202 -0.00133 -0.01480
F1 -0.00689 0.00502 0.01005
F2 0.00110 -0.00504 0.00366
F3 0.00247 0.00189 0.00480
F4 -0.00469 0.00010 0.01501
F5 -0.00361 -0.00865 0.00018
F6 0.11950 -0.00547 0.15264
S1 0.00024 0.00104 -0.00114
S2 -0.00100 0.00017 -0.00070
S3 0.00044 0.00013 0.00103
S4 0.00020 -0.00018 0.00007
S5 0.00017 0.00297 -0.00380
S6 0.00018 -0.00240 0.00174
S7 -0.00091 0.00000 -0.00128
S8 -0.00772 -0.00330 -0.01120
S9 -0.00001 -0.00054 0.00162
S10 0.00016 0.00037 0.00160
S11 -0.00034 0.00041 -0.00089
S12 -0.00045 -0.00024 -0.00139
S13 0.00012 -0.00015 0.00150
S14 -0.00026 0.00039 -0.00089
S15 -0.00113 -0.00056 0.00203
S16 -0.00208 -0.00144 -0.00116
S17 -0.00020 -0.00161 0.00019
S18 0.00140 0.00009 -0.00164
S19 0.00018 0.00006 0.00102
S20 0.00052 -0.00024 0.00142
S21 0.00029 0.00023 -0.00077
S22 0.00023 0.00068 -0.00168
S23 -0.00033 -0.00022 0.00133
S24 -0.00004 0.00013 -0.00058
Sb1 0.00592 0.00882 -0.01702
Sb2 -0.00063 0.00208 -0.00380
Sb3 0.00348 -0.00801 0.00420
Sb4 0.00105 0.00036 0.00169
Sb5 -0.00154 0.00511 0.00377
Sb6 -0.10557 0.00827 -0.15889
W1 -0.00019 0.00011 -0.00078
W2 -0.00004 -0.00001 -0.00047
W3 0.00007 -0.00029 -0.00047
W4 0.00001 -0.00011 -0.00042
W5 -0.00019 0.00001 -0.00034
W6 0.00005 0.00000 -0.00023

S1 moved by 0.01500 0.00000 -0.00002
F1 0.00043 0.00041 0.00085
F2 0.00132 0.00051 0.00009
F3 -0.00039 0.00021 -0.00003
F4 -0.00055 -0.00010 -0.00065
F5 -0.00062 0.00038 -0.00042
F6 0.00061 0.00032 -0.00096
S1 -0.15490 -0.00636 -0.01830
S2 0.00224 0.00331 0.00065
S3 0.00041 0.00007 0.00146
S4 0.13514 0.00544 -0.02036
S5 -0.00308 -0.00102 -0.00228
S6 -0.00033 -0.00107 0.00124
S7 0.02124 0.01453 0.01425
S8 0.00046 0.00048 -0.00097
S9 -0.00010 -0.00056 0.00139
S10 0.00023 0.00044 0.00144
S11 -0.00046 0.00047 -0.00122
S12 -0.00031 -0.00020 -0.00154
S13 0.00072 -0.00006 0.00264
S14 -0.00038 0.00037 -0.00110
S15 -0.00122 0.00100 0.00032
S16 -0.00015 -0.01410 0.03103
S17 0.00000 -0.00110 -0.00044
S18 0.00117 -0.00071 0.00026
S19 0.00048 0.00001 0.00104
S20 0.00050 -0.00017 0.00107
S21 0.00036 0.00021 -0.00115
S22 0.00015 0.00069 -0.00180
S23 -0.00021 0.00053 -0.00015
S24 -0.00006 0.00006 -0.00076
Sb1 -0.00266 -0.00128 -0.00158
Sb2 -0.00055 0.00015 -0.00119
Sb3 0.00032 -0.00141 -0.00226
Sb4 -0.00044 -0.00200 -0.00229
Sb5 -0.00022 0.00097 0.00136
Sb6 0.00026 -0.00028 0.00061
W1 -0.00013 0.00011 -0.00022
W2 0.00038 0.00037 -0.00016
W3 0.00037 -0.00060 -0.00027
W4 0.00021 -0.00017 -0.00004
W5 -0.00026 0.00027 0.00019
W6 0.00001 -0.00012 0.00025

S1 moved by -0.01500 0.00000 0.00002
F1 -0.00033 0.00003 0.00002
F2 0.00012 -0.00178 0.00014
F3 0.00019 0.00025 0.00033
F4 0.00050 -0.00091 -0.00037
F5 -0.00056 0.00069 -0.00024
F6 0.00010 -0.00013 0.00093
S1 0.16340 0.00464 0.01951
S2 -0.00279 -0.00380 -0.00021
S3 0.00044 0.00009 0.00126
S4 -0.14216 -0.00218 0.01970
S5 0.00437 0.00220 -0.00032
S6 -0.00035 -0.00096 0.00110
S7 -0.02199 -0.01324 -0.01955
S8 0.00057 0.00049 -0.00091
S9 0.00006 -0.00051 0.00174
S10 0.00030 0.00041 0.00144
S11 -0.00043 0.00044 -0.00107
S12 -0.00029 -0.00020 -0.00148
S13 -0.00058 -0.00017 -0.00016
S14 -0.00031 0.00035 -0.00122
S15 -0.00120 0.00102 0.00033
S16 -0.00144 0.01173 -0.03154
S17 0.00002 -0.00102 -0.00062
S18 0.00113 -0.00077 0.00028
S19 -0.00007 -0.00004 0.00059
S20 0.00040 -0.00030 0.00126
S21 0.00045 0.00020 -0.00112
S22 0.00015 0.00071 -0.00169
S23 -0.00033 -0.00097 0.00227
S24 -0.00006 0.00001 -0.00096
Sb1 0.00173 0.00118 0.00314
Sb2 -0.00063 -0.00002 -0.00060
Sb3 0.00035 0.00128 0.00734
Sb4 0.00134 0.00093 0.00120
Sb5 -0.00019 0.00078 0.00155
Sb6 -0.00083 -0.00001 -0.00150
W1 -0.00007 -0.00009 -0.00047
W2 -0.00040 -0.00050 0.00003
W3 -0.00022 0.00005 0.00010
W4 -0.00034 -0.00005 0.00000
W5 -0.00003 -0.00013 -0.00007
W6 -0.00001 0.00029 -0.00011

S1 moved by 0.00005 0.01500 0.00001
F1 0.00111 0.00048 -0.00036
F2 0.00048 0.00174 0.00098
F3 -0.00109 0.00059 -0.00053
F4 0.00002 -0.00065 -0.00016
F5 -0.00056 0.00028 -0.00007
F6 0.00010 0.00022 -0.00039
S1 -0.00715 -0.22392 0.02268
S2 -0.00173 -0.00385 -0.00037
S3 0.00044 0.00009 0.00147
S4 0.02167 0.01693 -0.00563
S5 -0.00579 0.00578 0.00076
S6 -0.00033 -0.00103 0.00122
S7 0.00789 0.17704 -0.02438
S8 0.00049 0.00044 -0.00095
S9 0.00002 -0.00063 0.00153
S10 0.00014 0.00041 0.00135
S11 -0.00043 0.00043 -0.00119
S12 -0.00035 -0.00023 -0.00142
S13 0.00012 -0.00027 0.00146
S14 -0.00032 0.00035 -0.00122
S15 -0.00124 0.00104 0.00031
S16 -0.01459 0.00803 -0.00443
S17 0.00005 -0.00111 -0.00030
S18 0.00117 -0.00071 0.00032
S19 -0.00025 0.00035 0.00123
S20 0.00068 -0.00038 0.00147
S21 0.00042 0.00015 -0.00123
S22 0.00011 0.00071 -0.00165
S23 0.00007 0.00059 0.00025
S24 -0.00007 0.00003 -0.00085
Sb1 -0.00014 -0.00179 -0.00204
Sb2 -0.00071 -0.00012 -0.00109
Sb3 -0.00167 0.01555 0.01522
Sb4 0.00194 0.00194 -0.00208
Sb5 -0.00017 0.00103 0.00124
Sb6 0.00008 0.00031 -0.00070
W1 -0.00022 0.00026 -0.00010
W2 -0.00004 -0.00016 -0.00043
W3 -0.00008 -0.00023 0.00053
W4 0.00012 0.00031 -0.00055
W5 -0.00020 -0.00011 -0.00001
W6 -0.00002 0.00011 0.00011

S1 moved by -0.00005 -0.01500 -0.00001
F1 -0.00091 -0.00001 0.00114
F2 0.00098 -0.00303 -0.00074
F3 0.00083 -0.00011 0.00079
F4 -0.00006 -0.00038 -0.00088
F5 -0.00062 0.00078 -0.00061
F6 0.00061 -0.00004 0.00037
S1 0.00505 0.24170 -0.02451
S2 0.00119 0.00347 0.00087
S3 0.00040 0.00007 0.00124
S4 -0.01963 -0.01596 0.00534
S5 0.00696 -0.00441 -0.00333
S6 -0.00035 -0.00100 0.00111
S7 -0.00762 -0.19238 0.02151
S8 0.00054 0.00053 -0.00094
S9 -0.00006 -0.00044 0.00160
S10 0.00040 0.00044 0.00154
S11 -0.00046 0.00047 -0.00109
S12 -0.00026 -0.00018 -0.00161
S13 -0.00002 0.00003 0.00097
S14 -0.00038 0.00036 -0.00109
S15 -0.00118 0.00098 0.00034
S16 0.01342 -0.01069 0.00508
S17 -0.00003 -0.00100 -0.00078
S18 0.00113 -0.00078 0.00022
S19 0.00065 -0.00036 0.00045
S20 0.00021 -0.00008 0.00086
S21 0.00039 0.00025 -0.00102
S22 0.00019 0.00069 -0.00185
S23 -0.00062 -0.00102 0.00184
S24 -0.00005 0.00004 -0.00086
Sb1 -0.00083 0.00159 0.00354
Sb2 -0.00046 0.00025 -0.00069
Sb3 0.00246 -0.01613 -0.01089
Sb4 -0.00094 -0.00302 0.00090
Sb5 -0.00024 0.00072 0.00169
Sb6 -0.00066 -0.00060 -0.00014
W1 0.00002 -0.00024 -0.00061
W2 0.00001 0.00006 0.00031
W3 0.00024 -0.00030 -0.00072
W4 -0.00024 -0.00056 0.00053
W5 -0.00010 0.00026 0.00012
W6 0.00001 0.00004 0.00004

S1 moved by 0.00202 0.00133 0.01480
F1 -0.00176 0.00042 0.00293
F2 0.00155 -0.00349 0.00019
F3 0.00183 -0.00010 0.00168
F4 -0.00020 -0.00023 -0.00085
F5 -0.00054 0.00078 -0.00030
F6 0.00086 0.00052 0.00035
S1 -0.04137 0.00193 -0.03933
S2 0.00124 0.00180 0.00159
S3 0.00042 0.00007 0.00151
S4 0.02881 -0.00023 0.00679
S5 -0.00320 0.00383 -0.00241
S6 -0.00033 -0.00114 0.00138
S7 0.00175 0.00166 0.02037
S8 0.00050 0.00052 -0.00073
S9 0.00002 -0.00042 0.00148
S10 0.00029 0.00066 0.00148
S11 -0.00048 0.00045 -0.00119
S12 -0.00024 -0.00012 -0.00159
S13 0.00077 -0.00024 0.00254
S14 -0.00037 0.00034 -0.00120
S15 -0.00120 0.00107 0.00026
S16 0.01019 -0.00488 0.00609
S17 -0.00003 -0.00110 -0.00044
S18 0.00115 -0.00069 0.00034
S19 0.00011 0.00031 0.00129
S20 0.00044 -0.00031 0.00097
S21 0.00042 0.00015 -0.00129
S22 0.00011 0.00073 -0.00160
S23 -0.00118 -0.00231 0.00347
S24 0.00001 0.00005 -0.00095
Sb1 -0.00416 -0.00099 0.00417
Sb2 -0.00055 0.00038 -0.00142
Sb3 0.00505 0.00221 -0.00659
Sb4 0.00064 -0.00046 -0.00095
Sb5 -0.00019 0.00083 0.00106
Sb6 -0.00018 -0.00099 -0.00055
W1 0.00018 0.00003 -0.00017
W2 -0.00021 -0.00059 -0.00085
W3 -0.00006 -0.00023 0.00044
W4 -0.00029 -0.00028 0.00073
W5 0.00016 -0.00014 0.00093
W6 0.00003 0.00022 0.00039

S1 moved by -0.00202 -0.00133 -0.01480
F1 0.00195 0.00005 -0.00212
F2 -0.00007 0.00233 0.00005
F3 -0.00205 0.00056 -0.00136
F4 0.00013 -0.00078 -0.00018
F5 -0.00064 0.00028 -0.00037
F6 -0.00018 -0.00033 -0.00052
S1 0.03979 -0.00213 0.03746
S2 -0.00176 -0.00223 -0.00119
S3 0.00043 0.00009 0.00121
S4 -0.02618 0.00103 -0.00661
S5 0.00438 -0.00244 -0.00024
S6 -0.00035 -0.00089 0.00096
S7 -0.00268 0.00065 -0.02440
S8 0.00052 0.00045 -0.00116
S9 -0.00006 -0.00065 0.00165
S10 0.00024 0.00019 0.00140
S11 -0.00041 0.00045 -0.00110
S12 -0.00036 -0.00028 -0.00144
S13 -0.00063 0.00001 -0.00005
S14 -0.00032 0.00037 -0.00112
S15 -0.00122 0.00095 0.00038
S16 -0.01103 0.00219 -0.00505
S17 0.00005 -0.00102 -0.00062
S18 0.00115 -0.00079 0.00020
S19 0.00030 -0.00032 0.00037
S20 0.00047 -0.00017 0.00138
S21 0.00039 0.00025 -0.00097
S22 0.00018 0.00067 -0.00189
S23 0.00058 0.00180 -0.00122
S24 -0.00013 0.00002 -0.00076
Sb1 0.00315 0.00083 -0.00290
Sb2 -0.00063 -0.00024 -0.00038
Sb3 -0.00444 -0.00236 0.01148
Sb4 0.00031 -0.00058 -0.00023
Sb5 -0.00022 0.00094 0.00184
Sb6 -0.00038 0.00069 -0.00030
W1 -0.00038 0.00000 -0.00052
W2 0.00016 0.00044 0.00073
W3 0.00022 -0.00030 -0.00062
W4 0.00016 0.00005 -0.00075
W5 -0.00044 0.00026 -0.00080
W6 -0.00002 -0.00006 -0.00023

S2 moved by 0.01500 0.00000 -0.00002
F1 0.00010 0.00049 0.00055
F2 0.00406 -0.00115 -0.00005
F3 -0.00014 0.00036 0.00038
F4 0.00124 0.00150 -0.00178
F5 -0.00022 0.00129 -0.00169
F6 0.00123 -0.00067 0.00065
S1 0.00189 -0.00083 0.00087
S2 -0.11096 -0.02405 -0.00820
S3 0.00038 0.00008 0.00149
S4 -0.00047 0.00232 -0.00070
S5 0.03867 0.00131 -0.00575
S6 -0.00033 -0.00118 0.00127
S7 -0.00179 0.00670 0.00462
S8 0.00060 0.00049 -0.00102
S9 0.00025 -0.00058 0.00167
S10 0.00029 0.00046 0.00126
S11 -0.00044 0.00045 -0.00116
S12 -0.00030 -0.00020 -0.00151
S13 0.00000 -0.00015 0.00117
S14 -0.00035 0.00037 -0.00114
S15 -0.00122 0.00096 0.00034
S16 -0.00169 -0.00094 -0.00169
S17 -0.00028 -0.00113 -0.00060
S18 0.00114 -0.00070 0.00023
S19 0.00020 -0.00003 0.00085
S20 0.00035 -0.00023 0.00124
S21 0.00042 0.00021 -0.00111
S22 0.00014 0.00070 -0.00171
S23 -0.00022 -0.00022 0.00108
S24 -0.00006 0.00003 -0.00086
Sb1 -0.00035 -0.00111 0.00024
Sb2 -0.00029 0.00033 -0.00139
Sb3 0.06723 0.01661 0.00562
Sb4 0.00350 -0.00056 0.00565
Sb5 -0.00026 0.00098 0.00152
Sb6 -0.00215 -0.00163 0.00028
W1 -0.00016 -0.00003 -0.00038
W2 -0.00007 -0.00010 -0.00008
W3 0.00011 -0.00023 -0.00010
W4 0.00000 0.00008 -0.00006
W5 -0.00009 0.00004 0.00004
W6 0.00004 -0.00004 0.00000

S2 moved by -0.01500 0.00000 0.00002
F1 0.00006 -0.00002 0.00030
F2 -0.00259 -0.00021 0.00026
F3 -0.00007 0.00011 -0.00004
F4 -0.00130 -0.00249 0.00075
F5 -0.00102 -0.00017 0.00096
F6 -0.00052 0.00097 -0.00074
S1 -0.00314 0.00210 -0.00175
S2 0.10430 0.02169 0.00787
S3 0.00046 0.00008 0.00123
S4 0.00289 -0.00141 0.00045
S5 -0.03772 -0.00020 0.00361
S6 -0.00034 -0.00086 0.00108
S7 0.00087 -0.00558 -0.00863
S8 0.00043 0.00048 -0.00087
S9 -0.00027 -0.00049 0.00146
S10 0.00024 0.00038 0.00161
S11 -0.00045 0.00046 -0.00113
S12 -0.00030 -0.00020 -0.00151
S13 0.00011 -0.00009 0.00127
S14 -0.00034 0.00035 -0.00117
S15 -0.00120 0.00106 0.00031
S16 0.00078 -0.00174 0.00233
S17 0.00030 -0.00099 -0.00048
S18 0.00116 -0.00078 0.00032
S19 0.00021 -0.00001 0.00079
S20 0.00055 -0.00024 0.00111
S21 0.00039 0.00019 -0.00115
S22 0.00015 0.00070 -0.00178
S23 -0.00033 -0.00021 0.00102
S24 -0.00007 0.00004 -0.00086
Sb1 -0.00067 0.00089 0.00113
Sb2 -0.00088 -0.00017 -0.00042
Sb3 -0.06025 -0.01494 -0.00063
Sb4 -0.00260 -0.00040 -0.00677
Sb5 -0.00015 0.00078 0.00140
Sb6 0.00163 0.00121 -0.00110
W1 -0.00004 0.00005 -0.00031
W2 0.00004 -0.00002 -0.00005
W3 0.00005 -0.00031 -0.00008
W4 -0.00012 -0.00031 0.00002
W5 -0.00020 0.00010 0.00007
W6 -0.00004 0.00019 0.00014

S2 moved by 0.00005 0.01500 0.00001
F1 -0.00008 0.00051 0.00087
F2 -0.00035 -0.00018 0.00082
F3 0.00010 0.00034 0.00068
F4 0.00014 0.00080 -0.00148
F5 -0.00091 0.00304 -0.00538
F6 0.00106 0.00088 -0.00060
S1 0.00292 -0.00302 0.00142
S2 -0.02321 -0.08464 0.07541
S3 0.00040 0.00015 0.00123
S4 0.00015 0.00883 -0.00047
S5 0.00177 -0.00112 -0.00213
S6 -0.00033 -0.00107 0.00125
S7 0.00323 0.00767 0.00326
S8 0.00052 0.00048 -0.00099
S9 0.00052 -0.00048 0.00123
S10 0.00004 0.00032 0.00121
S11 -0.00043 0.00043 -0.00112
S12 -0.00032 -0.00021 -0.00147
S13 -0.00003 -0.00023 0.00115
S14 -0.00033 0.00038 -0.00112
S15 -0.00118 0.00097 0.00035
S16 -0.00131 0.00223 -0.00984
S17 -0.00006 -0.00094 -0.00085
S18 0.00111 -0.00080 0.00024
S19 0.00021 0.00003 0.00088
S20 0.00041 -0.00020 0.00115
S21 0.00041 0.00019 -0.00112
S22 0.00016 0.00069 -0.00170
S23 -0.00024 -0.00019 0.00090
S24 -0.00007 0.00004 -0.00083
Sb1 -0.00057 -0.00154 -0.00054
Sb2 -0.00042 0.00058 -0.00047
Sb3 0.01375 0.01503 -0.00163
Sb4 0.00407 0.05075 -0.06102
Sb5 -0.00026 0.00077 0.00171
Sb6 -0.00068 -0.00020 -0.00009
W1 -0.00015 0.00010 -0.00023
W2 0.00002 -0.00012 -0.00015
W3 0.00011 -0.00027 -0.00019
W4 0.00007 0.00003 -0.00027
W5 -0.00013 0.00001 -0.00001
W6 -0.00013 -0.00001 -0.00004

S2 moved by -0.00005 -0.01500 -0.00001
F1 0.00025 -0.00005 -0.00004
F2 0.00182 -0.00108 -0.00059
F3 -0.00033 0.00013 -0.00037
F4 -0.00022 -0.00180 0.00046
F5 -0.00029 -0.00191 0.00458
F6 -0.00031 -0.00064 0.00054
S1 -0.00421 0.00433 -0.00236
S2 0.02313 0.08561 -0.07770
S3 0.00044 0.00001 0.00149
S4 0.00222 -0.00818 0.00026
S5 -0.00066 0.00248 -0.00040
S6 -0.00034 -0.00096 0.00109
S7 -0.00411 -0.00669 -0.00749
S8 0.00051 0.00050 -0.00090
S9 -0.00055 -0.00059 0.00191
S10 0.00049 0.00053 0.00167
S11 -0.00046 0.00047 -0.00117
S12 -0.00028 -0.00020 -0.00155
S13 0.00014 -0.00001 0.00129
S14 -0.00036 0.00033 -0.00119
S15 -0.00125 0.00105 0.00030
S16 0.00040 -0.00517 0.01076
S17 0.00008 -0.00118 -0.00021
S18 0.00119 -0.00068 0.00031
S19 0.00020 -0.00006 0.00076
S20 0.00049 -0.00027 0.00119
S21 0.00040 0.00021 -0.00114
S22 0.00013 0.00071 -0.00180
S23 -0.00031 -0.00024 0.00121
S24 -0.00005 0.00004 -0.00089
Sb1 -0.00045 0.00132 0.00199
Sb2 -0.00075 -0.00044 -0.00134
Sb3 -0.01308 -0.01548 0.00645
Sb4 -0.00358 -0.05265 0.06244
Sb5 -0.00016 0.00099 0.00119
Sb6 0.00011 -0.00011 -0.00082
W1 -0.00005 -0.00007 -0.00046
W2 -0.00005 0.00000 0.00003
W3 0.00004 -0.00026 0.00001
W4 -0.00019 -0.00026 0.00023
W5 -0.00016 0.00013 0.00011
W6 0.00013 0.00017 0.00019

S2 moved by 0.00202 0.00133 0.01480
F1 0.00005 0.00045 -0.00009
F2 -0.00038 0.00224 0.00021
F3 -0.00026 0.00056 -0.00050
F4 -0.00025 -0.00193 0.00036
F5 -0.00034 -0.00241 0.00717
F6 0.00014 -0.00149 0.00112
S1 0.00045 -0.00048 0.00127
S2 -0.02460 0.06664 -0.12359
S3 0.00022 0.00006 0.00248
S4 0.00099 0.00193 -0.00214
S5 0.00711 0.00168 -0.00447
S6 -0.00026 -0.00153 0.00184
S7 0.00546 0.00570 -0.00427
S8 0.00055 0.00059 -0.00075
S9 -0.00089 -0.00053 0.00239
S10 0.00046 0.00055 0.00151
S11 -0.00048 0.00049 -0.00125
S12 -0.00025 -0.00020 -0.00158
S13 0.00007 -0.00002 0.00112
S14 -0.00038 0.00032 -0.00125
S15 -0.00130 0.00105 0.00026
S16 -0.00143 -0.00906 -0.00656
S17 -0.00010 -0.00137 -0.00063
S18 0.00123 -0.00050 0.00033
S19 0.00040 -0.00014 0.00089
S20 0.00052 -0.00037 0.00116
S21 0.00042 0.00023 -0.00118
S22 0.00012 0.00071 -0.00183
S23 -0.00023 -0.00026 0.00095
S24 -0.00004 0.00001 -0.00095
Sb1 0.00015 -0.00277 0.00308
Sb2 -0.00028 0.00036 -0.00271
Sb3 0.01849 0.00230 0.02033
Sb4 -0.00441 -0.06270 0.10786
Sb5 -0.00027 0.00113 0.00073
Sb6 -0.00040 -0.00081 -0.00192
W1 -0.00017 -0.00018 -0.00043
W2 -0.00008 0.00009 0.00020
W3 0.00002 -0.00013 -0.00005
W4 -0.00007 -0.00026 0.00035
W5 -0.00018 0.00007 0.00016
W6 0.00020 0.00003 0.00040

S2 moved by -0.00202 -0.00133 -0.01480
F1 0.00012 0.00001 0.00090
F2 0.00184 -0.00349 0.00004
F3 0.00003 -0.00010 0.00079
F4 0.00019 0.00089 -0.00140
F5 -0.00086 0.00355 -0.00811
F6 0.00056 0.00169 -0.00118
S1 -0.00172 0.00179 -0.00220
S2 0.02451 -0.06351 0.12114
S3 0.00063 0.00009 0.00022
S4 0.00140 -0.00115 0.00192
S5 -0.00579 -0.00032 0.00186
S6 -0.00042 -0.00049 0.00049
S7 -0.00640 -0.00459 0.00004
S8 0.00048 0.00038 -0.00113
S9 0.00085 -0.00053 0.00075
S10 0.00007 0.00030 0.00137
S11 -0.00041 0.00041 -0.00104
S12 -0.00035 -0.00021 -0.00144
S13 0.00005 -0.00021 0.00132
S14 -0.00031 0.00040 -0.00106
S15 -0.00112 0.00097 0.00038
S16 0.00054 0.00620 0.00713
S17 0.00012 -0.00074 -0.00043
S18 0.00107 -0.00098 0.00022
S19 0.00001 0.00011 0.00075
S20 0.00039 -0.00010 0.00118
S21 0.00039 0.00017 -0.00108
S22 0.00018 0.00069 -0.00167
S23 -0.00032 -0.00017 0.00116
S24 -0.00008 0.00006 -0.00077
Sb1 -0.00116 0.00256 -0.00160
Sb2 -0.00090 -0.00026 0.00091
Sb3 -0.01767 -0.00263 -0.01590
Sb4 0.00458 0.05810 -0.10541
Sb5 -0.00015 0.00063 0.00217
Sb6 -0.00016 0.00066 0.00107
W1 -0.00003 0.00020 -0.00027
W2 0.00006 -0.00021 -0.00032
W3 0.00014 -0.00040 -0.00014
W4 -0.00005 0.00003 -0.00038
W5 -0.00011 0.00007 -0.00005
W6 -0.00020 0.00013 -0.00025

S3 moved by 0.01500 0.00000 -0.00002
F1 0.00025 0.00010 0.00030
F2 0.00072 -0.00073 0.00020
F3 -0.00006 0.00024 0.00056
F4 0.00037 -0.00041 -0.00096
F5 -0.00049 0.00039 -0.00014
F6 0.00014 0.00012 -0.00001
S1 -0.00065 0.00067 -0.00048
S2 -0.00031 -0.00024 0.00001
S3 -0.03601 0.01600 -0.00019
S4 0.00120 0.00037 -0.00011
S5 0.00061 0.00065 -0.00128
S6 0.00237 -0.00147 0.00239
S7 -0.00052 0.00048 -0.00207
S8 0.00510 -0.00418 -0.00277
S9 0.00000 -0.00054 0.00157
S10 0.00026 0.00042 0.00149
S11 0.00026 -0.00015 0.00100
S12 -0.00036 -0.00016 -0.00169
S13 0.00008 -0.00010 0.00123
S14 -0.00016 0.00049 -0.00125
S15 -0.00408 -0.01506 0.00733
S16 -0.00041 -0.00135 0.00037
S17 -0.00130 0.00263 0.00535
S18 0.02265 0.00692 -0.00129
S19 0.00021 -0.00002 0.00085
S20 0.00047 -0.00023 0.00116
S21 0.00018 -0.00052 -0.00278
S22 0.00019 0.00066 -0.00177
S23 -0.00031 -0.00021 0.00106
S24 -0.00007 0.00004 -0.00086
Sb1 -0.00082 -0.00015 0.00067
Sb2 0.01004 -0.00360 -0.01189
Sb3 0.00045 -0.00006 0.00218
Sb4 0.00044 -0.00058 -0.00051
Sb5 0.00003 0.00128 0.00286
Sb6 -0.00026 -0.00119 -0.00002
W1 -0.00007 -0.00002 0.00013
W2 -0.00003 -0.00005 -0.00016
W3 0.00019 -0.00046 -0.00029
W4 -0.00007 -0.00010 -0.00003
W5 -0.00011 0.00008 0.00007
W6 -0.00012 0.00002 -0.00023

S3 moved by -0.01500 0.00000 0.00002
F1 -0.00009 0.00038 0.00054
F2 0.00075 -0.00051 0.00004
F3 -0.00015 0.00022 -0.00022
F4 -0.00042 -0.00059 -0.00007
F5 -0.00069 0.00062 -0.00053
F6 0.00057 0.00008 -0.00003
S1 -0.00062 0.00063 -0.00046
S2 -0.00023 -0.00020 0.00042
S3 0.03725 -0.01657 0.00379
S4 0.00118 0.00040 -0.00011
S5 0.00059 0.00072 -0.00135
S6 -0.00327 -0.00038 -0.00001
S7 -0.00047 0.00051 -0.00216
S8 -0.00403 0.00511 0.00090
S9 -0.00004 -0.00053 0.00157
S10 0.00027 0.00043 0.00139
S11 -0.00115 0.00106 -0.00331
S12 -0.00024 -0.00025 -0.00133
S13 0.00003 -0.00014 0.00121
S14 -0.00053 0.00022 -0.00106
S15 0.00146 0.01698 -0.00655
S16 -0.00049 -0.00139 0.00035
S17 0.00129 -0.00474 -0.00637
S18 -0.02055 -0.00757 0.00147
S19 0.00021 -0.00002 0.00079
S20 0.00044 -0.00024 0.00118
S21 0.00061 0.00092 0.00053
S22 0.00010 0.00074 -0.00172
S23 -0.00024 -0.00022 0.00104
S24 -0.00005 0.00003 -0.00085
Sb1 -0.00021 -0.00009 0.00075
Sb2 -0.01109 0.00349 0.00936
Sb3 0.00019 -0.00013 0.00257
Sb4 0.00052 -0.00044 -0.00065
Sb5 -0.00034 0.00059 0.00004
Sb6 -0.00031 0.00092 -0.00088
W1 -0.00013 0.00004 -0.00083
W2 0.00000 -0.00007 0.00005
W3 -0.00003 -0.00008 0.00010
W4 -0.00005 -0.00014 0.00001
W5 -0.00018 0.00006 0.00003
W6 0.00012 0.00015 0.00039

S3 moved by 0.00005 0.01500 0.00001
F1 0.00012 -0.00004 0.00043
F2 0.00068 -0.00066 0.00009
F3 0.00020 0.00027 0.00069
F4 0.00017 -0.00048 -0.00077
F5 -0.00046 -0.00104 -0.00097
F6 0.00042 0.00010 -0.00007
S1 -0.00064 0.00066 -0.00047
S2 -0.00026 -0.00015 0.00021
S3 0.01539 -0.21615 -0.00147
S4 0.00120 0.00036 -0.00009
S5 0.00061 0.00068 -0.00130
S6 -0.00057 0.01164 0.00003
S7 -0.00051 0.00049 -0.00207
S8 0.00229 0.00134 0.00364
S9 -0.00005 -0.00050 0.00149
S10 0.00029 0.00041 0.00143
S11 -0.00111 0.00039 -0.00194
S12 -0.00002 0.00013 -0.00179
S13 0.00006 -0.00013 0.00120
S14 -0.00058 0.00028 -0.00127
S15 -0.03260 0.01152 -0.00544
S16 -0.00045 -0.00133 0.00039
S17 0.00630 0.00618 0.00313
S18 0.01493 0.17668 -0.01849
S19 0.00020 0.00000 0.00079
S20 0.00044 -0.00018 0.00121
S21 0.00009 0.00122 -0.00012
S22 0.00010 0.00066 -0.00183
S23 -0.00025 -0.00020 0.00110
S24 0.00003 -0.00014 -0.00088
Sb1 -0.00068 0.00003 0.00075
Sb2 -0.00150 0.00981 0.01873
Sb3 0.00042 -0.00010 0.00234
Sb4 0.00045 -0.00056 -0.00052
Sb5 -0.00367 -0.00232 0.00141
Sb6 -0.00063 0.00117 0.00057
W1 -0.00010 -0.00008 -0.00075
W2 -0.00011 0.00003 0.00019
W3 -0.00009 0.00010 0.00045
W4 0.00002 -0.00023 -0.00023
W5 -0.00021 0.00008 -0.00004
W6 0.00008 0.00007 0.00025

S3 moved by -0.00005 -0.01500 -0.00001
F1 0.00003 0.00051 0.00041
F2 0.00079 -0.00060 0.00017
F3 -0.00041 0.00020 -0.00038
F4 -0.00025 -0.00052 -0.00024
F5 -0.00072 0.00224 0.00029
F6 0.00031 0.00010 0.00005
S1 -0.00063 0.00065 -0.00046
S2 -0.00027 -0.00030 0.00025
S3 -0.01692 0.23295 0.00117
S4 0.00118 0.00042 -0.00013
S5 0.00059 0.00068 -0.00131
S6 0.00018 -0.01363 0.00214
S7 -0.00048 0.00050 -0.00214
S8 -0.00114 -0.00054 -0.00557
S9 0.00002 -0.00057 0.00165
S10 0.00025 0.00044 0.00145
S11 0.00024 0.00050 -0.00034
S12 -0.00058 -0.00052 -0.00125
S13 0.00006 -0.00011 0.00123
S14 -0.00010 0.00042 -0.00103
S15 0.03053 -0.00994 0.00617
S16 -0.00046 -0.00142 0.00034
S17 -0.00609 -0.00819 -0.00416
S18 -0.01082 -0.19490 0.02047
S19 0.00021 -0.00003 0.00085
S20 0.00046 -0.00029 0.00112
S21 0.00071 -0.00081 -0.00212
S22 0.00019 0.00075 -0.00167
S23 -0.00030 -0.00023 0.00100
S24 -0.00016 0.00021 -0.00084
Sb1 -0.00034 -0.00024 0.00066
Sb2 0.00016 -0.00923 -0.01894
Sb3 0.00020 -0.00010 0.00237
Sb4 0.00052 -0.00044 -0.00066
Sb5 0.00301 0.00410 0.00159
Sb6 0.00005 -0.00151 -0.00147
W1 -0.00010 0.00011 0.00005
W2 0.00009 -0.00016 -0.00030
W3 0.00025 -0.00064 -0.00064
W4 -0.00013 0.00000 0.00020
W5 -0.00008 0.00006 0.00015
W6 -0.00009 0.00009 -0.00012

S3 moved by 0.00202 0.00133 0.01480
F1 0.00008 -0.00010 -0.00029
F2 0.00064 -0.00131 0.00047
F3 -0.00010 0.00013 -0.00054
F4 0.00004 -0.00024 -0.00077
F5 -0.00036 0.00499 -0.00001
F6 0.00062 0.00027 0.00024
S1 -0.00054 0.00076 -0.00034
S2 -0.00014 -0.00035 0.00131
S3 -0.00478 -0.02076 -0.12671
S4 0.00109 0.00047 -0.00022
S5 0.00063 0.00050 -0.00098
S6 0.00478 -0.00652 -0.00097
S7 -0.00045 0.00052 -0.00163
S8 0.00579 -0.00304 0.00161
S9 -0.00004 -0.00054 0.00173
S10 0.00032 0.00044 0.00159
S11 0.00135 -0.00041 0.00234
S12 -0.00039 -0.00067 -0.00157
S13 0.00004 -0.00009 0.00110
S14 -0.00035 0.00029 -0.00158
S15 -0.01878 -0.00353 0.00068
S16 -0.00044 -0.00142 0.00049
S17 0.00701 0.00539 -0.00308
S18 0.02136 -0.00663 0.02076
S19 0.00024 -0.00006 0.00085
S20 0.00042 -0.00011 0.00105
S21 -0.00100 0.00270 0.00333
S22 0.00025 0.00056 -0.00211
S23 -0.00030 -0.00014 0.00090
S24 -0.00023 0.00001 -0.00125
Sb1 -0.00046 0.00119 0.00074
Sb2 -0.01421 0.03500 0.09524
Sb3 0.00002 -0.00043 0.00143
Sb4 0.00061 0.00002 -0.00153
Sb5 -0.00217 -0.00322 0.00611
Sb6 -0.00057 -0.00339 0.00052
W1 0.00017 0.00024 -0.00055
W2 -0.00034 -0.00028 -0.00011
W3 -0.00009 0.00002 0.00113
W4 0.00029 0.00007 0.00038
W5 -0.00014 -0.00015 0.00059
W6 0.00013 -0.00019 -0.00031

S3 moved by -0.00202 -0.00133 -0.01480
F1 0.00009 0.00056 0.00111
F2 0.00083 0.00005 -0.00022
F3 -0.00011 0.00033 0.00088
F4 -0.00009 -0.00076 -0.00028
F5 -0.00082 -0.00384 -0.00066
F6 0.00009 -0.00007 -0.00030
S1 -0.00073 0.00054 -0.00060
S2 -0.00040 -0.00010 -0.00087
S3 0.00641 0.01713 0.12616
S4 0.00129 0.00030 0.00000
S5 0.00058 0.00086 -0.00164
S6 -0.00554 0.00471 0.00325
S7 -0.00054 0.00048 -0.00258
S8 -0.00478 0.00407 -0.00348
S9 0.00000 -0.00053 0.00140
S10 0.00021 0.00041 0.00129
S11 -0.00228 0.00134 -0.00473
S12 -0.00021 0.00027 -0.00145
S13 0.00008 -0.00014 0.00135
S14 -0.00034 0.00042 -0.00072
S15 0.01607 0.00561 -0.00009
S16 -0.00046 -0.00133 0.00023
S17 -0.00689 -0.00737 0.00205
S18 -0.01895 0.00594 -0.02039
S19 0.00017 0.00003 0.00079
S20 0.00048 -0.00037 0.00129
S21 0.00187 -0.00237 -0.00578
S22 0.00004 0.00085 -0.00138
S23 -0.00024 -0.00029 0.00121
S24 0.00011 0.00006 -0.00045
Sb1 -0.00056 -0.00139 0.00069
Sb2 0.01234 -0.03228 -0.09322
Sb3 0.00061 0.00023 0.00330
Sb4 0.00036 -0.00103 0.00037
Sb5 0.00182 0.00494 -0.00318
Sb6 0.00000 0.00304 -0.00136
W1 -0.00039 -0.00023 -0.00014
W2 0.00032 0.00016 -0.00002
W3 0.00025 -0.00056 -0.00135
W4 -0.00042 -0.00030 -0.00042
W5 -0.00014 0.00028 -0.00049
W6 -0.00013 0.00036 0.00046

S4 moved by 0.01500 0.00000 -0.00002
F1 -0.00017 0.00017 0.00059
F2 0.00209 -0.00185 0.00036
F3 0.00076 -0.00025 -0.00002
F4 0.00008 -0.00059 0.00021
F5 -0.00054 0.00083 -0.00033
F6 0.00061 0.00024 0.00096
S1 0.14277 0.01956 0.00728
S2 -0.00193 -0.00122 0.00033
S3 0.00044 0.00009 0.00125
S4 -0.16014 0.01174 0.02395
S5 0.00161 -0.00139 -0.00089
S6 -0.00035 -0.00094 0.00107
S7 -0.00292 -0.03186 -0.01759
S8 0.00054 0.00051 -0.00087
S9 0.00004 -0.00049 0.00161
S10 0.00024 0.00039 0.00149
S11 -0.00044 0.00045 -0.00110
S12 -0.00034 -0.00022 -0.00145
S13 0.00061 0.00004 0.00031
S14 -0.00034 0.00037 -0.00119
S15 -0.00120 0.00103 0.00032
S16 0.01729 0.00192 -0.02296
S17 0.00000 -0.00102 -0.00062
S18 0.00114 -0.00077 0.00029
S19 0.00045 0.00012 0.00112
S20 0.00049 -0.00035 0.00133
S21 0.00042 0.00021 -0.00110
S22 0.00014 0.00068 -0.00177
S23 -0.00026 -0.00014 0.00125
S24 -0.00008 0.00002 -0.00088
Sb1 -0.00341 0.00199 0.00095
Sb2 -0.00058 -0.00004 -0.00051
Sb3 0.00239 0.00042 0.00646
Sb4 0.00149 -0.00021 0.00065
Sb5 -0.00019 0.00076 0.00155
Sb6 -0.00064 -0.00008 -0.00136
W1 -0.00011 0.00005 -0.00043
W2 0.00020 -0.00016 0.00033
W3 -0.00004 -0.00022 0.00013
W4 0.00006 -0.00005 -0.00025
W5 -0.00024 0.00010 -0.00035
W6 0.00004 0.00018 -0.00009

S4 moved by -0.01500 0.00000 0.00002
F1 0.00029 0.00027 0.00023
F2 -0.00065 0.00061 -0.00013
F3 -0.00095 0.00070 0.00031
F4 -0.00013 -0.00044 -0.00126
F5 -0.00064 0.00023 -0.00034
F6 0.00011 -0.00006 -0.00097
S1 -0.13459 -0.02064 -0.00702
S2 0.00143 0.00084 0.00010
S3 0.00041 0.00007 0.00146
S4 0.15285 -0.00753 -0.02421
S5 -0.00039 0.00263 -0.00173
S6 -0.00033 -0.00109 0.00126
S7 0.00241 0.03233 0.01268
S8 0.00049 0.00046 -0.00102
S9 -0.00008 -0.00058 0.00152
S10 0.00029 0.00046 0.00140
S11 -0.00045 0.00045 -0.00119
S12 -0.00026 -0.00019 -0.00158
S13 -0.00049 -0.00028 0.00215
S14 -0.00036 0.00034 -0.00112
S15 -0.00122 0.00099 0.00033
S16 -0.01864 -0.00488 0.02307
S17 0.00002 -0.00109 -0.00044
S18 0.00116 -0.00071 0.00026
S19 -0.00005 -0.00015 0.00051
S20 0.00042 -0.00013 0.00101
S21 0.00038 0.00019 -0.00116
S22 0.00015 0.00072 -0.00173
S23 -0.00030 -0.00029 0.00087
S24 -0.00004 0.00005 -0.00083
Sb1 0.00250 -0.00204 0.00055
Sb2 -0.00060 0.00016 -0.00127
Sb3 -0.00171 -0.00072 -0.00161
Sb4 -0.00049 -0.00108 -0.00180
Sb5 -0.00023 0.00100 0.00137
Sb6 0.00004 -0.00017 0.00050
W1 -0.00009 -0.00003 -0.00027
W2 -0.00023 0.00003 -0.00044
W3 0.00019 -0.00032 -0.00032
W4 -0.00019 -0.00017 0.00021
W5 -0.00005 0.00004 0.00046
W6 -0.00003 -0.00002 0.00023

S4 moved by 0.00005 0.01500 0.00001
F1 -0.00072 0.00022 0.00140
F2 0.00107 -0.00154 0.00040
F3 0.00061 0.00005 0.00160
F4 -0.00028 0.00079 0.00050
F5 -0.00060 0.00128 -0.00082
F6 0.00037 0.00128 0.00044
S1 0.00359 0.01718 -0.00308
S2 0.00162 0.00838 0.00074
S3 0.00041 0.00005 0.00145
S4 0.01064 -0.14205 0.10338
S5 0.00339 -0.00125 0.00000
S6 -0.00035 -0.00113 0.00135
S7 -0.01649 0.01107 -0.00514
S8 0.00053 0.00057 -0.00068
S9 -0.00008 -0.00059 0.00162
S10 0.00023 0.00045 0.00129
S11 -0.00046 0.00043 -0.00120
S12 -0.00029 -0.00021 -0.00159
S13 0.00036 -0.00020 0.00048
S14 -0.00032 0.00035 -0.00110
S15 -0.00119 0.00107 0.00025
S16 -0.00205 0.09697 -0.08778
S17 -0.00004 -0.00109 -0.00049
S18 0.00114 -0.00071 0.00034
S19 0.00060 -0.00006 0.00181
S20 0.00038 -0.00015 0.00117
S21 0.00040 0.00021 -0.00121
S22 0.00015 0.00072 -0.00171
S23 -0.00028 -0.00017 0.00119
S24 -0.00005 0.00003 -0.00097
Sb1 0.00016 -0.00040 -0.00417
Sb2 -0.00057 0.00054 -0.00126
Sb3 -0.00304 0.00072 0.00147
Sb4 0.00154 0.00876 -0.00985
Sb5 -0.00019 0.00077 0.00113
Sb6 -0.00021 -0.00198 -0.00145
W1 -0.00017 -0.00001 -0.00020
W2 -0.00027 -0.00011 0.00003
W3 0.00043 0.00000 -0.00009
W4 -0.00010 0.00004 0.00022
W5 0.00023 -0.00015 0.00023
W6 -0.00012 -0.00012 0.00030

S4 moved by -0.00005 -0.01500 -0.00001
F1 0.00086 0.00024 -0.00058
F2 0.00038 0.00032 -0.00016
F3 -0.00085 0.00043 -0.00130
F4 0.00020 -0.00179 -0.00152
F5 -0.00058 -0.00021 0.00014
F6 0.00034 -0.00109 -0.00050
S1 -0.00509 -0.01582 0.00213
S2 -0.00210 -0.00861 -0.00034
S3 0.00044 0.00011 0.00127
S4 -0.00764 0.13803 -0.09778
S5 -0.00218 0.00259 -0.00259
S6 -0.00033 -0.00090 0.00099
S7 0.01570 -0.01022 0.00116
S8 0.00050 0.00040 -0.00120
S9 0.00004 -0.00047 0.00151
S10 0.00030 0.00040 0.00159
S11 -0.00043 0.00047 -0.00109
S12 -0.00031 -0.00020 -0.00144
S13 -0.00024 -0.00003 0.00196
S14 -0.00037 0.00036 -0.00121
S15 -0.00123 0.00095 0.00040
S16 0.00044 -0.09523 0.08285
S17 0.00006 -0.00102 -0.00058
S18 0.00116 -0.00077 0.00021
S19 -0.00019 0.00000 -0.00016
S20 0.00052 -0.00032 0.00117
S21 0.00041 0.00019 -0.00105
S22 0.00014 0.00068 -0.00178
S23 -0.00026 -0.00026 0.00092
S24 -0.00007 0.00005 -0.00075
Sb1 -0.00104 0.00017 0.00562
Sb2 -0.00061 -0.00041 -0.00055
Sb3 0.00364 -0.00091 0.00319
Sb4 -0.00056 -0.00956 0.00842
Sb5 -0.00023 0.00099 0.00178
Sb6 -0.00035 0.00167 0.00059
W1 -0.00003 0.00003 -0.00049
W2 0.00025 -0.00001 -0.00015
W3 -0.00028 -0.00055 -0.00008
W4 -0.00002 -0.00026 -0.00025
W5 -0.00052 0.00030 -0.00014
W6 0.00012 0.00028 -0.00016

S4 moved by 0.00202 0.00133 0.01480
F1 0.00098 0.00054 -0.00026
F2 0.00028 0.00025 -0.00042
F3 -0.00174 0.00095 -0.00131
F4 0.00062 -0.00127 -0.00040
F5 -0.00060 0.00028 -0.00050
F6 -0.00027 -0.00062 0.00013
S1 -0.00171 -0.00057 0.01015
S2 -0.00087 0.00002 -0.00167
S3 0.00043 0.00010 0.00124
S4 0.00512 0.08621 -0.09092
S5 0.00073 0.00182 -0.00102
S6 -0.00034 -0.00095 0.00103
S7 0.00444 -0.00851 -0.00425
S8 0.00049 0.00040 -0.00124
S9 0.00000 -0.00061 0.00121
S10 0.00022 0.00031 0.00134
S11 -0.00044 0.00047 -0.00113
S12 -0.00034 -0.00020 -0.00148
S13 -0.00044 -0.00034 0.00289
S14 -0.00032 0.00036 -0.00099
S15 -0.00121 0.00094 0.00041
S16 -0.00712 -0.06741 0.08202
S17 0.00002 -0.00103 -0.00061
S18 0.00114 -0.00075 0.00021
S19 0.00115 0.00087 0.00248
S20 0.00038 -0.00029 0.00117
S21 0.00036 0.00021 -0.00105
S22 0.00015 0.00074 -0.00181
S23 -0.00044 -0.00015 0.00122
S24 -0.00007 0.00003 -0.00077
Sb1 0.00157 -0.00087 0.00676
Sb2 -0.00054 -0.00011 -0.00055
Sb3 -0.00181 -0.00049 0.00392
Sb4 0.00058 -0.01139 -0.00773
Sb5 -0.00023 0.00097 0.00180
Sb6 -0.00025 0.00054 0.00067
W1 -0.00011 0.00009 -0.00029
W2 -0.00017 0.00026 0.00033
W3 0.00048 -0.00045 -0.00070
W4 0.00027 -0.00021 -0.00033
W5 -0.00038 0.00006 0.00011
W6 -0.00002 -0.00017 0.00033

S4 moved by -0.00202 -0.00133 -0.01480
F1 -0.00082 -0.00008 0.00109
F2 0.00118 -0.00152 0.00064
F3 0.00154 -0.00049 0.00164
F4 -0.00070 0.00026 -0.00067
F5 -0.00058 0.00079 -0.00017
F6 0.00100 0.00081 -0.00023
S1 -0.00019 0.00178 -0.01106
S2 0.00039 -0.00050 0.00205
S3 0.00042 0.00006 0.00147
S4 -0.00179 -0.09003 0.09299
S5 0.00036 -0.00039 -0.00164
S6 -0.00034 -0.00108 0.00131
S7 -0.00543 0.00958 0.00018
S8 0.00054 0.00057 -0.00065
S9 -0.00004 -0.00045 0.00191
S10 0.00032 0.00054 0.00154
S11 -0.00045 0.00043 -0.00116
S12 -0.00026 -0.00021 -0.00155
S13 0.00055 0.00009 -0.00042
S14 -0.00037 0.00035 -0.00132
S15 -0.00121 0.00108 0.00024
S16 0.00602 0.06908 -0.08390
S17 0.00000 -0.00108 -0.00046
S18 0.00116 -0.00073 0.00033
S19 -0.00070 -0.00085 -0.00075
S20 0.00052 -0.00019 0.00117
S21 0.00044 0.00019 -0.00121
S22 0.00014 0.00066 -0.00169
S23 -0.00012 -0.00029 0.00089
S24 -0.00005 0.00005 -0.00095
Sb1 -0.00263 0.00076 -0.00535
Sb2 -0.00063 0.00025 -0.00123
Sb3 0.00241 0.00024 0.00085
Sb4 0.00036 0.01053 0.00675
Sb5 -0.00018 0.00079 0.00112
Sb6 -0.00031 -0.00086 -0.00152
W1 -0.00008 -0.00006 -0.00041
W2 0.00011 -0.00037 -0.00046
W3 -0.00031 -0.00008 0.00052
W4 -0.00038 -0.00003 0.00030
W5 0.00009 0.00007 -0.00002
W6 0.00002 0.00033 -0.00017

S5 moved by 0.01500 0.00000 -0.00002
F1 0.00013 0.00033 -0.00011
F2 0.00023 0.00108 0.00177
F3 -0.00014 0.00041 -0.00040
F4 0.00009 -0.00085 -0.00067
F5 -0.00076 0.00022 -0.00012
F6 0.00083 -0.00088 0.00046
S1 -0.00433 -0.00571 -0.00323
S2 0.03779 0.00099 0.00118
S3 0.00044 0.00009 0.00138
S4 0.00221 0.00318 -0.00032
S5 -0.11709 0.01481 0.00237
S6 -0.00032 -0.00099 0.00115
S7 0.00228 0.00001 0.00286
S8 0.00052 0.00047 -0.00096
S9 0.00047 -0.00085 0.00166
S10 0.00109 0.00080 0.00140
S11 -0.00044 0.00043 -0.00115
S12 -0.00028 -0.00023 -0.00151
S13 0.00005 -0.00009 0.00126
S14 -0.00035 0.00038 -0.00113
S15 -0.00122 0.00100 0.00032
S16 0.00328 -0.00975 -0.00585
S17 0.00001 -0.00105 -0.00045
S18 0.00116 -0.00073 0.00029
S19 0.00022 -0.00034 0.00115
S20 0.00046 -0.00001 0.00140
S21 0.00041 0.00021 -0.00113
S22 0.00014 0.00070 -0.00177
S23 -0.00027 -0.00015 0.00106
S24 -0.00005 0.00004 -0.00088
Sb1 -0.00062 -0.00240 0.00102
Sb2 -0.00060 -0.00012 -0.00089
Sb3 0.00420 0.00221 -0.00584
Sb4 0.07122 -0.00470 0.00504
Sb5 -0.00019 0.00094 0.00143
Sb6 -0.00060 0.00072 -0.00029
W1 0.00003 0.00018 -0.00075
W2 -0.00009 0.00001 0.00016
W3 0.00035 -0.00038 -0.00012
W4 -0.00001 -0.00008 0.00035
W5 -0.00019 0.00007 0.00010
W6 -0.00008 0.00001 -0.00021

S5 moved by -0.01500 0.00000 0.00002
F1 0.00003 0.00014 0.00093
F2 0.00124 -0.00226 -0.00143
F3 -0.00007 0.00006 0.00069
F4 -0.00016 -0.00018 -0.00036
F5 -0.00042 0.00085 -0.00055
F6 -0.00008 0.00103 -0.00047
S1 0.00312 0.00702 0.00228
S2 -0.03861 -0.00117 -0.00128
S3 0.00041 0.00007 0.00134
S4 0.00021 -0.00238 0.00008
S5 0.11043 -0.01232 -0.00453
S6 -0.00036 -0.00104 0.00119
S7 -0.00336 0.00091 -0.00701
S8 0.00050 0.00050 -0.00092
S9 -0.00050 -0.00022 0.00151
S10 -0.00057 0.00004 0.00149
S11 -0.00045 0.00048 -0.00114
S12 -0.00032 -0.00018 -0.00151
S13 0.00007 -0.00015 0.00118
S14 -0.00035 0.00034 -0.00118
S15 -0.00120 0.00102 0.00033
S16 -0.00412 0.00666 0.00627
S17 0.00000 -0.00106 -0.00060
S18 0.00114 -0.00075 0.00026
S19 0.00020 0.00031 0.00049
S20 0.00044 -0.00046 0.00095
S21 0.00040 0.00019 -0.00113
S22 0.00015 0.00070 -0.00173
S23 -0.00028 -0.00028 0.00105
S24 -0.00008 0.00003 -0.00084
Sb1 -0.00040 0.00210 0.00043
Sb2 -0.00058 0.00025 -0.00090
Sb3 -0.00370 -0.00222 0.01033
Sb4 -0.06204 0.00255 -0.00583
Sb5 -0.00022 0.00082 0.00148
Sb6 0.00002 -0.00100 -0.00058
W1 -0.00024 -0.00017 0.00007
W2 0.00006 -0.00013 -0.00028
W3 -0.00020 -0.00014 -0.00006
W4 -0.00011 -0.00015 -0.00038
W5 -0.00010 0.00007 0.00001
W6 0.00009 0.00014 0.00036

S5 moved by 0.00005 0.01500 0.00001
F1 -0.00091 0.00054 0.00160
F2 0.00099 0.00047 0.00496
F3 0.00076 0.00039 0.00145
F4 0.00039 0.00146 -0.00148
F5 -0.00058 0.00045 -0.00055
F6 -0.00148 0.00341 -0.00240
S1 -0.00230 0.00585 0.00248
S2 0.00058 -0.00203 0.00125
S3 0.00039 0.00008 0.00118
S4 -0.00081 -0.00149 0.00144
S5 0.01430 -0.08598 0.05659
S6 -0.00031 -0.00112 0.00118
S7 -0.00106 0.01344 -0.00876
S8 0.00042 0.00043 -0.00118
S9 -0.00074 -0.00005 0.00083
S10 0.00012 0.00039 0.00148
S11 -0.00042 0.00044 -0.00118
S12 -0.00031 -0.00022 -0.00145
S13 0.00003 -0.00021 0.00120
S14 -0.00036 0.00038 -0.00112
S15 -0.00114 0.00089 0.00038
S16 -0.00492 0.00405 0.00223
S17 -0.00015 -0.00111 -0.00102
S18 0.00110 -0.00075 0.00015
S19 0.00028 -0.00028 0.00105
S20 0.00048 0.00005 0.00125
S21 0.00039 0.00022 -0.00120
S22 0.00014 0.00069 -0.00168
S23 -0.00017 -0.00018 0.00091
S24 -0.00005 0.00008 -0.00078
Sb1 -0.00011 -0.00383 -0.00369
Sb2 -0.00041 0.00064 -0.00097
Sb3 -0.00327 0.05629 -0.05038
Sb4 -0.00063 0.00778 -0.00696
Sb5 -0.00028 0.00086 0.00188
Sb6 0.00054 -0.00172 0.00190
W1 -0.00025 0.00035 -0.00041
W2 0.00001 -0.00010 -0.00016
W3 0.00010 -0.00057 -0.00050
W4 0.00006 0.00007 -0.00021
W5 -0.00015 0.00005 0.00008
W6 -0.00030 -0.00011 0.00061

S5 moved by -0.00005 -0.01500 -0.00001
F1 0.00109 -0.00007 -0.00077
F2 0.00047 -0.00167 -0.00473
F3 -0.00099 0.00008 -0.00115
F4 -0.00044 -0.00247 0.00045
F5 -0.00060 0.00063 -0.00013
F6 0.00219 -0.00320 0.00235
S1 0.00094 -0.00432 -0.00337
S2 -0.00121 0.00157 -0.00090
S3 0.00046 0.00008 0.00154
S4 0.00320 0.00231 -0.00169
S5 -0.01209 0.08472 -0.05626
S6 -0.00037 -0.00091 0.00116
S7 0.00003 -0.01209 0.00441
S8 0.00060 0.00054 -0.00071
S9 0.00071 -0.00101 0.00233
S10 0.00042 0.00046 0.00139
S11 -0.00047 0.00047 -0.00111
S12 -0.00030 -0.00019 -0.00158
S13 0.00008 -0.00002 0.00123
S14 -0.00033 0.00033 -0.00119
S15 -0.00128 0.00113 0.00027
S16 0.00413 -0.00684 -0.00148
S17 0.00017 -0.00100 -0.00005
S18 0.00120 -0.00073 0.00040
S19 0.00014 0.00025 0.00059
S20 0.00042 -0.00052 0.00109
S21 0.00042 0.00018 -0.00106
S22 0.00015 0.00071 -0.00181
S23 -0.00038 -0.00025 0.00120
S24 -0.00007 -0.00001 -0.00094
Sb1 -0.00092 0.00359 0.00516
Sb2 -0.00076 -0.00051 -0.00083
Sb3 0.00323 -0.05459 0.05237
Sb4 0.00134 -0.00869 0.00572
Sb5 -0.00013 0.00090 0.00103
Sb6 -0.00111 0.00141 -0.00275
W1 0.00005 -0.00033 -0.00028
W2 -0.00004 -0.00002 0.00004
W3 0.00005 0.00004 0.00032
W4 -0.00018 -0.00030 0.00018
W5 -0.00014 0.00009 0.00002
W6 0.00030 0.00027 -0.00047

S5 moved by 0.00202 0.00133 0.01480
F1 0.00001 0.00017 0.00002
F2 0.00107 0.00356 0.00869
F3 -0.00018 0.00029 -0.00035
F4 -0.00126 -0.00224 0.00056
F5 -0.00053 0.00101 -0.00020
F6 0.00287 -0.00318 0.00228
S1 -0.00224 0.00227 -0.00171
S2 0.00028 -0.00103 -0.00203
S3 0.00046 0.00008 0.00167
S4 0.00156 0.00186 0.00014
S5 -0.00977 0.04939 -0.07591
S6 -0.00036 -0.00101 0.00135
S7 0.00101 0.00072 -0.00412
S8 0.00062 0.00059 -0.00048
S9 0.00112 -0.00120 0.00255
S10 -0.00062 0.00051 0.00225
S11 -0.00049 0.00045 -0.00111
S12 -0.00029 -0.00019 -0.00153
S13 0.00015 -0.00007 0.00121
S14 -0.00034 0.00035 -0.00121
S15 -0.00130 0.00119 0.00019
S16 -0.00280 -0.00323 -0.00494
S17 0.00009 -0.00099 0.00008
S18 0.00122 -0.00069 0.00048
S19 0.00010 0.00009 0.00065
S20 0.00060 0.00012 0.00125
S21 0.00044 0.00021 -0.00117
S22 0.00017 0.00069 -0.00180
S23 -0.00031 -0.00033 0.00103
S24 -0.00009 0.00000 -0.00099
Sb1 0.00008 -0.00182 0.00252
Sb2 -0.00086 -0.00030 -0.00131
Sb3 0.00295 -0.04595 0.06130
Sb4 0.00797 -0.00282 0.01353
Sb5 -0.00006 0.00089 0.00055
Sb6 -0.00117 0.00083 -0.00331
W1 -0.00005 -0.00002 -0.00027
W2 0.00004 0.00002 0.00008
W3 0.00014 -0.00016 0.00040
W4 -0.00002 -0.00031 0.00001
W5 -0.00037 0.00001 0.00035
W6 0.00012 0.00025 -0.00068

S5 moved by -0.00202 -0.00133 -0.01480
F1 0.00014 0.00029 0.00082
F2 0.00040 -0.00495 -0.00878
F3 -0.00003 0.00018 0.00067
F4 0.00121 0.00125 -0.00160
F5 -0.00066 0.00007 -0.00048
F6 -0.00218 0.00341 -0.00234
S1 0.00098 -0.00096 0.00079
S2 -0.00090 0.00066 0.00237
S3 0.00039 0.00008 0.00105
S4 0.00081 -0.00111 -0.00036
S5 0.01181 -0.05059 0.07505
S6 -0.00032 -0.00102 0.00099
S7 -0.00202 0.00029 -0.00002
S8 0.00040 0.00038 -0.00141
S9 -0.00114 0.00010 0.00067
S10 0.00113 0.00035 0.00066
S11 -0.00040 0.00045 -0.00118
S12 -0.00032 -0.00022 -0.00150
S13 -0.00004 -0.00017 0.00123
S14 -0.00035 0.00037 -0.00110
S15 -0.00113 0.00083 0.00045
S16 0.00181 0.00050 0.00567
S17 -0.00007 -0.00113 -0.00114
S18 0.00108 -0.00079 0.00007
S19 0.00031 -0.00013 0.00098
S20 0.00031 -0.00058 0.00111
S21 0.00037 0.00019 -0.00109
S22 0.00012 0.00071 -0.00169
S23 -0.00025 -0.00009 0.00108
S24 -0.00003 0.00007 -0.00073
Sb1 -0.00109 0.00156 -0.00117
Sb2 -0.00032 0.00044 -0.00049
Sb3 -0.00281 0.04824 -0.05820
Sb4 -0.00717 0.00193 -0.01451
Sb5 -0.00035 0.00087 0.00236
Sb6 0.00061 -0.00115 0.00246
W1 -0.00016 0.00005 -0.00043
W2 -0.00007 -0.00014 -0.00020
W3 0.00001 -0.00038 -0.00057
W4 -0.00010 0.00008 -0.00005
W5 0.00008 0.00013 -0.00023
W6 -0.00011 -0.00009 0.00081

S6 moved by 0.01500 0.00000 -0.00002
F1 0.00022 -0.00007 0.00025
F2 0.00057 -0.00094 0.00033
F3 0.00029 -0.00066 0.00058
F4 0.00003 -0.00041 -0.00102
F5 -0.00108 0.00213 0.00119
F6 0.00031 0.00028 -0.00055
S1 -0.00063 0.00066 -0.00046
S2 -0.00026 -0.00022 0.00029
S3 0.00329 -0.00028 0.00620
S4 0.00118 0.00038 -0.00011
S5 0.00062 0.00071 -0.00133
S6 -0.10993 0.01234 0.00413
S7 -0.00048 0.00050 -0.00209
S8 0.00402 -0.00727 -0.00676
S9 -0.00002 -0.00056 0.00158
S10 0.00026 0.00040 0.00142
S11 -0.00045 0.00059 -0.00093
S12 0.00039 0.00002 -0.00160
S13 0.00003 -0.00010 0.00127
S14 -0.00038 0.00039 -0.00116
S15 -0.00024 0.00370 0.00023
S16 -0.00044 -0.00139 0.00034
S17 0.03860 -0.00015 0.00101
S18 -0.00260 -0.00713 -0.00249
S19 0.00018 0.00000 0.00080
S20 0.00044 -0.00024 0.00116
S21 0.00037 0.00026 -0.00109
S22 0.00080 0.00053 -0.00163
S23 -0.00027 -0.00020 0.00101
S24 -0.00003 -0.00025 -0.00050
Sb1 -0.00081 0.00073 0.00086
Sb2 0.00347 0.00198 -0.00873
Sb3 0.00031 -0.00027 0.00238
Sb4 0.00049 -0.00045 -0.00060
Sb5 0.06172 -0.00245 0.00656
Sb6 -0.00038 -0.00230 -0.00016
W1 -0.00004 0.00007 -0.00032
W2 -0.00009 -0.00028 -0.00004
W3 0.00021 -0.00014 0.00002
W4 0.00007 0.00016 0.00014
W5 0.00018 -0.00011 -0.00036
W6 0.00005 0.00006 0.00019

S6 moved by -0.01500 0.00000 0.00002
F1 -0.00004 0.00057 0.00057
F2 0.00090 -0.00031 -0.00009
F3 -0.00055 0.00118 -0.00029
F4 -0.00008 -0.00060 0.00000
F5 -0.00010 -0.00113 -0.00196
F6 0.00040 -0.00008 0.00052
S1 -0.00064 0.00064 -0.00048
S2 -0.00028 -0.00023 0.00014
S3 -0.00236 0.00051 -0.00355
S4 0.00120 0.00039 -0.00011
S5 0.00058 0.00066 -0.00129
S6 0.11706 -0.01552 -0.00226
S7 -0.00051 0.00049 -0.00213
S8 -0.00306 0.00858 0.00517
S9 -0.00002 -0.00051 0.00156
S10 0.00028 0.00045 0.00147
S11 -0.00044 0.00031 -0.00136
S12 -0.00097 -0.00043 -0.00143
S13 0.00008 -0.00014 0.00117
S14 -0.00031 0.00033 -0.00115
S15 -0.00221 -0.00170 0.00044
S16 -0.00046 -0.00136 0.00038
S17 -0.03830 -0.00223 -0.00153
S18 0.00484 0.00564 0.00305
S19 0.00024 -0.00003 0.00084
S20 0.00047 -0.00023 0.00119
S21 0.00044 0.00014 -0.00117
S22 -0.00052 0.00088 -0.00192
S23 -0.00029 -0.00023 0.00109
S24 -0.00009 0.00032 -0.00122
Sb1 -0.00020 -0.00097 0.00058
Sb2 -0.00452 -0.00202 0.00718
Sb3 0.00033 0.00009 0.00236
Sb4 0.00047 -0.00057 -0.00056
Sb5 -0.07029 0.00538 -0.00402
Sb6 -0.00019 0.00208 -0.00073
W1 -0.00016 -0.00005 -0.00038
W2 0.00005 0.00015 -0.00008
W3 -0.00005 -0.00040 -0.00020
W4 -0.00020 -0.00038 -0.00018
W5 -0.00046 0.00025 0.00045
W6 -0.00005 0.00010 -0.00005

S6 moved by 0.00005 0.01500 0.00001
F1 0.00048 0.00217 -0.00053
F2 0.00074 -0.00069 -0.00011
F3 -0.00184 0.00343 -0.00212
F4 -0.00101 -0.00020 0.00065
F5 -0.00033 0.00162 0.00449
F6 0.00121 0.00024 0.00125
S1 -0.00069 0.00063 -0.00058
S2 -0.00043 -0.00028 -0.00028
S3 -0.00010 0.01255 -0.00531
S4 0.00126 0.00027 -0.00005
S5 0.00063 0.00058 -0.00130
S6 0.01272 -0.08517 0.05662
S7 -0.00053 0.00050 -0.00228
S8 -0.00406 0.00590 0.00095
S9 -0.00001 -0.00056 0.00164
S10 0.00026 0.00039 0.00151
S11 -0.00048 0.00077 -0.00100
S12 -0.00043 -0.00017 -0.00147
S13 0.00007 -0.00011 0.00126
S14 -0.00041 0.00018 -0.00110
S15 -0.00314 -0.00091 0.00180
S16 -0.00054 -0.00142 0.00013
S17 0.00099 -0.00285 0.00046
S18 -0.00044 0.00441 0.00320
S19 0.00022 0.00001 0.00089
S20 0.00045 -0.00028 0.00116
S21 0.00047 0.00020 -0.00126
S22 -0.00064 0.00110 -0.00282
S23 -0.00031 -0.00020 0.00095
S24 0.00003 -0.00020 -0.00066
Sb1 0.00028 -0.00166 0.00298
Sb2 -0.00366 0.05450 -0.05101
Sb3 0.00049 0.00048 0.00230
Sb4 0.00041 -0.00053 -0.00017
Sb5 -0.00134 0.00921 -0.00473
Sb6 0.00012 -0.00384 -0.00478
W1 -0.00026 0.00020 -0.00049
W2 -0.00024 -0.00042 -0.00008
W3 0.00003 -0.00031 -0.00014
W4 -0.00005 0.00035 0.00030
W5 -0.00001 0.00000 -0.00026
W6 0.00006 0.00012 -0.00002

S6 moved by -0.00005 -0.01500 -0.00001
F1 -0.00032 -0.00169 0.00136
F2 0.00073 -0.00057 0.00036
F3 0.00163 -0.00297 0.00244
F4 0.00095 -0.00081 -0.00168
F5 -0.00085 -0.00060 -0.00515
F6 -0.00049 -0.00005 -0.00129
S1 -0.00058 0.00067 -0.00035
S2 -0.00011 -0.00017 0.00072
S3 0.00098 -0.01274 0.00816
S4 0.00112 0.00050 -0.00017
S5 0.00058 0.00079 -0.00132
S6 -0.01440 0.08575 -0.05723
S7 -0.00046 0.00050 -0.00194
S8 0.00498 -0.00488 -0.00287
S9 -0.00003 -0.00051 0.00149
S10 0.00027 0.00046 0.00137
S11 -0.00041 0.00013 -0.00129
S12 -0.00017 -0.00023 -0.00155
S13 0.00004 -0.00013 0.00118
S14 -0.00028 0.00054 -0.00121
S15 0.00070 0.00288 -0.00113
S16 -0.00036 -0.00133 0.00059
S17 -0.00088 0.00074 -0.00143
S18 0.00283 -0.00613 -0.00270
S19 0.00019 -0.00004 0.00075
S20 0.00045 -0.00020 0.00119
S21 0.00033 0.00021 -0.00100
S22 0.00092 0.00029 -0.00071
S23 -0.00023 -0.00023 0.00115
S24 -0.00015 0.00027 -0.00105
Sb1 -0.00131 0.00145 -0.00156
Sb2 0.00315 -0.05622 0.05195
Sb3 0.00014 -0.00067 0.00243
Sb4 0.00056 -0.00048 -0.00100
Sb5 0.00118 -0.00756 0.00772
Sb6 -0.00068 0.00356 0.00388
W1 0.00006 -0.00018 -0.00021
W2 0.00021 0.00029 -0.00003
W3 0.00012 -0.00023 -0.00004
W4 -0.00008 -0.00057 -0.00034
W5 -0.00028 0.00014 0.00036
W6 -0.00007 0.00004 0.00017

S6 moved by 0.00202 0.00133 0.01480
F1 -0.00112 -0.00149 0.00147
F2 0.00080 -0.00019 0.00028
F3 0.00230 -0.00296 0.00237
F4 -0.00008 -0.00056 -0.00092
F5 -0.00026 0.00480 0.00845
F6 0.00027 0.00016 -0.00054
S1 -0.00056 0.00071 -0.00028
S2 -0.00019 -0.00015 0.00084
S3 0.00195 0.00009 -0.00080
S4 0.00110 0.00055 -0.00025
S5 0.00058 0.00069 -0.00113
S6 -0.01173 0.05081 -0.07608
S7 -0.00046 0.00049 -0.00182
S8 -0.00181 -0.00126 -0.00620
S9 -0.00005 -0.00055 0.00147
S10 0.00030 0.00047 0.00139
S11 -0.00058 0.00053 -0.00133
S12 -0.00069 -0.00013 -0.00108
S13 0.00001 -0.00009 0.00114
S14 -0.00031 0.00044 -0.00119
S15 -0.00084 0.00244 0.00062
S16 -0.00034 -0.00128 0.00082
S17 0.00061 -0.00203 -0.00254
S18 -0.00041 0.00083 -0.00101
S19 0.00021 -0.00007 0.00072
S20 0.00041 -0.00022 0.00112
S21 0.00039 0.00000 -0.00118
S22 0.00119 0.00010 -0.00028
S23 -0.00022 -0.00020 0.00104
S24 -0.00010 0.00020 -0.00094
Sb1 -0.00136 0.00088 -0.00209
Sb2 0.00273 -0.04845 0.06031
Sb3 0.00005 -0.00046 0.00197
Sb4 0.00062 -0.00049 -0.00145
Sb5 0.00722 -0.00148 0.01529
Sb6 0.00030 -0.00183 0.00143
W1 -0.00013 -0.00007 0.00007
W2 0.00008 0.00011 0.00000
W3 0.00010 -0.00017 -0.00006
W4 -0.00009 -0.00027 -0.00069
W5 -0.00006 0.00004 0.00055
W6 0.00012 0.00002 0.00053

S6 moved by -0.00202 -0.00133 -0.01480
F1 0.00128 0.00194 -0.00063
F2 0.00067 -0.00107 -0.00002
F3 -0.00251 0.00339 -0.00204
F4 0.00004 -0.00044 -0.00012
F5 -0.00091 -0.00359 -0.00878
F6 0.00043 0.00004 0.00048
S1 -0.00070 0.00059 -0.00066
S2 -0.00035 -0.00030 -0.00040
S3 -0.00108 0.00004 0.00344
S4 0.00128 0.00022 0.00003
S5 0.00062 0.00068 -0.00149
S6 0.01021 -0.05024 0.07666
S7 -0.00053 0.00050 -0.00240
S8 0.00292 0.00221 0.00429
S9 0.00001 -0.00052 0.00166
S10 0.00024 0.00038 0.00149
S11 -0.00031 0.00036 -0.00097
S12 0.00011 -0.00029 -0.00196
S13 0.00010 -0.00016 0.00130
S14 -0.00038 0.00027 -0.00112
S15 -0.00158 -0.00040 0.00003
S16 -0.00056 -0.00147 -0.00009
S17 -0.00051 -0.00017 0.00158
S18 0.00270 -0.00231 0.00154
S19 0.00020 0.00003 0.00092
S20 0.00049 -0.00026 0.00123
S21 0.00041 0.00040 -0.00108
S22 -0.00092 0.00133 -0.00332
S23 -0.00033 -0.00023 0.00106
S24 -0.00002 -0.00012 -0.00077
Sb1 0.00034 -0.00109 0.00351
Sb2 -0.00341 0.04609 -0.06044
Sb3 0.00058 0.00027 0.00277
Sb4 0.00034 -0.00052 0.00029
Sb5 -0.00748 0.00310 -0.01256
Sb6 -0.00088 0.00155 -0.00221
W1 -0.00007 0.00009 -0.00077
W2 -0.00012 -0.00023 -0.00011
W3 0.00006 -0.00037 -0.00012
W4 -0.00005 0.00005 0.00067
W5 -0.00023 0.00010 -0.00045
W6 -0.00013 0.00014 -0.00039

S7 moved by 0.01500 0.00000 -0.00002
F1 0.00046 0.00032 -0.00002
F2 0.00083 -0.00064 0.00033
F3 -0.00032 0.00025 0.00016
F4 0.00014 -0.00065 -0.00064
F5 -0.00061 0.00042 -0.00024
F6 0.00041 0.00010 0.00038
S1 0.02106 0.00794 -0.00171
S2 -0.00158 0.00343 0.00606
S3 0.00040 0.00006 0.00141
S4 -0.00135 -0.01565 0.00664
S5 0.00353 0.00004 -0.00012
S6 -0.00033 -0.00105 0.00121
S7 -0.03727 0.01656 -0.00382
S8 0.00055 0.00050 -0.00093
S9 -0.00001 -0.00056 0.00153
S10 0.00040 0.00053 0.00130
S11 -0.00045 0.00045 -0.00115
S12 -0.00030 -0.00022 -0.00150
S13 0.00010 -0.00005 0.00110
S14 -0.00035 0.00036 -0.00115
S15 -0.00120 0.00100 0.00032
S16 0.00392 -0.00584 -0.00157
S17 -0.00003 -0.00108 -0.00072
S18 0.00114 -0.00072 0.00027
S19 0.00020 -0.00008 0.00079
S20 0.00098 -0.00071 0.00298
S21 0.00041 0.00022 -0.00114
S22 0.00013 0.00071 -0.00175
S23 -0.00042 -0.00094 -0.00081
S24 -0.00006 0.00003 -0.00085
Sb1 -0.00046 -0.00119 0.00120
Sb2 -0.00046 0.00010 -0.00111
Sb3 0.01096 -0.00352 -0.00803
Sb4 0.00061 -0.00027 0.00082
Sb5 -0.00025 0.00082 0.00151
Sb6 -0.00060 -0.00016 -0.00048
W1 -0.00010 -0.00004 -0.00023
W2 -0.00014 -0.00015 -0.00043
W3 0.00014 -0.00027 0.00000
W4 -0.00009 -0.00018 0.00017
W5 0.00002 0.00004 0.00019
W6 0.00000 0.00007 0.00006

S7 moved by -0.01500 0.00000 0.00002
F1 -0.00030 0.00015 0.00085
F2 0.00064 -0.00055 -0.00009
F3 0.00010 0.00022 0.00015
F4 -0.00019 -0.00036 -0.00040
F5 -0.00057 0.00064 -0.00042
F6 0.00030 0.00010 -0.00045
S1 -0.02214 -0.00747 0.00113
S2 0.00107 -0.00390 -0.00567
S3 0.00045 0.00009 0.00131
S4 0.00394 0.01652 -0.00698
S5 -0.00210 0.00114 -0.00254
S6 -0.00035 -0.00098 0.00113
S7 0.03592 -0.01482 -0.00128
S8 0.00048 0.00047 -0.00096
S9 -0.00002 -0.00051 0.00161
S10 0.00014 0.00032 0.00158
S11 -0.00044 0.00045 -0.00114
S12 -0.00030 -0.00019 -0.00153
S13 0.00001 -0.00019 0.00134
S14 -0.00034 0.00036 -0.00116
S15 -0.00122 0.00102 0.00032
S16 -0.00486 0.00314 0.00228
S17 0.00005 -0.00104 -0.00033
S18 0.00116 -0.00076 0.00028
S19 0.00021 0.00004 0.00085
S20 -0.00008 0.00023 -0.00061
S21 0.00040 0.00019 -0.00112
S22 0.00016 0.00069 -0.00175
S23 -0.00013 0.00050 0.00291
S24 -0.00006 0.00004 -0.00086
Sb1 -0.00055 0.00092 0.00027
Sb2 -0.00072 0.00003 -0.00070
Sb3 -0.01046 0.00357 0.01350
Sb4 0.00024 -0.00085 -0.00198
Sb5 -0.00016 0.00095 0.00139
Sb6 0.00003 -0.00012 -0.00037
W1 -0.00010 0.00006 -0.00047
W2 0.00010 0.00003 0.00031
W3 0.00002 -0.00026 -0.00018
W4 -0.00003 -0.00004 -0.00021
W5 -0.00030 0.00009 -0.00007
W6 0.00000 0.00009 0.00008

S7 moved by 0.00005 0.01500 0.00001
F1 0.00032 0.00025 0.00011
F2 0.00086 -0.00236 -0.00051
F3 -0.00008 0.00023 0.00006
F4 0.00005 -0.00078 -0.00054
F5 -0.00065 0.00050 -0.00039
F6 0.00062 0.00015 0.00045
S1 0.01242 0.19367 -0.01905
S2 0.00578 0.00689 0.00395
S3 0.00041 0.00008 0.00137
S4 -0.03111 0.01131 -0.00588
S5 0.00003 0.01341 -0.00209
S6 -0.00033 -0.00101 0.00116
S7 0.01623 -0.23118 -0.00317
S8 0.00051 0.00052 -0.00094
S9 0.00003 -0.00064 0.00152
S10 0.00030 0.00066 0.00118
S11 -0.00044 0.00045 -0.00110
S12 -0.00032 -0.00022 -0.00156
S13 0.00003 -0.00010 0.00115
S14 -0.00034 0.00033 -0.00114
S15 -0.00120 0.00097 0.00035
S16 0.00131 -0.00040 0.00501
S17 0.00001 -0.00098 -0.00058
S18 0.00114 -0.00074 0.00026
S19 0.00019 0.00006 0.00105
S20 -0.00008 -0.00014 0.00018
S21 0.00037 0.00018 -0.00105
S22 0.00018 0.00069 -0.00176
S23 -0.00095 0.00035 0.00229
S24 -0.00004 0.00001 -0.00087
Sb1 -0.00085 0.00123 0.00178
Sb2 -0.00047 0.00008 -0.00088
Sb3 -0.00030 0.00904 0.01959
Sb4 -0.00271 -0.00370 -0.00075
Sb5 -0.00025 0.00081 0.00156
Sb6 -0.00045 -0.00002 -0.00031
W1 -0.00020 -0.00006 -0.00050
W2 -0.00004 0.00029 0.00079
W3 0.00009 -0.00023 -0.00034
W4 0.00004 -0.00006 -0.00034
W5 -0.00022 0.00031 0.00006
W6 0.00008 0.00015 -0.00011

S7 moved by -0.00005 -0.01500 -0.00001
F1 -0.00013 0.00022 0.00070
F2 0.00060 0.00099 0.00076
F3 -0.00016 0.00023 0.00023
F4 -0.00009 -0.00023 -0.00050
F5 -0.00053 0.00057 -0.00029
F6 0.00008 0.00005 -0.00049
S1 -0.01547 -0.17569 0.01683
S2 -0.00651 -0.00744 -0.00355
S3 0.00044 0.00008 0.00133
S4 0.03313 -0.01010 0.00558
S5 0.00089 -0.01210 -0.00036
S6 -0.00035 -0.00101 0.00117
S7 -0.01488 0.21558 0.00176
S8 0.00051 0.00045 -0.00095
S9 -0.00007 -0.00043 0.00162
S10 0.00024 0.00018 0.00171
S11 -0.00045 0.00045 -0.00119
S12 -0.00028 -0.00019 -0.00147
S13 0.00008 -0.00013 0.00128
S14 -0.00035 0.00038 -0.00117
S15 -0.00122 0.00105 0.00030
S16 -0.00233 -0.00217 -0.00424
S17 0.00001 -0.00113 -0.00051
S18 0.00116 -0.00075 0.00029
S19 0.00023 -0.00009 0.00060
S20 0.00098 -0.00031 0.00215
S21 0.00044 0.00023 -0.00121
S22 0.00011 0.00071 -0.00173
S23 0.00038 -0.00080 -0.00020
S24 -0.00008 0.00007 -0.00084
Sb1 -0.00016 -0.00142 -0.00031
Sb2 -0.00070 0.00006 -0.00089
Sb3 0.00109 -0.00965 -0.01641
Sb4 0.00391 0.00268 -0.00050
Sb5 -0.00017 0.00094 0.00137
Sb6 -0.00013 -0.00029 -0.00053
W1 0.00000 0.00008 -0.00021
W2 0.00001 -0.00040 -0.00090
W3 0.00007 -0.00031 0.00014
W4 -0.00016 -0.00018 0.00032
W5 -0.00007 -0.00017 0.00005
W6 -0.00008 0.00001 0.00026

S7 moved by 0.00202 0.00133 0.01480
F1 0.00019 0.00049 0.00013
F2 0.00096 0.00358 0.00037
F3 0.00012 0.00041 0.00038
F4 -0.00001 -0.00085 -0.00123
F5 -0.00068 -0.00014 -0.00002
F6 0.00034 -0.00001 -0.00075
S1 0.02015 -0.00507 0.01997
S2 0.00658 0.00611 -0.00220
S3 0.00046 0.00011 0.00183
S4 -0.01681 -0.00391 0.00043
S5 0.00585 -0.00488 -0.00333
S6 -0.00032 -0.00119 0.00148
S7 -0.00581 -0.01766 -0.12664
S8 0.00053 0.00045 -0.00083
S9 0.00007 -0.00069 0.00117
S10 0.00024 0.00027 0.00117
S11 -0.00047 0.00048 -0.00124
S12 -0.00023 -0.00020 -0.00147
S13 0.00003 0.00013 0.00072
S14 -0.00035 0.00033 -0.00121
S15 -0.00131 0.00109 0.00023
S16 0.00489 -0.00505 0.00287
S17 0.00013 -0.00118 0.00051
S18 0.00124 -0.00063 0.00040
S19 -0.00007 -0.00001 0.00072
S20 0.00171 -0.00145 0.00381
S21 0.00043 0.00022 -0.00132
S22 0.00007 0.00066 -0.00155
S23 -0.00163 0.00202 0.00637
S24 -0.00008 -0.00016 -0.00091
Sb1 -0.00080 -0.00321 0.00170
Sb2 -0.00087 -0.00026 -0.00178
Sb3 -0.01256 0.03178 0.09453
Sb4 -0.00164 -0.00456 0.00401
Sb5 -0.00009 0.00139 0.00054
Sb6 -0.00024 0.00113 -0.00035
W1 -0.00026 0.00024 0.00049
W2 0.00007 0.00023 0.00057
W3 0.00034 -0.00036 0.00020
W4 0.00012 0.00045 -0.00059
W5 -0.00033 0.00002 0.00054
W6 0.00000 -0.00010 0.00027

S7 moved by -0.00202 -0.00133 -0.01480
F1 -0.00003 -0.00002 0.00072
F2 0.00051 -0.00491 -0.00013
F3 -0.00034 0.00006 -0.00006
F4 -0.00004 -0.00016 0.00020
F5 -0.00049 0.00122 -0.00066
F6 0.00036 0.00022 0.00068
S1 -0.02153 0.00559 -0.02076
S2 -0.00723 -0.00670 0.00260
S3 0.00039 0.00005 0.00088
S4 0.01946 0.00462 -0.00058
S5 -0.00456 0.00603 0.00077
S6 -0.00036 -0.00084 0.00086
S7 0.00404 0.02244 0.12575
S8 0.00050 0.00052 -0.00106
S9 -0.00011 -0.00039 0.00196
S10 0.00030 0.00058 0.00170
S11 -0.00042 0.00042 -0.00105
S12 -0.00037 -0.00020 -0.00155
S13 0.00009 -0.00035 0.00172
S14 -0.00034 0.00039 -0.00110
S15 -0.00111 0.00093 0.00042
S16 -0.00577 0.00224 -0.00216
S17 -0.00012 -0.00094 -0.00158
S18 0.00106 -0.00085 0.00014
S19 0.00048 -0.00002 0.00091
S20 -0.00077 0.00093 -0.00138
S21 0.00038 0.00018 -0.00094
S22 0.00022 0.00074 -0.00194
S23 0.00102 -0.00240 -0.00405
S24 -0.00004 0.00023 -0.00080
Sb1 -0.00023 0.00304 -0.00029
Sb2 -0.00030 0.00040 -0.00001
Sb3 0.01391 -0.03453 -0.09363
Sb4 0.00254 0.00360 -0.00520
Sb5 -0.00033 0.00037 0.00238
Sb6 -0.00033 -0.00145 -0.00051
W1 0.00006 -0.00022 -0.00117
W2 -0.00011 -0.00035 -0.00068
W3 -0.00018 -0.00017 -0.00038
W4 -0.00025 -0.00066 0.00055
W5 0.00004 0.00011 -0.00042
W6 0.00001 0.00026 -0.00013

S8 moved by 0.01500 0.00000 -0.00002
F1 0.00164 -0.00173 -0.00113
F2 0.00090 -0.00050 0.00007
F3 0.00156 0.00242 0.00141
F4 0.00250 0.00037 -0.00574
F5 -0.00213 -0.00068 -0.00078
F6 0.00468 -0.00182 0.00798
S1 -0.00069 0.00062 -0.00047
S2 -0.00019 -0.00022 0.00025
S3 0.00497 0.00177 0.00592
S4 0.00121 0.00041 -0.00014
S5 0.00061 0.00059 -0.00118
S6 0.00319 -0.00562 -0.00132
S7 -0.00046 0.00050 -0.00210
S8 -0.05213 0.01697 -0.00982
S9 -0.00002 -0.00053 0.00154
S10 0.00027 0.00042 0.00145
S11 -0.00041 0.00043 -0.00107
S12 -0.00017 -0.00016 -0.00156
S13 0.00006 -0.00012 0.00119
S14 -0.00030 0.00023 -0.00102
S15 0.01703 -0.00094 -0.00785
S16 -0.00024 -0.00134 0.00044
S17 -0.00128 -0.00195 -0.00135
S18 0.00157 -0.01473 0.01205
S19 0.00021 -0.00003 0.00081
S20 0.00046 -0.00023 0.00116
S21 0.00036 0.00021 -0.00126
S22 0.00001 0.00072 -0.00159
S23 -0.00028 -0.00023 0.00108
S24 -0.00009 0.00007 -0.00097
Sb1 -0.00338 -0.00041 0.00087
Sb2 -0.00118 0.00014 -0.00212
Sb3 -0.00009 0.00040 0.00209
Sb4 0.00046 -0.00055 -0.00068
Sb5 0.00945 0.00223 0.00447
Sb6 0.01207 0.00343 -0.00042
W1 -0.00019 -0.00004 -0.00032
W2 0.00005 0.00003 -0.00006
W3 0.00006 -0.00020 0.00013
W4 0.00001 -0.00013 0.00009
W5 -0.00023 0.00007 -0.00006
W6 0.00007 0.00012 0.00004

S8 moved by -0.01500 0.00000 0.00002
F1 -0.00149 0.00224 0.00198
F2 0.00057 -0.00071 0.00017
F3 -0.00177 -0.00189 -0.00109
F4 -0.00261 -0.00140 0.00484
F5 0.00095 0.00166 0.00007
F6 -0.00389 0.00197 -0.00789
S1 -0.00058 0.00068 -0.00047
S2 -0.00035 -0.00023 0.00020
S3 -0.00418 -0.00160 -0.00324
S4 0.00117 0.00037 -0.00008
S5 0.00059 0.00077 -0.00142
S6 -0.00390 0.00346 0.00361
S7 -0.00053 0.00050 -0.00212
S8 0.05306 -0.01603 0.00640
S9 -0.00002 -0.00054 0.00160
S10 0.00026 0.00043 0.00143
S11 -0.00048 0.00047 -0.00122
S12 -0.00042 -0.00024 -0.00145
S13 0.00005 -0.00012 0.00124
S14 -0.00040 0.00049 -0.00128
S15 -0.01953 0.00215 0.00920
S16 -0.00066 -0.00140 0.00030
S17 0.00123 -0.00023 0.00017
S18 0.00085 0.01359 -0.01149
S19 0.00020 -0.00001 0.00083
S20 0.00045 -0.00024 0.00118
S21 0.00045 0.00019 -0.00100
S22 0.00028 0.00068 -0.00190
S23 -0.00027 -0.00020 0.00103
S24 -0.00003 0.00000 -0.00075
Sb1 0.00236 0.00009 0.00050
Sb2 -0.00001 -0.00007 0.00034
Sb3 0.00072 -0.00056 0.00262
Sb4 0.00050 -0.00047 -0.00050
Sb5 -0.00981 -0.00002 -0.00101
Sb6 -0.01249 -0.00335 -0.00021
W1 0.00000 0.00006 -0.00037
W2 -0.00008 -0.00015 -0.00005
W3 0.00009 -0.00034 -0.00030
W4 -0.00013 -0.00010 -0.00011
W5 -0.00006 0.00008 0.00017
W6 -0.00008 0.00004 0.00011

S8 moved by 0.00005 0.01500 0.00001
F1 0.00036 0.00205 0.00034
F2 0.00076 0.00002 0.00003
F3 -0.00009 0.00192 0.00007
F4 -0.00141 -0.00137 0.00231
F5 -0.00174 -0.00119 -0.00212
F6 0.00224 -0.00098 0.00362
S1 -0.00064 0.00061 -0.00043
S2 -0.00026 -0.00023 0.00033
S3 -0.00423 0.00113 -0.00167
S4 0.00122 0.00047 -0.00021
S5 0.00059 0.00063 -0.00120
S6 -0.00816 0.00429 -0.00001
S7 -0.00048 0.00053 -0.00215
S8 0.01711 -0.16643 0.04127
S9 -0.00005 -0.00053 0.00152
S10 0.00028 0.00046 0.00138
S11 -0.00058 0.00034 -0.00115
S12 0.00013 -0.00016 -0.00077
S13 0.00006 -0.00013 0.00119
S14 -0.00030 0.00041 -0.00108
S15 0.00111 0.10158 -0.08176
S16 -0.00042 -0.00130 0.00063
S17 0.00036 0.00270 -0.00844
S18 -0.01153 0.00878 -0.00245
S19 0.00021 -0.00004 0.00075
S20 0.00046 -0.00022 0.00120
S21 0.00027 0.00022 -0.00101
S22 -0.00002 0.00067 -0.00169
S23 -0.00024 -0.00024 0.00104
S24 0.00004 0.00026 -0.00091
Sb1 -0.00064 -0.00214 0.00001
Sb2 0.00024 -0.00481 -0.00003
Sb3 0.00021 0.00027 0.00234
Sb4 0.00051 -0.00066 -0.00084
Sb5 0.00402 0.04560 0.05248
Sb6 0.00089 0.00764 -0.00236
W1 0.00016 -0.00013 -0.00029
W2 -0.00005 -0.00002 0.00005
W3 0.00005 -0.00022 -0.00023
W4 -0.00037 -0.00012 0.00006
W5 -0.00014 0.00029 -0.00007
W6 0.00008 0.00006 0.00026

S8 moved by -0.00005 -0.01500 -0.00001
F1 -0.00013 -0.00154 0.00051
F2 0.00071 -0.00129 0.00022
F3 -0.00019 -0.00145 0.00026
F4 0.00140 0.00037 -0.00348
F5 0.00058 0.00231 0.00151
F6 -0.00158 0.00122 -0.00380
S1 -0.00063 0.00069 -0.00051
S2 -0.00027 -0.00021 0.00011
S3 0.00503 -0.00081 0.00441
S4 0.00116 0.00030 -0.00001
S5 0.00062 0.00074 -0.00143
S6 0.00768 -0.00652 0.00233
S7 -0.00052 0.00046 -0.00207
S8 -0.01557 0.16564 -0.03481
S9 0.00001 -0.00054 0.00161
S10 0.00025 0.00039 0.00150
S11 -0.00030 0.00056 -0.00113
S12 -0.00074 -0.00025 -0.00225
S13 0.00006 -0.00011 0.00125
S14 -0.00040 0.00031 -0.00122
S15 -0.00433 -0.09485 0.07661
S16 -0.00048 -0.00145 0.00008
S17 -0.00035 -0.00504 0.00750
S18 0.01390 -0.01017 0.00278
S19 0.00021 0.00001 0.00089
S20 0.00044 -0.00026 0.00114
S21 0.00054 0.00019 -0.00126
S22 0.00031 0.00073 -0.00181
S23 -0.00031 -0.00019 0.00107
S24 -0.00015 -0.00019 -0.00080
Sb1 -0.00038 0.00197 0.00145
Sb2 -0.00146 0.00501 -0.00187
Sb3 0.00043 -0.00048 0.00242
Sb4 0.00046 -0.00034 -0.00030
Sb5 -0.00434 -0.04659 -0.05196
Sb6 -0.00144 -0.00817 0.00164
W1 -0.00036 0.00016 -0.00041
W2 0.00002 -0.00010 -0.00018
W3 0.00011 -0.00031 0.00004
W4 0.00025 -0.00011 -0.00009
W5 -0.00016 -0.00016 0.00018
W6 -0.00008 0.00010 -0.00012

S8 moved by 0.00202 0.00133 0.01480
F1 -0.00086 0.00314 0.00212
F2 0.00078 0.00168 -0.00005
F3 0.00110 0.00375 0.00148
F4 -0.00126 -0.00069 0.00726
F5 -0.00051 -0.00530 0.00009
F6 0.00401 -0.00180 0.01141
S1 -0.00067 0.00064 -0.00024
S2 -0.00033 -0.00027 0.00044
S3 -0.00121 0.00495 0.00404
S4 0.00127 0.00066 -0.00045
S5 0.00058 0.00043 -0.00079
S6 -0.00645 0.00079 -0.00385
S7 -0.00048 0.00050 -0.00200
S8 -0.01327 0.02453 -0.15274
S9 -0.00006 -0.00053 0.00150
S10 0.00035 0.00046 0.00131
S11 -0.00058 0.00037 -0.00128
S12 0.00046 -0.00002 -0.00082
S13 0.00000 -0.00012 0.00102
S14 -0.00071 0.00038 -0.00064
S15 -0.02027 -0.07322 0.08404
S16 -0.00035 -0.00109 0.00144
S17 -0.00215 -0.01092 -0.00698
S18 0.03049 -0.00648 0.00320
S19 0.00023 -0.00008 0.00069
S20 0.00042 -0.00022 0.00115
S21 0.00056 0.00023 -0.00132
S22 -0.00016 0.00057 -0.00175
S23 -0.00019 -0.00024 0.00090
S24 -0.00027 0.00013 -0.00143
Sb1 -0.00091 -0.00444 -0.00287
Sb2 -0.00056 -0.00378 0.00252
Sb3 0.00001 0.00130 0.00125
Sb4 0.00058 -0.00099 -0.00174
Sb5 0.00870 0.05826 0.06578
Sb6 0.00210 0.00737 -0.01364
W1 0.00009 -0.00031 -0.00020
W2 0.00027 -0.00007 0.00041
W3 -0.00017 -0.00029 0.00000
W4 -0.00045 -0.00017 0.00052
W5 -0.00017 0.00056 -0.00027
W6 0.00006 0.00032 0.00053

S8 moved by -0.00202 -0.00133 -0.01480
F1 0.00104 -0.00261 -0.00127
F2 0.00069 -0.00291 0.00029
F3 -0.00131 -0.00321 -0.00115
F4 0.00127 -0.00030 -0.00810
F5 -0.00064 0.00629 -0.00073
F6 -0.00330 0.00199 -0.01121
S1 -0.00060 0.00066 -0.00070
S2 -0.00021 -0.00018 0.00000
S3 0.00200 -0.00478 -0.00142
S4 0.00111 0.00012 0.00023
S5 0.00062 0.00093 -0.00182
S6 0.00579 -0.00277 0.00624
S7 -0.00052 0.00049 -0.00222
S8 0.01432 -0.02583 0.15529
S9 0.00003 -0.00054 0.00164
S10 0.00019 0.00039 0.00157
S11 -0.00030 0.00053 -0.00101
S12 -0.00105 -0.00038 -0.00220
S13 0.00011 -0.00011 0.00142
S14 0.00001 0.00033 -0.00166
S15 0.01739 0.07962 -0.08649
S16 -0.00055 -0.00165 -0.00071
S17 0.00214 0.00892 0.00595
S18 -0.02795 0.00511 -0.00268
S19 0.00018 0.00004 0.00095
S20 0.00048 -0.00025 0.00119
S21 0.00025 0.00018 -0.00095
S22 0.00044 0.00083 -0.00174
S23 -0.00036 -0.00019 0.00120
S24 0.00016 -0.00006 -0.00028
Sb1 -0.00012 0.00416 0.00427
Sb2 -0.00061 0.00394 -0.00428
Sb3 0.00062 -0.00147 0.00347
Sb4 0.00038 -0.00002 0.00057
Sb5 -0.00900 -0.05900 -0.06445
Sb6 -0.00261 -0.00764 0.01258
W1 -0.00029 0.00034 -0.00048
W2 -0.00030 -0.00006 -0.00053
W3 0.00032 -0.00024 -0.00018
W4 0.00033 -0.00006 -0.00055
W5 -0.00012 -0.00044 0.00038
W6 -0.00007 -0.00015 -0.00039

S9 moved by 0.01500 0.00000 -0.00002
F1 0.00009 0.00023 0.00037
F2 0.00074 -0.00063 0.00011
F3 -0.00013 0.00024 0.00010
F4 -0.00003 -0.00050 -0.00056
F5 -0.00060 0.00064 -0.00048
F6 0.00039 0.00008 -0.00003
S1 -0.00071 0.00069 -0.00042
S2 -0.00001 0.00031 -0.00074
S3 0.00044 0.00004 0.00133
S4 0.00125 0.00033 -0.00009
S5 0.00108 -0.00004 -0.00017
S6 -0.00034 -0.00100 0.00114
S7 -0.00049 0.00055 -0.00203
S8 0.00051 0.00046 -0.00098
S9 -0.19260 0.00053 -0.00275
S10 0.01894 0.00198 0.00166
S11 0.00190 -0.00492 -0.00374
S12 -0.00412 0.00171 0.00110
S13 -0.00134 0.00112 0.00063
S14 0.00193 0.00567 -0.00372
S15 -0.00120 0.00099 0.00034
S16 -0.00059 -0.00161 0.00014
S17 0.00001 -0.00105 -0.00057
S18 0.00115 -0.00073 0.00028
S19 0.01956 -0.00228 0.00143
S20 -0.00082 -0.00136 0.00051
S21 -0.00265 0.00021 -0.00108
S22 0.00035 0.00071 -0.00202
S23 -0.00049 -0.00022 0.00100
S24 -0.00384 -0.00177 0.00163
Sb1 -0.00047 -0.00009 0.00083
Sb2 -0.00060 0.00008 -0.00078
Sb3 0.00007 -0.00014 0.00247
Sb4 0.00137 0.00010 -0.00129
Sb5 -0.00025 0.00089 0.00159
Sb6 -0.00030 -0.00024 -0.00030
W1 0.04024 0.02740 0.02832
W2 -0.00272 0.00457 -0.00105
W3 0.04092 -0.02818 0.02912
W4 -0.00302 -0.00486 -0.00104
W5 0.00088 0.00007 -0.00045
W6 0.08551 0.00001 -0.04976

S9 moved by -0.01500 0.00000 0.00002
F1 0.00008 0.00023 0.00047
F2 0.00073 -0.00062 0.00013
F3 -0.00009 0.00023 0.00021
F4 -0.00002 -0.00051 -0.00047
F5 -0.00058 0.00043 -0.00018
F6 0.00032 0.00012 -0.00001
S1 -0.00055 0.00061 -0.00052
S2 -0.00053 -0.00076 0.00118
S3 0.00041 0.00011 0.00138
S4 0.00113 0.00045 -0.00012
S5 0.00012 0.00141 -0.00245
S6 -0.00034 -0.00103 0.00121
S7 -0.00050 0.00045 -0.00219
S8 0.00051 0.00052 -0.00090
S9 0.19589 -0.00161 0.00041
S10 -0.01843 -0.00069 0.00132
S11 -0.00292 0.00601 0.00151
S12 0.00342 -0.00203 -0.00411
S13 0.00145 -0.00123 0.00179
S14 -0.00275 -0.00515 0.00147
S15 -0.00122 0.00103 0.00031
S16 -0.00031 -0.00113 0.00058
S17 0.00001 -0.00107 -0.00050
S18 0.00115 -0.00075 0.00027
S19 -0.01917 0.00179 0.00031
S20 0.00172 0.00076 0.00181
S21 0.00346 0.00019 -0.00135
S22 -0.00008 0.00069 -0.00145
S23 -0.00008 -0.00021 0.00111
S24 0.00362 0.00176 -0.00333
Sb1 -0.00055 -0.00013 0.00060
Sb2 -0.00057 0.00006 -0.00102
Sb3 0.00056 -0.00004 0.00227
Sb4 -0.00040 -0.00111 0.00009
Sb5 -0.00016 0.00087 0.00131
Sb6 -0.00028 -0.00007 -0.00056
W1 -0.04015 -0.02691 -0.02821
W2 0.00275 -0.00482 0.00094
W3 -0.04049 0.02717 -0.02850
W4 0.00296 0.00475 0.00101
W5 -0.00115 0.00007 0.00061
W6 -0.08900 0.00016 0.05360

S9 moved by 0.00005 0.01500 0.00001
F1 0.00007 0.00023 0.00043
F2 0.00073 -0.00064 0.00011
F3 -0.00010 0.00023 0.00018
F4 -0.00003 -0.00049 -0.00051
F5 -0.00059 0.00054 -0.00032
F6 0.00036 0.00011 -0.00001
S1 -0.00065 0.00056 -0.00034
S2 -0.00031 -0.00017 0.00022
S3 0.00042 0.00011 0.00135
S4 0.00124 0.00033 -0.00019
S5 0.00028 0.00116 -0.00197
S6 -0.00036 -0.00104 0.00116
S7 -0.00052 0.00039 -0.00225
S8 0.00051 0.00049 -0.00094
S9 -0.00140 -0.19711 0.00163
S10 -0.00157 0.00508 0.00409
S11 0.00510 -0.00348 0.00121
S12 -0.00214 0.00218 0.00100
S13 -0.00098 0.01381 -0.00180
S14 -0.00559 -0.00353 -0.00328
S15 -0.00122 0.00102 0.00033
S16 -0.00044 -0.00144 0.00035
S17 0.00001 -0.00106 -0.00053
S18 0.00115 -0.00071 0.00031
S19 0.00203 0.00453 -0.00196
S20 0.00157 0.01395 0.00397
S21 0.00035 -0.00304 -0.00100
S22 0.00015 0.00114 -0.00175
S23 -0.00032 -0.00147 0.00108
S24 0.00176 0.00237 -0.00332
Sb1 -0.00051 -0.00011 0.00066
Sb2 -0.00059 0.00005 -0.00091
Sb3 0.00032 -0.00020 0.00213
Sb4 0.00068 -0.00064 -0.00136
Sb5 -0.00020 0.00083 0.00142
Sb6 -0.00029 -0.00016 -0.00045
W1 0.02655 0.07243 0.05187
W2 0.00602 0.00152 -0.00332
W3 -0.02555 0.07144 -0.05068
W4 -0.00623 0.00155 0.00338
W5 -0.00009 0.00236 0.00003
W6 0.00033 0.01688 0.00002

S9 moved by -0.00005 -0.01500 -0.00001
F1 0.00009 0.00024 0.00040
F2 0.00074 -0.00061 0.00013
F3 -0.00012 0.00024 0.00014
F4 -0.00002 -0.00051 -0.00052
F5 -0.00059 0.00053 -0.00035
F6 0.00035 0.00009 -0.00003
S1 -0.00061 0.00075 -0.00060
S2 -0.00023 -0.00028 0.00022
S3 0.00042 0.00005 0.00136
S4 0.00114 0.00045 -0.00003
S5 0.00091 0.00021 -0.00066
S6 -0.00032 -0.00100 0.00118
S7 -0.00047 0.00060 -0.00197
S8 0.00051 0.00048 -0.00095
S9 -0.00209 0.19607 -0.00411
S10 0.00212 -0.00427 -0.00122
S11 -0.00581 0.00428 -0.00346
S12 0.00157 -0.00258 -0.00400
S13 0.00111 -0.01459 0.00434
S14 0.00507 0.00434 0.00100
S15 -0.00120 0.00100 0.00032
S16 -0.00046 -0.00131 0.00037
S17 0.00000 -0.00106 -0.00053
S18 0.00116 -0.00077 0.00023
S19 -0.00159 -0.00452 0.00359
S20 -0.00065 -0.01390 -0.00153
S21 0.00045 0.00344 -0.00145
S22 0.00014 0.00026 -0.00169
S23 -0.00022 0.00104 0.00103
S24 -0.00185 -0.00230 0.00163
Sb1 -0.00051 -0.00011 0.00076
Sb2 -0.00059 0.00008 -0.00090
Sb3 0.00031 0.00001 0.00261
Sb4 0.00028 -0.00038 0.00023
Sb5 -0.00021 0.00093 0.00149
Sb6 -0.00029 -0.00014 -0.00042
W1 -0.02541 -0.07007 -0.04978
W2 -0.00619 -0.00177 0.00325
W3 0.02704 -0.07431 0.05329
W4 0.00598 -0.00166 -0.00337
W5 -0.00017 -0.00223 0.00009
W6 0.00018 -0.01672 -0.00009

S9 moved by 0.00202 0.00133 0.01480
F1 0.00013 0.00023 0.00033
F2 0.00073 -0.00058 0.00005
F3 -0.00015 0.00025 0.00006
F4 -0.00001 -0.00058 -0.00057
F5 -0.00060 0.00041 -0.00026
F6 0.00034 0.00004 -0.00008
S1 -0.00082 0.00062 -0.00051
S2 -0.00013 -0.00048 0.00091
S3 0.00043 0.00000 0.00152
S4 0.00125 0.00043 -0.00047
S5 0.00071 -0.00010 -0.00025
S6 -0.00033 -0.00094 0.00106
S7 -0.00054 0.00044 -0.00249
S8 0.00048 0.00044 -0.00101
S9 -0.02878 -0.01536 -0.24369
S10 0.00288 -0.00171 -0.01025
S11 0.00307 0.00183 -0.00067
S12 -0.00337 0.00270 -0.00059
S13 -0.00091 0.00431 -0.00675
S14 0.00205 -0.00164 -0.00104
S15 -0.00122 0.00108 0.00027
S16 -0.00032 -0.00140 0.00030
S17 0.00005 -0.00102 -0.00061
S18 0.00106 -0.00064 0.00048
S19 0.00337 0.00308 -0.01138
S20 -0.00018 -0.00231 -0.00631
S21 0.00027 -0.00020 0.02974
S22 0.00049 0.00075 -0.00419
S23 -0.00031 -0.00035 0.00116
S24 -0.00288 -0.00239 -0.00039
Sb1 -0.00053 -0.00009 0.00095
Sb2 -0.00064 -0.00014 -0.00089
Sb3 0.00019 0.00017 0.00275
Sb4 -0.00073 -0.00139 0.00125
Sb5 -0.00023 0.00089 0.00171
Sb6 -0.00027 0.00002 -0.00033
W1 0.03689 0.06099 0.08669
W2 -0.00089 -0.00163 0.00518
W3 0.03291 -0.04951 0.07868
W4 -0.00205 0.00178 0.00605
W5 -0.00006 0.00029 0.00239
W6 -0.04134 0.00169 0.07123

S9 moved by -0.00202 -0.00133 -0.01480
F1 0.00004 0.00024 0.00049
F2 0.00074 -0.00067 0.00019
F3 -0.00007 0.00022 0.00024
F4 -0.00004 -0.00043 -0.00048
F5 -0.00058 0.00066 -0.00043
F6 0.00037 0.00017 0.00002
S1 -0.00045 0.00069 -0.00043
S2 -0.00040 0.00005 -0.00050
S3 0.00042 0.00016 0.00119
S4 0.00113 0.00034 0.00026
S5 0.00048 0.00150 -0.00244
S6 -0.00034 -0.00109 0.00127
S7 -0.00045 0.00055 -0.00173
S8 0.00054 0.00053 -0.00088
S9 0.02711 0.01324 0.23945
S10 -0.00236 0.00250 0.01299
S11 -0.00396 -0.00099 -0.00160
S12 0.00277 -0.00312 -0.00238
S13 0.00104 -0.00447 0.00909
S14 -0.00279 0.00240 -0.00128
S15 -0.00120 0.00095 0.00037
S16 -0.00058 -0.00135 0.00042
S17 -0.00003 -0.00110 -0.00046
S18 0.00124 -0.00084 0.00006
S19 -0.00300 -0.00308 0.01291
S20 0.00109 0.00176 0.00853
S21 0.00053 0.00059 -0.03102
S22 -0.00021 0.00066 0.00068
S23 -0.00025 -0.00008 0.00092
S24 0.00277 0.00249 -0.00129
Sb1 -0.00048 -0.00013 0.00051
Sb2 -0.00053 0.00027 -0.00089
Sb3 0.00044 -0.00037 0.00199
Sb4 0.00172 0.00039 -0.00239
Sb5 -0.00019 0.00087 0.00122
Sb6 -0.00030 -0.00033 -0.00049
W1 -0.03501 -0.05732 -0.08413
W2 0.00099 0.00153 -0.00530
W3 -0.03128 0.04637 -0.07666
W4 0.00204 -0.00205 -0.00606
W5 -0.00028 -0.00015 -0.00225
W6 0.03930 -0.00153 -0.06973

S10 moved by 0.01500 0.00000 -0.00002
F1 0.00004 0.00024 0.00054
F2 0.00073 -0.00066 0.00015
F3 -0.00005 0.00021 0.00029
F4 -0.00006 -0.00047 -0.00041
F5 -0.00059 0.00056 -0.00027
F6 0.00039 0.00012 0.00008
S1 -0.00067 0.00052 -0.00043
S2 -0.00024 -0.00045 0.00043
S3 0.00042 0.00010 0.00142
S4 0.00116 0.00035 -0.00015
S5 0.00143 0.00053 -0.00231
S6 -0.00035 -0.00102 0.00120
S7 -0.00036 0.00053 -0.00216
S8 0.00052 0.00050 -0.00087
S9 0.01865 -0.00267 0.00191
S10 -0.19285 0.00015 -0.00418
S11 -0.00350 0.00046 -0.00103
S12 0.00209 -0.00553 -0.00418
S13 -0.00018 -0.00006 0.00132
S14 -0.00423 -0.00143 0.00123
S15 -0.00119 0.00102 0.00034
S16 -0.00037 -0.00096 0.00095
S17 -0.00002 -0.00107 -0.00049
S18 0.00118 -0.00071 0.00021
S19 -0.00098 0.00141 0.00020
S20 0.01958 0.00168 0.00183
S21 0.00269 0.00556 -0.00367
S22 -0.00373 0.00256 0.00075
S23 -0.00172 -0.00131 0.00051
S24 0.00022 0.00004 -0.00116
Sb1 -0.00055 -0.00007 0.00043
Sb2 -0.00057 0.00008 -0.00099
Sb3 0.00035 -0.00025 0.00218
Sb4 0.00021 0.00001 0.00022
Sb5 -0.00017 0.00087 0.00137
Sb6 -0.00030 -0.00022 -0.00069
W1 0.08726 -0.00010 -0.05100
W2 0.00109 -0.00002 -0.00060
W3 -0.00278 0.00426 -0.00097
W4 0.04035 0.02697 0.02933
W5 -0.00301 -0.00445 -0.00090
W6 0.04006 -0.02730 0.02958

S10 moved by -0.01500 0.00000 0.00002
F1 0.00012 0.00023 0.00029
F2 0.00074 -0.00059 0.00009
F3 -0.00016 0.00025 0.00002
F4 0.00001 -0.00053 -0.00062
F5 -0.00059 0.00050 -0.00040
F6 0.00032 0.00008 -0.00012
S1 -0.00060 0.00078 -0.00051
S2 -0.00030 0.00000 0.00001
S3 0.00043 0.00006 0.00130
S4 0.00121 0.00043 -0.00007
S5 -0.00023 0.00083 -0.00033
S6 -0.00033 -0.00101 0.00114
S7 -0.00063 0.00046 -0.00206
S8 0.00051 0.00047 -0.00102
S9 -0.01872 0.00116 0.00134
S10 0.19677 0.00071 0.00151
S11 0.00263 0.00044 -0.00143
S12 -0.00283 0.00532 0.00122
S13 0.00027 -0.00017 0.00112
S14 0.00344 0.00206 -0.00353
S15 -0.00123 0.00100 0.00030
S16 -0.00054 -0.00180 -0.00024
S17 0.00003 -0.00104 -0.00058
S18 0.00112 -0.00078 0.00034
S19 0.00139 -0.00133 0.00142
S20 -0.01871 -0.00170 0.00061
S21 -0.00202 -0.00535 0.00147
S22 0.00392 -0.00107 -0.00422
S23 0.00117 0.00076 0.00158
S24 -0.00035 0.00003 -0.00053
Sb1 -0.00046 -0.00015 0.00100
Sb2 -0.00061 0.00006 -0.00081
Sb3 0.00028 0.00006 0.00256
Sb4 0.00077 -0.00103 -0.00137
Sb5 -0.00025 0.00089 0.00153
Sb6 -0.00028 -0.00009 -0.00016
W1 -0.09103 0.00010 0.05402
W2 -0.00111 -0.00010 0.00053
W3 0.00299 -0.00494 0.00079
W4 -0.04017 -0.02674 -0.02855
W5 0.00279 0.00473 0.00101
W6 -0.03977 0.02701 -0.02864

S10 moved by 0.00005 0.01500 0.00001
F1 0.00005 0.00024 0.00048
F2 0.00074 -0.00060 0.00015
F3 -0.00007 0.00022 0.00023
F4 -0.00004 -0.00049 -0.00047
F5 -0.00059 0.00054 -0.00029
F6 0.00038 0.00010 0.00003
S1 -0.00062 0.00063 -0.00023
S2 -0.00023 -0.00033 0.00035
S3 0.00042 0.00006 0.00138
S4 0.00115 0.00041 -0.00022
S5 0.00098 0.00065 -0.00128
S6 -0.00036 -0.00105 0.00122
S7 -0.00039 0.00074 -0.00230
S8 0.00051 0.00052 -0.00091
S9 0.00139 0.00415 -0.00119
S10 -0.00245 -0.19725 -0.00291
S11 -0.00043 -0.00273 -0.00129
S12 0.00524 -0.00420 0.00080
S13 0.00012 -0.00140 0.00120
S14 0.00157 0.00274 -0.00359
S15 -0.00122 0.00102 0.00034
S16 -0.00040 -0.00128 0.00066
S17 -0.00002 -0.00108 -0.00048
S18 0.00114 -0.00072 0.00029
S19 -0.00094 0.01362 -0.00198
S20 -0.00115 0.00423 0.00401
S21 -0.00481 -0.00359 -0.00345
S22 -0.00159 0.00305 0.00084
S23 0.00078 0.01450 0.00387
S24 -0.00002 0.00050 -0.00089
Sb1 -0.00052 -0.00010 0.00058
Sb2 -0.00057 0.00011 -0.00098
Sb3 0.00039 -0.00024 0.00244
Sb4 0.00059 -0.00039 0.00046
Sb5 -0.00018 0.00086 0.00118
Sb6 -0.00029 -0.00017 -0.00056
W1 0.00063 0.01742 -0.00024
W2 -0.00001 0.00245 0.00006
W3 0.00608 0.00116 -0.00343
W4 0.02626 0.07252 0.05291
W5 -0.00645 0.00184 0.00363
W6 -0.02508 0.07132 -0.05037

S10 moved by -0.00005 -0.01500 -0.00001
F1 0.00011 0.00023 0.00035
F2 0.00073 -0.00065 0.00010
F3 -0.00014 0.00025 0.00009
F4 -0.00001 -0.00051 -0.00056
F5 -0.00059 0.00052 -0.00038
F6 0.00034 0.00010 -0.00007
S1 -0.00065 0.00067 -0.00070
S2 -0.00031 -0.00012 0.00009
S3 0.00043 0.00010 0.00134
S4 0.00123 0.00037 0.00000
S5 0.00022 0.00072 -0.00134
S6 -0.00032 -0.00098 0.00112
S7 -0.00060 0.00026 -0.00192
S8 0.00052 0.00045 -0.00098
S9 -0.00141 -0.00517 0.00430
S10 -0.00043 0.19812 0.00021
S11 -0.00046 0.00363 -0.00119
S12 -0.00567 0.00370 -0.00378
S13 0.00000 0.00116 0.00125
S14 -0.00222 -0.00203 0.00130
S15 -0.00120 0.00100 0.00031
S16 -0.00050 -0.00146 0.00007
S17 0.00003 -0.00104 -0.00058
S18 0.00117 -0.00076 0.00025
S19 0.00137 -0.01419 0.00372
S20 0.00208 -0.00475 -0.00167
S21 0.00579 0.00409 0.00122
S22 0.00192 -0.00164 -0.00431
S23 -0.00132 -0.01439 -0.00167
S24 -0.00010 -0.00043 -0.00077
Sb1 -0.00050 -0.00012 0.00084
Sb2 -0.00060 0.00003 -0.00082
Sb3 0.00024 0.00005 0.00229
Sb4 0.00037 -0.00061 -0.00163
Sb5 -0.00024 0.00090 0.00173
Sb6 -0.00028 -0.00013 -0.00030
W1 -0.00032 -0.01739 -0.00067
W2 0.00002 -0.00257 -0.00017
W3 -0.00606 -0.00182 0.00329
W4 -0.02506 -0.07046 -0.05017
W5 0.00602 -0.00158 -0.00348
W6 0.02639 -0.07353 0.05333

S10 moved by 0.00202 0.00133 0.01480
F1 0.00013 0.00023 0.00035
F2 0.00073 -0.00075 0.00004
F3 -0.00016 0.00024 0.00008
F4 0.00004 -0.00045 -0.00064
F5 -0.00058 0.00057 -0.00041
F6 0.00028 0.00016 -0.00016
S1 -0.00064 0.00054 -0.00040
S2 -0.00043 -0.00048 0.00037
S3 0.00048 0.00007 0.00151
S4 0.00123 0.00024 -0.00022
S5 0.00070 0.00071 -0.00066
S6 -0.00036 -0.00095 0.00112
S7 -0.00060 0.00027 -0.00236
S8 0.00053 0.00043 -0.00106
S9 0.00275 0.00226 -0.01058
S10 -0.02992 -0.01902 -0.24520
S11 -0.00143 0.00017 0.02918
S12 0.00310 0.00085 -0.00095
S13 0.00005 -0.00028 0.00130
S14 -0.00322 -0.00222 -0.00069
S15 -0.00118 0.00096 0.00038
S16 -0.00050 -0.00079 0.00103
S17 0.00002 -0.00099 -0.00065
S18 0.00115 -0.00068 0.00029
S19 -0.00055 0.00463 -0.00700
S20 0.00355 -0.00225 -0.01051
S21 0.00286 -0.00184 -0.00118
S22 -0.00294 0.00357 -0.00066
S23 -0.00110 -0.00171 -0.00634
S24 0.00024 0.00008 -0.00320
Sb1 -0.00051 -0.00003 0.00088
Sb2 -0.00057 -0.00003 -0.00079
Sb3 0.00061 -0.00016 0.00270
Sb4 0.00114 0.00078 0.00128
Sb5 -0.00012 0.00082 0.00165
Sb6 -0.00027 -0.00023 -0.00016
W1 -0.04214 0.00172 0.07183
W2 0.00009 0.00019 0.00222
W3 -0.00095 -0.00176 0.00533
W4 0.03785 0.06204 0.08816
W5 -0.00217 0.00202 0.00596
W6 0.03281 -0.04893 0.07819

S10 moved by -0.00202 -0.00133 -0.01480
F1 0.00004 0.00024 0.00047
F2 0.00074 -0.00050 0.00020
F3 -0.00006 0.00023 0.00022
F4 -0.00009 -0.00056 -0.00041
F5 -0.00060 0.00049 -0.00027
F6 0.00043 0.00004 0.00011
S1 -0.00063 0.00076 -0.00055
S2 -0.00010 0.00005 0.00006
S3 0.00037 0.00009 0.00121
S4 0.00115 0.00054 0.00000
S5 0.00050 0.00066 -0.00199
S6 -0.00031 -0.00108 0.00121
S7 -0.00039 0.00074 -0.00186
S8 0.00050 0.00054 -0.00083
S9 -0.00284 -0.00329 0.01359
S10 0.02886 0.01886 0.24074
S11 0.00051 0.00072 -0.03050
S12 -0.00369 -0.00132 -0.00206
S13 0.00006 0.00004 0.00112
S14 0.00255 0.00296 -0.00158
S15 -0.00124 0.00106 0.00027
S16 -0.00041 -0.00199 -0.00034
S17 0.00000 -0.00112 -0.00042
S18 0.00116 -0.00080 0.00026
S19 0.00098 -0.00460 0.00855
S20 -0.00269 0.00172 0.01271
S21 -0.00210 0.00229 -0.00108
S22 0.00324 -0.00218 -0.00278
S23 0.00056 0.00118 0.00831
S24 -0.00037 -0.00001 0.00146
Sb1 -0.00051 -0.00020 0.00058
Sb2 -0.00060 0.00016 -0.00100
Sb3 0.00001 -0.00003 0.00205
Sb4 -0.00020 -0.00183 -0.00247
Sb5 -0.00029 0.00094 0.00127
Sb6 -0.00030 -0.00007 -0.00066
W1 0.03994 -0.00172 -0.07125
W2 -0.00017 -0.00031 -0.00231
W3 0.00122 0.00124 -0.00551
W4 -0.03585 -0.05853 -0.08479
W5 0.00199 -0.00193 -0.00582
W6 -0.03138 0.04651 -0.07587

S11 moved by 0.01500 0.00000 -0.00002
F1 0.00013 0.00022 0.00032
F2 0.00073 -0.00065 0.00007
F3 -0.00015 0.00024 0.00007
F4 0.00002 -0.00050 -0.00061
F5 -0.00059 0.00052 -0.00042
F6 0.00031 0.00011 -0.00013
S1 -0.00065 0.00066 -0.00050
S2 -0.00027 -0.00021 0.00018
S3 0.00113 -0.00060 0.00318
S4 0.00119 0.00037 -0.00010
S5 0.00060 0.00071 -0.00136
S6 -0.00034 -0.00105 0.00104
S7 -0.00050 0.00050 -0.00213
S8 0.00055 0.00034 -0.00108
S9 0.00233 0.00481 0.00428
S10 -0.00279 0.00045 0.00092
S11 -0.19410 0.00108 0.00187
S12 0.01913 0.00155 -0.00159
S13 0.00038 -0.00012 0.00158
S14 -0.00182 0.00155 -0.00046
S15 -0.00140 0.00093 0.00031
S16 -0.00045 -0.00140 0.00029
S17 0.00001 -0.00102 -0.00053
S18 0.00138 -0.00080 0.00062
S19 -0.00366 -0.00184 -0.00166
S20 0.00285 -0.00573 0.00365
S21 0.01922 -0.00149 -0.00156
S22 -0.00123 -0.00027 -0.00100
S23 -0.00413 0.00150 -0.00132
S24 -0.00030 0.00001 -0.00090
Sb1 -0.00050 -0.00008 0.00095
Sb2 -0.00052 0.00000 -0.00038
Sb3 0.00032 -0.00011 0.00245
Sb4 0.00052 -0.00046 -0.00049
Sb5 -0.00034 0.00098 0.00154
Sb6 -0.00027 -0.00012 -0.00018
W1 0.08710 -0.00014 0.05094
W2 0.00125 -0.00002 0.00050
W3 -0.00291 0.00426 0.00069
W4 0.04060 0.02724 -0.03030
W5 -0.00307 -0.00442 0.00091
W6 0.04025 -0.02698 -0.02961

S11 moved by -0.01500 0.00000 0.00002
F1 0.00004 0.00025 0.00052
F2 0.00074 -0.00060 0.00017
F3 -0.00007 0.00023 0.00024
F4 -0.00007 -0.00050 -0.00042
F5 -0.00059 0.00055 -0.00025
F6 0.00040 0.00009 0.00008
S1 -0.00062 0.00064 -0.00043
S2 -0.00027 -0.00024 0.00026
S3 -0.00028 0.00075 -0.00042
S4 0.00119 0.00040 -0.00012
S5 0.00060 0.00066 -0.00126
S6 -0.00033 -0.00098 0.00130
S7 -0.00049 0.00050 -0.00209
S8 0.00048 0.00063 -0.00081
S9 -0.00250 -0.00607 -0.00121
S10 0.00334 0.00040 0.00212
S11 0.19656 -0.00021 0.00141
S12 -0.01978 -0.00151 -0.00154
S13 -0.00028 -0.00012 0.00083
S14 0.00113 -0.00070 -0.00183
S15 -0.00102 0.00109 0.00034
S16 -0.00045 -0.00135 0.00043
S17 0.00000 -0.00109 -0.00054
S18 0.00092 -0.00068 -0.00008
S19 0.00397 0.00172 0.00329
S20 -0.00208 0.00546 -0.00136
S21 -0.01844 0.00145 -0.00081
S22 0.00151 0.00155 -0.00247
S23 0.00347 -0.00184 0.00342
S24 0.00016 0.00006 -0.00081
Sb1 -0.00051 -0.00015 0.00049
Sb2 -0.00065 0.00013 -0.00141
Sb3 0.00031 -0.00007 0.00229
Sb4 0.00044 -0.00055 -0.00067
Sb5 -0.00007 0.00077 0.00137
Sb6 -0.00030 -0.00018 -0.00067
W1 -0.09082 0.00018 -0.05534
W2 -0.00126 -0.00009 -0.00067
W3 0.00313 -0.00494 -0.00087
W4 -0.04040 -0.02699 0.02942
W5 0.00284 0.00470 -0.00081
W6 -0.03996 0.02668 0.02894

S11 moved by 0.00005 0.01500 0.00001
F1 0.00007 0.00024 0.00044
F2 0.00073 -0.00061 0.00012
F3 -0.00011 0.00025 0.00017
F4 -0.00005 -0.00050 -0.00048
F5 -0.00059 0.00050 -0.00033
F6 0.00038 0.00010 0.00001
S1 -0.00062 0.00063 -0.00047
S2 -0.00027 -0.00025 0.00026
S3 -0.00018 0.00003 0.00057
S4 0.00119 0.00037 -0.00009
S5 0.00058 0.00067 -0.00130
S6 -0.00020 -0.00069 0.00121
S7 -0.00050 0.00050 -0.00208
S8 0.00050 0.00037 -0.00101
S9 -0.00539 -0.00433 0.00408
S10 0.00026 -0.00276 0.00155
S11 -0.00224 -0.19774 0.00211
S12 -0.00232 0.00423 -0.00428
S13 0.00004 0.00039 0.00122
S14 -0.00133 0.01463 0.00179
S15 -0.00128 0.00100 0.00029
S16 -0.00044 -0.00135 0.00038
S17 0.00004 -0.00097 -0.00062
S18 0.00115 -0.00076 0.00032
S19 0.00202 0.00235 0.00327
S20 0.00596 -0.00433 -0.00128
S21 0.00226 0.00472 0.00141
S22 0.00154 0.01506 -0.00500
S23 -0.00190 0.00203 -0.00141
S24 -0.00010 -0.00126 -0.00080
Sb1 -0.00051 -0.00013 0.00067
Sb2 -0.00061 -0.00023 -0.00106
Sb3 0.00032 -0.00006 0.00237
Sb4 0.00048 -0.00046 -0.00069
Sb5 -0.00026 0.00085 0.00189
Sb6 -0.00029 -0.00013 -0.00053
W1 0.00049 0.01765 0.00025
W2 0.00001 0.00263 -0.00006
W3 0.00606 0.00127 0.00331
W4 0.02637 0.07393 -0.05276
W5 -0.00658 0.00175 -0.00352
W6 -0.02471 0.07041 0.05010

S11 moved by -0.00005 -0.01500 -0.00001
F1 0.00010 0.00023 0.00039
F2 0.00074 -0.00064 0.00012
F3 -0.00011 0.00021 0.00014
F4 0.00000 -0.00050 -0.00055
F5 -0.00059 0.00057 -0.00034
F6 0.00033 0.00010 -0.00006
S1 -0.00065 0.00067 -0.00047
S2 -0.00026 -0.00020 0.00018
S3 0.00102 0.00014 0.00215
S4 0.00119 0.00041 -0.00013
S5 0.00063 0.00070 -0.00132
S6 -0.00048 -0.00133 0.00113
S7 -0.00050 0.00050 -0.00214
S8 0.00053 0.00060 -0.00088
S9 0.00552 0.00336 -0.00099
S10 0.00026 0.00360 0.00152
S11 -0.00207 0.19860 0.00118
S12 0.00174 -0.00469 0.00127
S13 0.00008 -0.00063 0.00117
S14 0.00066 -0.01446 -0.00420
S15 -0.00114 0.00102 0.00036
S16 -0.00046 -0.00140 0.00034
S17 -0.00003 -0.00115 -0.00046
S18 0.00114 -0.00072 0.00023
S19 -0.00156 -0.00239 -0.00166
S20 -0.00488 0.00376 0.00358
S21 -0.00143 -0.00427 -0.00367
S22 -0.00122 -0.01312 0.00140
S23 0.00139 -0.00245 0.00349
S24 -0.00001 0.00133 -0.00092
Sb1 -0.00051 -0.00009 0.00076
Sb2 -0.00056 0.00036 -0.00074
Sb3 0.00032 -0.00013 0.00237
Sb4 0.00049 -0.00055 -0.00046
Sb5 -0.00016 0.00091 0.00103
Sb6 -0.00028 -0.00017 -0.00032
W1 -0.00021 -0.01763 -0.00073
W2 0.00000 -0.00275 -0.00007
W3 -0.00604 -0.00192 -0.00353
W4 -0.02515 -0.07179 0.04997
W5 0.00615 -0.00149 0.00359
W6 0.02602 -0.07258 -0.05273

S11 moved by 0.00202 0.00133 0.01480
F1 0.00020 0.00023 0.00018
F2 0.00072 -0.00065 0.00000
F3 -0.00023 0.00027 -0.00007
F4 0.00009 -0.00050 -0.00075
F5 -0.00060 0.00048 -0.00049
F6 0.00023 0.00013 -0.00027
S1 -0.00071 0.00060 -0.00051
S2 -0.00028 -0.00020 0.00012
S3 0.00263 -0.00084 0.00489
S4 0.00123 0.00033 -0.00009
S5 0.00059 0.00065 -0.00128
S6 -0.00011 -0.00084 0.00094
S7 -0.00050 0.00054 -0.00220
S8 0.00059 0.00045 -0.00111
S9 -0.00278 0.00218 0.00276
S10 0.00009 0.00009 0.03069
S11 -0.02606 -0.01594 -0.23937
S12 0.00153 0.00301 -0.01361
S13 -0.00016 -0.00007 -0.00100
S14 -0.00008 -0.00115 -0.00860
S15 -0.00118 0.00096 0.00035
S16 -0.00046 -0.00134 0.00032
S17 0.00008 -0.00104 -0.00060
S18 0.00128 -0.00063 -0.00003
S19 0.00231 0.00249 0.00108
S20 -0.00122 -0.00371 0.00193
S21 0.00264 -0.00193 -0.01286
S22 0.00069 0.00450 -0.00940
S23 0.00150 -0.00224 0.00100
S24 -0.00009 -0.00019 -0.00076
Sb1 -0.00049 -0.00009 0.00127
Sb2 -0.00039 -0.00011 -0.00045
Sb3 0.00033 -0.00004 0.00261
Sb4 0.00044 -0.00051 -0.00041
Sb5 -0.00037 0.00088 0.00116
Sb6 -0.00026 -0.00012 0.00012
W1 0.06387 0.00175 0.08427
W2 0.00012 0.00011 0.00236
W3 0.00130 0.00277 0.00620
W4 -0.02132 -0.03924 0.06835
W5 -0.00002 -0.00284 0.00555
W6 -0.02519 0.05184 0.07775

S11 moved by -0.00202 -0.00133 -0.01480
F1 -0.00004 0.00024 0.00066
F2 0.00075 -0.00060 0.00025
F3 0.00002 0.00020 0.00039
F4 -0.00015 -0.00050 -0.00028
F5 -0.00058 0.00059 -0.00017
F6 0.00049 0.00007 0.00024
S1 -0.00056 0.00070 -0.00043
S2 -0.00025 -0.00024 0.00033
S3 -0.00171 0.00096 -0.00208
S4 0.00115 0.00045 -0.00013
S5 0.00061 0.00072 -0.00134
S6 -0.00055 -0.00118 0.00141
S7 -0.00049 0.00045 -0.00201
S8 0.00044 0.00053 -0.00077
S9 0.00272 -0.00323 0.00035
S10 0.00046 0.00078 -0.02879
S11 0.02650 0.01780 0.24433
S12 -0.00212 -0.00347 0.01072
S13 0.00026 -0.00016 0.00347
S14 -0.00058 0.00194 0.00640
S15 -0.00123 0.00107 0.00028
S16 -0.00044 -0.00141 0.00040
S17 -0.00006 -0.00108 -0.00046
S18 0.00102 -0.00085 0.00058
S19 -0.00185 -0.00247 0.00054
S20 0.00206 0.00324 0.00038
S21 -0.00187 0.00242 0.01077
S22 -0.00037 -0.00317 0.00600
S23 -0.00199 0.00175 0.00110
S24 -0.00004 0.00026 -0.00094
Sb1 -0.00053 -0.00014 0.00014
Sb2 -0.00078 0.00025 -0.00135
Sb3 0.00030 -0.00014 0.00212
Sb4 0.00053 -0.00051 -0.00076
Sb5 -0.00005 0.00088 0.00172
Sb6 -0.00031 -0.00019 -0.00100
W1 -0.06815 -0.00171 -0.08808
W2 -0.00019 -0.00025 -0.00250
W3 -0.00100 -0.00328 -0.00644
W4 0.02210 0.04076 -0.06966
W5 -0.00011 0.00296 -0.00547
W6 0.02663 -0.05442 -0.07990

S12 moved by 0.01500 0.00000 -0.00002
F1 0.00004 0.00027 0.00053
F2 0.00074 -0.00059 0.00017
F3 -0.00007 0.00026 0.00026
F4 -0.00006 -0.00050 -0.00040
F5 -0.00059 0.00053 -0.00025
F6 0.00040 0.00009 0.00012
S1 -0.00065 0.00060 -0.00041
S2 -0.00027 -0.00025 0.00027
S3 0.00037 0.00036 0.00125
S4 0.00115 0.00040 -0.00014
S5 0.00062 0.00068 -0.00130
S6 0.00034 -0.00115 0.00069
S7 -0.00050 0.00048 -0.00204
S8 0.00064 0.00092 -0.00023
S9 -0.00384 -0.00243 -0.00087
S10 0.00267 0.00577 0.00402
S11 0.01900 -0.00187 -0.00180
S12 -0.19374 -0.00006 0.00339
S13 -0.00389 0.00177 -0.00132
S14 -0.00059 0.00044 -0.00112
S15 -0.00117 0.00094 0.00037
S16 -0.00045 -0.00134 0.00043
S17 0.00000 -0.00127 -0.00042
S18 0.00121 -0.00083 0.00008
S19 0.00047 -0.00005 0.00103
S20 -0.00245 -0.00016 0.00129
S21 -0.00093 0.00131 -0.00069
S22 0.01875 0.00219 -0.00237
S23 0.00201 -0.00552 0.00341
S24 -0.00144 -0.00101 -0.00012
Sb1 -0.00051 -0.00019 0.00045
Sb2 -0.00059 0.00012 -0.00121
Sb3 0.00032 -0.00009 0.00227
Sb4 0.00043 -0.00052 -0.00068
Sb5 -0.00013 0.00152 0.00177
Sb6 -0.00034 -0.00017 -0.00073
W1 0.04067 -0.02758 -0.03008
W2 -0.00292 -0.00483 0.00096
W3 0.00104 -0.00026 0.00045
W4 0.08606 -0.00048 0.05042
W5 0.04081 0.02773 -0.02869
W6 -0.00264 0.00477 0.00126

S12 moved by -0.01500 0.00000 0.00002
F1 0.00012 0.00020 0.00030
F2 0.00073 -0.00066 0.00008
F3 -0.00015 0.00021 0.00005
F4 0.00001 -0.00051 -0.00064
F5 -0.00059 0.00054 -0.00042
F6 0.00031 0.00011 -0.00016
S1 -0.00062 0.00070 -0.00053
S2 -0.00027 -0.00020 0.00017
S3 0.00049 -0.00020 0.00147
S4 0.00123 0.00037 -0.00007
S5 0.00058 0.00069 -0.00132
S6 -0.00103 -0.00088 0.00166
S7 -0.00049 0.00052 -0.00218
S8 0.00039 0.00005 -0.00165
S9 0.00370 0.00127 0.00399
S10 -0.00226 -0.00511 -0.00121
S11 -0.01991 0.00232 -0.00059
S12 0.19651 -0.00038 -0.00089
S13 0.00390 -0.00191 0.00374
S14 -0.00012 0.00027 -0.00119
S15 -0.00126 0.00108 0.00028
S16 -0.00045 -0.00140 0.00029
S17 0.00002 -0.00085 -0.00065
S18 0.00109 -0.00065 0.00047
S19 -0.00007 0.00001 0.00058
S20 0.00336 -0.00031 0.00122
S21 0.00173 -0.00077 -0.00156
S22 -0.01850 -0.00034 -0.00123
S23 -0.00269 0.00529 -0.00137
S24 0.00131 0.00096 -0.00158
Sb1 -0.00051 -0.00004 0.00099
Sb2 -0.00058 0.00001 -0.00059
Sb3 0.00032 -0.00010 0.00247
Sb4 0.00053 -0.00049 -0.00048
Sb5 -0.00029 0.00025 0.00116
Sb6 -0.00024 -0.00014 -0.00012
W1 -0.04059 0.02714 0.02856
W2 0.00296 0.00484 -0.00109
W3 -0.00087 -0.00028 -0.00068
W4 -0.08971 0.00027 -0.05414
W5 -0.04081 -0.02711 0.02801
W6 0.00270 -0.00473 -0.00113

S12 moved by 0.00005 0.01500 0.00001
F1 0.00007 0.00024 0.00044
F2 0.00074 -0.00061 0.00013
F3 -0.00010 0.00024 0.00018
F4 -0.00005 -0.00050 -0.00048
F5 -0.00058 0.00055 -0.00032
F6 0.00038 0.00010 0.00002
S1 -0.00063 0.00063 -0.00039
S2 -0.00027 -0.00023 0.00023
S3 0.00047 0.00040 0.00085
S4 0.00117 0.00038 -0.00010
S5 0.00058 0.00067 -0.00129
S6 -0.00010 -0.00099 0.00121
S7 -0.00051 0.00048 -0.00210
S8 0.00055 0.00054 -0.00076
S9 0.00186 0.00183 0.00403
S10 -0.00506 -0.00344 0.00363
S11 0.00117 0.00492 0.00153
S12 -0.00258 -0.19748 0.00013
S13 -0.00181 0.00232 -0.00133
S14 -0.00031 -0.00092 -0.00106
S15 -0.00124 0.00104 0.00022
S16 -0.00045 -0.00136 0.00040
S17 -0.00006 -0.00118 -0.00048
S18 0.00122 -0.00076 0.00051
S19 0.00019 0.00044 0.00082
S20 0.00041 -0.00335 0.00111
S21 -0.00059 0.01464 0.00172
S22 -0.00150 0.00514 -0.00444
S23 0.00531 -0.00419 -0.00133
S24 0.00099 0.01414 -0.00364
Sb1 -0.00051 -0.00014 0.00066
Sb2 -0.00059 -0.00002 -0.00087
Sb3 0.00030 -0.00004 0.00234
Sb4 0.00051 -0.00050 -0.00065
Sb5 -0.00010 0.00115 0.00269
Sb6 -0.00029 -0.00014 -0.00050
W1 -0.02493 0.07003 0.05017
W2 -0.00620 0.00140 -0.00347
W3 0.00002 0.00218 -0.00004
W4 -0.00006 0.01670 -0.00023
W5 0.02660 0.07380 -0.05283
W6 0.00596 0.00188 0.00333

S12 moved by -0.00005 -0.01500 -0.00001
F1 0.00009 0.00022 0.00039
F2 0.00073 -0.00064 0.00012
F3 -0.00012 0.00023 0.00014
F4 -0.00001 -0.00051 -0.00055
F5 -0.00060 0.00052 -0.00035
F6 0.00033 0.00010 -0.00006
S1 -0.00063 0.00067 -0.00055
S2 -0.00027 -0.00022 0.00021
S3 0.00038 -0.00025 0.00188
S4 0.00121 0.00039 -0.00012
S5 0.00062 0.00070 -0.00133
S6 -0.00056 -0.00105 0.00112
S7 -0.00048 0.00051 -0.00211
S8 0.00047 0.00044 -0.00112
S9 -0.00186 -0.00290 -0.00092
S10 0.00577 0.00439 -0.00078
S11 -0.00204 -0.00397 -0.00381
S12 -0.00145 0.19703 0.00244
S13 0.00196 -0.00256 0.00375
S14 -0.00038 0.00163 -0.00125
S15 -0.00117 0.00098 0.00043
S16 -0.00045 -0.00139 0.00032
S17 0.00008 -0.00094 -0.00058
S18 0.00107 -0.00073 0.00004
S19 0.00022 -0.00048 0.00077
S20 0.00048 0.00288 0.00142
S21 0.00141 -0.01479 -0.00408
S22 0.00182 -0.00378 0.00095
S23 -0.00568 0.00366 0.00340
S24 -0.00109 -0.01354 0.00183
Sb1 -0.00051 -0.00009 0.00077
Sb2 -0.00058 0.00016 -0.00092
Sb3 0.00033 -0.00014 0.00240
Sb4 0.00045 -0.00052 -0.00051
Sb5 -0.00032 0.00060 0.00020
Sb6 -0.00028 -0.00016 -0.00035
W1 0.02602 -0.07229 -0.05363
W2 0.00604 -0.00141 0.00330
W3 0.00018 -0.00272 -0.00015
W4 0.00045 -0.01694 0.00041
W5 -0.02555 -0.07127 0.05013
W6 -0.00610 -0.00184 -0.00322

S12 moved by 0.00202 0.00133 0.01480
F1 0.00015 0.00029 0.00031
F2 0.00074 -0.00058 0.00004
F3 -0.00019 0.00030 0.00002
F4 0.00003 -0.00051 -0.00058
F5 -0.00059 0.00041 -0.00042
F6 0.00029 0.00011 -0.00010
S1 -0.00067 0.00074 -0.00053
S2 -0.00027 -0.00019 0.00016
S3 0.00024 -0.00013 0.00129
S4 0.00125 0.00032 -0.00008
S5 0.00060 0.00074 -0.00133
S6 -0.00031 -0.00099 0.00157
S7 -0.00048 0.00045 -0.00206
S8 0.00048 0.00130 -0.00018
S9 0.00223 0.00191 0.00177
S10 -0.00255 0.00310 0.00268
S11 0.00226 -0.00213 -0.01283
S12 -0.02405 -0.01821 -0.23957
S13 0.00167 -0.00207 0.00116
S14 -0.00042 0.00025 -0.00103
S15 -0.00116 0.00078 0.00030
S16 -0.00045 -0.00139 0.00029
S17 -0.00022 -0.00134 -0.00049
S18 0.00115 -0.00085 0.00016
S19 -0.00008 0.00005 -0.00142
S20 -0.00001 -0.00046 0.03028
S21 0.00066 -0.00106 -0.00835
S22 0.00188 0.00380 -0.01359
S23 -0.00202 -0.00375 0.00191
S24 0.00053 0.00407 -0.00818
Sb1 -0.00049 -0.00021 0.00096
Sb2 -0.00032 -0.00004 -0.00056
Sb3 0.00034 -0.00012 0.00244
Sb4 0.00052 -0.00059 -0.00042
Sb5 0.00044 0.00251 0.00293
Sb6 -0.00029 -0.00007 -0.00027
W1 -0.02504 0.05190 0.07807
W2 0.00032 -0.00318 0.00532
W3 0.00015 -0.00025 0.00236
W4 0.06256 0.00108 0.08337
W5 -0.02058 -0.03932 0.06847
W6 0.00169 0.00336 0.00614

S12 moved by -0.00202 -0.00133 -0.01480
F1 0.00000 0.00018 0.00054
F2 0.00073 -0.00067 0.00021
F3 -0.00002 0.00017 0.00031
F4 -0.00009 -0.00050 -0.00044
F5 -0.00059 0.00066 -0.00024
F6 0.00042 0.00009 0.00007
S1 -0.00060 0.00056 -0.00040
S2 -0.00027 -0.00026 0.00029
S3 0.00060 0.00027 0.00143
S4 0.00113 0.00046 -0.00014
S5 0.00060 0.00062 -0.00129
S6 -0.00037 -0.00104 0.00080
S7 -0.00051 0.00054 -0.00216
S8 0.00055 -0.00029 -0.00167
S9 -0.00222 -0.00293 0.00134
S10 0.00308 -0.00220 0.00016
S11 -0.00317 0.00311 0.01069
S12 0.02476 0.01871 0.24382
S13 -0.00151 0.00177 0.00127
S14 -0.00028 0.00046 -0.00126
S15 -0.00126 0.00124 0.00035
S16 -0.00045 -0.00135 0.00044
S17 0.00022 -0.00079 -0.00057
S18 0.00115 -0.00063 0.00040
S19 0.00048 -0.00009 0.00308
S20 0.00095 0.00000 -0.02891
S21 0.00018 0.00156 0.00622
S22 -0.00158 -0.00245 0.01023
S23 0.00140 0.00332 0.00017
S24 -0.00062 -0.00405 0.00655
Sb1 -0.00053 -0.00002 0.00043
Sb2 -0.00084 0.00018 -0.00125
Sb3 0.00029 -0.00007 0.00229
Sb4 0.00044 -0.00042 -0.00075
Sb5 -0.00083 -0.00070 0.00000
Sb6 -0.00029 -0.00024 -0.00062
W1 0.02632 -0.05466 -0.08115
W2 -0.00019 0.00304 -0.00546
W3 -0.00004 -0.00028 -0.00256
W4 -0.06674 -0.00130 -0.08650
W5 0.02121 0.04118 -0.06961
W6 -0.00154 -0.00317 -0.00606

S13 moved by 0.01500 0.00000 -0.00002
F1 0.00012 0.00023 0.00034
F2 0.00074 -0.00062 0.00010
F3 -0.00015 0.00024 0.00007
F4 0.00001 -0.00051 -0.00057
F5 -0.00059 0.00051 -0.00037
F6 0.00032 0.00009 -0.00008
S1 0.00000 0.00071 0.00014
S2 -0.00033 -0.00031 0.00025
S3 0.00045 0.00008 0.00134
S4 0.00174 0.00069 -0.00073
S5 0.00059 0.00066 -0.00121
S6 -0.00036 -0.00100 0.00113
S7 -0.00045 0.00047 -0.00214
S8 0.00052 0.00049 -0.00100
S9 -0.00142 -0.00164 0.00086
S10 0.00003 0.00049 0.00146
S11 -0.00013 0.00043 -0.00138
S12 -0.00424 -0.00212 0.00081
S13 -0.19402 0.00027 -0.00357
S14 0.00215 -0.00511 -0.00373
S15 -0.00124 0.00097 0.00036
S16 -0.00032 -0.00130 -0.00016
S17 0.00002 -0.00104 -0.00057
S18 0.00115 -0.00075 0.00031
S19 0.01900 0.00126 0.00141
S20 -0.00087 0.00095 0.00061
S21 -0.00364 0.00209 0.00132
S22 0.00257 0.00598 -0.00443
S23 0.01904 -0.00235 0.00159
S24 -0.00292 0.00008 -0.00086
Sb1 -0.00052 -0.00010 0.00088
Sb2 -0.00059 0.00003 -0.00081
Sb3 0.00034 -0.00004 0.00240
Sb4 0.00053 -0.00050 -0.00082
Sb5 -0.00025 0.00091 0.00158
Sb6 -0.00028 -0.00011 -0.00028
W1 0.00094 0.00001 -0.00090
W2 0.08617 -0.00023 -0.05081
W3 0.04124 0.02760 0.02946
W4 -0.00284 0.00459 -0.00101
W5 0.04056 -0.02751 0.02989
W6 -0.00309 -0.00461 -0.00084

S13 moved by -0.01500 0.00000 0.00002
F1 0.00004 0.00024 0.00050
F2 0.00073 -0.00063 0.00014
F3 -0.00007 0.00023 0.00025
F4 -0.00006 -0.00049 -0.00046
F5 -0.00059 0.00056 -0.00030
F6 0.00039 0.00011 0.00004
S1 -0.00130 0.00058 -0.00109
S2 -0.00021 -0.00014 0.00020
S3 0.00040 0.00008 0.00138
S4 0.00064 0.00009 0.00048
S5 0.00061 0.00071 -0.00141
S6 -0.00032 -0.00103 0.00121
S7 -0.00054 0.00052 -0.00208
S8 0.00051 0.00049 -0.00089
S9 0.00138 0.00044 0.00225
S10 0.00048 0.00036 0.00142
S11 -0.00078 0.00047 -0.00088
S12 0.00354 0.00162 -0.00382
S13 0.19753 -0.00057 0.00046
S14 -0.00298 0.00601 0.00148
S15 -0.00118 0.00105 0.00029
S16 -0.00058 -0.00145 0.00087
S17 -0.00001 -0.00108 -0.00050
S18 0.00114 -0.00073 0.00024
S19 -0.01864 -0.00086 0.00033
S20 0.00178 -0.00129 0.00171
S21 0.00434 -0.00159 -0.00356
S22 -0.00241 -0.00477 0.00100
S23 -0.01962 0.00147 0.00061
S24 0.00281 0.00000 -0.00101
Sb1 -0.00050 -0.00012 0.00053
Sb2 -0.00058 0.00010 -0.00099
Sb3 0.00029 -0.00015 0.00233
Sb4 0.00043 -0.00052 -0.00034
Sb5 -0.00016 0.00085 0.00133
Sb6 -0.00029 -0.00019 -0.00059
W1 -0.00112 0.00001 0.00025
W2 -0.08971 0.00014 0.05440
W3 -0.04078 -0.02766 -0.02880
W4 0.00279 -0.00495 0.00099
W5 -0.04059 0.02719 -0.02897
W6 0.00315 0.00490 0.00099

S13 moved by 0.00005 0.01500 0.00001
F1 0.00008 0.00023 0.00044
F2 0.00073 -0.00063 0.00014
F3 -0.00010 0.00023 0.00018
F4 -0.00004 -0.00051 -0.00050
F5 -0.00059 0.00053 -0.00031
F6 0.00037 0.00009 0.00001
S1 -0.00057 0.00050 -0.00058
S2 -0.00030 -0.00033 0.00033
S3 0.00044 0.00007 0.00138
S4 0.00135 0.00030 -0.00034
S5 0.00063 0.00059 -0.00125
S6 -0.00032 -0.00101 0.00120
S7 -0.00043 0.00051 -0.00188
S8 0.00051 0.00048 -0.00095
S9 0.00117 0.01392 0.00463
S10 0.00033 -0.00086 0.00139
S11 -0.00044 0.00096 -0.00112
S12 0.00154 0.00222 -0.00391
S13 -0.00197 -0.19867 -0.00139
S14 0.00531 -0.00367 0.00133
S15 -0.00120 0.00103 0.00031
S16 -0.00048 -0.00139 0.00041
S17 0.00001 -0.00105 -0.00054
S18 0.00116 -0.00070 0.00023
S19 -0.00164 0.00442 0.00335
S20 -0.00061 0.01417 -0.00183
S21 -0.00139 0.00250 0.00126
S22 -0.00520 -0.00322 -0.00410
S23 0.00133 0.00413 -0.00151
S24 -0.00013 -0.00305 -0.00075
Sb1 -0.00050 -0.00012 0.00066
Sb2 -0.00059 0.00004 -0.00091
Sb3 0.00034 0.00005 0.00235
Sb4 0.00044 -0.00041 -0.00087
Sb5 -0.00020 0.00087 0.00154
Sb6 -0.00029 -0.00014 -0.00049
W1 -0.00015 0.00274 -0.00040
W2 0.00022 0.01737 0.00021
W3 0.02697 0.07347 0.05324
W4 0.00582 0.00160 -0.00338
W5 -0.02534 0.07119 -0.05113
W6 -0.00629 0.00157 0.00361

S13 moved by -0.00005 -0.01500 -0.00001
F1 0.00009 0.00023 0.00040
F2 0.00074 -0.00061 0.00011
F3 -0.00011 0.00023 0.00013
F4 -0.00002 -0.00050 -0.00054
F5 -0.00059 0.00054 -0.00036
F6 0.00034 0.00011 -0.00005
S1 -0.00069 0.00080 -0.00035
S2 -0.00024 -0.00012 0.00011
S3 0.00041 0.00009 0.00134
S4 0.00103 0.00047 0.00013
S5 0.00057 0.00078 -0.00136
S6 -0.00036 -0.00103 0.00114
S7 -0.00057 0.00048 -0.00235
S8 0.00051 0.00050 -0.00094
S9 -0.00118 -0.01446 -0.00139
S10 0.00022 0.00171 0.00150
S11 -0.00045 -0.00006 -0.00112
S12 -0.00210 -0.00263 0.00091
S13 -0.00135 0.19843 -0.00179
S14 -0.00581 0.00428 -0.00361
S15 -0.00122 0.00099 0.00034
S16 -0.00042 -0.00136 0.00031
S17 0.00000 -0.00107 -0.00052
S18 0.00114 -0.00078 0.00032
S19 0.00207 -0.00450 -0.00172
S20 0.00153 -0.01519 0.00428
S21 0.00224 -0.00210 -0.00350
S22 0.00566 0.00472 0.00064
S23 -0.00186 -0.00451 0.00361
S24 -0.00001 0.00312 -0.00116
Sb1 -0.00051 -0.00010 0.00077
Sb2 -0.00058 0.00010 -0.00089
Sb3 0.00029 -0.00023 0.00239
Sb4 0.00052 -0.00061 -0.00030
Sb5 -0.00021 0.00089 0.00137
Sb6 -0.00028 -0.00016 -0.00037
W1 -0.00002 -0.00271 -0.00028
W2 0.00023 -0.01748 -0.00055
W3 -0.02546 -0.07163 -0.05064
W4 -0.00608 -0.00195 0.00339
W5 0.02636 -0.07339 0.05402
W6 0.00615 -0.00130 -0.00342

S13 moved by 0.00202 0.00133 0.01480
F1 0.00023 0.00024 0.00016
F2 0.00073 -0.00066 -0.00001
F3 -0.00028 0.00029 -0.00013
F4 0.00010 -0.00050 -0.00078
F5 -0.00060 0.00048 -0.00049
F6 0.00022 0.00014 -0.00030
S1 0.00081 0.00087 0.00066
S2 -0.00032 -0.00031 0.00014
S3 0.00044 0.00007 0.00123
S4 0.00039 -0.00031 0.00161
S5 0.00064 0.00066 -0.00131
S6 -0.00029 -0.00097 0.00108
S7 -0.00060 0.00043 -0.00257
S8 0.00049 0.00045 -0.00115
S9 -0.00068 -0.00248 -0.00589
S10 0.00034 0.00029 0.00151
S11 -0.00004 0.00052 -0.00348
S12 -0.00315 -0.00272 -0.00089
S13 -0.02938 -0.01780 -0.24543
S14 0.00310 0.00162 -0.00063
S15 -0.00127 0.00107 0.00049
S16 -0.00040 -0.00121 0.00082
S17 0.00001 -0.00104 -0.00061
S18 0.00122 -0.00081 0.00021
S19 0.00315 -0.00200 -0.01071
S20 -0.00033 0.00427 -0.00691
S21 -0.00251 0.00299 0.00002
S22 0.00255 -0.00118 -0.00163
S23 0.00246 0.00239 -0.01089
S24 -0.00061 -0.00045 0.02906
Sb1 -0.00051 -0.00014 0.00134
Sb2 -0.00055 0.00009 -0.00068
Sb3 0.00025 0.00010 0.00261
Sb4 0.00045 -0.00045 -0.00103
Sb5 -0.00033 0.00092 0.00171
Sb6 -0.00025 -0.00011 0.00020
W1 0.00013 0.00039 0.00192
W2 -0.04316 0.00192 0.07288
W3 0.03798 0.06246 0.08747
W4 -0.00122 -0.00176 0.00512
W5 0.03288 -0.04967 0.07927
W6 -0.00208 0.00191 0.00604

S13 moved by -0.00202 -0.00133 -0.01480
F1 -0.00007 0.00022 0.00067
F2 0.00074 -0.00060 0.00025
F3 0.00005 0.00018 0.00044
F4 -0.00015 -0.00050 -0.00026
F5 -0.00058 0.00059 -0.00019
F6 0.00049 0.00007 0.00025
S1 -0.00214 0.00041 -0.00165
S2 -0.00021 -0.00013 0.00029
S3 0.00041 0.00009 0.00148
S4 0.00202 0.00109 -0.00187
S5 0.00056 0.00071 -0.00132
S6 -0.00039 -0.00106 0.00126
S7 -0.00039 0.00056 -0.00165
S8 0.00054 0.00052 -0.00074
S9 0.00066 0.00133 0.00890
S10 0.00019 0.00056 0.00135
S11 -0.00086 0.00039 0.00116
S12 0.00256 0.00234 -0.00210
S13 0.02788 0.01658 0.24055
S14 -0.00379 -0.00097 -0.00167
S15 -0.00116 0.00095 0.00017
S16 -0.00050 -0.00154 -0.00012
S17 0.00000 -0.00108 -0.00046
S18 0.00108 -0.00067 0.00034
S19 -0.00277 0.00190 0.01220
S20 0.00124 -0.00465 0.00916
S21 0.00332 -0.00260 -0.00223
S22 -0.00230 0.00262 -0.00187
S23 -0.00304 -0.00277 0.01287
S24 0.00047 0.00050 -0.02980
Sb1 -0.00051 -0.00008 0.00011
Sb2 -0.00062 0.00004 -0.00111
Sb3 0.00039 -0.00029 0.00214
Sb4 0.00051 -0.00057 -0.00011
Sb5 -0.00009 0.00084 0.00120
Sb6 -0.00032 -0.00019 -0.00104
W1 -0.00037 -0.00036 -0.00258
W2 0.04110 -0.00206 -0.07168
W3 -0.03572 -0.05936 -0.08440
W4 0.00123 0.00156 -0.00514
W5 -0.03169 0.04719 -0.07693
W6 0.00220 -0.00178 -0.00586

S14 moved by 0.01500 0.00000 -0.00002
F1 0.00011 0.00023 0.00035
F2 0.00073 -0.00063 0.00010
F3 -0.00014 0.00023 0.00010
F4 0.00001 -0.00051 -0.00059
F5 -0.00059 0.00053 -0.00037
F6 0.00032 0.00010 -0.00010
S1 -0.00067 0.00068 -0.00050
S2 -0.00027 -0.00021 0.00018
S3 0.00061 -0.00016 0.00135
S4 0.00120 0.00041 -0.00009
S5 0.00060 0.00067 -0.00131
S6 -0.00037 -0.00108 0.00122
S7 -0.00050 0.00050 -0.00212
S8 0.00056 0.00054 -0.00132
S9 0.00226 -0.00577 0.00415
S10 -0.00362 0.00238 -0.00114
S11 -0.00192 -0.00061 -0.00058
S12 -0.00054 -0.00017 -0.00156
S13 0.00256 0.00533 0.00383
S14 -0.19485 0.00104 0.00466
S15 -0.00090 0.00115 -0.00040
S16 -0.00046 -0.00139 0.00029
S17 -0.00004 -0.00115 -0.00054
S18 0.00239 -0.00058 0.00175
S19 -0.00280 0.00001 0.00065
S20 0.00075 -0.00026 0.00150
S21 0.01972 0.00172 -0.00162
S22 -0.00118 0.00207 -0.00104
S23 -0.00415 -0.00197 -0.00133
S24 0.01891 -0.00195 -0.00113
Sb1 -0.00050 -0.00009 0.00086
Sb2 -0.00059 0.00016 -0.00075
Sb3 0.00032 -0.00010 0.00244
Sb4 0.00055 -0.00054 -0.00055
Sb5 -0.00024 0.00095 0.00137
Sb6 -0.00028 -0.00011 -0.00028
W1 -0.00320 -0.00457 0.00055
W2 0.04047 -0.02812 -0.03048
W3 0.08676 -0.00056 0.05040
W4 0.00113 -0.00012 0.00056
W5 -0.00305 0.00460 0.00091
W6 0.04087 0.02737 -0.02945

S14 moved by -0.01500 0.00000 0.00002
F1 0.00005 0.00024 0.00048
F2 0.00074 -0.00062 0.00014
F3 -0.00008 0.00023 0.00021
F4 -0.00006 -0.00049 -0.00045
F5 -0.00059 0.00054 -0.00031
F6 0.00039 0.00010 0.00005
S1 -0.00060 0.00062 -0.00044
S2 -0.00027 -0.00024 0.00026
S3 0.00024 0.00032 0.00137
S4 0.00118 0.00036 -0.00013
S5 0.00060 0.00070 -0.00132
S6 -0.00031 -0.00095 0.00112
S7 -0.00050 0.00049 -0.00210
S8 0.00047 0.00043 -0.00056
S9 -0.00242 0.00489 -0.00107
S10 0.00405 -0.00144 0.00400
S11 0.00103 0.00138 -0.00169
S12 -0.00008 -0.00024 -0.00147
S13 -0.00258 -0.00576 -0.00145
S14 0.19751 -0.00031 -0.00145
S15 -0.00153 0.00086 0.00106
S16 -0.00044 -0.00136 0.00043
S17 0.00006 -0.00097 -0.00052
S18 -0.00007 -0.00088 -0.00116
S19 0.00323 -0.00005 0.00115
S20 0.00014 -0.00022 0.00081
S21 -0.01895 -0.00087 -0.00074
S22 0.00147 -0.00054 -0.00243
S23 0.00350 0.00146 0.00342
S24 -0.01906 0.00158 -0.00069
Sb1 -0.00052 -0.00013 0.00057
Sb2 -0.00058 -0.00002 -0.00105
Sb3 0.00031 -0.00009 0.00230
Sb4 0.00041 -0.00048 -0.00061
Sb5 -0.00017 0.00081 0.00154
Sb6 -0.00030 -0.00019 -0.00057
W1 0.00306 0.00474 -0.00125
W2 -0.04021 0.02754 0.02954
W3 -0.09012 -0.00001 -0.05429
W4 -0.00123 -0.00011 -0.00065
W5 0.00281 -0.00460 -0.00081
W6 -0.04060 -0.02673 0.02877

S14 moved by 0.00005 0.01500 0.00001
F1 0.00009 0.00023 0.00040
F2 0.00074 -0.00064 0.00012
F3 -0.00012 0.00023 0.00013
F4 -0.00001 -0.00050 -0.00054
F5 -0.00060 0.00050 -0.00035
F6 0.00033 0.00011 -0.00005
S1 -0.00062 0.00065 -0.00049
S2 -0.00026 -0.00020 0.00018
S3 0.00056 0.00001 0.00129
S4 0.00120 0.00038 -0.00011
S5 0.00062 0.00071 -0.00133
S6 -0.00031 -0.00119 0.00126
S7 -0.00050 0.00047 -0.00214
S8 0.00038 0.00053 -0.00090
S9 0.00549 -0.00456 -0.00087
S10 -0.00147 0.00283 -0.00118
S11 0.00068 0.01527 -0.00423
S12 -0.00021 -0.00148 -0.00152
S13 -0.00540 -0.00400 0.00364
S14 -0.00212 -0.19864 0.00081
S15 -0.00075 0.00089 0.00018
S16 -0.00046 -0.00140 0.00034
S17 -0.00005 -0.00119 -0.00043
S18 0.00118 -0.00112 0.00042
S19 0.00017 -0.00316 0.00099
S20 0.00048 0.00025 0.00117
S21 -0.00150 0.00461 -0.00387
S22 -0.00118 0.01452 0.00135
S23 0.00147 0.00205 0.00348
S24 0.00142 0.00459 0.00160
Sb1 -0.00051 -0.00010 0.00077
Sb2 -0.00056 0.00029 -0.00086
Sb3 0.00031 -0.00012 0.00239
Sb4 0.00049 -0.00048 -0.00037
Sb5 -0.00021 0.00095 0.00103
Sb6 -0.00026 -0.00015 -0.00037
W1 -0.00638 0.00174 -0.00395
W2 -0.02537 0.07235 0.05157
W3 0.00092 0.01740 0.00011
W4 -0.00010 0.00267 -0.00007
W5 0.00594 0.00146 0.00339
W6 0.02645 0.07324 -0.05296

S14 moved by -0.00005 -0.01500 -0.00001
F1 0.00007 0.00024 0.00044
F2 0.00073 -0.00061 0.00012
F3 -0.00010 0.00024 0.00018
F4 -0.00004 -0.00050 -0.00049
F5 -0.00058 0.00057 -0.00032
F6 0.00038 0.00009 0.00001
S1 -0.00065 0.00065 -0.00045
S2 -0.00028 -0.00025 0.00026
S3 0.00029 0.00015 0.00144
S4 0.00118 0.00039 -0.00011
S5 0.00058 0.00066 -0.00130
S6 -0.00037 -0.00083 0.00107
S7 -0.00050 0.00052 -0.00208
S8 0.00065 0.00044 -0.00099
S9 -0.00535 0.00339 0.00397
S10 0.00205 -0.00197 0.00404
S11 -0.00155 -0.01382 0.00183
S12 -0.00038 0.00107 -0.00151
S13 0.00570 0.00387 -0.00123
S14 -0.00200 0.19939 0.00255
S15 -0.00167 0.00114 0.00046
S16 -0.00044 -0.00135 0.00038
S17 0.00007 -0.00092 -0.00064
S18 0.00112 -0.00037 0.00012
S19 0.00023 0.00312 0.00084
S20 0.00042 -0.00072 0.00112
S21 0.00233 -0.00426 0.00161
S22 0.00150 -0.01365 -0.00495
S23 -0.00198 -0.00248 -0.00139
S24 -0.00153 -0.00448 -0.00331
Sb1 -0.00051 -0.00012 0.00066
Sb2 -0.00062 -0.00016 -0.00094
Sb3 0.00032 -0.00006 0.00235
Sb4 0.00047 -0.00054 -0.00079
Sb5 -0.00020 0.00081 0.00190
Sb6 -0.00031 -0.00015 -0.00049
W1 0.00604 -0.00160 0.00322
W2 0.02668 -0.07486 -0.05452
W3 -0.00028 -0.01795 -0.00008
W4 0.00002 -0.00290 0.00002
W5 -0.00637 -0.00144 -0.00332
W6 -0.02512 -0.07073 0.05033

S14 moved by 0.00202 0.00133 0.01480
F1 0.00019 0.00023 0.00017
F2 0.00073 -0.00067 -0.00002
F3 -0.00023 0.00027 -0.00010
F4 0.00010 -0.00049 -0.00074
F5 -0.00059 0.00050 -0.00046
F6 0.00021 0.00015 -0.00028
S1 -0.00058 0.00059 -0.00052
S2 -0.00026 -0.00018 0.00011
S3 0.00037 -0.00008 0.00094
S4 0.00116 0.00044 0.00005
S5 0.00063 0.00072 -0.00137
S6 -0.00034 -0.00099 0.00115
S7 -0.00049 0.00051 -0.00217
S8 0.00064 0.00056 -0.00050
S9 -0.00182 -0.00371 0.00235
S10 0.00197 -0.00155 0.00120
S11 0.00014 0.00453 -0.00915
S12 -0.00030 -0.00022 -0.00140
S13 -0.00267 0.00274 0.00242
S14 -0.02329 -0.01743 -0.24071
S15 -0.00233 0.00045 0.00195
S16 -0.00047 -0.00141 0.00016
S17 -0.00002 -0.00108 -0.00065
S18 0.00290 -0.00041 0.00231
S19 -0.00014 -0.00039 0.02987
S20 0.00026 -0.00018 -0.00103
S21 0.00210 0.00324 -0.01339
S22 0.00040 -0.00086 -0.00895
S23 0.00183 0.00220 0.00142
S24 0.00243 -0.00244 -0.01243
Sb1 -0.00047 -0.00008 0.00128
Sb2 -0.00072 0.00025 -0.00062
Sb3 0.00034 -0.00009 0.00258
Sb4 0.00043 -0.00046 -0.00027
Sb5 -0.00024 0.00086 0.00108
Sb6 -0.00030 -0.00017 0.00011
W1 -0.00015 -0.00287 0.00530
W2 -0.02567 0.05298 0.07814
W3 0.06374 0.00104 0.08433
W4 0.00004 0.00013 0.00231
W5 0.00121 0.00306 0.00621
W6 -0.02077 -0.03967 0.06935

S14 moved by -0.00202 -0.00133 -0.01480
F1 -0.00003 0.00023 0.00067
F2 0.00074 -0.00058 0.00027
F3 0.00001 0.00020 0.00042
F4 -0.00016 -0.00052 -0.00029
F5 -0.00059 0.00057 -0.00020
F6 0.00050 0.00005 0.00024
S1 -0.00069 0.00071 -0.00042
S2 -0.00028 -0.00027 0.00033
S3 0.00048 0.00024 0.00177
S4 0.00122 0.00033 -0.00028
S5 0.00057 0.00065 -0.00125
S6 -0.00034 -0.00104 0.00119
S7 -0.00050 0.00049 -0.00205
S8 0.00039 0.00041 -0.00137
S9 0.00172 0.00264 0.00076
S10 -0.00139 0.00234 0.00167
S11 -0.00100 -0.00370 0.00695
S12 -0.00031 -0.00019 -0.00160
S13 0.00276 -0.00294 -0.00002
S14 0.02391 0.01910 0.24561
S15 -0.00013 0.00157 -0.00126
S16 -0.00043 -0.00133 0.00057
S17 0.00004 -0.00105 -0.00041
S18 -0.00053 -0.00105 -0.00169
S19 0.00057 0.00038 -0.02921
S20 0.00063 -0.00029 0.00339
S21 -0.00129 -0.00290 0.01126
S22 -0.00008 0.00233 0.00558
S23 -0.00233 -0.00258 0.00066
S24 -0.00258 0.00259 0.01087
Sb1 -0.00055 -0.00015 0.00013
Sb2 -0.00046 -0.00011 -0.00119
Sb3 0.00029 -0.00010 0.00215
Sb4 0.00054 -0.00056 -0.00090
Sb5 -0.00018 0.00090 0.00181
Sb6 -0.00028 -0.00014 -0.00098
W1 0.00011 0.00289 -0.00602
W2 0.02710 -0.05585 -0.08055
W3 -0.06764 -0.00161 -0.08760
W4 -0.00020 -0.00037 -0.00236
W5 -0.00135 -0.00291 -0.00615
W6 0.02171 0.04160 -0.07051

S15 moved by 0.01500 0.00000 -0.00002
F1 0.00019 0.00019 0.00118
F2 0.00078 -0.00031 0.00011
F3 0.00016 0.00039 0.00109
F4 -0.00024 -0.00053 -0.00031
F5 0.00082 -0.00072 -0.00008
F6 0.00119 -0.00036 -0.00015
S1 -0.00065 0.00062 -0.00045
S2 -0.00028 -0.00019 0.00013
S3 -0.00260 -0.03121 -0.01274
S4 0.00120 0.00040 -0.00011
S5 0.00059 0.00075 -0.00140
S6 0.00064 -0.00288 0.00158
S7 -0.00049 0.00051 -0.00221
S8 0.01898 0.00335 -0.02255
S9 -0.00001 -0.00055 0.00156
S10 0.00029 0.00042 0.00147
S11 -0.00063 0.00038 -0.00109
S12 -0.00026 -0.00024 -0.00147
S13 0.00003 -0.00011 0.00117
S14 -0.00003 0.00082 -0.00236
S15 -0.15441 0.00853 0.02382
S16 -0.00043 -0.00134 0.00044
S17 -0.00170 -0.00205 -0.00045
S18 0.13653 0.02113 0.00621
S19 0.00020 0.00000 0.00073
S20 0.00045 -0.00024 0.00122
S21 0.00061 0.00041 -0.00100
S22 0.00017 0.00066 -0.00172
S23 -0.00024 -0.00019 0.00105
S24 0.00025 -0.00001 -0.00070
Sb1 -0.00084 -0.00013 -0.00020
Sb2 0.00132 0.00062 0.00290
Sb3 0.00033 -0.00018 0.00273
Sb4 0.00050 -0.00063 -0.00050
Sb5 0.00076 0.00142 0.00272
Sb6 -0.00325 0.00173 -0.00027
W1 -0.00006 0.00002 -0.00075
W2 0.00021 -0.00003 0.00040
W3 0.00003 -0.00046 0.00017
W4 -0.00004 -0.00009 0.00004
W5 -0.00020 0.00014 -0.00016
W6 0.00011 -0.00003 -0.00002

S15 moved by -0.01500 0.00000 0.00002
F1 -0.00003 0.00030 -0.00032
F2 0.00069 -0.00093 0.00013
F3 -0.00038 0.00010 -0.00081
F4 0.00024 -0.00044 -0.00072
F5 -0.00197 0.00179 -0.00057
F6 -0.00051 0.00057 0.00013
S1 -0.00062 0.00068 -0.00048
S2 -0.00026 -0.00026 0.00031
S3 0.00297 0.03188 0.01616
S4 0.00118 0.00037 -0.00011
S5 0.00061 0.00061 -0.00122
S6 -0.00133 0.00097 0.00076
S7 -0.00051 0.00048 -0.00200
S8 -0.01753 -0.00215 0.02128
S9 -0.00003 -0.00052 0.00158
S10 0.00025 0.00043 0.00141
S11 -0.00026 0.00052 -0.00120
S12 -0.00035 -0.00017 -0.00156
S13 0.00009 -0.00013 0.00127
S14 -0.00066 -0.00010 0.00004
S15 0.16178 -0.00990 -0.02312
S16 -0.00048 -0.00140 0.00028
S17 0.00168 -0.00013 -0.00060
S18 -0.14378 -0.02030 -0.00686
S19 0.00021 -0.00004 0.00091
S20 0.00045 -0.00023 0.00113
S21 0.00020 -0.00002 -0.00127
S22 0.00012 0.00074 -0.00178
S23 -0.00031 -0.00024 0.00106
S24 -0.00036 0.00009 -0.00101
Sb1 -0.00016 -0.00014 0.00164
Sb2 -0.00254 -0.00037 -0.00480
Sb3 0.00031 0.00001 0.00198
Sb4 0.00046 -0.00039 -0.00067
Sb5 -0.00121 0.00061 0.00018
Sb6 0.00258 -0.00221 -0.00065
W1 -0.00014 0.00000 0.00006
W2 -0.00025 -0.00009 -0.00052
W3 0.00013 -0.00007 -0.00035
W4 -0.00008 -0.00014 -0.00007
W5 -0.00008 0.00000 0.00028
W6 -0.00012 0.00019 0.00016

S15 moved by 0.00005 0.01500 0.00001
F1 -0.00014 0.00155 0.00146
F2 0.00073 0.00014 -0.00035
F3 -0.00010 0.00144 0.00070
F4 -0.00083 -0.00052 0.00049
F5 -0.00023 -0.00047 -0.00004
F6 0.00113 -0.00013 0.00149
S1 -0.00065 0.00068 -0.00041
S2 -0.00032 -0.00026 0.00027
S3 -0.01570 0.01083 -0.00222
S4 0.00121 0.00045 -0.00019
S5 0.00059 0.00056 -0.00112
S6 0.00236 -0.00291 0.00240
S7 -0.00051 0.00046 -0.00203
S8 -0.00069 0.09639 -0.08414
S9 -0.00004 -0.00052 0.00163
S10 0.00028 0.00044 0.00138
S11 -0.00053 0.00043 -0.00119
S12 -0.00037 -0.00017 -0.00174
S13 0.00002 -0.00010 0.00129
S14 -0.00020 0.00023 -0.00173
S15 0.00716 -0.13878 0.09851
S16 -0.00043 -0.00129 0.00063
S17 0.00184 0.00736 0.00003
S18 0.00643 0.01539 -0.00210
S19 0.00023 -0.00002 0.00072
S20 0.00042 -0.00025 0.00112
S21 0.00048 0.00004 -0.00090
S22 0.00003 0.00071 -0.00175
S23 -0.00027 -0.00022 0.00097
S24 0.00052 0.00026 0.00028
Sb1 -0.00046 -0.00195 -0.00037
Sb2 -0.00388 0.00088 -0.00162
Sb3 0.00033 0.00040 0.00200
Sb4 0.00050 -0.00062 -0.00090
Sb5 0.00078 0.01026 -0.00726
Sb6 0.00024 -0.00038 -0.00550
W1 -0.00005 0.00018 -0.00018
W2 -0.00012 0.00022 0.00004
W3 0.00054 -0.00022 0.00021
W4 0.00000 -0.00015 0.00017
W5 -0.00003 -0.00023 0.00007
W6 -0.00032 -0.00010 -0.00010

S15 moved by -0.00005 -0.01500 -0.00001
F1 0.00032 -0.00108 -0.00064
F2 0.00074 -0.00139 0.00060
F3 -0.00012 -0.00097 -0.00037
F4 0.00079 -0.00048 -0.00152
F5 -0.00093 0.00151 -0.00063
F6 -0.00040 0.00032 -0.00151
S1 -0.00062 0.00062 -0.00053
S2 -0.00022 -0.00019 0.00017
S3 0.01635 -0.01051 0.00470
S4 0.00117 0.00032 -0.00003
S5 0.00061 0.00080 -0.00150
S6 -0.00305 0.00091 -0.00009
S7 -0.00048 0.00053 -0.00220
S8 0.00246 -0.10008 0.08800
S9 0.00000 -0.00055 0.00150
S10 0.00026 0.00041 0.00150
S11 -0.00036 0.00046 -0.00110
S12 -0.00023 -0.00024 -0.00128
S13 0.00009 -0.00014 0.00115
S14 -0.00049 0.00047 -0.00058
S15 -0.01027 0.14581 -0.10379
S16 -0.00047 -0.00146 0.00009
S17 -0.00188 -0.00969 -0.00105
S18 -0.00386 -0.01694 0.00266
S19 0.00018 -0.00001 0.00092
S20 0.00048 -0.00022 0.00123
S21 0.00033 0.00036 -0.00136
S22 0.00026 0.00070 -0.00174
S23 -0.00028 -0.00020 0.00114
S24 -0.00065 -0.00018 -0.00201
Sb1 -0.00057 0.00173 0.00180
Sb2 0.00274 -0.00074 -0.00009
Sb3 0.00030 -0.00058 0.00274
Sb4 0.00046 -0.00040 -0.00026
Sb5 -0.00121 -0.00872 0.01045
Sb6 -0.00096 0.00007 0.00462
W1 -0.00015 -0.00015 -0.00052
W2 0.00010 -0.00033 -0.00016
W3 -0.00038 -0.00031 -0.00040
W4 -0.00012 -0.00008 -0.00020
W5 -0.00026 0.00037 0.00004
W6 0.00031 0.00026 0.00025

S15 moved by 0.00202 0.00133 0.01480
F1 0.00077 -0.00049 0.00061
F2 0.00073 -0.00087 -0.00004
F3 -0.00078 -0.00045 0.00042
F4 0.00085 -0.00018 -0.00114
F5 -0.00103 0.00141 -0.00085
F6 -0.00125 0.00083 -0.00145
S1 -0.00064 0.00064 -0.00052
S2 -0.00026 -0.00020 0.00015
S3 0.00547 -0.00900 -0.00099
S4 0.00119 0.00032 -0.00002
S5 0.00060 0.00074 -0.00144
S6 -0.00001 -0.00003 0.00154
S7 -0.00050 0.00052 -0.00221
S8 -0.00539 -0.07080 0.08317
S9 -0.00001 -0.00053 0.00152
S10 0.00029 0.00044 0.00149
S11 -0.00049 0.00041 -0.00110
S12 -0.00026 -0.00030 -0.00155
S13 0.00008 -0.00013 0.00137
S14 -0.00100 0.00027 0.00034
S15 0.00090 0.09169 -0.09213
S16 -0.00047 -0.00146 0.00008
S17 -0.00068 -0.00069 -0.00230
S18 0.00097 -0.00198 0.01040
S19 0.00021 -0.00005 0.00086
S20 0.00045 -0.00025 0.00121
S21 0.00022 0.00026 -0.00093
S22 0.00011 0.00071 -0.00198
S23 -0.00027 -0.00025 0.00111
S24 0.00098 0.00069 0.00068
Sb1 -0.00049 0.00055 0.00178
Sb2 -0.00269 -0.00017 0.00058
Sb3 0.00037 -0.00027 0.00267
Sb4 0.00045 -0.00042 -0.00027
Sb5 -0.00011 -0.00998 -0.00612
Sb6 0.00180 -0.00108 0.00552
W1 -0.00042 -0.00006 -0.00056
W2 -0.00008 0.00004 0.00048
W3 0.00002 0.00026 -0.00030
W4 0.00005 0.00001 -0.00020
W5 -0.00005 -0.00024 -0.00004
W6 0.00035 0.00007 0.00020

S15 moved by -0.00202 -0.00133 -0.01480
F1 -0.00058 0.00097 0.00026
F2 0.00074 -0.00038 0.00029
F3 0.00054 0.00092 -0.00005
F4 -0.00090 -0.00082 0.00011
F5 -0.00014 -0.00032 0.00020
F6 0.00194 -0.00062 0.00139
S1 -0.00063 0.00066 -0.00042
S2 -0.00028 -0.00025 0.00029
S3 -0.00464 0.00909 0.00357
S4 0.00119 0.00045 -0.00020
S5 0.00061 0.00063 -0.00118
S6 -0.00055 -0.00207 0.00084
S7 -0.00050 0.00047 -0.00201
S8 0.00662 0.06740 -0.08256
S9 -0.00003 -0.00054 0.00162
S10 0.00024 0.00041 0.00139
S11 -0.00039 0.00050 -0.00119
S12 -0.00035 -0.00010 -0.00147
S13 0.00003 -0.00011 0.00106
S14 0.00032 0.00044 -0.00267
S15 -0.00430 -0.08514 0.09058
S16 -0.00043 -0.00129 0.00064
S17 0.00064 -0.00138 0.00130
S18 0.00200 0.00059 -0.00987
S19 0.00020 0.00001 0.00079
S20 0.00046 -0.00022 0.00113
S21 0.00060 0.00015 -0.00134
S22 0.00018 0.00069 -0.00151
S23 -0.00028 -0.00018 0.00100
S24 -0.00114 -0.00066 -0.00250
Sb1 -0.00054 -0.00076 -0.00035
Sb2 0.00155 0.00037 -0.00242
Sb3 0.00027 0.00008 0.00206
Sb4 0.00051 -0.00059 -0.00090
Sb5 -0.00027 0.01159 0.00885
Sb6 -0.00234 0.00067 -0.00636
W1 0.00023 0.00009 -0.00013
W2 0.00006 -0.00018 -0.00062
W3 0.00012 -0.00081 0.00011
W4 -0.00016 -0.00024 0.00017
W5 -0.00026 0.00037 0.00014
W6 -0.00036 0.00012 -0.00004

S16 moved by 0.01500 0.00000 -0.00002
F1 0.00267 0.00111 -0.00500
F2 -0.00087 -0.00172 -0.00029
F3 0.00418 -0.00158 0.00809
F4 0.00154 -0.00252 -0.00210
F5 -0.00043 0.00062 -0.00039
F6 0.00201 0.00220 0.00120
S1 -0.00008 -0.01353 0.01144
S2 -0.00147 -0.00103 -0.00046
S3 0.00046 0.00008 0.00136
S4 0.01923 -0.00043 -0.00955
S5 0.00432 -0.00379 -0.00371
S6 -0.00033 -0.00110 0.00128
S7 0.00393 0.00229 0.00255
S8 0.00072 0.00051 -0.00089
S9 -0.00015 -0.00052 0.00172
S10 0.00035 0.00048 0.00137
S11 -0.00044 0.00046 -0.00116
S12 -0.00030 -0.00020 -0.00151
S13 0.00019 -0.00015 0.00125
S14 -0.00035 0.00035 -0.00117
S15 -0.00119 0.00102 0.00030
S16 -0.05312 0.01466 -0.00645
S17 0.00009 -0.00105 -0.00052
S18 0.00109 -0.00077 0.00027
S19 0.00020 0.00000 0.00072
S20 0.00047 -0.00024 0.00118
S21 0.00040 0.00020 -0.00111
S22 0.00015 0.00071 -0.00177
S23 -0.00030 -0.00018 0.00092
S24 -0.00006 0.00004 -0.00089
Sb1 0.01197 0.00306 0.00051
Sb2 -0.00099 0.00052 -0.00114
Sb3 -0.00028 0.00001 0.00108
Sb4 0.00996 0.00032 0.00182
Sb5 -0.00022 0.00085 0.00138
Sb6 -0.00318 -0.00035 -0.00017
W1 -0.00015 -0.00001 -0.00044
W2 0.00003 -0.00004 -0.00014
W3 0.00003 -0.00024 -0.00002
W4 -0.00001 -0.00015 0.00001
W5 -0.00014 0.00002 0.00032
W6 0.00006 0.00006 0.00011

S16 moved by -0.01500 0.00000 0.00002
F1 -0.00245 -0.00062 0.00570
F2 0.00234 0.00056 0.00057
F3 -0.00448 0.00210 -0.00791
F4 -0.00158 0.00146 0.00105
F5 -0.00075 0.00041 -0.00028
F6 -0.00130 -0.00206 -0.00126
S1 -0.00131 0.01449 -0.01239
S2 0.00100 0.00065 0.00102
S3 0.00039 0.00008 0.00135
S4 -0.01674 0.00200 0.00863
S5 -0.00308 0.00529 0.00114
S6 -0.00035 -0.00093 0.00105
S7 -0.00487 -0.00130 -0.00673
S8 0.00030 0.00045 -0.00102
S9 0.00012 -0.00055 0.00142
S10 0.00018 0.00037 0.00150
S11 -0.00045 0.00044 -0.00113
S12 -0.00031 -0.00020 -0.00151
S13 -0.00007 -0.00009 0.00118
S14 -0.00034 0.00036 -0.00113
S15 -0.00124 0.00099 0.00035
S16 0.05229 -0.01736 0.00871
S17 -0.00008 -0.00107 -0.00055
S18 0.00121 -0.00071 0.00027
S19 0.00021 -0.00004 0.00092
S20 0.00044 -0.00023 0.00116
S21 0.00041 0.00020 -0.00115
S22 0.00015 0.00069 -0.00172
S23 -0.00025 -0.00025 0.00118
S24 -0.00006 0.00003 -0.00083
Sb1 -0.01315 -0.00368 0.00068
Sb2 -0.00019 -0.00041 -0.00064
Sb3 0.00092 -0.00014 0.00364
Sb4 -0.00905 -0.00179 -0.00353
Sb5 -0.00019 0.00092 0.00155
Sb6 0.00260 0.00014 -0.00063
W1 -0.00005 0.00004 -0.00026
W2 -0.00006 -0.00008 0.00001
W3 0.00012 -0.00030 -0.00017
W4 -0.00011 -0.00007 -0.00005
W5 -0.00015 0.00012 -0.00021
W6 -0.00007 0.00009 0.00003

S16 moved by 0.00005 0.01500 0.00001
F1 -0.00136 -0.00065 0.00338
F2 -0.00041 -0.00249 -0.00169
F3 0.00185 -0.00087 0.00395
F4 0.00021 0.00130 -0.00059
F5 -0.00057 0.00123 -0.00044
F6 0.00040 0.00180 -0.00011
S1 -0.01357 0.00996 -0.00299
S2 0.00013 0.00358 -0.00796
S3 0.00044 0.00012 0.00131
S4 0.00495 0.09420 -0.07548
S5 -0.00769 0.00624 -0.00258
S6 -0.00035 -0.00107 0.00128
S7 -0.00495 0.00134 -0.00527
S8 0.00055 0.00056 -0.00066
S9 -0.00026 -0.00060 0.00158
S10 0.00069 0.00051 0.00198
S11 -0.00047 0.00048 -0.00111
S12 -0.00027 -0.00019 -0.00154
S13 0.00013 -0.00013 0.00138
S14 -0.00036 0.00033 -0.00120
S15 -0.00118 0.00110 0.00023
S16 0.01516 -0.16480 0.03335
S17 0.00001 -0.00107 -0.00043
S18 0.00114 -0.00079 0.00032
S19 0.00028 0.00021 0.00073
S20 0.00036 -0.00036 0.00116
S21 0.00043 0.00019 -0.00112
S22 0.00012 0.00072 -0.00179
S23 -0.00033 -0.00033 0.00124
S24 -0.00005 0.00002 -0.00090
Sb1 0.00066 0.00800 -0.00141
Sb2 -0.00070 0.00044 -0.00091
Sb3 0.00119 -0.00511 0.00346
Sb4 0.00459 0.04796 0.05336
Sb5 -0.00018 0.00071 0.00118
Sb6 -0.00042 -0.00227 -0.00119
W1 0.00013 -0.00012 -0.00057
W2 -0.00008 0.00001 0.00001
W3 0.00009 -0.00026 -0.00026
W4 -0.00017 -0.00039 0.00012
W5 -0.00020 0.00015 0.00006
W6 0.00003 0.00032 0.00015

S16 moved by -0.00005 -0.01500 -0.00001
F1 0.00148 0.00111 -0.00241
F2 0.00185 0.00119 0.00187
F3 -0.00202 0.00130 -0.00350
F4 -0.00033 -0.00234 -0.00046
F5 -0.00061 -0.00013 -0.00023
F6 0.00037 -0.00161 0.00006
S1 0.01223 -0.00875 0.00226
S2 -0.00065 -0.00381 0.00828
S3 0.00040 0.00004 0.00141
S4 -0.00179 -0.09796 0.08096
S5 0.00870 -0.00468 -0.00003
S6 -0.00032 -0.00097 0.00107
S7 0.00401 -0.00050 0.00102
S8 0.00048 0.00042 -0.00121
S9 0.00022 -0.00047 0.00155
S10 -0.00016 0.00034 0.00090
S11 -0.00042 0.00043 -0.00118
S12 -0.00033 -0.00022 -0.00149
S13 -0.00001 -0.00010 0.00106
S14 -0.00033 0.00038 -0.00112
S15 -0.00124 0.00093 0.00042
S16 -0.01654 0.16359 -0.04089
S17 0.00000 -0.00105 -0.00063
S18 0.00116 -0.00069 0.00023
S19 0.00013 -0.00025 0.00091
S20 0.00054 -0.00011 0.00118
S21 0.00038 0.00021 -0.00114
S22 0.00017 0.00068 -0.00171
S23 -0.00022 -0.00010 0.00086
S24 -0.00007 0.00005 -0.00082
Sb1 -0.00170 -0.00800 0.00270
Sb2 -0.00048 -0.00029 -0.00091
Sb3 -0.00052 0.00486 0.00138
Sb4 -0.00374 -0.04617 -0.05212
Sb5 -0.00023 0.00104 0.00171
Sb6 -0.00016 0.00191 0.00030
W1 -0.00032 0.00014 -0.00013
W2 0.00004 -0.00013 -0.00013
W3 0.00007 -0.00027 0.00008
W4 0.00005 0.00015 -0.00014
W5 -0.00009 -0.00001 0.00005
W6 -0.00004 -0.00015 0.00000

S16 moved by 0.00202 0.00133 0.01480
F1 -0.00123 0.00006 0.00805
F2 0.00076 -0.00636 0.00051
F3 0.00356 -0.00157 0.01139
F4 -0.00099 0.00234 0.00114
F5 -0.00055 0.00283 -0.00049
F6 0.00152 0.00352 0.00124
S1 0.02907 -0.00526 0.00270
S2 -0.00238 -0.01023 -0.00628
S3 0.00044 0.00010 0.00148
S4 -0.01849 -0.07764 0.08695
S5 -0.00562 0.00239 -0.00642
S6 -0.00036 -0.00126 0.00167
S7 -0.00218 0.00539 0.00065
S8 0.00061 0.00077 0.00013
S9 -0.00027 -0.00055 0.00155
S10 0.00090 0.00073 0.00206
S11 -0.00052 0.00048 -0.00117
S12 -0.00023 -0.00017 -0.00160
S13 -0.00042 -0.00008 0.00177
S14 -0.00042 0.00034 -0.00136
S15 -0.00113 0.00129 0.00000
S16 -0.01378 0.02416 -0.15592
S17 -0.00006 -0.00110 -0.00032
S18 0.00111 -0.00077 0.00052
S19 0.00027 0.00006 0.00044
S20 0.00036 -0.00031 0.00093
S21 0.00046 0.00020 -0.00124
S22 0.00010 0.00073 -0.00184
S23 -0.00008 -0.00020 0.00084
S24 -0.00007 0.00000 -0.00098
Sb1 0.00185 0.00737 -0.01236
Sb2 -0.00088 0.00141 -0.00197
Sb3 0.00037 -0.00395 0.00574
Sb4 0.00910 0.05969 0.06503
Sb5 -0.00011 0.00039 0.00027
Sb6 -0.00067 -0.00445 -0.00395
W1 0.00031 -0.00016 -0.00081
W2 0.00031 -0.00013 0.00036
W3 -0.00026 -0.00028 0.00007
W4 -0.00015 -0.00047 0.00060
W5 -0.00025 0.00024 0.00028
W6 -0.00003 0.00046 0.00033

S16 moved by -0.00202 -0.00133 -0.01480
F1 0.00133 0.00039 -0.00742
F2 0.00068 0.00519 -0.00029
F3 -0.00377 0.00205 -0.01132
F4 0.00092 -0.00341 -0.00220
F5 -0.00063 -0.00178 -0.00017
F6 -0.00081 -0.00339 -0.00130
S1 -0.03055 0.00645 -0.00362
S2 0.00187 0.00966 0.00668
S3 0.00041 0.00005 0.00123
S4 0.02130 0.07400 -0.08397
S5 0.00681 -0.00107 0.00376
S6 -0.00032 -0.00077 0.00067
S7 0.00123 -0.00440 -0.00477
S8 0.00041 0.00020 -0.00202
S9 0.00024 -0.00052 0.00157
S10 -0.00037 0.00012 0.00082
S11 -0.00037 0.00042 -0.00112
S12 -0.00037 -0.00024 -0.00142
S13 0.00055 -0.00016 0.00066
S14 -0.00027 0.00038 -0.00095
S15 -0.00130 0.00073 0.00065
S16 0.01287 -0.02459 0.15215
S17 0.00007 -0.00102 -0.00074
S18 0.00119 -0.00071 0.00003
S19 0.00013 -0.00009 0.00119
S20 0.00055 -0.00017 0.00141
S21 0.00035 0.00021 -0.00102
S22 0.00020 0.00067 -0.00165
S23 -0.00048 -0.00023 0.00127
S24 -0.00005 0.00007 -0.00074
Sb1 -0.00293 -0.00763 0.01399
Sb2 -0.00028 -0.00129 0.00019
Sb3 0.00026 0.00374 -0.00103
Sb4 -0.00825 -0.05823 -0.06464
Sb5 -0.00031 0.00137 0.00265
Sb6 0.00011 0.00422 0.00312
W1 -0.00050 0.00019 0.00010
W2 -0.00035 0.00001 -0.00049
W3 0.00041 -0.00026 -0.00025
W4 0.00003 0.00024 -0.00063
W5 -0.00004 -0.00010 -0.00018
W6 0.00003 -0.00030 -0.00019

S17 moved by 0.01500 0.00000 -0.00002
F1 0.00132 0.00219 -0.00083
F2 0.00119 0.00007 -0.00116
F3 0.00073 -0.00060 0.00086
F4 0.00000 -0.00026 -0.00040
F5 0.00274 0.00011 -0.00048
F6 0.00031 0.00022 0.00018
S1 -0.00064 0.00069 -0.00051
S2 -0.00056 -0.00030 0.00016
S3 -0.00091 0.00621 0.00791
S4 0.00118 0.00034 -0.00009
S5 0.00061 0.00053 -0.00122
S6 0.03823 -0.00009 -0.00382
S7 -0.00054 0.00050 -0.00198
S8 -0.00074 0.00083 -0.00293
S9 -0.00002 -0.00053 0.00161
S10 0.00024 0.00040 0.00146
S11 -0.00044 0.00049 -0.00108
S12 -0.00031 -0.00027 -0.00172
S13 0.00007 -0.00011 0.00122
S14 -0.00040 0.00030 -0.00117
S15 -0.00292 0.00281 -0.00027
S16 -0.00037 -0.00137 0.00029
S17 -0.10499 -0.02299 -0.00801
S18 0.00364 -0.00214 0.00159
S19 0.00021 -0.00001 0.00084
S20 0.00047 -0.00025 0.00114
S21 0.00044 0.00024 -0.00113
S22 0.00041 0.00065 -0.00163
S23 -0.00029 -0.00021 0.00106
S24 -0.00008 0.00011 -0.00087
Sb1 -0.00238 -0.00145 0.00138
Sb2 0.06016 0.01483 0.00192
Sb3 0.00060 0.00014 0.00189
Sb4 0.00043 -0.00041 -0.00053
Sb5 0.00284 0.00079 0.00771
Sb6 -0.00012 -0.00114 -0.00084
W1 -0.00012 0.00017 -0.00045
W2 -0.00002 -0.00005 -0.00009
W3 0.00012 -0.00033 -0.00010
W4 0.00009 -0.00011 0.00002
W5 -0.00019 -0.00002 0.00014
W6 -0.00002 0.00005 -0.00004

S17 moved by -0.01500 0.00000 0.00002
F1 -0.00114 -0.00174 0.00166
F2 0.00034 -0.00138 0.00147
F3 -0.00094 0.00097 -0.00050
F4 -0.00004 -0.00075 -0.00065
F5 -0.00391 0.00107 -0.00015
F6 0.00039 -0.00002 -0.00024
S1 -0.00062 0.00061 -0.00042
S2 0.00002 -0.00015 0.00029
S3 0.00168 -0.00617 -0.00541
S4 0.00120 0.00044 -0.00013
S5 0.00060 0.00085 -0.00141
S6 -0.03865 -0.00168 0.00569
S7 -0.00046 0.00050 -0.00224
S8 0.00177 0.00008 0.00112
S9 -0.00002 -0.00054 0.00153
S10 0.00029 0.00045 0.00142
S11 -0.00045 0.00042 -0.00121
S12 -0.00029 -0.00013 -0.00129
S13 0.00004 -0.00013 0.00122
S14 -0.00029 0.00042 -0.00114
S15 0.00046 -0.00092 0.00094
S16 -0.00053 -0.00138 0.00044
S17 0.11114 0.02279 0.00769
S18 -0.00136 0.00068 -0.00110
S19 0.00021 -0.00003 0.00080
S20 0.00044 -0.00023 0.00120
S21 0.00037 0.00017 -0.00113
S22 -0.00013 0.00075 -0.00186
S23 -0.00026 -0.00022 0.00104
S24 -0.00004 -0.00005 -0.00084
Sb1 0.00132 0.00135 0.00001
Sb2 -0.06770 -0.01655 -0.00394
Sb3 0.00002 -0.00035 0.00286
Sb4 0.00054 -0.00061 -0.00064
Sb5 -0.00319 0.00092 -0.00484
Sb6 -0.00045 0.00084 0.00003
W1 -0.00008 -0.00015 -0.00025
W2 -0.00001 -0.00007 -0.00003
W3 0.00004 -0.00020 -0.00008
W4 -0.00022 -0.00012 -0.00004
W5 -0.00010 0.00016 -0.00003
W6 0.00002 0.00011 0.00019

S17 moved by 0.00005 0.01500 0.00001
F1 0.00027 0.00149 -0.00051
F2 0.00045 0.00179 -0.00467
F3 0.00053 0.00092 -0.00034
F4 -0.00019 -0.00023 -0.00006
F5 -0.00168 0.00099 0.00039
F6 0.00057 0.00019 0.00051
S1 -0.00068 0.00059 -0.00050
S2 -0.00034 -0.00010 -0.00010
S3 0.00406 0.00728 0.00670
S4 0.00123 0.00035 -0.00008
S5 0.00061 0.00063 -0.00123
S6 0.00089 -0.00281 0.00019
S7 -0.00052 0.00057 -0.00224
S8 -0.00036 0.00447 -0.01134
S9 -0.00001 -0.00053 0.00161
S10 0.00025 0.00040 0.00151
S11 -0.00041 0.00054 -0.00114
S12 -0.00051 -0.00032 -0.00175
S13 0.00008 -0.00011 0.00124
S14 -0.00044 0.00022 -0.00115
S15 -0.00217 0.00961 0.00003
S16 -0.00044 -0.00138 0.00032
S17 -0.02341 -0.08712 0.07736
S18 0.00466 -0.00439 0.00216
S19 0.00020 0.00001 0.00087
S20 0.00047 -0.00024 0.00118
S21 0.00051 0.00021 -0.00131
S22 0.00057 0.00075 -0.00201
S23 -0.00029 -0.00021 0.00108
S24 -0.00005 0.00010 -0.00083
Sb1 -0.00091 -0.00019 0.00107
Sb2 0.01283 0.01542 -0.00512
Sb3 0.00048 0.00042 0.00280
Sb4 0.00043 -0.00062 -0.00033
Sb5 0.00385 0.05327 -0.06162
Sb6 -0.00035 -0.00158 -0.00171
W1 -0.00020 0.00008 -0.00046
W2 -0.00001 -0.00016 -0.00030
W3 0.00007 -0.00033 -0.00017
W4 0.00006 0.00001 -0.00021
W5 -0.00012 0.00000 0.00030
W6 0.00001 0.00001 -0.00010

S17 moved by -0.00005 -0.01500 -0.00001
F1 -0.00008 -0.00102 0.00134
F2 0.00104 -0.00310 0.00505
F3 -0.00078 -0.00048 0.00067
F4 0.00014 -0.00078 -0.00097
F5 0.00050 0.00009 -0.00104
F6 0.00014 0.00001 -0.00054
S1 -0.00059 0.00070 -0.00044
S2 -0.00020 -0.00034 0.00054
S3 -0.00333 -0.00711 -0.00398
S4 0.00115 0.00042 -0.00013
S5 0.00060 0.00074 -0.00139
S6 -0.00147 0.00078 0.00207
S7 -0.00047 0.00042 -0.00199
S8 0.00139 -0.00329 0.00925
S9 -0.00003 -0.00054 0.00153
S10 0.00028 0.00045 0.00137
S11 -0.00048 0.00036 -0.00115
S12 -0.00009 -0.00008 -0.00127
S13 0.00003 -0.00013 0.00121
S14 -0.00025 0.00049 -0.00116
S15 -0.00024 -0.00746 0.00061
S16 -0.00046 -0.00137 0.00040
S17 0.02297 0.08357 -0.07567
S18 -0.00234 0.00290 -0.00162
S19 0.00021 -0.00004 0.00077
S20 0.00043 -0.00023 0.00117
S21 0.00030 0.00019 -0.00095
S22 -0.00028 0.00065 -0.00149
S23 -0.00026 -0.00022 0.00103
S24 -0.00007 -0.00003 -0.00088
Sb1 -0.00012 -0.00003 0.00040
Sb2 -0.01404 -0.01502 0.00324
Sb3 0.00015 -0.00061 0.00196
Sb4 0.00053 -0.00040 -0.00083
Sb5 -0.00379 -0.05061 0.06194
Sb6 -0.00023 0.00127 0.00084
W1 0.00000 -0.00005 -0.00024
W2 -0.00002 0.00004 0.00018
W3 0.00009 -0.00020 -0.00001
W4 -0.00018 -0.00024 0.00019
W5 -0.00017 0.00014 -0.00019
W6 -0.00002 0.00015 0.00025

S17 moved by 0.00202 0.00133 0.01480
F1 -0.00013 -0.00113 0.00127
F2 0.00100 -0.00356 0.00770
F3 -0.00031 -0.00129 0.00126
F4 -0.00006 -0.00028 -0.00101
F5 -0.00170 0.00339 -0.00024
F6 0.00021 0.00043 -0.00066
S1 -0.00055 0.00088 -0.00043
S2 -0.00038 -0.00054 0.00012
S3 0.00633 0.00507 -0.00095
S4 0.00110 0.00042 -0.00017
S5 0.00068 0.00017 -0.00064
S6 0.00612 -0.00014 -0.00187
S7 -0.00070 0.00047 -0.00102
S8 -0.00049 -0.00693 -0.00770
S9 -0.00005 -0.00053 0.00151
S10 0.00031 0.00047 0.00133
S11 -0.00044 0.00039 -0.00120
S12 -0.00020 -0.00017 -0.00154
S13 0.00003 -0.00013 0.00116
S14 -0.00037 0.00044 -0.00129
S15 -0.00145 0.00254 -0.00165
S16 -0.00042 -0.00127 0.00054
S17 -0.02466 0.06216 -0.12060
S18 0.00224 -0.00185 0.00203
S19 0.00023 -0.00007 0.00071
S20 0.00040 -0.00023 0.00107
S21 0.00045 0.00014 -0.00117
S22 -0.00057 0.00067 -0.00111
S23 -0.00024 -0.00020 0.00097
S24 0.00010 -0.00005 -0.00074
Sb1 -0.00062 -0.00089 -0.00072
Sb2 0.01722 0.00250 0.01726
Sb3 0.00062 0.00022 0.00058
Sb4 0.00042 -0.00025 -0.00126
Sb5 -0.00424 -0.05773 0.10577
Sb6 0.00037 -0.00281 0.00187
W1 -0.00010 -0.00011 -0.00012
W2 -0.00009 0.00015 0.00047
W3 0.00013 -0.00017 0.00003
W4 -0.00004 -0.00033 0.00048
W5 -0.00025 0.00005 -0.00034
W6 0.00008 0.00009 0.00031

S17 moved by -0.00202 -0.00133 -0.01480
F1 0.00030 0.00163 -0.00044
F2 0.00049 0.00224 -0.00719
F3 0.00009 0.00176 -0.00094
F4 0.00000 -0.00071 -0.00001
F5 0.00053 -0.00232 -0.00043
F6 0.00051 -0.00023 0.00064
S1 -0.00072 0.00042 -0.00052
S2 -0.00017 0.00009 0.00032
S3 -0.00553 -0.00502 0.00367
S4 0.00128 0.00035 -0.00004
S5 0.00053 0.00118 -0.00197
S6 -0.00692 -0.00189 0.00420
S7 -0.00030 0.00053 -0.00318
S8 0.00151 0.00802 0.00597
S9 0.00001 -0.00054 0.00163
S10 0.00023 0.00038 0.00155
S11 -0.00045 0.00052 -0.00109
S12 -0.00039 -0.00023 -0.00148
S13 0.00009 -0.00011 0.00129
S14 -0.00032 0.00027 -0.00102
S15 -0.00097 -0.00053 0.00229
S16 -0.00048 -0.00147 0.00017
S17 0.02421 -0.06785 0.12237
S18 0.00006 0.00036 -0.00149
S19 0.00018 0.00003 0.00093
S20 0.00050 -0.00024 0.00127
S21 0.00036 0.00026 -0.00109
S22 0.00086 0.00073 -0.00240
S23 -0.00031 -0.00023 0.00113
S24 -0.00022 0.00012 -0.00098
Sb1 -0.00042 0.00052 0.00215
Sb2 -0.01856 -0.00222 -0.01875
Sb3 0.00001 -0.00037 0.00416
Sb4 0.00054 -0.00076 0.00011
Sb5 0.00462 0.06307 -0.10644
Sb6 -0.00095 0.00249 -0.00277
W1 -0.00010 0.00013 -0.00058
W2 0.00007 -0.00027 -0.00059
W3 0.00003 -0.00037 -0.00022
W4 -0.00009 0.00010 -0.00051
W5 -0.00004 0.00009 0.00045
W6 -0.00008 0.00007 -0.00017

S18 moved by 0.01500 0.00000 -0.00002
F1 -0.00045 0.00065 0.00028
F2 0.00071 -0.00079 0.00004
F3 0.00015 0.00047 -0.00081
F4 0.00035 -0.00032 -0.00010
F5 0.00003 0.00169 -0.00033
F6 0.00004 0.00009 -0.00024
S1 -0.00061 0.00067 -0.00048
S2 -0.00028 -0.00027 0.00031
S3 0.02193 0.01275 0.01821
S4 0.00118 0.00037 -0.00011
S5 0.00061 0.00063 -0.00124
S6 -0.00411 -0.00255 0.00024
S7 -0.00051 0.00049 -0.00202
S8 0.00125 -0.01243 0.03038
S9 -0.00002 -0.00054 0.00148
S10 0.00030 0.00041 0.00143
S11 -0.00021 0.00046 -0.00103
S12 -0.00024 -0.00013 -0.00153
S13 0.00006 -0.00011 0.00129
S14 0.00088 0.00038 0.00040
S15 0.14367 0.00440 -0.01952
S16 -0.00051 -0.00138 0.00033
S17 0.00252 0.00246 -0.00009
S18 -0.16427 -0.00514 -0.01882
S19 0.00024 -0.00005 0.00091
S20 0.00046 -0.00024 0.00112
S21 0.00056 0.00115 -0.00259
S22 0.00004 0.00065 -0.00191
S23 -0.00028 -0.00022 0.00105
S24 -0.00005 -0.00003 -0.00060
Sb1 0.00005 -0.00023 0.00179
Sb2 -0.00062 -0.00122 -0.00573
Sb3 0.00036 -0.00001 0.00208
Sb4 0.00047 -0.00041 -0.00067
Sb5 -0.00109 -0.00052 -0.00035
Sb6 -0.00251 -0.00139 -0.00288
W1 -0.00046 0.00000 -0.00041
W2 -0.00011 -0.00025 -0.00011
W3 -0.00008 0.00033 0.00006
W4 0.00000 -0.00002 -0.00005
W5 0.00008 -0.00014 0.00008
W6 0.00044 0.00033 0.00019

S18 moved by -0.01500 0.00000 0.00002
F1 0.00062 -0.00018 0.00055
F2 0.00076 -0.00046 0.00020
F3 -0.00036 0.00001 0.00110
F4 -0.00034 -0.00066 -0.00097
F5 -0.00118 -0.00061 -0.00032
F6 0.00065 0.00012 0.00021
S1 -0.00066 0.00063 -0.00046
S2 -0.00026 -0.00018 0.00013
S3 -0.02129 -0.01289 -0.01440
S4 0.00120 0.00040 -0.00010
S5 0.00059 0.00074 -0.00138
S6 0.00334 0.00070 0.00207
S7 -0.00049 0.00051 -0.00220
S8 0.00047 0.01304 -0.03103
S9 -0.00001 -0.00053 0.00166
S10 0.00023 0.00044 0.00145
S11 -0.00067 0.00044 -0.00124
S12 -0.00036 -0.00028 -0.00150
S13 0.00005 -0.00013 0.00115
S14 -0.00159 0.00033 -0.00274
S15 -0.13658 -0.00482 0.02058
S16 -0.00039 -0.00136 0.00039
S17 -0.00248 -0.00453 -0.00098
S18 0.15666 0.00662 0.01725
S19 0.00018 0.00001 0.00073
S20 0.00044 -0.00024 0.00122
S21 0.00024 -0.00075 0.00031
S22 0.00024 0.00075 -0.00158
S23 -0.00027 -0.00021 0.00106
S24 -0.00007 0.00011 -0.00110
Sb1 -0.00107 -0.00001 -0.00033
Sb2 -0.00060 0.00129 0.00360
Sb3 0.00028 -0.00017 0.00265
Sb4 0.00049 -0.00060 -0.00049
Sb5 0.00074 0.00233 0.00319
Sb6 0.00185 0.00095 0.00189
W1 0.00025 0.00002 -0.00028
W2 0.00007 0.00014 -0.00001
W3 0.00024 -0.00086 -0.00026
W4 -0.00012 -0.00021 0.00002
W5 -0.00037 0.00027 0.00003
W6 -0.00044 -0.00017 -0.00005

S18 moved by 0.00005 0.01500 0.00001
F1 0.00013 0.00009 0.00078
F2 0.00077 -0.00090 0.00040
F3 -0.00037 0.00037 -0.00021
F4 0.00106 -0.00025 -0.00135
F5 -0.00084 0.00310 0.00057
F6 -0.00065 0.00047 -0.00073
S1 -0.00061 0.00068 -0.00043
S2 -0.00023 -0.00028 0.00047
S3 0.00707 0.19411 -0.02335
S4 0.00116 0.00041 -0.00012
S5 0.00061 0.00067 -0.00125
S6 -0.00672 0.00427 0.00313
S7 -0.00048 0.00050 -0.00200
S8 -0.01351 0.00992 -0.00559
S9 -0.00001 -0.00051 0.00166
S10 0.00030 0.00045 0.00149
S11 -0.00050 0.00043 -0.00102
S12 -0.00039 -0.00021 -0.00161
S13 0.00005 -0.00007 0.00115
S14 -0.00018 -0.00002 -0.00080
S15 0.02021 0.01703 -0.00529
S16 -0.00048 -0.00142 0.00035
S17 -0.00140 -0.00472 -0.00116
S18 -0.00489 -0.24276 0.02592
S19 0.00022 -0.00001 0.00084
S20 0.00045 -0.00024 0.00109
S21 0.00083 0.00081 -0.00179
S22 0.00024 0.00062 -0.00180
S23 -0.00030 -0.00021 0.00098
S24 -0.00053 0.00056 -0.00061
Sb1 -0.00014 0.00040 0.00045
Sb2 -0.00264 0.01629 0.01207
Sb3 0.00019 -0.00029 0.00216
Sb4 0.00052 -0.00034 -0.00080
Sb5 0.00126 0.00330 0.00005
Sb6 0.00005 -0.00193 -0.00328
W1 -0.00025 0.00046 -0.00068
W2 0.00002 -0.00031 -0.00044
W3 0.00007 -0.00056 0.00033
W4 0.00014 0.00005 0.00022
W5 -0.00025 0.00012 0.00037
W6 0.00000 -0.00009 -0.00015

S18 moved by -0.00005 -0.01500 -0.00001
F1 0.00001 0.00040 0.00005
F2 0.00070 -0.00034 -0.00016
F3 0.00016 0.00012 0.00050
F4 -0.00115 -0.00076 0.00037
F5 -0.00033 -0.00198 -0.00124
F6 0.00141 -0.00028 0.00074
S1 -0.00066 0.00062 -0.00051
S2 -0.00031 -0.00017 -0.00001
S3 -0.00751 -0.17753 0.02454
S4 0.00122 0.00036 -0.00010
S5 0.00059 0.00069 -0.00136
S6 0.00608 -0.00630 -0.00084
S7 -0.00052 0.00049 -0.00222
S8 0.01481 -0.00904 0.00378
S9 -0.00003 -0.00056 0.00148
S10 0.00023 0.00040 0.00139
S11 -0.00038 0.00047 -0.00126
S12 -0.00021 -0.00019 -0.00142
S13 0.00006 -0.00016 0.00129
S14 -0.00050 0.00073 -0.00150
S15 -0.02232 -0.01519 0.00601
S16 -0.00042 -0.00132 0.00038
S17 0.00141 0.00253 0.00004
S18 0.00808 0.22469 -0.02433
S19 0.00019 -0.00003 0.00080
S20 0.00045 -0.00024 0.00126
S21 -0.00002 -0.00041 -0.00045
S22 0.00005 0.00078 -0.00169
S23 -0.00025 -0.00022 0.00112
S24 0.00042 -0.00051 -0.00114
Sb1 -0.00087 -0.00064 0.00097
Sb2 0.00131 -0.01576 -0.01347
Sb3 0.00044 0.00011 0.00256
Sb4 0.00045 -0.00067 -0.00038
Sb5 -0.00171 -0.00148 0.00289
Sb6 -0.00067 0.00161 0.00235
W1 0.00005 -0.00042 -0.00002
W2 -0.00004 0.00019 0.00033
W3 0.00009 0.00000 -0.00050
W4 -0.00025 -0.00028 -0.00024
W5 -0.00005 0.00002 -0.00026
W6 -0.00002 0.00025 0.00027

S18 moved by 0.00202 0.00133 0.01480
F1 -0.00009 0.00051 0.00012
F2 0.00079 -0.00036 0.00017
F3 0.00048 0.00066 0.00075
F4 -0.00197 -0.00034 0.00211
F5 0.00022 -0.00255 -0.00029
F6 0.00235 -0.00025 0.00154
S1 -0.00064 0.00070 -0.00040
S2 -0.00031 -0.00027 0.00031
S3 0.00260 -0.00164 0.02383
S4 0.00120 0.00045 -0.00018
S5 0.00062 0.00055 -0.00108
S6 -0.00413 0.00214 0.00007
S7 -0.00050 0.00048 -0.00196
S8 0.01089 -0.00304 0.00420
S9 -0.00001 -0.00050 0.00176
S10 0.00021 0.00044 0.00147
S11 -0.00008 0.00049 -0.00147
S12 -0.00050 0.00004 -0.00163
S13 0.00009 -0.00016 0.00116
S14 0.00125 0.00047 0.00085
S15 0.02579 0.00067 0.00640
S16 -0.00046 -0.00133 0.00060
S17 0.00154 0.00094 0.00090
S18 -0.03861 0.00343 -0.03721
S19 0.00018 -0.00003 0.00091
S20 0.00047 -0.00028 0.00107
S21 -0.00112 -0.00245 0.00149
S22 0.00028 0.00085 -0.00180
S23 -0.00030 -0.00025 0.00096
S24 -0.00044 0.00066 -0.00038
Sb1 -0.00042 -0.00097 0.00050
Sb2 0.00413 0.00207 -0.01035
Sb3 0.00036 0.00023 0.00182
Sb4 0.00050 -0.00057 -0.00099
Sb5 -0.00009 0.00096 0.00114
Sb6 -0.00395 -0.00112 0.00339
W1 0.00014 -0.00007 0.00092
W2 0.00004 -0.00022 -0.00038
W3 0.00048 -0.00075 -0.00015
W4 -0.00043 -0.00007 0.00005
W5 -0.00006 0.00024 0.00051
W6 -0.00050 0.00022 -0.00072

S18 moved by -0.00202 -0.00133 -0.01480
F1 0.00026 -0.00004 0.00071
F2 0.00068 -0.00089 0.00008
F3 -0.00066 -0.00018 -0.00032
F4 0.00190 -0.00067 -0.00312
F5 -0.00140 0.00353 -0.00038
F6 -0.00164 0.00046 -0.00160
S1 -0.00063 0.00060 -0.00054
S2 -0.00023 -0.00018 0.00012
S3 -0.00182 0.00048 -0.02129
S4 0.00118 0.00032 -0.00004
S5 0.00059 0.00081 -0.00154
S6 0.00347 -0.00420 0.00230
S7 -0.00049 0.00051 -0.00226
S8 -0.00994 0.00395 -0.00640
S9 -0.00003 -0.00058 0.00136
S10 0.00032 0.00041 0.00141
S11 -0.00082 0.00041 -0.00081
S12 -0.00011 -0.00045 -0.00138
S13 0.00002 -0.00008 0.00128
S14 -0.00199 0.00024 -0.00321
S15 -0.02848 0.00132 -0.00615
S16 -0.00044 -0.00141 0.00013
S17 -0.00154 -0.00308 -0.00193
S18 0.04125 -0.00338 0.03863
S19 0.00024 -0.00001 0.00073
S20 0.00043 -0.00018 0.00127
S21 0.00200 0.00295 -0.00390
S22 0.00001 0.00055 -0.00170
S23 -0.00025 -0.00018 0.00115
S24 0.00032 -0.00061 -0.00135
Sb1 -0.00062 0.00074 0.00091
Sb2 -0.00528 -0.00196 0.00841
Sb3 0.00028 -0.00042 0.00292
Sb4 0.00047 -0.00045 -0.00017
Sb5 -0.00031 0.00083 0.00179
Sb6 0.00337 0.00074 -0.00408
W1 -0.00034 0.00008 -0.00166
W2 -0.00007 0.00009 0.00026
W3 -0.00036 0.00024 -0.00002
W4 0.00032 -0.00016 -0.00008
W5 -0.00023 -0.00010 -0.00041
W6 0.00052 -0.00005 0.00088

S19 moved by 0.01500 0.00000 -0.00002
F1 0.00007 0.00024 0.00045
F2 0.00074 -0.00063 0.00013
F3 -0.00010 0.00023 0.00019
F4 -0.00003 -0.00050 -0.00049
F5 -0.00059 0.00052 -0.00030
F6 0.00036 0.00011 0.00001
S1 -0.00036 0.00020 -0.00056
S2 -0.00028 -0.00022 0.00042
S3 0.00042 0.00007 0.00139
S4 0.00144 0.00078 0.00075
S5 0.00061 0.00075 -0.00143
S6 -0.00037 -0.00100 0.00118
S7 -0.00050 0.00048 -0.00238
S8 0.00052 0.00049 -0.00092
S9 0.01932 0.00143 0.00206
S10 -0.00092 -0.00079 0.00093
S11 -0.00431 0.00230 0.00133
S12 -0.00004 -0.00022 -0.00181
S13 0.01886 -0.00227 0.00188
S14 -0.00335 0.00034 -0.00122
S15 -0.00121 0.00104 0.00033
S16 -0.00046 -0.00130 0.00042
S17 0.00001 -0.00107 -0.00051
S18 0.00118 -0.00072 0.00024
S19 -0.19154 0.00065 -0.00533
S20 0.00015 -0.00024 0.00124
S21 0.00269 -0.00507 -0.00347
S22 -0.00370 -0.00115 0.00071
S23 -0.00168 0.00108 0.00040
S24 0.00237 0.00538 -0.00362
Sb1 -0.00052 -0.00011 0.00066
Sb2 -0.00057 0.00007 -0.00096
Sb3 0.00030 -0.00011 0.00241
Sb4 0.00028 -0.00086 -0.00051
Sb5 -0.00017 0.00086 0.00143
Sb6 -0.00029 -0.00015 -0.00050
W1 -0.00286 -0.00473 -0.00144
W2 0.04010 -0.02733 0.02894
W3 0.08575 -0.00042 -0.04994
W4 0.00097 -0.00011 -0.00056
W5 -0.00292 0.00472 -0.00080
W6 0.04061 0.02728 0.02927

S19 moved by -0.01500 0.00000 0.00002
F1 0.00009 0.00023 0.00038
F2 0.00073 -0.00061 0.00012
F3 -0.00012 0.00023 0.00013
F4 -0.00002 -0.00050 -0.00055
F5 -0.00059 0.00055 -0.00037
F6 0.00035 0.00009 -0.00005
S1 -0.00091 0.00110 -0.00038
S2 -0.00026 -0.00023 0.00002
S3 0.00043 0.00009 0.00133
S4 0.00094 -0.00001 -0.00098
S5 0.00059 0.00061 -0.00119
S6 -0.00031 -0.00103 0.00117
S7 -0.00049 0.00052 -0.00183
S8 0.00051 0.00049 -0.00097
S9 -0.01940 -0.00206 0.00119
S10 0.00145 0.00151 0.00193
S11 0.00332 -0.00131 -0.00361
S12 -0.00058 -0.00019 -0.00118
S13 -0.01877 0.00159 0.00066
S14 0.00267 0.00037 -0.00126
S15 -0.00121 0.00098 0.00032
S16 -0.00045 -0.00145 0.00030
S17 0.00001 -0.00105 -0.00056
S18 0.00112 -0.00076 0.00031
S19 0.19528 -0.00071 0.00146
S20 0.00073 -0.00023 0.00110
S21 -0.00201 0.00567 0.00127
S22 0.00389 0.00247 -0.00419
S23 0.00113 -0.00139 0.00170
S24 -0.00262 -0.00550 0.00197
Sb1 -0.00050 -0.00012 0.00076
Sb2 -0.00061 0.00007 -0.00085
Sb3 0.00033 -0.00008 0.00233
Sb4 0.00069 -0.00015 -0.00065
Sb5 -0.00024 0.00090 0.00147
Sb6 -0.00029 -0.00016 -0.00036
W1 0.00273 0.00489 0.00075
W2 -0.03985 0.02676 -0.02827
W3 -0.08910 -0.00013 0.05343
W4 -0.00108 -0.00012 0.00057
W5 0.00270 -0.00471 0.00091
W6 -0.04031 -0.02665 -0.02832

S19 moved by 0.00005 0.01500 0.00001
F1 0.00014 0.00023 0.00032
F2 0.00073 -0.00062 0.00010
F3 -0.00017 0.00025 0.00006
F4 0.00001 -0.00051 -0.00059
F5 -0.00059 0.00053 -0.00039
F6 0.00032 0.00010 -0.00009
S1 -0.00061 0.00100 -0.00019
S2 -0.00028 -0.00018 0.00009
S3 0.00043 0.00009 0.00131
S4 0.00133 0.00036 0.00075
S5 0.00027 0.00042 -0.00113
S6 -0.00032 -0.00099 0.00112
S7 -0.00056 0.00057 -0.00211
S8 0.00050 0.00046 -0.00100
S9 -0.00197 0.00398 0.00455
S10 0.00165 0.01458 0.00473
S11 -0.00222 0.00284 0.00142
S12 -0.00033 0.00026 -0.00145
S13 0.00120 0.00435 -0.00131
S14 -0.00033 -0.00278 -0.00134
S15 -0.00119 0.00101 0.00029
S16 -0.00043 -0.00114 0.00042
S17 0.00002 -0.00104 -0.00059
S18 0.00112 -0.00073 0.00027
S19 -0.00154 -0.19706 -0.00224
S20 0.00043 -0.00146 0.00116
S21 0.00582 -0.00380 0.00116
S22 0.00199 0.00308 -0.00423
S23 -0.00111 0.01395 -0.00157
S24 -0.00544 -0.00366 -0.00312
Sb1 -0.00050 -0.00013 0.00094
Sb2 -0.00057 0.00002 -0.00082
Sb3 0.00026 0.00006 0.00236
Sb4 0.00061 -0.00044 -0.00120
Sb5 -0.00023 0.00082 0.00164
Sb6 -0.00028 -0.00015 -0.00024
W1 -0.00645 0.00166 0.00301
W2 -0.02461 0.06973 -0.05018
W3 0.00076 0.01692 -0.00107
W4 -0.00015 0.00240 -0.00010
W5 0.00585 0.00163 -0.00335
W6 0.02642 0.07336 0.05265

S19 moved by -0.00005 -0.01500 -0.00001
F1 0.00002 0.00024 0.00052
F2 0.00074 -0.00063 0.00015
F3 -0.00005 0.00022 0.00026
F4 -0.00007 -0.00050 -0.00044
F5 -0.00058 0.00053 -0.00028
F6 0.00039 0.00010 0.00005
S1 -0.00066 0.00029 -0.00076
S2 -0.00026 -0.00027 0.00035
S3 0.00042 0.00006 0.00141
S4 0.00105 0.00042 -0.00097
S5 0.00092 0.00095 -0.00149
S6 -0.00035 -0.00104 0.00122
S7 -0.00043 0.00042 -0.00212
S8 0.00052 0.00051 -0.00088
S9 0.00196 -0.00510 -0.00143
S10 -0.00109 -0.01320 -0.00175
S11 0.00136 -0.00193 -0.00369
S12 -0.00027 -0.00066 -0.00152
S13 -0.00105 -0.00454 0.00374
S14 -0.00037 0.00350 -0.00116
S15 -0.00123 0.00102 0.00035
S16 -0.00047 -0.00160 0.00030
S17 0.00000 -0.00108 -0.00048
S18 0.00118 -0.00075 0.00028
S19 -0.00145 0.19699 -0.00169
S20 0.00048 0.00099 0.00119
S21 -0.00484 0.00410 -0.00339
S22 -0.00166 -0.00168 0.00076
S23 0.00057 -0.01492 0.00377
S24 0.00550 0.00383 0.00143
Sb1 -0.00052 -0.00010 0.00048
Sb2 -0.00060 0.00011 -0.00098
Sb3 0.00036 -0.00025 0.00238
Sb4 0.00035 -0.00057 0.00003
Sb5 -0.00019 0.00094 0.00126
Sb6 -0.00030 -0.00016 -0.00062
W1 0.00612 -0.00151 -0.00367
W2 0.02587 -0.07214 0.05283
W3 -0.00011 -0.01747 0.00069
W4 0.00008 -0.00263 0.00008
W5 -0.00628 -0.00161 0.00350
W6 -0.02512 -0.07085 -0.04973

S19 moved by 0.00202 0.00133 0.01480
F1 0.00019 0.00023 0.00019
F2 0.00072 -0.00057 0.00000
F3 -0.00024 0.00028 -0.00008
F4 0.00007 -0.00052 -0.00070
F5 -0.00059 0.00046 -0.00044
F6 0.00024 0.00012 -0.00022
S1 -0.00037 0.00100 -0.00007
S2 -0.00024 -0.00016 0.00029
S3 0.00045 0.00005 0.00139
S4 0.00153 0.00139 0.00154
S5 0.00089 0.00090 -0.00154
S6 -0.00036 -0.00094 0.00106
S7 -0.00053 0.00072 -0.00226
S8 0.00050 0.00042 -0.00107
S9 0.00293 -0.00266 -0.01016
S10 -0.00038 -0.00135 -0.00585
S11 -0.00356 0.00334 -0.00018
S12 -0.00005 -0.00014 -0.00384
S13 0.00317 0.00255 -0.01073
S14 -0.00097 0.00013 0.02889
S15 -0.00130 0.00091 0.00038
S16 -0.00055 -0.00143 0.00002
S17 0.00002 -0.00100 -0.00066
S18 0.00124 -0.00071 0.00034
S19 -0.03024 -0.01799 -0.24346
S20 0.00042 -0.00027 0.00126
S21 0.00373 0.00147 -0.00071
S22 -0.00266 -0.00175 -0.00113
S23 -0.00122 0.00399 -0.00689
S24 0.00240 -0.00188 -0.00077
Sb1 -0.00044 -0.00014 0.00124
Sb2 -0.00058 -0.00002 -0.00074
Sb3 0.00041 -0.00010 0.00254
Sb4 0.00046 -0.00101 -0.00069
Sb5 -0.00018 0.00094 0.00178
Sb6 -0.00027 -0.00007 0.00001
W1 -0.00227 0.00187 0.00556
W2 0.03243 -0.04931 0.07854
W3 -0.04154 0.00083 0.07195
W4 0.00006 0.00016 0.00220
W5 -0.00110 -0.00156 0.00538
W6 0.03773 0.06183 0.08762

S19 moved by -0.00202 -0.00133 -0.01480
F1 -0.00002 0.00024 0.00063
F2 0.00075 -0.00068 0.00023
F3 0.00001 0.00019 0.00038
F4 -0.00012 -0.00048 -0.00034
F5 -0.00059 0.00060 -0.00024
F6 0.00046 0.00008 0.00016
S1 -0.00090 0.00028 -0.00089
S2 -0.00029 -0.00028 0.00014
S3 0.00040 0.00010 0.00132
S4 0.00083 -0.00066 -0.00182
S5 0.00030 0.00047 -0.00108
S6 -0.00032 -0.00109 0.00128
S7 -0.00046 0.00027 -0.00197
S8 0.00053 0.00055 -0.00082
S9 -0.00300 0.00153 0.01315
S10 0.00092 0.00211 0.00860
S11 0.00267 -0.00245 -0.00206
S12 -0.00056 -0.00027 0.00080
S13 -0.00312 -0.00274 0.01305
S14 0.00026 0.00057 -0.03023
S15 -0.00113 0.00111 0.00027
S16 -0.00035 -0.00132 0.00070
S17 -0.00001 -0.00111 -0.00041
S18 0.00106 -0.00077 0.00020
S19 0.02907 0.01698 0.23773
S20 0.00048 -0.00020 0.00107
S21 -0.00291 -0.00114 -0.00154
S22 0.00296 0.00318 -0.00233
S23 0.00069 -0.00433 0.00890
S24 -0.00256 0.00199 -0.00096
Sb1 -0.00058 -0.00008 0.00021
Sb2 -0.00059 0.00015 -0.00105
Sb3 0.00022 -0.00010 0.00220
Sb4 0.00051 0.00001 -0.00043
Sb5 -0.00023 0.00082 0.00114
Sb6 -0.00031 -0.00023 -0.00084
W1 0.00218 -0.00189 -0.00623
W2 -0.03099 0.04659 -0.07643
W3 0.03970 -0.00136 -0.07083
W4 -0.00023 -0.00038 -0.00220
W5 0.00093 0.00171 -0.00527
W6 -0.03566 -0.05800 -0.08417

S20 moved by 0.01500 0.00000 -0.00002
F1 0.00013 0.00023 0.00033
F2 0.00073 -0.00067 0.00007
F3 -0.00015 0.00024 0.00007
F4 0.00001 -0.00051 -0.00060
F5 -0.00059 0.00052 -0.00037
F6 0.00032 0.00010 -0.00009
S1 -0.00058 0.00088 -0.00051
S2 -0.00037 -0.00026 0.00031
S3 0.00044 0.00007 0.00133
S4 0.00122 0.00032 -0.00018
S5 0.00061 0.00071 -0.00116
S6 -0.00035 -0.00101 0.00113
S7 0.00003 -0.00003 -0.00089
S8 0.00052 0.00049 -0.00098
S9 -0.00129 0.00064 0.00100
S10 0.01939 -0.00149 0.00221
S11 0.00195 0.00577 -0.00360
S12 -0.00320 -0.00022 -0.00171
S13 -0.00127 -0.00125 0.00070
S14 -0.00005 0.00039 -0.00137
S15 -0.00121 0.00098 0.00032
S16 -0.00044 -0.00146 0.00027
S17 0.00002 -0.00104 -0.00058
S18 0.00116 -0.00074 0.00029
S19 -0.00009 -0.00004 0.00083
S20 -0.19196 0.00141 -0.00674
S21 -0.00370 -0.00175 0.00123
S22 0.00246 -0.00440 -0.00443
S23 0.01848 0.00152 0.00166
S24 -0.00401 0.00197 0.00161
Sb1 -0.00050 -0.00010 0.00091
Sb2 -0.00060 0.00005 -0.00080
Sb3 0.00048 0.00003 0.00267
Sb4 0.00055 -0.00029 -0.00073
Sb5 -0.00025 0.00085 0.00153
Sb6 -0.00029 -0.00012 -0.00023
W1 0.04161 -0.02843 0.02963
W2 -0.00298 -0.00489 -0.00106
W3 0.00100 -0.00025 -0.00065
W4 0.08471 -0.00003 -0.04973
W5 0.04080 0.02706 0.02919
W6 -0.00276 0.00475 -0.00086

S20 moved by -0.01500 0.00000 0.00002
F1 0.00004 0.00024 0.00051
F2 0.00074 -0.00058 0.00017
F3 -0.00006 0.00023 0.00025
F4 -0.00007 -0.00050 -0.00043
F5 -0.00059 0.00055 -0.00029
F6 0.00039 0.00010 0.00005
S1 -0.00069 0.00042 -0.00043
S2 -0.00017 -0.00019 0.00014
S3 0.00041 0.00009 0.00139
S4 0.00116 0.00046 -0.00004
S5 0.00059 0.00065 -0.00146
S6 -0.00032 -0.00102 0.00121
S7 -0.00102 0.00103 -0.00335
S8 0.00051 0.00048 -0.00091
S9 0.00125 -0.00158 0.00211
S10 -0.01889 0.00189 0.00078
S11 -0.00297 -0.00506 0.00136
S12 0.00261 -0.00018 -0.00147
S13 0.00138 0.00087 0.00172
S14 -0.00065 0.00033 -0.00091
S15 -0.00121 0.00104 0.00033
S16 -0.00046 -0.00128 0.00045
S17 -0.00001 -0.00108 -0.00048
S18 0.00114 -0.00074 0.00025
S19 0.00049 0.00001 0.00081
S20 0.19619 -0.00185 0.00359
S21 0.00440 0.00206 -0.00348
S22 -0.00230 0.00600 0.00100
S23 -0.01907 -0.00150 0.00055
S24 0.00378 -0.00180 -0.00332
Sb1 -0.00052 -0.00012 0.00051
Sb2 -0.00058 0.00008 -0.00100
Sb3 0.00015 -0.00021 0.00206
Sb4 0.00041 -0.00072 -0.00044
Sb5 -0.00016 0.00091 0.00138
Sb6 -0.00029 -0.00018 -0.00063
W1 -0.04152 0.02797 -0.02953
W2 0.00302 0.00490 0.00095
W3 -0.00083 -0.00029 0.00051
W4 -0.08830 -0.00022 0.05336
W5 -0.04081 -0.02645 -0.02827
W6 0.00283 -0.00472 0.00102

S20 moved by 0.00005 0.01500 0.00001
F1 0.00006 0.00024 0.00045
F2 0.00074 -0.00062 0.00015
F3 -0.00009 0.00023 0.00018
F4 -0.00004 -0.00049 -0.00050
F5 -0.00059 0.00056 -0.00034
F6 0.00036 0.00012 -0.00001
S1 -0.00057 0.00050 -0.00053
S2 -0.00026 -0.00019 0.00008
S3 0.00043 0.00013 0.00148
S4 0.00108 0.00047 -0.00015
S5 0.00082 0.00096 -0.00102
S6 -0.00034 -0.00106 0.00119
S7 -0.00096 0.00057 -0.00326
S8 0.00051 0.00051 -0.00093
S9 -0.00108 0.01313 -0.00155
S10 0.00204 0.00493 -0.00122
S11 -0.00594 -0.00350 -0.00353
S12 -0.00024 -0.00331 -0.00156
S13 0.00118 0.01483 0.00432
S14 -0.00036 0.00084 -0.00112
S15 -0.00121 0.00099 0.00031
S16 -0.00045 -0.00150 0.00030
S17 0.00000 -0.00106 -0.00053
S18 0.00115 -0.00074 0.00022
S19 0.00020 -0.00124 0.00090
S20 -0.00035 -0.19870 0.00126
S21 0.00231 0.00250 -0.00352
S22 0.00561 -0.00316 0.00059
S23 -0.00200 0.00420 0.00369
S24 -0.00187 0.00245 0.00161
Sb1 -0.00052 -0.00012 0.00063
Sb2 -0.00059 0.00010 -0.00091
Sb3 0.00022 -0.00014 0.00233
Sb4 0.00048 -0.00056 -0.00008
Sb5 -0.00021 0.00089 0.00138
Sb6 -0.00028 -0.00018 -0.00045
W1 -0.02605 0.07317 -0.05200
W2 -0.00620 0.00174 0.00335
W3 0.00010 0.00234 -0.00010
W4 0.00075 0.01707 -0.00049
W5 0.02609 0.07164 0.05273
W6 0.00606 0.00147 -0.00332

S20 moved by -0.00005 -0.01500 -0.00001
F1 0.00010 0.00023 0.00039
F2 0.00073 -0.00063 0.00010
F3 -0.00013 0.00024 0.00013
F4 -0.00002 -0.00051 -0.00053
F5 -0.00059 0.00051 -0.00033
F6 0.00035 0.00008 -0.00003
S1 -0.00070 0.00080 -0.00040
S2 -0.00028 -0.00026 0.00037
S3 0.00042 0.00003 0.00123
S4 0.00130 0.00030 -0.00007
S5 0.00037 0.00040 -0.00161
S6 -0.00034 -0.00098 0.00115
S7 -0.00003 0.00040 -0.00097
S8 0.00051 0.00047 -0.00096
S9 0.00106 -0.01473 0.00479
S10 -0.00148 -0.00404 0.00408
S11 0.00523 0.00450 0.00128
S12 -0.00037 0.00291 -0.00166
S13 -0.00105 -0.01452 -0.00177
S14 -0.00033 -0.00013 -0.00114
S15 -0.00121 0.00103 0.00033
S16 -0.00045 -0.00125 0.00042
S17 0.00002 -0.00105 -0.00054
S18 0.00115 -0.00074 0.00032
S19 0.00022 0.00121 0.00074
S20 -0.00216 0.19831 -0.00454
S21 -0.00146 -0.00209 0.00128
S22 -0.00514 0.00446 -0.00405
S23 0.00148 -0.00467 -0.00159
S24 0.00179 -0.00238 -0.00331
Sb1 -0.00050 -0.00010 0.00080
Sb2 -0.00059 0.00003 -0.00089
Sb3 0.00042 -0.00004 0.00242
Sb4 0.00048 -0.00044 -0.00108
Sb5 -0.00020 0.00087 0.00153
Sb6 -0.00029 -0.00012 -0.00041
W1 0.02720 -0.07556 0.05412
W2 0.00604 -0.00174 -0.00343
W3 0.00009 -0.00287 -0.00007
W4 -0.00039 -0.01731 0.00025
W5 -0.02508 -0.06920 -0.04986
W6 -0.00620 -0.00142 0.00351

S20 moved by 0.00202 0.00133 0.01480
F1 0.00020 0.00023 0.00017
F2 0.00072 -0.00071 -0.00002
F3 -0.00025 0.00027 -0.00012
F4 0.00010 -0.00051 -0.00076
F5 -0.00060 0.00050 -0.00047
F6 0.00022 0.00014 -0.00027
S1 -0.00071 0.00097 -0.00070
S2 -0.00022 -0.00024 0.00020
S3 0.00042 0.00013 0.00124
S4 0.00134 0.00038 -0.00014
S5 0.00084 0.00079 -0.00125
S6 -0.00035 -0.00103 0.00112
S7 0.00128 -0.00053 0.00036
S8 0.00050 0.00052 -0.00096
S9 -0.00093 0.00361 -0.00642
S10 0.00356 0.00343 -0.01070
S11 0.00184 -0.00156 -0.00104
S12 -0.00063 -0.00066 0.02857
S13 -0.00057 -0.00201 -0.00634
S14 0.00003 0.00043 -0.00346
S15 -0.00117 0.00095 0.00036
S16 -0.00044 -0.00141 0.00010
S17 -0.00002 -0.00105 -0.00063
S18 0.00110 -0.00083 0.00018
S19 0.00023 -0.00014 0.00091
S20 -0.03174 -0.01509 -0.24362
S21 -0.00231 -0.00221 -0.00047
S22 0.00361 0.00188 -0.00122
S23 0.00251 -0.00194 -0.01048
S24 -0.00308 0.00297 0.00022
Sb1 -0.00048 -0.00007 0.00129
Sb2 -0.00057 0.00011 -0.00063
Sb3 0.00049 -0.00011 0.00269
Sb4 0.00041 -0.00064 -0.00104
Sb5 -0.00030 0.00089 0.00161
Sb6 -0.00026 -0.00012 0.00016
W1 0.03326 -0.05019 0.07848
W2 -0.00232 0.00177 0.00573
W3 0.00031 -0.00017 0.00217
W4 -0.04226 0.00138 0.07235
W5 0.03719 0.06159 0.08763
W6 -0.00099 -0.00168 0.00522

S20 moved by -0.00202 -0.00133 -0.01480
F1 -0.00003 0.00024 0.00066
F2 0.00075 -0.00054 0.00026
F3 0.00002 0.00020 0.00042
F4 -0.00015 -0.00049 -0.00028
F5 -0.00058 0.00056 -0.00020
F6 0.00048 0.00007 0.00021
S1 -0.00055 0.00032 -0.00024
S2 -0.00032 -0.00020 0.00024
S3 0.00043 0.00003 0.00148
S4 0.00103 0.00039 -0.00008
S5 0.00035 0.00057 -0.00140
S6 -0.00032 -0.00100 0.00122
S7 -0.00233 0.00156 -0.00465
S8 0.00052 0.00046 -0.00092
S9 0.00090 -0.00459 0.00945
S10 -0.00307 -0.00253 0.01346
S11 -0.00277 0.00251 -0.00126
S12 0.00001 0.00023 -0.03061
S13 0.00070 0.00169 0.00865
S14 -0.00073 0.00029 0.00112
S15 -0.00125 0.00107 0.00029
S16 -0.00046 -0.00134 0.00062
S17 0.00004 -0.00107 -0.00043
S18 0.00120 -0.00066 0.00036
S19 0.00017 0.00011 0.00071
S20 0.03107 0.01361 0.23862
S21 0.00313 0.00264 -0.00176
S22 -0.00332 -0.00054 -0.00226
S23 -0.00309 0.00145 0.01243
S24 0.00296 -0.00291 -0.00188
Sb1 -0.00054 -0.00015 0.00015
Sb2 -0.00061 0.00003 -0.00116
Sb3 0.00014 -0.00009 0.00205
Sb4 0.00055 -0.00037 -0.00009
Sb5 -0.00012 0.00087 0.00130
Sb6 -0.00031 -0.00018 -0.00100
W1 -0.03200 0.04763 -0.07702
W2 0.00241 -0.00193 -0.00581
W3 -0.00020 -0.00036 -0.00232
W4 0.04014 -0.00163 -0.07107
W5 -0.03539 -0.05780 -0.08419
W6 0.00112 0.00186 -0.00507

S21 moved by 0.01500 0.00000 -0.00002
F1 0.00004 0.00024 0.00050
F2 0.00074 -0.00061 0.00017
F3 -0.00008 0.00023 0.00021
F4 -0.00007 -0.00050 -0.00042
F5 -0.00059 0.00055 -0.00029
F6 0.00041 0.00009 0.00009
S1 -0.00068 0.00067 -0.00045
S2 -0.00025 -0.00022 0.00024
S3 0.00022 -0.00023 -0.00005
S4 0.00121 0.00038 -0.00015
S5 0.00060 0.00067 -0.00128
S6 -0.00038 -0.00095 0.00116
S7 -0.00049 0.00047 -0.00208
S8 0.00047 0.00035 -0.00077
S9 -0.00307 -0.00057 0.00190
S10 0.00256 -0.00478 0.00407
S11 0.01836 0.00244 -0.00162
S12 -0.00163 -0.00127 -0.00098
S13 -0.00399 -0.00197 -0.00103
S14 0.01898 -0.00184 -0.00193
S15 -0.00100 0.00108 0.00009
S16 -0.00046 -0.00134 0.00042
S17 0.00004 -0.00096 -0.00051
S18 0.00131 -0.00032 -0.00136
S19 0.00250 0.00520 0.00335
S20 -0.00366 0.00172 -0.00121
S21 -0.19421 0.00094 0.00908
S22 -0.00015 0.00068 -0.00177
S23 0.00008 -0.00022 0.00126
S24 -0.00136 0.00120 -0.00030
Sb1 -0.00051 -0.00013 0.00050
Sb2 -0.00043 0.00000 -0.00135
Sb3 0.00029 -0.00009 0.00225
Sb4 0.00046 -0.00052 -0.00066
Sb5 -0.00017 0.00088 0.00172
Sb6 -0.00029 -0.00020 -0.00067
W1 0.04173 0.02794 -0.03055
W2 -0.00283 0.00466 0.00091
W3 0.04187 -0.02877 -0.03061
W4 -0.00306 -0.00490 0.00111
W5 0.00078 0.00003 0.00055
W6 0.08668 -0.00003 0.05046

S21 moved by -0.01500 0.00000 0.00002
F1 0.00013 0.00023 0.00033
F2 0.00073 -0.00064 0.00007
F3 -0.00014 0.00024 0.00010
F4 0.00002 -0.00051 -0.00061
F5 -0.00059 0.00052 -0.00038
F6 0.00031 0.00011 -0.00014
S1 -0.00059 0.00063 -0.00049
S2 -0.00028 -0.00023 0.00021
S3 0.00065 0.00039 0.00275
S4 0.00117 0.00039 -0.00006
S5 0.00060 0.00070 -0.00134
S6 -0.00030 -0.00109 0.00118
S7 -0.00050 0.00053 -0.00214
S8 0.00056 0.00062 -0.00112
S9 0.00304 -0.00049 0.00140
S10 -0.00216 0.00583 -0.00125
S11 -0.01929 -0.00110 -0.00076
S12 0.00103 0.00073 -0.00203
S13 0.00400 0.00164 0.00346
S14 -0.01969 0.00211 -0.00047
S15 -0.00142 0.00094 0.00055
S16 -0.00044 -0.00140 0.00030
S17 -0.00003 -0.00116 -0.00056
S18 0.00100 -0.00117 0.00193
S19 -0.00222 -0.00543 -0.00178
S20 0.00445 -0.00209 0.00354
S21 0.19844 -0.00055 -0.00580
S22 0.00042 0.00072 -0.00172
S23 -0.00065 -0.00021 0.00081
S24 0.00124 -0.00100 -0.00140
Sb1 -0.00050 -0.00009 0.00093
Sb2 -0.00074 0.00013 -0.00044
Sb3 0.00034 -0.00010 0.00249
Sb4 0.00050 -0.00049 -0.00051
Sb5 -0.00025 0.00088 0.00119
Sb6 -0.00028 -0.00010 -0.00019
W1 -0.04164 -0.02743 0.02904
W2 0.00286 -0.00491 -0.00104
W3 -0.04144 0.02775 0.02963
W4 0.00301 0.00481 -0.00115
W5 -0.00107 0.00010 -0.00049
W6 -0.09027 0.00020 -0.05403

S21 moved by 0.00005 0.01500 0.00001
F1 0.00007 0.00021 0.00044
F2 0.00074 -0.00065 0.00014
F3 -0.00011 0.00021 0.00016
F4 0.00001 -0.00049 -0.00054
F5 -0.00059 0.00069 -0.00034
F6 0.00032 0.00011 -0.00005
S1 -0.00063 0.00060 -0.00052
S2 -0.00026 -0.00023 0.00025
S3 -0.00030 0.00109 0.00394
S4 0.00120 0.00040 -0.00010
S5 0.00061 0.00071 -0.00130
S6 -0.00028 -0.00102 0.00095
S7 -0.00048 0.00047 -0.00209
S8 0.00052 0.00050 -0.00092
S9 -0.00002 -0.00378 0.00157
S10 0.00582 -0.00350 -0.00106
S11 -0.00184 0.00494 -0.00355
S12 0.00074 0.01478 -0.00435
S13 0.00191 0.00217 0.00358
S14 0.00104 0.00480 0.00138
S15 -0.00099 0.00085 0.00036
S16 -0.00045 -0.00138 0.00036
S17 0.00005 -0.00105 -0.00060
S18 0.00209 -0.00012 -0.00263
S19 -0.00507 -0.00388 0.00322
S20 -0.00145 0.00207 -0.00125
S21 -0.00132 -0.20278 0.00013
S22 0.00013 -0.00046 -0.00177
S23 -0.00029 0.00030 0.00101
S24 -0.00095 0.01433 0.00203
Sb1 -0.00050 -0.00006 0.00066
Sb2 -0.00091 -0.00013 -0.00035
Sb3 0.00031 -0.00012 0.00233
Sb4 0.00048 -0.00045 -0.00058
Sb5 -0.00022 0.00100 0.00165
Sb6 -0.00033 -0.00027 -0.00035
W1 0.02680 0.07413 -0.05426
W2 0.00603 0.00155 0.00347
W3 -0.02584 0.07302 0.05213
W4 -0.00633 0.00157 -0.00357
W5 -0.00013 0.00275 0.00009
W6 0.00041 0.01714 0.00035

S21 moved by -0.00005 -0.01500 -0.00001
F1 0.00009 0.00026 0.00039
F2 0.00073 -0.00060 0.00010
F3 -0.00011 0.00026 0.00015
F4 -0.00006 -0.00051 -0.00050
F5 -0.00059 0.00038 -0.00033
F6 0.00038 0.00009 0.00000
S1 -0.00064 0.00070 -0.00042
S2 -0.00028 -0.00022 0.00019
S3 0.00114 -0.00095 -0.00121
S4 0.00118 0.00038 -0.00012
S5 0.00059 0.00066 -0.00132
S6 -0.00040 -0.00101 0.00138
S7 -0.00051 0.00052 -0.00213
S8 0.00050 0.00047 -0.00096
S9 -0.00003 0.00271 0.00175
S10 -0.00510 0.00425 0.00390
S11 0.00097 -0.00408 0.00128
S12 -0.00133 -0.01464 0.00124
S13 -0.00176 -0.00240 -0.00116
S14 -0.00170 -0.00404 -0.00367
S15 -0.00142 0.00117 0.00028
S16 -0.00045 -0.00136 0.00036
S17 -0.00003 -0.00106 -0.00047
S18 0.00020 -0.00134 0.00321
S19 0.00566 0.00395 -0.00162
S20 0.00239 -0.00254 0.00358
S21 -0.00136 0.20320 0.00330
S22 0.00017 0.00187 -0.00173
S23 -0.00026 -0.00073 0.00104
S24 0.00084 -0.01480 -0.00384
Sb1 -0.00051 -0.00017 0.00077
Sb2 -0.00027 0.00027 -0.00144
Sb3 0.00033 -0.00007 0.00241
Sb4 0.00049 -0.00056 -0.00058
Sb5 -0.00019 0.00076 0.00127
Sb6 -0.00025 -0.00003 -0.00050
W1 -0.02565 -0.07173 0.05072
W2 -0.00619 -0.00179 -0.00363
W3 0.02735 -0.07596 -0.05517
W4 0.00607 -0.00167 0.00349
W5 -0.00011 -0.00261 0.00001
W6 0.00010 -0.01699 0.00000

S21 moved by 0.00202 0.00133 0.01480
F1 0.00022 0.00021 0.00016
F2 0.00072 -0.00068 -0.00002
F3 -0.00024 0.00025 -0.00011
F4 0.00015 -0.00052 -0.00085
F5 -0.00063 0.00048 -0.00047
F6 0.00018 0.00014 -0.00035
S1 -0.00065 0.00054 -0.00062
S2 -0.00024 -0.00022 0.00017
S3 -0.00134 0.00114 0.00616
S4 0.00122 0.00031 -0.00003
S5 0.00061 0.00061 -0.00134
S6 -0.00030 -0.00114 0.00111
S7 -0.00051 0.00057 -0.00230
S8 0.00038 0.00060 -0.00109
S9 -0.00025 -0.00062 0.03143
S10 -0.00150 -0.00293 0.00207
S11 0.00158 0.00358 -0.01335
S12 0.00005 0.00379 -0.00924
S13 0.00211 0.00220 0.00170
S14 0.00191 -0.00217 -0.01298
S15 -0.00103 0.00123 0.00046
S16 -0.00044 -0.00136 0.00026
S17 0.00002 -0.00122 -0.00056
S18 -0.00019 -0.00130 0.00278
S19 -0.00229 0.00263 0.00189
S20 0.00208 -0.00218 0.00117
S21 -0.01819 -0.01865 -0.24543
S22 0.00001 0.00059 -0.00166
S23 -0.00057 -0.00019 -0.00114
S24 0.00018 -0.00121 -0.00805
Sb1 -0.00049 -0.00005 0.00139
Sb2 -0.00095 0.00020 -0.00041
Sb3 0.00032 0.00003 0.00266
Sb4 0.00050 -0.00056 -0.00044
Sb5 -0.00021 0.00081 0.00100
Sb6 -0.00020 -0.00008 0.00030
W1 -0.02139 -0.04062 0.06885
W2 0.00138 0.00315 0.00586
W3 -0.02582 0.05387 0.07884
W4 0.00034 -0.00287 0.00551
W5 -0.00006 0.00032 0.00243
W6 0.06351 0.00131 0.08426

S21 moved by -0.00202 -0.00133 -0.01480
F1 -0.00006 0.00026 0.00068
F2 0.00075 -0.00057 0.00027
F3 0.00003 0.00022 0.00043
F4 -0.00020 -0.00049 -0.00018
F5 -0.00055 0.00059 -0.00020
F6 0.00053 0.00006 0.00031
S1 -0.00061 0.00076 -0.00032
S2 -0.00029 -0.00023 0.00027
S3 0.00211 -0.00094 -0.00330
S4 0.00116 0.00047 -0.00019
S5 0.00060 0.00076 -0.00128
S6 -0.00038 -0.00090 0.00124
S7 -0.00049 0.00042 -0.00192
S8 0.00064 0.00038 -0.00079
S9 0.00024 -0.00044 -0.02930
S10 0.00197 0.00377 0.00079
S11 -0.00247 -0.00273 0.01118
S12 -0.00062 -0.00427 0.00631
S13 -0.00196 -0.00240 0.00071
S14 -0.00264 0.00297 0.01082
S15 -0.00138 0.00078 0.00019
S16 -0.00047 -0.00138 0.00046
S17 0.00000 -0.00090 -0.00051
S18 0.00246 -0.00021 -0.00216
S19 0.00269 -0.00262 -0.00029
S20 -0.00114 0.00165 0.00116
S21 0.02039 0.02001 0.25018
S22 0.00027 0.00081 -0.00182
S23 0.00000 -0.00024 0.00327
S24 -0.00027 0.00136 0.00646
Sb1 -0.00053 -0.00017 0.00002
Sb2 -0.00024 -0.00006 -0.00138
Sb3 0.00031 -0.00022 0.00208
Sb4 0.00045 -0.00046 -0.00072
Sb5 -0.00020 0.00095 0.00190
Sb6 -0.00038 -0.00022 -0.00117
W1 0.02211 0.04242 -0.07081
W2 -0.00125 -0.00325 -0.00604
W3 0.02746 -0.05723 -0.08133
W4 -0.00029 0.00264 -0.00557
W5 -0.00026 -0.00019 -0.00234
W6 -0.06752 -0.00115 -0.08709

S22 moved by 0.01500 0.00000 -0.00002
F1 0.00009 0.00022 0.00036
F2 0.00073 -0.00056 0.00001
F3 -0.00008 0.00019 0.00014
F4 -0.00001 -0.00051 -0.00058
F5 -0.00059 0.00054 -0.00037
F6 0.00033 0.00011 -0.00010
S1 -0.00063 0.00061 -0.00050
S2 -0.00027 -0.00021 0.00019
S3 0.00047 0.00003 0.00147
S4 0.00118 0.00040 -0.00011
S5 0.00060 0.00068 -0.00129
S6 0.00032 -0.00179 0.00221
S7 -0.00052 0.00053 -0.00218
S8 0.00038 0.00033 -0.00121
S9 0.00019 -0.00053 0.00187
S10 -0.00361 -0.00137 -0.00102
S11 -0.00181 0.00190 -0.00053
S12 0.01831 -0.00215 -0.00219
S13 0.00248 -0.00546 0.00380
S14 -0.00167 -0.00105 -0.00059
S15 -0.00118 0.00090 0.00029
S16 -0.00045 -0.00140 0.00031
S17 0.00028 -0.00064 -0.00132
S18 0.00105 -0.00064 0.00041
S19 -0.00365 0.00187 -0.00168
S20 0.00277 0.00504 0.00385
S21 0.00011 0.00018 -0.00122
S22 -0.19193 0.00122 0.00500
S23 -0.00339 -0.00025 0.00093
S24 0.01905 0.00178 -0.00142
Sb1 -0.00052 -0.00015 0.00085
Sb2 -0.00078 0.00002 -0.00070
Sb3 0.00032 -0.00005 0.00246
Sb4 0.00056 -0.00051 -0.00053
Sb5 0.00019 0.00121 0.00067
Sb6 -0.00025 -0.00011 -0.00026
W1 -0.00298 0.00463 0.00052
W2 0.04003 0.02749 -0.02946
W3 -0.00278 -0.00495 0.00097
W4 0.03986 -0.02763 -0.02912
W5 0.08673 0.00004 0.04948
W6 0.00108 0.00007 0.00063

S22 moved by -0.01500 0.00000 0.00002
F1 0.00008 0.00025 0.00047
F2 0.00074 -0.00069 0.00023
F3 -0.00013 0.00028 0.00017
F4 -0.00004 -0.00050 -0.00045
F5 -0.00059 0.00053 -0.00030
F6 0.00038 0.00010 0.00006
S1 -0.00064 0.00069 -0.00043
S2 -0.00026 -0.00024 0.00025
S3 0.00038 0.00013 0.00125
S4 0.00120 0.00038 -0.00011
S5 0.00060 0.00069 -0.00133
S6 -0.00100 -0.00023 0.00012
S7 -0.00048 0.00046 -0.00204
S8 0.00065 0.00065 -0.00067
S9 -0.00024 -0.00054 0.00123
S10 0.00404 0.00213 0.00389
S11 0.00092 -0.00087 -0.00174
S12 -0.01894 0.00130 -0.00094
S13 -0.00250 0.00542 -0.00142
S14 0.00098 0.00163 -0.00170
S15 -0.00124 0.00112 0.00035
S16 -0.00045 -0.00135 0.00041
S17 -0.00027 -0.00149 0.00027
S18 0.00125 -0.00084 0.00013
S19 0.00396 -0.00182 0.00330
S20 -0.00200 -0.00570 -0.00157
S21 0.00068 0.00022 -0.00104
S22 0.19565 0.00017 -0.00297
S23 0.00286 -0.00018 0.00134
S24 -0.01922 -0.00125 -0.00040
Sb1 -0.00050 -0.00007 0.00058
Sb2 -0.00039 0.00011 -0.00110
Sb3 0.00032 -0.00014 0.00228
Sb4 0.00041 -0.00050 -0.00062
Sb5 -0.00061 0.00055 0.00224
Sb6 -0.00032 -0.00019 -0.00059
W1 0.00285 -0.00474 -0.00122
W2 -0.03977 -0.02714 0.02853
W3 0.00300 0.00455 -0.00116
W4 -0.03971 0.02695 0.02830
W5 -0.09059 0.00009 -0.05305
W6 -0.00107 0.00009 -0.00054

S22 moved by 0.00005 0.01500 0.00001
F1 0.00008 0.00023 0.00043
F2 0.00074 -0.00062 0.00013
F3 -0.00010 0.00023 0.00017
F4 -0.00004 -0.00050 -0.00051
F5 -0.00059 0.00053 -0.00033
F6 0.00037 0.00009 -0.00001
S1 -0.00064 0.00066 -0.00044
S2 -0.00027 -0.00024 0.00023
S3 0.00039 0.00004 0.00122
S4 0.00117 0.00041 -0.00007
S5 0.00060 0.00067 -0.00132
S6 -0.00050 -0.00062 0.00055
S7 -0.00049 0.00049 -0.00215
S8 0.00053 0.00046 -0.00107
S9 0.00000 -0.00009 0.00155
S10 0.00209 0.00276 0.00388
S11 -0.00135 0.01428 0.00156
S12 0.00104 0.00426 0.00107
S13 0.00553 -0.00418 -0.00109
S14 0.00096 0.01470 -0.00426
S15 -0.00125 0.00101 0.00034
S16 -0.00044 -0.00135 0.00039
S17 -0.00004 -0.00101 -0.00057
S18 0.00110 -0.00082 0.00044
S19 -0.00160 0.00238 -0.00167
S20 -0.00465 -0.00396 0.00344
S21 0.00039 -0.00096 -0.00114
S22 -0.00178 -0.19664 0.00194
S23 -0.00029 -0.00353 0.00125
S24 -0.00215 0.00455 -0.00367
Sb1 -0.00051 -0.00011 0.00068
Sb2 -0.00062 -0.00003 -0.00110
Sb3 0.00031 -0.00009 0.00235
Sb4 0.00048 -0.00054 -0.00063
Sb5 0.00005 0.00085 0.00103
Sb6 -0.00029 -0.00015 -0.00047
W1 0.00590 0.00149 0.00308
W2 0.02670 0.07333 -0.05285
W3 -0.00625 0.00146 -0.00351
W4 -0.02509 0.07080 0.05030
W5 0.00057 0.01734 0.00077
W6 -0.00009 0.00242 0.00007

S22 moved by -0.00005 -0.01500 -0.00001
F1 0.00009 0.00024 0.00041
F2 0.00074 -0.00062 0.00011
F3 -0.00012 0.00024 0.00014
F4 -0.00002 -0.00050 -0.00053
F5 -0.00059 0.00054 -0.00034
F6 0.00034 0.00011 -0.00004
S1 -0.00063 0.00064 -0.00050
S2 -0.00027 -0.00021 0.00021
S3 0.00046 0.00012 0.00150
S4 0.00121 0.00036 -0.00015
S5 0.00060 0.00070 -0.00130
S6 -0.00016 -0.00142 0.00180
S7 -0.00050 0.00051 -0.00207
S8 0.00049 0.00051 -0.00081
S9 -0.00003 -0.00098 0.00154
S10 -0.00152 -0.00191 -0.00102
S11 0.00047 -0.01391 -0.00394
S12 -0.00163 -0.00463 -0.00409
S13 -0.00524 0.00384 0.00350
S14 -0.00163 -0.01345 0.00185
S15 -0.00117 0.00101 0.00031
S16 -0.00046 -0.00139 0.00033
S17 0.00005 -0.00110 -0.00051
S18 0.00120 -0.00066 0.00011
S19 0.00205 -0.00241 0.00329
S20 0.00573 0.00358 -0.00113
S21 0.00043 0.00137 -0.00112
S22 -0.00137 0.19804 0.00018
S23 -0.00026 0.00311 0.00104
S24 0.00204 -0.00452 0.00196
Sb1 -0.00050 -0.00012 0.00075
Sb2 -0.00056 0.00016 -0.00070
Sb3 0.00032 -0.00010 0.00239
Sb4 0.00049 -0.00047 -0.00052
Sb5 -0.00046 0.00092 0.00189
Sb6 -0.00029 -0.00015 -0.00038
W1 -0.00624 -0.00158 -0.00382
W2 -0.02541 -0.07112 0.04995
W3 0.00627 -0.00188 0.00328
W4 0.02628 -0.07336 -0.05314
W5 -0.00035 -0.01722 -0.00045
W6 0.00013 -0.00226 0.00006

S22 moved by 0.00202 0.00133 0.01480
F1 0.00008 0.00016 0.00040
F2 0.00073 -0.00071 0.00020
F3 -0.00010 0.00015 0.00014
F4 0.00001 -0.00051 -0.00058
F5 -0.00059 0.00060 -0.00039
F6 0.00033 0.00011 -0.00009
S1 -0.00069 0.00075 -0.00033
S2 -0.00023 -0.00018 0.00013
S3 0.00040 -0.00001 0.00101
S4 0.00117 0.00043 -0.00017
S5 0.00058 0.00075 -0.00136
S6 -0.00011 -0.00215 0.00289
S7 -0.00050 0.00049 -0.00192
S8 0.00065 0.00053 -0.00102
S9 -0.00028 -0.00052 -0.00077
S10 0.00239 0.00295 0.00182
S11 0.00003 -0.00123 -0.00828
S12 0.00172 -0.00265 -0.01288
S13 -0.00184 -0.00354 0.00205
S14 0.00028 0.00450 -0.00894
S15 -0.00118 0.00099 0.00008
S16 -0.00048 -0.00141 0.00027
S17 0.00015 -0.00127 0.00003
S18 0.00097 -0.00079 0.00028
S19 0.00198 -0.00206 0.00075
S20 -0.00237 0.00247 0.00240
S21 0.00034 0.00007 -0.00105
S22 -0.02155 -0.01522 -0.23942
S23 -0.00013 -0.00062 0.03089
S24 0.00178 0.00343 -0.01295
Sb1 -0.00050 0.00003 0.00075
Sb2 -0.00079 0.00037 -0.00052
Sb3 0.00025 -0.00029 0.00237
Sb4 0.00051 -0.00052 -0.00040
Sb5 -0.00163 0.00018 0.00321
Sb6 -0.00032 -0.00012 -0.00023
W1 0.00135 0.00309 0.00578
W2 -0.02064 -0.03884 0.06753
W3 0.00058 -0.00311 0.00544
W4 -0.02465 0.05150 0.07709
W5 0.06210 0.00195 0.08333
W6 0.00019 0.00029 0.00248

S22 moved by -0.00202 -0.00133 -0.01480
F1 0.00007 0.00031 0.00045
F2 0.00074 -0.00054 0.00005
F3 -0.00011 0.00031 0.00019
F4 -0.00007 -0.00049 -0.00044
F5 -0.00059 0.00048 -0.00027
F6 0.00039 0.00009 0.00006
S1 -0.00058 0.00055 -0.00061
S2 -0.00031 -0.00028 0.00032
S3 0.00045 0.00017 0.00171
S4 0.00121 0.00035 -0.00005
S5 0.00062 0.00062 -0.00125
S6 -0.00055 0.00007 -0.00046
S7 -0.00049 0.00051 -0.00229
S8 0.00038 0.00046 -0.00086
S9 0.00023 -0.00055 0.00393
S10 -0.00181 -0.00205 0.00104
S11 -0.00088 0.00220 0.00611
S12 -0.00237 0.00232 0.01001
S13 0.00190 0.00329 0.00036
S14 -0.00094 -0.00386 0.00672
S15 -0.00124 0.00103 0.00056
S16 -0.00042 -0.00133 0.00046
S17 -0.00014 -0.00087 -0.00106
S18 0.00133 -0.00069 0.00026
S19 -0.00152 0.00196 0.00088
S20 0.00326 -0.00291 -0.00009
S21 0.00046 0.00033 -0.00119
S22 0.02320 0.01761 0.24319
S23 -0.00041 0.00021 -0.02977
S24 -0.00189 -0.00342 0.01135
Sb1 -0.00052 -0.00025 0.00064
Sb2 -0.00039 -0.00022 -0.00128
Sb3 0.00038 0.00011 0.00235
Sb4 0.00046 -0.00050 -0.00078
Sb5 0.00117 0.00156 -0.00032
Sb6 -0.00026 -0.00018 -0.00066
W1 -0.00140 -0.00303 -0.00654
W2 0.02153 0.04050 -0.06899
W3 -0.00026 0.00256 -0.00565
W4 0.02600 -0.05450 -0.07945
W5 -0.06643 -0.00179 -0.08626
W6 -0.00023 -0.00014 -0.00236

S23 moved by 0.01500 0.00000 -0.00002
F1 0.00003 0.00024 0.00052
F2 0.00074 -0.00066 0.00016
F3 -0.00005 0.00022 0.00027
F4 -0.00007 -0.00049 -0.00043
F5 -0.00059 0.00055 -0.00029
F6 0.00037 0.00011 0.00003
S1 -0.00058 0.00100 -0.00140
S2 -0.00021 -0.00019 0.00025
S3 0.00039 0.00011 0.00133
S4 0.00121 0.00038 -0.00026
S5 0.00061 0.00079 -0.00135
S6 -0.00033 -0.00105 0.00122
S7 -0.00065 -0.00017 -0.00338
S8 0.00051 0.00052 -0.00086
S9 -0.00023 -0.00058 0.00157
S10 -0.00118 0.00154 0.00070
S11 -0.00429 -0.00122 0.00129
S12 0.00198 0.00519 -0.00403
S13 0.01936 0.00163 0.00130
S14 -0.00422 0.00214 0.00132
S15 -0.00118 0.00101 0.00032
S16 -0.00048 -0.00143 0.00057
S17 -0.00001 -0.00107 -0.00049
S18 0.00115 -0.00076 0.00025
S19 -0.00121 -0.00092 0.00012
S20 0.01922 -0.00227 0.00167
S21 0.00076 0.00019 -0.00145
S22 -0.00297 0.00070 -0.00130
S23 -0.19560 0.00016 -0.00150
S24 0.00220 -0.00538 -0.00330
Sb1 -0.00052 -0.00013 0.00044
Sb2 -0.00057 0.00012 -0.00100
Sb3 0.00031 -0.00006 0.00195
Sb4 0.00042 -0.00050 -0.00042
Sb5 -0.00020 0.00090 0.00127
Sb6 -0.00028 -0.00020 -0.00063
W1 -0.00304 0.00451 -0.00124
W2 0.04163 0.02789 0.03071
W3 -0.00298 -0.00482 -0.00114
W4 0.04113 -0.02810 0.03038
W5 0.08826 0.00005 -0.05268
W6 0.00113 0.00005 -0.00051

S23 moved by -0.01500 0.00000 0.00002
F1 0.00013 0.00023 0.00031
F2 0.00073 -0.00059 0.00008
F3 -0.00016 0.00025 0.00004
F4 0.00001 -0.00052 -0.00060
F5 -0.00059 0.00052 -0.00038
F6 0.00034 0.00009 -0.00007
S1 -0.00070 0.00030 0.00046
S2 -0.00033 -0.00025 0.00019
S3 0.00046 0.00005 0.00139
S4 0.00117 0.00040 0.00006
S5 0.00060 0.00058 -0.00127
S6 -0.00035 -0.00097 0.00111
S7 -0.00035 0.00116 -0.00084
S8 0.00052 0.00045 -0.00103
S9 0.00018 -0.00049 0.00157
S10 0.00171 -0.00056 0.00216
S11 0.00330 0.00203 -0.00357
S12 -0.00272 -0.00580 0.00106
S13 -0.01929 -0.00143 0.00125
S14 0.00342 -0.00133 -0.00362
S15 -0.00124 0.00101 0.00032
S16 -0.00042 -0.00132 0.00015
S17 0.00003 -0.00104 -0.00057
S18 0.00115 -0.00072 0.00029
S19 0.00161 0.00075 0.00150
S20 -0.01834 0.00136 0.00077
S21 0.00003 0.00021 -0.00078
S22 0.00328 0.00070 -0.00237
S23 0.19848 -0.00060 -0.00209
S24 -0.00245 0.00565 0.00164
Sb1 -0.00050 -0.00010 0.00098
Sb2 -0.00060 0.00001 -0.00081
Sb3 0.00031 -0.00012 0.00279
Sb4 0.00054 -0.00052 -0.00075
Sb5 -0.00021 0.00086 0.00165
Sb6 -0.00029 -0.00011 -0.00023
W1 0.00290 -0.00463 0.00054
W2 -0.04134 -0.02750 -0.02996
W3 0.00320 0.00442 0.00096
W4 -0.04095 0.02738 -0.02958
W5 -0.09215 0.00007 0.05655
W6 -0.00112 0.00011 0.00071

S23 moved by 0.00005 0.01500 0.00001
F1 0.00010 0.00024 0.00041
F2 0.00074 -0.00051 0.00013
F3 -0.00012 0.00024 0.00014
F4 -0.00004 -0.00052 -0.00050
F5 -0.00059 0.00052 -0.00032
F6 0.00036 0.00008 -0.00001
S1 0.00012 0.00145 -0.00274
S2 -0.00028 -0.00020 0.00017
S3 0.00043 0.00010 0.00144
S4 0.00126 0.00043 -0.00006
S5 0.00066 0.00072 -0.00144
S6 -0.00032 -0.00100 0.00118
S7 -0.00121 0.00108 0.00018
S8 0.00050 0.00046 -0.00097
S9 -0.00002 -0.00179 0.00155
S10 -0.00077 0.01461 -0.00114
S11 0.00122 0.00268 -0.00357
S12 -0.00561 -0.00404 -0.00400
S13 -0.00177 0.00418 0.00369
S14 -0.00205 0.00264 0.00132
S15 -0.00118 0.00100 0.00029
S16 -0.00042 -0.00149 0.00038
S17 0.00001 -0.00105 -0.00051
S18 0.00114 -0.00073 0.00024
S19 0.00145 0.01468 0.00361
S20 0.00204 0.00421 -0.00116
S21 0.00041 0.00072 -0.00112
S22 0.00009 -0.00262 -0.00194
S23 -0.00241 -0.20169 -0.00194
S24 0.00547 -0.00407 0.00161
Sb1 -0.00054 -0.00018 0.00075
Sb2 -0.00060 0.00004 -0.00091
Sb3 0.00005 -0.00011 0.00282
Sb4 0.00047 -0.00042 -0.00039
Sb5 -0.00020 0.00092 0.00147
Sb6 -0.00029 -0.00012 -0.00048
W1 0.00605 0.00157 -0.00395
W2 0.02697 0.07433 0.05292
W3 -0.00635 0.00150 0.00371
W4 -0.02538 0.07197 -0.05051
W5 0.00061 0.01738 -0.00040
W6 -0.00003 0.00278 0.00008

S23 moved by -0.00005 -0.01500 -0.00001
F1 0.00007 0.00023 0.00043
F2 0.00073 -0.00074 0.00012
F3 -0.00010 0.00023 0.00017
F4 -0.00002 -0.00049 -0.00054
F5 -0.00059 0.00055 -0.00035
F6 0.00035 0.00012 -0.00003
S1 -0.00138 -0.00016 0.00178
S2 -0.00026 -0.00025 0.00027
S3 0.00042 0.00006 0.00128
S4 0.00112 0.00035 -0.00016
S5 0.00054 0.00064 -0.00118
S6 -0.00036 -0.00103 0.00116
S7 0.00022 -0.00007 -0.00439
S8 0.00052 0.00051 -0.00092
S9 0.00000 0.00072 0.00159
S10 0.00132 -0.01431 0.00411
S11 -0.00207 -0.00178 0.00131
S12 0.00518 0.00373 0.00102
S13 0.00191 -0.00447 -0.00127
S14 0.00140 -0.00193 -0.00360
S15 -0.00124 0.00102 0.00036
S16 -0.00048 -0.00126 0.00034
S17 0.00001 -0.00107 -0.00055
S18 0.00116 -0.00075 0.00031
S19 -0.00101 -0.01417 -0.00188
S20 -0.00112 -0.00464 0.00349
S21 0.00040 -0.00032 -0.00108
S22 0.00019 0.00402 -0.00174
S23 -0.00169 0.20127 -0.00156
S24 -0.00541 0.00405 -0.00329
Sb1 -0.00047 -0.00004 0.00067
Sb2 -0.00058 0.00009 -0.00090
Sb3 0.00059 -0.00007 0.00190
Sb4 0.00049 -0.00059 -0.00078
Sb5 -0.00022 0.00084 0.00143
Sb6 -0.00029 -0.00019 -0.00039
W1 -0.00639 -0.00167 0.00330
W2 -0.02563 -0.07208 -0.05026
W3 0.00637 -0.00192 -0.00384
W4 0.02662 -0.07458 0.05329
W5 -0.00039 -0.01725 0.00029
W6 0.00007 -0.00262 0.00008

S23 moved by 0.00202 0.00133 0.01480
F1 0.00025 0.00021 0.00008
F2 0.00070 -0.00063 -0.00001
F3 -0.00028 0.00027 -0.00017
F4 0.00011 -0.00053 -0.00078
F5 -0.00060 0.00049 -0.00048
F6 0.00023 0.00012 -0.00028
S1 -0.00174 0.00001 0.00174
S2 -0.00023 -0.00037 0.00012
S3 0.00043 0.00013 0.00120
S4 0.00138 0.00053 0.00000
S5 0.00061 0.00056 -0.00134
S6 -0.00038 -0.00112 0.00118
S7 -0.00236 0.00167 0.00319
S8 0.00054 0.00047 -0.00108
S9 -0.00011 -0.00063 0.00168
S10 -0.00055 0.00462 -0.00643
S11 -0.00314 -0.00196 -0.00053
S12 0.00187 -0.00213 -0.00132
S13 0.00295 -0.00208 -0.01035
S14 -0.00335 0.00319 -0.00010
S15 -0.00121 0.00093 0.00038
S16 -0.00058 -0.00121 0.00017
S17 0.00002 -0.00104 -0.00061
S18 0.00115 -0.00082 0.00018
S19 -0.00052 -0.00153 -0.00667
S20 0.00362 0.00255 -0.01080
S21 0.00067 0.00023 -0.00342
S22 -0.00046 0.00049 0.02916
S23 -0.02767 -0.01858 -0.25121
S24 0.00310 0.00121 -0.00013
Sb1 -0.00043 -0.00006 0.00148
Sb2 -0.00060 0.00020 -0.00061
Sb3 -0.00015 0.00002 0.00289
Sb4 0.00051 -0.00058 -0.00099
Sb5 -0.00015 0.00086 0.00158
Sb6 -0.00026 -0.00010 0.00026
W1 -0.00077 -0.00157 0.00490
W2 0.03919 0.06285 0.08798
W3 -0.00171 0.00177 0.00579
W4 0.03379 -0.05016 0.07854
W5 -0.04385 0.00143 0.07244
W6 -0.00003 0.00027 0.00238

S23 moved by -0.00202 -0.00133 -0.01480
F1 -0.00008 0.00025 0.00075
F2 0.00077 -0.00063 0.00025
F3 0.00006 0.00020 0.00048
F4 -0.00016 -0.00048 -0.00026
F5 -0.00058 0.00058 -0.00019
F6 0.00048 0.00008 0.00023
S1 0.00050 0.00133 -0.00276
S2 -0.00031 -0.00008 0.00031
S3 0.00042 0.00003 0.00152
S4 0.00099 0.00025 -0.00022
S5 0.00058 0.00081 -0.00128
S6 -0.00030 -0.00091 0.00116
S7 0.00146 -0.00072 -0.00757
S8 0.00049 0.00050 -0.00080
S9 0.00006 -0.00044 0.00144
S10 0.00110 -0.00369 0.00922
S11 0.00227 0.00290 -0.00172
S12 -0.00252 0.00176 -0.00171
S13 -0.00286 0.00178 0.01264
S14 0.00267 -0.00250 -0.00216
S15 -0.00121 0.00109 0.00027
S16 -0.00032 -0.00155 0.00054
S17 0.00000 -0.00108 -0.00046
S18 0.00115 -0.00067 0.00037
S19 0.00095 0.00140 0.00818
S20 -0.00277 -0.00298 0.01302
S21 0.00014 0.00017 0.00114
S22 0.00073 0.00090 -0.03166
S23 0.02541 0.01711 0.24623
S24 -0.00322 -0.00121 -0.00157
Sb1 -0.00059 -0.00016 -0.00004
Sb2 -0.00058 -0.00006 -0.00119
Sb3 0.00080 -0.00022 0.00183
Sb4 0.00046 -0.00043 -0.00015
Sb5 -0.00025 0.00090 0.00133
Sb6 -0.00031 -0.00021 -0.00111
W1 0.00070 0.00161 -0.00560
W2 -0.03712 -0.05924 -0.08481
W3 0.00198 -0.00235 -0.00594
W4 -0.03248 0.04732 -0.07644
W5 0.04151 -0.00130 -0.07102
W6 -0.00002 -0.00010 -0.00221

S24 moved by 0.01500 0.00000 -0.00002
F1 0.00009 0.00023 0.00041
F2 0.00074 -0.00064 0.00012
F3 -0.00013 0.00024 0.00014
F4 -0.00002 -0.00050 -0.00054
F5 -0.00059 0.00053 -0.00035
F6 0.00034 0.00011 -0.00004
S1 -0.00064 0.00064 -0.00040
S2 -0.00026 -0.00023 0.00024
S3 0.00041 0.00018 0.00118
S4 0.00117 0.00039 -0.00011
S5 0.00062 0.00070 -0.00134
S6 -0.00031 -0.00092 0.00112
S7 -0.00050 0.00052 -0.00213
S8 0.00048 0.00058 -0.00116
S9 -0.00380 0.00133 -0.00096
S10 0.00055 0.00046 0.00169
S11 -0.00068 0.00041 -0.00113
S12 -0.00168 0.00090 -0.00082
S13 -0.00280 -0.00017 0.00112
S14 0.01862 0.00198 -0.00137
S15 -0.00091 0.00159 0.00130
S16 -0.00045 -0.00136 0.00035
S17 -0.00001 -0.00105 -0.00037
S18 0.00116 -0.00121 -0.00007
S19 0.00264 -0.00540 0.00345
S20 -0.00350 -0.00210 -0.00120
S21 -0.00089 -0.00076 -0.00062
S22 0.01926 -0.00169 -0.00235
S23 0.00199 0.00511 0.00342
S24 -0.19190 0.00147 0.00419
Sb1 -0.00050 -0.00009 0.00075
Sb2 -0.00051 0.00004 -0.00092
Sb3 0.00031 -0.00011 0.00239
Sb4 0.00042 -0.00052 -0.00059
Sb5 -0.00002 0.00060 0.00142
Sb6 -0.00028 -0.00015 -0.00038
W1 0.00090 0.00004 0.00014
W2 0.08540 0.00001 0.04971
W3 0.04020 0.02636 -0.02896
W4 -0.00265 0.00447 0.00094
W5 0.04060 -0.02741 -0.02933
W6 -0.00288 -0.00458 0.00109

S24 moved by -0.01500 0.00000 0.00002
F1 0.00007 0.00024 0.00042
F2 0.00074 -0.00061 0.00012
F3 -0.00009 0.00023 0.00017
F4 -0.00003 -0.00050 -0.00050
F5 -0.00059 0.00054 -0.00032
F6 0.00037 0.00010 0.00000
S1 -0.00063 0.00066 -0.00054
S2 -0.00027 -0.00021 0.00020
S3 0.00044 -0.00002 0.00154
S4 0.00121 0.00038 -0.00010
S5 0.00059 0.00067 -0.00128
S6 -0.00037 -0.00111 0.00122
S7 -0.00049 0.00048 -0.00209
S8 0.00055 0.00039 -0.00072
S9 0.00367 -0.00231 0.00408
S10 -0.00003 0.00038 0.00115
S11 -0.00023 0.00050 -0.00115
S12 0.00107 -0.00119 -0.00219
S13 0.00293 -0.00007 0.00149
S14 -0.01935 -0.00083 -0.00104
S15 -0.00152 0.00043 -0.00065
S16 -0.00045 -0.00138 0.00037
S17 0.00002 -0.00106 -0.00070
S18 0.00114 -0.00026 0.00062
S19 -0.00236 0.00556 -0.00188
S20 0.00430 0.00154 0.00353
S21 0.00170 0.00103 -0.00162
S22 -0.01900 0.00264 -0.00126
S23 -0.00267 -0.00573 -0.00137
S24 0.19510 -0.00141 -0.00041
Sb1 -0.00051 -0.00013 0.00068
Sb2 -0.00066 0.00009 -0.00088
Sb3 0.00032 -0.00008 0.00235
Sb4 0.00054 -0.00049 -0.00056
Sb5 -0.00039 0.00115 0.00151
Sb6 -0.00030 -0.00015 -0.00047
W1 -0.00108 -0.00002 -0.00089
W2 -0.08892 -0.00012 -0.05349
W3 -0.03974 -0.02643 0.02795
W4 0.00260 -0.00484 -0.00098
W5 -0.04062 0.02709 0.02866
W6 0.00294 0.00487 -0.00095

S24 moved by 0.00005 0.01500 0.00001
F1 0.00012 0.00023 0.00034
F2 0.00073 -0.00063 0.00007
F3 -0.00015 0.00024 0.00009
F4 0.00003 -0.00051 -0.00061
F5 -0.00060 0.00052 -0.00036
F6 0.00030 0.00011 -0.00012
S1 -0.00061 0.00065 -0.00046
S2 -0.00027 -0.00022 0.00019
S3 0.00043 -0.00010 0.00135
S4 0.00117 0.00037 -0.00011
S5 0.00060 0.00073 -0.00136
S6 -0.00062 -0.00125 0.00140
S7 -0.00050 0.00047 -0.00231
S8 0.00055 0.00071 -0.00087
S9 -0.00178 0.00181 -0.00089
S10 0.00027 0.00089 0.00142
S11 -0.00047 -0.00084 -0.00126
S12 -0.00127 0.01338 0.00145
S13 0.00008 -0.00321 0.00112
S14 -0.00203 0.00489 -0.00387
S15 -0.00127 0.00124 0.00100
S16 -0.00045 -0.00139 0.00033
S17 0.00009 -0.00100 -0.00063
S18 0.00108 -0.00020 0.00088
S19 0.00574 -0.00385 -0.00156
S20 0.00234 0.00217 0.00366
S21 0.00150 0.01503 -0.00394
S22 0.00174 0.00524 0.00111
S23 -0.00569 -0.00418 0.00339
S24 -0.00103 -0.19652 -0.00140
Sb1 -0.00051 -0.00010 0.00090
Sb2 -0.00060 0.00025 -0.00095
Sb3 0.00033 -0.00011 0.00245
Sb4 0.00045 -0.00052 -0.00048
Sb5 -0.00008 0.00091 0.00090
Sb6 -0.00028 -0.00014 -0.00021
W1 -0.00002 0.00241 -0.00032
W2 0.00078 0.01715 0.00008
W3 0.02553 0.06998 -0.05117
W4 0.00595 0.00125 0.00326
W5 -0.02546 0.07227 0.05084
W6 -0.00619 0.00189 -0.00334

S24 moved by -0.00005 -0.01500 -0.00001
F1 0.00004 0.00024 0.00049
F2 0.00074 -0.00062 0.00017
F3 -0.00007 0.00022 0.00022
F4 -0.00008 -0.00050 -0.00043
F5 -0.00058 0.00054 -0.00031
F6 0.00041 0.00009 0.00007
S1 -0.00066 0.00065 -0.00048
S2 -0.00026 -0.00022 0.00025
S3 0.00042 0.00025 0.00137
S4 0.00121 0.00040 -0.00010
S5 0.00060 0.00064 -0.00127
S6 -0.00005 -0.00078 0.00095
S7 -0.00049 0.00053 -0.00191
S8 0.00048 0.00026 -0.00102
S9 0.00178 -0.00288 0.00401
S10 0.00026 -0.00004 0.00141
S11 -0.00041 0.00175 -0.00104
S12 0.00069 -0.01431 -0.00457
S13 0.00002 0.00297 0.00151
S14 0.00136 -0.00421 0.00157
S15 -0.00116 0.00078 -0.00035
S16 -0.00046 -0.00136 0.00039
S17 -0.00008 -0.00113 -0.00043
S18 0.00122 -0.00127 -0.00032
S19 -0.00515 0.00372 0.00316
S20 -0.00141 -0.00264 -0.00134
S21 -0.00068 -0.01409 0.00158
S22 -0.00143 -0.00380 -0.00459
S23 0.00532 0.00386 -0.00131
S24 -0.00246 0.19669 0.00520
Sb1 -0.00051 -0.00012 0.00054
Sb2 -0.00057 -0.00011 -0.00085
Sb3 0.00030 -0.00008 0.00229
Sb4 0.00051 -0.00049 -0.00068
Sb5 -0.00034 0.00084 0.00201
Sb6 -0.00030 -0.00016 -0.00064
W1 -0.00014 -0.00238 -0.00038
W2 -0.00032 -0.01726 0.00001
W3 -0.02409 -0.06828 0.04828
W4 -0.00620 -0.00159 -0.00334
W5 0.02649 -0.07451 -0.05355
W6 0.00606 -0.00161 0.00345

S24 moved by 0.00202 0.00133 0.01480
F1 0.00020 0.00021 0.00021
F2 0.00073 -0.00071 0.00001
F3 -0.00024 0.00025 -0.00005
F4 0.00009 -0.00051 -0.00077
F5 -0.00061 0.00056 -0.00046
F6 0.00022 0.00015 -0.00029
S1 -0.00053 0.00065 -0.00057
S2 -0.00027 -0.00020 0.00013
S3 0.00042 0.00006 0.00094
S4 0.00116 0.00028 -0.00001
S5 0.00059 0.00077 -0.00145
S6 0.00000 -0.00083 0.00103
S7 -0.00049 0.00048 -0.00218
S8 0.00040 0.00047 -0.00153
S9 0.00179 -0.00256 0.00134
S10 -0.00001 0.00042 -0.00079
S11 -0.00053 0.00040 -0.00105
S12 0.00016 -0.00150 -0.00831
S13 -0.00021 -0.00021 0.03010
S14 0.00184 0.00335 -0.01320
S15 -0.00101 0.00226 0.00201
S16 -0.00048 -0.00141 0.00025
S17 0.00000 -0.00103 -0.00039
S18 0.00139 -0.00049 0.00072
S19 -0.00176 -0.00333 0.00163
S20 0.00255 0.00218 0.00157
S21 0.00087 0.00423 -0.00885
S22 0.00232 -0.00192 -0.01332
S23 -0.00289 0.00260 0.00240
S24 -0.02333 -0.01985 -0.23641
Sb1 -0.00049 -0.00002 0.00121
Sb2 -0.00044 0.00017 -0.00076
Sb3 0.00036 -0.00016 0.00253
Sb4 0.00046 -0.00044 -0.00028
Sb5 -0.00023 0.00010 0.00094
Sb6 -0.00020 -0.00016 0.00016
W1 -0.00005 0.00040 0.00211
W2 0.06192 0.00108 0.08289
W3 -0.01988 -0.03857 0.06839
W4 0.00133 0.00315 0.00587
W5 -0.02555 0.05255 0.07853
W6 0.00038 -0.00285 0.00573

S24 moved by -0.00202 -0.00133 -0.01480
F1 -0.00004 0.00026 0.00063
F2 0.00074 -0.00054 0.00024
F3 0.00002 0.00022 0.00038
F4 -0.00015 -0.00050 -0.00025
F5 -0.00057 0.00052 -0.00021
F6 0.00050 0.00005 0.00026
S1 -0.00074 0.00065 -0.00037
S2 -0.00027 -0.00025 0.00032
S3 0.00043 0.00010 0.00179
S4 0.00122 0.00050 -0.00021
S5 0.00062 0.00060 -0.00117
S6 -0.00067 -0.00120 0.00131
S7 -0.00050 0.00051 -0.00204
S8 0.00062 0.00051 -0.00036
S9 -0.00178 0.00143 0.00178
S10 0.00053 0.00043 0.00370
S11 -0.00037 0.00051 -0.00122
S12 -0.00073 0.00117 0.00541
S13 0.00035 -0.00002 -0.02863
S14 -0.00251 -0.00269 0.01102
S15 -0.00140 -0.00020 -0.00130
S16 -0.00042 -0.00133 0.00048
S17 0.00001 -0.00109 -0.00066
S18 0.00091 -0.00097 -0.00015
S19 0.00211 0.00329 -0.00001
S20 -0.00160 -0.00260 0.00076
S21 -0.00004 -0.00391 0.00668
S22 -0.00206 0.00340 0.00998
S23 0.00233 -0.00300 -0.00033
S24 0.02450 0.02085 0.24200
Sb1 -0.00053 -0.00020 0.00019
Sb2 -0.00074 -0.00003 -0.00105
Sb3 0.00027 -0.00003 0.00220
Sb4 0.00050 -0.00058 -0.00089
Sb5 -0.00019 0.00164 0.00193
Sb6 -0.00037 -0.00014 -0.00104
W1 -0.00019 -0.00039 -0.00283
W2 -0.06597 -0.00121 -0.08609
W3 0.02096 0.03979 -0.06991
W4 -0.00130 -0.00335 -0.00596
W5 0.02672 -0.05518 -0.08073
W6 -0.00022 0.00299 -0.00562

Sb1 moved by 0.01500 0.00000 -0.00002
F1 0.10055 0.01288 -0.10772
F2 0.01956 0.00699 -0.00064
F3 0.08443 -0.01218 0.08793
F4 -0.00458 0.00377 0.00483
F5 -0.00096 0.00106 -0.00014
F6 -0.00588 -0.00540 -0.00513
S1 -0.00283 0.00098 -0.00391
S2 -0.00012 -0.00030 0.00090
S3 0.00012 -0.00009 0.00146
S4 -0.00174 0.00098 0.00234
S5 0.00052 0.00110 -0.00071
S6 -0.00065 -0.00021 0.00027
S7 -0.00047 0.00016 -0.00236
S8 -0.00236 0.00036 -0.00094
S9 0.00002 -0.00053 0.00154
S10 0.00022 0.00041 0.00145
S11 -0.00044 0.00045 -0.00112
S12 -0.00031 -0.00021 -0.00149
S13 0.00005 -0.00011 0.00122
S14 -0.00034 0.00036 -0.00112
S15 -0.00155 0.00107 0.00039
S16 0.01226 -0.00016 0.00094
S17 -0.00184 -0.00145 -0.00034
S18 0.00171 -0.00038 0.00026
S19 0.00019 -0.00001 0.00090
S20 0.00046 -0.00024 0.00121
S21 0.00040 0.00021 -0.00111
S22 0.00013 0.00070 -0.00173
S23 -0.00029 -0.00025 0.00115
S24 -0.00006 0.00004 -0.00084
Sb1 -0.24125 -0.00288 0.02155
Sb2 0.00675 -0.00444 0.00184
Sb3 -0.00068 0.00050 0.00181
Sb4 -0.00214 -0.00029 -0.00126
Sb5 0.00013 0.00084 0.00168
Sb6 0.04120 -0.00347 -0.00235
W1 -0.00010 0.00004 -0.00038
W2 -0.00007 -0.00007 -0.00012
W3 0.00010 -0.00026 -0.00014
W4 -0.00006 -0.00009 -0.00006
W5 -0.00012 0.00005 -0.00006
W6 0.00000 0.00007 0.00003

Sb1 moved by -0.01500 0.00000 0.00002
F1 -0.09514 -0.01245 0.10088
F2 -0.01821 -0.00950 0.00095
F3 -0.08964 0.01300 -0.09475
F4 0.00469 -0.00495 -0.00583
F5 -0.00022 -0.00004 -0.00050
F6 0.00652 0.00551 0.00517
S1 0.00156 0.00027 0.00297
S2 -0.00044 -0.00018 -0.00039
S3 0.00073 0.00025 0.00125
S4 0.00417 -0.00025 -0.00260
S5 0.00075 0.00027 -0.00185
S6 -0.00004 -0.00180 0.00205
S7 -0.00055 0.00086 -0.00183
S8 0.00339 0.00061 -0.00096
S9 -0.00005 -0.00054 0.00160
S10 0.00031 0.00044 0.00143
S11 -0.00045 0.00045 -0.00116
S12 -0.00030 -0.00020 -0.00153
S13 0.00006 -0.00013 0.00122
S14 -0.00035 0.00035 -0.00119
S15 -0.00088 0.00095 0.00026
S16 -0.01287 -0.00243 -0.00031
S17 0.00187 -0.00067 -0.00072
S18 0.00059 -0.00110 0.00028
S19 0.00022 -0.00003 0.00075
S20 0.00045 -0.00023 0.00114
S21 0.00041 0.00020 -0.00115
S22 0.00016 0.00071 -0.00176
S23 -0.00027 -0.00018 0.00097
S24 -0.00007 0.00003 -0.00088
Sb1 0.23966 0.00381 -0.00510
Sb2 -0.00790 0.00448 -0.00360
Sb3 0.00138 -0.00079 0.00275
Sb4 0.00304 -0.00050 0.00012
Sb5 -0.00055 0.00092 0.00127
Sb6 -0.04180 0.00315 0.00114
W1 -0.00010 -0.00001 -0.00032
W2 0.00004 -0.00005 -0.00001
W3 0.00005 -0.00027 -0.00004
W4 -0.00006 -0.00013 0.00002
W5 -0.00017 0.00008 0.00016
W6 0.00000 0.00009 0.00010

Sb1 moved by 0.00005 0.01500 0.00001
F1 0.00050 0.02513 -0.00224
F2 0.00848 0.26859 -0.03102
F3 -0.00433 0.02617 -0.00813
F4 0.01049 -0.00197 -0.01184
F5 -0.00053 -0.00773 -0.00263
F6 -0.00692 -0.00284 -0.00768
S1 -0.00184 -0.00102 -0.00111
S2 -0.00127 -0.00165 -0.00225
S3 0.00040 0.00021 0.00267
S4 0.00317 0.00013 -0.00119
S5 -0.00167 -0.00300 -0.00242
S6 0.00050 -0.00255 0.00217
S7 -0.00155 0.00182 -0.00524
S8 0.00025 -0.00154 -0.00505
S9 0.00000 -0.00053 0.00158
S10 0.00031 0.00044 0.00152
S11 -0.00041 0.00043 -0.00112
S12 -0.00038 -0.00023 -0.00159
S13 0.00007 -0.00013 0.00119
S14 -0.00033 0.00037 -0.00112
S15 -0.00122 -0.00083 0.00115
S16 0.00294 0.00656 0.00683
S17 -0.00139 -0.00115 -0.00102
S18 0.00105 -0.00022 -0.00062
S19 0.00021 -0.00003 0.00079
S20 0.00046 -0.00025 0.00121
S21 0.00038 0.00026 -0.00107
S22 0.00010 0.00071 -0.00160
S23 -0.00029 -0.00029 0.00111
S24 -0.00004 0.00005 -0.00077
Sb1 -0.00504 -0.33837 0.03017
Sb2 -0.00186 0.00189 -0.00791
Sb3 0.00021 0.02352 0.00508
Sb4 0.00338 -0.00419 0.00299
Sb5 -0.00011 0.00580 0.00135
Sb6 -0.00351 0.00684 0.03839
W1 -0.00009 0.00003 -0.00040
W2 -0.00003 -0.00004 -0.00020
W3 0.00012 -0.00028 -0.00007
W4 -0.00005 -0.00016 0.00004
W5 -0.00017 0.00005 -0.00001
W6 -0.00003 0.00002 0.00009

Sb1 moved by -0.00005 -0.01500 -0.00001
F1 -0.00112 -0.02472 0.00411
F2 -0.00636 -0.24585 0.02974
F3 0.00482 -0.02583 0.00934
F4 -0.01066 0.00067 0.01105
F5 -0.00065 0.00877 0.00204
F6 0.00774 0.00284 0.00784
S1 0.00064 0.00235 0.00012
S2 0.00073 0.00120 0.00262
S3 0.00045 -0.00006 0.00007
S4 -0.00082 0.00071 0.00092
S5 0.00283 0.00440 -0.00028
S6 -0.00119 0.00056 0.00014
S7 0.00056 -0.00083 0.00104
S8 0.00078 0.00257 0.00323
S9 -0.00004 -0.00054 0.00155
S10 0.00023 0.00041 0.00136
S11 -0.00048 0.00047 -0.00117
S12 -0.00022 -0.00018 -0.00143
S13 0.00004 -0.00011 0.00126
S14 -0.00036 0.00035 -0.00119
S15 -0.00122 0.00285 -0.00050
S16 -0.00390 -0.00941 -0.00600
S17 0.00142 -0.00100 0.00002
S18 0.00126 -0.00125 0.00118
S19 0.00020 0.00000 0.00085
S20 0.00044 -0.00023 0.00113
S21 0.00042 0.00015 -0.00119
S22 0.00019 0.00069 -0.00189
S23 -0.00026 -0.00014 0.00099
S24 -0.00008 0.00003 -0.00095
Sb1 0.00341 0.31477 -0.02900
Sb2 0.00067 -0.00193 0.00618
Sb3 0.00043 -0.02381 -0.00030
Sb4 -0.00238 0.00304 -0.00413
Sb5 -0.00028 -0.00405 0.00153
Sb6 0.00298 -0.00671 -0.04004
W1 -0.00010 -0.00001 -0.00030
W2 0.00000 -0.00008 0.00008
W3 0.00003 -0.00026 -0.00011
W4 -0.00007 -0.00007 -0.00006
W5 -0.00013 0.00009 0.00011
W6 0.00003 0.00014 0.00006

Sb1 moved by 0.00202 0.00133 0.01480
F1 -0.08653 -0.01378 0.13568
F2 0.00317 0.00726 0.02420
F3 0.10131 -0.01850 0.15052
F4 -0.00997 0.00251 0.01664
F5 -0.00096 -0.00894 0.00620
F6 0.00807 0.00009 0.01506
S1 -0.00338 -0.00224 0.00317
S2 -0.00078 -0.00161 0.00261
S3 0.00034 0.00011 0.00150
S4 0.00117 -0.00439 0.00663
S5 0.00067 -0.00400 0.00089
S6 -0.00017 0.00121 -0.00190
S7 -0.00012 0.00161 -0.00156
S8 0.00028 -0.00041 -0.00483
S9 0.00010 -0.00059 0.00177
S10 -0.00002 0.00030 0.00165
S11 -0.00021 0.00040 -0.00060
S12 -0.00057 -0.00026 -0.00120
S13 0.00023 -0.00017 0.00181
S14 -0.00020 0.00041 -0.00059
S15 -0.00216 -0.00021 0.00170
S16 0.00144 -0.00255 -0.01196
S17 0.00032 -0.00081 -0.00208
S18 0.00225 -0.00091 -0.00014
S19 0.00015 0.00021 0.00133
S20 0.00065 -0.00032 0.00173
S21 0.00019 0.00015 -0.00040
S22 0.00028 0.00067 -0.00169
S23 -0.00054 -0.00018 0.00186
S24 -0.00002 0.00022 -0.00036
Sb1 -0.01875 0.00015 -0.32922
Sb2 0.00105 -0.01231 0.00483
Sb3 0.00014 0.00422 -0.00843
Sb4 0.00005 0.01036 0.00513
Sb5 -0.00041 0.00344 0.00721
Sb6 0.00330 0.03909 -0.02168
W1 -0.00032 0.00018 -0.00112
W2 -0.00017 -0.00002 -0.00098
W3 0.00007 -0.00024 -0.00091
W4 0.00005 0.00000 -0.00097
W5 -0.00016 -0.00007 -0.00086
W6 0.00016 -0.00006 -0.00062

Sb1 moved by -0.00202 -0.00133 -0.01480
F1 0.09319 0.01459 -0.14003
F2 -0.00179 -0.00998 -0.02397
F3 -0.11123 0.02003 -0.15938
F4 0.01005 -0.00362 -0.01764
F5 -0.00023 0.00990 -0.00687
F6 -0.00750 -0.00008 -0.01509
S1 0.00208 0.00345 -0.00399
S2 0.00023 0.00116 -0.00215
S3 0.00051 0.00005 0.00119
S4 0.00120 0.00517 -0.00678
S5 0.00051 0.00528 -0.00347
S6 -0.00051 -0.00322 0.00420
S7 -0.00086 -0.00059 -0.00261
S8 0.00074 0.00141 0.00296
S9 -0.00014 -0.00048 0.00135
S10 0.00055 0.00055 0.00122
S11 -0.00068 0.00050 -0.00168
S12 -0.00003 -0.00014 -0.00181
S13 -0.00012 -0.00007 0.00062
S14 -0.00049 0.00031 -0.00171
S15 -0.00025 0.00224 -0.00104
S16 -0.00234 -0.00022 0.01270
S17 -0.00029 -0.00135 0.00107
S18 0.00003 -0.00057 0.00067
S19 0.00026 -0.00024 0.00030
S20 0.00025 -0.00015 0.00061
S21 0.00062 0.00025 -0.00185
S22 0.00001 0.00073 -0.00180
S23 -0.00001 -0.00024 0.00024
S24 -0.00010 -0.00014 -0.00135
Sb1 0.02117 0.00010 0.34448
Sb2 -0.00225 0.01242 -0.00652
Sb3 0.00050 -0.00444 0.01293
Sb4 0.00093 -0.01130 -0.00627
Sb5 0.00001 -0.00169 -0.00433
Sb6 -0.00393 -0.03925 0.02115
W1 0.00012 -0.00016 0.00042
W2 0.00014 -0.00010 0.00086
W3 0.00008 -0.00030 0.00072
W4 -0.00017 -0.00023 0.00094
W5 -0.00014 0.00021 0.00097
W6 -0.00016 0.00021 0.00077

Sb2 moved by 0.01500 0.00000 -0.00002
F1 -0.00301 -0.00154 0.00368
F2 -0.00113 0.00011 -0.00036
F3 -0.00013 0.00114 -0.00302
F4 -0.00042 -0.00085 -0.00034
F5 -0.00036 0.00192 -0.00026
F6 0.00079 0.00039 -0.00007
S1 -0.00059 0.00053 -0.00042
S2 0.00002 -0.00006 0.00048
S3 0.01090 -0.00076 -0.01353
S4 0.00120 0.00041 -0.00006
S5 0.00059 0.00086 -0.00160
S6 0.00386 -0.00443 0.00399
S7 -0.00037 0.00061 -0.00243
S8 -0.00008 0.00133 -0.00090
S9 -0.00003 -0.00054 0.00151
S10 0.00029 0.00044 0.00145
S11 -0.00038 0.00042 -0.00095
S12 -0.00030 -0.00021 -0.00124
S13 0.00005 -0.00013 0.00126
S14 -0.00035 0.00039 -0.00129
S15 0.00070 -0.00235 -0.00178
S16 -0.00085 -0.00148 0.00012
S17 0.06742 0.01310 0.00784
S18 0.00115 -0.00272 0.00519
S19 0.00023 -0.00001 0.00082
S20 0.00044 -0.00024 0.00119
S21 0.00056 -0.00012 -0.00148
S22 -0.00006 0.00067 -0.00192
S23 -0.00026 -0.00023 0.00104
S24 0.00002 0.00002 -0.00071
Sb1 0.00676 -0.00144 0.00152
Sb2 -0.09868 -0.00970 0.00827
Sb3 -0.00001 0.00003 0.00379
Sb4 0.00064 -0.00042 -0.00053
Sb5 0.01291 0.00557 -0.00854
Sb6 -0.00129 -0.00027 -0.00039
W1 -0.00021 -0.00021 -0.00012
W2 -0.00010 -0.00010 0.00007
W3 -0.00001 -0.00016 -0.00033
W4 -0.00006 0.00001 0.00025
W5 -0.00003 0.00007 -0.00021
W6 0.00019 -0.00007 0.00004

Sb2 moved by -0.01500 0.00000 0.00002
F1 0.00317 0.00206 -0.00291
F2 0.00264 -0.00131 0.00055
F3 0.00006 -0.00081 0.00343
F4 0.00035 -0.00014 -0.00069
F5 -0.00079 -0.00080 -0.00040
F6 -0.00008 -0.00019 0.00002
S1 -0.00067 0.00077 -0.00052
S2 -0.00056 -0.00039 -0.00003
S3 -0.01023 0.00100 0.01630
S4 0.00118 0.00037 -0.00015
S5 0.00061 0.00051 -0.00103
S6 -0.00415 0.00229 -0.00161
S7 -0.00062 0.00038 -0.00180
S8 0.00109 -0.00038 -0.00095
S9 -0.00001 -0.00053 0.00162
S10 0.00025 0.00041 0.00143
S11 -0.00051 0.00048 -0.00134
S12 -0.00030 -0.00020 -0.00177
S13 0.00006 -0.00011 0.00118
S14 -0.00034 0.00033 -0.00102
S15 -0.00315 0.00428 0.00244
S16 -0.00005 -0.00126 0.00060
S17 -0.06046 -0.01336 -0.00857
S18 0.00115 0.00127 -0.00471
S19 0.00019 -0.00003 0.00082
S20 0.00046 -0.00024 0.00115
S21 0.00025 0.00052 -0.00077
S22 0.00034 0.00073 -0.00157
S23 -0.00029 -0.00020 0.00106
S24 -0.00013 0.00005 -0.00100
Sb1 -0.00789 0.00113 -0.00004
Sb2 0.08988 0.00778 -0.01014
Sb3 0.00062 -0.00021 0.00100
Sb4 0.00033 -0.00058 -0.00063
Sb5 -0.01293 -0.00343 0.01100
Sb6 0.00074 -0.00006 -0.00046
W1 0.00001 0.00023 -0.00057
W2 0.00007 -0.00002 -0.00019
W3 0.00017 -0.00038 0.00014
W4 -0.00006 -0.00024 -0.00027
W5 -0.00026 0.00006 0.00031
W6 -0.00019 0.00023 0.00012

Sb2 moved by 0.00005 0.01500 0.00001
F1 -0.00016 -0.00159 0.00355
F2 0.00102 0.00214 0.00047
F3 0.00320 -0.00297 0.00781
F4 0.00166 -0.00293 -0.00204
F5 -0.00029 -0.01017 -0.00080
F6 -0.00131 -0.00203 -0.00165
S1 -0.00055 0.00047 -0.00016
S2 -0.00002 0.00029 0.00046
S3 -0.00299 0.00944 0.03449
S4 0.00109 0.00086 -0.00032
S5 0.00042 0.00126 -0.00172
S6 0.00137 0.05531 -0.05331
S7 -0.00046 0.00051 -0.00246
S8 0.00061 -0.00441 -0.00441
S9 -0.00001 -0.00055 0.00136
S10 0.00027 0.00047 0.00134
S11 -0.00051 0.00016 -0.00129
S12 -0.00025 -0.00030 -0.00162
S13 0.00002 -0.00015 0.00126
S14 -0.00026 0.00059 -0.00101
S15 -0.00068 0.00182 -0.00010
S16 0.00001 -0.00102 0.00162
S17 0.01600 0.01401 -0.00160
S18 -0.00013 0.01517 0.00099
S19 0.00021 -0.00006 0.00074
S20 0.00044 -0.00020 0.00121
S21 0.00034 0.00000 -0.00096
S22 0.00010 0.00060 -0.00144
S23 -0.00022 -0.00024 0.00118
S24 -0.00008 0.00022 -0.00077
Sb1 -0.00491 0.00184 -0.01128
Sb2 -0.00959 -0.10908 0.02273
Sb3 0.00045 -0.00074 0.00445
Sb4 0.00057 -0.00179 -0.00069
Sb5 -0.00558 0.00972 0.00258
Sb6 0.00036 0.02369 0.00168
W1 -0.00009 -0.00029 -0.00011
W2 0.00019 0.00024 0.00002
W3 0.00012 -0.00003 -0.00037
W4 -0.00016 -0.00055 -0.00025
W5 -0.00040 0.00013 -0.00017
W6 0.00019 0.00018 0.00061

Sb2 moved by -0.00005 -0.01500 -0.00001
F1 0.00031 0.00199 -0.00273
F2 0.00045 -0.00346 -0.00021
F3 -0.00345 0.00334 -0.00758
F4 -0.00170 0.00191 0.00101
F5 -0.00088 0.01126 0.00019
F6 0.00200 0.00223 0.00159
S1 -0.00072 0.00083 -0.00079
S2 -0.00052 -0.00074 0.00000
S3 0.00396 -0.00960 -0.03290
S4 0.00129 -0.00009 0.00011
S5 0.00078 0.00010 -0.00091
S6 -0.00255 -0.05537 0.05286
S7 -0.00053 0.00049 -0.00177
S8 0.00042 0.00540 0.00256
S9 -0.00003 -0.00052 0.00177
S10 0.00026 0.00038 0.00154
S11 -0.00038 0.00074 -0.00099
S12 -0.00035 -0.00011 -0.00140
S13 0.00009 -0.00009 0.00119
S14 -0.00043 0.00013 -0.00130
S15 -0.00169 0.00023 0.00074
S16 -0.00092 -0.00174 -0.00092
S17 -0.01579 -0.01641 0.00054
S18 0.00238 -0.01688 -0.00059
S19 0.00021 0.00002 0.00090
S20 0.00047 -0.00027 0.00113
S21 0.00046 0.00040 -0.00128
S22 0.00019 0.00080 -0.00206
S23 -0.00033 -0.00019 0.00093
S24 -0.00004 -0.00014 -0.00095
Sb1 0.00397 -0.00200 0.01289
Sb2 0.00848 0.10804 -0.02057
Sb3 0.00019 0.00053 0.00030
Sb4 0.00039 0.00079 -0.00045
Sb5 0.00524 -0.00801 0.00027
Sb6 -0.00095 -0.02376 -0.00256
W1 -0.00011 0.00031 -0.00059
W2 -0.00022 -0.00036 -0.00014
W3 0.00004 -0.00051 0.00018
W4 0.00003 0.00033 0.00022
W5 0.00011 0.00001 0.00027
W6 -0.00019 -0.00002 -0.00047

Sb2 moved by 0.00202 0.00133 0.01480
F1 0.00043 0.00309 0.00095
F2 -0.00011 0.00097 -0.00127
F3 -0.00258 0.00485 -0.00134
F4 -0.00144 -0.00053 0.00212
F5 -0.00020 -0.00549 0.00280
F6 0.00168 -0.00022 0.00256
S1 -0.00091 0.00042 -0.00090
S2 -0.00069 0.00028 -0.00151
S3 -0.00853 0.01812 0.09427
S4 0.00156 0.00008 0.00020
S5 0.00059 0.00069 -0.00179
S6 -0.00763 -0.04610 0.06184
S7 -0.00068 0.00052 -0.00305
S8 -0.00075 0.00110 0.00225
S9 0.00010 -0.00054 0.00152
S10 0.00018 0.00035 0.00156
S11 0.00007 0.00026 -0.00074
S12 -0.00061 -0.00019 -0.00110
S13 0.00014 -0.00013 0.00143
S14 -0.00019 0.00042 -0.00090
S15 0.00285 -0.00012 0.00106
S16 -0.00071 -0.00135 -0.00061
S17 0.01288 -0.00212 0.01834
S18 -0.00355 0.01299 -0.00886
S19 0.00015 0.00006 0.00097
S20 0.00054 -0.00024 0.00143
S21 -0.00002 0.00068 -0.00067
S22 0.00031 0.00049 -0.00138
S23 -0.00036 -0.00022 0.00137
S24 -0.00007 0.00000 -0.00068
Sb1 0.00279 -0.00711 0.00565
Sb2 -0.00522 0.01078 -0.15906
Sb3 0.00167 0.00191 0.00348
Sb4 0.00005 -0.00145 0.00212
Sb5 0.00947 0.00339 -0.00893
Sb6 -0.00083 0.00475 -0.01104
W1 -0.00004 -0.00010 -0.00049
W2 -0.00006 0.00001 -0.00027
W3 0.00016 -0.00031 -0.00030
W4 -0.00012 -0.00022 -0.00049
W5 -0.00018 0.00013 -0.00024
W6 -0.00015 0.00011 -0.00030

Sb2 moved by -0.00202 -0.00133 -0.01480
F1 -0.00028 -0.00264 -0.00005
F2 0.00157 -0.00219 0.00154
F3 0.00237 -0.00439 0.00171
F4 0.00139 -0.00048 -0.00315
F5 -0.00098 0.00660 -0.00343
F6 -0.00096 0.00041 -0.00259
S1 -0.00036 0.00088 -0.00004
S2 0.00015 -0.00072 0.00193
S3 0.01003 -0.02051 -0.09568
S4 0.00082 0.00070 -0.00041
S5 0.00061 0.00068 -0.00083
S6 0.00652 0.04664 -0.06152
S7 -0.00032 0.00048 -0.00118
S8 0.00180 -0.00009 -0.00410
S9 -0.00014 -0.00053 0.00161
S10 0.00036 0.00050 0.00132
S11 -0.00095 0.00064 -0.00155
S12 0.00000 -0.00022 -0.00192
S13 -0.00003 -0.00010 0.00101
S14 -0.00050 0.00029 -0.00141
S15 -0.00535 0.00217 -0.00040
S16 -0.00019 -0.00139 0.00133
S17 -0.01292 -0.00007 -0.01965
S18 0.00590 -0.01456 0.00943
S19 0.00026 -0.00010 0.00067
S20 0.00036 -0.00023 0.00092
S21 0.00083 -0.00028 -0.00159
S22 -0.00002 0.00091 -0.00213
S23 -0.00019 -0.00020 0.00074
S24 -0.00005 0.00007 -0.00104
Sb1 -0.00377 0.00683 -0.00429
Sb2 0.00387 -0.01047 0.16334
Sb3 -0.00101 -0.00208 0.00126
Sb4 0.00091 0.00041 -0.00326
Sb5 -0.00990 -0.00175 0.01195
Sb6 0.00025 -0.00503 0.01017
W1 -0.00016 0.00012 -0.00021
W2 0.00003 -0.00014 0.00014
W3 -0.00001 -0.00023 0.00011
W4 -0.00001 0.00000 0.00046
W5 -0.00011 0.00001 0.00035
W6 0.00016 0.00006 0.00045

Sb3 moved by 0.01500 0.00000 -0.00002
F1 -0.00030 -0.00013 0.00061
F2 0.00092 0.00069 0.00019
F3 0.00033 0.00053 0.00013
F4 -0.00319 -0.00235 0.00287
F5 -0.00250 0.00122 -0.00076
F6 0.00019 0.00116 -0.00338
S1 -0.00063 -0.00145 0.00457
S2 0.06001 0.01206 0.00847
S3 0.00055 0.00019 0.00104
S4 0.00324 -0.00291 -0.00224
S5 0.00438 -0.00247 0.00127
S6 -0.00035 -0.00085 0.00089
S7 0.01030 -0.00028 -0.01704
S8 0.00010 0.00038 -0.00118
S9 -0.00026 -0.00052 0.00147
S10 0.00030 0.00050 0.00173
S11 -0.00044 0.00045 -0.00113
S12 -0.00030 -0.00022 -0.00149
S13 0.00008 -0.00010 0.00114
S14 -0.00034 0.00035 -0.00113
S15 -0.00120 0.00103 0.00037
S16 -0.00104 -0.00051 0.00040
S17 0.00030 -0.00090 -0.00028
S18 0.00119 -0.00086 0.00032
S19 0.00019 -0.00007 0.00092
S20 0.00061 -0.00033 0.00133
S21 0.00038 0.00019 -0.00112
S22 0.00015 0.00069 -0.00181
S23 -0.00028 -0.00049 0.00060
S24 -0.00007 0.00005 -0.00082
Sb1 -0.00155 -0.00021 0.00069
Sb2 -0.00090 0.00019 0.00047
Sb3 -0.09037 -0.00786 0.01175
Sb4 0.01342 0.00375 -0.01013
Sb5 -0.00006 0.00096 0.00150
Sb6 0.00728 -0.00142 0.00037
W1 -0.00008 0.00011 -0.00039
W2 0.00009 0.00005 -0.00029
W3 0.00007 -0.00033 -0.00026
W4 0.00015 -0.00034 0.00017
W5 -0.00034 -0.00002 -0.00007
W6 -0.00008 0.00008 0.00029

Sb3 moved by -0.01500 0.00000 0.00002
F1 0.00048 0.00059 0.00023
F2 0.00052 -0.00199 0.00005
F3 -0.00055 -0.00006 0.00019
F4 0.00313 0.00129 -0.00384
F5 0.00128 -0.00020 0.00014
F6 0.00037 -0.00082 0.00325
S1 -0.00063 0.00272 -0.00544
S2 -0.06748 -0.01436 -0.00839
S3 0.00029 -0.00003 0.00169
S4 -0.00084 0.00377 0.00200
S5 -0.00355 0.00394 -0.00393
S6 -0.00033 -0.00119 0.00146
S7 -0.01111 0.00121 0.01276
S8 0.00091 0.00060 -0.00069
S9 0.00023 -0.00054 0.00166
S10 0.00023 0.00035 0.00114
S11 -0.00045 0.00045 -0.00116
S12 -0.00030 -0.00019 -0.00154
S13 0.00003 -0.00014 0.00129
S14 -0.00035 0.00036 -0.00118
S15 -0.00122 0.00099 0.00028
S16 0.00016 -0.00222 0.00029
S17 -0.00028 -0.00122 -0.00080
S18 0.00111 -0.00062 0.00023
S19 0.00022 0.00003 0.00072
S20 0.00029 -0.00013 0.00100
S21 0.00043 0.00021 -0.00114
S22 0.00015 0.00071 -0.00168
S23 -0.00027 0.00005 0.00151
S24 -0.00005 0.00002 -0.00090
Sb1 0.00051 0.00001 0.00073
Sb2 -0.00026 -0.00006 -0.00232
Sb3 0.09860 0.00972 -0.00693
Sb4 -0.01286 -0.00514 0.00943
Sb5 -0.00036 0.00080 0.00140
Sb6 -0.00773 0.00121 -0.00128
W1 -0.00012 -0.00009 -0.00030
W2 -0.00013 -0.00018 0.00017
W3 0.00008 -0.00020 0.00009
W4 -0.00027 0.00012 -0.00021
W5 0.00005 0.00016 0.00019
W6 0.00008 0.00008 -0.00015

Sb3 moved by 0.00005 0.01500 0.00001
F1 0.00178 -0.00220 -0.00113
F2 0.00103 -0.01131 -0.00032
F3 -0.00178 -0.00193 -0.00148
F4 -0.00026 -0.00223 0.00265
F5 -0.00030 0.00344 -0.00001
F6 0.00383 -0.00297 0.00792
S1 -0.00196 0.01660 0.00069
S2 0.01561 0.01516 -0.00075
S3 0.00046 0.00008 0.00102
S4 0.00175 0.00117 -0.00064
S5 0.00302 0.05511 -0.05285
S6 -0.00052 -0.00044 0.00078
S7 -0.00403 0.00999 0.03165
S8 0.00100 0.00087 0.00037
S9 -0.00007 -0.00064 0.00185
S10 0.00012 0.00028 0.00141
S11 -0.00047 0.00049 -0.00110
S12 -0.00029 -0.00015 -0.00155
S13 0.00011 0.00002 0.00139
S14 -0.00035 0.00033 -0.00115
S15 -0.00131 0.00151 0.00011
S16 -0.00038 -0.00637 -0.00312
S17 0.00025 -0.00054 -0.00032
S18 0.00123 -0.00094 0.00062
S19 0.00019 0.00013 0.00081
S20 0.00057 -0.00028 0.00115
S21 0.00041 0.00018 -0.00100
S22 0.00019 0.00071 -0.00196
S23 -0.00024 -0.00023 0.00117
S24 -0.00007 0.00002 -0.00092
Sb1 0.00015 0.02344 0.00290
Sb2 -0.00047 -0.00056 0.00116
Sb3 -0.00880 -0.10804 0.02206
Sb4 -0.00507 0.00834 0.00068
Sb5 -0.00010 -0.00044 0.00128
Sb6 -0.00495 0.00179 -0.01290
W1 -0.00006 -0.00037 -0.00063
W2 0.00004 0.00016 -0.00001
W3 -0.00001 0.00002 0.00002
W4 -0.00014 -0.00051 0.00038
W5 -0.00039 0.00009 0.00012
W6 0.00028 0.00023 -0.00033

Sb3 moved by -0.00005 -0.01500 -0.00001
F1 -0.00162 0.00268 0.00197
F2 0.00042 0.01004 0.00051
F3 0.00158 0.00240 0.00180
F4 0.00022 0.00130 -0.00367
F5 -0.00088 -0.00231 -0.00068
F6 -0.00309 0.00328 -0.00788
S1 0.00073 -0.01508 -0.00148
S2 -0.01635 -0.01533 0.00119
S3 0.00039 0.00008 0.00170
S4 0.00058 -0.00042 0.00042
S5 -0.00132 -0.05574 0.05304
S6 -0.00016 -0.00160 0.00157
S7 0.00292 -0.00869 -0.03477
S8 0.00004 0.00012 -0.00223
S9 0.00003 -0.00043 0.00128
S10 0.00042 0.00057 0.00146
S11 -0.00042 0.00042 -0.00120
S12 -0.00031 -0.00025 -0.00148
S13 0.00000 -0.00026 0.00104
S14 -0.00034 0.00039 -0.00116
S15 -0.00111 0.00052 0.00053
S16 -0.00052 0.00360 0.00380
S17 -0.00024 -0.00157 -0.00076
S18 0.00107 -0.00054 -0.00006
S19 0.00022 -0.00017 0.00083
S20 0.00033 -0.00019 0.00119
S21 0.00040 0.00023 -0.00126
S22 0.00010 0.00069 -0.00154
S23 -0.00030 -0.00019 0.00093
S24 -0.00005 0.00005 -0.00080
Sb1 -0.00115 -0.02389 -0.00144
Sb2 -0.00071 0.00071 -0.00298
Sb3 0.00937 0.10907 -0.02125
Sb4 0.00596 -0.00930 -0.00178
Sb5 -0.00030 0.00218 0.00161
Sb6 0.00429 -0.00216 0.01185
W1 -0.00014 0.00040 -0.00005
W2 -0.00007 -0.00028 -0.00010
W3 0.00017 -0.00056 -0.00020
W4 0.00002 0.00028 -0.00041
W5 0.00010 0.00004 0.00000
W6 -0.00028 -0.00007 0.00047

Sb3 moved by 0.00202 0.00133 0.01480
F1 -0.00134 0.00023 0.00306
F2 0.00113 -0.00662 0.00327
F3 0.00122 -0.00004 0.00273
F4 0.00034 0.00240 -0.00006
F5 -0.00143 0.00205 -0.00174
F6 -0.00222 0.00480 -0.00167
S1 -0.00553 0.01473 -0.00926
S2 0.01283 -0.00107 0.01945
S3 0.00025 0.00008 0.00038
S4 0.00554 -0.00087 0.00062
S5 -0.00638 -0.04683 0.06073
S6 -0.00035 -0.00101 0.00070
S7 -0.01023 0.02026 0.09483
S8 0.00024 0.00047 -0.00193
S9 0.00004 -0.00078 0.00197
S10 0.00008 0.00050 0.00181
S11 -0.00037 0.00045 -0.00090
S12 -0.00039 -0.00023 -0.00142
S13 0.00010 -0.00012 0.00145
S14 -0.00027 0.00037 -0.00095
S15 -0.00085 0.00069 0.00060
S16 -0.00179 -0.00069 0.00351
S17 -0.00041 -0.00058 -0.00223
S18 0.00088 -0.00097 -0.00019
S19 0.00025 -0.00002 0.00100
S20 0.00078 -0.00030 0.00147
S21 0.00028 0.00016 -0.00081
S22 0.00024 0.00068 -0.00178
S23 -0.00069 0.00020 0.00155
S24 -0.00005 0.00012 -0.00071
Sb1 -0.00106 0.00462 -0.00994
Sb2 0.00074 0.00206 0.00021
Sb3 -0.00402 0.01044 -0.16151
Sb4 0.01022 0.00214 -0.01128
Sb5 -0.00063 -0.00001 0.00418
Sb6 0.00309 -0.00715 0.00473
W1 -0.00015 0.00000 -0.00063
W2 -0.00010 -0.00003 -0.00025
W3 0.00004 -0.00017 -0.00037
W4 -0.00020 -0.00016 -0.00049
W5 0.00003 0.00011 -0.00002
W6 0.00012 0.00011 -0.00015

Sb3 moved by -0.00202 -0.00133 -0.01480
F1 0.00151 0.00024 -0.00224
F2 0.00034 0.00533 -0.00307
F3 -0.00144 0.00051 -0.00244
F4 -0.00038 -0.00338 -0.00103
F5 0.00026 -0.00101 0.00105
F6 0.00292 -0.00459 0.00156
S1 0.00421 -0.01333 0.00829
S2 -0.01333 0.00070 -0.01875
S3 0.00060 0.00008 0.00234
S4 -0.00308 0.00161 -0.00085
S5 0.00800 0.04565 -0.06137
S6 -0.00033 -0.00103 0.00164
S7 0.00857 -0.01674 -0.09492
S8 0.00079 0.00050 0.00004
S9 -0.00008 -0.00029 0.00118
S10 0.00046 0.00035 0.00106
S11 -0.00052 0.00045 -0.00139
S12 -0.00021 -0.00017 -0.00161
S13 0.00001 -0.00012 0.00098
S14 -0.00042 0.00034 -0.00136
S15 -0.00158 0.00133 0.00005
S16 0.00087 -0.00210 -0.00282
S17 0.00043 -0.00155 0.00118
S18 0.00142 -0.00051 0.00073
S19 0.00017 -0.00001 0.00064
S20 0.00012 -0.00017 0.00086
S21 0.00053 0.00024 -0.00145
S22 0.00005 0.00072 -0.00172
S23 0.00013 -0.00063 0.00056
S24 -0.00007 -0.00004 -0.00101
Sb1 0.00005 -0.00487 0.01139
Sb2 -0.00194 -0.00194 -0.00201
Sb3 0.00486 -0.01080 0.16018
Sb4 -0.00924 -0.00304 0.01001
Sb5 0.00022 0.00179 -0.00130
Sb6 -0.00370 0.00690 -0.00552
W1 -0.00005 0.00002 -0.00007
W2 0.00006 -0.00009 0.00013
W3 0.00012 -0.00036 0.00019
W4 0.00008 -0.00006 0.00045
W5 -0.00032 0.00003 0.00013
W6 -0.00011 0.00005 0.00030

Sb4 moved by 0.01500 0.00000 -0.00002
F1 0.00082 0.00033 0.00045
F2 -0.00045 -0.00268 -0.00175
F3 0.00055 -0.00021 0.00145
F4 0.00084 0.00008 -0.00059
F5 -0.00072 -0.00014 0.00066
F6 -0.00037 0.00113 -0.00058
S1 -0.00153 0.00207 -0.00032
S2 0.00246 0.00352 -0.00505
S3 0.00038 0.00004 0.00149
S4 0.00218 0.00146 -0.00023
S5 0.06278 0.00003 -0.00280
S6 -0.00033 -0.00109 0.00132
S7 -0.00031 -0.00278 -0.00394
S8 0.00050 0.00051 -0.00084
S9 0.00085 -0.00034 0.00022
S10 -0.00002 0.00053 0.00214
S11 -0.00041 0.00045 -0.00119
S12 -0.00035 -0.00018 -0.00147
S13 0.00011 -0.00016 0.00118
S14 -0.00028 0.00036 -0.00122
S15 -0.00119 0.00103 0.00029
S16 0.00910 0.00272 0.00738
S17 -0.00004 -0.00111 -0.00058
S18 0.00114 -0.00071 0.00029
S19 0.00000 0.00011 0.00081
S20 0.00052 -0.00024 0.00109
S21 0.00038 0.00020 -0.00110
S22 0.00022 0.00069 -0.00174
S23 -0.00033 -0.00023 0.00109
S24 -0.00012 0.00001 -0.00087
Sb1 -0.00309 0.00272 0.00035
Sb2 -0.00044 0.00016 -0.00136
Sb3 0.01327 -0.00547 0.01075
Sb4 -0.08577 -0.00345 -0.00574
Sb5 -0.00026 0.00083 0.00135
Sb6 0.00006 -0.00005 -0.00070
W1 -0.00060 -0.00008 0.00005
W2 0.00020 -0.00025 -0.00020
W3 -0.00030 -0.00003 0.00036
W4 0.00028 0.00018 -0.00037
W5 -0.00030 -0.00004 0.00017
W6 0.00057 0.00006 -0.00023

Sb4 moved by -0.01500 0.00000 0.00002
F1 -0.00068 0.00014 0.00036
F2 0.00192 0.00151 0.00206
F3 -0.00075 0.00068 -0.00115
F4 -0.00093 -0.00112 -0.00045
F5 -0.00047 0.00122 -0.00135
F6 0.00114 -0.00098 0.00056
S1 0.00024 -0.00081 -0.00063
S2 -0.00361 -0.00423 0.00579
S3 0.00047 0.00012 0.00122
S4 0.00020 -0.00065 -0.00001
S5 -0.07046 0.00250 -0.00016
S6 -0.00035 -0.00094 0.00102
S7 -0.00067 0.00383 -0.00024
S8 0.00053 0.00046 -0.00105
S9 -0.00092 -0.00073 0.00298
S10 0.00055 0.00031 0.00073
S11 -0.00048 0.00046 -0.00110
S12 -0.00025 -0.00023 -0.00155
S13 0.00000 -0.00008 0.00125
S14 -0.00041 0.00035 -0.00109
S15 -0.00123 0.00099 0.00036
S16 -0.00993 -0.00541 -0.00672
S17 0.00006 -0.00101 -0.00049
S18 0.00116 -0.00078 0.00026
S19 0.00041 -0.00015 0.00083
S20 0.00038 -0.00024 0.00125
S21 0.00043 0.00020 -0.00116
S22 0.00007 0.00071 -0.00176
S23 -0.00021 -0.00020 0.00102
S24 0.00000 0.00006 -0.00085
Sb1 0.00209 -0.00305 0.00108
Sb2 -0.00075 -0.00003 -0.00042
Sb3 -0.01304 0.00566 -0.00640
Sb4 0.09660 0.00113 0.00495
Sb5 -0.00015 0.00093 0.00157
Sb6 -0.00065 -0.00024 -0.00014
W1 0.00039 0.00009 -0.00076
W2 -0.00023 0.00013 0.00009
W3 0.00044 -0.00050 -0.00055
W4 -0.00040 -0.00040 0.00035
W5 0.00001 0.00018 -0.00007
W6 -0.00056 0.00009 0.00042

Sb4 moved by 0.00005 0.01500 0.00001
F1 0.00191 0.00048 -0.00311
F2 0.00014 0.00431 0.00010
F3 -0.00196 0.00100 -0.00394
F4 0.00046 -0.00331 -0.00144
F5 -0.00049 -0.00202 0.00034
F6 0.00019 -0.00279 -0.00061
S1 -0.00212 0.00312 -0.00043
S2 -0.00020 0.05199 -0.06688
S3 0.00036 0.00002 0.00190
S4 0.00164 0.00945 -0.01208
S5 -0.00272 0.00884 -0.00401
S6 -0.00028 -0.00104 0.00118
S7 -0.00021 -0.00270 -0.00598
S8 0.00047 0.00033 -0.00141
S9 0.00058 -0.00066 0.00059
S10 0.00079 0.00053 0.00269
S11 -0.00040 0.00049 -0.00115
S12 -0.00032 -0.00019 -0.00160
S13 0.00007 -0.00001 0.00127
S14 -0.00037 0.00039 -0.00111
S15 -0.00133 0.00090 0.00044
S16 0.00078 0.04424 0.05447
S17 0.00011 -0.00117 -0.00028
S18 0.00125 -0.00058 0.00018
S19 -0.00015 0.00005 0.00035
S20 0.00067 -0.00030 0.00101
S21 0.00039 0.00026 -0.00118
S22 0.00014 0.00067 -0.00175
S23 -0.00027 -0.00013 0.00097
S24 -0.00008 0.00002 -0.00079
Sb1 -0.00040 -0.00371 0.01195
Sb2 -0.00051 -0.00122 -0.00173
Sb3 0.00476 0.00861 0.00358
Sb4 -0.00244 -0.12167 0.02542
Sb5 -0.00026 0.00140 0.00144
Sb6 -0.00033 0.00478 0.00170
W1 0.00002 -0.00012 -0.00020
W2 0.00018 -0.00001 -0.00040
W3 0.00017 -0.00051 -0.00003
W4 -0.00026 -0.00017 0.00037
W5 -0.00012 0.00034 0.00002
W6 0.00009 0.00011 0.00016

Sb4 moved by -0.00005 -0.01500 -0.00001
F1 -0.00177 -0.00001 0.00397
F2 0.00133 -0.00559 0.00014
F3 0.00177 -0.00054 0.00429
F4 -0.00054 0.00231 0.00043
F5 -0.00070 0.00313 -0.00105
F6 0.00053 0.00302 0.00058
S1 0.00082 -0.00186 -0.00051
S2 0.00006 -0.05144 0.06465
S3 0.00049 0.00014 0.00081
S4 0.00079 -0.00888 0.01190
S5 0.00401 -0.00765 0.00129
S6 -0.00040 -0.00099 0.00116
S7 -0.00078 0.00371 0.00180
S8 0.00055 0.00065 -0.00047
S9 -0.00063 -0.00040 0.00254
S10 -0.00025 0.00031 0.00020
S11 -0.00049 0.00041 -0.00113
S12 -0.00029 -0.00021 -0.00142
S13 0.00005 -0.00022 0.00117
S14 -0.00032 0.00033 -0.00121
S15 -0.00109 0.00112 0.00021
S16 -0.00152 -0.04992 -0.05642
S17 -0.00009 -0.00095 -0.00078
S18 0.00105 -0.00090 0.00036
S19 0.00057 -0.00009 0.00130
S20 0.00024 -0.00018 0.00133
S21 0.00042 0.00014 -0.00108
S22 0.00015 0.00074 -0.00174
S23 -0.00029 -0.00030 0.00114
S24 -0.00005 0.00005 -0.00093
Sb1 -0.00062 0.00351 -0.01062
Sb2 -0.00067 0.00136 -0.00006
Sb3 -0.00421 -0.00896 0.00108
Sb4 0.00283 0.12310 -0.02110
Sb5 -0.00015 0.00036 0.00147
Sb6 -0.00024 -0.00513 -0.00258
W1 -0.00022 0.00015 -0.00050
W2 -0.00021 -0.00011 0.00028
W3 -0.00002 -0.00002 -0.00015
W4 0.00014 -0.00007 -0.00040
W5 -0.00017 -0.00020 0.00009
W6 -0.00009 0.00006 -0.00001

Sb4 moved by 0.00202 0.00133 0.01480
F1 0.00194 0.00014 -0.00164
F2 0.00043 -0.00199 -0.00095
F3 -0.00162 0.00031 -0.00208
F4 0.00135 0.00004 -0.00288
F5 -0.00063 -0.00146 -0.00048
F6 -0.00047 0.00086 -0.00242
S1 -0.00262 -0.00038 -0.00043
S2 0.00674 -0.05437 0.10292
S3 0.00048 0.00014 0.00046
S4 0.00257 -0.00766 -0.00776
S5 0.01459 -0.00506 0.01210
S6 -0.00036 -0.00062 0.00028
S7 0.00092 -0.00038 0.00171
S8 0.00042 0.00021 -0.00210
S9 -0.00053 -0.00131 0.00330
S10 0.00107 0.00149 0.00334
S11 -0.00034 0.00034 -0.00098
S12 -0.00041 -0.00027 -0.00133
S13 -0.00018 -0.00040 0.00081
S14 -0.00031 0.00057 -0.00086
S15 -0.00113 0.00068 0.00066
S16 0.00367 0.05419 0.06532
S17 0.00006 -0.00083 -0.00124
S18 0.00107 -0.00093 -0.00012
S19 0.00021 -0.00061 0.00069
S20 0.00034 0.00026 0.00064
S21 0.00032 0.00021 -0.00098
S22 0.00020 0.00064 -0.00156
S23 -0.00012 -0.00002 0.00059
S24 -0.00009 0.00013 -0.00055
Sb1 -0.00152 0.00342 0.00718
Sb2 -0.00051 -0.00015 0.00167
Sb3 -0.00722 0.00114 -0.00574
Sb4 -0.01778 0.01088 -0.17477
Sb5 -0.00032 0.00091 0.00331
Sb6 -0.00003 0.00011 0.00539
W1 -0.00031 0.00035 -0.00016
W2 0.00027 -0.00043 -0.00052
W3 0.00037 -0.00077 -0.00039
W4 0.00008 0.00061 -0.00029
W5 0.00024 0.00016 -0.00020
W6 -0.00088 -0.00014 0.00005

Sb4 moved by -0.00202 -0.00133 -0.01480
F1 -0.00177 0.00034 0.00244
F2 0.00106 0.00078 0.00118
F3 0.00139 0.00017 0.00235
F4 -0.00140 -0.00106 0.00182
F5 -0.00055 0.00254 -0.00025
F6 0.00117 -0.00065 0.00234
S1 0.00133 0.00172 -0.00049
S2 -0.00652 0.05748 -0.10652
S3 0.00037 0.00002 0.00225
S4 -0.00018 0.00847 0.00759
S5 -0.01345 0.00638 -0.01478
S6 -0.00032 -0.00141 0.00205
S7 -0.00195 0.00134 -0.00596
S8 0.00061 0.00076 0.00020
S9 0.00049 0.00023 -0.00013
S10 -0.00052 -0.00062 -0.00042
S11 -0.00054 0.00056 -0.00131
S12 -0.00020 -0.00014 -0.00169
S13 0.00028 0.00016 0.00162
S14 -0.00038 0.00015 -0.00144
S15 -0.00129 0.00133 -0.00001
S16 -0.00450 -0.05923 -0.06601
S17 -0.00005 -0.00129 0.00016
S18 0.00123 -0.00055 0.00066
S19 0.00019 0.00056 0.00094
S20 0.00056 -0.00072 0.00169
S21 0.00048 0.00019 -0.00128
S22 0.00009 0.00076 -0.00194
S23 -0.00043 -0.00041 0.00151
S24 -0.00004 -0.00006 -0.00116
Sb1 0.00051 -0.00374 -0.00567
Sb2 -0.00066 0.00029 -0.00344
Sb3 0.00778 -0.00142 0.01062
Sb4 0.01808 -0.01304 0.17892
Sb5 -0.00010 0.00086 -0.00037
Sb6 -0.00054 -0.00042 -0.00616
W1 0.00010 -0.00032 -0.00054
W2 -0.00029 0.00031 0.00039
W3 -0.00021 0.00023 0.00019
W4 -0.00019 -0.00083 0.00026
W5 -0.00053 -0.00002 0.00031
W6 0.00085 0.00029 0.00010

Sb5 moved by 0.01500 0.00000 -0.00002
F1 0.00097 0.00084 0.00034
F2 0.00062 -0.00130 0.00112
F3 -0.00085 0.00130 -0.00040
F4 0.00074 -0.00041 -0.00047
F5 -0.00176 -0.00159 -0.00226
F6 0.00100 -0.00036 0.00129
S1 -0.00065 0.00068 -0.00046
S2 -0.00032 -0.00028 0.00017
S3 0.00060 -0.00328 -0.00042
S4 0.00121 0.00041 -0.00014
S5 0.00061 0.00061 -0.00116
S6 0.07007 -0.00312 -0.00009
S7 -0.00054 0.00046 -0.00198
S8 0.01011 0.00454 0.00630
S9 -0.00006 -0.00053 0.00155
S10 0.00031 0.00045 0.00152
S11 -0.00058 0.00040 -0.00128
S12 -0.00022 -0.00009 -0.00089
S13 0.00001 -0.00012 0.00110
S14 -0.00038 0.00035 -0.00118
S15 -0.00023 0.00200 0.00020
S16 -0.00047 -0.00135 0.00047
S17 0.00332 0.00294 -0.00603
S18 0.00024 0.00077 0.00038
S19 0.00024 -0.00004 0.00084
S20 0.00041 -0.00024 0.00109
S21 0.00044 0.00018 -0.00114
S22 0.00056 0.00096 -0.00328
S23 -0.00027 -0.00020 0.00110
S24 0.00012 0.00016 -0.00091
Sb1 -0.00016 -0.00004 0.00043
Sb2 0.01256 -0.00559 0.00784
Sb3 0.00047 0.00001 0.00190
Sb4 0.00042 -0.00056 -0.00068
Sb5 -0.09558 -0.00045 -0.00380
Sb6 -0.00293 0.00273 -0.00080
W1 -0.00049 0.00021 -0.00033
W2 0.00055 0.00025 -0.00020
W3 -0.00017 -0.00046 -0.00011
W4 0.00057 -0.00033 -0.00053
W5 -0.00064 0.00010 0.00092
W6 0.00016 -0.00002 0.00001

Sb5 moved by -0.01500 0.00000 0.00002
F1 -0.00077 -0.00034 0.00050
F2 0.00086 0.00003 -0.00085
F3 0.00058 -0.00078 0.00069
F4 -0.00077 -0.00060 -0.00054
F5 0.00059 0.00258 0.00152
F6 -0.00031 0.00056 -0.00132
S1 -0.00062 0.00062 -0.00048
S2 -0.00022 -0.00018 0.00027
S3 0.00024 0.00339 0.00309
S4 0.00117 0.00037 -0.00008
S5 0.00059 0.00076 -0.00146
S6 -0.06192 -0.00010 0.00277
S7 -0.00046 0.00053 -0.00224
S8 -0.00917 -0.00363 -0.00812
S9 0.00003 -0.00054 0.00158
S10 0.00023 0.00040 0.00136
S11 -0.00031 0.00050 -0.00100
S12 -0.00037 -0.00030 -0.00213
S13 0.00010 -0.00012 0.00134
S14 -0.00031 0.00036 -0.00113
S15 -0.00219 -0.00001 0.00047
S16 -0.00044 -0.00140 0.00026
S17 -0.00269 -0.00480 0.00467
S18 0.00208 -0.00221 0.00018
S19 0.00017 0.00000 0.00080
S20 0.00050 -0.00023 0.00126
S21 0.00036 0.00022 -0.00112
S22 -0.00024 0.00045 -0.00028
S23 -0.00028 -0.00022 0.00100
S24 -0.00025 -0.00010 -0.00080
Sb1 -0.00084 -0.00020 0.00098
Sb2 -0.01333 0.00534 -0.00925
Sb3 0.00017 -0.00019 0.00282
Sb4 0.00054 -0.00046 -0.00048
Sb5 0.08536 0.00354 0.00635
Sb6 0.00234 -0.00293 -0.00006
W1 0.00030 -0.00019 -0.00035
W2 -0.00058 -0.00038 0.00006
W3 0.00033 -0.00008 -0.00006
W4 -0.00069 0.00012 0.00048
W5 0.00036 0.00004 -0.00079
W6 -0.00016 0.00018 0.00013

Sb5 moved by 0.00005 0.01500 0.00001
F1 0.00059 -0.00257 -0.00055
F2 0.00084 -0.00322 0.00085
F3 -0.00031 -0.00268 -0.00048
F4 0.00180 -0.00025 -0.00404
F5 -0.00117 0.00550 -0.00033
F6 -0.00150 0.00091 -0.00415
S1 -0.00054 0.00080 -0.00055
S2 -0.00017 -0.00033 0.00047
S3 0.00076 -0.00315 -0.00256
S4 0.00107 0.00028 0.00001
S5 0.00066 0.00067 -0.00131
S6 -0.00403 0.00746 -0.00132
S7 -0.00056 0.00043 -0.00158
S8 0.00166 0.04803 0.05557
S9 -0.00001 -0.00058 0.00159
S10 0.00026 0.00040 0.00139
S11 -0.00034 0.00042 -0.00116
S12 0.00032 0.00007 -0.00001
S13 0.00009 -0.00013 0.00126
S14 -0.00028 0.00042 -0.00119
S15 -0.00084 0.01060 -0.01153
S16 -0.00049 -0.00154 -0.00012
S17 -0.00030 0.05038 -0.06497
S18 -0.00026 0.00168 0.00032
S19 0.00019 -0.00007 0.00089
S20 0.00042 -0.00023 0.00119
S21 0.00040 0.00032 -0.00122
S22 0.00048 0.00066 -0.00249
S23 -0.00026 -0.00017 0.00103
S24 -0.00034 0.00007 -0.00162
Sb1 -0.00055 0.00484 0.00289
Sb2 0.00400 0.00898 0.00036
Sb3 0.00040 -0.00141 0.00156
Sb4 0.00043 0.00002 -0.00059
Sb5 -0.00226 -0.12282 0.02192
Sb6 -0.00017 -0.00377 0.01086
W1 0.00016 0.00000 -0.00026
W2 -0.00022 -0.00019 -0.00024
W3 -0.00003 -0.00019 -0.00036
W4 0.00011 -0.00031 0.00032
W5 0.00001 0.00023 0.00008
W6 -0.00002 0.00042 0.00011

Sb5 moved by -0.00005 -0.01500 -0.00001
F1 -0.00041 0.00303 0.00136
F2 0.00064 0.00193 -0.00057
F3 0.00008 0.00312 0.00078
F4 -0.00183 -0.00076 0.00298
F5 0.00000 -0.00440 -0.00033
F6 0.00219 -0.00070 0.00406
S1 -0.00073 0.00050 -0.00039
S2 -0.00037 -0.00012 -0.00003
S3 0.00008 0.00330 0.00524
S4 0.00131 0.00049 -0.00022
S5 0.00054 0.00070 -0.00131
S6 0.00328 -0.00932 0.00376
S7 -0.00043 0.00056 -0.00264
S8 -0.00079 -0.04419 -0.05480
S9 -0.00003 -0.00049 0.00155
S10 0.00028 0.00044 0.00149
S11 -0.00055 0.00049 -0.00113
S12 -0.00095 -0.00048 -0.00304
S13 0.00003 -0.00011 0.00118
S14 -0.00041 0.00029 -0.00112
S15 -0.00163 -0.00838 0.01214
S16 -0.00041 -0.00121 0.00083
S17 -0.00007 -0.05353 0.06660
S18 0.00260 -0.00313 0.00022
S19 0.00023 0.00004 0.00075
S20 0.00048 -0.00024 0.00116
S21 0.00041 0.00008 -0.00105
S22 -0.00018 0.00073 -0.00100
S23 -0.00029 -0.00026 0.00108
S24 0.00021 0.00000 -0.00012
Sb1 -0.00047 -0.00502 -0.00144
Sb2 -0.00509 -0.00868 -0.00208
Sb3 0.00024 0.00121 0.00317
Sb4 0.00053 -0.00103 -0.00056
Sb5 0.00240 0.12221 -0.02447
Sb6 -0.00039 0.00343 -0.01161
W1 -0.00036 0.00004 -0.00043
W2 0.00019 0.00006 0.00013
W3 0.00018 -0.00035 0.00017
W4 -0.00022 0.00009 -0.00035
W5 -0.00029 -0.00010 0.00003
W6 0.00001 -0.00026 0.00004

Sb5 moved by 0.00202 0.00133 0.01480
F1 0.00148 0.00073 -0.00198
F2 0.00070 -0.00264 0.00000
F3 -0.00096 0.00091 -0.00225
F4 0.00186 -0.00059 -0.00261
F5 -0.00091 -0.00084 -0.00147
F6 -0.00119 0.00020 -0.00232
S1 -0.00072 0.00045 -0.00083
S2 -0.00021 0.00001 -0.00051
S3 0.00190 -0.00073 0.00525
S4 0.00127 0.00006 0.00025
S5 0.00058 0.00109 -0.00222
S6 0.01346 -0.00662 0.01455
S7 -0.00045 0.00058 -0.00298
S8 0.00466 0.05777 0.06576
S9 0.00011 -0.00058 0.00179
S10 0.00019 0.00016 0.00167
S11 -0.00037 0.00086 -0.00149
S12 0.00007 0.00105 0.00001
S13 0.00017 -0.00004 0.00144
S14 -0.00042 -0.00006 -0.00148
S15 0.00020 -0.00677 -0.00763
S16 -0.00054 -0.00164 -0.00081
S17 0.00633 -0.05879 0.10566
S18 -0.00084 -0.00174 0.00032
S19 0.00019 0.00016 0.00114
S20 0.00052 -0.00031 0.00131
S21 0.00067 0.00040 -0.00164
S22 -0.00054 0.00031 -0.00012
S23 -0.00046 -0.00019 0.00120
S24 -0.00010 -0.00049 -0.00136
Sb1 -0.00026 0.00024 0.00657
Sb2 -0.00806 0.00134 -0.00895
Sb3 0.00039 -0.00036 0.00497
Sb4 0.00036 -0.00048 0.00125
Sb5 -0.01743 0.01336 -0.17737
Sb6 -0.00130 0.00345 0.00623
W1 -0.00050 0.00058 -0.00035
W2 0.00018 -0.00065 -0.00028
W3 -0.00038 -0.00055 -0.00042
W4 0.00063 0.00032 -0.00002
W5 0.00010 -0.00018 0.00039
W6 -0.00038 0.00022 -0.00067

Sb5 moved by -0.00202 -0.00133 -0.01480
F1 -0.00131 -0.00025 0.00284
F2 0.00078 0.00137 0.00030
F3 0.00075 -0.00045 0.00260
F4 -0.00191 -0.00043 0.00162
F5 -0.00028 0.00187 0.00081
F6 0.00191 -0.00001 0.00232
S1 -0.00054 0.00085 -0.00010
S2 -0.00033 -0.00046 0.00096
S3 -0.00101 0.00092 -0.00250
S4 0.00111 0.00071 -0.00047
S5 0.00062 0.00028 -0.00039
S6 -0.01408 0.00463 -0.01215
S7 -0.00055 0.00041 -0.00123
S8 -0.00370 -0.05446 -0.06620
S9 -0.00015 -0.00049 0.00134
S10 0.00034 0.00070 0.00121
S11 -0.00052 0.00003 -0.00079
S12 -0.00067 -0.00148 -0.00306
S13 -0.00006 -0.00020 0.00100
S14 -0.00026 0.00079 -0.00082
S15 -0.00263 0.00876 0.00824
S16 -0.00036 -0.00110 0.00155
S17 -0.00706 0.05313 -0.10272
S18 0.00315 0.00022 0.00021
S19 0.00023 -0.00020 0.00050
S20 0.00038 -0.00016 0.00103
S21 0.00013 0.00000 -0.00061
S22 0.00084 0.00110 -0.00341
S23 -0.00009 -0.00024 0.00090
S24 -0.00001 0.00057 -0.00034
Sb1 -0.00076 -0.00047 -0.00524
Sb2 0.00696 -0.00111 0.00700
Sb3 0.00024 0.00017 -0.00026
Sb4 0.00060 -0.00053 -0.00243
Sb5 0.01766 -0.01049 0.17494
Sb6 0.00071 -0.00366 -0.00717
W1 0.00031 -0.00057 -0.00034
W2 -0.00021 0.00053 0.00015
W3 0.00054 0.00001 0.00024
W4 -0.00078 -0.00055 -0.00002
W5 -0.00039 0.00032 -0.00029
W6 0.00039 -0.00006 0.00082

Sb6 moved by 0.01500 0.00000 -0.00002
F1 -0.00458 0.00459 0.00571
F2 0.00032 -0.00002 0.00027
F3 -0.00629 -0.00510 -0.00506
F4 0.09522 0.01241 -0.10089
F5 0.01826 0.00961 -0.00114
F6 0.08952 -0.01291 0.09450
S1 -0.00009 0.00102 -0.00048
S2 -0.00217 -0.00061 0.00040
S3 0.00046 -0.00027 0.00108
S4 0.00086 0.00046 -0.00005
S5 0.00029 0.00150 -0.00223
S6 -0.00047 -0.00061 0.00171
S7 -0.00081 0.00034 -0.00201
S8 0.01266 0.00153 -0.00027
S9 -0.00003 -0.00053 0.00159
S10 0.00026 0.00042 0.00146
S11 -0.00043 0.00045 -0.00112
S12 -0.00034 -0.00021 -0.00151
S13 0.00006 -0.00013 0.00126
S14 -0.00034 0.00038 -0.00117
S15 -0.00415 0.00164 0.00278
S16 -0.00335 -0.00149 0.00039
S17 0.00019 -0.00110 0.00008
S18 -0.00103 -0.00035 -0.00317
S19 0.00021 -0.00001 0.00084
S20 0.00045 -0.00023 0.00119
S21 0.00040 0.00016 -0.00104
S22 0.00018 0.00070 -0.00179
S23 -0.00027 -0.00021 0.00107
S24 -0.00005 0.00005 -0.00078
Sb1 0.04100 -0.00354 -0.00078
Sb2 -0.00163 0.00077 -0.00127
Sb3 0.00781 -0.00468 0.00517
Sb4 0.00084 -0.00055 -0.00039
Sb5 -0.00281 0.00087 0.00076
Sb6 -0.23992 -0.00404 0.00561
W1 -0.00010 0.00004 -0.00039
W2 -0.00005 -0.00006 -0.00012
W3 0.00011 -0.00029 -0.00017
W4 -0.00006 -0.00009 -0.00010
W5 -0.00013 0.00005 0.00005
W6 -0.00003 0.00004 0.00003

Sb6 moved by -0.01500 0.00000 0.00002
F1 0.00458 -0.00395 -0.00491
F2 0.00115 -0.00118 -0.00006
F3 0.00614 0.00565 0.00529
F4 -0.10053 -0.01340 0.10752
F5 -0.01932 -0.00730 0.00041
F6 -0.08386 0.01271 -0.08743
S1 -0.00118 0.00028 -0.00046
S2 0.00161 0.00017 0.00004
S3 0.00041 0.00041 0.00160
S4 0.00153 0.00032 -0.00018
S5 0.00091 -0.00016 -0.00037
S6 -0.00027 -0.00142 0.00056
S7 -0.00018 0.00066 -0.00221
S8 -0.01192 -0.00071 -0.00153
S9 -0.00001 -0.00054 0.00155
S10 0.00028 0.00043 0.00142
S11 -0.00046 0.00046 -0.00117
S12 -0.00025 -0.00020 -0.00151
S13 0.00005 -0.00011 0.00118
S14 -0.00036 0.00033 -0.00114
S15 0.00168 0.00041 -0.00209
S16 0.00244 -0.00125 0.00035
S17 -0.00015 -0.00098 -0.00121
S18 0.00333 -0.00109 0.00372
S19 0.00020 -0.00003 0.00080
S20 0.00045 -0.00024 0.00115
S21 0.00041 0.00024 -0.00123
S22 0.00011 0.00070 -0.00171
S23 -0.00028 -0.00022 0.00103
S24 -0.00007 0.00002 -0.00095
Sb1 -0.04199 0.00333 0.00257
Sb2 0.00040 -0.00053 -0.00035
Sb3 -0.00721 0.00459 -0.00047
Sb4 0.00013 -0.00046 -0.00080
Sb5 0.00246 0.00066 0.00212
Sb6 0.23995 0.00264 -0.02147
W1 -0.00010 -0.00002 -0.00031
W2 0.00002 -0.00006 0.00001
W3 0.00004 -0.00025 -0.00001
W4 -0.00007 -0.00014 0.00008
W5 -0.00016 0.00009 0.00006
W6 0.00003 0.00013 0.00012

Sb6 moved by 0.00005 0.01500 0.00001
F1 0.01069 -0.00086 -0.01124
F2 0.00080 -0.00891 -0.00227
F3 -0.00760 -0.00235 -0.00790
F4 0.00139 0.02456 -0.00449
F5 0.00678 0.24494 -0.02836
F6 -0.00503 0.02637 -0.00981
S1 -0.00077 0.00110 -0.00135
S2 -0.00170 -0.00025 -0.00036
S3 -0.00063 0.00143 -0.00189
S4 0.00124 -0.00144 0.00076
S5 0.00147 -0.00090 -0.00027
S6 -0.00251 -0.00472 0.00013
S7 -0.00052 0.00064 -0.00082
S8 0.00398 0.00843 0.00543
S9 -0.00010 -0.00054 0.00176
S10 0.00020 0.00040 0.00137
S11 -0.00041 0.00047 -0.00111
S12 -0.00032 -0.00020 -0.00143
S13 0.00010 -0.00011 0.00126
S14 -0.00031 0.00035 -0.00118
S15 0.00076 0.00074 -0.00077
S16 -0.00071 -0.00349 -0.00384
S17 -0.00098 -0.00248 -0.00292
S18 -0.00007 -0.00252 -0.00033
S19 0.00021 -0.00001 0.00090
S20 0.00048 -0.00026 0.00120
S21 0.00035 0.00008 -0.00104
S22 0.00019 0.00070 -0.00172
S23 -0.00032 -0.00018 0.00111
S24 -0.00006 0.00005 -0.00087
Sb1 -0.00365 0.00645 0.04062
Sb2 -0.00070 0.02385 0.00191
Sb3 -0.00097 0.00196 -0.00477
Sb4 0.00056 0.00445 -0.00075
Sb5 0.00260 -0.00266 0.00499
Sb6 -0.00419 -0.31484 0.02870
W1 -0.00011 0.00000 -0.00029
W2 -0.00009 -0.00006 -0.00012
W3 0.00010 -0.00025 -0.00018
W4 -0.00009 -0.00008 -0.00001
W5 -0.00009 0.00004 0.00003
W6 0.00001 0.00010 -0.00004

Sb6 moved by -0.00005 -0.01500 -0.00001
F1 -0.01041 0.00162 0.01183
F2 0.00067 0.00769 0.00244
F3 0.00728 0.00302 0.00800
F4 -0.00067 -0.02550 0.00242
F5 -0.00863 -0.26782 0.02903
F6 0.00504 -0.02603 0.00889
S1 -0.00051 0.00019 0.00040
S2 0.00115 -0.00017 0.00074
S3 0.00148 -0.00126 0.00458
S4 0.00116 0.00221 -0.00097
S5 -0.00026 0.00223 -0.00231
S6 0.00187 0.00266 0.00228
S7 -0.00048 0.00037 -0.00342
S8 -0.00290 -0.00736 -0.00743
S9 0.00007 -0.00053 0.00138
S10 0.00033 0.00045 0.00151
S11 -0.00048 0.00043 -0.00117
S12 -0.00029 -0.00021 -0.00160
S13 0.00002 -0.00013 0.00118
S14 -0.00038 0.00036 -0.00113
S15 -0.00315 0.00121 0.00147
S16 -0.00019 0.00069 0.00450
S17 0.00100 0.00036 0.00192
S18 0.00229 0.00101 0.00094
S19 0.00020 -0.00002 0.00074
S20 0.00042 -0.00021 0.00115
S21 0.00046 0.00032 -0.00122
S22 0.00010 0.00070 -0.00177
S23 -0.00023 -0.00025 0.00100
S24 -0.00006 0.00003 -0.00085
Sb1 0.00258 -0.00710 -0.03840
Sb2 -0.00049 -0.02360 -0.00375
Sb3 0.00162 -0.00196 0.00943
Sb4 0.00037 -0.00546 -0.00039
Sb5 -0.00305 0.00455 -0.00209
Sb6 0.00425 0.33784 -0.02914
W1 -0.00009 0.00003 -0.00040
W2 0.00006 -0.00006 0.00000
W3 0.00006 -0.00029 0.00000
W4 -0.00003 -0.00015 -0.00002
W5 -0.00020 0.00010 0.00008
W6 -0.00002 0.00006 0.00019

Sb6 moved by 0.00202 0.00133 0.01480
F1 -0.01000 0.00339 0.01752
F2 0.00038 -0.00990 0.00671
F3 0.00780 0.00063 0.01520
F4 -0.09298 -0.01511 0.13953
F5 0.00196 0.01148 0.02360
F6 0.11098 -0.02011 0.15903
S1 0.00048 0.00046 -0.00078
S2 0.00002 0.00010 -0.00145
S3 0.00075 0.00114 0.00180
S4 0.00022 -0.00078 0.00128
S5 0.00078 0.00294 -0.00443
S6 -0.00026 -0.00552 0.00330
S7 -0.00059 0.00060 -0.00188
S8 0.00235 -0.00062 -0.01322
S9 0.00010 -0.00055 0.00164
S10 0.00000 0.00029 0.00173
S11 -0.00020 0.00035 -0.00060
S12 -0.00061 -0.00028 -0.00128
S13 0.00021 -0.00018 0.00183
S14 -0.00020 0.00042 -0.00063
S15 -0.00123 -0.00393 0.00688
S16 -0.00064 -0.00233 -0.00352
S17 -0.00048 -0.00245 0.00182
S18 -0.00158 -0.00358 0.00399
S19 0.00014 0.00017 0.00124
S20 0.00065 -0.00026 0.00173
S21 0.00016 0.00026 -0.00035
S22 0.00032 0.00066 -0.00155
S23 -0.00048 -0.00025 0.00177
S24 -0.00001 0.00025 -0.00027
Sb1 0.00308 0.03868 -0.02083
Sb2 -0.00071 0.00438 -0.01139
Sb3 0.00205 -0.01275 0.00818
Sb4 0.00026 0.00204 0.00507
Sb5 -0.00068 0.01162 0.00742
Sb6 -0.02168 -0.00095 -0.34365
W1 -0.00030 0.00024 -0.00120
W2 -0.00010 0.00005 -0.00102
W3 0.00011 -0.00033 -0.00085
W4 0.00009 -0.00008 -0.00091
W5 -0.00023 -0.00006 -0.00081
W6 0.00007 -0.00013 -0.00062

Sb6 moved by -0.00202 -0.00133 -0.01480
F1 0.01004 -0.00281 -0.01672
F2 0.00110 0.00876 -0.00646
F3 -0.00788 0.00004 -0.01490
F4 0.08645 0.01374 -0.13540
F5 -0.00304 -0.00897 -0.02422
F6 -0.10060 0.01919 -0.14990
S1 -0.00172 0.00084 -0.00014
S2 -0.00057 -0.00051 0.00184
S3 0.00008 -0.00101 0.00086
S4 0.00214 0.00154 -0.00151
S5 0.00043 -0.00160 0.00185
S6 -0.00040 0.00357 -0.00099
S7 -0.00040 0.00040 -0.00230
S8 -0.00133 0.00162 0.01131
S9 -0.00013 -0.00052 0.00148
S10 0.00053 0.00056 0.00114
S11 -0.00069 0.00055 -0.00168
S12 0.00001 -0.00013 -0.00174
S13 -0.00010 -0.00006 0.00060
S14 -0.00049 0.00030 -0.00167
S15 -0.00118 0.00594 -0.00630
S16 -0.00026 -0.00045 0.00422
S17 0.00050 0.00033 -0.00291
S18 0.00392 0.00219 -0.00357
S19 0.00028 -0.00021 0.00039
S20 0.00025 -0.00021 0.00061
S21 0.00065 0.00014 -0.00191
S22 -0.00003 0.00074 -0.00194
S23 -0.00007 -0.00017 0.00032
S24 -0.00011 -0.00018 -0.00144
Sb1 -0.00403 -0.03905 0.02193
Sb2 -0.00047 -0.00420 0.00983
Sb3 -0.00138 0.01260 -0.00355
Sb4 0.00069 -0.00305 -0.00620
Sb5 0.00025 -0.00994 -0.00454
Sb6 0.01768 0.00028 0.32898
W1 0.00010 -0.00021 0.00051
W2 0.00007 -0.00017 0.00091
W3 0.00004 -0.00021 0.00067
W4 -0.00021 -0.00015 0.00088
W5 -0.00006 0.00020 0.00092
W6 -0.00007 0.00029 0.00077

W1 moved by 0.01500 0.00000 -0.00002
F1 0.00004 0.00025 0.00052
F2 0.00074 -0.00065 0.00016
F3 -0.00007 0.00023 0.00025
F4 -0.00007 -0.00048 -0.00043
F5 -0.00059 0.00053 -0.00034
F6 0.00040 0.00011 0.00006
S1 -0.00066 0.00053 -0.00017
S2 -0.00033 -0.00028 0.00017
S3 0.00045 0.00008 0.00163
S4 0.00118 0.00031 -0.00012
S5 0.00074 0.00053 -0.00126
S6 -0.00028 -0.00118 0.00114
S7 -0.00049 0.00040 -0.00226
S8 0.00042 0.00075 -0.00076
S9 0.03982 0.02456 0.02941
S10 0.09102 0.00061 -0.05417
S11 0.09010 0.00044 0.05523
S12 0.03998 -0.02522 -0.03019
S13 0.00110 -0.00019 0.00140
S14 -0.00353 -0.00583 -0.00032
S15 -0.00117 0.00106 -0.00002
S16 -0.00050 -0.00114 0.00076
S17 -0.00001 -0.00116 -0.00052
S18 0.00079 -0.00089 0.00058
S19 -0.00265 -0.00629 -0.00050
S20 0.04167 -0.02631 0.03021
S21 0.04173 0.02568 -0.03062
S22 -0.00283 0.00678 -0.00051
S23 -0.00331 0.00601 0.00015
S24 0.00094 0.00009 -0.00100
Sb1 -0.00051 -0.00011 0.00049
Sb2 -0.00070 0.00008 -0.00083
Sb3 0.00034 -0.00005 0.00232
Sb4 -0.00002 -0.00038 -0.00073
Sb5 -0.00060 0.00114 0.00106
Sb6 -0.00029 -0.00016 -0.00063
W1 -0.40279 0.00182 0.00015
W2 0.01064 0.00015 -0.00010
W3 0.00753 -0.01922 0.00048
W4 0.02205 -0.03139 -0.00005
W5 0.00768 0.01851 -0.00023
W6 0.02205 0.03027 -0.00042

W1 moved by -0.01500 0.00000 0.00002
F1 0.00012 0.00022 0.00032
F2 0.00073 -0.00060 0.00009
F3 -0.00015 0.00023 0.00007
F4 0.00002 -0.00053 -0.00061
F5 -0.00059 0.00053 -0.00033
F6 0.00032 0.00009 -0.00010
S1 -0.00061 0.00077 -0.00076
S2 -0.00021 -0.00017 0.00027
S3 0.00040 0.00008 0.00107
S4 0.00120 0.00046 -0.00010
S5 0.00047 0.00084 -0.00136
S6 -0.00040 -0.00085 0.00120
S7 -0.00049 0.00059 -0.00196
S8 0.00061 0.00023 -0.00112
S9 -0.04056 -0.02693 -0.02762
S10 -0.08725 0.00026 0.05357
S11 -0.08782 0.00046 -0.05407
S12 -0.04127 0.02611 0.02851
S13 -0.00096 -0.00005 0.00117
S14 0.00272 0.00656 -0.00200
S15 -0.00126 0.00096 0.00066
S16 -0.00040 -0.00160 -0.00003
S17 0.00003 -0.00096 -0.00055
S18 0.00150 -0.00060 -0.00003
S19 0.00294 0.00626 0.00214
S20 -0.04146 0.02715 -0.02919
S21 -0.04163 -0.02659 0.02968
S22 0.00300 -0.00538 -0.00299
S23 0.00263 -0.00645 0.00196
S24 -0.00104 -0.00002 -0.00086
Sb1 -0.00051 -0.00012 0.00093
Sb2 -0.00048 0.00006 -0.00097
Sb3 0.00029 -0.00014 0.00243
Sb4 0.00097 -0.00063 -0.00042
Sb5 0.00018 0.00062 0.00183
Sb6 -0.00029 -0.00014 -0.00023
W1 0.39848 -0.00180 -0.00086
W2 -0.01073 -0.00027 -0.00002
W3 -0.00757 0.01869 -0.00066
W4 -0.02149 0.03207 0.00004
W5 -0.00815 -0.01839 0.00035
W6 -0.02131 -0.03101 0.00058

W1 moved by 0.00005 0.01500 0.00001
F1 0.00010 0.00023 0.00036
F2 0.00073 -0.00063 0.00007
F3 -0.00014 0.00025 0.00010
F4 0.00001 -0.00049 -0.00061
F5 -0.00060 0.00061 -0.00042
F6 0.00031 0.00014 -0.00012
S1 -0.00054 0.00090 -0.00049
S2 -0.00031 -0.00014 0.00002
S3 0.00040 -0.00002 0.00160
S4 0.00123 0.00037 -0.00004
S5 0.00078 0.00102 -0.00140
S6 -0.00028 -0.00082 0.00107
S7 -0.00055 0.00042 -0.00186
S8 0.00047 0.00035 -0.00126
S9 0.02666 0.06956 0.05020
S10 0.00093 0.01783 0.00124
S11 0.00022 0.01809 -0.00047
S12 -0.02817 0.07209 0.05111
S13 0.00008 0.00260 0.00135
S14 -0.00498 0.00203 -0.00355
S15 -0.00120 0.00118 0.00023
S16 -0.00048 -0.00150 0.00020
S17 0.00016 -0.00100 -0.00068
S18 0.00114 -0.00030 0.00016
S19 -0.00458 0.00157 0.00321
S20 -0.02837 0.07531 -0.05245
S21 0.02747 0.07196 -0.05221
S22 0.00485 0.00224 0.00061
S23 0.00431 0.00140 -0.00135
S24 -0.00001 0.00243 -0.00067
Sb1 -0.00048 -0.00009 0.00088
Sb2 -0.00080 -0.00023 -0.00096
Sb3 0.00042 -0.00048 0.00238
Sb4 0.00040 -0.00065 -0.00021
Sb5 -0.00001 0.00086 0.00200
Sb6 -0.00025 -0.00017 -0.00021
W1 0.00254 -0.40854 0.00192
W2 0.00013 0.00552 -0.00015
W3 0.01873 0.01568 -0.00043
W4 0.03086 0.01592 0.00034
W5 -0.01954 0.01874 -0.00014
W6 -0.03166 0.01579 0.00063

W1 moved by -0.00005 -0.01500 -0.00001
F1 0.00006 0.00024 0.00048
F2 0.00074 -0.00062 0.00018
F3 -0.00008 0.00022 0.00021
F4 -0.00006 -0.00052 -0.00043
F5 -0.00058 0.00046 -0.00025
F6 0.00040 0.00006 0.00008
S1 -0.00073 0.00040 -0.00045
S2 -0.00022 -0.00031 0.00042
S3 0.00045 0.00017 0.00110
S4 0.00115 0.00041 -0.00018
S5 0.00042 0.00034 -0.00122
S6 -0.00040 -0.00121 0.00127
S7 -0.00044 0.00057 -0.00235
S8 0.00056 0.00063 -0.00063
S9 -0.02812 -0.07292 -0.04977
S10 0.00053 -0.01697 0.00116
S11 -0.00017 -0.01718 -0.00134
S12 0.02618 -0.07025 -0.05142
S13 0.00007 -0.00284 0.00107
S14 0.00435 -0.00130 0.00130
S15 -0.00122 0.00084 0.00042
S16 -0.00042 -0.00125 0.00052
S17 -0.00015 -0.00112 -0.00038
S18 0.00117 -0.00118 0.00038
S19 0.00505 -0.00159 -0.00163
S20 0.02782 -0.07343 0.05203
S21 -0.02809 -0.07389 0.05270
S22 -0.00450 -0.00085 -0.00405
S23 -0.00480 -0.00184 0.00341
S24 -0.00008 -0.00235 -0.00102
Sb1 -0.00054 -0.00013 0.00055
Sb2 -0.00037 0.00037 -0.00084
Sb3 0.00022 0.00029 0.00236
Sb4 0.00057 -0.00038 -0.00094
Sb5 -0.00041 0.00090 0.00089
Sb6 -0.00032 -0.00014 -0.00065
W1 0.00191 0.40853 -0.00263
W2 -0.00021 -0.00565 0.00003
W3 -0.01911 -0.01780 0.00026
W4 -0.03100 -0.01570 -0.00037
W5 0.01871 -0.01697 0.00026
W6 0.03165 -0.01606 -0.00048

W1 moved by 0.00202 0.00133 0.01480
F1 -0.00009 0.00024 0.00071
F2 0.00076 -0.00054 0.00030
F3 0.00009 0.00019 0.00051
F4 -0.00023 -0.00053 -0.00017
F5 -0.00057 0.00051 -0.00016
F6 0.00059 0.00000 0.00039
S1 -0.00050 0.00091 -0.00030
S2 -0.00031 -0.00011 0.00011
S3 0.00090 -0.00032 0.00117
S4 0.00111 0.00052 -0.00004
S5 0.00024 0.00063 -0.00116
S6 -0.00029 -0.00116 0.00159
S7 -0.00038 0.00033 -0.00128
S8 0.00052 0.00057 -0.00082
S9 0.03481 0.05757 0.08531
S10 -0.03857 0.00235 0.07200
S11 0.06594 0.00226 0.08679
S12 -0.02686 0.05522 0.07931
S13 -0.00039 0.00004 0.00354
S14 -0.00025 -0.00386 0.00461
S15 -0.00161 0.00120 0.00009
S16 -0.00055 -0.00157 -0.00002
S17 -0.00008 -0.00117 -0.00029
S18 0.00104 -0.00105 0.00164
S19 -0.00167 0.00256 0.00660
S20 0.03211 -0.04854 0.07786
S21 -0.02135 -0.04236 0.06944
S22 0.00107 0.00507 0.00438
S23 -0.00115 -0.00281 0.00641
S24 0.00058 0.00028 0.00155
Sb1 -0.00053 -0.00016 -0.00006
Sb2 -0.00040 0.00028 -0.00108
Sb3 0.00028 -0.00040 0.00212
Sb4 0.00081 -0.00037 -0.00046
Sb5 -0.00024 0.00100 0.00144
Sb6 -0.00032 -0.00010 -0.00129
W1 -0.05382 -0.03345 -0.44225
W2 0.00144 0.00048 0.00129
W3 0.00340 -0.00123 -0.00729
W4 0.00567 -0.00252 -0.02300
W5 -0.00051 0.00437 -0.00720
W6 -0.00069 0.00567 -0.02227

W1 moved by -0.00202 -0.00133 -0.01480
F1 0.00026 0.00022 0.00012
F2 0.00071 -0.00071 -0.00005
F3 -0.00031 0.00028 -0.00020
F4 0.00018 -0.00048 -0.00087
F5 -0.00061 0.00055 -0.00051
F6 0.00012 0.00020 -0.00043
S1 -0.00077 0.00039 -0.00064
S2 -0.00022 -0.00034 0.00034
S3 -0.00005 0.00048 0.00151
S4 0.00127 0.00026 -0.00017
S5 0.00098 0.00073 -0.00144
S6 -0.00038 -0.00087 0.00075
S7 -0.00061 0.00066 -0.00294
S8 0.00050 0.00041 -0.00107
S9 -0.03685 -0.06203 -0.08543
S10 0.04088 -0.00149 -0.07069
S11 -0.06308 -0.00135 -0.08596
S12 0.02475 -0.05306 -0.07980
S13 0.00046 -0.00030 -0.00117
S14 -0.00038 0.00460 -0.00690
S15 -0.00082 0.00082 0.00055
S16 -0.00035 -0.00117 0.00075
S17 0.00009 -0.00095 -0.00077
S18 0.00126 -0.00044 -0.00108
S19 0.00209 -0.00263 -0.00498
S20 -0.03266 0.05052 -0.07782
S21 0.02119 0.04118 -0.07014
S22 -0.00071 -0.00364 -0.00784
S23 0.00059 0.00238 -0.00431
S24 -0.00072 -0.00020 -0.00326
Sb1 -0.00049 -0.00007 0.00149
Sb2 -0.00077 -0.00014 -0.00071
Sb3 0.00035 0.00022 0.00263
Sb4 0.00015 -0.00067 -0.00072
Sb5 -0.00018 0.00077 0.00146
Sb6 -0.00025 -0.00020 0.00044
W1 0.05381 0.03344 0.44147
W2 -0.00144 -0.00059 -0.00140
W3 -0.00299 0.00020 0.00716
W4 -0.00598 0.00271 0.02291
W5 0.00049 -0.00374 0.00744
W6 0.00043 -0.00594 0.02230

W2 moved by 0.01500 0.00000 -0.00002
F1 0.00006 0.00024 0.00047
F2 0.00075 -0.00069 0.00012
F3 -0.00007 0.00021 0.00022
F4 -0.00004 -0.00048 -0.00048
F5 -0.00058 0.00058 -0.00031
F6 0.00037 0.00012 0.00001
S1 -0.00024 0.00063 -0.00071
S2 -0.00032 -0.00018 0.00015
S3 0.00041 -0.00002 0.00103
S4 0.00140 0.00012 -0.00026
S5 0.00053 0.00071 -0.00125
S6 -0.00041 -0.00124 0.00130
S7 -0.00062 0.00048 -0.00199
S8 0.00058 0.00046 -0.00066
S9 -0.00282 0.00558 0.00044
S10 0.00138 0.00041 0.00149
S11 0.00082 0.00045 -0.00122
S12 -0.00330 -0.00630 -0.00031
S13 0.08958 -0.00042 -0.05529
S14 0.03964 -0.02521 -0.03046
S15 -0.00098 0.00090 0.00022
S16 -0.00041 -0.00143 0.00070
S17 0.00000 -0.00106 -0.00061
S18 0.00106 -0.00071 0.00033
S19 0.03983 -0.02472 0.02902
S20 -0.00261 -0.00634 -0.00027
S21 -0.00251 0.00632 0.00003
S22 0.03969 0.02602 -0.03029
S23 0.04084 0.02518 0.03092
S24 0.08868 0.00024 0.05364
Sb1 -0.00057 -0.00013 0.00056
Sb2 -0.00068 0.00027 -0.00096
Sb3 0.00043 -0.00004 0.00226
Sb4 0.00070 -0.00031 -0.00033
Sb5 0.00036 0.00068 0.00157
Sb6 -0.00032 -0.00023 -0.00050
W1 0.01055 0.00014 -0.00037
W2 -0.40017 0.00181 0.00119
W3 0.02326 -0.03164 0.00004
W4 0.00737 -0.01900 -0.00051
W5 0.02087 0.02978 0.00078
W6 0.00745 0.01883 0.00033

W2 moved by -0.01500 0.00000 0.00002
F1 0.00010 0.00023 0.00036
F2 0.00072 -0.00056 0.00012
F3 -0.00014 0.00025 0.00010
F4 -0.00002 -0.00053 -0.00055
F5 -0.00060 0.00049 -0.00036
F6 0.00034 0.00008 -0.00005
S1 -0.00102 0.00067 -0.00023
S2 -0.00022 -0.00026 0.00029
S3 0.00044 0.00018 0.00168
S4 0.00098 0.00064 0.00004
S5 0.00067 0.00066 -0.00138
S6 -0.00027 -0.00079 0.00104
S7 -0.00038 0.00053 -0.00221
S8 0.00045 0.00052 -0.00122
S9 0.00266 -0.00666 0.00270
S10 -0.00082 0.00044 0.00153
S11 -0.00168 0.00045 -0.00120
S12 0.00258 0.00591 -0.00271
S13 -0.08629 0.00017 0.05425
S14 -0.04103 0.02723 0.02950
S15 -0.00143 0.00112 0.00041
S16 -0.00049 -0.00131 0.00003
S17 0.00001 -0.00106 -0.00045
S18 0.00123 -0.00077 0.00021
S19 -0.04010 0.02597 -0.02872
S20 0.00339 0.00588 0.00262
S21 0.00318 -0.00592 -0.00230
S22 -0.04011 -0.02591 0.02814
S23 -0.04213 -0.02694 -0.03017
S24 -0.08564 -0.00017 -0.05193
Sb1 -0.00045 -0.00010 0.00086
Sb2 -0.00050 -0.00013 -0.00085
Sb3 0.00020 -0.00015 0.00247
Sb4 0.00027 -0.00070 -0.00080
Sb5 -0.00076 0.00108 0.00130
Sb6 -0.00025 -0.00008 -0.00036
W1 -0.01081 -0.00012 -0.00033
W2 0.39614 -0.00191 -0.00124
W3 -0.02247 0.03201 -0.00023
W4 -0.00767 0.01877 0.00048
W5 -0.02045 -0.03053 -0.00067
W6 -0.00763 -0.01867 -0.00018

W2 moved by 0.00005 0.01500 0.00001
F1 0.00011 0.00020 0.00039
F2 0.00074 -0.00065 0.00017
F3 -0.00012 0.00019 0.00014
F4 0.00001 -0.00052 -0.00056
F5 -0.00060 0.00056 -0.00030
F6 0.00032 0.00009 -0.00006
S1 -0.00020 0.00054 -0.00103
S2 -0.00031 -0.00028 0.00038
S3 0.00044 0.00018 0.00112
S4 0.00109 0.00034 0.00023
S5 0.00067 0.00065 -0.00123
S6 -0.00056 -0.00137 0.00140
S7 -0.00059 0.00084 -0.00183
S8 0.00060 0.00053 -0.00096
S9 0.00469 0.00111 -0.00085
S10 0.00033 0.00293 0.00145
S11 -0.00039 0.00314 -0.00119
S12 -0.00512 0.00120 -0.00409
S13 0.00064 0.01730 0.00130
S14 -0.02870 0.07513 0.05248
S15 -0.00118 0.00129 0.00041
S16 -0.00043 -0.00131 0.00028
S17 0.00001 -0.00116 -0.00031
S18 0.00095 -0.00099 0.00016
S19 -0.02744 0.07205 -0.05165
S20 -0.00442 0.00150 0.00353
S21 0.00521 0.00187 0.00134
S22 0.02685 0.07178 -0.05086
S23 0.02694 0.07182 0.05134
S24 0.00082 0.01724 -0.00076
Sb1 -0.00051 -0.00009 0.00075
Sb2 -0.00063 0.00037 -0.00084
Sb3 0.00043 0.00012 0.00237
Sb4 0.00029 -0.00045 -0.00092
Sb5 0.00011 0.00075 0.00082
Sb6 -0.00029 -0.00015 -0.00032
W1 0.00013 0.00560 -0.00033
W2 0.00269 -0.40790 -0.00134
W3 0.03076 0.01574 -0.00073
W4 0.01857 0.01523 0.00019
W5 -0.03279 0.01597 -0.00014
W6 -0.01913 0.01861 0.00010

W2 moved by -0.00005 -0.01500 -0.00001
F1 0.00006 0.00026 0.00045
F2 0.00074 -0.00060 0.00008
F3 -0.00010 0.00028 0.00018
F4 -0.00006 -0.00049 -0.00048
F5 -0.00058 0.00051 -0.00037
F6 0.00039 0.00011 0.00002
S1 -0.00107 0.00076 0.00011
S2 -0.00023 -0.00016 0.00006
S3 0.00041 -0.00002 0.00159
S4 0.00128 0.00044 -0.00044
S5 0.00053 0.00072 -0.00139
S6 -0.00012 -0.00066 0.00093
S7 -0.00041 0.00015 -0.00238
S8 0.00042 0.00045 -0.00093
S9 -0.00467 -0.00219 0.00393
S10 0.00024 -0.00209 0.00141
S11 -0.00047 -0.00224 -0.00107
S12 0.00458 -0.00160 0.00113
S13 0.00042 -0.01754 0.00065
S14 0.02658 -0.07209 -0.05204
S15 -0.00124 0.00074 0.00024
S16 -0.00047 -0.00144 0.00043
S17 0.00000 -0.00096 -0.00075
S18 0.00134 -0.00050 0.00038
S19 0.02645 -0.06983 0.05057
S20 0.00538 -0.00196 -0.00124
S21 -0.00434 -0.00148 -0.00355
S22 -0.02797 -0.07266 0.05007
S23 -0.02893 -0.07457 -0.05197
S24 0.00000 -0.01717 -0.00045
Sb1 -0.00050 -0.00013 0.00068
Sb2 -0.00054 -0.00023 -0.00096
Sb3 0.00020 -0.00032 0.00237
Sb4 0.00068 -0.00056 -0.00022
Sb5 -0.00052 0.00100 0.00207
Sb6 -0.00028 -0.00015 -0.00054
W1 -0.00037 -0.00557 -0.00036
W2 0.00194 0.40774 0.00119
W3 -0.03064 -0.01585 0.00055
W4 -0.01922 -0.01706 -0.00023
W5 0.03250 -0.01626 0.00026
W6 0.01860 -0.01680 0.00005

W2 moved by 0.00202 0.00133 0.01480
F1 -0.00006 0.00024 0.00080
F2 0.00075 -0.00052 0.00042
F3 0.00005 0.00018 0.00056
F4 -0.00018 -0.00051 -0.00012
F5 -0.00058 0.00057 -0.00005
F6 0.00053 0.00002 0.00038
S1 -0.00064 0.00027 -0.00131
S2 -0.00029 -0.00031 0.00049
S3 0.00032 0.00032 0.00124
S4 0.00159 0.00043 0.00024
S5 0.00081 0.00059 -0.00118
S6 -0.00035 -0.00110 0.00126
S7 -0.00089 0.00136 -0.00145
S8 0.00053 0.00060 -0.00044
S9 -0.00095 -0.00282 0.00687
S10 -0.00016 0.00075 0.00374
S11 0.00030 0.00070 0.00121
S12 -0.00008 -0.00423 0.00398
S13 -0.03903 0.00190 0.07242
S14 -0.02767 0.05704 0.07936
S15 -0.00071 0.00112 0.00079
S16 -0.00051 -0.00131 0.00082
S17 -0.00002 -0.00131 0.00003
S18 0.00106 -0.00114 -0.00002
S19 0.03080 -0.04690 0.07719
S20 -0.00136 0.00242 0.00678
S21 0.00145 0.00468 0.00476
S22 -0.02110 -0.04088 0.06738
S23 0.03679 0.05883 0.08585
S24 0.06454 0.00139 0.08532
Sb1 -0.00057 -0.00025 -0.00021
Sb2 -0.00047 0.00020 -0.00113
Sb3 0.00011 -0.00003 0.00219
Sb4 0.00035 -0.00081 -0.00097
Sb5 -0.00023 0.00066 0.00122
Sb6 -0.00036 -0.00022 -0.00138
W1 0.00133 0.00044 0.00101
W2 -0.05265 -0.03692 -0.44005
W3 0.00570 -0.00350 -0.02245
W4 0.00223 -0.00161 -0.00628
W5 0.00014 0.00535 -0.02246
W6 -0.00053 0.00432 -0.00679

W2 moved by -0.00202 -0.00133 -0.01480
F1 0.00022 0.00023 0.00004
F2 0.00073 -0.00073 -0.00018
F3 -0.00027 0.00029 -0.00025
F4 0.00013 -0.00050 -0.00091
F5 -0.00060 0.00050 -0.00062
F6 0.00018 0.00019 -0.00042
S1 -0.00063 0.00103 0.00035
S2 -0.00024 -0.00013 -0.00006
S3 0.00053 -0.00015 0.00147
S4 0.00079 0.00034 -0.00044
S5 0.00039 0.00079 -0.00145
S6 -0.00033 -0.00093 0.00108
S7 -0.00011 -0.00035 -0.00274
S8 0.00050 0.00038 -0.00144
S9 0.00091 0.00173 -0.00373
S10 0.00065 0.00008 -0.00092
S11 -0.00120 0.00022 -0.00347
S12 -0.00046 0.00385 -0.00698
S13 0.04094 -0.00214 -0.07155
S14 0.02547 -0.05378 -0.07920
S15 -0.00169 0.00090 -0.00015
S16 -0.00039 -0.00144 -0.00011
S17 0.00004 -0.00081 -0.00109
S18 0.00122 -0.00035 0.00055
S19 -0.03183 0.04932 -0.07792
S20 0.00228 -0.00293 -0.00446
S21 -0.00056 -0.00426 -0.00699
S22 0.02042 0.04068 -0.06925
S23 -0.03940 -0.06269 -0.08702
S24 -0.06099 -0.00133 -0.08393
Sb1 -0.00044 0.00002 0.00163
Sb2 -0.00070 -0.00007 -0.00067
Sb3 0.00052 -0.00017 0.00254
Sb4 0.00062 -0.00020 -0.00016
Sb5 -0.00018 0.00110 0.00165
Sb6 -0.00021 -0.00008 0.00052
W1 -0.00150 -0.00041 -0.00170
W2 0.05291 0.03682 0.44003
W3 -0.00573 0.00338 0.02218
W4 -0.00210 0.00091 0.00629
W5 -0.00066 -0.00563 0.02247
W6 0.00081 -0.00367 0.00704

W3 moved by 0.01500 0.00000 -0.00002
F1 0.00007 0.00022 0.00042
F2 0.00073 -0.00064 0.00013
F3 -0.00010 0.00022 0.00016
F4 -0.00003 -0.00051 -0.00052
F5 -0.00060 0.00057 -0.00035
F6 0.00036 0.00010 -0.00002
S1 -0.00034 0.00049 -0.00063
S2 -0.00024 -0.00019 0.00015
S3 0.00053 -0.00009 0.00118
S4 0.00107 0.00075 0.00028
S5 0.00088 0.00071 -0.00129
S6 -0.00021 -0.00106 0.00118
S7 -0.00044 0.00051 -0.00185
S8 0.00050 0.00046 -0.00119
S9 0.04034 -0.02629 0.03015
S10 -0.00268 0.00651 0.00018
S11 -0.00352 0.00651 -0.00012
S12 0.00067 -0.00028 -0.00161
S13 0.04069 0.02519 0.02985
S14 0.08968 0.00062 0.05495
S15 -0.00126 0.00148 0.00024
S16 -0.00050 -0.00136 0.00003
S17 0.00005 -0.00107 -0.00049
S18 0.00099 -0.00076 0.00072
S19 0.08921 0.00013 -0.05411
S20 0.00138 -0.00024 0.00136
S21 0.04171 -0.02594 -0.03084
S22 -0.00281 -0.00554 -0.00038
S23 -0.00343 -0.00656 0.00017
S24 0.03955 0.02411 -0.02862
Sb1 -0.00048 -0.00007 0.00070
Sb2 -0.00068 0.00011 -0.00080
Sb3 0.00031 -0.00018 0.00234
Sb4 0.00010 -0.00041 -0.00024
Sb5 -0.00046 0.00078 0.00102
Sb6 -0.00025 -0.00013 -0.00040
W1 0.00737 0.01889 0.00017
W2 0.02323 0.03010 -0.00011
W3 -0.40101 0.00264 -0.00073
W4 0.01063 -0.00009 -0.00006
W5 0.00764 -0.01876 -0.00035
W6 0.02131 -0.03093 -0.00065

W3 moved by -0.01500 0.00000 0.00002
F1 0.00009 0.00025 0.00042
F2 0.00074 -0.00061 0.00012
F3 -0.00012 0.00025 0.00015
F4 -0.00002 -0.00050 -0.00052
F5 -0.00058 0.00050 -0.00032
F6 0.00035 0.00010 -0.00002
S1 -0.00093 0.00081 -0.00030
S2 -0.00030 -0.00026 0.00029
S3 0.00032 0.00025 0.00153
S4 0.00131 0.00003 -0.00049
S5 0.00032 0.00066 -0.00133
S6 -0.00047 -0.00097 0.00116
S7 -0.00056 0.00049 -0.00236
S8 0.00053 0.00052 -0.00070
S9 -0.04107 0.02652 -0.02834
S10 0.00309 -0.00566 0.00270
S11 0.00252 -0.00561 -0.00217
S12 -0.00125 -0.00012 -0.00155
S13 -0.04131 -0.02676 -0.02875
S14 -0.08720 0.00012 -0.05380
S15 -0.00116 0.00055 0.00040
S16 -0.00041 -0.00138 0.00069
S17 -0.00003 -0.00105 -0.00058
S18 0.00131 -0.00073 -0.00018
S19 -0.08563 -0.00016 0.05229
S20 -0.00046 -0.00024 0.00111
S21 -0.04159 0.02764 0.02990
S22 0.00297 0.00695 -0.00312
S23 0.00275 0.00615 0.00194
S24 -0.04039 -0.02534 0.02825
Sb1 -0.00054 -0.00016 0.00072
Sb2 -0.00050 0.00003 -0.00100
Sb3 0.00032 -0.00001 0.00240
Sb4 0.00085 -0.00060 -0.00091
Sb5 0.00004 0.00098 0.00187
Sb6 -0.00032 -0.00017 -0.00046
W1 -0.00774 -0.01888 -0.00087
W2 -0.02252 -0.03114 0.00000
W3 0.39712 -0.00321 0.00054
W4 -0.01081 -0.00014 0.00003
W5 -0.00814 0.01891 0.00046
W6 -0.02064 0.03200 0.00079

W3 moved by 0.00005 0.01500 0.00001
F1 0.00010 0.00022 0.00041
F2 0.00073 -0.00058 0.00017
F3 -0.00012 0.00022 0.00015
F4 -0.00002 -0.00054 -0.00051
F5 -0.00058 0.00050 -0.00027
F6 0.00037 0.00005 0.00000
S1 -0.00096 0.00069 -0.00039
S2 -0.00023 -0.00023 0.00035
S3 0.00023 0.00045 0.00164
S4 0.00124 0.00066 -0.00032
S5 0.00048 0.00038 -0.00116
S6 -0.00021 -0.00106 0.00126
S7 -0.00050 0.00054 -0.00221
S8 0.00058 0.00053 -0.00098
S9 -0.02830 0.07350 -0.05099
S10 0.00488 0.00191 -0.00087
S11 0.00418 0.00204 0.00118
S12 -0.00027 0.00225 -0.00170
S13 0.02720 0.07128 0.05144
S14 0.00020 0.01803 -0.00088
S15 -0.00140 0.00105 0.00089
S16 -0.00042 -0.00137 0.00035
S17 -0.00006 -0.00113 -0.00041
S18 0.00175 -0.00102 -0.00029
S19 0.00082 0.01718 0.00000
S20 0.00049 0.00237 0.00102
S21 -0.02839 0.07589 0.05365
S22 -0.00459 0.00237 -0.00409
S23 -0.00487 0.00149 0.00359
S24 0.02574 0.06807 -0.04909
Sb1 -0.00050 -0.00012 0.00074
Sb2 -0.00048 0.00031 -0.00098
Sb3 0.00025 0.00020 0.00245
Sb4 0.00071 -0.00075 -0.00109
Sb5 -0.00040 0.00096 0.00118
Sb6 -0.00031 -0.00013 -0.00049
W1 -0.01930 0.01769 0.00001
W2 -0.03176 0.01574 -0.00064
W3 0.00383 -0.40825 -0.00303
W4 -0.00011 0.00533 0.00013
W5 0.01860 0.01720 0.00020
W6 0.03135 0.01608 -0.00041

W3 moved by -0.00005 -0.01500 -0.00001
F1 0.00007 0.00024 0.00043
F2 0.00074 -0.00067 0.00008
F3 -0.00010 0.00024 0.00016
F4 -0.00003 -0.00047 -0.00052
F5 -0.00059 0.00057 -0.00040
F6 0.00034 0.00015 -0.00004
S1 -0.00031 0.00061 -0.00054
S2 -0.00031 -0.00022 0.00009
S3 0.00062 -0.00029 0.00106
S4 0.00114 0.00011 0.00011
S5 0.00072 0.00099 -0.00146
S6 -0.00047 -0.00097 0.00109
S7 -0.00049 0.00046 -0.00201
S8 0.00045 0.00045 -0.00090
S9 0.02684 -0.07225 0.05139
S10 -0.00429 -0.00108 0.00369
S11 -0.00501 -0.00116 -0.00342
S12 -0.00030 -0.00265 -0.00129
S13 -0.02854 -0.07380 -0.05172
S14 0.00005 -0.01730 -0.00095
S15 -0.00102 0.00095 -0.00024
S16 -0.00048 -0.00138 0.00038
S17 0.00007 -0.00100 -0.00065
S18 0.00056 -0.00046 0.00082
S19 0.00054 -0.01720 0.00113
S20 0.00044 -0.00284 0.00130
S21 0.02774 -0.07310 -0.05311
S22 0.00493 -0.00095 0.00065
S23 0.00439 -0.00191 -0.00154
S24 -0.02723 -0.07018 0.05002
Sb1 -0.00052 -0.00010 0.00068
Sb2 -0.00069 -0.00017 -0.00082
Sb3 0.00038 -0.00038 0.00229
Sb4 0.00025 -0.00026 -0.00006
Sb5 -0.00002 0.00080 0.00172
Sb6 -0.00027 -0.00018 -0.00037
W1 0.01856 -0.01607 -0.00070
W2 0.03172 -0.01630 0.00053
W3 0.00097 0.40750 0.00286
W4 -0.00005 -0.00555 -0.00017
W5 -0.01944 -0.01871 -0.00010
W6 -0.03137 -0.01547 0.00057

W3 moved by 0.00202 0.00133 0.01480
F1 -0.00010 0.00019 0.00073
F2 0.00076 -0.00057 0.00041
F3 0.00010 0.00012 0.00050
F4 -0.00019 -0.00054 -0.00023
F5 -0.00057 0.00075 -0.00013
F6 0.00058 -0.00001 0.00034
S1 -0.00080 0.00125 0.00002
S2 -0.00027 -0.00032 0.00028
S3 0.00023 0.00063 0.00257
S4 0.00140 0.00045 -0.00071
S5 0.00059 0.00025 -0.00077
S6 -0.00020 -0.00108 0.00120
S7 -0.00040 0.00027 -0.00179
S8 0.00073 0.00035 -0.00091
S9 0.03082 -0.04786 0.07818
S10 -0.00058 -0.00195 0.00691
S11 0.00037 0.00479 0.00512
S12 0.00039 0.00007 0.00085
S13 0.03587 0.05922 0.08553
S14 0.06515 0.00182 0.08663
S15 -0.00098 0.00138 0.00010
S16 -0.00038 -0.00154 0.00048
S17 0.00000 -0.00115 -0.00038
S18 0.00134 -0.00036 0.00015
S19 -0.03806 0.00081 0.07124
S20 -0.00001 -0.00003 0.00346
S21 -0.02690 0.05750 0.08013
S22 0.00042 -0.00333 0.00394
S23 -0.00213 0.00279 0.00683
S24 -0.02083 -0.04032 0.06913
Sb1 -0.00055 -0.00009 -0.00010
Sb2 -0.00082 -0.00017 -0.00104
Sb3 0.00014 0.00003 0.00211
Sb4 0.00090 -0.00046 -0.00093
Sb5 -0.00028 0.00061 0.00106
Sb6 -0.00037 -0.00024 -0.00116
W1 -0.00007 0.00394 -0.00747
W2 0.00023 0.00463 -0.02244
W3 -0.05443 -0.03869 -0.44112
W4 0.00134 0.00038 0.00141
W5 0.00287 -0.00109 -0.00704
W6 0.00467 -0.00244 -0.02307

W3 moved by -0.00202 -0.00133 -0.01480
F1 0.00026 0.00027 0.00010
F2 0.00071 -0.00069 -0.00017
F3 -0.00032 0.00034 -0.00019
F4 0.00014 -0.00047 -0.00080
F5 -0.00061 0.00033 -0.00054
F6 0.00013 0.00021 -0.00038
S1 -0.00046 0.00005 -0.00094
S2 -0.00027 -0.00013 0.00017
S3 0.00062 -0.00047 0.00013
S4 0.00098 0.00031 0.00050
S5 0.00061 0.00112 -0.00185
S6 -0.00048 -0.00096 0.00114
S7 -0.00060 0.00073 -0.00243
S8 0.00030 0.00062 -0.00098
S9 -0.03229 0.04926 -0.07742
S10 0.00111 0.00279 -0.00403
S11 -0.00119 -0.00386 -0.00738
S12 -0.00100 -0.00045 -0.00386
S13 -0.03780 -0.06286 -0.08632
S14 -0.06213 -0.00110 -0.08584
S15 -0.00144 0.00064 0.00055
S16 -0.00052 -0.00120 0.00024
S17 0.00002 -0.00098 -0.00068
S18 0.00096 -0.00113 0.00038
S19 0.04024 -0.00082 -0.07120
S20 0.00088 -0.00046 -0.00119
S21 0.02618 -0.05452 -0.07992
S22 -0.00007 0.00477 -0.00742
S23 0.00158 -0.00325 -0.00473
S24 0.01976 0.03883 -0.06921
Sb1 -0.00046 -0.00013 0.00152
Sb2 -0.00035 0.00031 -0.00075
Sb3 0.00050 -0.00021 0.00263
Sb4 0.00006 -0.00055 -0.00022
Sb5 -0.00014 0.00114 0.00182
Sb6 -0.00021 -0.00007 0.00031
W1 0.00015 -0.00344 0.00688
W2 -0.00051 -0.00520 0.02222
W3 0.05485 0.03808 0.44095
W4 -0.00143 -0.00060 -0.00143
W5 -0.00291 0.00073 0.00720
W6 -0.00485 0.00301 0.02315

W4 moved by 0.01500 0.00000 -0.00002
F1 0.00011 0.00020 0.00036
F2 0.00072 -0.00063 0.00012
F3 -0.00013 0.00021 0.00012
F4 0.00001 -0.00051 -0.00059
F5 -0.00060 0.00058 -0.00036
F6 0.00033 0.00011 -0.00009
S1 -0.00035 0.00083 -0.00075
S2 -0.00021 -0.00009 0.00019
S3 0.00041 0.00015 0.00171
S4 0.00131 0.00034 0.00022
S5 0.00065 0.00081 -0.00129
S6 -0.00020 -0.00100 0.00113
S7 -0.00052 0.00060 -0.00191
S8 0.00058 0.00018 -0.00132
S9 -0.00307 -0.00663 0.00044
S10 0.04017 0.02521 0.03021
S11 0.03968 0.02547 -0.03037
S12 0.08918 -0.00081 0.05369
S13 -0.00282 0.00584 -0.00018
S14 0.00085 0.00029 -0.00125
S15 -0.00119 0.00107 0.00042
S16 -0.00040 -0.00149 0.00027
S17 0.00016 -0.00094 -0.00054
S18 0.00121 -0.00054 -0.00014
S19 0.00124 -0.00014 0.00090
S20 0.08852 0.00005 -0.05422
S21 -0.00269 -0.00598 0.00015
S22 0.03959 -0.02453 -0.02994
S23 0.04041 -0.02567 0.03061
S24 -0.00275 0.00611 0.00028
Sb1 -0.00051 -0.00010 0.00083
Sb2 -0.00059 -0.00002 -0.00095
Sb3 0.00053 -0.00018 0.00221
Sb4 0.00083 -0.00071 -0.00046
Sb5 0.00043 0.00104 0.00205
Sb6 -0.00028 -0.00018 -0.00028
W1 0.02202 0.03042 -0.00016
W2 0.00742 0.01880 -0.00058
W3 0.01076 -0.00034 -0.00015
W4 -0.39980 0.00123 -0.00112
W5 0.02147 -0.03044 0.00057
W6 0.00750 -0.01863 0.00019

W4 moved by -0.01500 0.00000 0.00002
F1 0.00005 0.00026 0.00047
F2 0.00075 -0.00062 0.00013
F3 -0.00009 0.00026 0.00019
F4 -0.00006 -0.00050 -0.00044
F5 -0.00058 0.00049 -0.00031
F6 0.00038 0.00009 0.00005
S1 -0.00091 0.00047 -0.00018
S2 -0.00033 -0.00035 0.00025
S3 0.00043 0.00000 0.00100
S4 0.00106 0.00043 -0.00042
S5 0.00055 0.00057 -0.00133
S6 -0.00047 -0.00103 0.00121
S7 -0.00047 0.00040 -0.00228
S8 0.00044 0.00080 -0.00057
S9 0.00291 0.00556 0.00269
S10 -0.04034 -0.02565 -0.02868
S11 -0.04131 -0.02588 0.02943
S12 -0.08658 0.00039 -0.05325
S13 0.00281 -0.00609 0.00262
S14 -0.00151 0.00042 -0.00119
S15 -0.00123 0.00095 0.00022
S16 -0.00050 -0.00126 0.00044
S17 -0.00015 -0.00118 -0.00052
S18 0.00109 -0.00093 0.00068
S19 -0.00081 0.00010 0.00087
S20 -0.08447 -0.00051 0.05313
S21 0.00338 0.00639 -0.00242
S22 -0.03997 0.02721 0.02779
S23 -0.04167 0.02655 -0.02985
S24 0.00250 -0.00605 -0.00200
Sb1 -0.00051 -0.00012 0.00061
Sb2 -0.00059 0.00016 -0.00085
Sb3 0.00011 -0.00001 0.00253
Sb4 0.00015 -0.00031 -0.00067
Sb5 -0.00083 0.00072 0.00083
Sb6 -0.00029 -0.00013 -0.00058
W1 -0.02154 -0.03129 -0.00055
W2 -0.00762 -0.01892 0.00046
W3 -0.01068 -0.00020 -0.00003
W4 0.39565 -0.00147 0.00105
W5 -0.02111 0.03148 -0.00045
W6 -0.00768 0.01879 -0.00004

W4 moved by 0.00005 0.01500 0.00001
F1 0.00009 0.00026 0.00037
F2 0.00073 -0.00052 0.00005
F3 -0.00014 0.00028 0.00011
F4 -0.00003 -0.00052 -0.00053
F5 -0.00060 0.00052 -0.00038
F6 0.00035 0.00010 -0.00003
S1 -0.00070 0.00108 -0.00066
S2 -0.00008 -0.00008 0.00003
S3 0.00044 -0.00003 0.00155
S4 0.00125 0.00054 -0.00022
S5 0.00063 0.00087 -0.00153
S6 -0.00007 -0.00055 0.00093
S7 -0.00057 0.00056 -0.00153
S8 0.00050 0.00049 -0.00099
S9 -0.00480 0.00108 0.00399
S10 0.02665 0.07078 0.05123
S11 0.02605 0.07216 -0.05062
S12 0.00014 0.01661 -0.00126
S13 0.00484 0.00165 -0.00130
S14 -0.00033 0.00314 -0.00114
S15 -0.00119 0.00098 0.00045
S16 -0.00049 -0.00165 0.00003
S17 0.00001 -0.00094 -0.00076
S18 0.00125 -0.00057 0.00029
S19 0.00023 0.00250 0.00086
S20 0.00130 0.01695 0.00073
S21 -0.00443 0.00182 -0.00338
S22 -0.02767 0.07393 0.05050
S23 -0.02863 0.07424 -0.05235
S24 0.00462 0.00145 0.00171
Sb1 -0.00049 -0.00016 0.00083
Sb2 -0.00046 -0.00037 -0.00099
Sb3 0.00008 -0.00049 0.00239
Sb4 0.00077 -0.00055 0.00013
Sb5 -0.00044 0.00068 0.00193
Sb6 -0.00026 -0.00012 -0.00040
W1 -0.03175 0.01583 -0.00011
W2 -0.01913 0.01702 -0.00022
W3 0.00012 0.00517 -0.00009
W4 0.00214 -0.40695 -0.00016
W5 0.03136 0.01625 0.00043
W6 0.01868 0.01656 0.00012

W4 moved by -0.00005 -0.01500 -0.00001
F1 0.00007 0.00021 0.00046
F2 0.00074 -0.00073 0.00019
F3 -0.00008 0.00019 0.00021
F4 -0.00002 -0.00049 -0.00051
F5 -0.00058 0.00054 -0.00029
F6 0.00036 0.00010 -0.00001
S1 -0.00058 0.00021 -0.00027
S2 -0.00046 -0.00037 0.00041
S3 0.00040 0.00019 0.00116
S4 0.00113 0.00024 0.00000
S5 0.00056 0.00050 -0.00109
S6 -0.00060 -0.00147 0.00141
S7 -0.00043 0.00044 -0.00267
S8 0.00053 0.00049 -0.00088
S9 0.00483 -0.00213 -0.00091
S10 -0.02753 -0.07218 -0.05107
S11 -0.02836 -0.07354 0.05104
S12 0.00020 -0.01702 -0.00124
S13 -0.00467 -0.00190 0.00368
S14 -0.00033 -0.00243 -0.00115
S15 -0.00123 0.00104 0.00019
S16 -0.00041 -0.00110 0.00070
S17 0.00000 -0.00118 -0.00030
S18 0.00105 -0.00091 0.00025
S19 0.00021 -0.00253 0.00075
S20 0.00054 -0.01742 0.00110
S21 0.00530 -0.00141 0.00116
S22 0.02655 -0.07024 -0.05127
S23 0.02663 -0.07233 0.05171
S24 -0.00468 -0.00139 -0.00337
Sb1 -0.00053 -0.00006 0.00059
Sb2 -0.00071 0.00051 -0.00081
Sb3 0.00055 0.00029 0.00235
Sb4 0.00020 -0.00046 -0.00127
Sb5 0.00001 0.00108 0.00094
Sb6 -0.00031 -0.00018 -0.00046
W1 0.03153 -0.01624 -0.00059
W2 0.01859 -0.01554 0.00010
W3 -0.00001 -0.00571 -0.00009
W4 0.00242 0.40664 0.00017
W5 -0.03168 -0.01568 -0.00032
W6 -0.01922 -0.01803 0.00003

W4 moved by 0.00202 0.00133 0.01480
F1 -0.00006 0.00027 0.00079
F2 0.00074 -0.00077 0.00032
F3 0.00005 0.00023 0.00056
F4 -0.00016 -0.00046 -0.00016
F5 -0.00058 0.00047 -0.00022
F6 0.00051 0.00009 0.00036
S1 -0.00062 0.00018 0.00027
S2 -0.00029 -0.00044 0.00059
S3 0.00040 -0.00013 0.00184
S4 0.00098 0.00062 -0.00038
S5 0.00097 0.00052 -0.00132
S6 -0.00014 -0.00065 0.00041
S7 -0.00032 0.00019 -0.00261
S8 0.00062 0.00052 -0.00048
S9 -0.00185 0.00210 0.00752
S10 0.03573 0.05917 0.08627
S11 -0.02248 -0.04105 0.06871
S12 0.06503 0.00065 0.08517
S13 -0.00089 -0.00251 0.00637
S14 0.00040 0.00055 0.00111
S15 -0.00115 0.00120 0.00014
S16 -0.00042 -0.00129 0.00092
S17 0.00006 -0.00123 -0.00004
S18 0.00113 -0.00048 0.00027
S19 -0.00023 0.00009 0.00308
S20 -0.03779 0.00110 0.07183
S21 0.00072 -0.00396 0.00455
S22 -0.02591 0.05598 0.07768
S23 0.03175 -0.04740 0.07742
S24 0.00099 0.00424 0.00503
Sb1 -0.00055 -0.00007 -0.00022
Sb2 -0.00032 -0.00022 -0.00141
Sb3 0.00051 0.00025 0.00182
Sb4 0.00021 -0.00015 -0.00075
Sb5 -0.00064 0.00122 0.00160
Sb6 -0.00037 -0.00015 -0.00129
W1 -0.00016 0.00572 -0.02334
W2 -0.00103 0.00436 -0.00633
W3 0.00149 0.00035 0.00132
W4 -0.05497 -0.03585 -0.43881
W5 0.00577 -0.00234 -0.02195
W6 0.00282 -0.00095 -0.00663

W4 moved by -0.00202 -0.00133 -0.01480
F1 0.00022 0.00020 0.00004
F2 0.00073 -0.00048 -0.00007
F3 -0.00026 0.00024 -0.00025
F4 0.00011 -0.00054 -0.00087
F5 -0.00060 0.00060 -0.00045
F6 0.00020 0.00011 -0.00040
S1 -0.00065 0.00113 -0.00120
S2 -0.00025 0.00000 -0.00016
S3 0.00045 0.00029 0.00087
S4 0.00140 0.00015 0.00016
S5 0.00023 0.00085 -0.00128
S6 -0.00054 -0.00137 0.00192
S7 -0.00068 0.00080 -0.00163
S8 0.00040 0.00046 -0.00141
S9 0.00182 -0.00321 -0.00440
S10 -0.03723 -0.06178 -0.08674
S11 0.02062 0.04040 -0.06940
S12 -0.06195 -0.00107 -0.08508
S13 0.00100 0.00226 -0.00394
S14 -0.00111 0.00018 -0.00340
S15 -0.00127 0.00083 0.00050
S16 -0.00048 -0.00147 -0.00020
S17 -0.00004 -0.00089 -0.00102
S18 0.00117 -0.00101 0.00028
S19 0.00060 -0.00014 -0.00151
S20 0.04044 -0.00157 -0.07106
S21 0.00015 0.00439 -0.00680
S22 0.02472 -0.05204 -0.07868
S23 -0.03374 0.04940 -0.07762
S24 -0.00104 -0.00415 -0.00671
Sb1 -0.00047 -0.00016 0.00164
Sb2 -0.00085 0.00035 -0.00040
Sb3 0.00012 -0.00044 0.00292
Sb4 0.00077 -0.00086 -0.00038
Sb5 0.00023 0.00054 0.00127
Sb6 -0.00020 -0.00015 0.00043
W1 -0.00027 -0.00614 0.02252
W2 0.00128 -0.00402 0.00631
W3 -0.00131 -0.00089 -0.00149
W4 0.05511 0.03567 0.43887
W5 -0.00624 0.00289 0.02202
W6 -0.00257 0.00063 0.00681

W5 moved by 0.01500 0.00000 -0.00002
F1 0.00007 0.00026 0.00044
F2 0.00074 -0.00054 0.00007
F3 -0.00011 0.00027 0.00017
F4 -0.00006 -0.00051 -0.00047
F5 -0.00059 0.00049 -0.00034
F6 0.00038 0.00009 0.00002
S1 -0.00075 0.00060 -0.00014
S2 -0.00021 -0.00021 0.00017
S3 0.00046 0.00001 0.00136
S4 0.00109 0.00076 -0.00037
S5 0.00055 0.00068 -0.00153
S6 -0.00001 -0.00088 0.00120
S7 -0.00034 0.00042 -0.00230
S8 0.00043 0.00050 -0.00096
S9 0.00101 -0.00050 0.00160
S10 -0.00270 -0.00580 0.00028
S11 -0.00346 -0.00589 -0.00013
S12 0.04015 0.02513 -0.03000
S13 0.04029 -0.02543 0.02997
S14 -0.00333 0.00652 -0.00002
S15 -0.00127 0.00113 0.00043
S16 -0.00045 -0.00143 0.00025
S17 -0.00004 -0.00103 -0.00063
S18 0.00137 -0.00084 0.00033
S19 -0.00267 0.00606 -0.00038
S20 0.04090 0.02447 0.02933
S21 0.00134 0.00019 -0.00123
S22 0.09042 0.00081 0.05289
S23 0.09155 0.00000 -0.05638
S24 0.04021 -0.02548 -0.02996
Sb1 -0.00049 -0.00013 0.00070
Sb2 -0.00047 -0.00019 -0.00093
Sb3 0.00012 -0.00035 0.00260
Sb4 0.00032 -0.00048 -0.00016
Sb5 -0.00071 0.00103 0.00176
Sb6 -0.00028 -0.00010 -0.00052
W1 0.00771 -0.01913 -0.00021
W2 0.02096 -0.03234 0.00048
W3 0.00789 0.01871 0.00006
W4 0.02159 0.03088 0.00036
W5 -0.40234 0.00201 0.00206
W6 0.01072 0.00022 0.00014

W5 moved by -0.01500 0.00000 0.00002
F1 0.00010 0.00021 0.00040
F2 0.00073 -0.00071 0.00017
F3 -0.00011 0.00019 0.00014
F4 0.00000 -0.00050 -0.00056
F5 -0.00059 0.00057 -0.00033
F6 0.00033 0.00011 -0.00006
S1 -0.00053 0.00070 -0.00078
S2 -0.00032 -0.00024 0.00027
S3 0.00039 0.00014 0.00136
S4 0.00128 0.00001 0.00015
S5 0.00065 0.00069 -0.00109
S6 -0.00066 -0.00115 0.00114
S7 -0.00066 0.00057 -0.00190
S8 0.00059 0.00048 -0.00093
S9 -0.00102 -0.00057 0.00167
S10 0.00311 0.00666 0.00260
S11 0.00245 0.00681 -0.00216
S12 -0.04145 -0.02685 0.02829
S13 -0.04086 0.02648 -0.02886
S14 0.00252 -0.00581 -0.00229
S15 -0.00115 0.00089 0.00022
S16 -0.00046 -0.00132 0.00046
S17 0.00005 -0.00109 -0.00043
S18 0.00092 -0.00064 0.00021
S19 0.00296 -0.00610 0.00202
S20 -0.04070 -0.02623 -0.02831
S21 -0.00051 0.00021 -0.00117
S22 -0.08689 0.00060 -0.05293
S23 -0.08885 -0.00041 0.05497
S24 -0.04100 0.02684 0.02956
Sb1 -0.00053 -0.00009 0.00072
Sb2 -0.00070 0.00032 -0.00087
Sb3 0.00051 0.00015 0.00214
Sb4 0.00064 -0.00053 -0.00098
Sb5 0.00029 0.00073 0.00114
Sb6 -0.00030 -0.00021 -0.00034
W1 -0.00812 0.01916 -0.00049
W2 -0.02035 0.03312 -0.00060
W3 -0.00791 -0.01926 -0.00025
W4 -0.02100 -0.03201 -0.00041
W5 0.39788 -0.00188 -0.00187
W6 -0.01078 -0.00006 0.00000

W5 moved by 0.00005 0.01500 0.00001
F1 0.00007 0.00025 0.00047
F2 0.00074 -0.00064 0.00013
F3 -0.00009 0.00024 0.00020
F4 -0.00004 -0.00049 -0.00045
F5 -0.00059 0.00052 -0.00032
F6 0.00037 0.00011 0.00004
S1 -0.00043 0.00046 -0.00068
S2 -0.00030 -0.00028 0.00023
S3 0.00044 0.00009 0.00114
S4 0.00122 0.00016 -0.00009
S5 0.00060 0.00066 -0.00137
S6 -0.00052 -0.00109 0.00117
S7 -0.00052 0.00074 -0.00216
S8 0.00051 0.00071 -0.00046
S9 0.00000 0.00176 0.00157
S10 -0.00430 0.00213 0.00389
S11 -0.00499 0.00207 -0.00357
S12 0.02650 0.07115 -0.05124
S13 -0.02789 0.07332 -0.05182
S14 0.00428 0.00181 0.00115
S15 -0.00114 0.00071 0.00003
S16 -0.00050 -0.00130 0.00053
S17 -0.00008 -0.00113 -0.00053
S18 0.00094 -0.00069 0.00047
S19 0.00494 0.00160 -0.00165
S20 0.02675 0.06906 0.05050
S21 0.00039 0.00288 -0.00109
S22 0.00094 0.01798 -0.00091
S23 0.00048 0.01710 0.00049
S24 -0.02784 0.07460 0.05216
Sb1 -0.00053 -0.00013 0.00057
Sb2 -0.00058 0.00012 -0.00084
Sb3 0.00023 -0.00007 0.00242
Sb4 0.00037 -0.00024 -0.00049
Sb5 -0.00017 0.00104 0.00118
Sb6 -0.00031 -0.00018 -0.00055
W1 0.01812 0.01691 -0.00036
W2 0.03019 0.01606 -0.00007
W3 -0.01899 0.01866 -0.00007
W4 -0.03094 0.01586 0.00010
W5 0.00261 -0.40795 0.00033
W6 0.00006 0.00541 0.00002

W5 moved by -0.00005 -0.01500 -0.00001
F1 0.00010 0.00021 0.00037
F2 0.00073 -0.00061 0.00012
F3 -0.00013 0.00023 0.00011
F4 -0.00001 -0.00052 -0.00058
F5 -0.00059 0.00054 -0.00035
F6 0.00034 0.00009 -0.00008
S1 -0.00083 0.00083 -0.00026
S2 -0.00024 -0.00016 0.00021
S3 0.00041 0.00007 0.00158
S4 0.00116 0.00061 -0.00012
S5 0.00060 0.00071 -0.00125
S6 -0.00016 -0.00095 0.00117
S7 -0.00047 0.00026 -0.00204
S8 0.00052 0.00026 -0.00143
S9 -0.00001 -0.00283 0.00153
S10 0.00489 -0.00127 -0.00106
S11 0.00416 -0.00115 0.00134
S12 -0.02853 -0.07389 0.05095
S13 0.02660 -0.07126 0.05153
S14 -0.00491 -0.00111 -0.00340
S15 -0.00128 0.00131 0.00061
S16 -0.00040 -0.00145 0.00019
S17 0.00010 -0.00099 -0.00053
S18 0.00136 -0.00079 0.00008
S19 -0.00447 -0.00165 0.00324
S20 -0.02723 -0.07177 -0.05083
S21 0.00045 -0.00248 -0.00115
S22 0.00028 -0.01657 -0.00208
S23 -0.00010 -0.01752 0.00114
S24 0.02630 -0.07218 -0.05112
Sb1 -0.00049 -0.00009 0.00085
Sb2 -0.00059 0.00001 -0.00095
Sb3 0.00041 -0.00012 0.00232
Sb4 0.00059 -0.00078 -0.00065
Sb5 -0.00023 0.00071 0.00172
Sb6 -0.00026 -0.00012 -0.00031
W1 -0.01885 -0.01852 -0.00035
W2 -0.03027 -0.01572 -0.00006
W3 0.01863 -0.01754 -0.00012
W4 0.03081 -0.01653 -0.00014
W5 0.00171 0.40797 -0.00031
W6 -0.00010 -0.00524 0.00013

W5 moved by 0.00202 0.00133 0.01480
F1 -0.00013 0.00023 0.00078
F2 0.00076 -0.00049 0.00028
F3 0.00016 0.00014 0.00060
F4 -0.00024 -0.00051 -0.00017
F5 -0.00057 0.00062 -0.00010
F6 0.00059 0.00004 0.00037
S1 -0.00050 0.00057 0.00042
S2 -0.00028 -0.00028 0.00032
S3 0.00045 -0.00003 0.00189
S4 0.00078 0.00060 -0.00004
S5 0.00064 0.00071 -0.00107
S6 -0.00071 -0.00131 0.00175
S7 -0.00035 0.00051 -0.00165
S8 0.00039 0.00038 -0.00120
S9 -0.00042 -0.00037 0.00393
S10 -0.00146 0.00323 0.00720
S11 -0.00036 -0.00376 0.00449
S12 -0.02077 -0.04182 0.06825
S13 0.03151 -0.04802 0.07821
S14 0.00056 0.00463 0.00498
S15 -0.00142 0.00101 0.00024
S16 -0.00020 -0.00137 0.00056
S17 0.00008 -0.00082 -0.00098
S18 0.00118 -0.00043 0.00073
S19 -0.00060 -0.00244 0.00618
S20 0.03578 0.05819 0.08539
S21 0.00104 0.00048 0.00119
S22 0.06462 0.00262 0.08481
S23 -0.04102 0.00116 0.07186
S24 -0.02628 0.05588 0.07986
Sb1 -0.00062 -0.00017 -0.00020
Sb2 -0.00083 -0.00019 -0.00114
Sb3 0.00015 -0.00007 0.00234
Sb4 0.00057 -0.00051 -0.00077
Sb5 0.00058 0.00093 0.00172
Sb6 -0.00029 -0.00017 -0.00132
W1 0.00243 -0.00143 -0.00758
W2 0.00602 -0.00303 -0.02256
W3 -0.00079 0.00428 -0.00709
W4 0.00042 0.00571 -0.02208
W5 -0.05233 -0.03528 -0.44181
W6 0.00148 0.00058 0.00144

W5 moved by -0.00202 -0.00133 -0.01480
F1 0.00029 0.00024 0.00006
F2 0.00071 -0.00076 -0.00003
F3 -0.00037 0.00033 -0.00028
F4 0.00019 -0.00050 -0.00086
F5 -0.00061 0.00045 -0.00057
F6 0.00013 0.00016 -0.00040
S1 -0.00077 0.00075 -0.00134
S2 -0.00026 -0.00016 0.00011
S3 0.00040 0.00018 0.00084
S4 0.00160 0.00017 -0.00018
S5 0.00056 0.00066 -0.00156
S6 0.00003 -0.00072 0.00058
S7 -0.00064 0.00048 -0.00252
S8 0.00064 0.00059 -0.00068
S9 0.00035 -0.00073 -0.00086
S10 0.00200 -0.00242 -0.00434
S11 -0.00047 0.00469 -0.00677
S12 0.01922 0.03985 -0.06970
S13 -0.03285 0.05025 -0.07815
S14 -0.00118 -0.00389 -0.00726
S15 -0.00100 0.00100 0.00039
S16 -0.00071 -0.00138 0.00017
S17 -0.00006 -0.00129 -0.00010
S18 0.00111 -0.00104 -0.00017
S19 0.00101 0.00240 -0.00455
S20 -0.03690 -0.06207 -0.08634
S21 -0.00024 -0.00007 -0.00343
S22 -0.06063 -0.00121 -0.08522
S23 0.04229 -0.00157 -0.07132
S24 0.02467 -0.05324 -0.07910
Sb1 -0.00040 -0.00005 0.00161
Sb2 -0.00034 0.00031 -0.00066
Sb3 0.00048 -0.00013 0.00239
Sb4 0.00040 -0.00050 -0.00036
Sb5 -0.00098 0.00082 0.00123
Sb6 -0.00028 -0.00013 0.00045
W1 -0.00238 0.00097 0.00692
W2 -0.00626 0.00333 0.02238
W3 0.00123 -0.00433 0.00701
W4 -0.00081 -0.00637 0.02196
W5 0.05226 0.03534 0.44197
W6 -0.00145 -0.00042 -0.00129

W6 moved by 0.01500 0.00000 -0.00002
F1 0.00013 0.00023 0.00035
F2 0.00073 -0.00060 0.00012
F3 -0.00015 0.00024 0.00009
F4 0.00001 -0.00053 -0.00057
F5 -0.00059 0.00047 -0.00030
F6 0.00033 0.00006 -0.00007
S1 -0.00063 0.00063 -0.00044
S2 -0.00023 -0.00035 0.00043
S3 0.00030 0.00017 0.00149
S4 0.00123 0.00026 -0.00012
S5 0.00052 0.00038 -0.00115
S6 -0.00028 -0.00095 0.00129
S7 -0.00050 0.00058 -0.00212
S8 0.00059 0.00057 -0.00089
S9 0.08882 -0.00075 -0.05299
S10 0.03984 -0.02477 0.03007
S11 0.03931 -0.02445 -0.02999
S12 -0.00304 0.00583 -0.00006
S13 -0.00313 -0.00633 0.00003
S14 0.04004 0.02540 -0.02994
S15 -0.00109 0.00069 0.00069
S16 -0.00039 -0.00134 0.00032
S17 -0.00001 -0.00104 -0.00045
S18 0.00159 -0.00073 -0.00031
S19 0.04031 0.02488 0.02941
S20 -0.00241 0.00590 -0.00007
S21 0.09051 0.00000 0.05484
S22 0.00123 0.00058 -0.00174
S23 0.00086 -0.00027 0.00096
S24 -0.00303 -0.00607 0.00039
Sb1 -0.00051 -0.00014 0.00088
Sb2 -0.00040 0.00026 -0.00110
Sb3 0.00023 0.00019 0.00248
Sb4 0.00105 -0.00042 -0.00153
Sb5 -0.00005 0.00086 0.00104
Sb6 -0.00032 -0.00014 -0.00036
W1 0.02189 -0.03128 -0.00101
W2 0.00743 -0.01894 -0.00006
W3 0.02140 0.03058 -0.00091
W4 0.00744 0.01880 -0.00001
W5 0.01057 0.00011 0.00006
W6 -0.39963 0.00145 0.00128

W6 moved by -0.01500 0.00000 0.00002
F1 0.00004 0.00024 0.00048
F2 0.00074 -0.00065 0.00013
F3 -0.00007 0.00023 0.00022
F4 -0.00006 -0.00047 -0.00047
F5 -0.00059 0.00059 -0.00037
F6 0.00038 0.00014 0.00002
S1 -0.00064 0.00067 -0.00050
S2 -0.00031 -0.00009 0.00001
S3 0.00055 -0.00001 0.00120
S4 0.00115 0.00051 -0.00009
S5 0.00068 0.00098 -0.00146
S6 -0.00039 -0.00108 0.00106
S7 -0.00050 0.00042 -0.00210
S8 0.00044 0.00041 -0.00099
S9 -0.08568 -0.00032 0.05270
S10 -0.03999 0.02690 -0.02853
S11 -0.04089 0.02665 0.02905
S12 0.00231 -0.00624 -0.00297
S13 0.00312 0.00610 0.00241
S14 -0.04143 -0.02599 0.02898
S15 -0.00133 0.00132 -0.00005
S16 -0.00051 -0.00141 0.00040
S17 0.00002 -0.00108 -0.00062
S18 0.00071 -0.00075 0.00084
S19 -0.04061 -0.02620 -0.02909
S20 0.00318 -0.00638 0.00242
S21 -0.08643 0.00040 -0.05363
S22 -0.00092 0.00081 -0.00189
S23 -0.00138 -0.00016 0.00128
S24 0.00279 0.00615 -0.00211
Sb1 -0.00051 -0.00008 0.00055
Sb2 -0.00077 -0.00011 -0.00070
Sb3 0.00040 -0.00037 0.00227
Sb4 -0.00007 -0.00059 0.00039
Sb5 -0.00036 0.00090 0.00185
Sb6 -0.00026 -0.00017 -0.00050
W1 -0.02145 0.03220 0.00030
W2 -0.00764 0.01883 -0.00006
W3 -0.02057 -0.03201 0.00072
W4 -0.00774 -0.01903 -0.00002
W5 -0.01092 0.00003 0.00005
W6 0.39552 -0.00128 -0.00119

W6 moved by 0.00005 0.01500 0.00001
F1 0.00006 0.00025 0.00048
F2 0.00074 -0.00058 0.00017
F3 -0.00008 0.00025 0.00021
F4 -0.00006 -0.00049 -0.00044
F5 -0.00057 0.00046 -0.00033
F6 0.00040 0.00008 0.00005
S1 -0.00084 0.00069 -0.00030
S2 -0.00038 -0.00031 0.00019
S3 0.00036 0.00007 0.00108
S4 0.00129 0.00019 -0.00035
S5 0.00054 0.00049 -0.00111
S6 -0.00036 -0.00098 0.00111
S7 -0.00051 0.00057 -0.00230
S8 0.00055 0.00047 -0.00071
S9 0.00066 0.01626 0.00129
S10 -0.02749 0.07401 -0.05092
S11 -0.02779 0.07309 0.05122
S12 0.00447 0.00166 0.00101
S13 -0.00468 0.00132 0.00358
S14 0.02610 0.07120 -0.05118
S15 -0.00132 0.00084 0.00032
S16 -0.00046 -0.00114 0.00072
S17 -0.00002 -0.00113 -0.00051
S18 0.00140 -0.00091 0.00038
S19 0.02670 0.07094 0.05018
S20 0.00520 0.00121 -0.00143
S21 0.00110 0.01726 -0.00090
S22 0.00015 0.00304 -0.00173
S23 -0.00029 0.00249 0.00099
S24 -0.00477 0.00178 -0.00330
Sb1 -0.00052 -0.00018 0.00059
Sb2 -0.00073 0.00017 -0.00086
Sb3 0.00032 0.00006 0.00238
Sb4 0.00047 -0.00048 -0.00079
Sb5 -0.00030 0.00122 0.00157
Sb6 -0.00033 -0.00013 -0.00064
W1 0.03060 0.01594 -0.00008
W2 0.01851 0.01669 -0.00015
W3 -0.03131 0.01550 0.00000
W4 -0.01900 0.01814 0.00018
W5 0.00001 0.00539 0.00007
W6 0.00218 -0.40541 0.00027

W6 moved by -0.00005 -0.01500 -0.00001
F1 0.00011 0.00021 0.00036
F2 0.00073 -0.00067 0.00008
F3 -0.00014 0.00022 0.00010
F4 0.00001 -0.00052 -0.00060
F5 -0.00061 0.00061 -0.00034
F6 0.00031 0.00012 -0.00010
S1 -0.00043 0.00061 -0.00064
S2 -0.00015 -0.00013 0.00024
S3 0.00049 0.00009 0.00161
S4 0.00109 0.00058 0.00014
S5 0.00067 0.00087 -0.00150
S6 -0.00032 -0.00106 0.00124
S7 -0.00048 0.00043 -0.00192
S8 0.00047 0.00051 -0.00118
S9 0.00023 -0.01733 0.00131
S10 0.02661 -0.07084 0.05108
S11 0.02551 -0.06991 -0.05080
S12 -0.00501 -0.00208 -0.00399
S13 0.00485 -0.00154 -0.00119
S14 -0.02819 -0.07276 0.05159
S15 -0.00110 0.00119 0.00031
S16 -0.00044 -0.00161 0.00000
S17 0.00004 -0.00099 -0.00055
S18 0.00089 -0.00057 0.00016
S19 -0.02769 -0.07326 -0.05124
S20 -0.00424 -0.00169 0.00372
S21 0.00063 -0.01686 -0.00086
S22 0.00016 -0.00164 -0.00174
S23 -0.00023 -0.00292 0.00109
S24 0.00471 -0.00170 0.00163
Sb1 -0.00050 -0.00005 0.00085
Sb2 -0.00044 -0.00003 -0.00093
Sb3 0.00031 -0.00024 0.00236
Sb4 0.00049 -0.00053 -0.00034
Sb5 -0.00011 0.00054 0.00132
Sb6 -0.00024 -0.00018 -0.00021
W1 -0.03083 -0.01546 -0.00062
W2 -0.01906 -0.01845 0.00004
W3 0.03146 -0.01650 -0.00018
W4 0.01837 -0.01673 -0.00020
W5 -0.00035 -0.00526 0.00004
W6 0.00243 0.40551 -0.00008

W6 moved by 0.00202 0.00133 0.01480
F1 -0.00003 0.00025 0.00070
F2 0.00074 -0.00066 0.00024
F3 0.00001 0.00020 0.00043
F4 -0.00010 -0.00047 -0.00025
F5 -0.00058 0.00050 -0.00012
F6 0.00044 0.00011 0.00027
S1 -0.00047 0.00068 -0.00017
S2 -0.00034 -0.00036 0.00059
S3 0.00010 0.00028 0.00099
S4 0.00105 0.00059 0.00012
S5 0.00031 0.00115 -0.00202
S6 -0.00021 -0.00110 0.00164
S7 -0.00051 0.00033 -0.00191
S8 0.00049 0.00069 -0.00046
S9 -0.03829 0.00113 0.07108
S10 0.03134 -0.04675 0.07740
S11 -0.02696 0.05540 0.07885
S12 0.00099 0.00401 0.00457
S13 -0.00168 0.00262 0.00702
S14 -0.02161 -0.04152 0.06956
S15 -0.00129 0.00078 0.00052
S16 -0.00040 -0.00128 0.00064
S17 -0.00011 -0.00124 -0.00024
S18 0.00135 -0.00097 -0.00060
S19 0.03557 0.05846 0.08509
S20 -0.00043 -0.00266 0.00634
S21 0.06578 0.00162 0.08632
S22 0.00086 0.00091 0.00061
S23 -0.00075 0.00001 0.00337
S24 0.00017 -0.00398 0.00493
Sb1 -0.00055 -0.00011 0.00003
Sb2 -0.00061 0.00064 -0.00135
Sb3 0.00052 -0.00043 0.00217
Sb4 0.00023 -0.00041 -0.00070
Sb5 -0.00026 0.00094 0.00066
Sb6 -0.00034 -0.00026 -0.00112
W1 0.00491 -0.00208 -0.02271
W2 0.00303 -0.00125 -0.00699
W3 -0.00074 0.00466 -0.02321
W4 -0.00045 0.00425 -0.00668
W5 0.00140 0.00049 0.00142
W6 -0.05260 -0.03519 -0.43700

W6 moved by -0.00202 -0.00133 -0.01480
F1 0.00019 0.00022 0.00013
F2 0.00073 -0.00059 0.00000
F3 -0.00023 0.00027 -0.00012
F4 0.00005 -0.00054 -0.00078
F5 -0.00060 0.00057 -0.00055
F6 0.00027 0.00009 -0.00031
S1 -0.00079 0.00061 -0.00077
S2 -0.00019 -0.00008 -0.00015
S3 0.00075 -0.00012 0.00172
S4 0.00133 0.00019 -0.00033
S5 0.00090 0.00020 -0.00058
S6 -0.00046 -0.00094 0.00071
S7 -0.00049 0.00067 -0.00231
S8 0.00054 0.00030 -0.00141
S9 0.04003 -0.00218 -0.06956
S10 -0.03223 0.05003 -0.07687
S11 0.02460 -0.05200 -0.07867
S12 -0.00151 -0.00439 -0.00757
S13 0.00180 -0.00289 -0.00461
S14 0.01996 0.04065 -0.07026
S15 -0.00112 0.00125 0.00012
S16 -0.00050 -0.00147 0.00009
S17 0.00012 -0.00089 -0.00081
S18 0.00095 -0.00052 0.00112
S19 -0.03718 -0.06194 -0.08674
S20 0.00133 0.00217 -0.00401
S21 -0.06134 -0.00123 -0.08553
S22 -0.00058 0.00051 -0.00409
S23 0.00015 -0.00046 -0.00134
S24 -0.00023 0.00407 -0.00664
Sb1 -0.00047 -0.00012 0.00139
Sb2 -0.00056 -0.00049 -0.00046
Sb3 0.00011 0.00026 0.00257
Sb4 0.00073 -0.00060 -0.00043
Sb5 -0.00016 0.00082 0.00222
Sb6 -0.00023 -0.00004 0.00026
W1 -0.00532 0.00254 0.02195
W2 -0.00281 0.00066 0.00693
W3 0.00065 -0.00565 0.02293
W4 0.00061 -0.00400 0.00676
W5 -0.00167 -0.00035 -0.00130
W6 0.05284 0.03543 0.43730
```

### The modes' shifts

Each relaxed mode's eigenvector was applied to the two cells' dynamical matrices, which gives its frequency in each to first order and keeps the modes paired. The bulk modulus from the two cells is 0.5146/0.02400 = 21.4 GPa. For the highest mode the slope is (575.15 − 579.49)/0.5146 = -8.43 cm⁻¹ per GPa, and its Grüneisen parameter, the modulus times the slope over the frequency, is 21.4 × -8.43/577.4 = -0.31. An error bar is half the difference between the slopes from squeezing and from stretching, so it holds both the noise and the curvature.

| cm⁻¹ | Symmetry | Squeezed | Stretched | Slope (cm⁻¹ per GPa) | Grüneisen parameter | Kinetic energy and motion |
| --- | --- | --- | --- | --- | --- | --- |
| 12.07 | A | 12.76 | 11.44 | 2.56 ± 0.02 | 4.54 | Sb 34%, W 33%, S 28% |
| 17.63 | A | 18.73 | 16.59 | 4.15 ± 0.01 | 5.05 | Sb 37%, W 32%, S 24% |
| 22.41 | A | 23.45 | 21.49 | 3.81 ± 0.11 | 3.64 | Sb 62%, S 33% |
| 25.63 | A | 26.61 | 24.71 | 3.70 ± 0.01 | 3.09 | Sb 54%, S 44% |
| 34.52 | A | 36.92 | 32.23 | 9.12 ± 0.10 | 5.66 | Sb 41%, W 30%, S 20% |
| 37.68 | A | 38.03 | 37.36 | 1.31 ± 0.02 | 0.75 | Sb 65%, S 21% |
| 40.84 | A | 42.86 | 39.07 | 7.38 ± 0.22 | 3.88 | Sb 48%, S 46% |
| 43.84 | A | 45.27 | 42.55 | 5.28 ± 0.09 | 2.58 | Sb 51%, S 41% |
| 46.86 | A | 49.15 | 44.77 | 8.51 ± 0.12 | 3.89 | S 61%, Sb 36% |
| 48.18 | A | 49.91 | 46.53 | 6.56 ± 0.07 | 2.92 | Sb 47%, F 34%, S 18%; shifts SbF₃ groups |
| 49.81 | A | 51.38 | 48.40 | 5.80 ± 0.10 | 2.50 | S 73%, Sb 21% |
| 53.44 | A | 56.97 | 50.07 | 13.40 ± 0.14 | 5.38 | F 69%, Sb 23% |
| 57.29 | A | 58.92 | 55.83 | 6.01 ± 0.16 | 2.25 | Sb 47%, S 46% |
| 61.39 | A | 63.72 | 59.34 | 8.52 ± 0.26 | 2.98 | S 48%, Sb 44% |
| 63.11 | A | 65.28 | 61.14 | 8.04 ± 0.13 | 2.73 | F 45%, Sb 30%, S 24% |
| 64.74 | A | 65.23 | 64.38 | 1.64 ± 0.20 | 0.54 | F 63%, Sb 30% |
| 67.64 | A | 69.41 | 66.05 | 6.54 ± 0.12 | 2.07 | Sb 40%, F 37%, S 23% |
| 73.20 | A | 75.89 | 70.75 | 10.00 ± 0.13 | 2.93 | S 51%, Sb 39% |
| 77.72 | A | 80.24 | 75.37 | 9.46 ± 0.01 | 2.61 | Sb 42%, S 39%, F 18% |
| 81.63 | A | 83.62 | 79.84 | 7.35 ± 0.16 | 1.93 | S 55%, F 25%, Sb 19% |
| 82.05 | A | 83.74 | 80.55 | 6.21 ± 0.15 | 1.62 | S 59%, Sb 25%, F 16% |
| 85.20 | A | 86.11 | 84.39 | 3.34 ± 0.09 | 0.84 | Sb 59%, S 37% |
| 89.75 | A | 91.49 | 88.13 | 6.53 ± 0.02 | 1.56 | Sb 53%, S 43% |
| 93.73 | A | 95.90 | 91.62 | 8.32 ± 0.19 | 1.90 | Sb 64%, F 30%; shifts SbF₃ groups |
| 94.49 | A | 96.11 | 93.01 | 6.02 ± 0.09 | 1.37 | F 45%, Sb 29%, S 17% |
| 96.54 | A | 97.33 | 95.82 | 2.94 ± 0.05 | 0.65 | W 62%, S 28% |
| 96.73 | A | 97.24 | 96.27 | 1.88 ± 0.03 | 0.42 | W 67%, S 29% |
| 100.03 | A | 100.33 | 99.82 | 0.99 ± 0.13 | 0.21 | Sb 52%, S 42% |
| 102.67 | A | 102.66 | 102.70 | -0.09 ± 0.06 | -0.02 | Sb 68%, F 16%, S 15% |
| 103.91 | A | 104.01 | 103.84 | 0.33 ± 0.07 | 0.07 | Sb 50%, S 48% |
| 106.42 | A | 107.34 | 105.63 | 3.32 ± 0.15 | 0.67 | S 73%, Sb 24% |
| 119.32 | A | 119.88 | 118.77 | 2.16 ± 0.06 | 0.39 | W 75%, S 24% |
| 119.63 | A | 120.23 | 119.03 | 2.32 ± 0.06 | 0.42 | W 76%, S 24% |
| 123.02 | A | 123.35 | 122.73 | 1.22 ± 0.04 | 0.21 | S 69%, Sb 22% |
| 125.38 | A | 126.06 | 124.76 | 2.52 ± 0.03 | 0.43 | S 74%, Sb 24% |
| 128.36 | A | 130.96 | 125.93 | 9.78 ± 0.01 | 1.63 | S 76% |
| 131.01 | A | 132.80 | 129.34 | 6.72 ± 0.01 | 1.10 | S 62%, W 17% |
| 132.81 | A | 133.52 | 132.14 | 2.68 ± 0.01 | 0.43 | W 50%, S 36% |
| 134.27 | A | 135.10 | 133.50 | 3.11 ± 0.02 | 0.50 | S 44%, F 25%, Sb 20% |
| 139.29 | A | 140.34 | 138.30 | 3.96 ± 0.02 | 0.61 | S 67%, F 18% |
| 141.05 | A | 141.20 | 140.88 | 0.61 ± 0.04 | 0.09 | S 40%, F 31%, Sb 29% |
| 144.26 | A | 144.75 | 143.78 | 1.89 ± 0.04 | 0.28 | W 90% |
| 144.89 | A | 145.44 | 144.36 | 2.10 ± 0.05 | 0.31 | W 90% |
| 146.41 | A | 147.10 | 145.75 | 2.63 ± 0.05 | 0.39 | W 80%, S 19% |
| 153.68 | A | 154.16 | 153.21 | 1.84 ± 0.05 | 0.26 | W 85% |
| 153.91 | A | 154.46 | 153.36 | 2.12 ± 0.06 | 0.30 | W 85% |
| 154.27 | A | 154.83 | 153.74 | 2.12 ± 0.04 | 0.29 | W 84%, S 16% |
| 154.69 | A | 155.30 | 154.10 | 2.32 ± 0.04 | 0.32 | W 82%, S 17% |
| 156.62 | A | 159.60 | 153.76 | 11.36 ± 0.15 | 1.55 | F 45%, S 43% |
| 158.59 | A | 160.28 | 157.00 | 6.36 ± 0.03 | 0.86 | S 49%, F 42% |
| 176.23 | A | 176.73 | 175.73 | 1.95 ± 0.06 | 0.24 | W 90% |
| 184.46 | A | 184.83 | 184.14 | 1.33 ± 0.04 | 0.15 | S 64%, F 33% |
| 187.38 | A | 187.98 | 186.79 | 2.31 ± 0.08 | 0.26 | W 83%, S 17% |
| 187.63 | A | 188.25 | 187.01 | 2.41 ± 0.08 | 0.28 | W 84%, S 16% |
| 191.15 | A | 191.79 | 190.55 | 2.42 ± 0.01 | 0.27 | S 88%; bends S₄ groups |
| 195.58 | A | 195.61 | 195.57 | 0.08 ± 0.02 | 0.01 | F 52%, S 41%; bends SbF₃ groups |
| 214.31 | A | 214.93 | 213.71 | 2.38 ± 0.04 | 0.24 | S 77%, F 15%; bends S₄ groups |
| 216.04 | A | 216.74 | 215.34 | 2.71 ± 0.09 | 0.27 | S 80%; bends S₄ groups |
| 221.87 | A | 223.20 | 220.64 | 4.99 ± 0.02 | 0.48 | F 84%; bends SbF₃ groups |
| 226.90 | A | 227.87 | 226.02 | 3.59 ± 0.04 | 0.34 | F 85%; bends SbF₃ groups |
| 230.23 | A | 229.95 | 230.48 | -1.04 ± 0.04 | -0.10 | F 82%, S 15%; bends SbF₃ groups |
| 230.63 | A | 229.58 | 231.67 | -4.06 ± 0.11 | -0.38 | S 79%, Sb 18%; stretches Sb–S |
| 230.85 | A | 229.79 | 231.88 | -4.06 ± 0.09 | -0.38 | S 73%, Sb 18%; stretches Sb–S |
| 268.22 | A | 268.88 | 267.55 | 2.58 ± 0.10 | 0.21 | F 80%, Sb 16%; bends SbF₃ groups |
| 272.95 | A | 272.96 | 272.88 | 0.17 ± 0.11 | 0.01 | F 47%, S 41% |
| 283.15 | A | 284.10 | 282.22 | 3.65 ± 0.09 | 0.28 | S 82%; stretches Sb–S |
| 289.33 | A | 290.28 | 288.36 | 3.73 ± 0.15 | 0.28 | S 53%, F 38% |
| 295.77 | A | 296.42 | 295.13 | 2.51 ± 0.09 | 0.18 | S 100%; stretches W–S |
| 297.74 | A | 298.22 | 297.26 | 1.87 ± 0.08 | 0.13 | S 99%; stretches W–S |
| 298.79 | A | 299.18 | 298.38 | 1.55 ± 0.08 | 0.11 | S 89%; stretches Sb–S |
| 299.45 | A | 299.63 | 299.25 | 0.73 ± 0.07 | 0.05 | S 88%; stretches Sb–S |
| 303.06 | A | 303.32 | 302.79 | 1.03 ± 0.04 | 0.07 | S 89%; stretches Sb–S |
| 304.40 | A | 304.89 | 303.93 | 1.86 ± 0.05 | 0.13 | S 83%; stretches Sb–S |
| 310.93 | A | 311.05 | 310.77 | 0.54 ± 0.12 | 0.04 | S 83%, Sb 17%; stretches Sb–S |
| 312.20 | A | 312.41 | 311.95 | 0.88 ± 0.13 | 0.06 | S 82%, Sb 17%; stretches Sb–S |
| 318.55 | A | 319.40 | 317.70 | 3.29 ± 0.11 | 0.22 | S 99%; stretches W–S |
| 318.81 | A | 319.71 | 317.92 | 3.47 ± 0.12 | 0.23 | S 99%; stretches W–S |
| 325.52 | A | 326.36 | 324.67 | 3.29 ± 0.12 | 0.22 | S 100%; stretches W–S |
| 335.71 | A | 336.89 | 334.55 | 4.55 ± 0.11 | 0.29 | S 100%; stretches W–S |
| 337.31 | A | 338.63 | 336.03 | 5.05 ± 0.11 | 0.32 | S 100%; stretches W–S |
| 344.82 | A | 345.73 | 343.90 | 3.54 ± 0.14 | 0.22 | S 78%, W 22%; stretches W–S |
| 347.10 | A | 348.22 | 346.00 | 4.33 ± 0.12 | 0.27 | S 95%; stretches W–S |
| 349.20 | A | 350.13 | 348.27 | 3.61 ± 0.12 | 0.22 | S 93%; stretches W–S |
| 349.60 | A | 350.57 | 348.63 | 3.76 ± 0.13 | 0.23 | S 91%; stretches W–S |
| 349.81 | A | 350.79 | 348.83 | 3.80 ± 0.13 | 0.23 | S 84%, W 15%; stretches W–S |
| 350.97 | A | 352.14 | 349.80 | 4.54 ± 0.14 | 0.28 | S 81%, W 19%; stretches W–S |
| 355.32 | A | 356.14 | 354.50 | 3.19 ± 0.13 | 0.19 | S 77%, W 23%; stretches W–S |
| 356.83 | A | 357.96 | 355.71 | 4.38 ± 0.13 | 0.26 | S 96%; stretches W–S |
| 357.24 | A | 358.39 | 356.09 | 4.47 ± 0.13 | 0.27 | S 98%; stretches W–S |
| 358.31 | A | 359.14 | 357.47 | 3.25 ± 0.12 | 0.19 | S 79%, W 21%; stretches W–S |
| 358.91 | A | 360.18 | 357.65 | 4.90 ± 0.17 | 0.29 | S 87%; stretches W–S |
| 359.18 | A | 360.42 | 357.96 | 4.79 ± 0.13 | 0.29 | S 83%; stretches W–S |
| 359.43 | A | 360.74 | 358.15 | 5.03 ± 0.11 | 0.30 | S 83%; stretches Sb–S and W–S |
| 360.94 | A | 361.76 | 360.11 | 3.21 ± 0.11 | 0.19 | S 95%; stretches W–S |
| 361.51 | A | 362.95 | 360.14 | 5.46 ± 0.08 | 0.32 | S 82%, Sb 17%; stretches Sb–S |
| 361.74 | A | 362.67 | 360.81 | 3.62 ± 0.12 | 0.21 | S 95%; stretches W–S |
| 364.48 | A | 365.46 | 363.49 | 3.83 ± 0.13 | 0.23 | S 97%; stretches W–S |
| 365.65 | A | 366.75 | 364.55 | 4.28 ± 0.15 | 0.25 | S 95%; stretches W–S |
| 367.30 | A | 368.44 | 366.15 | 4.46 ± 0.17 | 0.26 | S 85%, W 15%; stretches W–S |
| 368.21 | A | 369.43 | 366.99 | 4.75 ± 0.18 | 0.28 | S 85%; stretches W–S |
| 374.72 | A | 376.04 | 373.43 | 5.07 ± 0.14 | 0.29 | S 98%; stretches W–S |
| 375.56 | A | 376.87 | 374.27 | 5.04 ± 0.16 | 0.29 | S 85%, W 15%; stretches W–S |
| 386.33 | A | 387.42 | 385.26 | 4.20 ± 0.13 | 0.23 | S 77%, W 23%; stretches W–S |
| 387.04 | A | 388.24 | 385.87 | 4.62 ± 0.12 | 0.26 | S 79%, W 21%; stretches W–S |
| 394.62 | A | 395.35 | 393.92 | 2.77 ± 0.05 | 0.15 | S 90%; stretches W–S |
| 397.09 | A | 398.05 | 396.17 | 3.65 ± 0.07 | 0.20 | S 90%; stretches W–S |
| 406.16 | A | 406.96 | 405.23 | 3.36 ± 0.38 | 0.18 | S 99%; stretches S–S |
| 407.95 | A | 408.82 | 406.96 | 3.61 ± 0.37 | 0.19 | S 99%; stretches S–S |
| 409.62 | A | 410.45 | 408.81 | 3.19 ± 0.07 | 0.17 | S 92%; stretches W–S |
| 411.98 | A | 412.79 | 411.18 | 3.13 ± 0.07 | 0.16 | S 92%; stretches W–S |
| 414.54 | A | 415.62 | 413.49 | 4.15 ± 0.08 | 0.21 | S 92%; stretches W–S |
| 423.44 | A | 424.27 | 422.64 | 3.17 ± 0.05 | 0.16 | S 100%; stretches W–S |
| 440.89 | A | 441.91 | 439.88 | 3.93 ± 0.12 | 0.19 | S 75%, W 25%; stretches W–S |
| 469.04 | A | 466.31 | 471.71 | -10.50 ± 0.25 | -0.48 | F 87%; stretches Sb–F out of phase |
| 477.08 | A | 477.42 | 476.63 | 1.52 ± 0.26 | 0.07 | S 95%; stretches S–S |
| 478.96 | A | 479.29 | 478.54 | 1.45 ± 0.25 | 0.07 | S 94%; stretches S–S |
| 486.24 | A | 484.07 | 488.38 | -8.37 ± 0.20 | -0.37 | F 81%; stretches Sb–F out of phase |
| 491.90 | A | 492.17 | 491.56 | 1.19 ± 0.22 | 0.05 | S 100%; stretches S–S |
| 493.23 | A | 493.46 | 492.90 | 1.09 ± 0.21 | 0.05 | S 99%; stretches S–S |
| 516.28 | A | 513.45 | 518.98 | -10.74 ± 0.12 | -0.45 | F 86%; stretches Sb–F |
| 518.12 | A | 515.73 | 520.41 | -9.10 ± 0.13 | -0.38 | F 86%; stretches Sb–F out of phase |
| 553.40 | A | 551.36 | 555.36 | -7.77 ± 0.11 | -0.30 | F 86%; stretches Sb–F |
| 577.38 | A | 575.15 | 579.49 | -8.43 ± 0.04 | -0.31 | F 85%; stretches Sb–F symmetrically |

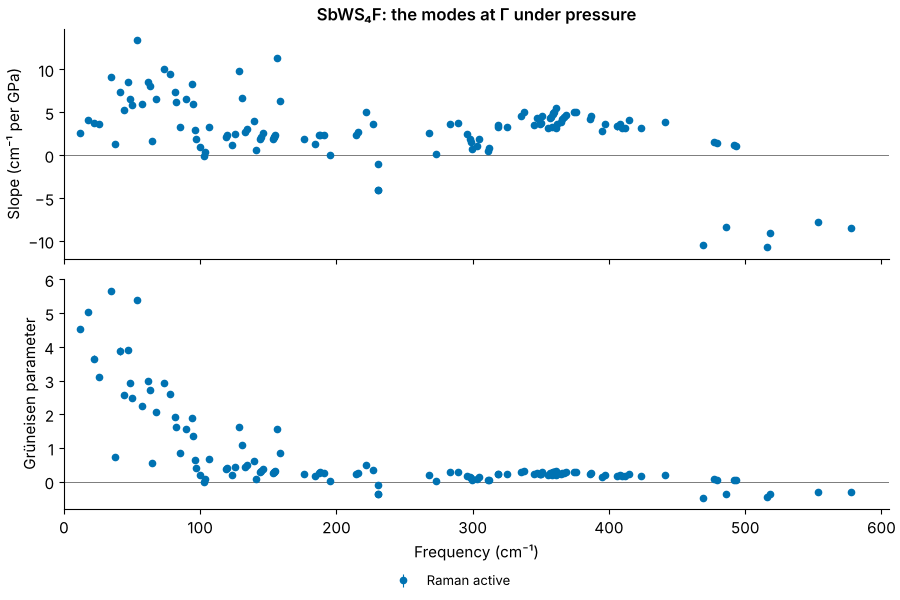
The slope with pressure (top) and the Grüneisen parameter (bottom) of each mode at Γ of polymorph S2 of SbWS4F. An error bar is half the difference between the slopes from squeezing and from stretching.

The error bars are numerical, and rounded up. They leave out the functional's own error, which is usually the larger, and all effects of temperature.


```
Our DFT code, r²SCAN+rVV10, the forces in the squeezed cell: 42 atoms (P1 at rest), 6×3×2 k-points, 500 eV, 6 s (median of 253 runs) on one NVIDIA GB200 GPU
Our DFT code, r²SCAN+rVV10, the forces in the stretched cell: 42 atoms (P1 at rest), 6×3×2 k-points, 500 eV, 6 s (median of 253 runs) on one NVIDIA GB200 GPU
```

## Optical properties of SbWS4F in polymorph S2

It is one ordered structure, in space group P1.

#### Set-up

The cell has 42 atoms, and these vectors in Å, which fix the axes x, y and z and all fractional coordinates: a₁ = (5.5084, 0.0058, 0.0057); a₂ = (0.0253, 9.4312, -0.0154); a₃ = (2.4056, 1.6040, 17.4742). The ground state is that of r²SCAN+rVV10 in VASP, at 600 eV on a 3×2×1 mesh, with 360 valence electrons.

```
       N       E                     dE             d eps       ncg     rms          rms(c)
DAV:   1    -0.712962835016E+03   -0.71296E+03   -0.11184E+01  3030   0.168E+01    0.779E+01
DAV:   2    -0.712901856848E+03    0.60978E-01   -0.95568E-01  3540   0.827E+00    0.486E+01
DAV:   3    -0.712951059169E+03   -0.49202E-01   -0.44739E-01  3480   0.569E+00    0.223E+00
DAV:   4    -0.712911213149E+03    0.39846E-01   -0.11849E-01  3375   0.284E+00    0.788E-01
DAV:   5    -0.712909729093E+03    0.14841E-02   -0.42252E-02  3450   0.137E+00    0.492E-01
DAV:   6    -0.712909937556E+03   -0.20846E-03   -0.72976E-03  3450   0.406E-01    0.318E-01
DAV:   7    -0.712910035960E+03   -0.98404E-04   -0.12144E-03  3360   0.229E-01    0.150E-01
DAV:   8    -0.712909985989E+03    0.49971E-04   -0.30676E-04  2895   0.960E-02    0.507E-02
DAV:   9    -0.712909980858E+03    0.51314E-05   -0.81470E-05  2025   0.651E-02
   1 F= -.71290998E+03 E0= -.71290998E+03  d E =-.361073E-49
```

Its density was then held while many empty bands were found on other meshes. ε₂ is the sum of the squared dipoles of all the vertical transitions at each energy, broadened by Gaussians of 0.1 eV, since tetrahedra need too much memory in so large a cell. This treats electrons and holes as independent, so it has no excitons, no local fields and no transitions that need a phonon. These are the optical run's main settings.

```
ENCUT = 600
NBANDS = 436
ISMEAR = 0
SIGMA = 0.1
METAGGA = R2SCAN
LUSE_VDW = True
BPARAM = 11.95
CPARAM = 0.0093
ICHARG = 11
LOPTICS = True
OMEGAMAX = 120
NEDOS = 12001
CSHIFT = 1e-06
```

#### Convergence

Both meshes are moved off Γ by half a step, along each axis that has more than one point. A point that lies right on a light band's edge gives that edge too much weight, and here the edge is at Γ.

On the 4×2×1 mesh VASP's real part begins with the static tensor:

```
  frequency dependent      REAL DIELECTRIC FUNCTION (independent particle, no local field effects) density-density
     E(ev)        X           Y           Z
    0.000000   10.146617    8.636047    6.175446
```

On the 6×3×2 mesh VASP's real part begins with the static tensor:

```
  frequency dependent      REAL DIELECTRIC FUNCTION (independent particle, no local field effects) density-density
     E(ev)        X           Y           Z
    0.000000    9.691096    8.790618    6.208130
```

| Mesh | Distinct points | Bands | Complete to (eV) | Least direct gap (eV) | ε₁(0) along x | Along y | Along z | Mean |
| --- | --- | --- | --- | --- | --- | --- | --- | --- |
| 4×2×1 | 4 | 440 | 21.9 | 2.068 | 10.143 | 8.634 | 6.175 | 8.317 |
| 6×3×2 | 18 | 480 | 23.65 | 2.008 | 9.687 | 8.788 | 6.207 | 8.227 |

A run is complete up to its top band's lowest level, measured from the valence top. VASP rounds the number of bands up to suit its processors, so two meshes can have unlike numbers. The finer mesh is the one used from here on. As a check, the static limit was also summed directly from the dipoles at the mesh's points, as ε = 1 + (8π e²/V) Σ w r²/ΔE, where r² is the squared dipole as a mean over x, y and z, with e² = 14.400 eV Å, V = 907.81 Å³ and w each point's weight with its spins. That gives 8.228, against 8.230 from VASP. Up to 19 eV, where both runs are complete, this sum is 8.240 on the coarser mesh and 8.140 on the finer. The table shows how this sum and the oscillator strengths build up with the transitions' energy.

| Up to (eV) | ε₁(0) so far | Electrons' worth of strength |
| --- | --- | --- |
| 3 | 2.135 | 5.04 |
| 4 | 3.773 | 17.75 |
| 5 | 4.750 | 30.89 |
| 6 | 5.611 | 47.95 |
| 7 | 6.339 | 68.10 |
| 8 | 6.749 | 83.22 |
| 9 | 7.078 | 98.80 |
| 10 | 7.388 | 117.17 |
| 12 | 7.767 | 146.84 |
| 14 | 7.962 | 168.20 |
| 16 | 8.068 | 183.66 |
| 18 | 8.122 | 193.94 |
| 20 | 8.153 | 201.19 |
| 22 | 8.171 | 206.35 |
| 24 | 8.182 | 210.40 |
| 26 | 8.190 | 213.44 |
| 28 | 8.194 | 215.44 |
| 30 | 8.195 | 216.25 |
| all | 8.228 | 257.72 |

A complete set of bands would give about the cell's 360 electrons, so 102 are missing, all in transitions above 23.65 eV. One electron's strength at the energy ΔE adds (4π e² ħ²/mV)/ΔE² = 1.52 eV²/ΔE² to the static permittivity. So the permittivity here is too low, by at most 102 × 1.52/23.65² = 0.28, and by less as far as those transitions lie higher.

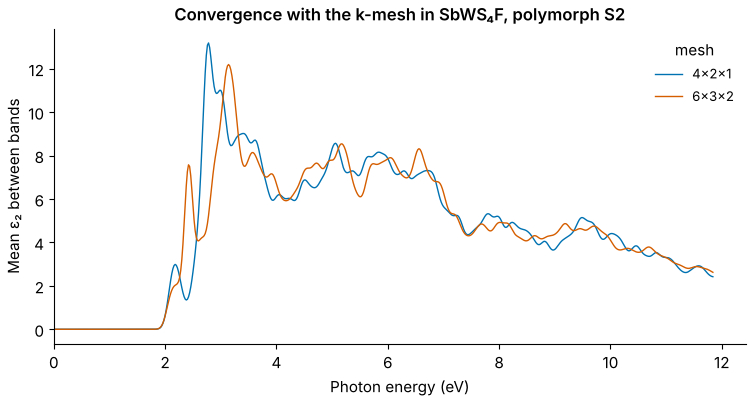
The mean ε₂ of transitions between bands on each k-mesh, as calculated, with no shift and no further smoothing.

#### The gap

The band edges were sought on the finer mesh and in a further run at the held density, at Γ and at the band edges' own points. These are VASP's levels in eV round the gap, where the edges and the least direct gap lie.

```
 k-point    12 :      -0.0833    0.5000    0.2500
  band No.  band energies     occupation
    179       4.1240      2.00000
    180       4.1995      2.00000
    181       6.2712      0.00000
    182       6.3618      0.00000
 k-point     3 :       0.0000    0.0000    0.0000
  band No.  band energies     occupation
    179       4.0376      2.00000
    180       4.1103      2.00000
    181       5.9654      0.00000
    182       5.9688      0.00000
```

So r²SCAN+rVV10 has the valence top at (-0.083, 0.5, 0.25) and the conduction bottom at Γ, and its gap is 5.9654 − 4.1995 = 1.766 eV. The least direct gap is 1.855 eV, at Γ.

A semilocal functional tends to make gaps too narrow, so the levels were calculated again in the hybrid HSE06. A gap needs fewer k-points than a spectrum does. It was run at 500 eV on a 3×2×1 mesh, with the band edges' own points added at no weight where the mesh lacks them. r²SCAN was run first with the same settings and no rVV10, to give the starting orbitals and a gap to compare with.

```
 k-point     3 :       0.0000    0.5000    0.0000
  band No.  band energies     occupation
    179       4.1688      2.00000
    180       4.2285      2.00000
    181       6.2853      0.00000
    182       6.4230      0.00000
 k-point     1 :       0.0000    0.0000    0.0000
  band No.  band energies     occupation
    179       4.0533      2.00000
    180       4.1258      2.00000
    181       5.9816      0.00000
    182       5.9846      0.00000
```

Its gap is 5.9816 − 4.2285 = 1.753 eV, and its least direct gap among these few points 1.856 eV. The hybrid then took these settings and cycles.

```
ENCUT = 500
NBANDS = 224
GGA = PE
LHFCALC = True
HFSCREEN = 0.20787
PRECFOCK = Fast
```

```
       N       E                     dE             d eps       ncg     rms          rms(c)
DAV:   1    -0.309766548256E+03   -0.30977E+03   -0.93940E+00  3232   0.124E+01    0.109E+02
DAV:   2    -0.309872490508E+03   -0.10594E+00   -0.10699E+00  4464   0.613E+00    0.115E+02
DAV:   3    -0.309852162037E+03    0.20328E-01   -0.87580E-02  3920   0.113E+00    0.970E+01
DAV:   4    -0.309846190171E+03    0.59719E-02   -0.25642E-02  3712   0.680E-01    0.746E+01
DAV:   5    -0.309843236742E+03    0.29534E-02   -0.58152E-03  3088   0.406E-01    0.566E+01
DAV:   6    -0.309841810857E+03    0.14259E-02   -0.16731E-03  2032   0.297E-01    0.423E+01
DAV:   7    -0.309841273313E+03    0.53754E-03   -0.12125E-03  1856   0.405E-01    0.316E+01
DAV:   8    -0.309841131202E+03    0.14211E-03   -0.17352E-03  1744   0.401E-01
   1 F= -.30984113E+03 E0= -.30984113E+03  d E =-.350712E-49
```

These are its levels at every point that was run.

```
 k-point     1 :       0.0000    0.0000    0.0000
  band No.  band energies     occupation
    179       3.7924      2.00000
    180       3.8479      2.00000
    181       6.1379      0.00000
    182       6.1413      0.00000
 k-point     2 :       0.3333    0.0000    0.0000
  band No.  band energies     occupation
    179       3.6236      2.00000
    180       3.6777      2.00000
    181       6.4563      0.00000
    182       6.5143      0.00000
 k-point     3 :       0.0000    0.5000    0.0000
  band No.  band energies     occupation
    179       3.7865      2.00000
    180       3.8521      2.00000
    181       6.5287      0.00000
    182       6.6713      0.00000
 k-point     4 :       0.3333    0.5000    0.0000
  band No.  band energies     occupation
    179       3.5751      2.00000
    180       3.6810      2.00000
    181       6.4294      0.00000
    182       6.5126      0.00000
 k-point     5 :       0.0000    0.3333    0.5000
  band No.  band energies     occupation
    179       3.7370      2.00000
    180       3.8435      2.00000
    181       6.5028      0.00000
    182       6.5366      0.00000
```

The valence top lies at (0, 0.5, 0) and the conduction bottom at Γ, so the gap is 6.1379 − 3.8521 = 2.286 eV. Among these points the least direct gap is 2.290 eV, at Γ. At the same settings the hybrid thus changes the gap by +0.533 eV. Those settings, with no rVV10, a lower cutoff and fewer points, take the gap from r²SCAN+rVV10's 1.766 to 1.753 eV, which no error bar here covers. Against the gap of the spectrum's own bands, HSE06's lies 2.2858 − 1.7659 = 0.5199 eV higher. Moving all their empty levels up by that puts their least direct gap at 1.855 + 0.520 = 2.38 eV.

For an error bar both were run again on a 2×2×1 mesh. First r²SCAN, then HSE06:

```
 k-point     3 :       0.0000    0.5000    0.0000
  band No.  band energies     occupation
    179       4.1750      2.00000
    180       4.2334      2.00000
    181       6.2893      0.00000
    182       6.4253      0.00000
 k-point     1 :       0.0000    0.0000    0.0000
  band No.  band energies     occupation
    179       4.0611      2.00000
    180       4.1333      2.00000
    181       5.9868      0.00000
    182       5.9899      0.00000
```

```
 k-point     3 :       0.0000    0.5000    0.0000
  band No.  band energies     occupation
    179       3.7901      2.00000
    180       3.8543      2.00000
    181       6.5358      0.00000
    182       6.6758      0.00000
 k-point     1 :       0.0000    0.0000    0.0000
  band No.  band energies     occupation
    179       3.7919      2.00000
    180       3.8521      2.00000
    181       6.1586      0.00000
    182       6.1621      0.00000
```

Here the gaps are 5.9868 − 4.2334 = 1.753 eV and 6.1586 − 3.8543 = 2.304 eV, so the hybrid's change is +0.551 eV. HSE06's gaps on the two meshes differ by |2.2858 − 2.3043| = 0.0185 eV.

Heavy atoms' orbitals make up part of the band edges, so r²SCAN was also run with spinors and spin–orbit coupling, self-consistently on a 2×2×1 mesh with the band edges' own points added. Without the coupling it gave edges that are already printed above. These are the edges with it, where each level holds one electron.

```
 k-point     3 :       0.0000    0.5000    0.0000
  band No.  band energies     occupation
    357       4.1710      1.00000
    358       4.1710      1.00000
    359       4.2285      1.00000
    360       4.2285      1.00000
    361       6.2537      0.00000
    362       6.2537      0.00000
    363       6.3891      0.00000
    364       6.3891      0.00000
 k-point     1 :       0.0000    0.0000    0.0000
  band No.  band energies     occupation
    357       4.1153      1.00000
    358       4.1153      1.00000
    359       4.2135      1.00000
    360       4.2135      1.00000
    361       5.9279      0.00000
    362       5.9279      0.00000
    363       5.9615      0.00000
    364       5.9615      0.00000
```

The gap goes from 5.9868 − 4.2334 = 1.753 eV to 5.9279 − 4.2285 = 1.699 eV, a change of -0.054 eV. Added to HSE06's gap, that gives 2.23 eV. The spectrum below leaves the coupling out.

#### Which transitions are allowed

A transition's oscillator strength along an axis is f = ΔE |r|² / (ħ²/2m), with r the dipole between its two states, read from VASP's file WAVEDER. It is added up over degenerate levels, for one spin. ħ²/2m is 3.810 eV Å². Here and below, physical constants are CODATA's. V1 is the highest filled band and C1 the lowest empty one. Here a transition counts as allowed if f reaches 0.05 along some axis, as forbidden if it stays under 0.001, and as weak in between. These are the lowest at the points of the further run, among those from at most the 11 highest filled bands to at most the 7 lowest empty ones, with r²SCAN+rVV10's own energies.

At (0.417, 0.5, 0.25):

| ΔE (eV) | From | To | r² along x, y, z (Å²) | f along x | f along y | f along z | Kind |
| --- | --- | --- | --- | --- | --- | --- | --- |
| 2.008 | V1 (S p 69% and Sb p 18%) | C1 (W d 55%, S p 17% and Sb p 17%) | 0.0014, 0.0094, 0.0229 | 0.0007 | 0.0050 | 0.0121 | weak |
| 2.091 | V1 (S p 69% and Sb p 18%) | C2 (W d 59%, S p 19% and Sb p 13%) | 0.1789, 0.0729, 0.2038 | 0.0982 | 0.0400 | 0.1119 | allowed |
| 2.115 | V1 (S p 69% and Sb p 18%) | C3 (W d 60% and S p 22%) | 0.0118, 0.0096, 0.0615 | 0.0066 | 0.0053 | 0.0341 | weak |
| 2.132 | V2 (S p 68% and Sb p 21%) | C1 (W d 55%, S p 17% and Sb p 17%) | 0.1935, 0.0628, 0.0005 | 0.1083 | 0.0352 | 0.0003 | allowed |
| 2.162 | V1 (S p 69% and Sb p 18%) | C4 (W d 60%, S p 22% and Sb p 10%) | 0.0707, 0.0200, 0.0160 | 0.0401 | 0.0114 | 0.0091 | weak |
| 2.215 | V2 (S p 68% and Sb p 21%) | C2 (W d 59%, S p 19% and Sb p 13%) | 0.0489, 0.0377, 0.0081 | 0.0284 | 0.0219 | 0.0047 | weak |
| 2.239 | V2 (S p 68% and Sb p 21%) | C3 (W d 60% and S p 22%) | 0.0240, 0.0157, 0.0391 | 0.0141 | 0.0092 | 0.0230 | weak |
| 2.247 | V1 (S p 69% and Sb p 18%) | C5 (Sb p 52%, S p 18% and W d 14%) | 1.3594, 0.0579, 0.0021 | 0.8017 | 0.0341 | 0.0012 | allowed |
| 2.286 | V2 (S p 68% and Sb p 21%) | C4 (W d 60%, S p 22% and Sb p 10%) | 0.1954, 0.0065, 0.0004 | 0.1172 | 0.0039 | 0.0002 | allowed |
| 2.297 | V1 (S p 69% and Sb p 18%) | C6 (Sb p 43%, S p 22% and W d 20%) | 0.0698, 0.0256, 0.0720 | 0.0421 | 0.0154 | 0.0434 | weak |
| 2.371 | V2 (S p 68% and Sb p 21%) | C5 (Sb p 52%, S p 18% and W d 14%) | 0.0851, 0.0160, 0.0226 | 0.0529 | 0.0100 | 0.0141 | allowed |
| 2.421 | V2 (S p 68% and Sb p 21%) | C6 (Sb p 43%, S p 22% and W d 20%) | 0.9578, 0.0066, 0.0366 | 0.6087 | 0.0042 | 0.0233 | allowed |

At (0, 0.333, 0.5):

| ΔE (eV) | From | To | r² along x, y, z (Å²) | f along x | f along y | f along z | Kind |
| --- | --- | --- | --- | --- | --- | --- | --- |
| 2.022 | V1 (S p 65% and Sb p 15%) | C1 (W d 38%, Sb p 25% and S p 24%) | 0.0018, 0.0086, 0.0064 | 0.0009 | 0.0046 | 0.0034 | weak |
| 2.086 | V1 (S p 65% and Sb p 15%) | C2 (W d 63%, S p 16% and Sb p 14%) | 0.0001, 0.1977, 0.1064 | 0.0001 | 0.1082 | 0.0583 | allowed |
| 2.112 | V2 (S p 70% and Sb p 17%) | C1 (W d 38%, Sb p 25% and S p 24%) | 0.0023, 0.0958, 0.0107 | 0.0013 | 0.0531 | 0.0059 | allowed |
| 2.175 | V2 (S p 70% and Sb p 17%) | C2 (W d 63%, S p 16% and Sb p 14%) | 0.0065, 0.0350, 0.0057 | 0.0037 | 0.0200 | 0.0033 | weak |
| 2.186 | V1 (S p 65% and Sb p 15%) | C3 (W d 83%) | 0.0555, 0.0002, 0.0010 | 0.0319 | 0.0001 | 0.0006 | weak |
| 2.194 | V1 (S p 65% and Sb p 15%) | C4 (W d 82%) | 0.0104, 0.0455, 0.0139 | 0.0060 | 0.0262 | 0.0080 | weak |
| 2.276 | V2 (S p 70% and Sb p 17%) | C3 (W d 83%) | 0.0279, 0.2033, 0.0025 | 0.0167 | 0.1214 | 0.0015 | allowed |
| 2.283 | V3 (W d 74% and S p 19%) | C1 (W d 38%, Sb p 25% and S p 24%) | 0.0007, 0.0009, 0.0791 | 0.0004 | 0.0005 | 0.0474 | weak |
| 2.284 | V2 (S p 70% and Sb p 17%) | C4 (W d 82%) | 0.0219, 0.1136, 0.0146 | 0.0131 | 0.0681 | 0.0087 | allowed |
| 2.342 | V1 (S p 65% and Sb p 15%) | C5 (W d 41%, S p 30% and Sb p 19%) | 0.0038, 0.0054, 0.0205 | 0.0023 | 0.0033 | 0.0126 | weak |
| 2.346 | V3 (W d 74% and S p 19%) | C2 (W d 63%, S p 16% and Sb p 14%) | 0.0003, 0.0001, 0.0019 | 0.0002 | 0.0001 | 0.0011 | weak |
| 2.422 | V1 (S p 65% and Sb p 15%) | C6 (W d 41%, Sb p 30% and S p 16%) | 0.0044, 0.0173, 0.0024 | 0.0028 | 0.0110 | 0.0016 | weak |

At Γ:

| ΔE (eV) | From | To | r² along x, y, z (Å²) | f along x | f along y | f along z | Kind |
| --- | --- | --- | --- | --- | --- | --- | --- |
| 1.855 | V1 (W d 49%, S p 32% and Sb p 12%) | C1 (W d 86%) | 0.1915, 0.6730, 0.0000 | 0.0932 | 0.3277 | 0.0000 | allowed |
| 1.859 | V1 (W d 49%, S p 32% and Sb p 12%) | C2 (W d 86%) | 0.5737, 0.1481, 0.0001 | 0.2798 | 0.0722 | 0.0001 | allowed |
| 1.928 | V2 (W d 46%, S p 36% and Sb p 11%) | C1 (W d 86%) | 0.5287, 0.8617, 0.0000 | 0.2675 | 0.4360 | 0.0000 | allowed |
| 1.931 | V2 (W d 46%, S p 36% and Sb p 11%) | C2 (W d 86%) | 0.7813, 0.5534, 0.0000 | 0.3960 | 0.2805 | 0.0000 | allowed |
| 1.933 | V1 (W d 49%, S p 32% and Sb p 12%) | C3 (W d 64% and S p 19%) | 0.0004, 0.0008, 0.0114 | 0.0002 | 0.0004 | 0.0058 | weak |
| 1.987 | V3 (S p 41% and W d 41%) | C1 (W d 86%) | 0.1170, 0.4074, 0.0000 | 0.0610 | 0.2125 | 0.0000 | allowed |
| 1.991 | V3 (S p 41% and W d 41%) | C2 (W d 86%) | 0.3821, 0.1113, 0.0001 | 0.1996 | 0.0581 | 0.0001 | allowed |
| 2.005 | V1 (W d 49%, S p 32% and Sb p 12%) | C4 (W d 69% and S p 21%) | 0.0013, 0.0012, 0.0086 | 0.0007 | 0.0006 | 0.0045 | weak |
| 2.005 | V2 (W d 46%, S p 36% and Sb p 11%) | C3 (W d 64% and S p 19%) | 0.0030, 0.0066, 0.0030 | 0.0016 | 0.0035 | 0.0016 | weak |
| 2.008 | V4 (W d 85% and S p 13%) | C1 (W d 86%) | 3.8938, 1.7354, 0.0000 | 2.0523 | 0.9146 | 0.0000 | allowed |
| 2.011 | V4 (W d 85% and S p 13%) | C2 (W d 86%) | 1.6910, 4.0969, 0.0000 | 0.8928 | 2.1630 | 0.0000 | allowed |
| 2.065 | V3 (S p 41% and W d 41%) | C3 (W d 64% and S p 19%) | 0.0034, 0.0131, 0.0103 | 0.0019 | 0.0071 | 0.0056 | weak |

The lowest transition, at Γ, goes from W d 49%, S p 32% and Sb p 12% to W d 86%. It is allowed, with f = 0.328 along y.

#### The spectrum

These are rows of VASP's imaginary part, every 0.1 eV and then every 0.5, on the 6×3×2 mesh, from just under the gap, before any shift.

```
  frequency dependent IMAGINARY DIELECTRIC FUNCTION (independent particle, no local field effects) density-density
     E(ev)      X         Y         Z
    1.600000    0.000000    0.000000    0.000000
    1.700000    0.000007    0.000003    0.000002
    1.800000    0.002116    0.000782    0.000498
    1.900000    0.112929    0.036164    0.022220
    2.000000    1.214082    0.380219    0.217473
    2.100000    3.232942    1.204672    0.555872
    2.200000    3.796800    1.680160    0.652141
    2.300000    5.208361    3.895364    0.729647
    2.400000   11.101569    9.798037    0.990579
    2.500000    8.609744    6.951453    1.346885
    2.600000    6.984208    3.950401    1.224082
    2.700000    7.686543    4.083903    1.151913
    2.800000   10.290979    5.433232    1.457592
    2.900000   14.328688    7.580924    1.741458
    3.000000   15.961126   11.262366    1.681690
    3.100000   18.897558   15.182561    1.714767
    3.200000   18.429943   14.418847    2.015455
    3.300000   13.980543   11.571141    2.426578
    3.400000   11.330964    8.950857    2.567422
    3.500000   10.984509    9.816536    2.886338
    3.600000   10.762407   10.258992    3.255800
    3.700000    9.810570    9.303958    3.359308
    3.800000    8.736631    8.755660    3.544084
    3.900000    9.318595    8.668353    3.482107
    4.000000    9.271673    7.583884    3.189541
    4.100000    8.274057    6.374788    3.468103
    4.200000    7.764586    6.287986    3.740260
    4.300000    7.402230    7.324650    3.893385
    4.400000    7.551303    8.087714    4.333939
    4.500000    8.317970    8.811510    4.783710
    4.600000    9.067616    8.465738    4.703212
    4.700000    9.735050    8.629896    4.523330
    4.800000    9.282046    8.656956    4.353993
    4.900000    9.746543    8.243036    4.816515
    5.000000    9.227156    8.518016    5.592694
    5.100000    8.545703   10.289640    5.900012
    5.200000    9.369768    9.754012    6.326391
    5.300000    8.507580    7.651522    6.725973
    5.400000    7.279307    6.398059    6.022050
    5.500000    6.657201    6.016830    5.695098
    5.600000    6.922866    7.045064    6.071338
    5.700000    7.582967    7.700487    7.375484
    5.800000    6.981366    7.802923    7.997955
    5.900000    6.572430    8.468375    8.031690
    6.000000    6.571471    8.031664    8.932656
    6.100000    6.239990    7.560997    9.595720
    6.200000    5.648980    7.276487    9.003743
    6.300000    5.329901    6.934371    8.749005
    6.400000    5.224839    6.912040    9.152554
    6.500000    5.160539    7.174698   11.684469
    6.600000    5.044608    6.998615   12.579122
    6.700000    5.073442    6.922788   10.149831
    6.800000    4.938645    6.830502    8.833880
    6.900000    4.902942    6.812352    8.664032
    7.000000    4.775799    6.203006    7.991835
    7.100000    4.812265    5.696660    5.865150
    7.200000    5.283316    5.652033    4.916807
    7.300000    4.782191    5.208974    4.479858
    7.400000    4.097495    4.663933    4.368180
    7.500000    3.815073    4.882569    4.389020
    7.600000    4.113524    5.449436    4.406864
    7.700000    4.576131    5.052236    4.847840
    7.800000    4.768335    4.517171    4.500876
    7.900000    5.150094    4.774606    3.961240
    8.000000    5.121415    5.561350    4.054847
    8.100000    5.027674    5.657454    4.091494
    8.200000    5.019444    4.988117    4.245395
    8.300000    4.128117    4.483163    4.381621
    8.400000    3.645239    4.447119    4.392771
    8.500000    3.457971    4.670737    4.110394
    8.600000    3.620335    4.974333    4.254348
    8.700000    3.663209    4.658111    4.404221
    8.800000    3.324189    4.362832    4.864384
    8.900000    3.180501    4.004778    5.671085
    9.000000    3.280437    3.711845    6.140322
    9.100000    3.560592    4.010049    6.438295
    9.200000    3.872150    4.295587    6.373926
    9.300000    3.657765    3.679944    6.419529
    9.400000    3.833591    3.807116    6.124617
    9.500000    3.736143    3.788094    6.266014
    9.600000    2.855379    3.640383    7.283034
    9.700000    2.836651    3.877127    7.549895
    9.800000    3.086397    3.663751    7.061628
    9.900000    3.166996    3.436940    6.600520
   10.000000    3.190378    3.279528    5.851127
   10.100000    3.195101    2.931641    5.098203
   10.200000    3.283769    2.863121    4.837265
   10.300000    3.529755    2.943958    4.702985
   10.400000    3.392236    2.946628    4.581173
   10.500000    3.259719    2.943621    4.429169
   10.600000    3.388316    2.967429    4.599312
   10.700000    3.467034    3.085627    4.792231
   10.800000    3.413709    3.044476    4.304991
   10.900000    3.309016    2.998481    3.920228
   11.000000    3.063851    2.907808    3.934489
   11.100000    2.813921    2.733091    3.858689
   11.200000    2.622726    2.710603    3.664071
   11.300000    2.472234    2.668515    3.532114
   11.400000    2.568033    2.622364    3.229978
   11.500000    2.758638    2.645154    3.213278
   11.600000    2.766356    2.603999    3.219319
   11.700000    2.674087    2.570757    3.144795
   11.800000    2.545549    2.462930    3.033704
   12.000000    2.497087    2.589907    2.659655
   12.500000    2.248852    2.282642    2.259464
   13.000000    2.051812    1.805745    1.870808
   13.500000    1.654031    1.617808    1.691532
   14.000000    1.592266    1.628794    1.498108
   14.500000    1.433695    1.385929    1.502706
   15.000000    1.128258    1.133386    1.176775
   15.500000    1.024507    0.994979    1.045216
   16.000000    0.905882    0.884535    0.851701
   16.500000    0.857681    0.773757    0.672759
   17.000000    0.896819    0.823489    0.631464
   17.500000    0.660344    0.655965    0.602632
   18.000000    0.605086    0.547817    0.525177
   18.500000    0.556388    0.501850    0.480987
   19.000000    0.477814    0.469377    0.431176
   19.500000    0.414384    0.433145    0.367741
   20.000000    0.393792    0.353507    0.352678
   20.500000    0.351026    0.308402    0.312664
   21.000000    0.309259    0.281870    0.283646
   21.500000    0.281189    0.260063    0.262076
   22.000000    0.263021    0.239367    0.229628
   22.500000    0.239278    0.216825    0.213628
   23.000000    0.215391    0.207753    0.203280
   23.500000    0.204295    0.192745    0.201277
```

Every transition under 30 eV was moved up by the 0.520 eV that brings the gap to HSE06's, with its dipole kept, and ε₁ was found again. That takes the mean static permittivity from 8.23 to 7.50, with principal values from 5.79 to 8.84.

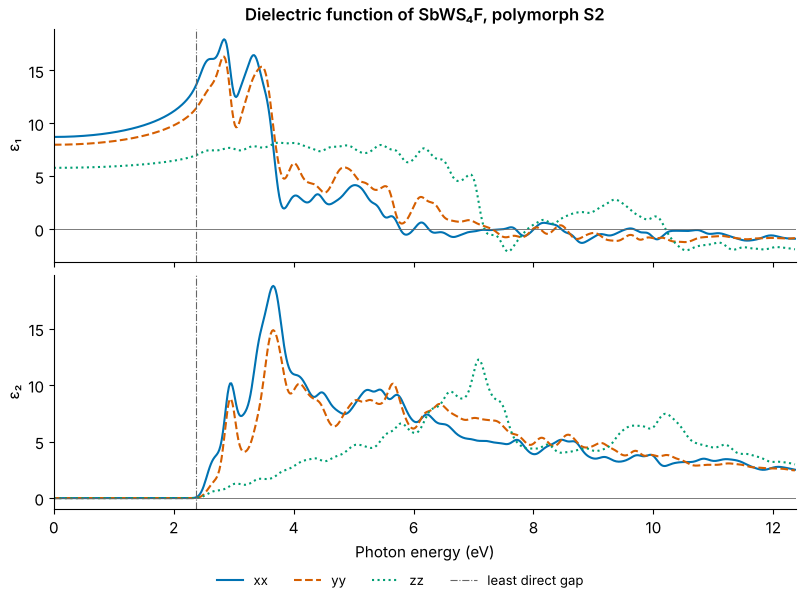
The real (top) and imaginary (bottom) diagonal parts of the dielectric tensor from independent transitions in r²SCAN+rVV10, moved up by 0.52 eV to HSE06's gap, smoothed by 0.05 eV.

The table gives the tensor that results, in the axes above, each value as a mean over 0.02 eV. The complex index is n + ik = √ε, the absorption coefficient is α = 4πk/λ, and the reflectance face on is |(√ε − 1)/(√ε + 1)|². In the table n, k and α are those of the mean of the tensor's diagonal, and R is the mean over its three principal polarisations.

| Energy (eV) | ε₁ xx | ε₁ yy | ε₁ zz | ε₁ xy | ε₁ xz | ε₁ yz | ε₂ xx | ε₂ yy | ε₂ zz | ε₂ xy | ε₂ xz | ε₂ yz | n | k | α (1/µm) | R (%) |
| --- | --- | --- | --- | --- | --- | --- | --- | --- | --- | --- | --- | --- | --- | --- | --- | --- |
| 0.0 | 8.72 | 7.98 | 5.79 | -0.33 | 0.06 | -0.07 | 0.00 | 0.00 | 0.00 | 0.00 | 0.00 | 0.00 | 2.738 | 0.000 | 0.00 | 21.4 |
| 0.5 | 8.82 | 8.06 | 5.83 | -0.34 | 0.06 | -0.07 | 0.00 | 0.00 | 0.00 | 0.00 | 0.00 | 0.00 | 2.751 | 0.000 | 0.00 | 21.6 |
| 1.0 | 9.15 | 8.32 | 5.93 | -0.35 | 0.06 | -0.06 | 0.00 | 0.00 | 0.00 | 0.00 | 0.00 | 0.00 | 2.793 | 0.000 | 0.00 | 22.1 |
| 1.4 | 9.64 | 8.70 | 6.08 | -0.38 | 0.07 | -0.05 | 0.00 | 0.00 | 0.00 | 0.00 | 0.00 | 0.00 | 2.853 | 0.000 | 0.00 | 22.8 |
| 1.5 | 9.81 | 8.83 | 6.12 | -0.39 | 0.07 | -0.05 | 0.00 | 0.00 | 0.00 | 0.00 | 0.00 | 0.00 | 2.873 | 0.000 | 0.00 | 23.1 |
| 1.6 | 10.01 | 8.97 | 6.18 | -0.40 | 0.07 | -0.04 | 0.00 | 0.00 | 0.00 | 0.00 | 0.00 | 0.00 | 2.896 | 0.000 | 0.00 | 23.4 |
| 1.7 | 10.23 | 9.14 | 6.24 | -0.41 | 0.07 | -0.04 | 0.00 | 0.00 | 0.00 | 0.00 | 0.00 | 0.00 | 2.921 | 0.000 | 0.00 | 23.7 |
| 1.8 | 10.48 | 9.33 | 6.30 | -0.42 | 0.07 | -0.03 | 0.00 | 0.00 | 0.00 | 0.00 | 0.00 | 0.00 | 2.950 | 0.000 | 0.00 | 24.0 |
| 1.9 | 10.78 | 9.55 | 6.38 | -0.44 | 0.07 | -0.02 | 0.00 | 0.00 | 0.00 | 0.00 | 0.00 | 0.00 | 2.984 | 0.000 | 0.00 | 24.4 |
| 2.0 | 11.13 | 9.80 | 6.46 | -0.45 | 0.07 | -0.01 | 0.00 | 0.00 | 0.00 | 0.00 | 0.00 | 0.00 | 3.022 | 0.000 | 0.00 | 24.9 |
| 2.1 | 11.56 | 10.10 | 6.56 | -0.47 | 0.07 | 0.00 | 0.00 | 0.00 | 0.00 | 0.00 | 0.00 | 0.00 | 3.068 | 0.000 | 0.00 | 25.4 |
| 2.2 | 12.09 | 10.47 | 6.68 | -0.50 | 0.07 | 0.02 | 0.00 | 0.00 | 0.00 | 0.00 | 0.00 | 0.00 | 3.122 | 0.000 | 0.00 | 26.0 |
| 2.3 | 12.80 | 10.94 | 6.83 | -0.53 | 0.07 | 0.05 | 0.00 | 0.00 | 0.00 | 0.00 | 0.00 | 0.00 | 3.192 | 0.000 | 0.00 | 26.8 |
| 2.4 | 13.88 | 11.58 | 7.04 | -0.59 | 0.06 | 0.09 | 0.06 | 0.02 | 0.01 | -0.01 | -0.01 | 0.00 | 3.292 | 0.005 | 0.11 | 27.8 |
| 2.5 | 15.54 | 12.54 | 7.35 | -0.64 | 0.06 | 0.15 | 0.90 | 0.26 | 0.15 | -0.08 | -0.05 | 0.03 | 3.437 | 0.063 | 1.60 | 29.3 |
| 2.6 | 16.20 | 13.44 | 7.48 | -0.56 | 0.18 | 0.22 | 2.88 | 1.04 | 0.50 | -0.12 | -0.04 | 0.09 | 3.524 | 0.210 | 5.52 | 30.4 |
| 2.7 | 15.98 | 14.13 | 7.41 | -0.63 | 0.09 | 0.27 | 3.80 | 1.62 | 0.66 | 0.05 | 0.14 | 0.19 | 3.548 | 0.285 | 7.81 | 30.7 |
| 2.8 | 17.71 | 16.38 | 7.51 | -0.87 | -0.05 | 0.27 | 4.44 | 2.96 | 0.71 | -0.11 | 0.03 | 0.35 | 3.741 | 0.361 | 10.25 | 32.5 |
| 2.9 | 17.86 | 15.83 | 7.70 | -0.82 | -0.08 | 0.19 | 10.07 | 8.84 | 0.92 | -0.25 | -0.08 | 0.46 | 3.814 | 0.867 | 25.48 | 34.7 |
| 3.0 | 11.79 | 9.19 | 7.62 | -0.94 | 0.01 | 0.12 | 9.72 | 8.23 | 1.31 | -0.35 | -0.23 | 0.55 | 3.243 | 0.990 | 30.10 | 31.4 |
| 3.1 | 13.29 | 10.13 | 7.39 | -0.79 | 0.17 | 0.02 | 6.86 | 4.15 | 1.26 | -0.75 | -0.29 | 0.69 | 3.265 | 0.626 | 19.67 | 29.1 |
| 3.2 | 14.62 | 12.12 | 7.57 | -0.32 | 0.43 | -0.25 | 7.60 | 4.03 | 1.14 | -0.44 | -0.16 | 0.76 | 3.438 | 0.619 | 20.07 | 30.8 |
| 3.3 | 16.66 | 14.08 | 7.88 | -0.75 | 0.37 | -0.41 | 9.41 | 4.95 | 1.37 | -0.26 | 0.11 | 0.59 | 3.659 | 0.716 | 23.96 | 33.0 |
| 3.4 | 16.01 | 15.04 | 7.78 | -0.84 | 0.21 | -0.44 | 13.73 | 7.18 | 1.74 | -0.61 | 0.12 | 0.51 | 3.737 | 1.010 | 34.81 | 34.9 |
| 3.5 | 13.54 | 15.70 | 7.67 | -0.48 | 0.27 | -0.49 | 15.66 | 10.31 | 1.70 | -0.79 | 0.08 | 0.41 | 3.720 | 1.240 | 43.97 | 36.1 |
| 3.6 | 11.11 | 12.82 | 7.87 | -0.49 | 0.21 | -0.45 | 18.38 | 14.75 | 1.68 | -0.27 | 0.28 | 0.38 | 3.627 | 1.600 | 58.37 | 38.0 |
| 3.7 | 5.40 | 7.64 | 8.17 | -1.06 | -0.05 | -0.49 | 19.05 | 14.87 | 1.93 | -0.67 | 0.27 | 0.36 | 3.237 | 1.846 | 69.21 | 38.9 |
| 3.8 | 1.59 | 4.64 | 8.16 | -0.59 | -0.22 | -0.43 | 14.87 | 12.25 | 2.39 | -1.17 | -0.01 | 0.40 | 2.806 | 1.753 | 67.53 | 37.3 |
| 3.9 | 2.29 | 5.01 | 8.10 | -0.23 | 0.00 | -0.56 | 11.59 | 9.12 | 2.52 | -0.99 | -0.35 | 0.45 | 2.685 | 1.442 | 56.98 | 33.4 |
| 4.0 | 3.29 | 6.59 | 8.16 | -0.15 | 0.40 | -0.63 | 10.87 | 9.46 | 2.81 | -0.69 | -0.26 | 0.46 | 2.810 | 1.372 | 55.62 | 33.0 |
| 4.1 | 3.00 | 5.47 | 8.07 | -0.47 | 0.46 | -0.84 | 10.86 | 10.36 | 3.19 | -0.59 | 0.02 | 0.48 | 2.770 | 1.469 | 61.04 | 33.8 |
| 4.2 | 2.46 | 4.46 | 7.79 | -0.60 | 0.36 | -1.04 | 10.07 | 9.51 | 3.36 | -0.99 | 0.15 | 0.23 | 2.645 | 1.446 | 61.56 | 32.9 |
| 4.3 | 2.67 | 4.33 | 7.67 | -0.18 | 0.29 | -0.94 | 8.90 | 8.85 | 3.50 | -1.24 | 0.15 | 0.02 | 2.598 | 1.363 | 59.40 | 31.4 |
| 4.4 | 3.56 | 4.09 | 7.35 | 0.13 | 0.27 | -0.95 | 9.11 | 8.72 | 3.53 | -1.00 | 0.13 | -0.01 | 2.617 | 1.360 | 60.67 | 31.1 |
| 4.5 | 2.64 | 3.28 | 7.42 | 0.12 | 0.37 | -0.97 | 9.48 | 7.90 | 3.21 | -0.74 | 0.12 | -0.18 | 2.512 | 1.366 | 62.30 | 31.1 |
| 4.6 | 2.25 | 3.80 | 7.78 | 0.00 | 0.43 | -0.84 | 8.43 | 6.52 | 3.39 | -0.70 | 0.28 | -0.35 | 2.476 | 1.234 | 57.55 | 29.3 |
| 4.7 | 2.64 | 5.04 | 7.77 | 0.01 | 0.32 | -0.68 | 7.84 | 6.23 | 3.70 | -0.63 | 0.40 | -0.33 | 2.549 | 1.162 | 55.33 | 28.5 |
| 4.8 | 3.01 | 5.92 | 7.85 | -0.21 | 0.30 | -0.69 | 7.46 | 7.07 | 3.85 | -0.67 | 0.45 | -0.25 | 2.635 | 1.162 | 56.55 | 28.9 |
| 4.9 | 3.76 | 5.77 | 7.96 | -0.13 | 0.14 | -0.77 | 7.44 | 7.93 | 4.24 | -0.89 | 0.61 | -0.31 | 2.701 | 1.210 | 60.11 | 29.6 |
| 5.0 | 4.23 | 5.32 | 7.68 | -0.03 | -0.07 | -0.71 | 8.14 | 8.70 | 4.72 | -0.91 | 0.50 | -0.45 | 2.734 | 1.315 | 66.62 | 30.9 |
| 5.1 | 4.06 | 4.43 | 7.26 | 0.07 | -0.09 | -0.59 | 8.94 | 8.59 | 4.74 | -0.96 | 0.39 | -0.43 | 2.677 | 1.386 | 71.64 | 31.3 |
| 5.2 | 3.37 | 4.46 | 7.16 | 0.11 | -0.11 | -0.65 | 9.66 | 8.55 | 4.57 | -0.94 | 0.33 | -0.44 | 2.654 | 1.431 | 75.40 | 31.8 |
| 5.3 | 2.42 | 3.83 | 7.36 | 0.25 | -0.10 | -0.58 | 9.41 | 8.75 | 4.38 | -1.07 | 0.26 | -0.55 | 2.580 | 1.456 | 78.22 | 32.2 |
| 5.4 | 2.36 | 3.66 | 7.93 | 0.54 | 0.00 | -0.48 | 9.57 | 8.28 | 4.68 | -0.96 | 0.25 | -0.56 | 2.596 | 1.446 | 79.16 | 32.5 |
| 5.5 | 1.03 | 4.05 | 7.97 | 0.62 | -0.01 | -0.37 | 9.49 | 8.38 | 5.48 | -0.67 | 0.38 | -0.54 | 2.576 | 1.511 | 84.25 | 33.6 |
| 5.6 | 1.24 | 3.98 | 7.50 | 0.48 | -0.14 | -0.36 | 8.49 | 9.91 | 5.87 | -0.51 | 0.45 | -0.44 | 2.586 | 1.564 | 88.78 | 34.0 |
| 5.7 | 1.03 | 1.24 | 7.57 | 0.34 | -0.30 | -0.35 | 9.31 | 10.17 | 6.12 | -0.52 | 0.38 | -0.40 | 2.493 | 1.712 | 98.91 | 36.1 |
| 5.8 | -0.38 | 0.36 | 6.77 | 0.36 | -0.39 | -0.45 | 8.79 | 8.01 | 6.82 | -0.63 | 0.25 | -0.33 | 2.284 | 1.723 | 101.30 | 36.1 |
| 5.9 | -0.59 | 0.90 | 6.22 | 0.44 | -0.35 | -0.49 | 7.48 | 6.60 | 6.14 | -0.54 | 0.09 | -0.39 | 2.152 | 1.566 | 93.67 | 33.3 |
| 6.0 | -0.08 | 2.12 | 6.54 | 0.36 | -0.34 | -0.60 | 6.72 | 5.97 | 5.72 | -0.51 | 0.01 | -0.37 | 2.194 | 1.398 | 85.03 | 30.5 |
| 6.1 | 0.71 | 3.22 | 7.41 | 0.38 | -0.22 | -0.71 | 6.76 | 6.76 | 5.87 | -0.56 | -0.12 | -0.58 | 2.374 | 1.362 | 84.19 | 30.4 |
| 6.2 | 0.44 | 2.75 | 7.76 | 0.35 | -0.14 | -0.54 | 7.54 | 7.71 | 7.13 | -0.60 | -0.08 | -0.76 | 2.445 | 1.525 | 95.86 | 33.2 |
| 6.3 | -0.38 | 2.55 | 6.97 | 0.55 | -0.05 | -0.50 | 7.14 | 7.69 | 7.97 | -0.75 | -0.21 | -0.70 | 2.370 | 1.603 | 102.37 | 34.1 |
| 6.4 | -0.31 | 2.15 | 6.57 | 0.77 | 0.23 | -0.54 | 6.59 | 8.41 | 8.01 | -0.51 | -0.05 | -0.82 | 2.342 | 1.638 | 106.22 | 34.4 |
| 6.5 | -0.28 | 1.08 | 6.65 | 0.66 | 0.14 | -0.42 | 6.57 | 8.19 | 8.68 | -0.28 | 0.18 | -1.01 | 2.311 | 1.691 | 111.38 | 35.3 |
| 6.6 | -0.70 | 0.84 | 5.54 | 0.51 | 0.04 | -0.17 | 6.37 | 7.60 | 9.61 | -0.32 | 0.22 | -1.01 | 2.234 | 1.760 | 117.73 | 35.9 |
| 6.7 | -0.76 | 0.72 | 4.51 | 0.55 | -0.03 | -0.16 | 5.72 | 7.32 | 9.11 | -0.34 | 0.24 | -0.90 | 2.124 | 1.738 | 118.03 | 35.1 |
| 6.8 | -0.52 | 0.67 | 4.56 | 0.55 | -0.12 | -0.09 | 5.39 | 6.99 | 8.73 | -0.38 | 0.25 | -1.04 | 2.096 | 1.680 | 115.77 | 33.9 |
| 6.9 | -0.27 | 0.89 | 5.04 | 0.69 | -0.22 | 0.08 | 5.24 | 6.88 | 9.00 | -0.29 | 0.12 | -0.98 | 2.142 | 1.644 | 114.94 | 33.4 |
| 7.0 | -0.25 | 0.74 | 5.31 | 0.60 | -0.03 | 0.17 | 5.19 | 7.15 | 11.07 | -0.18 | 0.00 | -1.03 | 2.233 | 1.748 | 124.00 | 35.0 |
| 7.1 | -0.08 | 0.41 | 1.89 | 0.61 | 0.03 | 0.46 | 5.03 | 7.01 | 12.80 | -0.24 | 0.25 | -0.87 | 2.128 | 1.946 | 140.04 | 36.6 |
| 7.2 | -0.07 | 0.26 | -0.47 | 0.70 | -0.20 | 0.38 | 5.09 | 6.94 | 10.53 | -0.09 | 0.29 | -0.61 | 1.928 | 1.952 | 142.42 | 36.9 |
| 7.3 | -0.10 | 0.05 | -0.58 | 0.55 | -0.27 | 0.32 | 4.96 | 6.87 | 9.06 | 0.03 | 0.15 | -0.60 | 1.838 | 1.894 | 140.14 | 36.3 |
| 7.4 | -0.02 | -0.37 | -0.53 | 0.43 | -0.32 | 0.30 | 4.89 | 6.86 | 8.65 | -0.06 | 0.07 | -0.57 | 1.803 | 1.886 | 141.46 | 36.3 |
| 7.5 | -0.04 | -0.81 | -1.79 | 0.48 | -0.27 | 0.36 | 4.81 | 6.32 | 8.28 | -0.12 | -0.10 | -0.56 | 1.681 | 1.925 | 146.33 | 37.5 |
| 7.6 | 0.19 | -0.73 | -2.26 | 0.51 | -0.11 | 0.38 | 4.75 | 5.76 | 6.22 | -0.14 | -0.12 | -0.42 | 1.537 | 1.815 | 139.77 | 36.5 |
| 7.7 | 0.08 | -0.58 | -1.33 | 0.65 | -0.08 | 0.28 | 5.24 | 5.66 | 5.03 | -0.10 | -0.03 | -0.38 | 1.539 | 1.725 | 134.66 | 34.9 |
| 7.8 | -0.68 | -0.85 | -0.62 | 0.68 | -0.09 | 0.26 | 4.96 | 5.35 | 4.56 | 0.10 | -0.10 | -0.39 | 1.464 | 1.692 | 133.77 | 34.5 |
| 7.9 | -0.59 | -0.56 | 0.04 | 0.56 | 0.02 | 0.24 | 4.17 | 4.70 | 4.36 | 0.25 | -0.07 | -0.37 | 1.425 | 1.548 | 123.96 | 31.4 |
| 8.0 | -0.06 | 0.15 | 0.41 | 0.38 | 0.03 | 0.22 | 3.82 | 4.74 | 4.40 | 0.28 | -0.03 | -0.39 | 1.499 | 1.441 | 116.87 | 28.1 |
| 8.1 | 0.54 | 0.14 | 0.77 | 0.26 | 0.10 | 0.26 | 4.03 | 5.39 | 4.37 | 0.21 | -0.01 | -0.38 | 1.598 | 1.439 | 118.10 | 27.4 |
| 8.2 | 0.61 | -0.53 | 0.93 | 0.24 | 0.15 | 0.25 | 4.53 | 5.24 | 4.77 | 0.09 | 0.11 | -0.32 | 1.612 | 1.504 | 124.97 | 29.1 |
| 8.3 | 0.47 | -0.33 | 0.42 | 0.30 | 0.06 | 0.19 | 4.73 | 4.57 | 4.64 | 0.12 | 0.22 | -0.30 | 1.555 | 1.494 | 125.68 | 29.1 |
| 8.4 | 0.37 | 0.34 | 0.70 | 0.20 | -0.02 | 0.14 | 5.07 | 4.66 | 4.00 | 0.16 | 0.23 | -0.34 | 1.592 | 1.438 | 122.41 | 27.4 |
| 8.5 | -0.25 | 0.36 | 1.14 | 0.12 | -0.05 | 0.21 | 5.20 | 5.45 | 4.04 | 0.07 | 0.22 | -0.35 | 1.633 | 1.499 | 129.18 | 28.7 |
| 8.6 | -0.38 | -0.46 | 1.36 | 0.14 | -0.08 | 0.12 | 4.93 | 5.69 | 4.07 | -0.03 | 0.26 | -0.28 | 1.593 | 1.538 | 134.02 | 29.9 |
| 8.7 | -0.90 | -1.00 | 1.55 | 0.14 | -0.20 | 0.06 | 5.12 | 5.13 | 4.22 | -0.06 | 0.28 | -0.38 | 1.534 | 1.572 | 138.60 | 31.4 |
| 8.8 | -1.41 | -0.82 | 1.64 | 0.21 | -0.29 | 0.08 | 4.32 | 4.53 | 4.35 | -0.19 | 0.20 | -0.45 | 1.450 | 1.516 | 135.24 | 31.4 |
| 8.9 | -1.11 | -0.50 | 1.51 | 0.33 | -0.31 | 0.12 | 3.71 | 4.45 | 4.45 | -0.12 | 0.12 | -0.51 | 1.444 | 1.456 | 131.32 | 29.9 |
| 9.0 | -0.77 | -0.32 | 1.62 | 0.30 | -0.34 | 0.15 | 3.47 | 4.61 | 4.14 | -0.11 | 0.05 | -0.54 | 1.458 | 1.396 | 127.37 | 28.2 |
| 9.1 | -0.43 | -0.51 | 2.04 | 0.36 | -0.28 | 0.23 | 3.54 | 4.93 | 4.21 | -0.17 | -0.05 | -0.62 | 1.518 | 1.392 | 128.40 | 27.8 |
| 9.2 | -0.55 | -1.03 | 2.29 | 0.48 | -0.22 | 0.33 | 3.70 | 4.76 | 4.37 | -0.13 | -0.03 | -0.55 | 1.503 | 1.422 | 132.59 | 29.2 |
| 9.3 | -0.63 | -1.06 | 2.75 | 0.55 | -0.25 | 0.31 | 3.40 | 4.40 | 4.71 | -0.05 | -0.03 | -0.58 | 1.507 | 1.384 | 130.48 | 29.4 |
| 9.4 | -0.36 | -1.16 | 2.79 | 0.56 | -0.30 | 0.47 | 3.20 | 4.11 | 5.55 | 0.06 | -0.09 | -0.63 | 1.538 | 1.394 | 132.80 | 29.7 |
| 9.5 | -0.09 | -0.90 | 2.38 | 0.53 | -0.19 | 0.57 | 3.26 | 3.73 | 6.05 | 0.14 | -0.25 | -0.49 | 1.555 | 1.398 | 134.56 | 29.1 |
| 9.6 | 0.10 | -0.47 | 1.92 | 0.51 | -0.03 | 0.57 | 3.47 | 3.86 | 6.40 | 0.15 | -0.16 | -0.42 | 1.600 | 1.430 | 139.15 | 28.6 |
| 9.7 | -0.05 | -0.74 | 1.41 | 0.59 | -0.05 | 0.62 | 3.85 | 4.34 | 6.41 | 0.28 | -0.09 | -0.34 | 1.593 | 1.527 | 150.11 | 30.8 |
| 9.8 | -0.38 | -1.11 | 1.14 | 0.37 | -0.04 | 0.51 | 3.71 | 3.80 | 6.41 | 0.45 | -0.09 | -0.25 | 1.504 | 1.542 | 153.19 | 32.1 |
| 9.9 | -0.26 | -0.71 | 0.81 | 0.28 | -0.04 | 0.51 | 3.75 | 3.75 | 6.20 | 0.26 | -0.05 | -0.38 | 1.502 | 1.520 | 152.49 | 30.7 |
| 10.0 | -0.88 | -0.92 | 1.21 | 0.39 | -0.03 | 0.66 | 3.88 | 3.85 | 6.14 | 0.36 | -0.06 | -0.31 | 1.489 | 1.552 | 157.35 | 32.6 |
| 10.1 | -0.99 | -0.82 | 1.13 | 0.21 | -0.02 | 0.65 | 2.99 | 3.64 | 7.11 | 0.45 | -0.02 | -0.19 | 1.476 | 1.551 | 158.79 | 33.3 |
| 10.2 | -0.36 | -0.85 | 0.00 | 0.12 | -0.03 | 0.59 | 2.79 | 3.86 | 7.57 | 0.31 | -0.01 | -0.11 | 1.475 | 1.607 | 166.10 | 32.4 |
| 10.3 | -0.15 | -1.18 | -0.97 | 0.20 | -0.04 | 0.56 | 3.05 | 3.71 | 7.19 | 0.34 | -0.01 | -0.18 | 1.405 | 1.655 | 172.77 | 33.5 |
| 10.4 | -0.16 | -1.18 | -1.52 | 0.01 | -0.03 | 0.66 | 3.15 | 3.46 | 6.69 | 0.38 | 0.00 | -0.14 | 1.338 | 1.656 | 174.58 | 34.0 |
| 10.5 | -0.18 | -1.23 | -2.03 | -0.02 | -0.02 | 0.65 | 3.20 | 3.33 | 6.03 | 0.14 | 0.03 | -0.03 | 1.263 | 1.656 | 176.25 | 34.8 |
| 10.6 | -0.18 | -1.21 | -1.97 | 0.15 | -0.05 | 0.63 | 3.19 | 2.99 | 5.20 | 0.10 | 0.09 | 0.01 | 1.190 | 1.592 | 171.07 | 34.5 |
| 10.7 | -0.07 | -0.92 | -1.67 | 0.20 | -0.12 | 0.59 | 3.24 | 2.85 | 4.87 | 0.19 | 0.11 | 0.10 | 1.199 | 1.524 | 165.30 | 32.7 |
| 10.8 | -0.15 | -0.77 | -1.54 | 0.18 | -0.22 | 0.51 | 3.50 | 2.92 | 4.73 | 0.25 | 0.07 | 0.09 | 1.222 | 1.521 | 166.50 | 32.4 |
| 10.9 | -0.47 | -0.74 | -1.49 | 0.14 | -0.22 | 0.56 | 3.45 | 2.95 | 4.60 | 0.26 | -0.04 | 0.11 | 1.199 | 1.529 | 168.91 | 32.9 |
| 11.0 | -0.43 | -0.72 | -1.38 | 0.13 | -0.18 | 0.49 | 3.25 | 2.95 | 4.45 | 0.28 | -0.07 | 0.20 | 1.184 | 1.500 | 167.20 | 32.4 |
| 11.1 | -0.36 | -0.65 | -1.22 | 0.10 | -0.16 | 0.43 | 3.35 | 2.95 | 4.55 | 0.28 | -0.08 | 0.17 | 1.214 | 1.489 | 167.51 | 31.7 |
| 11.2 | -0.53 | -0.67 | -1.54 | 0.07 | -0.16 | 0.41 | 3.48 | 3.07 | 4.81 | 0.33 | -0.12 | 0.18 | 1.222 | 1.550 | 176.00 | 33.2 |
| 11.3 | -0.72 | -0.81 | -2.00 | -0.04 | -0.08 | 0.37 | 3.41 | 3.07 | 4.42 | 0.30 | -0.12 | 0.19 | 1.149 | 1.581 | 181.02 | 35.0 |
| 11.4 | -0.90 | -0.86 | -1.87 | -0.04 | -0.11 | 0.33 | 3.34 | 3.00 | 3.94 | 0.19 | -0.07 | 0.18 | 1.101 | 1.557 | 179.86 | 35.4 |
| 11.5 | -1.08 | -0.95 | -1.68 | 0.01 | -0.14 | 0.31 | 3.13 | 2.94 | 3.91 | 0.19 | -0.10 | 0.14 | 1.075 | 1.547 | 180.26 | 35.6 |
| 11.6 | -1.10 | -0.97 | -1.80 | 0.00 | -0.13 | 0.34 | 2.86 | 2.76 | 3.90 | 0.22 | -0.15 | 0.11 | 1.033 | 1.535 | 180.46 | 36.1 |
| 11.7 | -1.01 | -0.87 | -1.85 | -0.05 | -0.07 | 0.38 | 2.66 | 2.71 | 3.70 | 0.20 | -0.17 | 0.16 | 1.006 | 1.501 | 178.01 | 35.6 |
| 11.8 | -0.85 | -0.89 | -1.92 | -0.05 | -0.04 | 0.36 | 2.49 | 2.68 | 3.59 | 0.15 | -0.16 | 0.21 | 0.986 | 1.480 | 176.96 | 35.3 |
| 11.9 | -0.61 | -0.84 | -1.91 | -0.02 | -0.01 | 0.33 | 2.53 | 2.63 | 3.27 | 0.13 | -0.14 | 0.24 | 0.976 | 1.440 | 173.65 | 34.3 |
| 12.0 | -0.58 | -0.83 | -1.69 | 0.01 | 0.00 | 0.27 | 2.73 | 2.65 | 3.19 | 0.12 | -0.10 | 0.27 | 1.000 | 1.426 | 173.46 | 33.6 |
| 12.1 | -0.76 | -0.86 | -1.72 | 0.01 | 0.00 | 0.23 | 2.79 | 2.61 | 3.24 | 0.18 | -0.10 | 0.25 | 0.994 | 1.448 | 177.63 | 34.4 |
| 12.2 | -0.86 | -0.90 | -1.76 | -0.06 | 0.01 | 0.21 | 2.69 | 2.58 | 3.15 | 0.17 | -0.06 | 0.25 | 0.967 | 1.452 | 179.53 | 35.1 |
| 12.3 | -0.92 | -0.89 | -1.87 | -0.07 | -0.06 | 0.14 | 2.58 | 2.47 | 3.08 | 0.12 | -0.06 | 0.24 | 0.935 | 1.450 | 180.76 | 35.7 |
| 12.5 | -0.81 | -0.81 | -1.83 | -0.04 | -0.02 | 0.15 | 2.48 | 2.58 | 2.68 | 0.11 | -0.12 | 0.12 | 0.914 | 1.409 | 178.55 | 35.2 |
| 13.0 | -0.84 | -0.84 | -1.53 | -0.01 | 0.01 | 0.21 | 2.25 | 2.27 | 2.28 | 0.07 | -0.10 | 0.17 | 0.847 | 1.337 | 176.20 | 35.0 |
| 13.5 | -1.02 | -1.13 | -1.41 | 0.04 | 0.06 | 0.15 | 2.07 | 1.81 | 1.88 | 0.04 | -0.06 | 0.19 | 0.732 | 1.313 | 179.64 | 38.3 |
| 14.0 | -0.88 | -0.84 | -1.21 | -0.01 | 0.06 | 0.12 | 1.66 | 1.61 | 1.70 | 0.06 | -0.07 | 0.21 | 0.688 | 1.204 | 170.81 | 36.1 |
| 14.5 | -0.77 | -0.77 | -1.12 | -0.01 | 0.04 | 0.05 | 1.59 | 1.63 | 1.51 | 0.07 | -0.02 | 0.21 | 0.680 | 1.161 | 170.57 | 35.0 |
| 15.0 | -0.73 | -0.96 | -0.96 | 0.00 | 0.05 | 0.02 | 1.43 | 1.41 | 1.50 | 0.03 | -0.02 | 0.19 | 0.638 | 1.134 | 172.46 | 35.9 |
| 15.5 | -0.90 | -0.82 | -1.06 | -0.01 | 0.03 | -0.04 | 1.14 | 1.14 | 1.20 | 0.07 | 0.00 | 0.17 | 0.528 | 1.099 | 172.58 | 40.4 |
| 16.0 | -0.65 | -0.79 | -0.90 | -0.03 | 0.03 | -0.03 | 1.02 | 1.01 | 1.06 | 0.04 | 0.01 | 0.15 | 0.506 | 1.016 | 164.83 | 38.8 |
| 16.5 | -0.64 | -0.67 | -0.84 | -0.04 | 0.03 | -0.06 | 0.92 | 0.89 | 0.86 | 0.01 | -0.01 | 0.10 | 0.463 | 0.964 | 161.18 | 39.6 |
| 17.0 | -0.47 | -0.51 | -0.68 | -0.04 | 0.02 | -0.06 | 0.87 | 0.78 | 0.68 | 0.04 | 0.01 | 0.06 | 0.446 | 0.868 | 149.60 | 37.5 |
| 17.5 | -0.50 | -0.47 | -0.52 | -0.05 | 0.00 | -0.04 | 0.91 | 0.84 | 0.63 | 0.02 | 0.01 | 0.06 | 0.470 | 0.846 | 150.06 | 35.2 |
| 18.0 | -0.45 | -0.45 | -0.42 | -0.02 | 0.00 | -0.05 | 0.67 | 0.66 | 0.61 | 0.00 | 0.00 | 0.05 | 0.412 | 0.782 | 142.59 | 36.7 |
| 18.5 | -0.34 | -0.36 | -0.36 | -0.02 | 0.00 | -0.04 | 0.61 | 0.55 | 0.53 | 0.00 | 0.01 | 0.03 | 0.394 | 0.715 | 134.03 | 35.9 |
| 19.0 | -0.25 | -0.25 | -0.28 | -0.01 | 0.00 | -0.03 | 0.56 | 0.50 | 0.48 | 0.00 | 0.01 | 0.03 | 0.398 | 0.647 | 124.50 | 33.0 |
| 19.5 | -0.24 | -0.20 | -0.23 | -0.01 | -0.01 | -0.03 | 0.48 | 0.47 | 0.43 | 0.01 | 0.00 | 0.03 | 0.382 | 0.606 | 119.73 | 32.9 |
| 20.0 | -0.13 | -0.16 | -0.16 | -0.01 | 0.00 | -0.03 | 0.41 | 0.44 | 0.37 | 0.00 | 0.00 | 0.01 | 0.376 | 0.540 | 109.49 | 31.2 |
| 20.5 | -0.08 | -0.11 | -0.08 | -0.01 | 0.00 | -0.03 | 0.39 | 0.35 | 0.35 | 0.00 | 0.00 | 0.01 | 0.380 | 0.483 | 100.42 | 29.0 |
| 21.0 | -0.03 | -0.03 | -0.02 | 0.00 | 0.00 | -0.02 | 0.35 | 0.31 | 0.31 | -0.01 | 0.00 | 0.00 | 0.385 | 0.421 | 89.60 | 26.6 |
| 21.5 | 0.01 | 0.02 | 0.02 | -0.01 | 0.00 | -0.01 | 0.31 | 0.28 | 0.28 | 0.01 | 0.00 | 0.00 | 0.394 | 0.371 | 80.83 | 24.2 |
| 22.0 | 0.07 | 0.07 | 0.07 | -0.01 | 0.01 | -0.01 | 0.28 | 0.26 | 0.26 | 0.00 | 0.00 | 0.01 | 0.417 | 0.322 | 71.91 | 21.0 |
| 22.5 | 0.11 | 0.12 | 0.11 | -0.01 | 0.00 | -0.01 | 0.26 | 0.24 | 0.23 | 0.00 | 0.00 | 0.01 | 0.436 | 0.281 | 64.16 | 18.5 |
| 23.0 | 0.15 | 0.16 | 0.16 | 0.00 | 0.00 | -0.01 | 0.24 | 0.22 | 0.21 | 0.01 | 0.00 | 0.01 | 0.464 | 0.242 | 56.36 | 15.7 |
| 23.5 | 0.19 | 0.20 | 0.20 | 0.00 | 0.00 | -0.01 | 0.22 | 0.21 | 0.20 | 0.00 | 0.00 | 0.01 | 0.492 | 0.213 | 50.62 | 13.4 |
| 24.0 | 0.23 | 0.24 | 0.23 | -0.01 | 0.00 | -0.01 | 0.20 | 0.19 | 0.20 | 0.00 | 0.00 | 0.01 | 0.517 | 0.193 | 46.84 | 11.6 |

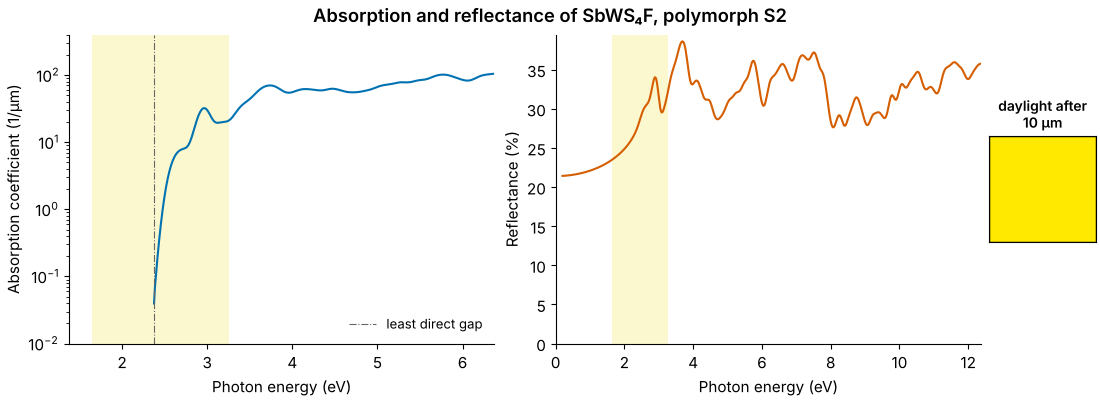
The absorption coefficient of the mean permittivity (left), and the reflectance face on as a mean over polarisations, smoothed by 0.05 eV (middle), moved up by 0.52 eV to HSE06's gap. Yellow marks the visible range. The square is the colour of daylight after 10 µm of the crystal, with no loss to reflection.

Daylight that has passed 10 µm of the crystal has the CIELAB coordinates L* 93, a* -4, b* 142, which is yellow. With no shift it has L* 7, a* 41, b* 12, which is dark red. Daylight and the eye are the CIE's standards, D65 and the observer of 1931.

These are the most prominent peaks of the mean ε₂ between bands below 12 eV, after smoothing by 0.1 eV. The shares are those of the transitions within 0.25 eV of each, by the shells on which they start and end.

| Energy (eV) | ε₂ | Largest shares |
| --- | --- | --- |
| 2.98 | 5.62 | S p → W d 21%, S p → Sb p 15% and W d → W d 10% |
| 3.66 | 11.05 | S p → W d 20%, W d → W d 19% and S p → Sb p 9% |
| 5.66 | 8.15 | S p → W d 24%, W d → W d 13% and S p → S p 11% |
| 7.08 | 7.84 | S p → W d 19%, S p → S p 10% and W d → W d 10% |

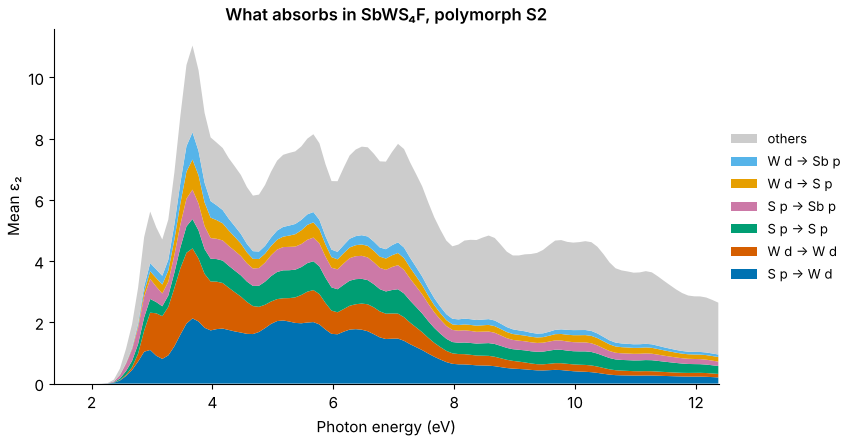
The mean ε₂, moved up by 0.52 eV to HSE06's gap, smoothed by 0.1 eV and split by the shells on which its transitions start and end. The shares are those at the coarser mesh's points, by the states' weights in the atoms' spheres.

#### Energy loss and films

A fast electron loses energy in proportion to −Im(1/ε), which peaks at a plasmon, where ε₁ passes through zero. A peak at which ε₁ stays far from zero comes from transitions between bands, and the main plasmon can lie above the range shown. Local fields, which are left out, move such peaks, and transitions above 30 eV count here only by their static part.

A free-standing film of thickness d passes the share |(1 − r²) e^(iδ) / (1 − r² e^(2iδ))|² of the light, with r = (√ε − 1)/(√ε + 1) and δ = 2π √ε d/λ. The table gives it in %, for the mean permittivity.

| Wavelength (nm) | 50 nm | 200 nm | 1000 nm |
| --- | --- | --- | --- |
| 193 | 0.3 | 0.0 | 0.0 |
| 248 | 2.2 | 0.0 | 0.0 |
| 355 | 5.4 | 0.0 | 0.0 |
| 405 | 19.1 | 0.6 | 0.0 |
| 486 | 35.2 | 29.9 | 1.4 |
| 589 | 34.8 | 88.4 | 36.0 |
| 656 | 36.9 | 66.0 | 88.9 |
| 1064 | 54.8 | 95.3 | 51.5 |
| 1550 | 70.8 | 53.1 | 42.2 |
| 2500 | 85.9 | 42.1 | 66.9 |

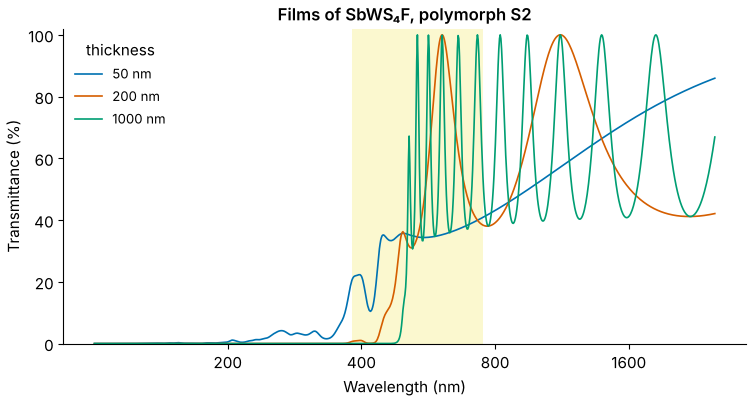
The transmittance of free-standing films of fine grains, with their interference fringes, moved up by 0.52 eV to HSE06's gap. Yellow marks the visible range.

#### Refractive index

Under the gap the principal indices are the roots of the tensor's eigenvalues, and the birefringence is the greatest less the least. The lattice's part, which lowers the index in the infrared, is left out.

| Wavelength (nm) | Least | Middle | Greatest | Mean | Birefringence |
| --- | --- | --- | --- | --- | --- |
| 589 | 2.563 | 3.159 | 3.424 | 3.049 | 0.861 |
| 656 | 2.524 | 3.064 | 3.300 | 2.962 | 0.776 |
| 1064 | 2.445 | 2.885 | 3.075 | 2.802 | 0.630 |
| 1550 | 2.424 | 2.839 | 3.019 | 2.761 | 0.595 |
| 2500 | 2.413 | 2.816 | 2.991 | 2.740 | 0.578 |
| 5000 | 2.408 | 2.806 | 2.978 | 2.731 | 0.570 |

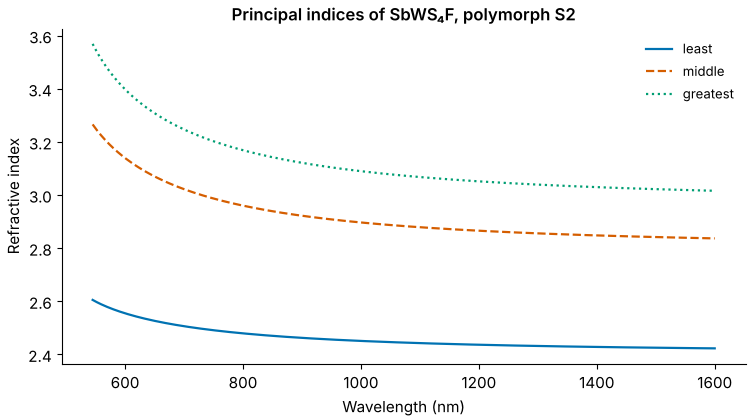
The three principal refractive indices where the crystal doesn't absorb by direct transitions, moved up by 0.52 eV to HSE06's gap. The lattice's part is left out.

Up to 1.78 eV the mean permittivity fits Sellmeier's form n² = 3.9293 + 3.5676 λ²/(λ² − 0.11987), with λ in µm, and misses by 5.7e-04 as a root mean square. From it come the group index, n − λ dn/dλ, and the dispersion of the group velocity, λ³/(2πc²) d²n/dλ². The lattice's part, which turns the dispersion negative in the infrared, is left out.

| Wavelength (nm) | Index | Group index | Dispersion (fs²/mm) |
| --- | --- | --- | --- |
| 1064 | 2.814 | 2.982 | 1080 |
| 1550 | 2.772 | 2.843 | 622 |
| 2500 | 2.751 | 2.777 | 351 |

#### Excitons

The gap is indirect, so this is the exciton between the two band edges, and not the one that light makes directly. The band structure's run gave the edges' curvatures along x, y and z, as inverse masses in units of the free electron's: 0.609, 0.320, 0.283 for holes and 3.171, 3.223, 0.008 for electrons. Their means are 0.404 and 2.134, so the reduced mass is μ = 1/(0.404 + 2.134) = 0.394. With the electronic permittivity ε = 7.50, the hydrogen model binds an exciton by 13.606 eV × μ/ε² = 95 meV, at a radius of 0.529 Å × ε/μ = 10.1 Å. The model leaves out the masses' anisotropy, and the lattice's own screening, which would lower the binding. kT at 300 K is 25.9 meV.

#### As a solar absorber

A film of thickness d with a mirror behind it absorbs the share 1 − exp(−2αd) of each energy in the standard spectrum AM1.5G (ASTM G173, 1000 W/m²), which gives its short-circuit current J. Its dark current is taken as the emission of a perfect absorber with its gap of 2.2858 eV, without spin–orbit coupling, at 300 K: J₀ = 2πq (kT)³ (x² + 2x + 2) exp(−x)/(h³c²) = 8.71e-33 mA/cm², with q the electron's charge and x the gap over kT. So a weak edge lowers the current, and isn't allowed to raise the open-circuit voltage, V = kT ln(J/J₀ + 1)/q. The efficiency is the greatest power on the diode's curve, J × V × the fill factor, over the sunlight's. All the sunlight above the gap would give 9.2 mA/cm² and 16.8%, which is Shockley and Queisser's limit. Defects, reflection and transport are left out.

| Thickness (nm) | J (mA/cm²) | Share of the light above the gap (%) | V (V) | Fill factor | Efficiency (%) |
| --- | --- | --- | --- | --- | --- |
| 50 | 4.24 | 46 | 1.946 | 0.930 | 7.7 |
| 100 | 5.28 | 57 | 1.951 | 0.930 | 9.6 |
| 200 | 6.06 | 66 | 1.955 | 0.930 | 11.0 |
| 500 | 6.70 | 73 | 1.958 | 0.930 | 12.2 |
| 1000 | 7.04 | 77 | 1.959 | 0.930 | 12.8 |
| 2000 | 7.32 | 80 | 1.960 | 0.930 | 13.3 |
| 5000 | 7.60 | 83 | 1.961 | 0.931 | 13.9 |

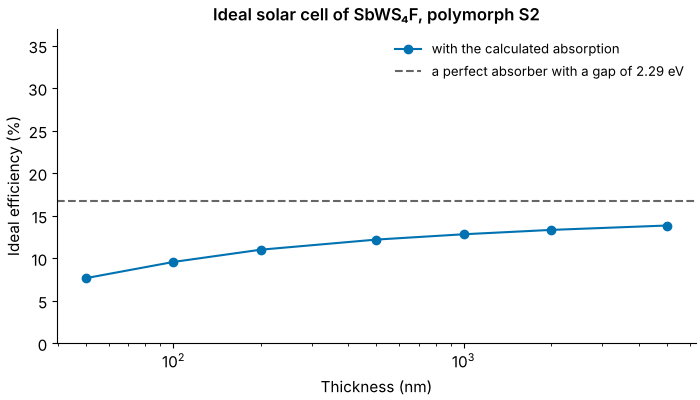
An ideal solar cell's efficiency against the film's thickness, with two passes of the light and a perfect absorber's dark current.

#### Error bars

Each value was found again from the coarser mesh's spectrum, and with the gap raised by its own error bar. Its error bar is the root of the sum of the two changes' squares. That covers the sampling of the Brillouin zone alone. The last column has each value with r²SCAN+rVV10's own gap, and so shows how much it hangs on the functional. Neither covers excitons, local fields or the lattice's motion.

|  | Finer mesh | Coarser mesh | Gap raised by its error bar | ± | With no shift |
| --- | --- | --- | --- | --- | --- |
| Mean electronic permittivity after the shift | 7.496 | 7.581 | 7.473 | 0.088 | 8.227 |
| Least principal permittivity | 5.791 | 5.773 | 5.777 | 0.022 | 6.205 |
| Greatest principal permittivity | 8.844 | 9.186 | 8.814 | 0.343 | 9.828 |
| Mean index at 589 nm | 3.0489 | 3.0643 | 3.0384 | 0.0186 | – |
| Birefringence at 589 nm without local fields | 0.8613 | 0.9681 | 0.8519 | 0.1072 | – |
| Energy at which absorption first reaches 1 per µm (eV) | 2.477 | 2.481 | 2.495 | 0.018 | 1.968 |
| Absorption 0.5 eV above the least direct gap (1/µm) | 20.76 | 5.94 | 20.90 | 14.83 | 16.85 |
| Absorption 1 eV above the least direct gap (1/µm) | 32.13 | 57.39 | 32.31 | 25.26 | 26.95 |
| Ideal solar efficiency of a 500 nm film (%) | 12.20 | 12.13 | 11.90 | 0.31 | 21.11 |
| Ideal solar efficiency of a 2 µm film (%) | 13.34 | 13.21 | 13.03 | 0.34 | 22.81 |
| Solar limit of a perfect absorber with the same gap (%) | 16.79 | 16.79 | 16.41 | 0.38 | 27.81 |
| Reflectance at 589 nm (%) | 25.41 | 25.55 | 25.28 | 0.19 | 30.90 |

The error bar of HSE06's gaps is the 0.0185 eV between its two meshes, and covers the mesh alone.

#### Limits

The least gap is 0.09 eV under the least direct one, and absorption between the two, which needs a phonon, is left out.

HSE06's own direct gap is as low as 2.29 eV at its few points, so the single shift's 2.38 eV is too high.

The shift rests on HSE06. Another hybrid can give another gap, which the error bars don't cover.

Local fields differ between the axes, so they can change the birefringence by far more than its error bar here. A self-consistent response to a field includes them, and this spectrum doesn't.

Gaussians at a few k-points give the absorption just above the edge as separate bumps, and what they spill under the least direct gap is cut from ε₂ but kept in ε₁. So the onset and any thin film's efficiency are rough.



Further known sources of error: the limited number of empty bands.

## Carrier masses, polarons and mobility of SbWS4F (S2)

The bands are VASP's, in r²SCAN, with a Hubbard U where the polymorph has one.

The values are those of state S2, which stands for the polymorph.

### The bands

The cell, in Å, is the one relaxed in r²SCAN+rVV10, with 42 atoms. Tensors below are in its Cartesian frame, directions in square brackets are the nearest short multiples of its vectors, within 8°, and k-points are fractions of its reciprocal vectors.

```
    5.5084     0.0058     0.0057
    0.0253     9.4312    -0.0154
    2.4056     1.6040    17.4742
```

The density was found in r²SCAN without spin–orbit coupling, in VASP, with plane waves to 500 eV on a 5×3×2 mesh. rVV10, which serves the forces, is left out.

VASP printed these iterations, with the energy, its change and the residuals:

```
       N       E                     dE             d eps       ncg     rms          rms(c)
DAV:   1    -0.723378788256E+03   -0.72338E+03   -0.12575E+01 11550   0.172E+01    0.731E+01
DAV:   2    -0.723035157172E+03    0.34363E+00   -0.17687E+00 13280   0.112E+01    0.449E+01
DAV:   3    -0.723100786123E+03   -0.65629E-01   -0.71280E-01 13530   0.797E+00    0.181E+00
DAV:   4    -0.723054865657E+03    0.45920E-01   -0.18534E-01 13220   0.357E+00    0.119E+00
DAV:   5    -0.723053123380E+03    0.17423E-02   -0.78852E-02 13390   0.182E+00    0.695E-01
DAV:   6    -0.723052975001E+03    0.14838E-03   -0.11737E-02 12680   0.467E-01    0.461E-01
DAV:   7    -0.723052827795E+03    0.14721E-03   -0.19662E-03 11340   0.364E-01    0.200E-01
DAV:   8    -0.723052877230E+03   -0.49435E-04   -0.62278E-04  7670   0.140E-01    0.814E-02
DAV:   9    -0.723052863320E+03    0.13910E-04   -0.81348E-05  5440   0.203E-01    0.356E-02
DAV:  10    -0.723052863583E+03   -0.26369E-06   -0.89483E-05  5640   0.120E-01    0.210E-02
DAV:  11    -0.723052860689E+03    0.28947E-05   -0.56548E-05  5440   0.152E-01
   1 F= -.72305286E+03 E0= -.72305286E+03  d E =-.527418E-16
```

Transport needs the bands' slopes within a few kT of each edge, which a uniform mesh smooths over where a valley is narrow. So the levels were found on an 8×6×4 mesh, and its spacing was then halved at some of the places where a band bends sharply near an edge, the sharpest first. That gave 120 distinct k-points, 100 of them on the uniform mesh. 12 valence and 20 conduction bands come within 1.2 eV of the edges, and BoltzTraP2 fitted each by a Fourier series that reaches 129 Å in real space.

These are the levels in eV that VASP returned at those k-points, beginning with the nearest to either edge. V1 is the highest valence level and C1 the lowest conduction level.

| k | V3 | V2 | V1 | C1 | C2 | C3 |
| --- | --- | --- | --- | --- | --- | --- |
| (0, 0.5, 0.5) | 3.8206 | 4.1599 | 4.2374 | 6.3148 | 6.3527 | 6.4995 |
| (0, 0, 0) | 3.9955 | 4.0545 | 4.1272 | 5.9847 | 5.9877 | 6.0745 |
| (0, 0, 0.25) | 3.9911 | 4.0657 | 4.1314 | 5.9848 | 5.9873 | 6.0859 |
| (0, 0, 0.5) | 3.9889 | 4.0745 | 4.1359 | 5.9848 | 5.9874 | 6.0991 |
| (0, 0, 0.375) | 3.9894 | 4.0721 | 4.1345 | 5.9848 | 5.9879 | 6.0950 |
| (0, 0, 0.125) | 3.9939 | 4.0582 | 4.1284 | 5.9849 | 5.9881 | 6.0777 |
| (0, 0.5, 0.25) | 3.8170 | 4.1638 | 4.2330 | 6.2951 | 6.3926 | 6.4985 |
| (0, 0.5, 0) | 3.8128 | 4.1684 | 4.2279 | 6.2856 | 6.4226 | 6.5062 |
| (0, 0.083, 0.25) | 3.9886 | 4.0810 | 4.1232 | 6.0140 | 6.0335 | 6.0998 |
| (0, 0.333, 0.5) | 3.9520 | 4.1203 | 4.2080 | 6.2556 | 6.3136 | 6.4004 |
| (0, 0.083, 0.375) | 3.9876 | 4.0784 | 4.1319 | 6.0141 | 6.0336 | 6.1085 |
| (0, 0.083, −0.375) | 3.9935 | 4.0607 | 4.1419 | 6.0145 | 6.0334 | 6.1136 |
| (0, 0.083, −0.25) | 3.9991 | 4.0520 | 4.1392 | 6.0146 | 6.0333 | 6.1053 |
| (0, 0.083, −0.125) | 4.0018 | 4.0506 | 4.1329 | 6.0146 | 6.0335 | 6.0962 |
| (0, 0.083, 0.5) | 3.9893 | 4.0705 | 4.1394 | 6.0149 | 6.0336 | 6.1146 |
| (0, 0.333, −0.25) | 3.9525 | 4.1267 | 4.2008 | 6.2598 | 6.3339 | 6.3958 |
| (0, 0.333, 0.25) | 3.9488 | 4.1288 | 4.1996 | 6.2689 | 6.2841 | 6.4030 |
| (0, 0.333, 0) | 3.9493 | 4.1373 | 4.1904 | 6.2610 | 6.3135 | 6.3996 |
| (0.125, 0.5, −0.25) | 3.7569 | 4.1142 | 4.1887 | 6.3265 | 6.4174 | 6.5278 |
| (0.125, 0.5, 0.5) | 3.7585 | 4.1155 | 4.1872 | 6.3205 | 6.4164 | 6.5366 |
| (0.125, 0.5, 0) | 3.7492 | 4.1155 | 4.1865 | 6.3393 | 6.4174 | 6.5411 |
| (0.125, 0.5, 0.25) | 3.7514 | 4.1169 | 4.1849 | 6.3324 | 6.4173 | 6.5511 |
| (0.062, 0, 0.5) | 3.9717 | 4.0626 | 4.1274 | 6.0421 | 6.0509 | 6.1231 |
| (0.062, 0, −0.375) | 3.9689 | 4.0641 | 4.1271 | 6.0421 | 6.0505 | 6.1212 |
| (0.062, 0, 0.25) | 3.9824 | 4.0485 | 4.1213 | 6.0422 | 6.0504 | 6.1065 |
| (0.062, 0, −0.25) | 3.9694 | 4.0609 | 4.1242 | 6.0423 | 6.0505 | 6.1125 |
| (0.062, 0, 0.375) | 3.9768 | 4.0567 | 4.1249 | 6.0424 | 6.0503 | 6.1163 |
| (0.125, −0.333, −0.25) | 3.9040 | 4.1047 | 4.1796 | 6.2837 | 6.3660 | 6.4910 |
| (0.062, 0, −0.125) | 3.9738 | 4.0538 | 4.1205 | 6.0427 | 6.0501 | 6.1028 |
| (0.125, −0.333, 0.5) | 3.9067 | 4.1083 | 4.1770 | 6.2918 | 6.3897 | 6.4811 |
| (0.125, −0.333, 0) | 3.8986 | 4.1138 | 4.1702 | 6.3172 | 6.3374 | 6.4860 |
| (0.125, −0.333, 0.25) | 3.9015 | 4.1186 | 4.1664 | 6.3215 | 6.3655 | 6.4733 |
| (0.062, 0.083, 0.375) | 3.9681 | 4.0691 | 4.1155 | 6.0679 | 6.0904 | 6.1275 |
| (0, 0.167, 0.5) | 3.9952 | 4.0683 | 4.1539 | 6.1067 | 6.1404 | 6.1579 |
| (0.062, 0.083, −0.125) | 3.9818 | 4.0374 | 4.1253 | 6.0684 | 6.0901 | 6.1201 |
| (0.062, 0.083, −0.375) | 3.9676 | 4.0560 | 4.1294 | 6.0687 | 6.0908 | 6.1366 |
| (0, 0.167, −0.25) | 4.0054 | 4.0565 | 4.1511 | 6.1075 | 6.1367 | 6.1582 |
| (0.125, 0.333, −0.25) | 3.8870 | 4.0626 | 4.1511 | 6.2972 | 6.3746 | 6.4650 |
| (0.125, 0.333, 0.5) | 3.8834 | 4.0668 | 4.1484 | 6.2785 | 6.3614 | 6.4879 |
| (0.125, 0.333, 0) | 3.8854 | 4.0669 | 4.1453 | 6.3160 | 6.3464 | 6.4634 |
| (0.062, −0.083, −0.25) | 3.9738 | 4.0751 | 4.1237 | 6.0785 | 6.0867 | 6.1263 |
| (0.062, −0.083, 0.5) | 3.9832 | 4.0579 | 4.1372 | 6.0788 | 6.0855 | 6.1405 |
| (0.062, −0.083, 0.25) | 3.9934 | 4.0461 | 4.1304 | 6.0790 | 6.0856 | 6.1266 |
| (0.125, 0.333, 0.25) | 3.8818 | 4.0714 | 4.1422 | 6.2978 | 6.3308 | 6.4866 |
| (0.5, 0.5, 0.25) | 3.4914 | 3.9347 | 4.0602 | 6.0852 | 6.1381 | 6.1739 |
| (0.5, 0.5, 0) | 3.4625 | 3.9394 | 4.0542 | 6.0853 | 6.1489 | 6.1722 |
| (0.125, −0.167, 0.5) | 3.9697 | 4.0493 | 4.1364 | 6.2395 | 6.2741 | 6.3055 |
| (0.5, 0.5, 0.5) | 3.5090 | 3.9305 | 4.0657 | 6.0857 | 6.1282 | 6.1756 |
| (0.125, −0.167, −0.25) | 3.9587 | 4.0597 | 4.1324 | 6.2208 | 6.2629 | 6.3058 |
| (0, 0.167, 0.25) | 3.9877 | 4.0942 | 4.1312 | 6.1053 | 6.1391 | 6.1460 |
| (0, 0.167, 0) | 3.9947 | 4.0851 | 4.1289 | 6.1063 | 6.1334 | 6.1468 |
| (0.125, −0.167, 0.25) | 3.9598 | 4.0691 | 4.1177 | 6.2319 | 6.2720 | 6.3044 |
| (0.125, 0.167, −0.25) | 3.9358 | 4.0223 | 4.1132 | 6.2298 | 6.2552 | 6.3064 |
| (0.5, 0.333, 0) | 3.4984 | 3.9365 | 4.0361 | 6.1114 | 6.1815 | 6.2284 |
| (0.5, 0.333, −0.25) | 3.5273 | 3.9305 | 4.0418 | 6.1134 | 6.1776 | 6.2173 |
| (0.125, −0.167, 0) | 3.9500 | 4.0841 | 4.1077 | 6.2180 | 6.2547 | 6.3058 |
| (0.5, 0.333, 0.25) | 3.5120 | 3.9345 | 4.0431 | 6.1162 | 6.1820 | 6.2229 |
| (0.125, 0, 0.5) | 3.9410 | 4.0364 | 4.1058 | 6.1828 | 6.1956 | 6.2083 |
| (0.125, 0, −0.25) | 3.9339 | 4.0388 | 4.1057 | 6.1826 | 6.1889 | 6.2069 |
| (0.125, 0.167, 0) | 3.9461 | 4.0170 | 4.1045 | 6.2136 | 6.2445 | 6.3093 |
| (0.5, 0.333, 0.5) | 3.5316 | 3.9291 | 4.0483 | 6.1189 | 6.1770 | 6.2111 |
| (0.125, 0.167, 0.5) | 3.9237 | 4.0495 | 4.0987 | 6.2164 | 6.2552 | 6.3061 |
| (0.125, 0, 0.25) | 3.9539 | 4.0232 | 4.0982 | 6.1674 | 6.1889 | 6.2084 |
| (0.125, 0, 0) | 3.9450 | 4.0277 | 4.0980 | 6.1627 | 6.1861 | 6.2071 |
| (0.375, 0.5, 0.5) | 3.5476 | 3.9539 | 4.0694 | 6.1290 | 6.2173 | 6.2473 |
| (0.375, 0.333, 0.25) | 3.5213 | 3.9822 | 4.0930 | 6.1668 | 6.2179 | 6.2456 |
| (0.375, 0.333, 0.5) | 3.5337 | 3.9825 | 4.0911 | 6.1547 | 6.2187 | 6.2469 |
| (0.375, 0.5, −0.25) | 3.5392 | 3.9593 | 4.0610 | 6.1319 | 6.2190 | 6.2510 |
| (0.25, 0.5, 0.25) | 3.5722 | 4.0018 | 4.0901 | 6.3354 | 6.3918 | 6.4335 |
| (0.25, 0.5, 0) | 3.5840 | 4.0013 | 4.0892 | 6.3526 | 6.3842 | 6.4306 |
| (0.125, 0.167, 0.25) | 3.9309 | 4.0521 | 4.0851 | 6.2069 | 6.2381 | 6.3070 |
| (0.375, 0.5, 0.25) | 3.5438 | 3.9537 | 4.0690 | 6.1373 | 6.2154 | 6.2443 |
| (0.25, 0.5, 0.5) | 3.5905 | 4.0088 | 4.0844 | 6.3062 | 6.3927 | 6.4612 |
| (0.375, 0.333, 0) | 3.5207 | 3.9869 | 4.0842 | 6.1639 | 6.2290 | 6.2432 |
| (0.25, 0.5, −0.25) | 3.5991 | 4.0084 | 4.0834 | 6.3132 | 6.3930 | 6.4681 |
| (0.25, −0.333, 0) | 3.7343 | 4.0127 | 4.0827 | 6.3131 | 6.4236 | 6.4754 |
| (0.375, 0.333, −0.25) | 3.5321 | 3.9873 | 4.0822 | 6.1534 | 6.2268 | 6.2430 |
| (0.375, 0.5, 0) | 3.5354 | 3.9592 | 4.0606 | 6.1399 | 6.2231 | 6.2422 |
| (0.25, −0.333, −0.25) | 3.7505 | 4.0147 | 4.0815 | 6.2975 | 6.4348 | 6.4927 |
| (0.25, 0.333, 0) | 3.7079 | 3.9791 | 4.0798 | 6.3486 | 6.4095 | 6.4663 |
| (0.25, −0.333, 0.25) | 3.7335 | 4.0191 | 4.0793 | 6.3454 | 6.4078 | 6.4898 |
| (0.375, 0.167, 0.25) | 3.5537 | 3.9971 | 4.0788 | 6.1583 | 6.1778 | 6.2838 |
| (0.375, 0.167, −0.25) | 3.5488 | 4.0040 | 4.0672 | 6.1442 | 6.1856 | 6.2730 |
| (0.25, −0.333, 0.5) | 3.7497 | 4.0215 | 4.0778 | 6.3240 | 6.4192 | 6.4978 |
| (0.25, 0.333, 0.25) | 3.7013 | 3.9834 | 4.0773 | 6.3144 | 6.4101 | 6.4632 |
| (0.375, 0.167, 0.5) | 3.5531 | 4.0005 | 4.0756 | 6.1536 | 6.1699 | 6.2905 |
| (0.25, 0.333, −0.25) | 3.7090 | 3.9879 | 4.0733 | 6.3279 | 6.4350 | 6.4874 |
| (0.375, 0.167, 0) | 3.5509 | 4.0002 | 4.0708 | 6.1497 | 6.1933 | 6.2681 |
| (0.25, 0.333, 0.5) | 3.7026 | 3.9928 | 4.0701 | 6.3031 | 6.4307 | 6.4593 |
| (0.375, 0, −0.25) | 3.6105 | 3.9957 | 4.0312 | 6.1531 | 6.1862 | 6.3055 |
| (0.375, 0, 0) | 3.5872 | 3.9895 | 4.0349 | 6.1556 | 6.1894 | 6.2978 |
| (0.25, −0.167, −0.25) | 3.8250 | 3.9978 | 4.0660 | 6.3291 | 6.4470 | 6.4912 |
| (0.375, −0.333, −0.25) | 3.6089 | 3.9394 | 4.0240 | 6.1570 | 6.2269 | 6.2767 |
| (0.25, 0.167, 0) | 3.7935 | 3.9701 | 4.0645 | 6.3420 | 6.4113 | 6.4804 |
| (0.375, 0, 0.5) | 3.6255 | 3.9981 | 4.0338 | 6.1581 | 6.1736 | 6.3391 |
| (0.375, −0.333, 0.5) | 3.6078 | 3.9381 | 4.0292 | 6.1583 | 6.2368 | 6.2662 |
| (0.375, 0, 0.25) | 3.6156 | 3.9918 | 4.0375 | 6.1606 | 6.1764 | 6.3277 |
| (0.25, −0.167, 0) | 3.8055 | 4.0064 | 4.0590 | 6.3135 | 6.4154 | 6.5160 |
| (0.375, −0.333, 0) | 3.6048 | 3.9379 | 4.0209 | 6.1636 | 6.2233 | 6.2660 |
| (0.25, 0.167, −0.25) | 3.7846 | 3.9871 | 4.0573 | 6.3562 | 6.4308 | 6.4844 |
| (0.25, −0.167, 0.5) | 3.8315 | 4.0075 | 4.0565 | 6.3701 | 6.4432 | 6.4769 |
| (0.25, 0.167, 0.25) | 3.7923 | 3.9818 | 4.0554 | 6.3163 | 6.3864 | 6.5128 |
| (0.375, −0.333, 0.25) | 3.6030 | 3.9365 | 4.0262 | 6.1678 | 6.2229 | 6.2651 |
| (0.5, 0.167, 0) | 3.5644 | 3.9425 | 4.0032 | 6.1694 | 6.2336 | 6.3161 |
| (0.25, 0, −0.25) | 3.8173 | 3.9938 | 4.0508 | 6.3607 | 6.4163 | 6.4708 |
| (0.25, 0, 0) | 3.8147 | 3.9878 | 4.0500 | 6.3273 | 6.3862 | 6.5120 |
| (0.5, 0.167, −0.25) | 3.5648 | 3.9409 | 4.0075 | 6.1770 | 6.2302 | 6.3129 |
| (0.25, −0.167, 0.25) | 3.8127 | 4.0212 | 4.0444 | 6.3410 | 6.4249 | 6.5149 |
| (0.25, 0.167, 0.5) | 3.7837 | 4.0033 | 4.0434 | 6.3274 | 6.4020 | 6.5265 |
| (0.25, 0, 0.25) | 3.8284 | 3.9925 | 4.0406 | 6.3276 | 6.3748 | 6.5315 |
| (0.25, 0, 0.5) | 3.8301 | 3.9997 | 4.0404 | 6.3628 | 6.3985 | 6.4811 |
| (0.375, −0.167, −0.25) | 3.6451 | 3.9581 | 4.0116 | 6.1870 | 6.2411 | 6.2845 |
| (0.5, 0.167, 0.25) | 3.5343 | 3.9439 | 4.0098 | 6.1884 | 6.2491 | 6.2924 |
| (0.375, −0.167, 0.5) | 3.6516 | 3.9643 | 4.0106 | 6.1920 | 6.2259 | 6.3179 |
| (0.375, −0.167, 0) | 3.6190 | 3.9560 | 4.0096 | 6.1927 | 6.2372 | 6.2686 |
| (0.5, 0, 0) | 3.5582 | 3.9500 | 3.9939 | 6.1960 | 6.2433 | 6.3046 |
| (0.5, 0.167, 0.5) | 3.5376 | 3.9427 | 4.0137 | 6.1994 | 6.2462 | 6.2882 |
| (0.375, −0.167, 0.25) | 3.6340 | 3.9623 | 4.0086 | 6.2046 | 6.2131 | 6.2992 |
| (0.5, 0, 0.25) | 3.5435 | 3.9513 | 3.9985 | 6.2139 | 6.2501 | 6.2947 |
| (0.5, 0, 0.5) | 3.5260 | 3.9529 | 4.0027 | 6.2367 | 6.2713 | 6.2781 |

BoltzTraP2 returned 4.2373 eV for the valence band's top and 5.9847 eV for the conduction band's bottom. Their difference is a gap of 1.747 eV, against 1.772 eV in the run that relaxed the cell, which had rVV10 and other settings. A semilocal gap is too narrow, and a hybrid functional widens it by mixing in exact exchange. In separate runs in our DFT code, the dielectric-dependent hybrid of r²SCAN made this state's gap 0.698 eV wider than r²SCAN did, so for transport the two sides were moved that much further apart. That matters only for carriers that heat excites across it, and leaves the masses as they are.

A series can swing between its points, so 40 further k-points beside the edges were calculated and kept out of the fit:

| k | V1 calculated | V1 fitted | C1 calculated | C1 fitted |
| --- | --- | --- | --- | --- |
| (0.004, −0.012, −0.011) | 4.1270 | 4.1270 | 5.9857 | 5.9857 |
| (−0.02, −0.009, 0.028) | 4.1265 | 4.1264 | 5.9900 | 5.9910 |
| (−0.012, 0.032, −0.071) | 4.1281 | 4.1282 | 5.9911 | 5.9916 |
| (−0.051, 0.059, 0.057) | 4.1183 | 4.1187 | 6.0429 | 6.0417 |
| (0.004, −0.012, 0.239) | 4.1321 | 4.1323 | 5.9857 | 5.9856 |
| (−0.02, −0.009, 0.278) | 4.1324 | 4.1323 | 5.9905 | 5.9903 |
| (−0.012, 0.032, 0.179) | 4.1264 | 4.1258 | 5.9913 | 5.9922 |
| (−0.051, 0.059, 0.307) | 4.1274 | 4.1272 | 6.0430 | 6.0440 |
| (0.004, −0.012, 0.489) | 4.1360 | 4.1360 | 5.9854 | 5.9856 |
| (−0.02, −0.009, −0.472) | 4.1345 | 4.1344 | 5.9901 | 5.9907 |
| (−0.012, 0.032, 0.429) | 4.1347 | 4.1348 | 5.9910 | 5.9913 |
| (−0.051, 0.059, −0.443) | 4.1359 | 4.1359 | 6.0433 | 6.0438 |
| (0.004, 0.322, 0.489) | 4.2035 | 4.2033 | 6.2485 | 6.2483 |
| (−0.02, 0.325, −0.472) | 4.2067 | 4.2068 | 6.2536 | 6.2521 |
| (−0.012, 0.365, 0.429) | 4.2181 | 4.2185 | 6.2755 | 6.2772 |
| (−0.051, 0.392, −0.443) | 4.2197 | 4.2202 | 6.2911 | 6.2891 |
| (0.004, 0.322, −0.261) | 4.1972 | 4.1973 | 6.2539 | 6.2529 |
| (−0.02, 0.325, −0.222) | 4.1966 | 4.1965 | 6.2585 | 6.2589 |
| (−0.012, 0.365, −0.321) | 4.2142 | 4.2141 | 6.2733 | 6.2740 |
| (−0.051, 0.392, −0.193) | 4.2109 | 4.2113 | 6.2902 | 6.2925 |
| (0.004, 0.488, −0.011) | 4.2277 | 4.2276 | 6.2856 | 6.2856 |
| (−0.02, 0.491, 0.028) | 4.2272 | 4.2273 | 6.2874 | 6.2879 |
| (−0.012, −0.468, −0.071) | 4.2261 | 4.2263 | 6.2867 | 6.2874 |
| (−0.051, −0.441, 0.057) | 4.2140 | 4.2148 | 6.2936 | 6.2946 |
| (0.004, 0.488, 0.239) | 4.2323 | 4.2325 | 6.2947 | 6.2949 |
| (−0.02, 0.491, 0.278) | 4.2333 | 4.2336 | 6.2998 | 6.2996 |
| (−0.012, −0.468, 0.179) | 4.2289 | 4.2288 | 6.2894 | 6.2894 |
| (−0.051, −0.441, 0.307) | 4.2204 | 4.2213 | 6.2993 | 6.2977 |
| (0.004, 0.488, 0.489) | 4.2371 | 4.2372 | 6.3145 | 6.3143 |
| (−0.02, 0.491, −0.472) | 4.2360 | 4.2362 | 6.3137 | 6.3130 |
| (−0.012, −0.468, 0.429) | 4.2350 | 4.2351 | 6.3076 | 6.3085 |
| (−0.051, −0.441, −0.443) | 4.2210 | 4.2225 | 6.3077 | 6.3038 |
| (−0.496, 0.488, −0.011) | 4.0541 | 4.0540 | 6.0859 | 6.0854 |
| (0.48, 0.491, 0.028) | 4.0558 | 4.0552 | 6.0860 | 6.0857 |
| (0.488, −0.468, −0.071) | 4.0534 | 4.0529 | 6.0870 | 6.0861 |
| (0.449, −0.441, 0.057) | 4.0512 | 4.0463 | 6.0937 | 6.0925 |
| (−0.496, 0.488, 0.239) | 4.0596 | 4.0595 | 6.0857 | 6.0853 |
| (0.48, 0.491, 0.278) | 4.0632 | 4.0625 | 6.0847 | 6.0858 |
| (0.488, −0.468, 0.179) | 4.0567 | 4.0562 | 6.0860 | 6.0860 |
| (0.449, −0.441, 0.307) | 4.0596 | 4.0545 | 6.0920 | 6.0914 |

Over all the bands, weighted by how near each level is to its edge, the root mean square miss is 1.9 meV. The series doesn't overshoot the calculated edges.

### Valleys and band edges

A valley is a minimum of a band's distance from the gap. Minima with a barrier of under 15 meV between them count as one valley, which is placed at a point of symmetry if it holds one, and its depth is that of its lowest point. These lie within 0.3 eV of their edge. Copies are those that symmetry makes, less any that are joined in that way, and more copies or bands hold more carriers at the same energy.

| Carriers | k | Depth (eV) | Copies | Bands |
| --- | --- | --- | --- | --- |
| holes | (0, 0.5, 0.5) | 0.000 | 1 | 1 |
| holes | (0, 0.5, 0) | 0.069 | 1 | 1 |
| holes | (0, 0, 0) | 0.230 | 1 | 1 |
| holes | (0, 0, 0) | 0.261 | 1 | 1 |
| electrons | (0, 0, 0) | 0.000 | 1 | 1 |
| electrons | (0, 0, 0.5) | 0.003 | 1 | 1 |
| electrons | (0, 0, 0) | 0.090 | 1 | 1 |
| electrons | (0.5, 0.5, 0) | 0.100 | 1 | 1 |
| electrons | (0.5, 0.5, 0.5) | 0.144 | 1 | 1 |
| electrons | (0, 0, 0) | 0.161 | 1 | 1 |
| electrons | (0.389, 0.104, 0.5) | 0.172 | 2 | 1 |
| electrons | (0.5, 0.5, 0) | 0.188 | 1 | 1 |
| electrons | (0.5, 0.5, 0) | 0.213 | 1 | 1 |

The highest valence band is 0.24 eV wide among the calculated points, and the lowest conduction band 0.39 eV.

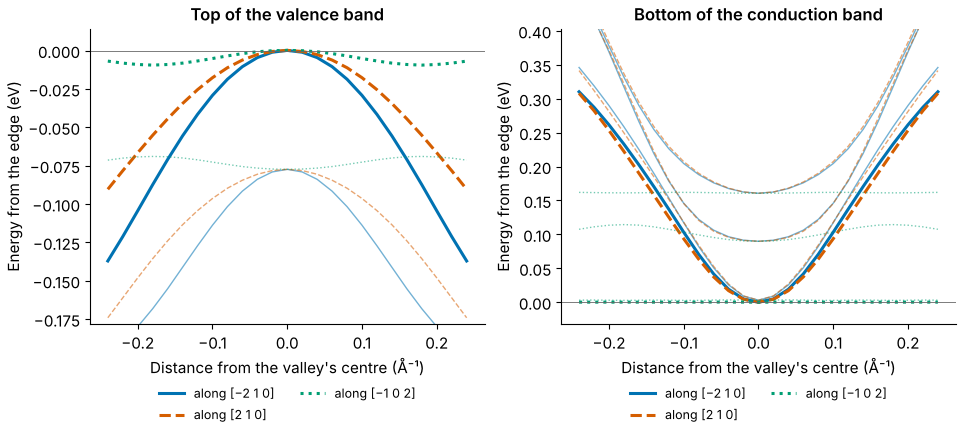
The interpolated bands of SbWS4F (S2) near each edge, in r²SCAN, along the three principal axes of that side's conductivity. Thick lines are the band at the edge, and thin ones any of the next three that come into view. The two panels have their own scales.

The band at the holes' edge, in eV from that edge, through k = (0, 0.5, 0.5):

| Distance (Å⁻¹) | Along [−2 1 0] | Along [2 1 0] | Along [−1 0 2] |
| --- | --- | --- | --- |
| −0.24 | −0.1371 | −0.0904 | −0.0069 |
| −0.22 | −0.1212 | −0.0783 | −0.0082 |
| −0.20 | −0.1044 | −0.0666 | −0.0091 |
| −0.18 | −0.0874 | −0.0552 | −0.0095 |
| −0.16 | −0.0710 | −0.0445 | −0.0091 |
| −0.14 | −0.0556 | −0.0345 | −0.0082 |
| −0.12 | −0.0416 | −0.0255 | −0.0068 |
| −0.10 | −0.0292 | −0.0177 | −0.0052 |
| −0.08 | −0.0187 | −0.0112 | −0.0035 |
| −0.06 | −0.0105 | −0.0062 | −0.0020 |
| −0.04 | −0.0046 | −0.0026 | −0.0008 |
| −0.02 | −0.0011 | −0.0006 | −0.0001 |
| 0.00 | 0.0001 | 0.0001 | 0.0001 |
| 0.02 | −0.0011 | −0.0006 | −0.0001 |
| 0.04 | −0.0046 | −0.0026 | −0.0008 |
| 0.06 | −0.0105 | −0.0062 | −0.0020 |
| 0.08 | −0.0187 | −0.0112 | −0.0035 |
| 0.10 | −0.0292 | −0.0177 | −0.0052 |
| 0.12 | −0.0416 | −0.0255 | −0.0068 |
| 0.14 | −0.0556 | −0.0345 | −0.0082 |
| 0.16 | −0.0710 | −0.0445 | −0.0091 |
| 0.18 | −0.0874 | −0.0552 | −0.0095 |
| 0.20 | −0.1044 | −0.0666 | −0.0091 |
| 0.22 | −0.1212 | −0.0783 | −0.0082 |
| 0.24 | −0.1371 | −0.0904 | −0.0069 |

Its rise is its mean move away from the gap at ±0.04 Å⁻¹, and a parabola has m/mₑ = 3.81 eV Å² × k² over that rise. These masses are the fitted series' at this one point, and the next section's average over all the warm carriers. A rise that is smaller than the fit's miss of 1.9 meV gives only a rough one.

| Along | Rise (meV) | Mass (mₑ) |
| --- | --- | --- |
| [−2 1 0] | 4.70 | 1.3 |
| [2 1 0] | 2.70 | 2.3 |
| [−1 0 2] | 0.90 | 6.8 |

The band at the electrons' edge, in eV from that edge, through k = (0, 0, 0):

| Distance (Å⁻¹) | Along [−2 1 0] | Along [2 1 0] | Along [−1 0 2] |
| --- | --- | --- | --- |
| −0.24 | 0.3102 | 0.3079 | 0.0001 |
| −0.22 | 0.2874 | 0.2823 | 0.0001 |
| −0.20 | 0.2615 | 0.2532 | 0.0001 |
| −0.18 | 0.2330 | 0.2222 | 0.0001 |
| −0.16 | 0.2026 | 0.1902 | 0.0001 |
| −0.14 | 0.1705 | 0.1579 | 0.0001 |
| −0.12 | 0.1371 | 0.1254 | 0.0001 |
| −0.10 | 0.1032 | 0.0935 | 0.0001 |
| −0.08 | 0.0706 | 0.0635 | 0.0001 |
| −0.06 | 0.0417 | 0.0373 | 0.0002 |
| −0.04 | 0.0191 | 0.0170 | 0.0002 |
| −0.02 | 0.0048 | 0.0043 | 0.0001 |
| 0.00 | 0.0000 | 0.0000 | 0.0000 |
| 0.02 | 0.0048 | 0.0043 | 0.0001 |
| 0.04 | 0.0191 | 0.0170 | 0.0002 |
| 0.06 | 0.0417 | 0.0373 | 0.0002 |
| 0.08 | 0.0706 | 0.0635 | 0.0001 |
| 0.10 | 0.1032 | 0.0935 | 0.0001 |
| 0.12 | 0.1371 | 0.1254 | 0.0001 |
| 0.14 | 0.1705 | 0.1579 | 0.0001 |
| 0.16 | 0.2026 | 0.1902 | 0.0001 |
| 0.18 | 0.2330 | 0.2222 | 0.0001 |
| 0.20 | 0.2615 | 0.2532 | 0.0001 |
| 0.22 | 0.2874 | 0.2823 | 0.0001 |
| 0.24 | 0.3102 | 0.3079 | 0.0001 |

Its rises and masses are found in the same way.

| Along | Rise (meV) | Mass (mₑ) |
| --- | --- | --- |
| [−2 1 0] | 19.10 | 0.32 |
| [2 1 0] | 17.00 | 0.36 |
| [−1 0 2] | 0.20 | flat |

### Effective masses

The mass that counts for conduction averages over every valley and band that the carriers occupy. With one time τ between collisions, σ = ne²τ/m, so the calculated σ/τ and n give the tensor 1/m without any knowledge of τ.

For holes at 300 K, BoltzTraP2 returned these densities and conductivities, with σ/τ in 10¹⁶ S/(m s):

| Fermi level into the band (eV) | Holes per cm³ | xx | xy | xz | yy | yz | zz |
| --- | --- | --- | --- | --- | --- | --- | --- |
| −0.230 | 1.35×10¹⁶ | 0.0204 | −0.0043 | −0.0004 | 0.0198 | 0.0003 | 0.0013 |
| −0.210 | 2.92×10¹⁶ | 0.0442 | −0.0094 | −0.0008 | 0.0428 | 0.0007 | 0.0028 |
| −0.190 | 6.33×10¹⁶ | 0.0957 | −0.0203 | −0.0018 | 0.0928 | 0.0015 | 0.0061 |
| −0.170 | 1.37×10¹⁷ | 0.2074 | −0.0439 | −0.0038 | 0.2010 | 0.0032 | 0.0132 |
| −0.150 | 2.97×10¹⁷ | 0.4492 | −0.0951 | −0.0083 | 0.4354 | 0.0069 | 0.0286 |
| −0.130 | 6.43×10¹⁷ | 0.9722 | −0.2059 | −0.0179 | 0.9423 | 0.0149 | 0.0618 |
| −0.110 | 1.39×10¹⁸ | 2.1008 | −0.4447 | −0.0387 | 2.0350 | 0.0322 | 0.1335 |
| −0.090 | 2.99×10¹⁸ | 4.5233 | −0.9566 | −0.0832 | 4.3767 | 0.0696 | 0.2870 |
| −0.070 | 6.41×10¹⁸ | 9.6658 | −2.0400 | −0.1775 | 9.3299 | 0.1497 | 0.6115 |
| −0.050 | 1.35×10¹⁹ | 20.3375 | −4.2741 | −0.3728 | 19.5314 | 0.3193 | 1.2797 |
| −0.030 | 2.77×10¹⁹ | 41.5371 | −8.6549 | −0.7594 | 39.4796 | 0.6689 | 2.5903 |
| −0.010 | 5.44×10¹⁹ | 80.5886 | −16.5235 | −1.4740 | 75.0778 | 1.3534 | 4.9718 |
| +0.010 | 9.98×10¹⁹ | 145.0690 | −28.9401 | −2.6876 | 130.4340 | 2.5798 | 8.9176 |

Between those rows, the 1.0×10¹⁷ holes per cm³ of a net doping of 10¹⁷ have this σ/τ, in the same unit:

```
    0.1512    -0.0320    -0.0028
   -0.0320     0.1466     0.0023
   -0.0028     0.0023     0.0096
```

Dividing by ne²/mₑ = 0.2818, also in that unit, gives 1/m in 1/mₑ:

```
    0.537    -0.114    -0.010
   -0.114     0.520     0.008
   -0.010     0.008     0.034
```

Its principal masses are 1.6 along [2 −1 0], 2.4 along [2 1 0] and 30 along [−1 0 2]. The conductivity mass of grains side by side is their harmonic mean, 2.75 mₑ. The Fermi level lies 0.178 eV from the edge, inside the gap, where one parabolic band of free electrons would hold 2.55×10¹⁶ per cm³. The density-of-states mass is therefore (1.00×10¹⁷/2.55×10¹⁶)^(2/3) = 2.49 mₑ.

With four different tenths of the k-points left out of the fit, though never the two at the edges, the conductivity mass is 2.739, 2.759, 2.750 and 2.765. Its largest change, 0.015 mₑ, is taken as the error from the sampling.

For electrons at 300 K, BoltzTraP2 returned these densities and conductivities, with σ/τ in 10¹⁶ S/(m s):

| Fermi level into the band (eV) | Electrons per cm³ | xx | xy | xz | yy | yz | zz |
| --- | --- | --- | --- | --- | --- | --- | --- |
| −0.215 | 1.00×10¹⁶ | 0.0773 | −0.0016 | 0.0001 | 0.0775 | −0.0001 | 0.0002 |
| −0.195 | 2.17×10¹⁶ | 0.1675 | −0.0036 | 0.0002 | 0.1679 | −0.0003 | 0.0004 |
| −0.175 | 4.71×10¹⁶ | 0.3630 | −0.0077 | 0.0004 | 0.3639 | −0.0007 | 0.0009 |
| −0.155 | 1.02×10¹⁷ | 0.7863 | −0.0167 | 0.0009 | 0.7884 | −0.0014 | 0.0019 |
| −0.135 | 2.21×10¹⁷ | 1.7021 | −0.0361 | 0.0020 | 1.7066 | −0.0031 | 0.0041 |
| −0.115 | 4.77×10¹⁷ | 3.6784 | −0.0781 | 0.0043 | 3.6886 | −0.0067 | 0.0088 |
| −0.095 | 1.03×10¹⁸ | 7.9219 | −0.1683 | 0.0092 | 7.9452 | −0.0144 | 0.0191 |
| −0.075 | 2.20×10¹⁸ | 16.9368 | −0.3602 | 0.0197 | 16.9922 | −0.0308 | 0.0411 |
| −0.055 | 4.66×10¹⁸ | 35.6692 | −0.7604 | 0.0411 | 35.8101 | −0.0651 | 0.0883 |
| −0.035 | 9.61×10¹⁸ | 72.9492 | −1.5639 | 0.0829 | 73.3269 | −0.1344 | 0.1876 |
| −0.015 | 1.90×10¹⁹ | 141.6800 | −3.0783 | 0.1562 | 142.6690 | −0.2654 | 0.3928 |
| +0.005 | 3.51×10¹⁹ | 254.6730 | −5.7007 | 0.2643 | 256.8480 | −0.4904 | 0.8069 |
| +0.025 | 6.02×10¹⁹ | 417.1420 | −9.8821 | 0.3849 | 420.1580 | −0.8367 | 1.6267 |
| +0.045 | 9.69×10¹⁹ | 626.4650 | −16.2087 | 0.4582 | 625.5260 | −1.3226 | 3.2128 |

Between those rows, the 1.0×10¹⁷ electrons per cm³ of a net doping of 10¹⁷ have this σ/τ, in the same unit:

```
    0.7713    -0.0164     0.0009
   -0.0164     0.7733    -0.0014
    0.0009    -0.0014     0.0018
```

Dividing by ne²/mₑ = 0.2818, also in that unit, gives 1/m in 1/mₑ:

```
    2.737    -0.058     0.003
   -0.058     2.744    -0.005
    0.003    -0.005     0.007
```

Its principal masses are 0.36 along [−2 1 0], 0.37 along [2 1 0] and over 30 along [−1 0 2]. The conductivity mass of grains side by side is their harmonic mean, 0.547 mₑ. The Fermi level lies 0.156 eV from the edge, inside the gap, where one parabolic band of free electrons would hold 6.03×10¹⁶ per cm³. The density-of-states mass is therefore (1.00×10¹⁷/6.03×10¹⁶)^(2/3) = 1.40 mₑ.

With four different tenths of the k-points left out of the fit, though never the two at the edges, the conductivity mass is 0.5466, 0.5485, 0.5467 and 0.5517. Its largest change, 0.0050 mₑ, is taken as the error from the sampling. BoltzTraP2's four fits and sums, for both carriers, took 18 s on 4 CPUs (AMD EPYC).

Hotter carriers reach further from the edge, where a band is no longer a parabola and other valleys begin:

| Carriers | T (K) | Lightest | Middle | Heaviest | Conductivity mass | Density-of-states mass |
| --- | --- | --- | --- | --- | --- | --- |
| holes | 300 | 1.56 | 2.41 | 29.5 | 2.75 | 2.49 |
| holes | 600 | 2.47 | 4.00 | over 30 | 4.42 | 2.73 |
| holes | 900 | 3.43 | 5.59 | over 30 | 6.14 | 2.90 |
| electrons | 300 | 0.357 | 0.373 | over 30 | 0.547 | 1.40 |
| electrons | 600 | 0.547 | 0.651 | over 30 | 0.888 | 1.71 |
| electrons | 900 | 0.732 | 1.04 | over 30 | 1.28 | 2.10 |

### Polarons

A carrier in a polar crystal polarises the ions round it, and drags that cloud along. The coupling comes from the gap between the electronic permittivity ε∞ and the static one ε₀, which were calculated with the infrared response:

```
    9.076    -0.462     0.059
   -0.462     8.388     0.020
    0.059     0.020     4.376
```

```
   13.590    -0.961     0.056
   -0.961    11.739     0.352
    0.056     0.352     5.313
```

For long waves along x, y and z the longitudinal modes are the zeros of ε(ω), and each contributes a part of 1/ε∞ − 1/ε₀, here divided by three for the mean over the directions. The strongest are:

| Wave along | Energy (meV) | Frequency (THz) | Part of 1/ε∞ − 1/ε₀ |
| --- | --- | --- | --- |
| x | 31.5 | 7.61 | 0.0058 |
| z | 72.6 | 17.55 | 0.0023 |
| y | 6.4 | 1.54 | 0.0023 |
| z | 16.1 | 3.90 | 0.0017 |
| z | 64.9 | 15.69 | 0.0014 |
| z | 35.4 | 8.57 | 0.0014 |
| y | 35.7 | 8.64 | 0.0014 |
| z | 33.6 | 8.13 | 0.0012 |
| x | 58.9 | 14.24 | 0.0010 |
| x | 39.0 | 9.44 | 0.0009 |
| z | 17.4 | 4.20 | 0.0008 |
| y | 10.3 | 2.48 | 0.0008 |
| z | 38.9 | 9.40 | 0.0007 |
| y | 11.2 | 2.72 | 0.0006 |
| x | 24.6 | 5.95 | 0.0006 |
| y | 64.7 | 15.63 | 0.0005 |
| y | 12.0 | 2.91 | 0.0005 |
| x | 8.5 | 2.05 | 0.0005 |
| y | 4.7 | 1.14 | 0.0005 |
| z | 6.0 | 1.45 | 0.0004 |
| y | 28.3 | 6.85 | 0.0004 |
| y | 33.5 | 8.10 | 0.0004 |
| y | 16.0 | 3.87 | 0.0004 |
| x | 15.7 | 3.79 | 0.0004 |
| z | 44.7 | 10.82 | 0.0004 |
| y | 11.8 | 2.85 | 0.0004 |
| y | 19.5 | 4.72 | 0.0004 |
| y | 6.1 | 1.47 | 0.0004 |
| x | 33.3 | 8.06 | 0.0003 |
| y | 13.2 | 3.20 | 0.0003 |

All of them add up to 0.0370. They are replaced by the one phonon that a slow carrier would absorb as often, which is 20.1 meV at 300 K.

For holes, with their conductivity mass at 300 K, Fröhlich's coupling is α = (1/ε∞ − 1/ε₀) √(m Ry/ħω) = 0.0370 × √(2.75 × 13.606/0.0201) = 1.60. Feynman's model ties the carrier by a spring to a second particle that stands for the cloud, and chooses its two frequencies v and w, in units of ω, to make the energy least. At 0 K they are 3.19 and 2.79, which binds the polaron by 32.7 meV. At 300 K the free energy is least for 9.38 and 8.07. The length √(ħ/mω) is 11.8 Å, so the radius is 11.8 × √(3v/(2(v² − w²))) = 9.2 Å. That is only a few atoms, so the continuum is marginal. The mass rises by a factor of about (v/w)² = 1.35, and Hellwarth and Biaggio's formula gives a mobility of 6.9 cm²/(V s).

For electrons, with their conductivity mass at 300 K, Fröhlich's coupling is α = (1/ε∞ − 1/ε₀) √(m Ry/ħω) = 0.0370 × √(0.547 × 13.606/0.0201) = 0.71. Feynman's model ties the carrier by a spring to a second particle that stands for the cloud, and chooses its two frequencies v and w, in units of ω, to make the energy least. At 0 K they are 3.08 and 2.91, which binds the polaron by 14.4 meV. At 300 K the free energy is least for 8.92 and 8.36. The length √(ħ/mω) is 26.4 Å, so the radius is 26.4 × √(3v/(2(v² − w²))) = 31 Å. That spans many atoms, so the continuum applies. The mass rises by a factor of about (v/w)² = 1.14, and Hellwarth and Biaggio's formula gives a mobility of 91 cm²/(V s).

| Carriers | T (K) | Phonon (meV) | α | v | w | Radius (Å) | Mobility (cm²/(V s)) |
| --- | --- | --- | --- | --- | --- | --- | --- |
| holes | 300 | 20.1 | 1.60 | 9.38 | 8.07 | 9.2 | 6.9 |
| holes | 600 | 20.3 | 1.59 | 17.69 | 15.90 | 7.8 | 4.7 |
| holes | 900 | 20.2 | 1.59 | 26.21 | 24.03 | 7.0 | 3.9 |
| electrons | 300 | 20.1 | 0.71 | 8.92 | 8.36 | 31 | 91 |
| electrons | 600 | 20.3 | 0.71 | 17.07 | 16.30 | 26 | 60 |
| electrons | 900 | 20.2 | 0.71 | 25.47 | 24.52 | 24 | 48 |

The model takes one round, parabolic band, with its mass at 300 K in every row, and one phonon, and leaves out the short-range pull of the lattice, which can trap a carrier even where the radius is large. Unlike the Boltzmann solver below, it allows for a collision that only deflects a carrier slightly, and doesn't follow hot carriers into other parts of the bands.

### Deformation potentials

A sound wave scatters a carrier by moving its level. So the cell was stretched and sheared by 1% in each of the six ways, which takes 6 distinct runs, and every level was followed on a 4×3×3 mesh, without spin–orbit coupling. The atoms shift with each strain, as they would in a sound wave, by the linear response of the potential PET-MAD, at most 0.043 Å here. Without rVV10 the cell isn't quite at rest, so a strain can lower the energy. A periodic cell has no vacuum to measure from, so levels are measured from the mean electrostatic potential at the atoms' cores. The table has the highest valence and lowest conduction levels on that mesh.

For the unstrained cell VASP printed:

```
       N       E                     dE             d eps       ncg     rms          rms(c)
DAV:   1    -0.723093664665E+03   -0.72309E+03   -0.10447E+01 13072   0.162E+01    0.694E+01
DAV:   2    -0.723099660918E+03   -0.59963E-02   -0.10718E+00 15640   0.831E+00    0.451E+01
DAV:   3    -0.723123404782E+03   -0.23744E-01   -0.52401E-01 15896   0.765E+00    0.458E+00
DAV:   4    -0.723101374033E+03    0.22031E-01   -0.18982E-01 16048   0.348E+00    0.811E-01
DAV:   5    -0.723097432549E+03    0.39415E-02   -0.69479E-02 15736   0.157E+00    0.536E-01
DAV:   6    -0.723097413970E+03    0.18579E-04   -0.90161E-03 14232   0.364E-01    0.298E-01
DAV:   7    -0.723097380650E+03    0.33320E-04   -0.11785E-03 11864   0.243E-01    0.165E-01
DAV:   8    -0.723097305940E+03    0.74710E-04   -0.29679E-04  7160   0.163E-01    0.580E-02
DAV:   9    -0.723097312812E+03   -0.68717E-05   -0.12067E-04  6560   0.179E-01    0.321E-02
DAV:  10    -0.723097305599E+03    0.72127E-05   -0.89979E-05  6552   0.133E-01    0.163E-02
DAV:  11    -0.723097307716E+03   -0.21170E-05   -0.85238E-05  6536   0.148E-01    0.458E-03
DAV:  12    -0.723097315661E+03   -0.79447E-05   -0.70460E-05  6536   0.122E-01
   1 F= -.72309732E+03 E0= -.72309732E+03  d E =-.104046E-60
```

Its potentials at the cores, in eV, are F −118.3244, F −118.1776, F −118.3137, F −118.3140, F −118.1654, F −118.3149, S −140.9535, S −139.8452, S −140.2924, S −141.0342, S −139.8351, S −139.8293, S −140.2939, S −140.8337, S −140.5036, S −140.4776, S −140.4469, S −140.4793, S −140.4459, S −140.4458, S −141.0275, S −140.8451, S −139.8432, S −140.9515, S −140.4692, S −140.4457, S −140.4442, S −140.5040, S −140.4458, S −140.4705, Sb −88.7936, Sb −88.2546, Sb −88.2585, Sb −88.3803, Sb −88.3744, Sb −88.7897, W −99.9797, W −99.9912, W −99.9827, W −100.0011, W −99.9803 and W −100.0020. A shift in the table is the change in a level less the change in their mean.

| Strain | Energy change (meV) | Core potential (eV) | Valence top (eV) | Conduction bottom (eV) | Top's shift (meV) | Bottom's shift (meV) |
| --- | --- | --- | --- | --- | --- | --- |
| none | 0.0 | −124.0848 | 4.2049 | 5.9815 | 0.0 | 0.0 |
| +xx | −26.6 | −124.1872 | 4.1099 | 5.8055 | +7.4 | −73.6 |
| +yy | −26.5 | −124.1864 | 4.1050 | 5.7988 | +1.7 | −81.1 |
| +zz | −54.0 | −124.1849 | 4.0951 | 5.8853 | −9.7 | +3.9 |
| +yz | 1.1 | −124.0854 | 4.2011 | 5.9837 | −3.2 | +2.8 |
| +xz | 3.9 | −124.0854 | 4.2029 | 5.9816 | −1.4 | +0.7 |
| +xy | 12.9 | −124.0857 | 4.2052 | 5.9804 | +1.2 | −0.2 |

A deformation potential is the size of a level's shift over the strain. AMSET takes each level's own. To sum them up, each level counts by exp(−ΔE/30 meV), where ΔE is its distance from the edge. These levels have 96% of the weight at the holes' edge, with their potentials in eV:

| Level | k | ΔE (meV) | Weight | xx | yy | zz | yz | xz | xy |
| --- | --- | --- | --- | --- | --- | --- | --- | --- | --- |
| V1 | (0, 0.333, −0.333) | 0 | 0.161 | 0.74 | 0.17 | 0.97 | 0.32 | 0.14 | 0.12 |
| V1 | (0, −0.333, 0.333) | 0 | 0.161 | 0.74 | 0.17 | 0.97 | 0.32 | 0.14 | 0.12 |
| V1 | (0, 0.333, 0.333) | 1 | 0.156 | 0.61 | 0.13 | 0.99 | 0.42 | 0.19 | 0.11 |
| V1 | (0, −0.333, −0.333) | 1 | 0.156 | 0.61 | 0.13 | 0.99 | 0.42 | 0.19 | 0.11 |
| V1 | (0, 0.333, 0) | 14 | 0.100 | 0.51 | 0.03 | 0.82 | 0.48 | 0.20 | 0.10 |
| V1 | (0, −0.333, 0) | 14 | 0.100 | 0.51 | 0.03 | 0.82 | 0.48 | 0.20 | 0.10 |
| V2 | (0, 0.333, 0) | 67 | 0.017 | 0.99 | 0.20 | 0.41 | 0.42 | 0.25 | 0.22 |
| V2 | (0, −0.333, 0) | 67 | 0.017 | 0.99 | 0.20 | 0.41 | 0.42 | 0.25 | 0.22 |
| V1 | (0, 0, 0.333) | 72 | 0.014 | 3.51 | 2.54 | 1.44 | 0.02 | 0.10 | 0.14 |
| V1 | (0, 0, −0.333) | 72 | 0.014 | 3.51 | 2.54 | 1.44 | 0.02 | 0.10 | 0.14 |
| V1 | (0, 0, 0) | 79 | 0.012 | 3.30 | 2.17 | 1.22 | 0.06 | 0.08 | 0.18 |
| V2 | (0, 0.333, 0.333) | 80 | 0.011 | 0.82 | 0.39 | 0.23 | 0.45 | 0.26 | 0.21 |
| V2 | (0, −0.333, −0.333) | 80 | 0.011 | 0.82 | 0.39 | 0.23 | 0.45 | 0.26 | 0.21 |
| V2 | (0, 0.333, −0.333) | 81 | 0.011 | 0.76 | 0.40 | 0.26 | 0.53 | 0.29 | 0.21 |
| V2 | (0, −0.333, 0.333) | 81 | 0.011 | 0.76 | 0.40 | 0.26 | 0.53 | 0.29 | 0.21 |
| V1 | (0.25, −0.333, 0) | 122 | 0.003 | 1.39 | 0.20 | 0.97 | 0.43 | 0.15 | 0.11 |

The mean over all the levels is:

```
    0.80     0.13     0.18
    0.13     0.25     0.39
    0.18     0.39     0.91
```

These levels have 100% of the weight at the electrons' edge, with their potentials in eV:

| Level | k | ΔE (meV) | Weight | xx | yy | zz | yz | xz | xy |
| --- | --- | --- | --- | --- | --- | --- | --- | --- | --- |
| C1 | (0, 0, 0) | 0 | 0.169 | 7.36 | 8.10 | 0.39 | 0.28 | 0.07 | 0.02 |
| C1 | (0, 0, 0.333) | 0 | 0.169 | 7.37 | 8.12 | 0.38 | 0.27 | 0.06 | 0.02 |
| C1 | (0, 0, −0.333) | 0 | 0.169 | 7.37 | 8.12 | 0.38 | 0.27 | 0.06 | 0.02 |
| C2 | (0, 0, 0) | 3 | 0.153 | 7.40 | 8.07 | 0.35 | 0.33 | 0.10 | 0.04 |
| C2 | (0, 0, 0.333) | 3 | 0.153 | 7.40 | 8.08 | 0.34 | 0.32 | 0.10 | 0.04 |
| C2 | (0, 0, −0.333) | 3 | 0.153 | 7.40 | 8.08 | 0.34 | 0.32 | 0.10 | 0.04 |
| C3 | (0, 0, 0) | 91 | 0.008 | 1.75 | 1.87 | 0.20 | 0.41 | 0.10 | 0.22 |
| C3 | (0, 0, 0.333) | 109 | 0.005 | 1.64 | 1.70 | 0.05 | 0.57 | 0.06 | 0.33 |
| C3 | (0, 0, −0.333) | 109 | 0.005 | 1.64 | 1.70 | 0.05 | 0.57 | 0.06 | 0.33 |
| C1 | (0.5, 0.333, 0) | 129 | 0.002 | 2.61 | 1.23 | 0.85 | 0.11 | 0.01 | 0.09 |
| C1 | (0.5, −0.333, 0) | 129 | 0.002 | 2.61 | 1.23 | 0.85 | 0.11 | 0.01 | 0.09 |
| C1 | (0.5, 0.333, −0.333) | 132 | 0.002 | 2.53 | 1.20 | 0.81 | 0.12 | 0.00 | 0.19 |
| C1 | (0.5, −0.333, 0.333) | 132 | 0.002 | 2.53 | 1.20 | 0.81 | 0.12 | 0.00 | 0.19 |
| C1 | (0.5, 0.333, 0.333) | 135 | 0.002 | 2.50 | 1.12 | 0.77 | 0.11 | 0.04 | 0.23 |
| C1 | (0.5, −0.333, −0.333) | 135 | 0.002 | 2.50 | 1.12 | 0.77 | 0.11 | 0.04 | 0.23 |

The mean over all the levels is:

```
    7.20     0.04     0.08
    0.04     7.87     0.29
    0.08     0.29     0.37
```

### Mobility from the Boltzmann equation

AMSET 0.6.0 sums each state's rate of scattering into all the others, weighted by the overlaps of their orbitals (from the strained runs' mesh, without spin–orbit coupling), and then solves the Boltzmann equation with each state's own time. It counts polar optical phonons, from the permittivities and the one effective phonon above; sound waves, from the deformation potentials and the elastic constants; their piezoelectric fields; and ionised dopants, screened by the carriers. The carriers aren't allowed to screen the phonons' fields. To shorten its table of energies, AMSET is given a gap of 25 kT at most, which shows in the Fermi levels that it prints and lets heat excite too many carriers. That can spoil the conductivity and the Seebeck coefficient of the lightest doping, of which only the mobility is used. The elastic constants from the calculation of the elasticity, in GPa, were:

```
  119.3    26.4     4.8     0.1     0.5    -1.1
   26.4   115.6     9.1    -0.9     0.5    -4.3
    4.8     9.1    26.9    -0.3     0.2    -1.0
    0.1    -0.9    -0.3     4.3     0.3     0.2
    0.5     0.5     0.2     0.3     6.3     1.6
   -1.1    -4.3    -1.0     0.2     1.6    38.9
```

The piezoelectric constants from the calculation of the infrared response, in C/m², with rows for x, y and z and columns for the strains xx, yy, zz, yz, xz and xy, were:

```
   -0.113     0.109     0.001     0.002     0.001    -0.002
    0.001    -0.005    -0.001    -0.013     0.005     0.137
    0.004     0.000     0.002    -0.006     0.002     0.001
```

For holes at 300 K the rates were summed on a 23×13×7 mesh. Its first doping is so light that it stands for the pure crystal, and a negative one means electrons. AMSET printed:

```
DOS parameters:
  ├── emin: -0.58 eV
  ├── emax: 1.04 eV
  ├── dos weight: 2
  └── n points: 375
Generating tetrahedral DOS:
  └── time: 0.1817 s
Intrinsic DOS Fermi level: 0.3231 eV
Calculated Fermi levels:
  conc [cm⁻³]    temp [K]    E_fermi [eV]
-------------  ----------  --------------
     1.00e+15         300          0.2964
     3.00e+17         300          0.1495
     1.00e+18         300          0.1183
     3.00e+18         300          0.0897
     1.00e+19         300          0.0579
     3.00e+19         300          0.0276
     1.00e+20         300         -0.0100
     3.00e+20         300         -0.0545
     1.00e+21         300         -0.1214
Calculated Fermi–Dirac cut-offs:
  ├── min: -0.399 eV
  └── max: 0.802 eV
Scattering mechanisms to be calculated: ADP, IMP, PIE, POP
Initializing deformation potential interpolator
Inverse screening length (β) and impurity concentration (Nᵢᵢ):
  conc [cm⁻³]    temp [K]    β² [a₀⁻²]    Nᵢᵢ [cm⁻³]
-------------  ----------  -----------  ------------
     1.00e+15         300     2.01e-07      1.00e+15
     3.00e+17         300     5.75e-05      3.00e+17
     1.00e+18         300     1.91e-04      1.00e+18
     3.00e+18         300     5.69e-04      3.00e+18
     1.00e+19         300     1.85e-03      1.00e+19
     3.00e+19         300     5.18e-03      3.00e+19
     1.00e+20         300     1.42e-02      1.00e+20
     3.00e+20         300     3.18e-02      3.00e+20
     1.00e+21         300     7.44e-02      1.00e+21
Initializing POP scattering
  ├── average N_po: 0.8503
  ├── ω_po: 30.54 2π THz
  └── ħω: 0.0201 eV
Forking 16 processes to calculate scattering
  └── time: 0.9001 s
Scattering information:
  └── # ir k-points: 1047
Calculating rates for spin-up band 1
  ├── # k-points within Fermi–Dirac cut-offs: 151
  └── time: 37.0510 s
Calculating rates for spin-up band 2
  ├── # k-points within Fermi–Dirac cut-offs: 217
  └── time: 32.2529 s
Calculating rates for spin-up band 3
  ├── # k-points within Fermi–Dirac cut-offs: 913
  └── time: 126.8480 s
Calculating rates for spin-up band 4
  ├── # k-points within Fermi–Dirac cut-offs: 2093
  └── time: 295.3319 s
Calculating rates for spin-up band 5
  ├── # k-points within Fermi–Dirac cut-offs: 2093
  └── time: 278.4884 s
Calculating rates for spin-up band 6
  ├── # k-points within Fermi–Dirac cut-offs: 815
  └── time: 80.1765 s
Interpolating missing scattering rates
  └── time: 0.0902 s
Filling scattering rates [s⁻¹] outside FD cutoffs with:
  conc [cm⁻³]    temp [K]       ADP       IMP       PIE       POP
-------------  ----------  --------  --------  --------  --------
     1.00e+15         300  1.28e+13  5.26e+11  6.45e+11  1.98e+14
     3.00e+17         300  1.28e+13  9.08e+12  6.45e+11  1.98e+14
     1.00e+18         300  1.28e+13  1.64e+13  6.45e+11  1.98e+14
     3.00e+18         300  1.28e+13  2.76e+13  6.45e+11  1.98e+14
     1.00e+19         300  1.28e+13  4.64e+13  6.45e+11  1.98e+14
     3.00e+19         300  1.28e+13  6.85e+13  6.45e+11  1.98e+14
     1.00e+20         300  1.28e+13  9.74e+13  6.45e+11  1.98e+14
     3.00e+20         300  1.28e+13  1.29e+14  6.45e+11  1.98e+14
     1.00e+21         300  1.28e+13  1.57e+14  6.45e+11  1.97e+14
Calculating conductivity, Seebeck, and electronic thermal conductivity
  └── time: 0.2208 s
Calculating overall mobility
  └── time: 0.2236 s
Average conductivity (σ), Seebeck (S) and mobility (μ) results:
  conc [cm⁻³]    temp [K]    σ [S/m]    S [µV/K]    μ [cm²/Vs]
-------------  ----------  ---------  ----------  ------------
     1.00e+15         300   8.75e-02    8.42e+02           4.4
     3.00e+17         300   1.93e+01    6.55e+02           4.0
     1.00e+18         300   6.04e+01    5.55e+02           3.8
     3.00e+18         300   1.68e+02    4.65e+02           3.5
     1.00e+19         300   5.09e+02    3.66e+02           3.2
     3.00e+19         300   1.39e+03    2.74e+02           2.9
     1.00e+20         300   3.98e+03    1.76e+02           2.5
     3.00e+20         300   8.56e+03    9.64e+01           1.8
     1.00e+21         300   1.32e+04    3.12e+01           0.8
```

Without the dopants' scattering, the mobility that it returned for the pure crystal is, in cm²/(V s):

```
    6.39    -1.21    -0.11
   -1.21     6.63     0.07
   -0.11     0.07     0.46
```

Its mean is 4.49, and a coarser mesh of 19×11×7 gives 4.51. Single entries are less sure, and any that symmetry forbids come from the mesh. By how much the mobility falls as each cause's rates rise, the scattering is 95% by polar optical phonons, 5% by sound waves' deformation of the bands and 1% by sound waves' piezoelectric fields. With a mass of 2.75 mₑ the time between collisions is τ = μm/e = 7.0 fs. The thermal speed √(3kT/m) is 0.70 Å/fs, so the free path is 4.9 Å. That is only a few atomic spacings, so band transport is doubtful here. AMSET's two meshes together took 1377 s on 16 CPUs (AMD EPYC).

| Holes per cm³ | Fermi level into the band (eV) | μ xx | μ yy | μ zz | Mean μ | Mean without the dopants' scattering |
| --- | --- | --- | --- | --- | --- | --- |
| 3×10¹⁷ | −0.149 | 5.76 | 5.90 | 0.380 | 4.01 | 4.49 |
| 10¹⁸ | −0.118 | 5.45 | 5.52 | 0.350 | 3.77 | 4.48 |
| 3×10¹⁸ | −0.090 | 5.10 | 5.09 | 0.318 | 3.50 | 4.45 |
| 10¹⁹ | −0.058 | 4.69 | 4.56 | 0.284 | 3.18 | 4.37 |
| 3×10¹⁹ | −0.028 | 4.33 | 4.08 | 0.256 | 2.89 | 4.16 |
| 10²⁰ | +0.010 | 3.83 | 3.40 | 0.220 | 2.48 | 3.61 |
| 3×10²⁰ | +0.054 | 2.94 | 2.22 | 0.176 | 1.78 | 2.71 |
| 10²¹ | +0.121 | 1.55 | 0.804 | 0.110 | 0.822 | 1.40 |

For holes at 600 K the rates were summed on a 21×13×7 mesh. Its first doping is so light that it stands for the pure crystal, and a negative one means electrons. AMSET printed:

```
Average conductivity (σ), Seebeck (S) and mobility (μ) results:
  conc [cm⁻³]    temp [K]    σ [S/m]    S [µV/K]    μ [cm²/Vs]
-------------  ----------  ---------  ----------  ------------
     1.00e+15         600   6.33e-02   -5.16e+01           1.0
     3.00e+17         600   4.84e+00    7.58e+02           1.0
     1.00e+18         600   1.57e+01    6.56e+02           1.0
     3.00e+18         600   4.53e+01    5.63e+02           0.9
     1.00e+19         600   1.42e+02    4.61e+02           0.9
     3.00e+19         600   3.95e+02    3.67e+02           0.8
     1.00e+20         600   1.18e+03    2.66e+02           0.7
     3.00e+20         600   2.94e+03    1.78e+02           0.6
     1.00e+21         600   6.36e+03    1.06e+02           0.4
```

Without the dopants' scattering, the mobility that it returned for the pure crystal is, in cm²/(V s):

```
    1.66    -0.27    -0.03
   -0.27     1.38     0.03
   -0.03     0.03     0.11
```

Its mean is 1.05, and a coarser mesh of 15×9×5 gives 1.10. By how much the mobility falls as each cause's rates rise, the scattering is 95% by polar optical phonons, 5% by sound waves' deformation of the bands and under 1% by sound waves' piezoelectric fields. With a mass of 4.42 mₑ the time between collisions is τ = μm/e = 2.6 fs. The thermal speed √(3kT/m) is 0.79 Å/fs, so the free path is 2.1 Å. That is no more than an atomic spacing, so the Boltzmann equation has failed here, and the value shows only that the mobility is low. AMSET's two meshes together took 1656 s on 16 CPUs (Intel Xeon).

| Holes per cm³ | Fermi level into the band (eV) | μ xx | μ yy | μ zz | Mean μ | Mean without the dopants' scattering |
| --- | --- | --- | --- | --- | --- | --- |
| 3×10¹⁷ | −0.362 | 1.60 | 1.31 | 0.106 | 1.01 | 1.05 |
| 10¹⁸ | −0.300 | 1.56 | 1.27 | 0.102 | 0.979 | 1.05 |
| 3×10¹⁸ | −0.243 | 1.52 | 1.21 | 0.0967 | 0.942 | 1.05 |
| 10¹⁹ | −0.180 | 1.44 | 1.13 | 0.0895 | 0.887 | 1.04 |
| 3×10¹⁹ | −0.122 | 1.35 | 1.03 | 0.0823 | 0.822 | 1.02 |
| 10²⁰ | −0.057 | 1.22 | 0.907 | 0.0743 | 0.734 | 0.965 |
| 3×10²⁰ | +0.009 | 1.04 | 0.729 | 0.0644 | 0.611 | 0.832 |
| 10²¹ | +0.097 | 0.707 | 0.440 | 0.0445 | 0.397 | 0.571 |

For holes at 900 K the rates were summed on a 19×11×7 mesh. Its first doping is so light that it stands for the pure crystal, and a negative one means electrons. AMSET printed:

```
Average conductivity (σ), Seebeck (S) and mobility (μ) results:
  conc [cm⁻³]    temp [K]    σ [S/m]    S [µV/K]    μ [cm²/Vs]
-------------  ----------  ---------  ----------  ------------
     1.00e+15         900   7.10e-02   -4.44e+02           0.5
     3.00e+17         900   2.39e+00    8.32e+02           0.5
     1.00e+18         900   7.81e+00    7.29e+02           0.5
     3.00e+18         900   2.28e+01    6.35e+02           0.5
     1.00e+19         900   7.25e+01    5.32e+02           0.5
     3.00e+19         900   2.05e+02    4.39e+02           0.4
     1.00e+20         900   6.27e+02    3.39e+02           0.4
     3.00e+20         900   1.69e+03    2.52e+02           0.4
     1.00e+21         900   4.64e+03    1.73e+02           0.3
```

Without the dopants' scattering, the mobility that it returned for the pure crystal is, in cm²/(V s):

```
    0.84    -0.10    -0.02
   -0.10     0.65     0.01
   -0.02     0.01     0.05
```

Its mean is 0.511, and a coarser mesh of 15×9×5 gives 0.519. By how much the mobility falls as each cause's rates rise, the scattering is 94% by polar optical phonons, 6% by sound waves' deformation of the bands and under 1% by sound waves' piezoelectric fields. With a mass of 6.14 mₑ the time between collisions is τ = μm/e = 1.8 fs. The thermal speed √(3kT/m) is 0.82 Å/fs, so the free path is 1.5 Å. That is no more than an atomic spacing, so the Boltzmann equation has failed here, and the value shows only that the mobility is low. AMSET's two meshes together took 1805 s on 16 CPUs (AMD EPYC).

| Holes per cm³ | Fermi level into the band (eV) | μ xx | μ yy | μ zz | Mean μ | Mean without the dopants' scattering |
| --- | --- | --- | --- | --- | --- | --- |
| 3×10¹⁷ | −0.596 | 0.817 | 0.625 | 0.0483 | 0.497 | 0.511 |
| 10¹⁸ | −0.502 | 0.804 | 0.611 | 0.0469 | 0.487 | 0.511 |
| 3×10¹⁸ | −0.417 | 0.785 | 0.592 | 0.0450 | 0.474 | 0.511 |
| 10¹⁹ | −0.324 | 0.754 | 0.563 | 0.0421 | 0.453 | 0.509 |
| 3×10¹⁹ | −0.238 | 0.715 | 0.527 | 0.0390 | 0.427 | 0.505 |
| 10²⁰ | −0.142 | 0.659 | 0.480 | 0.0355 | 0.392 | 0.492 |
| 3×10²⁰ | −0.050 | 0.594 | 0.428 | 0.0315 | 0.351 | 0.460 |
| 10²¹ | +0.067 | 0.490 | 0.355 | 0.0232 | 0.289 | 0.392 |

For electrons at 300 K the rates were summed on a 19×11×7 mesh. Its first doping is so light that it stands for the pure crystal, and a negative one means electrons. AMSET printed:

```
DOS parameters:
  ├── emin: -0.24 eV
  ├── emax: 1.27 eV
  ├── dos weight: 2
  └── n points: 352
Generating tetrahedral DOS:
  └── time: 0.3866 s
Intrinsic DOS Fermi level: 0.3231 eV
Calculated Fermi levels:
  conc [cm⁻³]    temp [K]    E_fermi [eV]
-------------  ----------  --------------
    -1.00e+15         300          0.3836
    -3.00e+17         300          0.5302
    -1.00e+18         300          0.5615
    -3.00e+18         300          0.5904
    -1.00e+19         300          0.6232
    -3.00e+19         300          0.6561
    -1.00e+20         300          0.7001
    -3.00e+20         300          0.7502
    -1.00e+21         300          0.8180
Calculated Fermi–Dirac cut-offs:
  ├── min: 0.627 eV
  └── max: 1.064 eV
Scattering mechanisms to be calculated: ADP, IMP, PIE, POP
Initializing deformation potential interpolator
Inverse screening length (β) and impurity concentration (Nᵢᵢ):
  conc [cm⁻³]    temp [K]    β² [a₀⁻²]    Nᵢᵢ [cm⁻³]
-------------  ----------  -----------  ------------
    -1.00e+15         300     2.05e-07      1.00e+15
    -3.00e+17         300     5.74e-05      3.00e+17
    -1.00e+18         300     1.90e-04      1.00e+18
    -3.00e+18         300     5.60e-04      3.00e+18
    -1.00e+19         300     1.76e-03      1.00e+19
    -3.00e+19         300     4.61e-03      3.00e+19
    -1.00e+20         300     1.19e-02      1.00e+20
    -3.00e+20         300     3.01e-02      3.00e+20
    -1.00e+21         300     7.57e-02      1.00e+21
Initializing POP scattering
  ├── average N_po: 0.8503
  ├── ω_po: 30.54 2π THz
  └── ħω: 0.0201 eV
Forking 16 processes to calculate scattering
  └── time: 0.9949 s
Scattering information:
  └── # ir k-points: 732
Calculating rates for spin-up band 1
  ├── # k-points within Fermi–Dirac cut-offs: 0
  └── time: 0.0008 s
Calculating rates for spin-up band 2
  ├── # k-points within Fermi–Dirac cut-offs: 1463
  └── time: 354.1833 s
Calculating rates for spin-up band 3
  ├── # k-points within Fermi–Dirac cut-offs: 1463
  └── time: 376.6707 s
Calculating rates for spin-up band 4
  ├── # k-points within Fermi–Dirac cut-offs: 1015
  └── time: 275.2380 s
Calculating rates for spin-up band 5
  ├── # k-points within Fermi–Dirac cut-offs: 789
  └── time: 206.3736 s
Calculating rates for spin-up band 6
  ├── # k-points within Fermi–Dirac cut-offs: 336
  └── time: 99.1285 s
Calculating rates for spin-up band 7
  ├── # k-points within Fermi–Dirac cut-offs: 182
  └── time: 53.7453 s
Calculating rates for spin-up band 8
  ├── # k-points within Fermi–Dirac cut-offs: 0
  └── time: 0.0005 s
Calculating rates for spin-up band 9
  ├── # k-points within Fermi–Dirac cut-offs: 0
  └── time: 0.0003 s
Calculating rates for spin-up band 10
  ├── # k-points within Fermi–Dirac cut-offs: 0
  └── time: 0.0003 s
Interpolating missing scattering rates
  └── time: 0.0382 s
Filling scattering rates [s⁻¹] outside FD cutoffs with:
  conc [cm⁻³]    temp [K]       ADP       IMP       PIE       POP
-------------  ----------  --------  --------  --------  --------
    -1.00e+15         300  5.50e+12  3.01e+11  3.09e+11  1.20e+14
    -3.00e+17         300  5.50e+12  5.35e+12  3.09e+11  1.20e+14
    -1.00e+18         300  5.50e+12  9.50e+12  3.09e+11  1.20e+14
    -3.00e+18         300  5.50e+12  1.57e+13  3.09e+11  1.20e+14
    -1.00e+19         300  5.50e+12  2.58e+13  3.09e+11  1.20e+14
    -3.00e+19         300  5.50e+12  3.85e+13  3.09e+11  1.20e+14
    -1.00e+20         300  5.50e+12  5.54e+13  3.09e+11  1.20e+14
    -3.00e+20         300  5.50e+12  6.17e+13  3.09e+11  1.20e+14
    -1.00e+21         300  5.50e+12  6.28e+13  3.09e+11  1.20e+14
Calculating conductivity, Seebeck, and electronic thermal conductivity
  └── time: 0.1545 s
Calculating overall mobility
  └── time: 0.1450 s
Average conductivity (σ), Seebeck (S) and mobility (μ) results:
  conc [cm⁻³]    temp [K]    σ [S/m]    S [µV/K]    μ [cm²/Vs]
-------------  ----------  ---------  ----------  ------------
    -1.00e+15         300   6.70e-01   -1.04e+03          40.3
    -3.00e+17         300   1.80e+02   -6.43e+02          37.5
    -1.00e+18         300   5.69e+02   -5.40e+02          35.5
    -3.00e+18         300   1.59e+03   -4.47e+02          33.0
    -1.00e+19         300   4.74e+03   -3.48e+02          29.6
    -3.00e+19         300   1.23e+04   -2.61e+02          25.6
    -1.00e+20         300   3.05e+04   -1.77e+02          19.1
    -3.00e+20         300   6.26e+04   -1.23e+02          13.0
    -1.00e+21         300   1.41e+05   -7.99e+01           8.8
```

Without the dopants' scattering, the mobility that it returned for the pure crystal is, in cm²/(V s):

```
   58.66     4.73     0.05
    4.73    62.66    -0.10
    0.05    -0.10     0.17
```

Its mean is 40.5, and a coarser mesh of 15×9×5 gives 41.4. By how much the mobility falls as each cause's rates rise, the scattering is 88% by polar optical phonons, 12% by sound waves' deformation of the bands and under 1% by sound waves' piezoelectric fields. With a mass of 0.547 mₑ the time between collisions is τ = μm/e = 13 fs. The thermal speed √(3kT/m) is 1.6 Å/fs, so the free path is 20 Å. AMSET's two meshes together took 1880 s on 16 CPUs (AMD EPYC).

| Electrons per cm³ | Fermi level into the band (eV) | μ xx | μ yy | μ zz | Mean μ | Mean without the dopants' scattering |
| --- | --- | --- | --- | --- | --- | --- |
| 3×10¹⁷ | −0.116 | 54.6 | 57.7 | 0.152 | 37.5 | 40.5 |
| 10¹⁸ | −0.085 | 51.9 | 54.5 | 0.144 | 35.5 | 40.4 |
| 3×10¹⁸ | −0.056 | 48.5 | 50.4 | 0.135 | 33.0 | 40.2 |
| 10¹⁹ | −0.023 | 43.7 | 44.8 | 0.126 | 29.6 | 39.4 |
| 3×10¹⁹ | +0.010 | 38.2 | 38.4 | 0.126 | 25.6 | 36.9 |
| 10²⁰ | +0.054 | 29.1 | 27.9 | 0.149 | 19.1 | 28.8 |
| 3×10²⁰ | +0.104 | 21.1 | 17.8 | 0.197 | 13.0 | 19.1 |
| 10²¹ | +0.172 | 16.0 | 10.1 | 0.199 | 8.77 | 12.8 |

For electrons at 600 K the rates were summed on a 15×9×5 mesh. Its first doping is so light that it stands for the pure crystal, and a negative one means electrons. AMSET printed:

```
Average conductivity (σ), Seebeck (S) and mobility (μ) results:
  conc [cm⁻³]    temp [K]    σ [S/m]    S [µV/K]    μ [cm²/Vs]
-------------  ----------  ---------  ----------  ------------
    -1.00e+15         600   2.24e-01   -1.03e+03          10.1
    -3.00e+17         600   4.70e+01   -7.75e+02           9.8
    -1.00e+18         600   1.53e+02   -6.72e+02           9.5
    -3.00e+18         600   4.40e+02   -5.79e+02           9.2
    -1.00e+19         600   1.38e+03   -4.77e+02           8.6
    -3.00e+19         600   3.80e+03   -3.85e+02           7.9
    -1.00e+20         600   1.11e+04   -2.89e+02           6.9
    -3.00e+20         600   2.77e+04   -2.09e+02           5.8
    -1.00e+21         600   6.84e+04   -1.34e+02           4.3
```

Without the dopants' scattering, the mobility that it returned for the pure crystal is, in cm²/(V s):

```
   16.22     0.45     0.01
    0.45    14.08    -0.05
    0.01    -0.05     0.15
```

Its mean is 10.1, and a coarser mesh of 13×7×5 gives 9.87. By how much the mobility falls as each cause's rates rise, the scattering is 89% by polar optical phonons, 11% by sound waves' deformation of the bands and under 1% by sound waves' piezoelectric fields. With a mass of 0.888 mₑ the time between collisions is τ = μm/e = 5.1 fs. The thermal speed √(3kT/m) is 1.8 Å/fs, so the free path is 9.0 Å. AMSET's two meshes together took 1240 s on 16 CPUs (Intel Xeon).

| Electrons per cm³ | Fermi level into the band (eV) | μ xx | μ yy | μ zz | Mean μ | Mean without the dopants' scattering |
| --- | --- | --- | --- | --- | --- | --- |
| 3×10¹⁷ | −0.313 | 15.7 | 13.5 | 0.138 | 9.78 | 10.1 |
| 10¹⁸ | −0.251 | 15.3 | 13.1 | 0.133 | 9.52 | 10.1 |
| 3×10¹⁸ | −0.194 | 14.8 | 12.6 | 0.127 | 9.16 | 10.1 |
| 10¹⁹ | −0.131 | 13.9 | 11.7 | 0.119 | 8.59 | 10.0 |
| 3×10¹⁹ | −0.073 | 12.9 | 10.7 | 0.113 | 7.90 | 9.77 |
| 10²⁰ | −0.006 | 11.5 | 9.19 | 0.111 | 6.95 | 9.01 |
| 3×10²⁰ | +0.061 | 9.94 | 7.22 | 0.114 | 5.76 | 7.57 |
| 10²¹ | +0.148 | 8.03 | 4.67 | 0.117 | 4.27 | 5.62 |

For electrons at 900 K the rates were summed on a 15×9×5 mesh. Its first doping is so light that it stands for the pure crystal, and a negative one means electrons. AMSET printed:

```
Average conductivity (σ), Seebeck (S) and mobility (μ) results:
  conc [cm⁻³]    temp [K]    σ [S/m]    S [µV/K]    μ [cm²/Vs]
-------------  ----------  ---------  ----------  ------------
    -1.00e+15         900   1.50e-01   -9.93e+02           4.2
    -3.00e+17         900   1.96e+01   -8.44e+02           4.1
    -1.00e+18         900   6.41e+01   -7.40e+02           4.0
    -3.00e+18         900   1.87e+02   -6.46e+02           3.9
    -1.00e+19         900   5.95e+02   -5.44e+02           3.7
    -3.00e+19         900   1.68e+03   -4.50e+02           3.5
    -1.00e+20         900   5.16e+03   -3.49e+02           3.2
    -3.00e+20         900   1.39e+04   -2.60e+02           2.9
    -1.00e+21         900   3.83e+04   -1.67e+02           2.4
```

Without the dopants' scattering, the mobility that it returned for the pure crystal is, in cm²/(V s):

```
    7.31     0.03     0.00
    0.03     5.18    -0.02
    0.00    -0.02     0.10
```

Its mean is 4.20, and a coarser mesh of 11×7×5 gives 4.36. By how much the mobility falls as each cause's rates rise, the scattering is 90% by polar optical phonons, 9% by sound waves' deformation of the bands and under 1% by sound waves' piezoelectric fields. With a mass of 1.28 mₑ the time between collisions is τ = μm/e = 3.1 fs. The thermal speed √(3kT/m) is 1.8 Å/fs, so the free path is 5.5 Å. That is only a few atomic spacings, so band transport is doubtful here. AMSET's two meshes together took 2298 s on 16 CPUs (Intel Xeon).

| Electrons per cm³ | Fermi level into the band (eV) | μ xx | μ yy | μ zz | Mean μ | Mean without the dopants' scattering |
| --- | --- | --- | --- | --- | --- | --- |
| 3×10¹⁷ | −0.552 | 7.12 | 5.03 | 0.0935 | 4.08 | 4.20 |
| 10¹⁸ | −0.459 | 6.99 | 4.92 | 0.0902 | 4.00 | 4.19 |
| 3×10¹⁸ | −0.373 | 6.81 | 4.78 | 0.0862 | 3.89 | 4.19 |
| 10¹⁹ | −0.280 | 6.52 | 4.54 | 0.0811 | 3.71 | 4.17 |
| 3×10¹⁹ | −0.194 | 6.18 | 4.25 | 0.0767 | 3.50 | 4.13 |
| 10²⁰ | −0.098 | 5.73 | 3.86 | 0.0737 | 3.22 | 4.00 |
| 3×10²⁰ | −0.006 | 5.26 | 3.37 | 0.0738 | 2.90 | 3.69 |
| 10²¹ | +0.107 | 4.54 | 2.55 | 0.0753 | 2.39 | 3.06 |

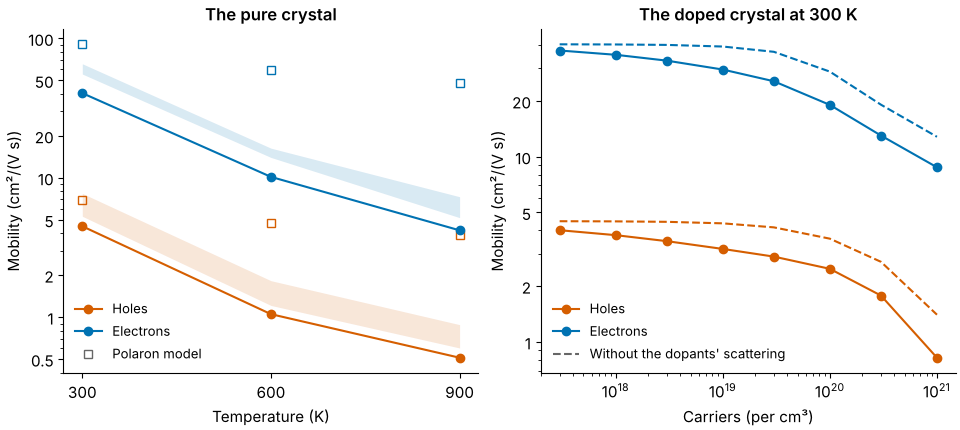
The mobility of holes and electrons in SbWS4F (S2), from the Boltzmann equation with calculated scattering rates. Lines are means over the three directions, and the shading on the left runs from the worst direction to the best, leaving out any along which the mass is over 3 at 300 K. Open squares are the polaron model's values, which count polar phonons alone and keep the mass at 300 K. On the right each carrier comes from one singly charged dopant. The free path is too short for the Boltzmann equation for holes at 600 and 900 K.

### Rates of scattering

A carrier can emit a polar phonon only once it has that much energy, so that rate steps up there. Dopants scatter slow carriers most.

At 300 K AMSET returned these rates for holes, per ps, averaged over the states in each range of energy. The dopants' are for 10¹⁹ per cm³.

| Energy from the edge (eV) | States | Deformation | Dopants | Piezoelectric | Polar phonons |
| --- | --- | --- | --- | --- | --- |
| 0.006 | 28 | 4.04 | 164 | 1.52 | 72.5 |
| 0.014 | 28 | 5.73 | 128 | 1.31 | 65.1 |
| 0.025 | 46 | 5.30 | 54.4 | 0.553 | 132 |
| 0.034 | 32 | 4.84 | 31.9 | 0.446 | 186 |
| 0.045 | 28 | 4.92 | 23.3 | 0.352 | 171 |
| 0.053 | 54 | 5.15 | 21.6 | 0.325 | 174 |
| 0.062 | 40 | 5.38 | 17.0 | 0.289 | 176 |
| 0.073 | 54 | 7.17 | 69.8 | 0.814 | 160 |
| 0.082 | 86 | 10.3 | 72.5 | 0.809 | 162 |
| 0.092 | 116 | 11.6 | 41.4 | 0.572 | 184 |
| 0.102 | 112 | 15.4 | 70.0 | 0.820 | 201 |
| 0.111 | 125 | 19.9 | 96.0 | 1.04 | 195 |
| 0.122 | 132 | 13.9 | 37.3 | 0.506 | 227 |
| 0.131 | 140 | 12.8 | 21.1 | 0.396 | 254 |
| 0.141 | 96 | 13.4 | 39.2 | 0.488 | 250 |
| 0.151 | 188 | 20.2 | 102 | 1.11 | 216 |
| 0.160 | 308 | 27.7 | 127 | 1.49 | 206 |
| 0.170 | 236 | 26.7 | 86.7 | 1.21 | 242 |
| 0.179 | 249 | 24.7 | 88.0 | 1.20 | 304 |
| 0.189 | 214 | 20.4 | 64.0 | 0.886 | 293 |
| 0.198 | 206 | 17.1 | 46.0 | 0.707 | 299 |
| 0.208 | 156 | 15.1 | 35.7 | 0.589 | 303 |
| 0.218 | 148 | 15.6 | 50.6 | 0.661 | 289 |
| 0.229 | 220 | 20.2 | 105 | 1.28 | 240 |

At 300 K AMSET returned these rates for electrons, per ps, averaged over the states in each range of energy. The dopants' are for 10¹⁹ per cm³.

| Energy from the edge (eV) | States | Deformation | Dopants | Piezoelectric | Polar phonons |
| --- | --- | --- | --- | --- | --- |
| 0.002 | 14 | 1.86 | 13.8 | 0.0357 | 48.9 |
| 0.036 | 12 | 14.4 | 54.3 | 0.357 | 76.7 |
| 0.042 | 20 | 13.9 | 47.4 | 0.258 | 87.5 |
| 0.054 | 24 | 13.7 | 44.3 | 0.295 | 84.1 |
| 0.073 | 14 | 9.23 | 18.7 | 0.161 | 97.6 |
| 0.083 | 14 | 8.00 | 16.3 | 0.147 | 94.6 |
| 0.093 | 23 | 8.20 | 21.9 | 0.161 | 92.8 |
| 0.102 | 40 | 7.79 | 384 | 2.90 | 70.4 |
| 0.113 | 34 | 5.50 | 75.4 | 0.627 | 59.1 |
| 0.121 | 40 | 4.25 | 45.5 | 0.467 | 83.8 |
| 0.131 | 46 | 5.09 | 31.9 | 0.309 | 139 |
| 0.140 | 48 | 7.04 | 25.7 | 0.319 | 127 |
| 0.152 | 60 | 7.27 | 38.6 | 0.440 | 118 |
| 0.160 | 87 | 6.45 | 41.1 | 0.396 | 119 |
| 0.169 | 114 | 8.63 | 59.1 | 0.576 | 115 |
| 0.179 | 148 | 7.82 | 53.6 | 0.445 | 120 |
| 0.189 | 158 | 7.84 | 55.9 | 0.561 | 132 |
| 0.198 | 154 | 7.17 | 122 | 1.03 | 122 |
| 0.208 | 124 | 8.41 | 56.3 | 0.540 | 122 |
| 0.218 | 150 | 5.37 | 39.8 | 0.392 | 158 |
| 0.228 | 108 | 5.20 | 66.7 | 0.534 | 142 |

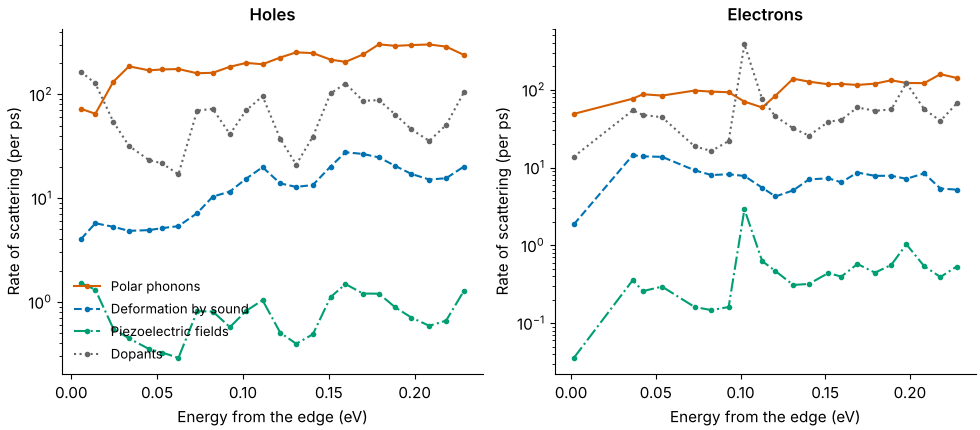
The rates at which holes and electrons in SbWS4F (S2) are scattered at 300 K, by cause, averaged over the states at each energy. The dopants' rate is for the doping that the table gives.

### The undoped crystal, and its dopants

A band holds carriers as N = 2(m kT/2πħ²)^(3/2) levels at its edge would, with m the density-of-states mass above. Heat then excites nᵢ = √(N_c N_v) exp(−E_g/2kT) of each kind. The gap is 1.747 + 0.698 = 2.445 eV, with the correction from the dielectric-dependent hybrid of r²SCAN, and is kept at its value for atoms at rest. The conductivity is nᵢe times the sum of the two mobilities. Hybrids differ in how much exact exchange they mix in, and so in the gap. In the calculation of this polymorph's optics, HSE06 widens it by 2.286 − 1.766 = 0.520 eV. That would multiply nᵢ at 300 K by exp((0.698 − 0.520) eV/2kT), which is about 31, and shows how uncertain nᵢ is.

| T (K) | N_c (per cm³) | N_v (per cm³) | E_g/2kT | nᵢ (per cm³) | Fermi level above the valence top (eV) | Conductivity (S/cm) |
| --- | --- | --- | --- | --- | --- | --- |
| 300 | 4.16×10¹⁹ | 9.85×10¹⁹ | 47.30 | 0.184 | 1.234 | 1.33×10⁻¹⁸ |
| 600 | 1.59×10²⁰ | 3.21×10²⁰ | 23.65 | 1.21×10¹⁰ | 1.241 | 2.17×10⁻⁸ |
| 900 | 3.97×10²⁰ | 6.44×10²⁰ | 15.77 | 7.20×10¹³ | 1.241 | 5.43×10⁻⁵ |

A singly charged acceptor that kept the band's shape would hold one of its holes as a hydrogen atom does. With the mean static permittivity of 10.21, it is bound by 13.606 eV × 2.75/10.21² = 359 meV, at a radius of 0.529 Å × 10.21/2.75 = 2.0 Å. That is under 5 Å, too small for this picture, so the real level depends on the dopant and is likely to be deep.

A singly charged donor that kept the band's shape would hold one of its electrons as a hydrogen atom does. With the mean static permittivity of 10.21, it is bound by 13.606 eV × 0.547/10.21² = 71.3 meV, at a radius of 0.529 Å × 10.21/0.547 = 9.9 Å. The band is far from round, and a carrier that can't spread along one axis is bound more tightly, so this is rough.

Doping fills the band, which moves the absorption edge up once the Fermi level is inside it, and the free carriers reflect light below their plasma energy ħ√((σ/τ)/(ε_vac ε∞)), where ε_vac is the vacuum's permittivity. Carriers with a mass over 3 are left out. With a mean ε∞ of 7.28, at 300 K:

| Carriers | Per cm³ | Fermi level into the band (eV) | Mean σ/τ (10¹⁶ S/(m s)) | Plasma energy (eV) |
| --- | --- | --- | --- | --- |
| holes | 10¹⁸ | −0.119 | 1.02 | 0.00830 |
| holes | 10¹⁹ | −0.058 | 10.2 | 0.0261 |
| holes | 10²⁰ | +0.010 | 95.0 | 0.0799 |
| holes | 10²¹ | +0.123 | 508 | 0.185 |
| electrons | 10¹⁸ | −0.096 | 5.15 | 0.0186 |
| electrons | 10¹⁹ | −0.034 | 50.8 | 0.0584 |
| electrons | 10²⁰ | +0.046 | 429 | 0.170 |
| electrons | 10²¹ | +0.168 | 2250 | 0.389 |

### The Hall effect

With one kind of carrier alone, a Hall measurement gives n/r in place of the carriers' density n. With one time between collisions, the factor r is 1 for a single parabolic band, and departs from it where bands are warped or where light and heavy carriers conduct together. The sums were taken on a mesh of 99×55×27. For each carrier, S is the sum of v²(−∂f/∂E) along an axis, in 1/mₑ, and A is that of the slopes times the band's curvature in the plane of two axes, in 1/mₑ². For a field along axis 3, r₃ = A₁₂/(S₁S₂), and likewise for the others. None is given where the carriers would have to move along an axis with a mass over 3, since they would hop. A time that changes with energy would raise r.

For holes, axes 1, 2 and 3 lie along [−2 1 0], [2 1 0] and [−1 0 2].

| T (K) | Per cm³ | S₁ | S₂ | S₃ | A₂₃ | A₁₃ | A₁₂ | r₃ |
| --- | --- | --- | --- | --- | --- | --- | --- | --- |
| 300 | 10¹⁷ | 0.6427 | 0.4143 | 0.03385 | 0.004452 | 0.01253 | 0.2802 | 1.05 |
| 300 | 10¹⁹ | 0.6381 | 0.4117 | 0.03346 | 0.004064 | 0.01191 | 0.2769 | 1.05 |
| 300 | 10²⁰ | 0.5947 | 0.3853 | 0.03141 | 0.001471 | 0.007605 | 0.2460 | 1.08 |
| 600 | 10¹⁷ | 0.3932 | 0.2613 | 0.02495 | 4.753×10⁻⁴ | 0.002951 | 0.1432 | 1.42 |
| 600 | 10¹⁹ | 0.3909 | 0.2598 | 0.02486 | 4.384×10⁻⁴ | 0.002861 | 0.1419 | 1.42 |
| 600 | 10²⁰ | 0.3704 | 0.2473 | 0.02415 | 1.680×10⁻⁴ | 0.002154 | 0.1309 | 1.46 |
| 900 | 10¹⁷ | 0.2762 | 0.1943 | 0.01801 | 1.609×10⁻⁴ | 9.357×10⁻⁴ | 0.1065 | 2.04 |
| 900 | 10¹⁹ | 0.2752 | 0.1936 | 0.01796 | 1.554×10⁻⁴ | 9.132×10⁻⁴ | 0.1061 | 2.05 |
| 900 | 10²⁰ | 0.2662 | 0.1883 | 0.01750 | 1.135×10⁻⁴ | 7.268×10⁻⁴ | 0.1026 | 2.11 |

For electrons, axes 1, 2 and 3 lie along [−2 1 0], [2 1 0] and [−1 0 2].

| T (K) | Per cm³ | S₁ | S₂ | S₃ | A₂₃ | A₁₃ | A₁₂ | r₃ |
| --- | --- | --- | --- | --- | --- | --- | --- | --- |
| 300 | 10¹⁷ | 2.800 | 2.682 | 0.006531 | 0.005840 | 0.007766 | 7.999 | 1.07 |
| 300 | 10¹⁹ | 2.760 | 2.642 | 0.006937 | 0.005871 | 0.007989 | 7.808 | 1.07 |
| 300 | 10²⁰ | 2.337 | 2.219 | 0.01193 | 0.008123 | 0.01185 | 5.874 | 1.13 |
| 600 | 10¹⁷ | 1.726 | 1.636 | 0.01624 | 0.003762 | 0.005844 | 3.697 | 1.32 |
| 600 | 10¹⁹ | 1.708 | 1.619 | 0.01640 | 0.003727 | 0.005811 | 3.628 | 1.32 |
| 600 | 10²⁰ | 1.572 | 1.487 | 0.01760 | 0.003369 | 0.005408 | 3.091 | 1.34 |
| 900 | 10¹⁷ | 1.189 | 1.137 | 0.01902 | −0.001680 | −0.001049 | 1.996 | 1.52 |
| 900 | 10¹⁹ | 1.184 | 1.132 | 0.01906 | −0.001723 | −0.001103 | 1.977 | 1.52 |
| 900 | 10²⁰ | 1.139 | 1.090 | 0.01934 | −0.002106 | −0.001590 | 1.825 | 1.52 |

### Limits

A mass's error bar is its largest change when a tenth of the k-points is left out of the fit. An error bar on a value with calculated scattering is its change on a coarser mesh. That covers the sampling alone, and not the functional or the model. The holes' coupling to polar phonons is α = 1.6, and AMSET's rates are only of the first order in it, so their mobility from the Boltzmann equation is rough. Along [−1 0 2] the holes' mass is over 3, so their motion that way would be by hopping, and band transport's values along it aren't to be believed. Along [−1 0 2] the electrons' mass is over 3, so their motion that way would be by hopping, and band transport's values along it aren't to be believed. At 600 and 900 K the holes' free path is no more than an atomic spacing, so the Boltzmann equation fails there, with all that rests on it. Spin–orbit coupling is left out of S2, though heavy elements make up much of a band edge in the run that relaxed the cell, so that side's mass is uncertain. Scattering by optical phonons' short-range forces, by other defects and by grain boundaries is left out, which makes a mobility too high. AMSET counts each collision with a polar phonon in full, though most only deflect a carrier slightly, which makes it too low. These mobilities are of carriers that stay in their bands. One that traps itself on a site hops in every direction, and its band's mobility then doesn't apply. AMSET can't tell whether that happens. Whether the crystal can be doped is a question for its defects.

Further known sources of error: the mesh of k-points or wave vectors.

## The gap against temperature of SbWS4F in polymorph S2

Structure: S2 (P1), 42 atoms

Atoms move even at 0 K, and that moves the band edges. The shift is found here by freezing the motion. In a supercell every phonon is given its root mean square amplitude at a temperature, with a random sign, and DFT gives the levels of that one arrangement. Each pattern of signs is calculated forward and reversed, which cancels every term that is odd in the displacements, and several patterns show how much is left of the cross terms between modes. The same signs serve at every temperature. Freezing the atoms is sound between levels that lie far more than a phonon's energy apart, and is rough for closer ones.

The levels are from VASP with r²SCAN+rVV10 at a cutoff of 500 eV. The density is summed at the one wave vector (¼, ¼, ¼) of the supercell, which can split degenerate levels a little, and the wave vectors of the band edges are added with no weight. The weighted point alone sets the Fermi level, so the occupations that VASP prints at the others mean nothing, and the edges are found by counting bands. Only differences from the same supercell at rest are used. A single edge's shift is measured from the cell's mean electrostatic potential, and only the gap's is free of that reference.

### The supercells and their phonons

A displaced supercell samples only the phonons whose waves fit it, so it should be wide in every direction. Among the multiples of the cell of its size, the roundest was taken, and a smaller one to show how much the size matters.

| Supercell | Atoms | Rows, in the cell's vectors | Lengths (Å) | Volume (Å³) |
| --- | --- | --- | --- | --- |
| Main | 84 | 1 −1 0; 1 1 0; 0 0 1 | 10.90, 10.94, 17.71 | 1816 |
| Small | 42 | 1 0 0; 0 1 0; 0 0 1 | 5.51, 9.43, 17.71 | 908 |

The phonons come from PET-MAD, a potential learned from r²SCAN, which is the one meant here unless another is named, by displacements of 0.02 Å at DFT's lattice. Its atoms were first relaxed, and moved by at most 0.214 Å. The modes are then laid on DFT's own positions. The main supercell has 249 modes besides the translations, all real. Their frequencies in THz are:

```
0.33 0.46 0.51 0.54 0.64 0.84 0.85 0.96 1.05 1.08 1.09 1.13 1.21 1.25 1.29 1.31
1.40 1.44 1.49 1.57 1.60 1.62 1.65 1.70 1.77 1.77 1.81 1.84 1.88 1.91 2.02 2.16
2.20 2.21 2.23 2.23 2.32 2.35 2.48 2.50 2.56 2.56 2.60 2.71 2.74 2.75 2.76 2.76
2.82 2.83 2.85 2.85 2.87 2.88 2.94 2.96 3.10 3.11 3.17 3.26 3.34 3.41 3.42 3.44
3.44 3.45 3.45 3.48 3.51 3.60 3.63 3.70 3.70 3.78 3.84 3.93 3.95 4.02 4.03 4.04
4.08 4.11 4.12 4.14 4.20 4.21 4.24 4.25 4.25 4.26 4.29 4.32 4.33 4.34 4.35 4.36
4.39 4.42 4.45 4.46 4.48 4.61 4.71 4.72 4.76 4.82 4.86 5.09 5.10 5.38 5.57 5.59
5.62 5.83 6.10 6.15 6.22 6.27 6.32 6.33 6.45 6.50 6.59 6.59 6.64 6.70 7.20 7.85
7.98 8.09 8.10 8.14 8.16 8.25 8.26 8.27 8.38 8.43 8.53 8.67 8.71 8.80 8.83 8.90
8.92 8.94 8.95 8.96 8.98 8.99 9.01 9.14 9.16 9.18 9.18 9.23 9.28 9.33 9.71 9.81
9.82 9.86 9.91 9.95 9.96 9.96 9.98 9.99 10.00 10.01 10.04 10.06 10.07 10.09 10.10 10.12
10.13 10.16 10.18 10.20 10.22 10.30 10.43 10.43 10.53 10.57 10.58 10.61 10.65 10.66 10.67 10.69
10.70 10.70 10.74 10.76 10.77 10.78 10.81 10.90 10.97 11.07 11.09 11.11 11.15 11.15 11.16 11.18
11.20 11.22 11.25 11.32 11.36 11.42 11.78 11.82 11.85 11.86 11.89 11.90 11.98 11.99 12.01 12.37
12.44 12.50 12.59 12.64 12.67 14.09 14.39 14.49 14.50 14.57 14.58 14.63 14.72 14.90 14.91 14.98
15.02 15.05 15.16 15.17 15.46 16.11 16.44 16.55 17.13
```

A mode of angular frequency ω has the mean square amplitude σ² = (ħ/2ω) coth(ħω/2kT), in coordinates weighted by the square root of the mass. Summed over the modes, that gives each element's root mean square displacement along one axis, in pm:

| T (K) | F | S | Sb | W |
| --- | --- | --- | --- | --- |
| 0 | 8.8 | 5.6 | 4.6 | 2.7 |
| 75 | 14.4 | 8.1 | 8.2 | 4.2 |
| 150 | 19.6 | 10.7 | 11.3 | 5.7 |
| 300 | 27.4 | 14.7 | 15.9 | 8.0 |
| 600 | 38.7 | 20.7 | 22.5 | 11.2 |

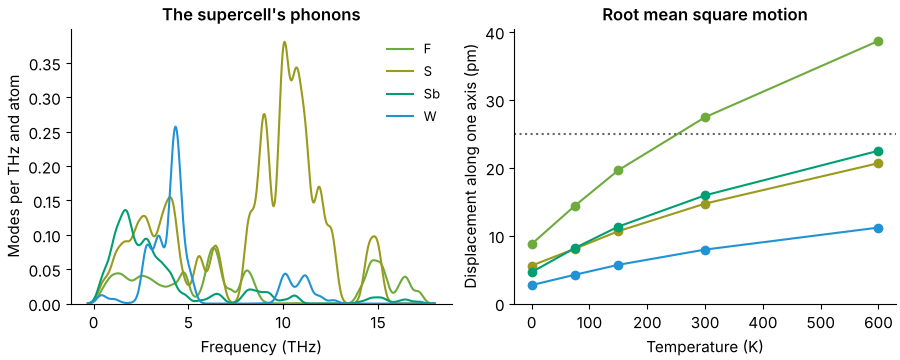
The phonons from which the supercell of 84 atoms is displaced, divided among the elements by their shares of each mode's kinetic energy (left), and each element's harmonic motion (right). Temperatures at which any element passes the dotted line aren't used.

Harmonic motion is taken as a guide only up to 25 pm, and the supercells are displaced as at 0, 75 and 150 K.

### The main supercell, of 84 atoms

At rest its 720 electrons fill 360 bands. VASP's settings, its cycles and its levels round the gap were:

```
ENCUT = 500
EDIFF = 2.52e-05
NBANDS = 436
ISMEAR = 0
SIGMA = 0.02
METAGGA = R2SCAN
LUSE_VDW = True
BPARAM = 11.95
CPARAM = 0.0093
ISYM = -1
```

```
       N       E                     dE             d eps       ncg     rms          rms(c)
DAV:   1    -0.142717546584E+04   -0.14272E+04   -0.19816E+01  4380   0.161E+01    0.916E+01
DAV:   2    -0.142725361041E+04   -0.78145E-01   -0.23824E+00  5070   0.873E+00    0.606E+01
DAV:   3    -0.142727338869E+04   -0.19778E-01   -0.81984E-01  5130   0.641E+00    0.659E+00
DAV:   4    -0.142725293706E+04    0.20452E-01   -0.32440E-01  5030   0.315E+00    0.123E+00
DAV:   5    -0.142724740584E+04    0.55312E-02   -0.93152E-02  5140   0.116E+00    0.510E-01
DAV:   6    -0.142724698638E+04    0.41946E-03   -0.96834E-03  4860   0.306E-01    0.320E-01
DAV:   7    -0.142724661526E+04    0.37112E-03   -0.21610E-03  4230   0.162E-01    0.150E-01
DAV:   8    -0.142724643052E+04    0.18474E-03   -0.15922E-03  4450   0.187E-01    0.155E-01
DAV:   9    -0.142724639597E+04    0.34549E-04   -0.47872E-04  3700   0.788E-02    0.412E-02
DAV:  10    -0.142724635258E+04    0.43394E-04   -0.28397E-05  2140   0.674E-02    0.310E-02
DAV:  11    -0.142724634005E+04    0.12530E-04   -0.20932E-04  3150   0.772E-02    0.224E-02
DAV:  12    -0.142724636289E+04   -0.22848E-04   -0.29042E-05  2070   0.529E-02
   1 F= -.14272464E+04 E0= -.14272464E+04  d E =-.327031E-20
```

```
 k-point     2 :      -0.3333    0.3333   -0.5000
  band No.  band energies     occupation
    355       3.6584      2.00000
    356       3.9202      2.00000
    357       3.9254      2.00000
    358       3.9931      2.00000
    359       4.0980      2.00000
    360       4.1885      1.29083
    361       6.1580      0.00000
    362       6.2075      0.00000
    363       6.2117      0.00000
    364       6.2496      0.00000
    365       6.2749      0.00000
    366       6.2934      0.00000
 k-point     3 :       0.0000    0.0000    0.0000
  band No.  band energies     occupation
    355       3.9183      2.00000
    356       3.9508      2.00000
    357       3.9710      2.00000
    358       4.0316      2.00000
    359       4.0356      2.00000
    360       4.1047      2.00000
    361       5.9620      0.00000
    362       5.9653      0.00000
    363       6.0370      0.00000
    364       6.0464      0.00000
    365       6.1075      0.00000
    366       6.1116      0.00000
```
The first 8 conduction levels, from the gap outwards: 5.9620 5.9653 6.0370 6.0464 6.1075 6.1116 6.1330 6.1606

In the supercell's zone the valence edge lies at (−0.333, 0.333, −0.5), and the conduction edge at Γ. The gap at rest is 5.9620 − 4.1885 = 1.7735 eV, the energy is −1427.2464 eV, and the root mean square force 0.109 eV/Å.

Vibrations mix levels that are closer than a phonon's energy, which here reaches 71 meV. So each edge is followed as the mean of a group of levels, cut off at the widest spacing that starts within 71 meV of the edge and ends beyond 35 meV. That is one level for the valence edge, at 4.1885 eV, and the mean of 2 levels within 0.003 eV for the conduction edge, at 5.9636 eV. Their separation at rest is 1.7751 eV, and its change is taken as the gap's shift.

#### Main supercell at 0 K

Pattern 1, forward: 12 cycles, energy −1425.4121 eV, root mean square force 0.552 eV/Å.

```
 k-point     2 :      -0.3333    0.3333   -0.5000
  band No.  band energies     occupation
    355       3.6822      2.00000
    356       3.8973      2.00000
    357       3.9227      2.00000
    358       3.9677      2.00000
    359       4.1029      2.00000
    360       4.1761      2.00000
    361       6.0357      0.00000
    362       6.0848      0.00000
    363       6.1218      0.00000
    364       6.1709      0.00000
    365       6.2037      0.00000
    366       6.2415      0.00000
 k-point     3 :       0.0000    0.0000    0.0000
  band No.  band energies     occupation
    355       3.8921      2.00000
    356       3.9385      2.00000
    357       3.9859      2.00000
    358       4.0109      2.00000
    359       4.1051      2.00000
    360       4.1458      2.00000
    361       5.8750      0.00000
    362       5.9199      0.00000
    363       5.9576      0.00000
    364       5.9876      0.00000
    365       6.0055      0.00000
    366       6.0977      0.00000
```
The first 8 conduction levels, from the gap outwards: 5.8750 5.9199 5.9576 5.9876 6.0055 6.0977 6.1134 6.1770

Pattern 1, reversed: 12 cycles, energy −1425.1653 eV, root mean square force 0.595 eV/Å.

```
 k-point     2 :      -0.3333    0.3333   -0.5000
  band No.  band energies     occupation
    355       3.6924      2.00000
    356       3.8952      2.00000
    357       3.9444      2.00000
    358       3.9788      2.00000
    359       4.1937      2.00000
    360       4.2630      1.64048
    361       6.0923      0.00000
    362       6.1310      0.00000
    363       6.1844      0.00000
    364       6.2309      0.00000
    365       6.2426      0.00000
    366       6.2648      0.00000
 k-point     3 :       0.0000    0.0000    0.0000
  band No.  band energies     occupation
    355       3.9176      2.00000
    356       3.9511      2.00000
    357       3.9793      2.00000
    358       4.0494      2.00000
    359       4.1255      2.00000
    360       4.1368      2.00000
    361       5.8536      0.00000
    362       5.8766      0.00000
    363       6.0255      0.00000
    364       6.0359      0.00000
    365       6.1040      0.00000
    366       6.1168      0.00000
```
The first 8 conduction levels, from the gap outwards: 5.8536 5.8766 6.0255 6.0359 6.1040 6.1168 6.1472 6.1989

Pattern 2, forward: 12 cycles, energy −1425.1196 eV, root mean square force 0.597 eV/Å.

```
 k-point     2 :      -0.3333    0.3333   -0.5000
  band No.  band energies     occupation
    355       3.6727      2.00000
    356       3.8465      2.00000
    357       3.9646      2.00000
    358       4.0025      2.00000
    359       4.1453      2.00000
    360       4.2575      2.00000
    361       6.1442      0.00000
    362       6.1607      0.00000
    363       6.1999      0.00000
    364       6.2140      0.00000
    365       6.2438      0.00000
    366       6.2812      0.00000
 k-point     3 :       0.0000    0.0000    0.0000
  band No.  band energies     occupation
    355       3.9154      2.00000
    356       3.9316      2.00000
    357       3.9993      2.00000
    358       4.0520      2.00000
    359       4.1052      2.00000
    360       4.1794      2.00000
    361       5.8839      0.00000
    362       5.9071      0.00000
    363       6.0373      0.00000
    364       6.0674      0.00000
    365       6.0783      0.00000
    366       6.1095      0.00000
```
The first 8 conduction levels, from the gap outwards: 5.8839 5.9071 6.0373 6.0674 6.0783 6.1095 6.1504 6.1955

Pattern 2, reversed: 13 cycles, energy −1425.4680 eV, root mean square force 0.536 eV/Å.

```
 k-point     2 :      -0.3333    0.3333   -0.5000
  band No.  band energies     occupation
    355       3.7005      2.00000
    356       3.9130      2.00000
    357       3.9358      2.00000
    358       4.0082      2.00000
    359       4.1165      2.00000
    360       4.2064      2.00000
    361       6.0468      0.00000
    362       6.1024      0.00000
    363       6.1260      0.00000
    364       6.1973      0.00000
    365       6.2197      0.00000
    366       6.2591      0.00000
 k-point     3 :       0.0000    0.0000    0.0000
  band No.  band energies     occupation
    355       3.9265      2.00000
    356       3.9545      2.00000
    357       3.9951      2.00000
    358       4.0123      2.00000
    359       4.0840      2.00000
    360       4.1251      2.00000
    361       5.9104      0.00000
    362       5.9361      0.00000
    363       5.9611      0.00000
    364       5.9937      0.00000
    365       6.0540      0.00000
    366       6.0888      0.00000
```
The first 8 conduction levels, from the gap outwards: 5.9104 5.9361 5.9611 5.9937 6.0540 6.0888 6.1279 6.1336

Pattern 3, forward: 13 cycles, energy −1425.3705 eV, root mean square force 0.576 eV/Å.

```
 k-point     2 :      -0.3333    0.3333   -0.5000
  band No.  band energies     occupation
    355       3.7091      2.00000
    356       3.9275      2.00000
    357       3.9903      2.00000
    358       4.0450      2.00000
    359       4.0645      2.00000
    360       4.2448      1.99994
    361       6.1052      0.00000
    362       6.1556      0.00000
    363       6.1953      0.00000
    364       6.2336      0.00000
    365       6.2574      0.00000
    366       6.3102      0.00000
 k-point     3 :       0.0000    0.0000    0.0000
  band No.  band energies     occupation
    355       3.9094      2.00000
    356       3.9625      2.00000
    357       4.0338      2.00000
    358       4.0517      2.00000
    359       4.0993      2.00000
    360       4.1514      2.00000
    361       5.8990      0.00000
    362       5.9167      0.00000
    363       6.0123      0.00000
    364       6.0571      0.00000
    365       6.0989      0.00000
    366       6.1486      0.00000
```
The first 8 conduction levels, from the gap outwards: 5.8990 5.9167 6.0123 6.0571 6.0989 6.1486 6.1872 6.2275

Pattern 3, reversed: 12 cycles, energy −1425.3116 eV, root mean square force 0.530 eV/Å.

```
 k-point     2 :      -0.3333    0.3333   -0.5000
  band No.  band energies     occupation
    355       3.6685      2.00000
    356       3.8507      2.00000
    357       3.9115      2.00000
    358       4.0246      2.00000
    359       4.0546      2.00000
    360       4.2221      1.99787
    361       5.9125      0.00000
    362       6.0343      0.00000
    363       6.1071      0.00000
    364       6.1459      0.00000
    365       6.1799      0.00000
    366       6.2378      0.00000
 k-point     3 :       0.0000    0.0000    0.0000
  band No.  band energies     occupation
    355       3.8852      2.00000
    356       3.8991      2.00000
    357       3.9466      2.00000
    358       4.0091      2.00000
    359       4.0958      2.00000
    360       4.1642      2.00000
    361       5.8685      0.00000
    362       5.9152      0.00000
    363       5.9403      0.00000
    364       5.9694      0.00000
    365       6.0137      0.00000
    366       6.0505      0.00000
```
The first 8 conduction levels, from the gap outwards: 5.8685 5.9152 5.9403 5.9694 6.0137 6.0505 6.0702 6.0913

| Pattern | Separation, forward (eV) | Reversed (eV) | Their mean (eV) | Less that at rest (meV) | Valence edge's shift (meV) | Conduction edge's shift (meV) |
| --- | --- | --- | --- | --- | --- | --- |
| 1 | 1.7214 | 1.6021 | 1.6617 | −113.4 | +31.0 | −82.4 |
| 2 | 1.6380 | 1.7168 | 1.6774 | −97.7 | +43.4 | −54.3 |
| 3 | 1.6631 | 1.6697 | 1.6664 | −108.7 | +44.9 | −63.8 |

The mean shift of the gap is −106.6 meV, with a standard error of 4.7 meV over the 3 patterns.

#### Main supercell at 75 K

Pattern 1, forward: 12 cycles, energy −1425.2466 eV, root mean square force 0.537 eV/Å.

```
 k-point     2 :      -0.3333    0.3333   -0.5000
  band No.  band energies     occupation
    355       3.6956      2.00000
    356       3.8602      2.00000
    357       3.9057      2.00000
    358       3.9598      2.00000
    359       4.0893      2.00000
    360       4.1704      2.00000
    361       6.0301      0.00000
    362       6.0689      0.00000
    363       6.1155      0.00000
    364       6.1651      0.00000
    365       6.2068      0.00000
    366       6.2380      0.00000
 k-point     3 :       0.0000    0.0000    0.0000
  band No.  band energies     occupation
    355       3.8580      2.00000
    356       3.9378      2.00000
    357       3.9801      2.00000
    358       4.0211      2.00000
    359       4.1037      2.00000
    360       4.1580      2.00000
    361       5.8760      0.00000
    362       5.9246      0.00000
    363       5.9573      0.00000
    364       5.9938      0.00000
    365       6.0179      0.00000
    366       6.1015      0.00000
```
The first 8 conduction levels, from the gap outwards: 5.8760 5.9246 5.9573 5.9938 6.0179 6.1015 6.1051 6.1708

Pattern 1, reversed: 12 cycles, energy −1424.9114 eV, root mean square force 0.606 eV/Å.

```
 k-point     2 :      -0.3333    0.3333   -0.5000
  band No.  band energies     occupation
    355       3.6835      2.00000
    356       3.8960      2.00000
    357       3.9413      2.00000
    358       3.9798      2.00000
    359       4.2303      2.00000
    360       4.2955      1.99971
    361       6.0641      0.00000
    362       6.1112      0.00000
    363       6.1699      0.00000
    364       6.2140      0.00000
    365       6.2326      0.00000
    366       6.2592      0.00000
 k-point     3 :       0.0000    0.0000    0.0000
  band No.  band energies     occupation
    355       3.9223      2.00000
    356       3.9422      2.00000
    357       3.9842      2.00000
    358       4.0524      2.00000
    359       4.1518      2.00000
    360       4.1572      2.00000
    361       5.8323      0.00000
    362       5.8569      0.00000
    363       6.0103      0.00000
    364       6.0208      0.00000
    365       6.0915      0.00000
    366       6.1026      0.00000
```
The first 8 conduction levels, from the gap outwards: 5.8323 5.8569 6.0103 6.0208 6.0915 6.1026 6.1336 6.1838

Pattern 2, forward: 13 cycles, energy −1424.9235 eV, root mean square force 0.594 eV/Å.

```
 k-point     2 :      -0.3333    0.3333   -0.5000
  band No.  band energies     occupation
    355       3.6809      2.00000
    356       3.8381      2.00000
    357       3.9669      2.00000
    358       3.9978      2.00000
    359       4.1315      2.00000
    360       4.2483      1.99992
    361       6.1345      0.00000
    362       6.1534      0.00000
    363       6.1997      0.00000
    364       6.2144      0.00000
    365       6.2316      0.00000
    366       6.2853      0.00000
 k-point     3 :       0.0000    0.0000    0.0000
  band No.  band energies     occupation
    355       3.9106      2.00000
    356       3.9385      2.00000
    357       3.9816      2.00000
    358       4.0488      2.00000
    359       4.1023      2.00000
    360       4.1804      2.00000
    361       5.8862      0.00000
    362       5.9103      0.00000
    363       6.0411      0.00000
    364       6.0657      0.00000
    365       6.0806      0.00000
    366       6.1100      0.00000
```
The first 8 conduction levels, from the gap outwards: 5.8862 5.9103 6.0411 6.0657 6.0806 6.1100 6.1493 6.2032

Pattern 2, reversed: 12 cycles, energy −1425.2670 eV, root mean square force 0.544 eV/Å.

```
 k-point     2 :      -0.3333    0.3333   -0.5000
  band No.  band energies     occupation
    355       3.7015      2.00000
    356       3.9138      2.00000
    357       3.9383      2.00000
    358       4.0157      2.00000
    359       4.1395      2.00000
    360       4.2268      2.00000
    361       6.0421      0.00000
    362       6.0925      0.00000
    363       6.1157      0.00000
    364       6.1889      0.00000
    365       6.2151      0.00000
    366       6.2522      0.00000
 k-point     3 :       0.0000    0.0000    0.0000
  band No.  band energies     occupation
    355       3.9301      2.00000
    356       3.9657      2.00000
    357       4.0010      2.00000
    358       4.0208      2.00000
    359       4.0951      2.00000
    360       4.1430      2.00000
    361       5.9053      0.00000
    362       5.9311      0.00000
    363       5.9514      0.00000
    364       5.9873      0.00000
    365       6.0434      0.00000
    366       6.0928      0.00000
```
The first 8 conduction levels, from the gap outwards: 5.9053 5.9311 5.9514 5.9873 6.0434 6.0928 6.1244 6.1340

Pattern 3, forward: 13 cycles, energy −1425.1679 eV, root mean square force 0.565 eV/Å.

```
 k-point     2 :      -0.3333    0.3333   -0.5000
  band No.  band energies     occupation
    355       3.7228      2.00000
    356       3.9402      2.00000
    357       3.9919      2.00000
    358       4.0327      2.00000
    359       4.0499      2.00000
    360       4.2216      2.00000
    361       6.1088      0.00000
    362       6.1404      0.00000
    363       6.1947      0.00000
    364       6.2282      0.00000
    365       6.2521      0.00000
    366       6.3122      0.00000
 k-point     3 :       0.0000    0.0000    0.0000
  band No.  band energies     occupation
    355       3.9061      2.00000
    356       3.9723      2.00000
    357       4.0221      2.00000
    358       4.0395      2.00000
    359       4.1014      2.00000
    360       4.1454      2.00000
    361       5.9072      0.00000
    362       5.9234      0.00000
    363       6.0188      0.00000
    364       6.0620      0.00000
    365       6.0992      0.00000
    366       6.1580      0.00000
```
The first 8 conduction levels, from the gap outwards: 5.9072 5.9234 6.0188 6.0620 6.0992 6.1580 6.1918 6.2226

Pattern 3, reversed: 12 cycles, energy −1425.0977 eV, root mean square force 0.536 eV/Å.

```
 k-point     2 :      -0.3333    0.3333   -0.5000
  band No.  band energies     occupation
    355       3.6663      2.00000
    356       3.8576      2.00000
    357       3.9094      2.00000
    358       4.0409      2.00000
    359       4.0777      2.00000
    360       4.2236      2.00000
    361       5.8943      0.00000
    362       6.0336      0.00000
    363       6.0912      0.00000
    364       6.1368      0.00000
    365       6.1750      0.00000
    366       6.2301      0.00000
 k-point     3 :       0.0000    0.0000    0.0000
  band No.  band energies     occupation
    355       3.8813      2.00000
    356       3.9085      2.00000
    357       3.9646      2.00000
    358       4.0036      2.00000
    359       4.1240      2.00000
    360       4.1736      2.00000
    361       5.8550      0.00000
    362       5.9026      0.00000
    363       5.9396      0.00000
    364       5.9564      0.00000
    365       5.9980      0.00000
    366       6.0327      0.00000
```
The first 8 conduction levels, from the gap outwards: 5.8550 5.9026 5.9396 5.9564 5.9980 6.0327 6.0669 6.0764

| Pattern | Separation, forward (eV) | Reversed (eV) | Their mean (eV) | Less that at rest (meV) | Valence edge's shift (meV) | Conduction edge's shift (meV) |
| --- | --- | --- | --- | --- | --- | --- |
| 1 | 1.7299 | 1.5491 | 1.6395 | −135.6 | +44.4 | −91.2 |
| 2 | 1.6499 | 1.6914 | 1.6707 | −104.5 | +49.1 | −55.4 |
| 3 | 1.6937 | 1.6552 | 1.6745 | −100.7 | +34.1 | −66.6 |

The mean shift of the gap is −113.6 meV, with a standard error of 11.1 meV over the 3 patterns.

#### Main supercell at 150 K

Pattern 1, forward: 12 cycles, energy −1424.7029 eV, root mean square force 0.556 eV/Å.

```
 k-point     2 :      -0.3333    0.3333   -0.5000
  band No.  band energies     occupation
    355       3.7162      2.00000
    356       3.8234      2.00000
    357       3.8725      2.00000
    358       3.9689      2.00000
    359       4.0819      2.00000
    360       4.1687      2.00000
    361       6.0047      0.00000
    362       6.0370      0.00000
    363       6.1024      0.00000
    364       6.1419      0.00000
    365       6.1935      0.00000
    366       6.2208      0.00000
 k-point     3 :       0.0000    0.0000    0.0000
  band No.  band energies     occupation
    355       3.8161      2.00000
    356       3.9416      2.00000
    357       3.9809      2.00000
    358       4.0427      2.00000
    359       4.1120      2.00000
    360       4.1706      2.00000
    361       5.8551      0.00000
    362       5.9106      0.00000
    363       5.9428      0.00000
    364       5.9872      0.00000
    365       6.0284      0.00000
    366       6.0859      0.00000
```
The first 8 conduction levels, from the gap outwards: 5.8551 5.9106 5.9428 5.9872 6.0284 6.0859 6.1036 6.1483

Pattern 1, reversed: 14 cycles, energy −1424.3010 eV, root mean square force 0.641 eV/Å.

```
 k-point     2 :      -0.3333    0.3333   -0.5000
  band No.  band energies     occupation
    355       3.6833      2.00000
    356       3.8914      2.00000
    357       3.9415      2.00000
    358       3.9863      2.00000
    359       4.2664      1.99928
    360       4.3284      0.31448
    361       6.0185      0.00000
    362       6.0693      0.00000
    363       6.1336      0.00000
    364       6.1823      0.00000
    365       6.2042      0.00000
    366       6.2456      0.00000
 k-point     3 :       0.0000    0.0000    0.0000
  band No.  band energies     occupation
    355       3.9204      2.00000
    356       3.9349      2.00000
    357       3.9912      2.00000
    358       4.0553      2.00000
    359       4.1751      2.00000
    360       4.1883      2.00000
    361       5.7908      0.00000
    362       5.8191      0.00000
    363       5.9807      0.00000
    364       5.9933      0.00000
    365       6.0710      0.00000
    366       6.0857      0.00000
```
The first 8 conduction levels, from the gap outwards: 5.7908 5.8191 5.9807 5.9933 6.0710 6.0857 6.1125 6.1704

Pattern 2, forward: 12 cycles, energy −1424.3673 eV, root mean square force 0.621 eV/Å.

```
 k-point     2 :      -0.3333    0.3333   -0.5000
  band No.  band energies     occupation
    355       3.6937      2.00000
    356       3.8250      2.00000
    357       3.9666      2.00000
    358       3.9977      2.00000
    359       4.1408      2.00000
    360       4.2581      2.00000
    361       6.1100      0.00000
    362       6.1377      0.00000
    363       6.1894      0.00000
    364       6.1998      0.00000
    365       6.2233      0.00000
    366       6.2822      0.00000
 k-point     3 :       0.0000    0.0000    0.0000
  band No.  band energies     occupation
    355       3.9034      2.00000
    356       3.9445      2.00000
    357       3.9843      2.00000
    358       4.0566      2.00000
    359       4.1126      2.00000
    360       4.1936      2.00000
    361       5.8769      0.00000
    362       5.9032      0.00000
    363       6.0303      0.00000
    364       6.0576      0.00000
    365       6.0841      0.00000
    366       6.1003      0.00000
```
The first 8 conduction levels, from the gap outwards: 5.8769 5.9032 6.0303 6.0576 6.0841 6.1003 6.1445 6.2099

Pattern 2, reversed: 13 cycles, energy −1424.7769 eV, root mean square force 0.570 eV/Å.

```
 k-point     2 :      -0.3333    0.3333   -0.5000
  band No.  band energies     occupation
    355       3.7144      2.00000
    356       3.9126      2.00000
    357       3.9463      2.00000
    358       4.0150      2.00000
    359       4.1630      2.00000
    360       4.2482      2.00000
    361       6.0212      0.00000
    362       6.0600      0.00000
    363       6.0962      0.00000
    364       6.1590      0.00000
    365       6.1935      0.00000
    366       6.2425      0.00000
 k-point     3 :       0.0000    0.0000    0.0000
  band No.  band energies     occupation
    355       3.9284      2.00000
    356       3.9798      2.00000
    357       4.0078      2.00000
    358       4.0286      2.00000
    359       4.1094      2.00000
    360       4.1652      2.00000
    361       5.8896      0.00000
    362       5.9137      0.00000
    363       5.9368      0.00000
    364       5.9767      0.00000
    365       6.0281      0.00000
    366       6.0878      0.00000
```
The first 8 conduction levels, from the gap outwards: 5.8896 5.9137 5.9368 5.9767 6.0281 6.0878 6.1304 6.1338

Pattern 3, forward: 12 cycles, energy −1424.5381 eV, root mean square force 0.590 eV/Å.

```
 k-point     2 :      -0.3333    0.3333   -0.5000
  band No.  band energies     occupation
    355       3.7450      2.00000
    356       3.9576      2.00000
    357       3.9849      2.00000
    358       4.0332      2.00000
    359       4.0551      2.00000
    360       4.2090      1.99982
    361       6.0882      0.00000
    362       6.1144      0.00000
    363       6.1769      0.00000
    364       6.2039      0.00000
    365       6.2371      0.00000
    366       6.2970      0.00000
 k-point     3 :       0.0000    0.0000    0.0000
  band No.  band energies     occupation
    355       3.9182      2.00000
    356       3.9828      2.00000
    357       4.0138      2.00000
    358       4.0425      2.00000
    359       4.1127      2.00000
    360       4.1520      2.00000
    361       5.8975      0.00000
    362       5.9135      0.00000
    363       6.0129      0.00000
    364       6.0584      0.00000
    365       6.0990      0.00000
    366       6.1657      0.00000
```
The first 8 conduction levels, from the gap outwards: 5.8975 5.9135 6.0129 6.0584 6.0990 6.1657 6.1908 6.1966

Pattern 3, reversed: 12 cycles, energy −1424.5788 eV, root mean square force 0.567 eV/Å.

```
 k-point     2 :      -0.3333    0.3333   -0.5000
  band No.  band energies     occupation
    355       3.6777      2.00000
    356       3.8633      2.00000
    357       3.9107      2.00000
    358       4.0555      2.00000
    359       4.0965      2.00000
    360       4.2098      1.99983
    361       5.8484      0.00000
    362       6.0092      0.00000
    363       6.0589      0.00000
    364       6.1069      0.00000
    365       6.1532      0.00000
    366       6.2076      0.00000
 k-point     3 :       0.0000    0.0000    0.0000
  band No.  band energies     occupation
    355       3.8755      2.00000
    356       3.9140      2.00000
    357       3.9861      2.00000
    358       4.0003      2.00000
    359       4.1437      2.00000
    360       4.1774      2.00000
    361       5.8228      0.00000
    362       5.8797      0.00000
    363       5.9240      0.00000
    364       5.9270      0.00000
    365       5.9622      0.00000
    366       6.0126      0.00000
```
The first 8 conduction levels, from the gap outwards: 5.8228 5.8797 5.9240 5.9270 5.9622 6.0126 6.0589 6.0664

| Pattern | Separation, forward (eV) | Reversed (eV) | Their mean (eV) | Less that at rest (meV) | Valence edge's shift (meV) | Conduction edge's shift (meV) |
| --- | --- | --- | --- | --- | --- | --- |
| 1 | 1.7141 | 1.4765 | 1.5953 | −179.8 | +60.0 | −119.7 |
| 2 | 1.6320 | 1.6535 | 1.6427 | −132.4 | +64.6 | −67.8 |
| 3 | 1.6965 | 1.6414 | 1.6690 | −106.2 | +20.9 | −85.3 |

The mean shift of the gap is −139.5 meV, with a standard error of 21.5 meV over the 3 patterns.

### The small supercell, of 42 atoms

At rest its 360 electrons fill 180 bands. VASP's settings, its cycles and its levels round the gap were:

```
ENCUT = 500
EDIFF = 1.26e-05
NBANDS = 218
ISMEAR = 0
SIGMA = 0.02
METAGGA = R2SCAN
LUSE_VDW = True
BPARAM = 11.95
CPARAM = 0.0093
ISYM = -1
```

```
       N       E                     dE             d eps       ncg     rms          rms(c)
DAV:   1    -0.713707976560E+03   -0.71371E+03   -0.11026E+01  2280   0.157E+01    0.740E+01
DAV:   2    -0.713673282552E+03    0.34694E-01   -0.77276E-01  2655   0.812E+00    0.457E+01
DAV:   3    -0.713696496850E+03   -0.23214E-01   -0.39714E-01  2535   0.473E+00    0.138E+00
DAV:   4    -0.713679546567E+03    0.16950E-01   -0.95364E-02  2610   0.240E+00    0.863E-01
DAV:   5    -0.713677748226E+03    0.17983E-02   -0.35100E-02  2550   0.113E+00    0.392E-01
DAV:   6    -0.713677248609E+03    0.49962E-03   -0.51985E-03  2490   0.361E-01    0.237E-01
DAV:   7    -0.713677239717E+03    0.88916E-05   -0.14084E-03  2520   0.297E-01    0.109E-01
DAV:   8    -0.713677269309E+03   -0.29592E-04   -0.31092E-04  2220   0.110E-01    0.479E-02
DAV:   9    -0.713677249499E+03    0.19810E-04   -0.34008E-05  1365   0.521E-02    0.295E-02
DAV:  10    -0.713677237896E+03    0.11603E-04   -0.30040E-05  1245   0.527E-02    0.112E-02
DAV:  11    -0.713677237464E+03    0.43205E-06   -0.18007E-05  1110   0.549E-02    0.903E-03
DAV:  12    -0.713677236564E+03    0.90010E-06   -0.70093E-06  1080   0.375E-02
   1 F= -.71367724E+03 E0= -.71367724E+03  d E =-.853885E-38
```

```
 k-point     2 :       0.0000    0.3333   -0.5000
  band No.  band energies     occupation
    175       3.5271      2.00000
    176       3.5604      2.00000
    177       3.6569      2.00000
    178       3.9251      2.00000
    179       4.0998      2.00000
    180       4.1907      1.99747
    181       6.2100      0.00000
    182       6.2738      0.00000
    183       6.3744      0.00000
    184       6.3827      0.00000
    185       6.5295      0.00000
    186       6.6124      0.00000
 k-point     3 :       0.0000    0.0000    0.0000
  band No.  band energies     occupation
    175       3.4118      2.00000
    176       3.8880      2.00000
    177       3.9490      2.00000
    178       3.9735      2.00000
    179       4.0340      2.00000
    180       4.1060      2.00000
    181       5.9603      0.00000
    182       5.9637      0.00000
    183       6.0358      0.00000
    184       6.1066      0.00000
    185       6.4531      0.00000
    186       6.6336      0.00000
```

In the supercell's zone the valence edge lies at (0, 0.333, −0.5), and the conduction edge at Γ. The gap at rest is 5.9603 − 4.1907 = 1.7696 eV, the energy is −713.6772 eV, and the root mean square force 0.105 eV/Å.

Vibrations mix levels that are closer than a phonon's energy, which here reaches 71 meV. So each edge is followed as the mean of a group of levels, cut off at the widest spacing that starts within 71 meV of the edge and ends beyond 35 meV. That is one level for the valence edge, at 4.1907 eV, and the mean of 2 levels within 0.003 eV for the conduction edge, at 5.9620 eV. Their separation at rest is 1.7713 eV, and its change is taken as the gap's shift.

#### Small supercell at 150 K

Pattern 1, forward: 12 cycles, energy −712.3290 eV, root mean square force 0.611 eV/Å.

```
 k-point     2 :       0.0000    0.3333   -0.5000
  band No.  band energies     occupation
    175       3.5271      2.00000
    176       3.5768      2.00000
    177       3.6541      2.00000
    178       3.9637      2.00000
    179       4.0441      2.00000
    180       4.1602      1.99998
    181       6.1539      0.00000
    182       6.2206      0.00000
    183       6.3087      0.00000
    184       6.3355      0.00000
    185       6.5766      0.00000
    186       6.6359      0.00000
 k-point     3 :       0.0000    0.0000    0.0000
  band No.  band energies     occupation
    175       3.4840      2.00000
    176       3.8510      2.00000
    177       3.8945      2.00000
    178       3.9454      2.00000
    179       3.9834      2.00000
    180       4.1729      1.99921
    181       5.8681      0.00000
    182       5.9033      0.00000
    183       5.9625      0.00000
    184       6.1701      0.00000
    185       6.4271      0.00000
    186       6.5943      0.00000
```

Pattern 1, reversed: 12 cycles, energy −712.2579 eV, root mean square force 0.577 eV/Å.

```
 k-point     2 :       0.0000    0.3333   -0.5000
  band No.  band energies     occupation
    175       3.5587      2.00000
    176       3.5924      2.00000
    177       3.7283      2.00000
    178       3.9577      2.00000
    179       4.1719      2.00000
    180       4.2302      2.00000
    181       6.0925      0.00000
    182       6.1761      0.00000
    183       6.3245      0.00000
    184       6.3954      0.00000
    185       6.4465      0.00000
    186       6.5433      0.00000
 k-point     3 :       0.0000    0.0000    0.0000
  band No.  band energies     occupation
    175       3.4413      2.00000
    176       3.8498      2.00000
    177       4.0081      2.00000
    178       4.0448      2.00000
    179       4.1051      2.00000
    180       4.1307      2.00000
    181       5.8925      0.00000
    182       6.0175      0.00000
    183       6.0254      0.00000
    184       6.1132      0.00000
    185       6.3161      0.00000
    186       6.4932      0.00000
```

Pattern 2, forward: 12 cycles, energy −712.0501 eV, root mean square force 0.606 eV/Å.

```
 k-point     2 :       0.0000    0.3333   -0.5000
  band No.  band energies     occupation
    175       3.5880      2.00000
    176       3.6900      2.00000
    177       3.7652      2.00000
    178       4.0148      2.00000
    179       4.0874      2.00000
    180       4.2334      2.00000
    181       6.1774      0.00000
    182       6.3296      0.00000
    183       6.3849      0.00000
    184       6.4471      0.00000
    185       6.5470      0.00000
    186       6.5881      0.00000
 k-point     3 :       0.0000    0.0000    0.0000
  band No.  band energies     occupation
    175       3.3844      2.00000
    176       3.8906      2.00000
    177       3.9978      2.00000
    178       4.0102      2.00000
    179       4.1054      2.00000
    180       4.2479      2.00000
    181       5.9181      0.00000
    182       5.9849      0.00000
    183       6.1453      0.00000
    184       6.2447      0.00000
    185       6.3160      0.00000
    186       6.5012      0.00000
```

Pattern 2, reversed: 12 cycles, energy −712.3240 eV, root mean square force 0.612 eV/Å.

```
 k-point     2 :       0.0000    0.3333   -0.5000
  band No.  band energies     occupation
    175       3.4475      2.00000
    176       3.5564      2.00000
    177       3.6595      2.00000
    178       3.8541      2.00000
    179       4.0639      2.00000
    180       4.2907      0.00000
    181       6.0049      0.00000
    182       6.1437      0.00000
    183       6.2870      0.00000
    184       6.3116      0.00000
    185       6.4251      0.00000
    186       6.5153      0.00000
 k-point     3 :       0.0000    0.0000    0.0000
  band No.  band energies     occupation
    175       3.4897      2.00000
    176       3.7833      2.00000
    177       3.8529      2.00000
    178       3.9686      2.00000
    179       4.0322      2.00000
    180       4.1670      1.99996
    181       5.7850      0.00000
    182       5.8585      0.00000
    183       5.9742      0.00000
    184       6.0764      0.00000
    185       6.4112      0.00000
    186       6.4875      0.00000
```

| Pattern | Separation, forward (eV) | Reversed (eV) | Their mean (eV) | Less that at rest (meV) | Valence edge's shift (meV) | Conduction edge's shift (meV) |
| --- | --- | --- | --- | --- | --- | --- |
| 1 | 1.7255 | 1.7248 | 1.7252 | −46.1 | +4.5 | −41.6 |
| 2 | 1.7181 | 1.5310 | 1.6246 | −146.7 | +71.4 | −75.4 |

The mean shift of the gap is −96.4 meV, with a standard error of 50.3 meV over the 2 patterns.

### Wider groups of levels

Displacements also make the edge's levels repel those a little further out. That narrows the gap in the real crystal too, but a supercell holds only a few of those levels, and one that happens to lie close can push far too hard. In a flat band the outermost level is also just that of the site which the displacements favour most. The mean of a wider group, cut off at the widest spacing between 0.15 and 0.35 eV from the edge, has none of these effects among its own levels, real or not, though it keeps those with deeper ones, and may take in other bands that move differently. Its difference from the edge's own shift is counted as an error. In the main supercell the wide groups have 5 and 8 of the valence and conduction levels, whose means lie 2.0404 eV apart at rest. In the small supercell the wide groups have 3 and 4 of the valence and conduction levels, whose means lie 1.9447 eV apart at rest.

| Supercell | T (K) | Pattern | Separation, forward (eV) | Reversed (eV) | Their mean less that at rest (meV) |
| --- | --- | --- | --- | --- | --- |
| Main | 0 | 1 | 2.0034 | 1.9898 | −43.8 |
| Main | 0 | 2 | 2.0104 | 1.9897 | −40.3 |
| Main | 0 | 3 | 2.0140 | 1.9772 | −44.8 |
| Main | 75 | 1 | 2.0213 | 1.9604 | −49.5 |
| Main | 75 | 2 | 2.0193 | 1.9744 | −43.5 |
| Main | 75 | 3 | 2.0256 | 1.9566 | −49.3 |
| Main | 150 | 1 | 2.0247 | 1.9201 | −68.0 |
| Main | 150 | 2 | 2.0132 | 1.9551 | −56.2 |
| Main | 150 | 3 | 2.0188 | 1.9295 | −66.2 |
| Small | 150 | 1 | 1.9200 | 1.8922 | −38.6 |
| Small | 150 | 2 | 1.9614 | 1.8540 | −37.1 |

### The amplitudes against DFT's forces

The displaced supercells also test the amplitudes. DFT's forces F do the work W = −F·u against the displacements u, which for harmonic motion is twice the energy E above rest. So 2E − W/2 is the quadratic part of DFT's energy, which should equal the potential's harmonic energy, and W/2 − E is the quartic part.

| T (K) | Pattern | Potential's harmonic energy (eV) | E, mean of the pair (eV) | W, mean of the pair (eV) | Quadratic part (eV) | Quartic part (eV) |
| --- | --- | --- | --- | --- | --- | --- |
| 0 | 1 | 1.836 | 1.958 | 3.904 | 1.963 | −0.005 |
| 0 | 2 | 1.836 | 1.953 | 3.915 | 1.947 | 0.005 |
| 0 | 3 | 1.836 | 1.905 | 3.814 | 1.904 | 0.001 |
| 75 | 1 | 1.978 | 2.167 | 4.357 | 2.156 | 0.011 |
| 75 | 2 | 1.978 | 2.151 | 4.309 | 2.148 | 0.003 |
| 75 | 3 | 1.978 | 2.114 | 4.252 | 2.101 | 0.012 |
| 150 | 1 | 2.400 | 2.744 | 5.626 | 2.676 | 0.068 |
| 150 | 2 | 2.400 | 2.674 | 5.421 | 2.638 | 0.036 |
| 150 | 3 | 2.400 | 2.688 | 5.499 | 2.626 | 0.062 |

The mean work over twice the potential's mean harmonic energy is r = 1.056 at 0 K, r = 1.089 at 75 K and r = 1.149 at 150 K. A ratio above 1, from either part, means that DFT's own amplitudes would be smaller. Their squares, and with them the shift, go as 1/√r at 0 K and nearer to 1/r when warm.

### Along molecular dynamics at 300 K

Harmonic displacements can strain bonds that real motion would keep, both because they run in straight lines and because the potential's modes are laid on DFT's positions, which aren't quite its own. As a check, the main supercell was also run by classical Langevin dynamics in PET-MAD at the static lattice, in steps of 3 fs. Every atom was given a mass of 30 u, which leaves classical averages over positions unchanged. This has the potential's full anharmonicity, and no zero-point motion. The shifts are measured from the potential's own structure at rest, which cancels part of its error in the structure. In DFT that structure lies +0.251 eV from the one used above, with a root mean square force of 0.127 eV/Å, and its levels were:

```
 k-point     2 :      -0.3333    0.3333   -0.5000
  band No.  band energies     occupation
    355       3.6252      2.00000
    356       3.8967      2.00000
    357       3.9543      2.00000
    358       4.0272      2.00000
    359       4.1857      2.00000
    360       4.2642      1.93316
    361       6.1522      0.00000
    362       6.1708      0.00000
    363       6.2188      0.00000
    364       6.2251      0.00000
    365       6.2711      0.00000
    366       6.3087      0.00000
 k-point     3 :       0.0000    0.0000    0.0000
  band No.  band energies     occupation
    355       3.9153      2.00000
    356       3.9798      2.00000
    357       4.0088      2.00000
    358       4.0790      2.00000
    359       4.1059      2.00000
    360       4.1511      2.00000
    361       5.9230      0.00000
    362       5.9267      0.00000
    363       6.0206      0.00000
    364       6.0307      0.00000
    365       6.0409      0.00000
    366       6.0956      0.00000
```
The first 8 conduction levels, from the gap outwards: 5.9230 5.9267 6.0206 6.0307 6.0409 6.0956 6.1068 6.1459

Its gap is 1.6588 eV, −114.7 meV from that of DFT's structure. As above, the valence edge is the mean of 1 and the conduction edge of 2 of its levels, and their separation is 5.9249 − 4.2642 = 1.6607 eV.

Snapshot 1, at 3 ps:

```
 k-point     2 :      -0.3333    0.3333   -0.5000
  band No.  band energies     occupation
    355       3.6639      2.00000
    356       3.9217      2.00000
    357       3.9577      2.00000
    358       4.0040      2.00000
    359       4.2223      2.00000
    360       4.3029      1.93225
    361       5.9526      0.00000
    362       5.9948      0.00000
    363       6.0405      0.00000
    364       6.1444      0.00000
    365       6.1702      0.00000
    366       6.2083      0.00000
 k-point     3 :       0.0000    0.0000    0.0000
  band No.  band energies     occupation
    355       3.9241      2.00000
    356       3.9788      2.00000
    357       3.9956      2.00000
    358       4.1073      2.00000
    359       4.1210      2.00000
    360       4.2140      2.00000
    361       5.7525      0.00000
    362       5.8003      0.00000
    363       5.9007      0.00000
    364       5.9121      0.00000
    365       6.0327      0.00000
    366       6.0484      0.00000
```
The first 8 conduction levels, from the gap outwards: 5.7525 5.8003 5.9007 5.9121 6.0327 6.0484 6.1321 6.1688

Snapshot 2, at 4.2 ps:

```
 k-point     2 :      -0.3333    0.3333   -0.5000
  band No.  band energies     occupation
    355       3.7467      2.00000
    356       3.9493      2.00000
    357       3.9580      2.00000
    358       4.1043      2.00000
    359       4.2568      2.00000
    360       4.3996      2.00000
    361       5.9566      0.00000
    362       5.9978      0.00000
    363       6.0521      0.00000
    364       6.1239      0.00000
    365       6.1495      0.00000
    366       6.2077      0.00000
 k-point     3 :       0.0000    0.0000    0.0000
  band No.  band energies     occupation
    355       3.9177      2.00000
    356       3.9778      2.00000
    357       4.0647      2.00000
    358       4.1541      2.00000
    359       4.2042      2.00000
    360       4.3458      2.00000
    361       5.6931      0.00000
    362       5.8281      0.00000
    363       5.9188      0.00000
    364       5.9602      0.00000
    365       6.0132      0.00000
    366       6.0792      0.00000
```
The first 8 conduction levels, from the gap outwards: 5.6931 5.8281 5.9188 5.9602 6.0132 6.0792 6.1052 6.1196

Snapshot 3, at 5.4 ps:

```
 k-point     2 :      -0.3333    0.3333   -0.5000
  band No.  band energies     occupation
    355       3.6990      2.00000
    356       3.8995      2.00000
    357       3.9830      2.00000
    358       4.1614      2.00000
    359       4.3779      2.00000
    360       4.4875      2.00000
    361       5.8537      0.00000
    362       6.0308      0.00000
    363       6.0594      0.00000
    364       6.1146      0.00000
    365       6.1527      0.00000
    366       6.1963      0.00000
 k-point     3 :       0.0000    0.0000    0.0000
  band No.  band energies     occupation
    355       3.9217      2.00000
    356       4.0050      2.00000
    357       4.0671      2.00000
    358       4.1746      2.00000
    359       4.2943      2.00000
    360       4.3886      2.00000
    361       5.8238      0.00000
    362       5.8657      0.00000
    363       5.8913      0.00000
    364       5.8995      0.00000
    365       5.9661      0.00000
    366       6.0250      0.00000
```
The first 8 conduction levels, from the gap outwards: 5.8238 5.8657 5.8913 5.8995 5.9661 6.0250 6.0682 6.1451

Snapshot 4, at 6.6 ps:

```
 k-point     2 :      -0.3333    0.3333   -0.5000
  band No.  band energies     occupation
    355       3.6927      2.00000
    356       3.8198      2.00000
    357       3.8666      2.00000
    358       4.2526      2.00000
    359       4.3076      2.00000
    360       4.6272      2.00000
    361       5.8576      0.00000
    362       5.9141      0.00000
    363       5.9670      0.00000
    364       6.0698      0.00000
    365       6.1275      0.00000
    366       6.1459      0.00000
 k-point     3 :       0.0000    0.0000    0.0000
  band No.  band energies     occupation
    355       3.8914      2.00000
    356       3.9169      2.00000
    357       3.9723      2.00000
    358       4.2284      2.00000
    359       4.3183      2.00000
    360       4.5318      2.00000
    361       5.6622      0.00000
    362       5.7547      0.00000
    363       5.8275      0.00000
    364       5.8993      0.00000
    365       5.9137      0.00000
    366       5.9959      0.00000
```
The first 8 conduction levels, from the gap outwards: 5.6622 5.7547 5.8275 5.8993 5.9137 5.9959 6.0506 6.1335

Snapshot 5, at 7.8 ps:

```
 k-point     2 :      -0.3333    0.3333   -0.5000
  band No.  band energies     occupation
    355       3.6706      2.00000
    356       3.8824      2.00000
    357       3.9460      2.00000
    358       4.0551      2.00000
    359       4.3902      2.00000
    360       4.4536      2.00000
    361       5.7909      0.00000
    362       5.9868      0.00000
    363       6.0484      0.00000
    364       6.1006      0.00000
    365       6.1074      0.00000
    366       6.1761      0.00000
 k-point     3 :       0.0000    0.0000    0.0000
  band No.  band energies     occupation
    355       3.8845      2.00000
    356       3.9805      2.00000
    357       3.9845      2.00000
    358       4.0518      2.00000
    359       4.3109      2.00000
    360       4.4658      2.00000
    361       5.7830      0.00000
    362       5.8172      0.00000
    363       5.8369      0.00000
    364       5.8695      0.00000
    365       5.8959      0.00000
    366       5.9504      0.00000
```
The first 8 conduction levels, from the gap outwards: 5.7830 5.8172 5.8369 5.8695 5.8959 5.9504 6.0352 6.0415

Snapshot 6, at 9 ps:

```
 k-point     2 :      -0.3333    0.3333   -0.5000
  band No.  band energies     occupation
    355       3.8097      2.00000
    356       3.8891      2.00000
    357       3.9611      2.00000
    358       4.2550      2.00000
    359       4.2986      2.00000
    360       4.5502      2.00000
    361       5.5956      0.00000
    362       5.9514      0.00000
    363       6.0024      0.00000
    364       6.0705      0.00000
    365       6.1594      0.00000
    366       6.2070      0.00000
 k-point     3 :       0.0000    0.0000    0.0000
  band No.  band energies     occupation
    355       3.9134      2.00000
    356       3.9334      2.00000
    357       4.0351      2.00000
    358       4.1483      2.00000
    359       4.3100      2.00000
    360       4.5098      2.00000
    361       5.7664      0.00000
    362       5.7962      0.00000
    363       5.8362      0.00000
    364       5.8749      0.00000
    365       5.9748      0.00000
    366       6.0042      0.00000
```
The first 8 conduction levels, from the gap outwards: 5.7664 5.7962 5.8362 5.8749 5.9748 6.0042 6.0341 6.0523

Snapshot 7, at 10.2 ps:

```
 k-point     2 :      -0.3333    0.3333   -0.5000
  band No.  band energies     occupation
    355       3.6807      2.00000
    356       3.8813      2.00000
    357       3.9266      2.00000
    358       3.9772      2.00000
    359       4.1750      2.00000
    360       4.2369      1.99995
    361       5.7979      0.00000
    362       6.0363      0.00000
    363       6.0716      0.00000
    364       6.0878      0.00000
    365       6.1708      0.00000
    366       6.2308      0.00000
 k-point     3 :       0.0000    0.0000    0.0000
  band No.  band energies     occupation
    355       3.9099      2.00000
    356       3.9561      2.00000
    357       4.0164      2.00000
    358       4.0376      2.00000
    359       4.0926      2.00000
    360       4.2005      2.00000
    361       5.7521      0.00000
    362       5.8141      0.00000
    363       5.9224      0.00000
    364       5.9632      0.00000
    365       6.0088      0.00000
    366       6.0473      0.00000
```
The first 8 conduction levels, from the gap outwards: 5.7521 5.8141 5.9224 5.9632 6.0088 6.0473 6.0690 6.1125

Snapshot 8, at 11.4 ps:

```
 k-point     2 :      -0.3333    0.3333   -0.5000
  band No.  band energies     occupation
    355       3.7318      2.00000
    356       3.8713      2.00000
    357       3.9557      2.00000
    358       4.0279      2.00000
    359       4.2549      2.00000
    360       4.3396      2.00000
    361       5.9396      0.00000
    362       6.0016      0.00000
    363       6.0887      0.00000
    364       6.1173      0.00000
    365       6.1590      0.00000
    366       6.1865      0.00000
 k-point     3 :       0.0000    0.0000    0.0000
  band No.  band energies     occupation
    355       3.9214      2.00000
    356       3.9595      2.00000
    357       4.0520      2.00000
    358       4.1146      2.00000
    359       4.1796      2.00000
    360       4.2228      2.00000
    361       5.7518      0.00000
    362       5.8063      0.00000
    363       5.8239      0.00000
    364       5.9077      0.00000
    365       5.9582      0.00000
    366       6.0216      0.00000
```
The first 8 conduction levels, from the gap outwards: 5.7518 5.8063 5.8239 5.9077 5.9582 6.0216 6.0486 6.1319

| Snapshot | Potential's energy above rest (eV) | DFT's (eV) | Valence edge (eV) | Conduction edge (eV) | Shift of their separation (meV) | The same by the wide groups (meV) |
| --- | --- | --- | --- | --- | --- | --- |
| 1 | 2.980 | 3.353 | 4.3029 | 5.7764 | −187.1 | −83.9 |
| 2 | 3.169 | 3.560 | 4.3996 | 5.7606 | −299.7 | −139.6 |
| 3 | 2.992 | 3.600 | 4.4875 | 5.8448 | −303.4 | −191.9 |
| 4 | 3.627 | 4.093 | 4.6272 | 5.7085 | −579.4 | −240.7 |
| 5 | 3.835 | 4.364 | 4.4536 | 5.8001 | −314.1 | −212.4 |
| 6 | 3.899 | 4.502 | 4.5502 | 5.7813 | −429.6 | −244.1 |
| 7 | 3.230 | 3.643 | 4.2369 | 5.7831 | −114.5 | −48.9 |
| 8 | 3.261 | 3.956 | 4.3396 | 5.7790 | −221.2 | −129.3 |

The mean shift is −306.1 meV, with a standard error of 51.4 meV over the 8 snapshots. The wide groups, of 5 and 8 levels, give −161.4 meV, and that difference, the standard error and the difference between the two gaps at rest make an error bar of 191.7 meV in quadrature. DFT's mean energy above rest is 1.15 times the potential's. In the snapshots the root mean square displacements along one axis are 30.2 pm for F, 16.9 pm for S, 22.1 pm for Sb and 10.7 pm for W, and the farthest that any atom lies from its site is 1.66 Å.

### Polar waves longer than the supercell

A periodic supercell holds no wave longer than itself, and so misses the long-range field of those longitudinal optical phonons, which binds a free electron and a free hole. That part is added by Fröhlich's model, to lowest order, over a sphere of wave vectors with the volume of the supercell's zone. Its radius is q = (6π²/1816)^(1/3) = 0.3195 Å⁻¹. A phonon of energy ħω and strength s moves an edge of mass m into the gap by s (e²k/π) [(n + 1) arctan(q/k) + (n/2) ln|(q − k)/(q + k)|], where k = √(2mω/ħ), n is its Bose occupation and e² = 14.400 eV Å. The second term, for absorption, works against the first, so this part need not grow on warming. Its singularity at q = k is rounded off over a tenth of k.

The phonons and strengths are the poles of the inverse of the direction-averaged permittivity, from this structure's Born charges, modes at Γ and electronic permittivity, ε∞ = 7.280. Those three are taken from the calculation of the permittivity and Born charges, by perturbation theory and finite displacements. The strengths add up to 0.0385, which is 1/ε∞ less the inverse of the static permittivity. The bands' curvatures are second differences of VASP's r²SCAN levels in the relaxed structure, at each edge and 0.05 Å⁻¹ to either side of it:

| Inverse mass (1/mₑ) | Along x | Along y | Along z |
| --- | --- | --- | --- |
| Holes | 0.609 | 0.320 | 0.283 |
| Electrons | 3.171 | 3.223 | 0.008 |

The masses are the inverses of these, and are capped at 50 electron masses. An inverse mass under 0.1 means that the level moves by under 1 meV over that step, or the wrong way, so it shows little more than that the band is flat there. The formula is averaged over 400 directions d, along each of which the inverse mass is the sum of d²/m over x, y and z.

| Phonon (meV) | Strength s | Hole at 0 K (meV) | Electron at 0 K (meV) | Hole at 75 K (meV) | Electron at 75 K (meV) | Hole at 150 K (meV) | Electron at 150 K (meV) | Hole at 300 K (meV) | Electron at 300 K (meV) |
| --- | --- | --- | --- | --- | --- | --- | --- | --- | --- |
| 2.19 | 0.0001 | 0.0 | 0.0 | 0.1 | 0.1 | 0.2 | 0.1 | 0.4 | 0.2 |
| 4.69 | 0.0008 | 0.3 | 0.1 | 0.5 | 0.3 | 0.8 | 0.5 | 1.5 | 0.8 |
| 5.45 | 0.0003 | 0.1 | 0.1 | 0.2 | 0.1 | 0.3 | 0.2 | 0.6 | 0.3 |
| 6.03 | 0.0014 | 0.5 | 0.3 | 0.9 | 0.5 | 1.3 | 0.7 | 2.3 | 1.3 |
| 6.23 | 0.0020 | 0.8 | 0.4 | 1.2 | 0.7 | 1.9 | 1.1 | 3.3 | 1.9 |
| 7.86 | 0.0007 | 0.3 | 0.2 | 0.4 | 0.2 | 0.7 | 0.4 | 1.1 | 0.6 |
| 8.42 | 0.0009 | 0.4 | 0.2 | 0.5 | 0.3 | 0.8 | 0.4 | 1.2 | 0.7 |
| 9.09 | 0.0004 | 0.2 | 0.1 | 0.2 | 0.1 | 0.3 | 0.2 | 0.6 | 0.3 |
| 10.16 | 0.0003 | 0.2 | 0.1 | 0.2 | 0.1 | 0.3 | 0.1 | 0.4 | 0.2 |
| 10.19 | 0.0008 | 0.4 | 0.2 | 0.5 | 0.3 | 0.6 | 0.4 | 1.0 | 0.6 |
| 11.18 | 0.0008 | 0.4 | 0.2 | 0.5 | 0.3 | 0.6 | 0.4 | 1.0 | 0.6 |
| 11.78 | 0.0011 | 0.6 | 0.3 | 0.7 | 0.4 | 0.9 | 0.5 | 1.3 | 0.8 |
| 12.01 | 0.0007 | 0.4 | 0.2 | 0.4 | 0.2 | 0.6 | 0.3 | 0.9 | 0.5 |
| 12.78 | 0.0009 | 0.5 | 0.3 | 0.6 | 0.3 | 0.7 | 0.4 | 1.1 | 0.6 |
| 13.24 | 0.0009 | 0.5 | 0.3 | 0.5 | 0.3 | 0.7 | 0.4 | 1.0 | 0.6 |
| 15.60 | 0.0006 | 0.4 | 0.2 | 0.4 | 0.2 | 0.5 | 0.3 | 0.7 | 0.4 |
| 16.02 | 0.0016 | 1.0 | 0.5 | 1.0 | 0.6 | 1.2 | 0.7 | 1.8 | 1.0 |
| 17.31 | 0.0005 | 0.3 | 0.2 | 0.3 | 0.2 | 0.4 | 0.2 | 0.5 | 0.3 |
| 19.45 | 0.0004 | 0.3 | 0.2 | 0.3 | 0.2 | 0.3 | 0.2 | 0.4 | 0.3 |
| 22.90 | 0.0002 | 0.2 | 0.1 | 0.2 | 0.1 | 0.2 | 0.1 | 0.2 | 0.1 |
| 24.45 | 0.0015 | 1.1 | 0.6 | 1.1 | 0.6 | 1.2 | 0.7 | 1.5 | 0.9 |
| 26.83 | 0.0002 | 0.2 | 0.1 | 0.2 | 0.1 | 0.2 | 0.1 | 0.2 | 0.1 |
| 29.75 | 0.0091 | 6.8 | 3.9 | 6.9 | 4.0 | 7.3 | 4.3 | 8.7 | 5.3 |
| 33.51 | 0.0020 | 1.6 | 0.9 | 1.6 | 0.9 | 1.6 | 1.0 | 1.9 | 1.2 |
| 35.46 | 0.0032 | 2.5 | 1.5 | 2.5 | 1.5 | 2.6 | 1.5 | 2.9 | 1.8 |
| 37.08 | 0.0003 | 0.2 | 0.1 | 0.2 | 0.1 | 0.3 | 0.1 | 0.3 | 0.2 |
| 37.62 | 0.0004 | 0.3 | 0.2 | 0.3 | 0.2 | 0.3 | 0.2 | 0.3 | 0.2 |
| 38.88 | 0.0016 | 1.3 | 0.8 | 1.3 | 0.8 | 1.4 | 0.8 | 1.5 | 0.9 |
| 44.67 | 0.0008 | 0.7 | 0.4 | 0.7 | 0.4 | 0.7 | 0.4 | 0.8 | 0.5 |
| 58.44 | 0.0013 | 1.2 | 0.7 | 1.2 | 0.7 | 1.2 | 0.7 | 1.2 | 0.8 |
| 64.56 | 0.0015 | 1.4 | 0.9 | 1.4 | 0.9 | 1.4 | 0.9 | 1.4 | 0.9 |
| 71.84 | 0.0011 | 1.1 | 0.7 | 1.1 | 0.7 | 1.1 | 0.7 | 1.1 | 0.7 |
| Sum | 0.0385 | 26.0 | 15.0 | 28.0 | 16.2 | 32.5 | 18.9 | 43.3 | 25.7 |

Both edges move into the gap, so its shift is minus their sum. A band isn't parabolic over the whole sphere, so the sum is repeated with every mass halved and doubled, and the larger change is its error bar.

| T (K) | Shift of the gap (meV) | With the masses halved | Doubled | Error bar |
| --- | --- | --- | --- | --- |
| 0 | −41.0 | −31.4 | −52.1 | 11.0 |
| 75 | −44.2 | −34.0 | −55.9 | 11.6 |
| 150 | −51.5 | −39.9 | −63.9 | 12.4 |
| 300 | −69.1 | −54.6 | −82.2 | 14.5 |

Fröhlich's coupling constant, the sum of s e²k/2ħω averaged over directions, is 1.67 for holes and 0.87 for electrons with these masses. The carriers' calculation uses its own bands' thermally averaged masses and one effective phonon, so its constants differ.

### Thermal expansion

The supercells keep the static lattice. In the calculation of compression and biaxial strain, VASP's relaxations under pressure changed this polymorph's gap by dE/d ln V = −2.34 eV. The calculation of thermal expansion and heat capacity works to first order in the phonons' Grüneisen tensors, in the structure search's learned potential, which isn't PET-MAD. It gave the volume's expansion coefficient, in 10⁻⁶/K, as 53.1 at 100 K, 60.6 at 200 K and 62.6 at 300 K. That is joined by straight lines from zero at 0 K and integrated. This leaves out the expansion by zero-point motion, and takes the cell to swell in the shape in which it shrinks under pressure.

| T (K) | ΔV/V | Shift of the gap (meV) |
| --- | --- | --- |
| 75 | 0.00149 | −2.34 eV × 0.00149 = −3.5 |
| 150 | 0.00540 | −2.34 eV × 0.00540 = −12.7 |
| 300 | 0.01450 | −2.34 eV × 0.01450 = −34.0 |

### Error bars and the sum

The sampling error is the standard error over the patterns. The error from the choice of levels is the difference from the wide groups' mean shifts, of −43.0 meV at 0 K, −47.5 meV at 75 K and −63.5 meV at 150 K. The error from the size is the difference between the two supercells' wide groups at 150 K, |−63.5 − (−37.8)| = 25.6 meV, or that difference's standard error of 3.7 meV if it is more. It includes the smaller supercell's sampling noise and its coarser sum over the electrons' wave vectors, and tests no direction in which the two are equally long. At another temperature it is multiplied by the ratio of the wide groups' shifts, capped at 2. The error from the amplitudes is the shift times |1/√r − 1| at 0 K, and times |1/r − 1| above.

| T (K) | Sampling (meV) | Choice of levels (meV) | Supercell's size, by the wider groups (meV) | Amplitudes (meV) | In quadrature (meV) | DFT's restoring work over the harmonic one |
| --- | --- | --- | --- | --- | --- | --- |
| 0 | 4.7 | 63.7 | 17.4 | 2.9 | 66.2 | 1.06 |
| 75 | 11.1 | 66.2 | 19.2 | 9.2 | 70.4 | 1.09 |
| 150 | 21.5 | 76.0 | 25.6 | 18.1 | 85.0 | 1.15 |

The parts add up as follows, and their bars in quadrature.

| T (K) | In the supercell (meV) | By longer polar waves (meV) | By expansion (meV) | In all (meV) |
| --- | --- | --- | --- | --- |
| 0 | −107 ± 66 | −41 ± 11 | 0 | −148 ± 67 |
| 75 | −114 ± 70 | −44 ± 12 | −4 | −162 ± 71 |
| 150 | −139 ± 85 | −51 ± 12 | −13 | −203 ± 86 |
| 300, by classical dynamics | −306 ± 192 | −69 ± 14 | −34 | −409 ± 192 |

Between 75 and 150 K the slope is (−203 − (−162))/75 = −0.547 meV/K. The patterns' own slopes in the supercell are −0.589, −0.373 and −0.073 meV/K, with a standard error of 0.150. The errors from the levels, the size and the amplitudes change between those temperatures by 0.131, 0.086 and 0.118 meV/K, and all four in quadrature give ±0.247 meV/K.

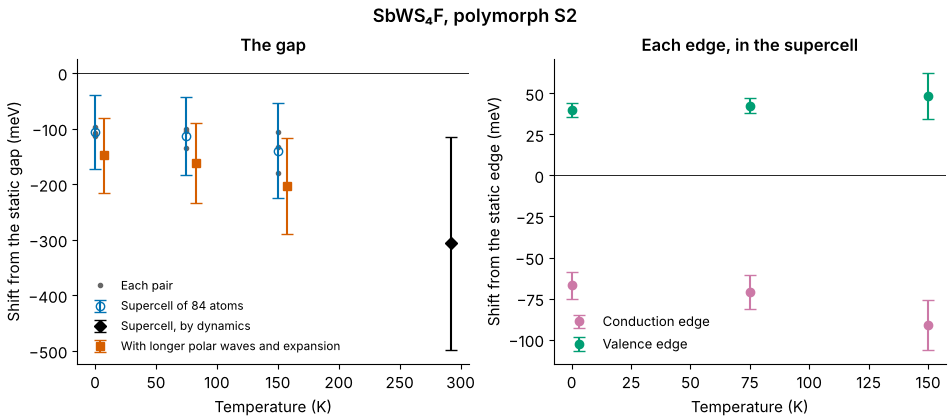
The gap's shift from its value with the atoms at rest, with its error bars (left), and each edge's shift in the main supercell, with its standard error (right). Points of one temperature are set a little apart. The diamond is measured from the potential's own structure at rest.

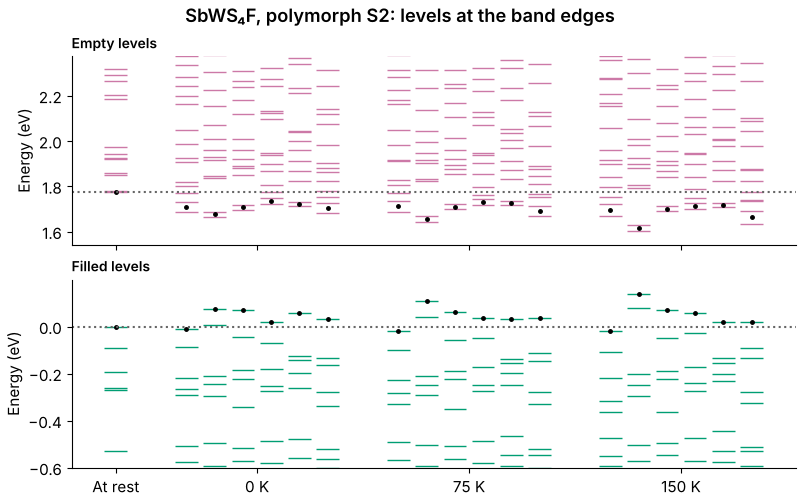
The levels at each band edge's wave vector in the main supercell, at rest and in each displaced arrangement that is used, measured from the highest filled level at rest. Black dots are the means that stand for the edges, and the dotted lines are those at rest.

### Limits

No bar covers the functional's error in the coupling, or the error of the expansion's part. Self-trapping and spin–orbit coupling are left out. Each edge is followed at one wave vector, and another may pass it.

The valence edge lies among many close levels, so its outermost ones pick out whichever sites the displacements favour. Reversal doesn't cancel that, and it grows with the supercell. Its wider group moves by +11, +11 and +14 meV, which that edge's standard errors don't cover, and the error from the choice of levels is one-sided, towards a smaller shift.

The conduction edge lies among many close levels, so its outermost ones pick out whichever sites the displacements favour. Reversal doesn't cancel that, and it grows with the supercell. Its wider group moves by −32, −36 and −49 meV, which that edge's standard errors don't cover, and the error from the choice of levels is one-sided, towards a smaller shift.

The phonons are those of the potential's own structure, whose atoms lie up to 0.21 Å from DFT's.

The row by dynamics has 8 snapshots of the potential's anharmonic motion, in which DFT's energy above rest is 1.15 times the potential's and atoms lie up to 1.66 Å from their sites. It is measured from the potential's own structure, whose gap is 1.659 eV and on which DFT's root mean square force is 0.13 eV/Å. Its bar covers that gap's difference from DFT's structure's, sampling and the choice of levels. It lacks the supercell's zero-point motion, so it can't be set against the row at 0 K.

The longer polar waves' part is for a free electron and a free hole, and would be smaller for a bound pair. Its bar is from halving and doubling the masses.

The expansion by zero-point motion is left out.

Harmonic motion would pass 25 pm at 300 K, so no harmonic displacements were made above 150 K.

### Wall time and hardware

Phonons by finite displacements in PET-MAD, supercells of 84 and 42 atoms: 72 s of wall time on 16 virtual x86-64 CPUs (Intel(R) Xeon(R) Processor), loading included
Molecular dynamics in PET-MAD, 84 atoms, 3800 steps: 675 s of wall time on 16 virtual x86-64 CPUs (AMD EPYC), loading included
